# Simulated properties of YScAl16Hg2O28, polymorph F2 (part 2 of 4)

The nominal charges in YScAl16Hg2O28 are Y +3, Sc +3, Al +3, Hg +1 and O -2. A structure search gave the polymorphs and their orderings their names. “The learned potential” is the interatomic potential of that search. PET-MAD and PET-OMat are open learned potentials, and are named wherever they're used. Our DFT code, like VASP, is a plane-wave DFT code. These logs supplement a report on the compound, whose other calculations supply the inputs that aren't derived here.

F2-1, one ordering of polymorph F2, as relaxed in r²SCAN+rVV10 with no U, in fractional coordinates:
P1; a 7.205, b 7.412, c 9.606, α 96.9, β 96.7, γ 97.3
Y 0.090 0.189 0.506
Sc 0.111 0.690 0.456
Al 0.144 0.962 0.772
Al 0.535 0.123 0.981
Al 0.075 0.645 0.165
Al 0.700 0.524 0.233
Al 0.400 0.745 0.954
Al 0.801 0.860 0.946
Al 0.337 0.398 0.224
Al 0.941 0.272 0.186
Al 0.670 0.484 0.948
Al 0.012 0.573 0.765
Al 0.595 0.190 0.423
Al 0.214 0.027 0.194
Al 0.827 0.196 0.764
Al 0.249 0.343 0.939
Al 0.824 0.922 0.226
Al 0.461 0.786 0.237
Hg 0.566 0.868 0.601
Hg 0.474 0.524 0.611
O 0.471 0.308 0.879
O 0.126 0.922 0.589
O 0.253 0.801 0.099
O 0.057 0.870 0.297
O 0.355 0.938 0.867
O 0.941 0.512 0.290
O 0.851 0.675 0.068
O 0.716 0.050 0.865
O 0.598 0.679 0.872
O 0.483 0.557 0.111
O 0.414 0.244 0.547
O 0.604 0.920 0.085
O 0.293 0.626 0.312
O 0.114 0.415 0.086
O 0.965 0.800 0.816
O 0.049 0.501 0.589
O 0.725 0.323 0.085
O 0.561 0.387 0.333
O 0.827 0.428 0.816
O 0.168 0.244 0.297
O 0.340 0.188 0.086
O 0.226 0.555 0.866
O 0.761 0.138 0.580
O 0.962 0.033 0.093
O 0.818 0.147 0.323
O 0.079 0.186 0.801
O 0.693 0.759 0.315
O 0.430 0.005 0.322
Y has 6 O at 2.21–2.55 Å; Sc has 5 O at 1.99–2.17 Å; Al has 4 to 6 O at 1.72–2.12 Å (uncounted ones from 2.14); Hg has 1 or 2 O at 2.07–2.76 Å (uncounted ones from 2.63).
By those neighbours, no two Y share an anion; no two Sc share an anion; the Al polyhedra share corners and edges with one another and form a three-dimensional network; no two Hg share an anion. All the bonds between cations and anions together form a three-dimensional network.

A calculation below may use another cell or other axes, or relax the structure again.

## Vibrations at the zone centre, in DFT: polymorph F2 of YScAl16Hg2O28

The state of this polymorph that was run is F2-1.

### The relaxed cell

Frequencies are curvatures of the energy at its minimum, and a low one moves a lot with a small error in the structure. So the cell and the atoms were relaxed again with the settings that give the forces: r²SCAN+rVV10 in our DFT code, with projector-augmented waves up to 500 eV and a mesh of 4×3×3 k-points through Γ. All the runs here are without spin polarisation or spin–orbit coupling. Our DFT code's steps follow, between which the energy can also shift slightly as the basis follows the cell. The aim was forces under 0.004 eV/Å and stresses under 0.01 GPa.

| Step | Energy above the lowest (meV/atom) | Largest force component (eV/Å) | Pressure (GPa) |
| --- | --- | --- | --- |
| 1 | 0.021 | 0.0337 | 0.237 |
| 2 | 0.005 | 0.0190 | 0.040 |
| 3 | 0.000 | 0.0062 | -0.005 |
| 4 | 0.000 | 0.0016 | 0.000 |

The volume went from 10.428 to 10.439 Å³ per atom. The total energy at rest is -1214.0831 eV per atom, which compares only with runs of the same build and settings. The space group is P1 and the point group 1. The gap on this mesh is 3.07 eV. The primitive cell that it returned, averaged over that symmetry, has these vectors, as rows in Å. They fix the Cartesian axes x, y and z of every tensor below:

```
 7.2083   0.0003  -0.0006
-0.9474   7.3538  -0.0004
-1.1264  -1.3037   9.4529
```

| Atom | Fractional coordinates in the primitive cell |
| --- | --- |
| O1 | 0.47115 0.30812 0.87868 |
| O2 | 0.12588 0.92177 0.58873 |
| O3 | 0.25347 0.80137 0.09899 |
| O4 | 0.05691 0.86970 0.29713 |
| O5 | 0.35489 0.93823 0.86675 |
| O6 | 0.94108 0.51175 0.29032 |
| O7 | 0.85118 0.67530 0.06817 |
| O8 | 0.71565 0.04966 0.86491 |
| O9 | 0.59826 0.67847 0.87207 |
| O10 | 0.48346 0.55727 0.11093 |
| O11 | 0.41340 0.24377 0.54746 |
| O12 | 0.60383 0.92005 0.08519 |
| O13 | 0.29321 0.62561 0.31260 |
| O14 | 0.11440 0.41544 0.08590 |
| O15 | 0.96479 0.79953 0.81634 |
| O16 | 0.04955 0.50121 0.58903 |
| O17 | 0.72530 0.32311 0.08465 |
| O18 | 0.56059 0.38734 0.33315 |
| O19 | 0.82690 0.42821 0.81640 |
| O20 | 0.16851 0.24430 0.29752 |
| O21 | 0.34017 0.18797 0.08556 |
| O22 | 0.22647 0.55531 0.86559 |
| O23 | 0.76165 0.13858 0.57971 |
| O24 | 0.96175 0.03314 0.09263 |
| O25 | 0.81829 0.14710 0.32323 |
| O26 | 0.07911 0.18554 0.80128 |
| O27 | 0.69275 0.75933 0.31505 |
| O28 | 0.43052 0.00484 0.32167 |
| Al1 | 0.14411 0.96169 0.77200 |
| Al2 | 0.53513 0.12317 0.98146 |
| Al3 | 0.07495 0.64532 0.16519 |
| Al4 | 0.69992 0.52416 0.23298 |
| Al5 | 0.39978 0.74469 0.95370 |
| Al6 | 0.80073 0.85962 0.94573 |
| Al7 | 0.33740 0.39769 0.22444 |
| Al8 | 0.94151 0.27235 0.18637 |
| Al9 | 0.67049 0.48364 0.94783 |
| Al10 | 0.01248 0.57255 0.76485 |
| Al11 | 0.59482 0.18980 0.42307 |
| Al12 | 0.21377 0.02703 0.19377 |
| Al13 | 0.82659 0.19553 0.76393 |
| Al14 | 0.24936 0.34277 0.93924 |
| Al15 | 0.82384 0.92208 0.22567 |
| Al16 | 0.46102 0.78582 0.23692 |
| Sc1 | 0.11071 0.69048 0.45613 |
| Y1 | 0.08963 0.18865 0.50586 |
| Hg1 | 0.56351 0.86888 0.60116 |
| Hg2 | 0.47374 0.52421 0.61209 |

### Displaced cells and force constants

Each atom that symmetry doesn't relate to an earlier one was moved by 0.015 Å, in as many directions as its site's symmetry needs, and in both senses unless symmetry turns one into the other. That takes 288 cells, where there would be 288 without symmetry. Our DFT code returned these energies in eV (at zero smearing) and forces along x, y and z in eV/Å, with the shifts in Å:

```
at rest; energy -58275.986640
O1 -0.00018 0.00008 0.00027
O2 -0.00022 -0.00018 0.00001
O3 -0.00004 -0.00006 -0.00007
O4 0.00016 -0.00017 -0.00061
O5 -0.00026 0.00035 0.00012
O6 0.00033 -0.00004 -0.00024
O7 -0.00019 -0.00016 -0.00019
O8 -0.00009 0.00020 0.00059
O9 0.00021 0.00005 0.00120
O10 -0.00006 0.00007 -0.00044
O11 -0.00073 0.00050 -0.00045
O12 0.00042 -0.00022 -0.00047
O13 -0.00014 -0.00038 -0.00056
O14 0.00013 -0.00009 0.00035
O15 -0.00013 0.00007 0.00042
O16 0.00014 0.00000 0.00009
O17 0.00000 0.00015 0.00014
O18 -0.00015 0.00021 -0.00023
O19 -0.00007 0.00000 0.00045
O20 -0.00012 0.00026 -0.00027
O21 0.00006 0.00019 0.00012
O22 0.00010 0.00014 -0.00016
O23 0.00105 0.00116 0.00028
O24 -0.00015 -0.00020 0.00008
O25 -0.00048 -0.00003 0.00021
O26 -0.00035 0.00008 0.00014
O27 0.00008 -0.00023 -0.00074
O28 -0.00017 0.00026 -0.00063
Al1 0.00012 -0.00005 -0.00063
Al2 0.00024 0.00025 -0.00032
Al3 0.00009 0.00002 0.00089
Al4 0.00009 0.00044 -0.00006
Al5 0.00025 -0.00104 -0.00007
Al6 -0.00010 -0.00030 0.00023
Al7 -0.00041 -0.00032 0.00018
Al8 0.00041 0.00026 0.00077
Al9 0.00013 0.00010 -0.00103
Al10 -0.00022 -0.00009 -0.00067
Al11 0.00043 -0.00099 0.00030
Al12 -0.00018 0.00026 0.00066
Al13 -0.00010 0.00034 -0.00088
Al14 -0.00005 -0.00010 0.00008
Al15 -0.00009 0.00011 0.00021
Al16 -0.00004 0.00015 0.00160
Sc1 0.00001 0.00052 0.00068
Y1 0.00061 -0.00017 0.00018
Hg1 -0.00095 -0.00157 -0.00110
Hg2 0.00060 0.00014 -0.00044

O1 moved by 0.01500 0.00000 0.00000; energy -58275.983883
O1 -0.36564 -0.03270 -0.01339
O2 -0.00067 0.00199 0.00297
O3 0.00060 0.00035 -0.00262
O4 0.00145 0.00046 -0.00003
O5 -0.00632 0.00994 -0.00061
O6 0.00477 0.00356 0.00432
O7 0.00170 0.00397 0.00232
O8 0.02148 -0.02454 -0.00061
O9 -0.00601 0.00640 0.00166
O10 -0.00848 -0.00548 -0.00865
O11 -0.00423 -0.00024 -0.00069
O12 -0.00327 -0.00219 0.00155
O13 0.00032 -0.00042 -0.00219
O14 0.00857 -0.00124 -0.00466
O15 0.00643 0.00086 -0.00024
O16 0.00264 0.00007 0.00108
O17 0.02809 -0.00294 0.05072
O18 -0.00351 -0.00027 -0.00032
O19 0.03748 0.01623 -0.00985
O20 0.00358 0.00008 -0.00345
O21 0.00704 0.02053 -0.03644
O22 0.02331 -0.02357 0.00329
O23 0.00367 0.00022 -0.00114
O24 0.00468 -0.00004 0.00155
O25 0.00057 -0.00193 0.00256
O26 0.03245 0.00842 0.01004
O27 -0.00146 -0.00110 -0.00145
O28 -0.00194 0.00159 -0.00337
Al1 -0.00331 -0.01162 -0.00533
Al2 0.04915 -0.00921 0.00979
Al3 -0.00533 -0.00003 0.00233
Al4 0.00746 -0.00741 -0.00677
Al5 0.01057 0.00426 0.00371
Al6 -0.00442 0.00282 -0.00334
Al7 -0.00077 0.00517 0.00772
Al8 -0.01349 0.00239 -0.00377
Al9 0.08457 0.04522 0.02701
Al10 -0.01630 -0.00524 -0.00383
Al11 0.00272 -0.00054 0.00156
Al12 -0.00673 -0.00584 0.00501
Al13 -0.02810 0.00890 0.00852
Al14 0.13326 -0.00810 -0.03267
Al15 -0.00021 0.00059 -0.00124
Al16 0.00128 0.00117 0.00275
Sc1 -0.00001 -0.00100 -0.00095
Y1 -0.00102 0.00038 -0.00426
Hg1 -0.00020 -0.00054 0.00147
Hg2 0.00357 0.00061 0.00000

O1 moved by -0.01500 0.00000 0.00000; energy -58275.983832
O1 0.37648 0.02632 0.00460
O2 0.00026 -0.00236 -0.00299
O3 -0.00064 -0.00045 0.00251
O4 -0.00112 -0.00081 -0.00119
O5 0.00597 -0.00903 0.00089
O6 -0.00412 -0.00362 -0.00478
O7 -0.00212 -0.00429 -0.00268
O8 -0.02149 0.02443 0.00183
O9 0.00631 -0.00654 0.00075
O10 0.00852 0.00543 0.00750
O11 0.00278 0.00122 -0.00017
O12 0.00408 0.00175 -0.00251
O13 -0.00054 -0.00035 0.00103
O14 -0.00831 0.00106 0.00546
O15 -0.00669 -0.00071 0.00109
O16 -0.00232 -0.00004 -0.00097
O17 -0.02806 0.00323 -0.04970
O18 0.00319 0.00071 -0.00017
O19 -0.03692 -0.01578 0.01056
O20 -0.00379 0.00043 0.00289
O21 -0.00660 -0.02015 0.03682
O22 -0.02335 0.02435 -0.00357
O23 -0.00162 0.00208 0.00162
O24 -0.00496 -0.00037 -0.00136
O25 -0.00153 0.00186 -0.00215
O26 -0.03379 -0.00851 -0.00997
O27 0.00158 0.00062 -0.00006
O28 0.00161 -0.00106 0.00210
Al1 0.00342 0.01168 0.00409
Al2 -0.04892 0.00916 -0.01017
Al3 0.00550 0.00004 -0.00059
Al4 -0.00719 0.00826 0.00672
Al5 -0.01018 -0.00639 -0.00390
Al6 0.00431 -0.00337 0.00377
Al7 -0.00014 -0.00581 -0.00730
Al8 0.01435 -0.00187 0.00532
Al9 -0.08040 -0.03980 -0.02629
Al10 0.01587 0.00497 0.00255
Al11 -0.00182 -0.00146 -0.00092
Al12 0.00633 0.00630 -0.00365
Al13 0.02785 -0.00809 -0.01014
Al14 -0.14858 0.00967 0.03846
Al15 0.00006 -0.00035 0.00166
Al16 -0.00140 -0.00080 0.00050
Sc1 0.00000 0.00203 0.00236
Y1 0.00220 -0.00072 0.00473
Hg1 -0.00168 -0.00259 -0.00366
Hg2 -0.00238 -0.00032 -0.00090

O1 moved by -0.00192 0.01488 0.00000; energy -58275.984574
O1 0.01467 -0.27495 0.01656
O2 0.00036 0.00119 0.00301
O3 -0.00070 0.00500 -0.00029
O4 0.00039 0.00131 -0.00054
O5 0.00629 0.03975 0.00051
O6 -0.00043 -0.00193 -0.00159
O7 0.00257 0.00102 0.00305
O8 -0.02120 0.02032 0.00156
O9 0.00990 0.03582 0.00229
O10 -0.00381 0.01155 0.02814
O11 -0.00063 -0.00241 -0.00083
O12 -0.00159 0.00727 -0.00208
O13 -0.00333 -0.00013 0.00130
O14 -0.00077 -0.00449 0.00200
O15 0.00025 0.00676 0.00048
O16 -0.00006 0.00007 -0.00250
O17 -0.00743 -0.01117 -0.01142
O18 -0.00002 -0.00276 -0.00046
O19 0.00592 -0.00495 -0.00161
O20 0.00263 -0.00101 -0.00386
O21 0.01761 0.00680 -0.03234
O22 -0.02762 0.02293 -0.00401
O23 0.00195 0.00091 0.00227
O24 0.00049 0.00154 -0.00171
O25 -0.00005 0.00034 -0.00042
O26 0.00827 -0.00457 0.00330
O27 0.00203 0.00261 0.00158
O28 -0.00082 0.00186 -0.00254
Al1 -0.01101 -0.00604 -0.00775
Al2 -0.01266 0.06839 -0.02784
Al3 0.00054 0.00001 -0.00078
Al4 -0.00655 0.00581 -0.00256
Al5 0.00806 -0.02441 -0.00072
Al6 -0.00366 -0.01410 -0.00061
Al7 0.00175 0.01184 0.00118
Al8 0.00161 0.00133 0.00224
Al9 0.03801 0.07575 0.02047
Al10 0.00424 -0.00317 0.00484
Al11 -0.00045 -0.00046 0.00115
Al12 -0.00274 -0.00696 0.00499
Al13 0.00522 0.00940 -0.00568
Al14 -0.03016 0.03825 0.00692
Al15 -0.00037 -0.00319 0.00127
Al16 0.00210 -0.00748 -0.00069
Sc1 0.00079 -0.00133 0.00023
Y1 0.00116 0.00148 0.00019
Hg1 -0.00063 -0.00426 -0.00495
Hg2 -0.00013 0.00043 0.00831

O1 moved by 0.00192 -0.01488 0.00000; energy -58275.984540
O1 -0.02165 0.28039 -0.02356
O2 -0.00082 -0.00152 -0.00303
O3 0.00061 -0.00512 0.00021
O4 -0.00006 -0.00165 -0.00068
O5 -0.00706 -0.03996 -0.00029
O6 0.00107 0.00181 0.00107
O7 -0.00293 -0.00139 -0.00339
O8 0.02149 -0.02015 -0.00041
O9 -0.00919 -0.03494 0.00014
O10 0.00366 -0.01145 -0.02870
O11 -0.00085 0.00338 -0.00002
O12 0.00243 -0.00769 0.00123
O13 0.00305 -0.00065 -0.00244
O14 0.00103 0.00428 -0.00131
O15 -0.00051 -0.00662 0.00034
O16 0.00034 -0.00009 0.00267
O17 0.00705 0.01161 0.01136
O18 -0.00027 0.00316 -0.00002
O19 -0.00617 0.00485 0.00254
O20 -0.00286 0.00153 0.00331
O21 -0.01750 -0.00607 0.03262
O22 0.02726 -0.02245 0.00365
O23 0.00016 0.00143 -0.00172
O24 -0.00076 -0.00191 0.00191
O25 -0.00091 -0.00036 0.00082
O26 -0.00884 0.00488 -0.00299
O27 -0.00186 -0.00308 -0.00306
O28 0.00047 -0.00131 0.00126
Al1 0.01140 0.00583 0.00656
Al2 0.01600 -0.07531 0.03271
Al3 -0.00036 0.00007 0.00255
Al4 0.00670 -0.00484 0.00251
Al5 -0.00751 0.02238 0.00044
Al6 0.00338 0.01350 0.00097
Al7 -0.00258 -0.01242 -0.00073
Al8 -0.00071 -0.00086 -0.00065
Al9 -0.03383 -0.07311 -0.02065
Al10 -0.00465 0.00308 -0.00615
Al11 0.00132 -0.00154 -0.00052
Al12 0.00234 0.00739 -0.00365
Al13 -0.00550 -0.00881 0.00395
Al14 0.03030 -0.03907 -0.00686
Al15 0.00017 0.00340 -0.00088
Al16 -0.00218 0.00781 0.00390
Sc1 -0.00077 0.00240 0.00117
Y1 0.00006 -0.00183 0.00017
Hg1 -0.00129 0.00110 0.00281
Hg2 0.00133 -0.00006 -0.00913

O1 moved by -0.00176 -0.00204 0.01476; energy -58275.984926
O1 0.03883 0.06285 -0.21977
O2 0.00029 0.00180 0.00232
O3 -0.00131 -0.00132 -0.00121
O4 0.00027 -0.00049 0.00134
O5 -0.00023 0.00019 -0.00745
O6 0.00231 0.00342 0.00512
O7 0.00041 0.00221 -0.00380
O8 -0.00384 0.00710 -0.00732
O9 -0.00158 -0.01126 -0.00588
O10 -0.00406 0.02164 0.02034
O11 -0.00093 0.00040 0.01413
O12 0.00225 -0.00228 -0.00381
O13 -0.00223 0.00026 0.00486
O14 -0.00226 0.00311 -0.00038
O15 -0.00075 -0.00108 -0.00080
O16 0.00006 -0.00171 0.00306
O17 0.03600 -0.00224 0.02869
O18 -0.00032 -0.00136 0.00793
O19 -0.01641 -0.00691 -0.00099
O20 -0.00385 0.00022 0.00828
O21 -0.03069 -0.03516 0.04643
O22 0.00508 -0.00598 -0.00736
O23 -0.00090 0.00153 0.00321
O24 -0.00232 -0.00265 -0.00123
O25 -0.00048 -0.00139 0.00453
O26 0.00487 0.00340 -0.00309
O27 0.00164 0.00191 0.00329
O28 0.00097 -0.00018 0.00577
Al1 -0.00082 -0.00417 0.00184
Al2 0.00614 -0.04090 0.06468
Al3 0.00052 -0.00220 0.00013
Al4 -0.00255 -0.00393 -0.00925
Al5 -0.00044 -0.00072 0.01094
Al6 0.00189 0.00032 0.00871
Al7 0.00462 -0.00546 -0.01292
Al8 -0.00435 0.00368 -0.00437
Al9 0.01618 0.01285 0.04317
Al10 0.00177 0.00368 -0.00218
Al11 0.00409 -0.00046 -0.00942
Al12 0.00528 0.00979 -0.00726
Al13 0.00974 -0.00490 -0.00121
Al14 -0.06060 -0.00181 0.05165
Al15 -0.00072 0.00038 -0.00131
Al16 0.00226 -0.00493 -0.00382
Sc1 -0.00095 0.00003 -0.00726
Y1 -0.00405 -0.00066 -0.00831
Hg1 0.00002 -0.00225 -0.00289
Hg2 0.00110 0.00565 -0.00710

O1 moved by 0.00176 0.00204 -0.01476; energy -58275.984933
O1 -0.03826 -0.05846 0.21783
O2 -0.00074 -0.00216 -0.00227
O3 0.00123 0.00117 0.00104
O4 0.00005 0.00013 -0.00256
O5 -0.00025 0.00067 0.00769
O6 -0.00167 -0.00348 -0.00560
O7 -0.00081 -0.00255 0.00338
O8 0.00354 -0.00662 0.00855
O9 0.00196 0.01131 0.00836
O10 0.00390 -0.02112 -0.02095
O11 -0.00054 0.00054 -0.01536
O12 -0.00141 0.00186 0.00282
O13 0.00195 -0.00103 -0.00601
O14 0.00253 -0.00326 0.00105
O15 0.00050 0.00122 0.00165
O16 0.00021 0.00172 -0.00284
O17 -0.03531 0.00252 -0.02804
O18 0.00004 0.00181 -0.00841
O19 0.01640 0.00696 0.00197
O20 0.00356 0.00032 -0.00879
O21 0.02995 0.03453 -0.04502
O22 -0.00472 0.00614 0.00712
O23 0.00302 0.00078 -0.00263
O24 0.00199 0.00221 0.00137
O25 -0.00048 0.00134 -0.00413
O26 -0.00554 -0.00322 0.00343
O27 -0.00148 -0.00237 -0.00478
O28 -0.00128 0.00067 -0.00704
Al1 0.00105 0.00407 -0.00316
Al2 -0.00421 0.03752 -0.06364
Al3 -0.00032 0.00224 0.00168
Al4 0.00271 0.00480 0.00918
Al5 0.00095 -0.00131 -0.01097
Al6 -0.00206 -0.00092 -0.00816
Al7 -0.00544 0.00474 0.01330
Al8 0.00523 -0.00317 0.00595
Al9 -0.01590 -0.01271 -0.04586
Al10 -0.00224 -0.00386 0.00078
Al11 -0.00329 -0.00153 0.01004
Al12 -0.00561 -0.00922 0.00858
Al13 -0.01004 0.00562 -0.00062
Al14 0.05813 0.00190 -0.05184
Al15 0.00053 -0.00013 0.00174
Al16 -0.00235 0.00525 0.00705
Sc1 0.00098 0.00102 0.00861
Y1 0.00534 0.00035 0.00866
Hg1 -0.00193 -0.00089 0.00065
Hg2 0.00009 -0.00541 0.00623

O2 moved by 0.01500 0.00000 0.00000; energy -58275.986186
O1 -0.00065 0.00061 0.00081
O2 -0.06033 0.02433 0.03467
O3 -0.00183 -0.00067 0.00069
O4 -0.00537 0.00145 0.00201
O5 0.00172 -0.00108 0.01332
O6 -0.00276 -0.00257 -0.00510
O7 0.00117 0.00089 -0.00159
O8 0.00297 0.00102 0.00026
O9 0.00205 -0.00032 0.00375
O10 -0.00007 0.00036 0.00003
O11 0.00051 0.00588 -0.00176
O12 0.00237 -0.00029 0.00107
O13 -0.00126 -0.00107 -0.00091
O14 0.00017 -0.00098 -0.00091
O15 0.00476 0.00986 -0.01677
O16 -0.00323 -0.00267 0.00178
O17 0.00021 -0.00031 -0.00053
O18 0.00066 0.00019 -0.00187
O19 0.00170 0.00002 0.00006
O20 -0.00264 -0.00027 0.00296
O21 -0.00148 0.00123 0.00072
O22 -0.00217 -0.00124 -0.00041
O23 0.01252 -0.00175 0.00185
O24 0.00041 -0.00034 -0.00046
O25 0.00091 -0.00102 0.00204
O26 -0.00480 -0.01002 -0.01338
O27 0.00260 0.00054 -0.00007
O28 0.00126 0.00058 -0.00256
Al1 0.03139 -0.00254 -0.01307
Al2 -0.00248 -0.00242 -0.00217
Al3 0.00042 -0.00129 0.00217
Al4 0.00051 -0.00119 0.00035
Al5 0.00085 0.00303 -0.00224
Al6 -0.00686 -0.00025 0.00295
Al7 0.00105 0.00038 0.00100
Al8 -0.00068 0.00251 0.00065
Al9 -0.00185 0.00036 -0.00119
Al10 0.00334 -0.00487 -0.00147
Al11 -0.00545 -0.00002 -0.00124
Al12 0.00265 -0.00017 0.00130
Al13 -0.00696 0.00300 0.00265
Al14 0.00412 0.00153 0.00282
Al15 -0.00146 -0.00030 -0.00263
Al16 -0.00133 0.00131 0.00261
Sc1 0.01738 -0.01145 -0.00922
Y1 0.01797 -0.00506 -0.00046
Hg1 -0.00597 -0.00695 0.00015
Hg2 0.00391 0.00200 -0.00265

O2 moved by -0.01500 0.00000 0.00000; energy -58275.986194
O1 0.00027 -0.00045 -0.00026
O2 0.05961 -0.02519 -0.03363
O3 0.00173 0.00054 -0.00081
O4 0.00572 -0.00180 -0.00307
O5 -0.00230 0.00177 -0.01296
O6 0.00348 0.00251 0.00467
O7 -0.00153 -0.00121 0.00124
O8 -0.00314 -0.00061 0.00095
O9 -0.00164 0.00042 -0.00130
O10 -0.00006 -0.00023 -0.00090
O11 -0.00205 -0.00485 0.00082
O12 -0.00153 -0.00013 -0.00202
O13 0.00090 0.00030 -0.00017
O14 0.00009 0.00079 0.00163
O15 -0.00490 -0.00983 0.01776
O16 0.00353 0.00271 -0.00164
O17 -0.00021 0.00063 0.00083
O18 -0.00097 0.00024 0.00138
O19 -0.00181 -0.00003 0.00085
O20 0.00237 0.00078 -0.00348
O21 0.00157 -0.00085 -0.00048
O22 0.00236 0.00151 0.00009
O23 -0.01057 0.00423 -0.00132
O24 -0.00069 -0.00007 0.00065
O25 -0.00182 0.00098 -0.00163
O26 0.00425 0.01018 0.01363
O27 -0.00245 -0.00101 -0.00147
O28 -0.00160 -0.00005 0.00125
Al1 -0.03073 0.00234 0.00996
Al2 0.00297 0.00292 0.00153
Al3 -0.00023 0.00132 -0.00044
Al4 -0.00038 0.00207 -0.00044
Al5 -0.00033 -0.00512 0.00209
Al6 0.00662 -0.00034 -0.00251
Al7 -0.00184 -0.00103 -0.00062
Al8 0.00149 -0.00201 0.00088
Al9 0.00211 -0.00014 -0.00089
Al10 -0.00382 0.00467 0.00016
Al11 0.00631 -0.00198 0.00190
Al12 -0.00295 0.00071 0.00000
Al13 0.00671 -0.00239 -0.00451
Al14 -0.00418 -0.00169 -0.00263
Al15 0.00121 0.00052 0.00306
Al16 0.00128 -0.00098 0.00062
Sc1 -0.01779 0.01310 0.01102
Y1 -0.01657 0.00464 0.00086
Hg1 0.00412 0.00378 -0.00235
Hg2 -0.00263 -0.00167 0.00175

O2 moved by -0.00192 0.01488 0.00000; energy -58275.985038
O1 0.00202 0.00163 0.00267
O2 0.03213 -0.21109 -0.05991
O3 -0.00060 -0.00193 0.00114
O4 0.00215 -0.01364 0.00095
O5 -0.00185 -0.00706 -0.00276
O6 0.00985 0.01015 0.01544
O7 0.00036 -0.00076 0.00065
O8 -0.00178 -0.00273 0.00215
O9 0.00126 0.00077 0.00073
O10 -0.00157 0.00153 0.00213
O11 0.01432 0.01529 -0.00059
O12 -0.00005 -0.00177 -0.00080
O13 -0.01367 0.00002 0.01160
O14 -0.00125 0.00426 0.00422
O15 0.00981 -0.00278 -0.01414
O16 -0.00214 0.03961 -0.00114
O17 0.00175 0.00305 0.00303
O18 0.00103 0.00457 -0.00273
O19 -0.00066 0.00463 0.00047
O20 0.00456 0.00367 -0.01323
O21 0.00191 -0.00023 -0.00028
O22 -0.00037 0.00425 -0.00126
O23 -0.00891 0.00118 -0.00003
O24 -0.00010 -0.00330 -0.00073
O25 -0.00464 -0.00034 -0.00676
O26 -0.01076 0.01634 0.03020
O27 0.00105 -0.00303 0.00019
O28 -0.00043 -0.00337 -0.00253
Al1 -0.00491 0.03854 -0.00011
Al2 -0.00027 0.00185 -0.00144
Al3 0.00031 0.00244 -0.00599
Al4 -0.00557 -0.00117 -0.00197
Al5 0.00097 -0.00073 0.00024
Al6 -0.00362 0.00367 0.00237
Al7 -0.00075 -0.00988 -0.00076
Al8 0.00389 -0.00782 0.00189
Al9 -0.00026 -0.00254 -0.00372
Al10 -0.00334 -0.01213 0.00935
Al11 0.00028 -0.00185 0.00590
Al12 0.00001 0.00640 0.00289
Al13 0.01037 -0.00220 -0.00419
Al14 -0.00504 -0.00802 -0.00802
Al15 -0.00153 0.00601 0.00202
Al16 0.00249 0.00621 -0.00026
Sc1 -0.01182 0.08125 0.04112
Y1 -0.01166 0.04307 -0.00417
Hg1 -0.00279 0.00586 -0.00119
Hg2 -0.00020 -0.00788 -0.00263

O2 moved by 0.00192 -0.01488 0.00000; energy -58275.985044
O1 -0.00241 -0.00150 -0.00216
O2 -0.03235 0.21055 0.06917
O3 0.00053 0.00186 -0.00135
O4 -0.00185 0.01336 -0.00203
O5 0.00111 0.00782 0.00262
O6 -0.00938 -0.01036 -0.01620
O7 -0.00074 0.00051 -0.00111
O8 0.00160 0.00309 -0.00099
O9 -0.00083 -0.00062 0.00163
O10 0.00149 -0.00136 -0.00307
O11 -0.01551 -0.01424 -0.00027
O12 0.00083 0.00134 -0.00024
O13 0.01366 -0.00075 -0.01292
O14 0.00153 -0.00443 -0.00360
O15 -0.00994 0.00322 0.01470
O16 0.00231 -0.03988 0.00154
O17 -0.00179 -0.00276 -0.00283
O18 -0.00135 -0.00414 0.00226
O19 0.00050 -0.00461 0.00046
O20 -0.00465 -0.00319 0.01239
O21 -0.00175 0.00057 0.00043
O22 0.00057 -0.00391 0.00096
O23 0.01093 0.00103 0.00067
O24 -0.00020 0.00283 0.00080
O25 0.00356 0.00018 0.00705
O26 0.00995 -0.01622 -0.02955
O27 -0.00089 0.00260 -0.00165
O28 0.00009 0.00386 0.00128
Al1 0.00523 -0.03858 -0.00232
Al2 0.00082 -0.00121 0.00095
Al3 -0.00012 -0.00254 0.00794
Al4 0.00584 0.00197 0.00193
Al5 -0.00043 -0.00151 -0.00026
Al6 0.00331 -0.00422 -0.00174
Al7 -0.00017 0.00923 0.00125
Al8 -0.00304 0.00840 -0.00017
Al9 0.00054 0.00270 0.00172
Al10 0.00305 0.01173 -0.01095
Al11 0.00064 -0.00007 -0.00534
Al12 -0.00041 -0.00576 -0.00148
Al13 -0.01060 0.00298 0.00238
Al14 0.00492 0.00787 0.00827
Al15 0.00134 -0.00569 -0.00155
Al16 -0.00262 -0.00599 0.00353
Sc1 0.01277 -0.08539 -0.04518
Y1 0.01153 -0.03786 0.00238
Hg1 0.00097 -0.00896 -0.00106
Hg2 0.00137 0.00805 0.00171

O2 moved by -0.00176 -0.00204 0.01476; energy -58275.983485
O1 0.00252 0.00318 0.00297
O2 0.03787 -0.03432 -0.43188
O3 -0.00446 -0.00150 0.00978
O4 0.00169 0.00069 0.03746
O5 0.01523 -0.00218 0.02458
O6 0.00697 0.00577 0.01152
O7 0.00111 -0.00082 0.01036
O8 -0.00194 0.00093 0.00160
O9 -0.00022 -0.00219 0.00242
O10 -0.00089 0.00071 0.00521
O11 -0.00512 -0.00341 -0.00510
O12 0.00326 -0.00199 0.00715
O13 -0.00968 0.00035 0.00771
O14 -0.00161 0.00169 0.00801
O15 -0.02106 -0.01789 0.02869
O16 0.00554 -0.00384 -0.01945
O17 0.00210 0.00173 0.00581
O18 0.00039 0.00063 0.00036
O19 -0.00270 -0.00036 -0.00031
O20 -0.00247 -0.00137 0.00487
O21 -0.00119 0.00164 0.00734
O22 0.00211 -0.00152 0.00137
O23 -0.00022 0.00264 -0.00706
O24 0.00076 -0.00143 0.00909
O25 0.00256 -0.00056 0.00245
O26 -0.01074 0.02434 0.02020
O27 0.00363 -0.00001 0.00169
O28 -0.00376 -0.00139 0.00119
Al1 -0.01943 0.00535 0.25195
Al2 -0.00561 -0.00647 -0.01093
Al3 0.00311 -0.00507 -0.01342
Al4 -0.00432 -0.00047 -0.00556
Al5 -0.00345 0.00780 -0.01111
Al6 0.00841 -0.00086 -0.01359
Al7 0.00261 -0.00335 -0.00673
Al8 0.00069 -0.00219 -0.00735
Al9 -0.00011 -0.00033 -0.00723
Al10 -0.00224 0.01605 0.00720
Al11 0.00069 -0.00039 0.00484
Al12 0.00575 0.00676 -0.01193
Al13 0.01176 -0.00369 0.00495
Al14 -0.00462 -0.00606 -0.01222
Al15 -0.00951 0.00288 -0.01044
Al16 0.00322 0.00217 -0.00501
Sc1 -0.01041 0.04581 0.05637
Y1 0.00513 -0.02803 0.03394
Hg1 -0.00188 -0.00150 0.00480
Hg2 0.00049 0.00207 0.00343

O2 moved by 0.00176 0.00204 -0.01476; energy -58275.983600
O1 -0.00287 -0.00300 -0.00244
O2 -0.03664 0.03416 0.40849
O3 0.00442 0.00137 -0.00991
O4 -0.00145 -0.00112 -0.03957
O5 -0.01558 0.00290 -0.02405
O6 -0.00631 -0.00583 -0.01198
O7 -0.00154 0.00045 -0.01075
O8 0.00176 -0.00050 -0.00047
O9 0.00062 0.00228 -0.00007
O10 0.00078 -0.00058 -0.00606
O11 0.00360 0.00433 0.00421
O12 -0.00240 0.00155 -0.00806
O13 0.00939 -0.00114 -0.00880
O14 0.00187 -0.00188 -0.00728
O15 0.02040 0.01773 -0.02738
O16 -0.00530 0.00390 0.01968
O17 -0.00211 -0.00143 -0.00551
O18 -0.00070 -0.00021 -0.00077
O19 0.00253 0.00032 0.00117
O20 0.00220 0.00191 -0.00531
O21 0.00129 -0.00123 -0.00705
O22 -0.00188 0.00176 -0.00169
O23 0.00240 -0.00038 0.00760
O24 -0.00107 0.00107 -0.00891
O25 -0.00352 0.00052 -0.00198
O26 0.00993 -0.02391 -0.01982
O27 -0.00348 -0.00046 -0.00311
O28 0.00347 0.00195 -0.00243
Al1 0.01830 -0.00407 -0.22884
Al2 0.00604 0.00692 0.01026
Al3 -0.00296 0.00520 0.01519
Al4 0.00452 0.00136 0.00540
Al5 0.00389 -0.00981 0.01093
Al6 -0.00853 0.00025 0.01402
Al7 -0.00345 0.00272 0.00706
Al8 0.00014 0.00271 0.00885
Al9 0.00039 0.00055 0.00518
Al10 0.00183 -0.01608 -0.00843
Al11 0.00018 -0.00162 -0.00433
Al12 -0.00615 -0.00633 0.01321
Al13 -0.01191 0.00436 -0.00659
Al14 0.00451 0.00587 0.01237
Al15 0.00942 -0.00268 0.01081
Al16 -0.00333 -0.00185 0.00817
Sc1 0.01083 -0.04753 -0.05611
Y1 -0.00418 0.02894 -0.03370
Hg1 -0.00006 -0.00163 -0.00696
Hg2 0.00069 -0.00179 -0.00425

O3 moved by 0.01500 0.00000 0.00000; energy -58275.984274
O1 0.00042 -0.00051 -0.00103
O2 -0.00199 -0.00097 -0.00482
O3 -0.31601 -0.01786 0.07271
O4 0.03060 -0.00434 -0.04362
O5 -0.00454 0.00654 -0.01250
O6 0.00247 0.00370 -0.00149
O7 0.02861 0.00926 0.00239
O8 0.00354 0.00174 -0.00204
O9 0.00630 -0.00225 -0.00113
O10 0.02813 -0.03079 0.00588
O11 -0.00246 0.00109 0.00024
O12 0.05779 0.02009 -0.00410
O13 -0.01190 -0.00129 0.00246
O14 -0.00457 0.00575 0.00125
O15 0.00076 -0.00038 0.00504
O16 0.00013 0.00155 -0.00210
O17 0.00615 0.00035 0.00094
O18 0.00082 -0.00109 0.00276
O19 0.00079 0.00122 0.00117
O20 -0.00259 -0.00202 -0.00158
O21 -0.00614 0.00161 0.00070
O22 -0.00717 -0.00205 -0.00457
O23 0.00235 0.00177 0.00022
O24 0.02369 -0.01283 -0.00036
O25 0.00498 -0.00053 0.00029
O26 -0.00123 -0.00044 -0.00011
O27 0.00891 -0.00037 0.00307
O28 -0.00144 0.00999 0.01844
Al1 0.00613 0.00182 0.00054
Al2 0.00081 -0.00931 0.00387
Al3 0.06268 0.02948 -0.01825
Al4 -0.01257 -0.00196 -0.00312
Al5 0.05166 -0.00302 -0.02725
Al6 -0.01860 0.00416 -0.00072
Al7 0.00884 0.00393 -0.00406
Al8 -0.00344 0.00255 0.00214
Al9 -0.00988 -0.00328 -0.00158
Al10 0.00228 -0.00280 -0.00167
Al11 -0.00318 -0.00330 -0.00146
Al12 0.03763 -0.00416 -0.00813
Al13 -0.00136 -0.00044 -0.00087
Al14 0.00616 0.00247 0.00074
Al15 -0.02449 0.00372 -0.00787
Al16 0.04762 -0.00207 0.01723
Sc1 0.00318 -0.00747 0.00869
Y1 0.00125 0.00389 0.00439
Hg1 -0.00182 -0.00134 -0.00112
Hg2 0.00066 0.00019 0.00038

O3 moved by -0.01500 0.00000 0.00000; energy -58275.984292
O1 -0.00083 0.00064 0.00156
O2 0.00157 0.00062 0.00485
O3 0.31252 0.02292 -0.07578
O4 -0.03063 0.00409 0.04334
O5 0.00385 -0.00591 0.01283
O6 -0.00177 -0.00379 0.00106
O7 -0.02952 -0.00986 -0.00279
O8 -0.00373 -0.00130 0.00312
O9 -0.00590 0.00233 0.00343
O10 -0.02784 0.03009 -0.00665
O11 0.00101 -0.00012 -0.00117
O12 -0.05541 -0.01973 0.00302
O13 0.01159 0.00092 -0.00405
O14 0.00492 -0.00582 -0.00054
O15 -0.00101 0.00053 -0.00429
O16 0.00017 -0.00155 0.00228
O17 -0.00615 -0.00007 -0.00066
O18 -0.00116 0.00148 -0.00318
O19 -0.00091 -0.00124 -0.00030
O20 0.00239 0.00256 0.00105
O21 0.00620 -0.00144 -0.00044
O22 0.00732 0.00248 0.00440
O23 -0.00028 0.00054 0.00032
O24 -0.02417 0.01278 0.00058
O25 -0.00597 0.00050 0.00019
O26 0.00055 0.00062 0.00040
O27 -0.00878 -0.00010 -0.00448
O28 0.00074 -0.00968 -0.01998
Al1 -0.00595 -0.00194 -0.00182
Al2 -0.00018 0.00975 -0.00442
Al3 -0.06596 -0.03396 0.02231
Al4 0.01275 0.00290 0.00289
Al5 -0.04815 0.00023 0.02311
Al6 0.01839 -0.00478 0.00136
Al7 -0.00957 -0.00457 0.00437
Al8 0.00418 -0.00210 -0.00065
Al9 0.01016 0.00357 -0.00036
Al10 -0.00278 0.00264 0.00034
Al11 0.00412 0.00139 0.00209
Al12 -0.03810 0.00544 0.00986
Al13 0.00115 0.00110 -0.00086
Al14 -0.00623 -0.00264 -0.00058
Al15 0.02427 -0.00350 0.00811
Al16 -0.04404 0.00136 -0.01024
Sc1 -0.00328 0.00858 -0.00729
Y1 -0.00006 -0.00426 -0.00403
Hg1 -0.00007 -0.00180 -0.00105
Hg2 0.00055 0.00010 -0.00123

O3 moved by -0.00192 0.01488 0.00000; energy -58275.984452
O1 0.00014 0.00528 -0.00009
O2 -0.00060 -0.00204 -0.00117
O3 0.02285 -0.29202 -0.02052
O4 -0.01035 -0.00981 0.01275
O5 0.00559 0.00472 -0.01743
O6 0.00296 0.00050 -0.00211
O7 0.00308 -0.00579 -0.00051
O8 0.00028 0.00151 -0.00118
O9 -0.00127 -0.00326 0.00263
O10 -0.03454 0.02865 -0.00616
O11 -0.00136 0.00268 0.00118
O12 0.01529 -0.00451 -0.00150
O13 0.00148 0.01706 -0.03941
O14 0.00414 0.02514 -0.00083
O15 -0.00064 -0.00299 -0.00154
O16 0.00059 0.00040 0.00185
O17 -0.00185 0.00666 0.00065
O18 -0.00088 0.00573 -0.00249
O19 0.00126 0.00097 0.00142
O20 -0.00206 0.00761 0.00144
O21 0.00141 0.03226 -0.00157
O22 -0.00036 0.00948 0.02293
O23 0.00154 0.00127 0.00187
O24 -0.01527 0.01010 0.00233
O25 -0.00043 0.00217 0.00207
O26 -0.00090 0.00351 0.00017
O27 -0.00212 -0.00545 -0.00285
O28 0.01489 0.00851 0.02994
Al1 0.00426 -0.00086 0.00424
Al2 -0.00733 -0.00645 0.00276
Al3 0.02705 0.06604 -0.01433
Al4 0.00576 -0.00062 0.00614
Al5 -0.00819 0.03207 0.00930
Al6 0.00166 0.00628 0.00516
Al7 0.00304 -0.01947 -0.00001
Al8 -0.00186 -0.01167 0.00264
Al9 0.00354 -0.00170 -0.00658
Al10 -0.00629 0.00340 -0.00450
Al11 -0.00201 -0.00821 -0.00311
Al12 -0.01482 0.06175 0.02306
Al13 -0.00060 -0.00200 -0.00153
Al14 0.00556 -0.01622 -0.00017
Al15 0.00273 0.00599 -0.00268
Al16 -0.00993 0.03856 -0.00292
Sc1 -0.00576 0.00803 0.00551
Y1 0.00095 -0.00271 -0.00234
Hg1 -0.00181 -0.00028 -0.00134
Hg2 0.00115 -0.00026 -0.00116

O3 moved by 0.00192 -0.01488 0.00000; energy -58275.984478
O1 -0.00049 -0.00510 0.00059
O2 0.00015 0.00169 0.00118
O3 -0.01711 0.28759 0.01345
O4 0.01077 0.00933 -0.01402
O5 -0.00603 -0.00412 0.01757
O6 -0.00232 -0.00054 0.00166
O7 -0.00337 0.00554 0.00013
O8 -0.00049 -0.00114 0.00237
O9 0.00166 0.00339 -0.00020
O10 0.03521 -0.02889 0.00535
O11 -0.00010 -0.00170 -0.00210
O12 -0.01472 0.00380 0.00057
O13 -0.00174 -0.01788 0.03885
O14 -0.00408 -0.02583 0.00155
O15 0.00039 0.00311 0.00237
O16 -0.00031 -0.00039 -0.00166
O17 0.00185 -0.00637 -0.00037
O18 0.00058 -0.00530 0.00206
O19 -0.00140 -0.00096 -0.00053
O20 0.00180 -0.00709 -0.00189
O21 -0.00117 -0.03118 0.00177
O22 0.00058 -0.00915 -0.02350
O23 0.00055 0.00105 -0.00131
O24 0.01458 -0.01042 -0.00214
O25 -0.00055 -0.00225 -0.00165
O26 0.00020 -0.00335 0.00008
O27 0.00226 0.00503 0.00136
O28 -0.01514 -0.00817 -0.03104
Al1 -0.00406 0.00078 -0.00549
Al2 0.00770 0.00707 -0.00334
Al3 -0.03026 -0.06806 0.01778
Al4 -0.00559 0.00144 -0.00627
Al5 0.00862 -0.03384 -0.00951
Al6 -0.00175 -0.00683 -0.00471
Al7 -0.00389 0.01873 0.00024
Al8 0.00276 0.01220 -0.00118
Al9 -0.00329 0.00184 0.00454
Al10 0.00584 -0.00359 0.00313
Al11 0.00289 0.00626 0.00373
Al12 0.01147 -0.05461 -0.01721
Al13 0.00041 0.00269 -0.00021
Al14 -0.00568 0.01594 0.00049
Al15 -0.00284 -0.00572 0.00309
Al16 0.01005 -0.03803 0.00646
Sc1 0.00577 -0.00702 -0.00414
Y1 0.00028 0.00241 0.00270
Hg1 -0.00009 -0.00286 -0.00085
Hg2 0.00005 0.00054 0.00027

O3 moved by -0.00176 -0.00204 0.01476; energy -58275.984126
O1 -0.00283 -0.00112 -0.00098
O2 0.00080 0.00152 0.01092
O3 0.10985 0.03622 -0.32228
O4 -0.03955 0.00592 0.03288
O5 -0.01164 -0.02159 0.03001
O6 -0.00310 -0.00392 -0.00313
O7 0.00087 0.00127 -0.00798
O8 -0.00234 -0.00071 0.00203
O9 -0.00452 0.00169 0.00323
O10 -0.00143 0.00302 -0.01367
O11 -0.00162 0.00291 0.00335
O12 -0.01761 -0.00447 -0.01125
O13 0.00325 -0.03812 0.03819
O14 0.00222 -0.00014 -0.00787
O15 0.00465 -0.00054 0.00615
O16 -0.00077 -0.00220 0.00849
O17 -0.00160 -0.00073 -0.00345
O18 0.00107 0.00129 -0.00228
O19 0.00133 0.00130 0.00178
O20 -0.00078 0.00095 -0.00363
O21 0.00108 -0.00720 -0.00712
O22 -0.00152 0.02403 0.02450
O23 0.00224 0.00146 0.00422
O24 -0.00017 -0.00194 -0.00821
O25 -0.00052 0.00186 -0.00238
O26 0.00199 0.00087 0.00304
O27 -0.00086 -0.00180 -0.00436
O28 0.02137 0.02648 0.03045
Al1 -0.00789 0.00444 -0.01373
Al2 0.00668 0.00850 0.00563
Al3 -0.03981 -0.03777 0.05506
Al4 0.00206 0.00153 0.00692
Al5 -0.01823 -0.00243 0.05072
Al6 -0.00101 0.00013 0.00241
Al7 -0.00580 0.00655 0.01341
Al8 0.00127 0.00177 0.00770
Al9 0.00193 -0.00044 0.00202
Al10 -0.00775 -0.00236 -0.01193
Al11 -0.00352 -0.00703 -0.00582
Al12 -0.01364 0.01549 0.05098
Al13 -0.00127 0.00032 -0.00528
Al14 -0.00061 -0.00655 0.00641
Al15 0.01012 -0.00378 0.01521
Al16 0.00850 -0.00543 0.05820
Sc1 0.00624 0.00634 -0.01858
Y1 0.00164 -0.00367 -0.00787
Hg1 -0.00011 -0.00128 -0.00660
Hg2 0.00130 -0.00063 -0.00551

O3 moved by 0.00176 0.00204 -0.01476; energy -58275.984121
O1 0.00247 0.00130 0.00159
O2 -0.00126 -0.00186 -0.01093
O3 -0.11541 -0.03370 0.32329
O4 0.03894 -0.00607 -0.03346
O5 0.01151 0.02289 -0.03049
O6 0.00374 0.00383 0.00259
O7 -0.00106 -0.00150 0.00763
O8 0.00218 0.00111 -0.00080
O9 0.00500 -0.00159 -0.00077
O10 0.00114 -0.00271 0.01280
O11 0.00015 -0.00193 -0.00428
O12 0.01835 0.00399 0.01048
O13 -0.00336 0.03639 -0.03846
O14 -0.00193 0.00008 0.00857
O15 -0.00501 0.00069 -0.00537
O16 0.00105 0.00219 -0.00832
O17 0.00159 0.00105 0.00375
O18 -0.00136 -0.00086 0.00177
O19 -0.00149 -0.00132 -0.00085
O20 0.00054 -0.00047 0.00301
O21 -0.00099 0.00750 0.00742
O22 0.00181 -0.02427 -0.02524
O23 -0.00014 0.00087 -0.00366
O24 0.00003 0.00140 0.00835
O25 -0.00042 -0.00189 0.00273
O26 -0.00272 -0.00070 -0.00274
O27 0.00100 0.00133 0.00282
O28 -0.02135 -0.02548 -0.03136
Al1 0.00821 -0.00459 0.01250
Al2 -0.00626 -0.00804 -0.00643
Al3 0.03775 0.03544 -0.05302
Al4 -0.00186 -0.00067 -0.00692
Al5 0.02377 -0.00072 -0.05553
Al6 0.00082 -0.00074 -0.00214
Al7 0.00496 -0.00719 -0.01289
Al8 -0.00047 -0.00120 -0.00605
Al9 -0.00168 0.00063 -0.00422
Al10 0.00737 0.00220 0.01061
Al11 0.00440 0.00508 0.00647
Al12 0.01288 -0.01351 -0.04935
Al13 0.00109 0.00036 0.00351
Al14 0.00050 0.00641 -0.00641
Al15 -0.01031 0.00399 -0.01463
Al16 -0.00565 0.00521 -0.05286
Sc1 -0.00620 -0.00529 0.01997
Y1 -0.00041 0.00332 0.00828
Hg1 -0.00181 -0.00186 0.00443
Hg2 -0.00012 0.00093 0.00462

O4 moved by 0.01500 0.00000 0.00000; energy -58275.984511
O1 0.00111 0.00047 0.00059
O2 -0.00576 0.00110 0.00103
O3 0.03071 -0.00682 -0.03759
O4 -0.28266 0.02458 -0.03169
O5 0.00093 0.00195 -0.00187
O6 -0.00654 0.00849 -0.00014
O7 0.00225 0.01114 0.01936
O8 0.00077 0.00022 0.00195
O9 0.00281 -0.00014 0.00316
O10 0.00667 0.00061 0.00212
O11 -0.00149 0.00179 0.00094
O12 0.00855 -0.00037 0.00274
O13 0.02453 -0.02850 0.00095
O14 -0.00268 -0.00259 -0.00124
O15 -0.00164 0.00005 0.00185
O16 -0.00132 -0.00470 0.00318
O17 0.00163 0.00030 0.00160
O18 0.00571 0.00109 0.00007
O19 -0.00095 0.00051 0.00231
O20 -0.00587 0.00410 -0.00064
O21 0.00036 0.00288 -0.00180
O22 0.00012 -0.00172 -0.00217
O23 0.00252 0.00183 -0.00101
O24 -0.00647 -0.01236 0.01577
O25 0.01512 -0.01633 -0.00195
O26 -0.00102 -0.00034 0.00032
O27 0.04460 0.01336 0.00221
O28 0.03890 0.01449 0.00611
Al1 0.00095 -0.00037 -0.00031
Al2 -0.00316 -0.00031 -0.00092
Al3 0.03289 0.00702 0.00423
Al4 -0.00337 -0.01015 -0.00348
Al5 -0.00882 -0.00042 0.00544
Al6 -0.00212 0.00097 -0.00529
Al7 -0.00393 0.00328 0.00451
Al8 0.00638 0.00533 -0.00130
Al9 -0.00403 -0.00279 -0.00428
Al10 0.00201 -0.00046 -0.00140
Al11 -0.01033 -0.00723 -0.00167
Al12 0.03143 -0.00314 -0.00061
Al13 0.00048 0.00058 -0.00130
Al14 -0.00024 0.00053 0.00055
Al15 0.08697 -0.01675 0.01968
Al16 -0.02646 0.00665 -0.00078
Sc1 0.02183 -0.00070 -0.00176
Y1 0.01115 0.00461 0.00505
Hg1 -0.00289 -0.00151 -0.00139
Hg2 0.00036 -0.00024 -0.00116

O4 moved by -0.01500 0.00000 0.00000; energy -58275.984464
O1 -0.00147 -0.00031 -0.00005
O2 0.00533 -0.00150 -0.00119
O3 -0.03052 0.00659 0.03675
O4 0.29145 -0.02941 0.03761
O5 -0.00147 -0.00123 0.00209
O6 0.00737 -0.00831 -0.00030
O7 -0.00245 -0.01147 -0.01977
O8 -0.00091 0.00019 -0.00075
O9 -0.00235 0.00024 -0.00075
O10 -0.00680 -0.00051 -0.00308
O11 0.00000 -0.00080 -0.00184
O12 -0.00770 -0.00004 -0.00376
O13 -0.02450 0.02706 -0.00206
O14 0.00289 0.00240 0.00197
O15 0.00139 0.00009 -0.00101
O16 0.00168 0.00483 -0.00309
O17 -0.00160 0.00002 -0.00131
O18 -0.00600 -0.00067 -0.00053
O19 0.00082 -0.00051 -0.00142
O20 0.00557 -0.00373 0.00010
O21 -0.00027 -0.00248 0.00204
O22 0.00007 0.00199 0.00182
O23 -0.00041 0.00050 0.00161
O24 0.00644 0.01175 -0.01542
O25 -0.01622 0.01667 0.00233
O26 0.00032 0.00050 -0.00004
O27 -0.04555 -0.01431 -0.00370
O28 -0.03842 -0.01353 -0.00727
Al1 -0.00069 0.00026 -0.00093
Al2 0.00362 0.00078 0.00030
Al3 -0.03257 -0.00738 -0.00287
Al4 0.00338 0.01114 0.00344
Al5 0.00933 -0.00165 -0.00557
Al6 0.00184 -0.00159 0.00570
Al7 0.00319 -0.00389 -0.00411
Al8 -0.00561 -0.00486 0.00289
Al9 0.00425 0.00297 0.00221
Al10 -0.00244 0.00028 0.00011
Al11 0.01122 0.00518 0.00218
Al12 -0.03060 0.00541 0.00058
Al13 -0.00069 0.00009 -0.00049
Al14 0.00016 -0.00071 -0.00038
Al15 -0.09717 0.02039 -0.02379
Al16 0.02645 -0.00631 0.00410
Sc1 -0.02219 0.00188 0.00299
Y1 -0.01003 -0.00495 -0.00472
Hg1 0.00099 -0.00163 -0.00086
Hg2 0.00084 0.00053 0.00026

O4 moved by -0.00192 0.01488 0.00000; energy -58275.984937
O1 0.00028 0.00159 0.00021
O2 0.00207 -0.01359 -0.00097
O3 -0.00838 -0.00921 0.00902
O4 0.06282 -0.22011 0.06264
O5 -0.00064 -0.00096 -0.00029
O6 0.01029 0.04729 0.00714
O7 0.00980 0.00077 0.01825
O8 -0.00292 0.00090 -0.00312
O9 0.00200 -0.00151 0.00249
O10 -0.00101 0.00134 0.00224
O11 0.00150 0.00235 0.00163
O12 -0.00373 -0.00447 -0.00227
O13 -0.02998 0.02426 0.00121
O14 -0.00211 0.00817 0.00248
O15 0.00035 -0.00261 -0.00129
O16 0.00297 0.01526 -0.00921
O17 0.00016 0.00671 0.00219
O18 -0.00098 0.00736 -0.00102
O19 0.00060 0.00176 0.00056
O20 0.00712 0.03918 -0.00248
O21 0.00338 0.00318 -0.00316
O22 -0.00014 0.00041 -0.00075
O23 0.00023 0.00018 0.00340
O24 -0.01608 0.02097 -0.04673
O25 -0.02261 0.02146 0.00366
O26 0.00008 0.00100 -0.00082
O27 0.01103 -0.00722 0.00013
O28 0.01009 -0.00484 0.00051
Al1 -0.00078 0.00079 0.00237
Al2 0.00066 -0.00090 0.00128
Al3 0.00452 0.01406 -0.01472
Al4 -0.01112 -0.00395 -0.00347
Al5 0.00172 0.00100 -0.00043
Al6 0.00387 0.01287 0.00639
Al7 -0.00365 -0.01680 -0.00075
Al8 0.00865 -0.02625 -0.00147
Al9 -0.00185 -0.00413 -0.00346
Al10 -0.00123 0.00157 0.00244
Al11 0.00525 -0.00444 -0.00540
Al12 -0.01330 0.02837 0.00393
Al13 -0.00048 -0.00239 -0.00041
Al14 0.00001 -0.00403 0.00057
Al15 -0.02410 0.04533 -0.00977
Al16 0.00526 0.01206 -0.00089
Sc1 -0.01108 0.02393 0.00614
Y1 0.00183 -0.01564 -0.02656
Hg1 -0.00102 0.00064 -0.00062
Hg2 0.00062 -0.00169 -0.00080

O4 moved by 0.00192 -0.01488 0.00000; energy -58275.984926
O1 -0.00065 -0.00142 0.00034
O2 -0.00257 0.01333 0.00077
O3 0.00780 0.00930 -0.00876
O4 -0.06404 0.22281 -0.06075
O5 0.00011 0.00163 0.00057
O6 -0.01003 -0.04861 -0.00778
O7 -0.01008 -0.00076 -0.01845
O8 0.00273 -0.00051 0.00432
O9 -0.00156 0.00162 -0.00004
O10 0.00093 -0.00111 -0.00314
O11 -0.00292 -0.00137 -0.00253
O12 0.00455 0.00399 0.00136
O13 0.03053 -0.02542 -0.00239
O14 0.00239 -0.00834 -0.00187
O15 -0.00061 0.00275 0.00216
O16 -0.00277 -0.01543 0.00954
O17 -0.00020 -0.00640 -0.00198
O18 0.00069 -0.00693 0.00054
O19 -0.00076 -0.00175 0.00039
O20 -0.00714 -0.03786 0.00185
O21 -0.00324 -0.00284 0.00338
O22 0.00036 -0.00009 0.00049
O23 0.00185 0.00211 -0.00284
O24 0.01562 -0.02141 0.04612
O25 0.02121 -0.02141 -0.00323
O26 -0.00078 -0.00085 0.00112
O27 -0.01054 0.00701 -0.00161
O28 -0.01065 0.00520 -0.00187
Al1 0.00100 -0.00087 -0.00366
Al2 -0.00019 0.00146 -0.00193
Al3 -0.00328 -0.01727 0.01416
Al4 0.01143 0.00460 0.00345
Al5 -0.00115 -0.00311 0.00017
Al6 -0.00410 -0.01340 -0.00605
Al7 0.00271 0.01617 0.00127
Al8 -0.00780 0.02692 0.00322
Al9 0.00207 0.00424 0.00134
Al10 0.00082 -0.00178 -0.00389
Al11 -0.00434 0.00257 0.00604
Al12 0.01467 -0.02581 -0.00406
Al13 0.00031 0.00308 -0.00138
Al14 -0.00015 0.00383 -0.00041
Al15 0.02235 -0.04505 0.00949
Al16 -0.00540 -0.01190 0.00418
Sc1 0.01175 -0.02468 -0.00285
Y1 -0.00063 0.01558 0.02688
Hg1 -0.00088 -0.00378 -0.00156
Hg2 0.00057 0.00196 -0.00012

O4 moved by -0.00176 -0.00204 0.01476; energy -58275.984904
O1 0.00015 -0.00003 0.00229
O2 0.00276 0.00336 0.03957
O3 -0.04536 0.00979 0.03259
O4 -0.00523 0.08361 -0.22338
O5 0.00159 -0.00175 0.00794
O6 -0.00194 -0.00944 -0.01496
O7 0.01883 0.02308 0.02525
O8 0.00191 -0.00114 0.00752
O9 0.00308 0.00000 0.00741
O10 -0.00083 0.00238 -0.00593
O11 0.00179 0.00175 -0.00086
O12 0.00155 -0.00087 -0.00172
O13 0.00694 -0.00192 -0.01477
O14 -0.00074 -0.00006 -0.00247
O15 -0.00363 -0.00020 0.00945
O16 -0.00515 -0.01118 0.01315
O17 0.00120 -0.00012 -0.00277
O18 -0.00134 0.00006 -0.00342
O19 -0.00220 0.00091 0.00603
O20 0.00084 -0.00403 -0.01117
O21 -0.00239 -0.00341 0.00026
O22 0.00135 0.00232 0.00596
O23 -0.00118 0.00113 0.00152
O24 0.02144 -0.04191 0.04036
O25 -0.00362 0.00386 -0.00985
O26 -0.00135 0.00138 0.00642
O27 -0.01440 -0.00314 -0.01156
O28 -0.00221 -0.00036 -0.01101
Al1 0.00152 -0.00001 -0.01637
Al2 -0.00085 0.00185 -0.00424
Al3 0.00112 -0.02174 0.03064
Al4 0.00037 -0.00011 0.01195
Al5 0.00644 -0.00296 -0.01162
Al6 -0.00627 -0.00242 -0.01605
Al7 0.00012 0.00228 0.00691
Al8 -0.00461 0.01250 0.01589
Al9 -0.00451 -0.00608 -0.00843
Al10 0.00174 -0.00066 -0.01251
Al11 0.00152 -0.00006 0.00320
Al12 0.00178 0.00328 0.03623
Al13 0.00183 0.00126 -0.00707
Al14 0.00015 0.00004 -0.00500
Al15 0.01588 -0.01324 0.04892
Al16 0.00776 -0.00489 0.01693
Sc1 0.00364 0.00001 0.02673
Y1 0.00071 -0.02104 -0.00176
Hg1 -0.00065 -0.00205 -0.00309
Hg2 0.00044 -0.00003 -0.00311

O4 moved by 0.00176 0.00204 -0.01476; energy -58275.984911
O1 -0.00052 0.00020 -0.00172
O2 -0.00311 -0.00357 -0.03850
O3 0.04622 -0.01009 -0.03327
O4 0.00290 -0.08335 0.22403
O5 -0.00208 0.00246 -0.00762
O6 0.00260 0.00964 0.01434
O7 -0.01950 -0.02371 -0.02584
O8 -0.00210 0.00153 -0.00633
O9 -0.00266 0.00011 -0.00498
O10 0.00076 -0.00226 0.00512
O11 -0.00322 -0.00076 -0.00010
O12 -0.00065 0.00044 0.00088
O13 -0.00726 0.00130 0.01346
O14 0.00099 -0.00013 0.00324
O15 0.00332 0.00032 -0.00853
O16 0.00533 0.01094 -0.01276
O17 -0.00121 0.00042 0.00311
O18 0.00105 0.00035 0.00294
O19 0.00203 -0.00093 -0.00510
O20 -0.00115 0.00422 0.01064
O21 0.00249 0.00379 0.00006
O22 -0.00113 -0.00205 -0.00624
O23 0.00324 0.00120 -0.00103
O24 -0.02228 0.04258 -0.04099
O25 0.00282 -0.00408 0.01015
O26 0.00062 -0.00117 -0.00609
O27 0.01481 0.00281 0.00998
O28 0.00159 0.00081 0.00965
Al1 -0.00127 -0.00012 0.01497
Al2 0.00132 -0.00136 0.00353
Al3 -0.00030 0.02016 -0.03020
Al4 -0.00024 0.00090 -0.01215
Al5 -0.00597 0.00088 0.01142
Al6 0.00609 0.00185 0.01641
Al7 -0.00090 -0.00288 -0.00663
Al8 0.00542 -0.01193 -0.01454
Al9 0.00476 0.00627 0.00631
Al10 -0.00214 0.00049 0.01107
Al11 -0.00071 -0.00187 -0.00241
Al12 0.00005 -0.00034 -0.03672
Al13 -0.00198 -0.00058 0.00531
Al14 -0.00028 -0.00023 0.00508
Al15 -0.01704 0.01369 -0.04842
Al16 -0.00789 0.00513 -0.01388
Sc1 -0.00290 -0.00096 -0.02338
Y1 0.00052 0.02066 0.00256
Hg1 -0.00126 -0.00110 0.00094
Hg2 0.00076 0.00032 0.00225

O5 moved by 0.01500 0.00000 0.00000; energy -58275.983900
O1 -0.00637 0.00594 0.00036
O2 0.00182 -0.00140 0.01568
O3 -0.00415 0.00531 -0.01168
O4 0.00138 -0.00040 0.00135
O5 -0.36301 0.04882 -0.18129
O6 0.00194 0.00053 0.00134
O7 0.00476 -0.00029 0.00005
O8 0.04623 0.01509 -0.00520
O9 0.01882 -0.02049 0.00195
O10 -0.00258 -0.00193 0.00102
O11 -0.00256 -0.00135 -0.00084
O12 0.02085 -0.00849 0.03154
O13 -0.00215 0.00029 -0.00155
O14 0.00090 -0.00006 -0.00116
O15 0.03206 0.01227 0.00457
O16 -0.00076 0.00141 0.00234
O17 0.00075 0.00287 0.00214
O18 -0.00080 -0.00052 -0.00047
O19 0.00570 0.00210 -0.00174
O20 -0.00016 0.00036 0.00023
O21 -0.00554 -0.00526 -0.00770
O22 -0.00546 0.00771 -0.00331
O23 0.00397 0.00252 0.00039
O24 0.00582 -0.00004 -0.00001
O25 0.00147 0.00136 0.00231
O26 0.01548 -0.01179 0.00437
O27 0.00164 -0.00290 0.00151
O28 -0.00255 0.00038 -0.00067
Al1 0.19721 -0.03089 0.10859
Al2 0.03440 0.00659 0.01280
Al3 -0.00266 -0.00146 0.00166
Al4 -0.00083 0.00129 -0.00111
Al5 0.03944 -0.02675 0.02068
Al6 -0.02339 0.00537 0.00582
Al7 0.00078 0.00117 0.00073
Al8 -0.00253 -0.00075 -0.00036
Al9 -0.00337 0.00273 -0.00256
Al10 -0.00176 -0.01200 -0.00353
Al11 0.00059 -0.00171 -0.00038
Al12 -0.00011 0.00128 0.00460
Al13 -0.01309 -0.00648 0.00398
Al14 0.00622 0.00563 0.00560
Al15 -0.00919 -0.00009 -0.00535
Al16 0.00799 0.00383 -0.00107
Sc1 0.00211 -0.00339 -0.00556
Y1 0.00071 0.00348 -0.00468
Hg1 -0.00190 -0.00186 0.00344
Hg2 0.00185 0.00196 0.00115

O5 moved by -0.01500 0.00000 0.00000; energy -58275.983845
O1 0.00592 -0.00595 0.00017
O2 -0.00219 0.00106 -0.01576
O3 0.00424 -0.00534 0.01138
O4 -0.00102 0.00005 -0.00260
O5 0.37502 -0.05372 0.19121
O6 -0.00129 -0.00061 -0.00182
O7 -0.00514 -0.00004 -0.00040
O8 -0.04529 -0.01421 0.00637
O9 -0.01828 0.02022 0.00048
O10 0.00244 0.00206 -0.00192
O11 0.00110 0.00234 -0.00007
O12 -0.01991 0.00795 -0.03203
O13 0.00189 -0.00105 0.00038
O14 -0.00059 -0.00011 0.00187
O15 -0.03302 -0.01249 -0.00395
O16 0.00107 -0.00142 -0.00218
O17 -0.00079 -0.00255 -0.00184
O18 0.00048 0.00094 -0.00002
O19 -0.00587 -0.00211 0.00265
O20 -0.00005 0.00016 -0.00080
O21 0.00581 0.00543 0.00774
O22 0.00580 -0.00725 0.00302
O23 -0.00191 -0.00021 0.00011
O24 -0.00611 -0.00036 0.00025
O25 -0.00243 -0.00141 -0.00189
O26 -0.01631 0.01225 -0.00421
O27 -0.00150 0.00242 -0.00298
O28 0.00220 0.00014 -0.00063
Al1 -0.21110 0.03451 -0.12110
Al2 -0.03277 -0.00410 -0.01163
Al3 0.00277 0.00146 0.00013
Al4 0.00103 -0.00041 0.00100
Al5 -0.03951 0.02466 -0.02073
Al6 0.02333 -0.00589 -0.00551
Al7 -0.00163 -0.00177 -0.00030
Al8 0.00334 0.00124 0.00188
Al9 0.00373 -0.00251 0.00050
Al10 0.00121 0.01198 0.00218
Al11 0.00029 -0.00028 0.00101
Al12 -0.00035 -0.00075 -0.00325
Al13 0.01299 0.00710 -0.00567
Al14 -0.00643 -0.00594 -0.00554
Al15 0.00903 0.00034 0.00577
Al16 -0.00801 -0.00353 0.00434
Sc1 -0.00211 0.00444 0.00698
Y1 0.00049 -0.00382 0.00511
Hg1 0.00005 -0.00126 -0.00565
Hg2 -0.00065 -0.00168 -0.00204

O5 moved by -0.00192 0.01488 0.00000; energy -58275.984332
O1 0.01015 0.04081 0.00686
O2 -0.00185 -0.00766 -0.00570
O3 0.00665 0.00454 -0.01951
O4 0.00158 -0.00123 -0.00294
O5 0.09485 -0.29634 0.09410
O6 0.00051 0.00125 0.00012
O7 -0.00101 0.00152 -0.00305
O8 0.01051 -0.00599 0.00112
O9 -0.01973 0.02073 -0.00160
O10 -0.00152 0.00684 -0.00091
O11 0.00001 0.00229 -0.00170
O12 -0.00941 -0.00530 -0.01197
O13 0.00013 0.00191 -0.00214
O14 -0.00098 0.00508 -0.00057
O15 0.01040 -0.00528 0.00134
O16 0.00045 0.00151 0.00243
O17 0.00314 0.00173 0.00360
O18 0.00082 0.00180 0.00143
O19 0.00052 0.00634 0.00090
O20 -0.00280 0.00043 0.00201
O21 -0.00666 0.01457 0.02887
O22 0.00487 0.03323 -0.00212
O23 -0.00076 -0.00002 -0.00219
O24 -0.00200 -0.00321 0.00092
O25 -0.00114 -0.00126 -0.00057
O26 -0.01945 0.01313 -0.00684
O27 -0.00007 0.00073 -0.00132
O28 -0.00003 -0.00264 -0.00150
Al1 -0.06223 0.04352 -0.03776
Al2 0.00208 0.04509 0.00701
Al3 -0.00301 -0.00492 0.00378
Al4 0.00004 -0.00292 -0.00044
Al5 -0.02590 0.12613 -0.04999
Al6 0.00351 0.00904 0.00230
Al7 0.00131 -0.00816 -0.00416
Al8 0.00050 0.00035 -0.00035
Al9 -0.00510 -0.01469 -0.00228
Al10 -0.00931 -0.00649 -0.00694
Al11 0.00010 0.00011 0.00070
Al12 0.00103 0.01172 -0.00139
Al13 0.00400 -0.00165 0.00244
Al14 0.01144 -0.02519 -0.00237
Al15 0.00239 0.00148 0.00223
Al16 0.00247 -0.00158 0.00618
Sc1 -0.00096 0.00211 0.00161
Y1 0.00138 -0.00185 0.00384
Hg1 -0.00158 0.00196 0.00023
Hg2 0.00060 -0.00356 -0.00368

O5 moved by 0.00192 -0.01488 0.00000; energy -58275.984260
O1 -0.01024 -0.03980 -0.00620
O2 0.00149 0.00727 0.00588
O3 -0.00677 -0.00453 0.01947
O4 -0.00126 0.00089 0.00174
O5 -0.10117 0.30856 -0.10412
O6 0.00014 -0.00131 -0.00057
O7 0.00065 -0.00180 0.00271
O8 -0.01092 0.00624 0.00009
O9 0.02062 -0.02084 0.00405
O10 0.00141 -0.00669 0.00012
O11 -0.00148 -0.00130 0.00077
O12 0.01009 0.00501 0.01089
O13 -0.00041 -0.00266 0.00103
O14 0.00122 -0.00527 0.00134
O15 -0.01056 0.00561 -0.00045
O16 -0.00018 -0.00148 -0.00230
O17 -0.00312 -0.00145 -0.00328
O18 -0.00112 -0.00138 -0.00188
O19 -0.00066 -0.00634 -0.00002
O20 0.00254 0.00007 -0.00253
O21 0.00673 -0.01419 -0.02826
O22 -0.00485 -0.03362 0.00186
O23 0.00286 0.00232 0.00274
O24 0.00169 0.00278 -0.00077
O25 0.00019 0.00119 0.00097
O26 0.01838 -0.01291 0.00698
O27 0.00023 -0.00115 -0.00016
O28 -0.00030 0.00316 0.00023
Al1 0.06274 -0.04494 0.03652
Al2 0.00030 -0.04297 -0.00570
Al3 0.00319 0.00492 -0.00204
Al4 0.00011 0.00378 0.00029
Al5 0.02994 -0.14021 0.05742
Al6 -0.00377 -0.00973 -0.00184
Al7 -0.00213 0.00753 0.00452
Al8 0.00033 0.00021 0.00188
Al9 0.00529 0.01490 0.00016
Al10 0.00906 0.00622 0.00569
Al11 0.00075 -0.00208 -0.00009
Al12 -0.00139 -0.01118 0.00275
Al13 -0.00416 0.00242 -0.00421
Al14 -0.01149 0.02500 0.00239
Al15 -0.00252 -0.00126 -0.00178
Al16 -0.00257 0.00183 -0.00297
Sc1 0.00099 -0.00114 -0.00029
Y1 -0.00016 0.00158 -0.00344
Hg1 -0.00032 -0.00510 -0.00246
Hg2 0.00059 0.00383 0.00289

O5 moved by -0.00176 -0.00204 0.01476; energy -58275.984815
O1 -0.00152 -0.00603 -0.00826
O2 0.01250 0.00003 0.02421
O3 -0.01303 -0.02064 0.03064
O4 -0.00215 -0.00067 0.00690
O5 -0.14616 0.11101 -0.24994
O6 0.00099 0.00083 0.00311
O7 0.00006 -0.00227 -0.00153
O8 -0.00464 0.00074 -0.00873
O9 0.00253 -0.00235 -0.00655
O10 0.00195 -0.00206 -0.00014
O11 -0.00121 0.00132 0.00210
O12 0.03193 -0.00787 0.02797
O13 -0.00154 -0.00295 0.00754
O14 -0.00261 0.00054 -0.00004
O15 0.00468 0.00150 -0.00799
O16 0.00047 0.00103 0.00034
O17 0.00112 0.00199 -0.00082
O18 0.00076 0.00026 0.00464
O19 0.00111 -0.00097 -0.00188
O20 -0.00277 0.00014 0.00573
O21 -0.00783 0.02604 0.02197
O22 -0.00159 -0.00109 -0.00721
O23 0.00189 -0.00015 0.00147
O24 0.00044 0.00135 0.00000
O25 0.00047 0.00155 0.00502
O26 0.00596 -0.00559 -0.00389
O27 0.00069 -0.00288 0.00579
O28 0.00068 0.00155 0.00705
Al1 0.09378 -0.02175 0.08382
Al2 0.00447 -0.00056 0.03873
Al3 0.00625 0.00571 -0.00439
Al4 -0.00146 0.00092 -0.00331
Al5 0.01898 -0.07222 0.06877
Al6 -0.00633 -0.00047 0.01218
Al7 0.00124 -0.00473 -0.00753
Al8 0.00104 -0.00145 -0.00199
Al9 0.00007 0.00186 0.00439
Al10 -0.00107 -0.00365 0.00342
Al11 0.00123 -0.00133 -0.00684
Al12 0.00696 -0.00201 -0.01226
Al13 -0.00195 0.00163 0.00063
Al14 0.00150 -0.00099 0.01233
Al15 -0.00737 0.00127 -0.00912
Al16 -0.00236 0.00566 -0.01155
Sc1 0.00198 -0.00627 -0.01359
Y1 -0.00165 0.00594 -0.00830
Hg1 0.00189 0.00006 -0.00476
Hg2 -0.00043 -0.00195 0.00188

O5 moved by 0.00176 0.00204 -0.01476; energy -58275.984828
O1 0.00109 0.00599 0.00879
O2 -0.01327 -0.00035 -0.02457
O3 0.01260 0.01997 -0.03010
O4 0.00246 0.00033 -0.00813
O5 0.14753 -0.10719 0.24770
O6 -0.00035 -0.00092 -0.00361
O7 -0.00045 0.00193 0.00108
O8 0.00426 -0.00039 0.00999
O9 -0.00224 0.00258 0.00890
O10 -0.00205 0.00219 -0.00080
O11 -0.00025 -0.00034 -0.00301
O12 -0.03051 0.00732 -0.02847
O13 0.00129 0.00215 -0.00865
O14 0.00286 -0.00073 0.00070
O15 -0.00480 -0.00127 0.00896
O16 -0.00021 -0.00105 -0.00011
O17 -0.00114 -0.00169 0.00106
O18 -0.00106 0.00016 -0.00512
O19 -0.00126 0.00097 0.00280
O20 0.00252 0.00038 -0.00629
O21 0.00780 -0.02519 -0.02147
O22 0.00183 0.00153 0.00689
O23 0.00021 0.00248 -0.00086
O24 -0.00071 -0.00175 0.00012
O25 -0.00142 -0.00159 -0.00461
O26 -0.00664 0.00572 0.00429
O27 -0.00054 0.00240 -0.00729
O28 -0.00100 -0.00101 -0.00830
Al1 -0.09762 0.02214 -0.08567
Al2 -0.00296 0.00211 -0.03871
Al3 -0.00603 -0.00563 0.00621
Al4 0.00163 -0.00003 0.00325
Al5 -0.01690 0.06558 -0.06780
Al6 0.00609 -0.00012 -0.01157
Al7 -0.00208 0.00412 0.00794
Al8 -0.00022 0.00197 0.00357
Al9 0.00025 -0.00164 -0.00635
Al10 0.00066 0.00345 -0.00487
Al11 -0.00038 -0.00066 0.00744
Al12 -0.00730 0.00246 0.01361
Al13 0.00172 -0.00093 -0.00248
Al14 -0.00165 0.00084 -0.01205
Al15 0.00719 -0.00105 0.00957
Al16 0.00224 -0.00534 0.01474
Sc1 -0.00198 0.00739 0.01499
Y1 0.00291 -0.00633 0.00865
Hg1 -0.00384 -0.00321 0.00253
Hg2 0.00167 0.00224 -0.00285

O6 moved by 0.01500 0.00000 0.00000; energy -58275.983751
O1 0.00427 -0.00011 0.00280
O2 -0.00334 0.00914 0.00768
O3 0.00205 0.00288 -0.00289
O4 -0.00683 0.00904 -0.00247
O5 0.00135 0.00075 0.00105
O6 -0.38304 -0.01823 -0.05984
O7 -0.00536 -0.01200 0.01294
O8 -0.00157 0.00173 0.00334
O9 0.00144 0.00013 0.00314
O10 0.00987 -0.00115 0.00152
O11 0.00214 0.00191 -0.00122
O12 0.00242 -0.00061 0.00230
O13 0.05787 0.02100 0.00233
O14 0.02372 -0.00942 -0.03557
O15 -0.00195 -0.00061 0.00262
O16 -0.00436 -0.00297 0.00485
O17 0.00995 0.01798 0.03273
O18 0.02778 0.00919 -0.00061
O19 -0.00226 -0.00052 0.00250
O20 0.01578 -0.02053 -0.00175
O21 0.00602 -0.00066 0.00000
O22 0.00190 0.00185 -0.00157
O23 0.00014 0.00170 -0.00117
O24 -0.00412 -0.00210 -0.00196
O25 -0.00574 0.00840 -0.00102
O26 -0.00086 -0.00015 -0.00002
O27 0.02389 -0.02127 0.00123
O28 0.00585 0.00164 0.00029
Al1 -0.00007 0.00081 -0.00436
Al2 -0.00675 -0.00538 -0.00448
Al3 0.04042 0.00761 -0.00710
Al4 0.15830 -0.00951 0.03962
Al5 -0.00374 -0.00129 -0.00105
Al6 0.00076 0.00251 -0.00209
Al7 -0.02303 0.00664 -0.00056
Al8 0.03829 -0.00497 -0.00279
Al9 -0.00217 0.00424 -0.00846
Al10 0.00207 -0.00023 -0.00211
Al11 -0.00247 -0.00878 0.00559
Al12 -0.00308 0.00200 0.00485
Al13 0.00269 0.00065 -0.00168
Al14 -0.00828 0.00086 0.00457
Al15 0.00936 0.00604 -0.00214
Al16 -0.01663 -0.00691 0.00443
Sc1 0.03521 0.00892 0.00992
Y1 0.00419 0.00139 -0.00254
Hg1 -0.00177 -0.00197 -0.00064
Hg2 -0.00035 0.00037 -0.00021

O6 moved by -0.01500 0.00000 0.00000; energy -58275.983666
O1 -0.00462 0.00026 -0.00225
O2 0.00290 -0.00944 -0.00764
O3 -0.00218 -0.00299 0.00274
O4 0.00708 -0.00965 0.00122
O5 -0.00188 -0.00004 -0.00081
O6 0.39874 0.01402 0.06723
O7 0.00517 0.01149 -0.01312
O8 0.00140 -0.00132 -0.00216
O9 -0.00098 -0.00002 -0.00072
O10 -0.01000 0.00129 -0.00251
O11 -0.00365 -0.00094 0.00034
O12 -0.00156 0.00021 -0.00328
O13 -0.05654 -0.02104 -0.00331
O14 -0.02342 0.00913 0.03578
O15 0.00169 0.00074 -0.00177
O16 0.00462 0.00296 -0.00479
O17 -0.00978 -0.01776 -0.03269
O18 -0.02865 -0.00904 0.00018
O19 0.00212 0.00052 -0.00159
O20 -0.01594 0.02069 0.00119
O21 -0.00593 0.00105 0.00022
O22 -0.00171 -0.00157 0.00123
O23 0.00197 0.00062 0.00172
O24 0.00382 0.00169 0.00214
O25 0.00493 -0.00830 0.00142
O26 0.00015 0.00032 0.00030
O27 -0.02399 0.02131 -0.00274
O28 -0.00621 -0.00109 -0.00156
Al1 0.00032 -0.00091 0.00310
Al2 0.00719 0.00583 0.00382
Al3 -0.03918 -0.00581 0.00715
Al4 -0.17518 0.01224 -0.04594
Al5 0.00424 -0.00080 0.00094
Al6 -0.00099 -0.00304 0.00250
Al7 0.02237 -0.00721 0.00106
Al8 -0.03776 0.00534 0.00426
Al9 0.00236 -0.00405 0.00637
Al10 -0.00251 0.00005 0.00078
Al11 0.00326 0.00691 -0.00503
Al12 0.00281 -0.00147 -0.00356
Al13 -0.00289 0.00002 -0.00009
Al14 0.00822 -0.00106 -0.00444
Al15 -0.00967 -0.00587 0.00260
Al16 0.01659 0.00712 -0.00112
Sc1 -0.03530 -0.00735 -0.00782
Y1 -0.00291 -0.00176 0.00297
Hg1 -0.00013 -0.00119 -0.00159
Hg2 0.00156 -0.00009 -0.00072

O6 moved by -0.00192 0.01488 0.00000; energy -58275.984834
O1 0.00282 -0.00131 0.00366
O2 -0.00232 0.00853 0.00593
O3 0.00342 0.00054 -0.00304
O4 0.00955 0.04824 -0.00223
O5 0.00010 0.00165 0.00113
O6 0.03240 -0.23779 -0.02484
O7 -0.00621 0.01277 -0.02856
O8 -0.00069 0.00287 0.00219
O9 -0.00292 -0.00041 -0.00059
O10 -0.00100 -0.00540 -0.00337
O11 -0.00126 0.00081 -0.00183
O12 0.00031 0.00472 -0.00165
O13 0.01234 -0.00725 -0.00324
O14 -0.01697 -0.00511 0.01757
O15 0.00050 0.00070 -0.00029
O16 -0.00150 -0.00798 -0.00332
O17 0.01881 0.00670 0.03156
O18 0.00988 -0.00272 -0.00082
O19 -0.00049 -0.00230 0.00110
O20 -0.02123 0.02505 0.00043
O21 -0.00063 0.00248 0.00208
O22 -0.00034 -0.00233 0.00085
O23 0.00149 0.00307 -0.00205
O24 -0.00177 0.00894 0.00123
O25 0.00432 0.03483 -0.00279
O26 -0.00031 0.00158 0.00203
O27 -0.02610 0.01817 -0.00339
O28 0.00037 0.00679 -0.00040
Al1 0.00019 -0.00171 -0.00439
Al2 -0.00286 -0.00817 -0.00459
Al3 0.00168 0.04322 -0.00612
Al4 -0.04310 0.03770 -0.00870
Al5 0.00064 -0.00027 0.00076
Al6 0.00150 -0.00833 0.00264
Al7 0.00446 0.00955 0.00052
Al8 0.00213 0.02298 0.00321
Al9 0.00169 0.01318 -0.00217
Al10 -0.00127 0.00164 -0.00105
Al11 -0.00608 -0.00528 0.00504
Al12 -0.00410 -0.01495 0.00352
Al13 0.00048 0.00005 -0.00228
Al14 0.00166 0.00025 -0.00352
Al15 0.00802 -0.02075 0.00124
Al16 0.00298 -0.00237 0.00683
Sc1 0.01355 0.03119 0.01435
Y1 0.00554 -0.01258 0.00960
Hg1 -0.00066 -0.00327 -0.00249
Hg2 0.00098 0.00205 0.00026

O6 moved by 0.00192 -0.01488 0.00000; energy -58275.984812
O1 -0.00317 0.00147 -0.00311
O2 0.00192 -0.00895 -0.00595
O3 -0.00347 -0.00071 0.00289
O4 -0.00890 -0.04741 0.00103
O5 -0.00062 -0.00094 -0.00089
O6 -0.03543 0.24196 0.02901
O7 0.00580 -0.01315 0.02787
O8 0.00050 -0.00244 -0.00101
O9 0.00333 0.00050 0.00300
O10 0.00091 0.00551 0.00251
O11 -0.00018 0.00020 0.00094
O12 0.00052 -0.00516 0.00067
O13 -0.01282 0.00633 0.00206
O14 0.01703 0.00514 -0.01670
O15 -0.00075 -0.00057 0.00112
O16 0.00172 0.00804 0.00350
O17 -0.01886 -0.00611 -0.03135
O18 -0.01009 0.00328 0.00036
O19 0.00035 0.00229 -0.00018
O20 0.02156 -0.02486 -0.00100
O21 0.00076 -0.00204 -0.00188
O22 0.00055 0.00259 -0.00116
O23 0.00059 -0.00076 0.00265
O24 0.00146 -0.00937 -0.00116
O25 -0.00553 -0.03567 0.00331
O26 -0.00039 -0.00140 -0.00173
O27 0.02579 -0.01852 0.00195
O28 -0.00068 -0.00628 -0.00086
Al1 0.00006 0.00159 0.00313
Al2 0.00329 0.00860 0.00392
Al3 0.00014 -0.04187 0.00615
Al4 0.04371 -0.03769 0.00865
Al5 -0.00015 -0.00178 -0.00090
Al6 -0.00169 0.00779 -0.00218
Al7 -0.00535 -0.01031 -0.00010
Al8 -0.00008 -0.02809 -0.00533
Al9 -0.00144 -0.01294 0.00005
Al10 0.00083 -0.00182 -0.00028
Al11 0.00702 0.00320 -0.00447
Al12 0.00365 0.01548 -0.00208
Al13 -0.00068 0.00062 0.00050
Al14 -0.00173 -0.00046 0.00363
Al15 -0.00814 0.02110 -0.00071
Al16 -0.00306 0.00277 -0.00362
Sc1 -0.01289 -0.02981 -0.01192
Y1 -0.00437 0.01228 -0.00945
Hg1 -0.00123 0.00014 0.00028
Hg2 0.00022 -0.00178 -0.00114

O6 moved by -0.00176 -0.00204 0.01476; energy -58275.984876
O1 0.00330 -0.00045 0.00527
O2 -0.00435 0.01255 0.01149
O3 -0.00205 -0.00256 -0.00255
O4 -0.00013 -0.00066 -0.01379
O5 0.00103 0.00067 0.00349
O6 -0.01660 -0.00135 -0.24023
O7 0.01074 -0.03353 0.03196
O8 -0.00120 0.00199 0.00551
O9 0.00427 -0.00051 0.00732
O10 0.00134 -0.00231 -0.00530
O11 0.00031 0.00048 -0.00003
O12 0.00212 0.00053 -0.00290
O13 0.00108 -0.00240 -0.01634
O14 -0.04290 0.01161 0.03632
O15 -0.00332 -0.00053 0.00719
O16 0.00452 -0.00660 0.02817
O17 0.02633 0.02743 0.03097
O18 -0.01207 -0.00264 -0.00798
O19 -0.00268 -0.00056 0.00781
O20 0.00263 -0.00143 -0.01099
O21 -0.00122 0.00466 -0.00304
O22 0.00127 -0.00275 0.00798
O23 0.00015 0.00047 0.00221
O24 -0.00126 -0.00010 -0.00378
O25 -0.00121 -0.00962 -0.00701
O26 -0.00036 0.00203 0.00639
O27 -0.00565 0.00512 -0.01105
O28 -0.00129 -0.00032 -0.00365
Al1 0.00050 -0.00073 -0.00976
Al2 -0.00484 -0.00831 -0.00696
Al3 -0.00398 -0.00521 0.04969
Al4 0.02956 -0.00367 0.04605
Al5 -0.00060 0.00027 -0.00299
Al6 -0.00194 0.00796 -0.00833
Al7 0.00680 -0.00225 0.01588
Al8 -0.00166 -0.00413 0.04022
Al9 -0.00633 0.00160 -0.01397
Al10 0.00383 -0.00010 -0.01539
Al11 0.00266 0.00318 0.00111
Al12 -0.00003 -0.00024 0.00761
Al13 0.00127 0.00018 -0.00773
Al14 0.00509 -0.00167 -0.01109
Al15 -0.00341 0.00417 0.01294
Al16 0.00104 0.00076 0.00868
Sc1 0.01292 0.00447 0.03624
Y1 -0.00350 0.00650 0.00109
Hg1 -0.00024 -0.00224 -0.00271
Hg2 0.00001 0.00025 -0.00400

O6 moved by 0.00176 0.00204 -0.01476; energy -58275.984865
O1 -0.00364 0.00061 -0.00470
O2 0.00384 -0.01270 -0.01133
O3 0.00198 0.00246 0.00246
O4 0.00037 0.00014 0.01250
O5 -0.00154 0.00005 -0.00322
O6 0.01224 -0.00192 0.24270
O7 -0.01139 0.03389 -0.03296
O8 0.00101 -0.00158 -0.00431
O9 -0.00388 0.00061 -0.00492
O10 -0.00138 0.00244 0.00450
O11 -0.00175 0.00051 -0.00092
O12 -0.00128 -0.00095 0.00201
O13 -0.00154 0.00149 0.01509
O14 0.04409 -0.01212 -0.03631
O15 0.00304 0.00069 -0.00631
O16 -0.00409 0.00639 -0.02730
O17 -0.02676 -0.02761 -0.03087
O18 0.01188 0.00309 0.00743
O19 0.00249 0.00052 -0.00687
O20 -0.00306 0.00211 0.01043
O21 0.00135 -0.00431 0.00335
O22 -0.00102 0.00303 -0.00823
O23 0.00193 0.00186 -0.00171
O24 0.00096 -0.00025 0.00402
O25 0.00027 0.00975 0.00732
O26 -0.00035 -0.00186 -0.00609
O27 0.00598 -0.00573 0.00953
O28 0.00097 0.00086 0.00238
Al1 -0.00027 0.00060 0.00843
Al2 0.00526 0.00876 0.00626
Al3 0.00720 0.00872 -0.05105
Al4 -0.02924 0.00452 -0.04545
Al5 0.00107 -0.00236 0.00279
Al6 0.00176 -0.00859 0.00874
Al7 -0.00764 0.00165 -0.01564
Al8 0.00287 0.00318 -0.03943
Al9 0.00662 -0.00131 0.01183
Al10 -0.00421 -0.00009 0.01395
Al11 -0.00185 -0.00520 -0.00036
Al12 -0.00029 0.00071 -0.00641
Al13 -0.00143 0.00052 0.00597
Al14 -0.00523 0.00149 0.01119
Al15 0.00326 -0.00396 -0.01268
Al16 -0.00121 -0.00044 -0.00556
Sc1 -0.01168 -0.00203 -0.03342
Y1 0.00472 -0.00678 -0.00051
Hg1 -0.00166 -0.00092 0.00054
Hg2 0.00117 0.00005 0.00315

O7 moved by 0.01500 0.00000 0.00000; energy -58275.984460
O1 0.00175 0.00311 0.00153
O2 0.00113 0.00055 0.00163
O3 0.02933 0.00707 0.00542
O4 0.00244 0.01020 0.02064
O5 0.00469 0.00016 0.00093
O6 -0.00500 -0.00675 0.00943
O7 -0.29164 0.02700 -0.13536
O8 -0.00287 -0.00173 0.00229
O9 0.03217 -0.00612 0.04720
O10 0.03235 0.01167 -0.00777
O11 0.00041 0.00134 0.00044
O12 0.02378 -0.02096 -0.00031
O13 0.00682 -0.00168 0.00111
O14 0.01802 -0.01417 0.00372
O15 0.00046 0.00581 -0.01034
O16 0.00052 -0.00103 0.00096
O17 -0.00582 0.00967 -0.00165
O18 -0.00024 0.00255 -0.00215
O19 -0.00491 -0.00374 -0.00360
O20 0.00137 0.00002 0.00185
O21 0.00622 -0.00032 -0.00082
O22 0.00698 0.00043 -0.00152
O23 -0.00045 -0.00057 -0.00019
O24 -0.00736 0.01122 0.00174
O25 -0.00375 -0.00117 -0.00032
O26 0.00009 0.00022 -0.00043
O27 0.00669 -0.00319 -0.01817
O28 0.00456 0.00089 0.00168
Al1 -0.00413 -0.00266 -0.00068
Al2 -0.00311 0.00330 -0.00405
Al3 0.10502 -0.01690 0.04727
Al4 0.00807 -0.01755 0.02082
Al5 -0.02028 0.00118 0.00383
Al6 0.03596 -0.00420 0.00732
Al7 -0.01108 -0.00511 0.00114
Al8 0.00840 0.00388 0.00008
Al9 0.03189 -0.00123 0.00269
Al10 -0.00180 0.00274 0.00549
Al11 0.00075 -0.00109 0.00014
Al12 -0.00510 -0.00824 -0.00132
Al13 0.00205 0.00210 -0.00046
Al14 -0.00970 -0.00085 0.00212
Al15 0.02250 0.01138 0.01006
Al16 -0.01623 0.00425 0.00154
Sc1 -0.00171 0.00273 -0.00566
Y1 0.00090 -0.00197 -0.00251
Hg1 -0.00031 -0.00062 -0.00048
Hg2 0.00012 -0.00162 -0.00528

O7 moved by -0.01500 0.00000 0.00000; energy -58275.984501
O1 -0.00207 -0.00294 -0.00100
O2 -0.00158 -0.00090 -0.00160
O3 -0.02880 -0.00693 -0.00540
O4 -0.00226 -0.01045 -0.02172
O5 -0.00521 0.00056 -0.00071
O6 0.00553 0.00671 -0.00994
O7 0.28427 -0.02413 0.12961
O8 0.00271 0.00211 -0.00108
O9 -0.03188 0.00634 -0.04573
O10 -0.03320 -0.01187 0.00707
O11 -0.00188 -0.00035 -0.00135
O12 -0.02320 0.02103 -0.00065
O13 -0.00712 0.00091 -0.00214
O14 -0.01757 0.01361 -0.00294
O15 -0.00085 -0.00566 0.01119
O16 -0.00025 0.00103 -0.00078
O17 0.00591 -0.00915 0.00192
O18 -0.00004 -0.00214 0.00171
O19 0.00468 0.00381 0.00460
O20 -0.00165 0.00045 -0.00238
O21 -0.00609 0.00068 0.00106
O22 -0.00674 -0.00016 0.00114
O23 0.00255 0.00291 0.00076
O24 0.00688 -0.01197 -0.00167
O25 0.00281 0.00112 0.00071
O26 -0.00082 -0.00007 0.00069
O27 -0.00647 0.00277 0.01683
O28 -0.00487 -0.00034 -0.00290
Al1 0.00441 0.00258 -0.00057
Al2 0.00349 -0.00283 0.00341
Al3 -0.09598 0.01447 -0.03908
Al4 -0.00815 0.01828 -0.02076
Al5 0.02058 -0.00328 -0.00382
Al6 -0.03601 0.00389 -0.00707
Al7 0.01023 0.00456 -0.00087
Al8 -0.00751 -0.00323 0.00148
Al9 -0.03241 0.00002 -0.00598
Al10 0.00145 -0.00293 -0.00675
Al11 0.00009 -0.00090 0.00045
Al12 0.00487 0.00864 0.00259
Al13 -0.00223 -0.00144 -0.00132
Al14 0.00956 0.00073 -0.00186
Al15 -0.02283 -0.01086 -0.00925
Al16 0.01602 -0.00399 0.00156
Sc1 0.00176 -0.00168 0.00700
Y1 0.00034 0.00164 0.00288
Hg1 -0.00161 -0.00252 -0.00174
Hg2 0.00108 0.00190 0.00442

O7 moved by -0.00192 0.01488 0.00000; energy -58275.985019
O1 0.00365 0.00145 0.00322
O2 0.00065 -0.00077 -0.00080
O3 0.00566 -0.00546 0.00114
O4 0.01110 0.00059 0.02193
O5 -0.00103 0.00200 -0.00190
O6 -0.01060 0.01231 -0.03503
O7 0.06293 -0.21029 0.04723
O8 -0.00230 0.00727 -0.00174
O9 -0.01140 -0.01154 -0.01269
O10 0.00969 -0.00411 -0.00205
O11 -0.00020 0.00113 -0.00020
O12 -0.02663 0.01988 -0.00226
O13 -0.00132 -0.00408 -0.00309
O14 -0.01827 0.01524 -0.00271
O15 0.00604 0.00021 -0.01211
O16 -0.00111 -0.00113 -0.00118
O17 0.01116 0.04864 -0.00085
O18 0.00229 0.00184 -0.00301
O19 -0.00287 0.00653 0.01815
O20 0.00078 0.00715 0.00176
O21 0.00059 0.00803 -0.00026
O22 -0.00173 -0.00368 0.00111
O23 0.00134 0.00313 0.00177
O24 0.00688 0.05370 0.01198
O25 -0.00283 0.00622 0.00288
O26 -0.00077 0.00345 0.00065
O27 -0.00334 -0.00833 0.00469
O28 0.00039 0.00162 0.00130
Al1 -0.00207 -0.00455 0.00119
Al2 -0.00383 -0.01685 -0.00308
Al3 -0.02685 0.04355 -0.01547
Al4 -0.02427 -0.00071 0.02633
Al5 0.00426 0.00702 0.00251
Al6 -0.00065 0.03112 -0.00108
Al7 0.00125 -0.00411 0.00568
Al8 0.01208 -0.02504 0.00055
Al9 -0.01214 0.02786 -0.00774
Al10 0.00225 0.00976 -0.00273
Al11 0.00024 -0.00423 -0.00013
Al12 -0.01061 -0.00459 -0.00367
Al13 0.00096 -0.00800 -0.00248
Al14 0.00205 -0.00324 -0.00483
Al15 0.01301 -0.01562 -0.03558
Al16 0.00244 0.00870 -0.00130
Sc1 0.00231 0.01300 0.00553
Y1 0.00169 -0.00441 -0.00156
Hg1 -0.00123 -0.00185 -0.00092
Hg2 0.00029 0.00118 0.00088

O7 moved by 0.00192 -0.01488 0.00000; energy -58275.985040
O1 -0.00405 -0.00124 -0.00271
O2 -0.00109 0.00041 0.00079
O3 -0.00588 0.00521 -0.00130
O4 -0.01072 -0.00119 -0.02310
O5 0.00049 -0.00134 0.00211
O6 0.01137 -0.01233 0.03502
O7 -0.06133 0.20672 -0.04384
O8 0.00211 -0.00686 0.00282
O9 0.01216 0.01141 0.01528
O10 -0.00969 0.00438 0.00114
O11 -0.00126 -0.00013 -0.00071
O12 0.02676 -0.02005 0.00133
O13 0.00105 0.00334 0.00195
O14 0.01889 -0.01548 0.00347
O15 -0.00628 -0.00020 0.01292
O16 0.00140 0.00114 0.00136
O17 -0.01154 -0.04950 0.00123
O18 -0.00260 -0.00139 0.00257
O19 0.00274 -0.00648 -0.01742
O20 -0.00100 -0.00662 -0.00220
O21 -0.00048 -0.00763 0.00052
O22 0.00194 0.00399 -0.00142
O23 0.00074 -0.00083 -0.00122
O24 -0.00679 -0.05263 -0.01156
O25 0.00186 -0.00627 -0.00237
O26 0.00007 -0.00328 -0.00039
O27 0.00367 0.00775 -0.00633
O28 -0.00074 -0.00113 -0.00256
Al1 0.00232 0.00448 -0.00242
Al2 0.00440 0.01736 0.00257
Al3 0.02746 -0.04296 0.01755
Al4 0.02436 0.00109 -0.02636
Al5 -0.00376 -0.00900 -0.00257
Al6 -0.00068 -0.02765 -0.00169
Al7 -0.00210 0.00338 -0.00534
Al8 -0.01129 0.02543 0.00081
Al9 0.01102 -0.02916 0.00422
Al10 -0.00266 -0.00997 0.00131
Al11 0.00065 0.00226 0.00071
Al12 0.01015 0.00524 0.00486
Al13 -0.00116 0.00864 0.00078
Al14 -0.00217 0.00297 0.00503
Al15 -0.01329 0.01650 0.03596
Al16 -0.00252 -0.00833 0.00445
Sc1 -0.00229 -0.01199 -0.00413
Y1 -0.00048 0.00411 0.00191
Hg1 -0.00067 -0.00127 -0.00125
Hg2 0.00091 -0.00092 -0.00178

O7 moved by -0.00176 -0.00204 0.01476; energy -58275.985045
O1 0.00150 0.00300 -0.00309
O2 -0.00191 0.00052 0.01037
O3 -0.00227 -0.00028 -0.00849
O4 0.01780 0.01921 0.02435
O5 -0.00059 -0.00267 -0.00135
O6 0.01558 -0.02755 0.03402
O7 -0.10024 0.05247 -0.22038
O8 0.00199 -0.00266 -0.00070
O9 0.05105 -0.00591 0.03601
O10 -0.00970 -0.00224 -0.00946
O11 -0.00001 0.00113 0.00210
O12 -0.00014 0.00106 -0.01219
O13 0.00277 -0.00087 0.00009
O14 0.00130 0.00005 -0.00806
O15 -0.01353 -0.01432 0.02342
O16 -0.00215 -0.00154 0.00982
O17 -0.00320 -0.01101 -0.01150
O18 -0.00297 -0.00265 0.00114
O19 -0.00351 0.01700 0.01916
O20 0.00172 -0.00047 -0.00235
O21 0.00033 -0.00063 -0.00350
O22 -0.00031 0.00325 -0.00156
O23 0.00040 0.00164 0.00523
O24 0.00024 -0.00491 -0.01241
O25 -0.00130 0.00016 0.00028
O26 -0.00232 -0.00004 0.00095
O27 -0.02443 0.00611 0.02209
O28 0.00048 0.00203 -0.00058
Al1 0.00646 0.00672 -0.00583
Al2 0.00127 0.00217 0.00736
Al3 0.04128 -0.01687 0.06291
Al4 0.02723 0.02994 -0.01116
Al5 -0.00662 0.00104 0.01370
Al6 -0.00596 0.00445 0.03255
Al7 -0.00046 0.00228 0.00286
Al8 -0.00336 0.01001 0.00995
Al9 -0.00712 -0.01277 0.03225
Al10 0.01059 -0.00425 -0.01498
Al11 0.00167 -0.00017 -0.00589
Al12 -0.00359 -0.00350 0.01019
Al13 0.00097 -0.00568 -0.00441
Al14 0.00070 -0.00162 0.00752
Al15 0.00876 -0.03229 0.00282
Al16 0.00797 -0.00393 0.00999
Sc1 -0.00605 -0.00049 -0.02032
Y1 -0.00002 -0.00206 -0.00862
Hg1 -0.00005 -0.00146 -0.00548
Hg2 -0.00026 -0.00139 -0.00881

O7 moved by 0.00176 0.00204 -0.01476; energy -58275.985042
O1 -0.00186 -0.00284 0.00369
O2 0.00148 -0.00083 -0.01037
O3 0.00204 0.00013 0.00830
O4 -0.01708 -0.01914 -0.02516
O5 0.00009 0.00340 0.00166
O6 -0.01450 0.02667 -0.03367
O7 0.09977 -0.05442 0.22128
O8 -0.00219 0.00307 0.00195
O9 -0.05161 0.00609 -0.03414
O10 0.00968 0.00243 0.00844
O11 -0.00145 -0.00015 -0.00302
O12 0.00115 -0.00163 0.01126
O13 -0.00301 0.00009 -0.00132
O14 -0.00121 -0.00012 0.00869
O15 0.01355 0.01483 -0.02308
O16 0.00245 0.00152 -0.00962
O17 0.00329 0.01160 0.01167
O18 0.00265 0.00306 -0.00165
O19 0.00340 -0.01737 -0.01857
O20 -0.00195 0.00098 0.00171
O21 -0.00023 0.00102 0.00375
O22 0.00053 -0.00300 0.00131
O23 0.00169 0.00068 -0.00469
O24 -0.00058 0.00412 0.01246
O25 0.00035 -0.00022 0.00006
O26 0.00163 0.00023 -0.00063
O27 0.02401 -0.00640 -0.02300
O28 -0.00082 -0.00148 -0.00075
Al1 -0.00628 -0.00689 0.00452
Al2 -0.00084 -0.00168 -0.00815
Al3 -0.03876 0.01656 -0.06055
Al4 -0.02700 -0.02904 0.01155
Al5 0.00710 -0.00314 -0.01399
Al6 0.00486 -0.00210 -0.03429
Al7 -0.00034 -0.00293 -0.00235
Al8 0.00417 -0.00942 -0.00817
Al9 0.00657 0.01212 -0.03519
Al10 -0.01111 0.00414 0.01369
Al11 -0.00081 -0.00183 0.00653
Al12 0.00326 0.00402 -0.00872
Al13 -0.00116 0.00638 0.00261
Al14 -0.00078 0.00143 -0.00749
Al15 -0.00904 0.03263 -0.00181
Al16 -0.00799 0.00422 -0.00657
Sc1 0.00600 0.00150 0.02165
Y1 0.00124 0.00172 0.00901
Hg1 -0.00184 -0.00169 0.00325
Hg2 0.00146 0.00169 0.00796

O8 moved by 0.01500 0.00000 0.00000; energy -58275.984678
O1 0.02119 -0.01846 -0.00347
O2 0.00284 -0.00150 -0.00173
O3 0.00361 0.00079 -0.00178
O4 0.00100 -0.00292 0.00115
O5 0.04490 0.01678 0.00338
O6 -0.00117 -0.00083 -0.00166
O7 -0.00300 -0.00274 0.00125
O8 -0.26044 -0.03907 0.09153
O9 -0.00504 0.00509 0.00199
O10 0.00100 -0.00005 -0.00264
O11 0.00009 0.00146 0.00051
O12 0.00083 0.01333 -0.02074
O13 0.00149 0.00004 -0.00101
O14 0.00140 0.00138 0.00178
O15 0.02287 -0.02115 -0.00462
O16 0.00149 0.00010 -0.00176
O17 -0.00468 -0.00620 -0.00731
O18 -0.00029 0.00095 -0.00131
O19 -0.00619 0.00187 0.00139
O20 0.00210 0.00191 0.00043
O21 0.00554 -0.00013 -0.00319
O22 0.00616 0.00096 0.00217
O23 -0.00575 0.00301 -0.00701
O24 0.00757 -0.00461 0.02530
O25 -0.00256 0.00004 -0.00033
O26 0.03072 0.01338 -0.00509
O27 -0.00190 0.00069 -0.00235
O28 0.00075 -0.00020 -0.00217
Al1 -0.02367 0.00574 -0.00320
Al2 0.04472 -0.00757 -0.01422
Al3 -0.00089 0.00019 0.00068
Al4 0.00119 0.00136 0.00175
Al5 -0.00246 -0.01078 0.00174
Al6 0.04561 -0.03031 0.01076
Al7 -0.00328 -0.00063 0.00175
Al8 0.00518 -0.00544 -0.00171
Al9 0.00868 0.00624 -0.00069
Al10 -0.00383 0.00394 0.00050
Al11 0.00320 -0.00142 0.00276
Al12 -0.00820 0.00049 0.00017
Al13 0.07701 0.07649 -0.06603
Al14 -0.01489 -0.00471 -0.00556
Al15 0.00922 0.00403 0.00014
Al16 -0.00382 -0.00189 0.00518
Sc1 -0.00097 0.00134 0.00283
Y1 -0.00195 -0.00129 0.00407
Hg1 0.00445 0.00058 -0.00259
Hg2 0.00014 -0.00029 -0.00103

O8 moved by -0.01500 0.00000 0.00000; energy -58275.984650
O1 -0.02178 0.01905 0.00409
O2 -0.00327 0.00113 0.00166
O3 -0.00367 -0.00092 0.00171
O4 -0.00068 0.00256 -0.00237
O5 -0.04662 -0.01663 -0.00309
O6 0.00180 0.00075 0.00117
O7 0.00259 0.00242 -0.00163
O8 0.26639 0.03664 -0.09325
O9 0.00553 -0.00484 0.00037
O10 -0.00108 0.00021 0.00179
O11 -0.00154 -0.00044 -0.00143
O12 0.00015 -0.01375 0.01982
O13 -0.00175 -0.00080 -0.00009
O14 -0.00116 -0.00154 -0.00104
O15 -0.02291 0.02082 0.00535
O16 -0.00120 -0.00010 0.00190
O17 0.00476 0.00637 0.00748
O18 0.00000 -0.00052 0.00085
O19 0.00598 -0.00196 -0.00047
O20 -0.00235 -0.00140 -0.00096
O21 -0.00543 0.00052 0.00351
O22 -0.00593 -0.00069 -0.00247
O23 0.00777 -0.00074 0.00764
O24 -0.00790 0.00415 -0.02482
O25 0.00158 -0.00009 0.00077
O26 -0.03083 -0.01281 0.00515
O27 0.00205 -0.00114 0.00087
O28 -0.00106 0.00071 0.00092
Al1 0.02384 -0.00580 0.00207
Al2 -0.04933 0.00963 0.01785
Al3 0.00109 -0.00014 0.00107
Al4 -0.00103 -0.00046 -0.00184
Al5 0.00281 0.00876 -0.00197
Al6 -0.04599 0.02834 -0.00957
Al7 0.00245 -0.00004 -0.00141
Al8 -0.00430 0.00596 0.00326
Al9 -0.00846 -0.00607 -0.00139
Al10 0.00346 -0.00407 -0.00180
Al11 -0.00237 -0.00055 -0.00219
Al12 0.00786 0.00004 0.00110
Al13 -0.07745 -0.07286 0.06202
Al14 0.01476 0.00444 0.00560
Al15 -0.00936 -0.00380 0.00029
Al16 0.00370 0.00216 -0.00197
Sc1 0.00094 -0.00028 -0.00144
Y1 0.00320 0.00094 -0.00363
Hg1 -0.00634 -0.00369 0.00036
Hg2 0.00106 0.00054 0.00017

O8 moved by -0.00192 0.01488 0.00000; energy -58275.983973
O1 -0.02746 0.01967 0.00718
O2 0.00020 -0.00280 0.00065
O3 0.00101 0.00137 -0.00037
O4 0.00007 0.00090 -0.00209
O5 0.00855 -0.00592 0.00143
O6 0.00203 0.00291 0.00232
O7 -0.00174 0.00699 -0.00251
O8 -0.00885 -0.35885 0.15531
O9 0.00609 0.03467 -0.00241
O10 -0.00070 0.00590 0.00025
O11 -0.00173 0.00236 -0.00177
O12 0.01223 0.00853 -0.02389
O13 0.00061 0.00098 0.00095
O14 0.00143 0.00106 0.00244
O15 -0.02090 0.01752 0.00764
O16 0.00145 0.00296 -0.00096
O17 -0.00349 0.01397 0.02381
O18 -0.00151 0.00067 0.00126
O19 0.00801 0.02919 -0.00576
O20 -0.00084 -0.00127 -0.00140
O21 -0.00199 -0.00378 0.00336
O22 0.00003 0.00739 -0.00055
O23 0.00324 -0.00148 -0.01158
O24 -0.00730 -0.00567 -0.01288
O25 0.00056 -0.00200 -0.00258
O26 0.00714 -0.00511 -0.00259
O27 -0.00089 0.00204 -0.00180
O28 0.00072 -0.00169 -0.00183
Al1 0.00413 0.01183 -0.00285
Al2 -0.01037 0.03782 -0.00095
Al3 0.00002 -0.00367 0.00094
Al4 0.00197 -0.00688 -0.00434
Al5 -0.00881 -0.00604 0.00111
Al6 -0.03686 0.09338 -0.03300
Al7 0.00027 -0.00119 -0.00174
Al8 -0.00580 0.00639 -0.00356
Al9 0.00734 -0.02458 -0.00519
Al10 -0.00544 -0.01495 -0.00003
Al11 0.00281 0.00007 0.00374
Al12 0.00240 0.00228 0.00171
Al13 0.06831 0.14165 -0.09246
Al14 0.00478 -0.00218 -0.00516
Al15 0.00241 -0.00034 0.00613
Al16 -0.00269 -0.00444 0.00410
Sc1 -0.00141 -0.00170 0.00000
Y1 -0.00170 0.00029 0.00317
Hg1 0.00137 0.00581 -0.00186
Hg2 0.00128 -0.00406 -0.00134

O8 moved by 0.00192 -0.01488 0.00000; energy -58275.983936
O1 0.02660 -0.01934 -0.00656
O2 -0.00063 0.00247 -0.00064
O3 -0.00108 -0.00146 0.00024
O4 0.00025 -0.00121 0.00085
O5 -0.00880 0.00684 -0.00118
O6 -0.00138 -0.00299 -0.00279
O7 0.00136 -0.00730 0.00221
O8 -0.00113 0.36420 -0.15417
O9 -0.00591 -0.03535 0.00491
O10 0.00058 -0.00576 -0.00107
O11 0.00026 -0.00137 0.00085
O12 -0.01148 -0.00883 0.02310
O13 -0.00088 -0.00174 -0.00207
O14 -0.00116 -0.00126 -0.00171
O15 0.02111 -0.01754 -0.00687
O16 -0.00114 -0.00296 0.00109
O17 0.00344 -0.01365 -0.02324
O18 0.00120 -0.00026 -0.00171
O19 -0.00793 -0.02867 0.00648
O20 0.00059 0.00176 0.00086
O21 0.00210 0.00413 -0.00311
O22 0.00019 -0.00711 0.00023
O23 -0.00112 0.00369 0.01219
O24 0.00687 0.00538 0.01289
O25 -0.00151 0.00194 0.00301
O26 -0.00796 0.00517 0.00289
O27 0.00104 -0.00248 0.00032
O28 -0.00105 0.00222 0.00055
Al1 -0.00400 -0.01202 0.00156
Al2 0.01037 -0.03756 0.00071
Al3 0.00014 0.00370 0.00080
Al4 -0.00179 0.00777 0.00422
Al5 0.00940 0.00383 -0.00131
Al6 0.04163 -0.10334 0.03901
Al7 -0.00109 0.00057 0.00210
Al8 0.00662 -0.00580 0.00513
Al9 -0.00700 0.02475 0.00295
Al10 0.00490 0.01476 -0.00124
Al11 -0.00199 -0.00205 -0.00315
Al12 -0.00271 -0.00177 -0.00037
Al13 -0.06309 -0.13612 0.08454
Al14 -0.00487 0.00206 0.00533
Al15 -0.00259 0.00051 -0.00570
Al16 0.00258 0.00471 -0.00087
Sc1 0.00142 0.00272 0.00138
Y1 0.00295 -0.00061 -0.00279
Hg1 -0.00325 -0.00896 -0.00040
Hg2 -0.00007 0.00432 0.00056

O8 moved by -0.00176 -0.00204 0.01476; energy -58275.984158
O1 -0.00047 0.00068 -0.00814
O2 -0.00103 0.00187 0.00139
O3 -0.00323 -0.00246 0.00101
O4 0.00139 -0.00347 0.00595
O5 -0.01320 -0.00119 -0.01059
O6 0.00300 0.00160 0.00509
O7 0.00206 -0.00283 -0.00150
O8 0.12483 0.21610 -0.29168
O9 -0.00004 -0.01057 -0.00758
O10 -0.00275 -0.00241 0.00042
O11 0.00173 0.00245 0.00165
O12 -0.02195 -0.03399 0.04190
O13 0.00034 -0.00021 0.00551
O14 0.00145 0.00144 -0.00006
O15 -0.00621 0.00607 -0.00520
O16 -0.00012 -0.00207 0.00168
O17 -0.00488 0.02311 0.01813
O18 -0.00108 -0.00110 0.00568
O19 -0.00002 -0.00948 -0.00545
O20 0.00085 0.00211 0.00636
O21 -0.00215 0.00272 0.00005
O22 -0.00274 -0.00153 -0.00373
O23 -0.00234 -0.00900 0.02616
O24 0.02323 -0.00382 0.02814
O25 -0.00266 0.00112 0.01215
O26 -0.01559 -0.00499 -0.00540
O27 0.00017 -0.00341 0.00712
O28 -0.00057 0.00138 0.00761
Al1 0.00821 -0.00493 0.00413
Al2 -0.01647 -0.00407 0.04289
Al3 -0.00233 0.00176 -0.00236
Al4 0.00258 -0.00186 -0.00863
Al5 0.00826 0.00779 0.00955
Al6 0.01191 -0.04490 0.05272
Al7 0.00038 -0.00145 -0.00486
Al8 -0.00418 -0.00547 -0.01064
Al9 -0.00196 -0.00064 0.01116
Al10 0.00285 0.00206 0.00120
Al11 -0.00334 0.00115 -0.01462
Al12 -0.00653 0.00029 -0.00674
Al13 -0.08446 -0.12635 0.12339
Al14 0.00335 0.00099 0.00962
Al15 -0.00472 0.00353 -0.01524
Al16 0.00783 0.00716 -0.01229
Sc1 -0.00330 0.00066 -0.00865
Y1 0.00414 0.00051 -0.00838
Hg1 -0.00164 -0.00165 -0.00377
Hg2 0.00133 -0.00269 0.00485

O8 moved by 0.00176 0.00204 -0.01476; energy -58275.984127
O1 0.00032 -0.00069 0.00865
O2 0.00059 -0.00224 -0.00131
O3 0.00311 0.00233 -0.00119
O4 -0.00107 0.00311 -0.00718
O5 0.01289 0.00201 0.01077
O6 -0.00235 -0.00168 -0.00558
O7 -0.00243 0.00252 0.00106
O8 -0.12894 -0.22326 0.29436
O9 0.00051 0.01083 0.00989
O10 0.00263 0.00251 -0.00137
O11 -0.00324 -0.00147 -0.00255
O12 0.02221 0.03276 -0.04188
O13 -0.00063 -0.00057 -0.00668
O14 -0.00120 -0.00163 0.00073
O15 0.00577 -0.00577 0.00620
O16 0.00038 0.00210 -0.00144
O17 0.00482 -0.02246 -0.01772
O18 0.00076 0.00154 -0.00618
O19 -0.00014 0.00943 0.00647
O20 -0.00109 -0.00158 -0.00692
O21 0.00227 -0.00232 0.00014
O22 0.00295 0.00181 0.00341
O23 0.00463 0.01172 -0.02625
O24 -0.02303 0.00333 -0.02769
O25 0.00174 -0.00116 -0.01180
O26 0.01485 0.00517 0.00588
O27 0.00000 0.00291 -0.00859
O28 0.00021 -0.00085 -0.00888
Al1 -0.00798 0.00488 -0.00554
Al2 0.01335 0.00546 -0.04139
Al3 0.00251 -0.00171 0.00417
Al4 -0.00242 0.00275 0.00857
Al5 -0.00773 -0.00985 -0.00954
Al6 -0.01079 0.04140 -0.05166
Al7 -0.00119 0.00081 0.00528
Al8 0.00499 0.00597 0.01226
Al9 0.00226 0.00090 -0.01311
Al10 -0.00324 -0.00232 -0.00261
Al11 0.00428 -0.00317 0.01533
Al12 0.00619 0.00022 0.00810
Al13 0.09022 0.13656 -0.13026
Al14 -0.00349 -0.00117 -0.00937
Al15 0.00446 -0.00329 0.01566
Al16 -0.00786 -0.00680 0.01550
Sc1 0.00334 0.00039 0.01000
Y1 -0.00300 -0.00085 0.00872
Hg1 -0.00030 -0.00155 0.00136
Hg2 -0.00014 0.00298 -0.00582

O9 moved by 0.01500 0.00000 0.00000; energy -58275.984053
O1 -0.00627 0.00901 -0.00106
O2 0.00164 0.00112 -0.00006
O3 0.00607 -0.00074 -0.00423
O4 0.00274 0.00196 0.00292
O5 0.01820 -0.01739 0.00231
O6 0.00153 -0.00304 0.00365
O7 0.03192 -0.00798 0.05521
O8 -0.00542 0.00549 0.00044
O9 -0.34359 0.04290 -0.00851
O10 -0.00080 0.00923 -0.01843
O11 -0.00054 0.00068 0.00025
O12 -0.01111 -0.00789 -0.01198
O13 0.00265 -0.00058 -0.00241
O14 0.00488 0.00023 -0.00181
O15 0.03116 0.01145 -0.00719
O16 0.00222 -0.00069 0.00091
O17 -0.00321 -0.00292 0.00124
O18 -0.00177 0.00187 -0.00135
O19 0.02338 -0.02457 -0.00748
O20 0.00128 0.00090 -0.00038
O21 0.00153 0.00007 -0.00210
O22 0.04046 0.01455 0.00368
O23 -0.00027 -0.00150 -0.00199
O24 0.00031 0.00371 0.00288
O25 -0.00177 -0.00048 0.00009
O26 0.00543 0.00084 0.00151
O27 -0.00395 -0.00047 0.00033
O28 0.00015 0.00041 -0.00131
Al1 -0.01233 -0.00544 -0.00368
Al2 0.00773 0.00423 0.00254
Al3 -0.01347 0.00179 -0.00230
Al4 0.01069 0.00427 -0.00330
Al5 0.12329 -0.02201 -0.04227
Al6 0.06136 0.02394 0.01668
Al7 -0.00455 -0.00281 0.00251
Al8 -0.00039 0.00042 -0.00014
Al9 0.05303 -0.03575 0.01782
Al10 -0.02209 0.00496 -0.00220
Al11 0.00165 -0.00173 0.00089
Al12 -0.00439 -0.00021 0.00188
Al13 -0.00130 0.00562 0.00301
Al14 -0.00456 -0.00966 0.00306
Al15 0.00667 -0.00595 -0.00404
Al16 -0.00073 0.00214 0.00594
Sc1 -0.00131 0.00052 -0.00005
Y1 -0.00019 -0.00063 -0.00045
Hg1 0.00025 -0.00151 0.00075
Hg2 0.00377 0.00164 -0.00177

O9 moved by -0.01500 0.00000 0.00000; energy -58275.984001
O1 0.00605 -0.00865 0.00157
O2 -0.00205 -0.00146 0.00000
O3 -0.00613 0.00064 0.00418
O4 -0.00242 -0.00229 -0.00412
O5 -0.01890 0.01852 -0.00201
O6 -0.00089 0.00295 -0.00410
O7 -0.03214 0.00752 -0.05462
O8 0.00516 -0.00525 0.00077
O9 0.35312 -0.04837 0.00099
O10 0.00085 -0.00907 0.01753
O11 -0.00091 0.00033 -0.00115
O12 0.01210 0.00723 0.01076
O13 -0.00287 -0.00019 0.00130
O14 -0.00462 -0.00043 0.00259
O15 -0.03081 -0.01098 0.00787
O16 -0.00191 0.00068 -0.00082
O17 0.00317 0.00323 -0.00097
O18 0.00146 -0.00144 0.00088
O19 -0.02333 0.02400 0.00825
O20 -0.00152 -0.00039 -0.00015
O21 -0.00139 0.00033 0.00235
O22 -0.04122 -0.01474 -0.00396
O23 0.00233 0.00379 0.00252
O24 -0.00064 -0.00411 -0.00268
O25 0.00080 0.00042 0.00031
O26 -0.00613 -0.00068 -0.00125
O27 0.00407 0.00002 -0.00181
O28 -0.00045 0.00012 0.00006
Al1 0.01257 0.00523 0.00250
Al2 -0.00732 -0.00378 -0.00324
Al3 0.01368 -0.00174 0.00404
Al4 -0.01046 -0.00339 0.00322
Al5 -0.13450 0.02331 0.04865
Al6 -0.05876 -0.02067 -0.01412
Al7 0.00368 0.00213 -0.00215
Al8 0.00125 0.00012 0.00167
Al9 -0.05317 0.03488 -0.01936
Al10 0.02169 -0.00507 0.00101
Al11 -0.00078 -0.00025 -0.00028
Al12 0.00402 0.00070 -0.00060
Al13 0.00119 -0.00491 -0.00476
Al14 0.00432 0.00959 -0.00298
Al15 -0.00676 0.00616 0.00448
Al16 0.00058 -0.00185 -0.00273
Sc1 0.00126 0.00053 0.00144
Y1 0.00140 0.00029 0.00085
Hg1 -0.00211 -0.00167 -0.00287
Hg2 -0.00257 -0.00133 0.00093

O9 moved by -0.00192 0.01488 0.00000; energy -58275.984156
O1 0.00689 0.03477 -0.00512
O2 -0.00082 0.00029 -0.00221
O3 -0.00309 -0.00361 0.00135
O4 -0.00036 -0.00205 -0.00137
O5 -0.02307 0.02093 -0.00254
O6 0.00024 -0.00008 -0.00136
O7 -0.01065 -0.01133 -0.01587
O8 0.00562 0.03555 -0.00469
O9 0.08630 -0.32105 0.00361
O10 0.00732 0.00225 -0.01834
O11 -0.00032 0.00122 0.00227
O12 -0.00521 0.01760 0.04388
O13 0.00161 -0.00224 -0.00234
O14 0.00048 0.00112 -0.00085
O15 0.00624 -0.00466 -0.00198
O16 -0.00057 -0.00144 0.00174
O17 -0.00268 0.00659 -0.00298
O18 -0.00102 0.00185 -0.00141
O19 -0.02360 0.01901 0.00789
O20 0.00052 0.00151 0.00011
O21 0.00055 0.00617 -0.00197
O22 0.01015 -0.00470 0.00102
O23 0.00106 0.00321 0.00077
O24 0.00336 0.00098 0.00295
O25 0.00074 0.00228 0.00272
O26 -0.00036 0.00602 -0.00004
O27 0.00090 -0.00461 -0.00094
O28 -0.00269 0.00168 0.00138
Al1 0.00407 -0.00425 0.00422
Al2 0.00826 -0.02238 0.00071
Al3 0.00241 0.00128 0.00242
Al4 0.00257 0.00059 0.00475
Al5 -0.03795 0.04167 0.01796
Al6 0.01859 0.05683 0.01503
Al7 -0.00271 -0.00419 0.00215
Al8 0.00054 -0.00394 0.00110
Al9 -0.04046 0.12341 -0.04229
Al10 0.00380 0.01029 -0.00387
Al11 0.00174 -0.00398 -0.00157
Al12 0.00039 -0.00081 -0.00077
Al13 -0.00226 -0.01466 0.00180
Al14 -0.00894 -0.00500 0.00289
Al15 -0.00886 0.00471 -0.00522
Al16 0.00328 0.01071 -0.00105
Sc1 -0.00013 0.00310 0.00186
Y1 -0.00092 -0.00202 -0.00090
Hg1 -0.00132 -0.00250 0.00264
Hg2 0.00034 0.00387 -0.00753

O9 moved by 0.00192 -0.01488 0.00000; energy -58275.984101
O1 -0.00752 -0.03540 0.00579
O2 0.00038 -0.00067 0.00220
O3 0.00301 0.00346 -0.00150
O4 0.00068 0.00167 0.00012
O5 0.02205 -0.02002 0.00278
O6 0.00040 0.00005 0.00087
O7 0.00989 0.01123 0.01513
O8 -0.00558 -0.03437 0.00584
O9 -0.09331 0.33114 -0.00998
O10 -0.00745 -0.00193 0.01746
O11 -0.00115 -0.00028 -0.00322
O12 0.00595 -0.01802 -0.04416
O13 -0.00187 0.00148 0.00121
O14 -0.00022 -0.00126 0.00157
O15 -0.00662 0.00471 0.00286
O16 0.00087 0.00146 -0.00158
O17 0.00270 -0.00626 0.00336
O18 0.00071 -0.00140 0.00094
O19 0.02404 -0.01925 -0.00712
O20 -0.00077 -0.00099 -0.00065
O21 -0.00047 -0.00581 0.00231
O22 -0.00976 0.00518 -0.00132
O23 0.00100 -0.00095 -0.00027
O24 -0.00365 -0.00143 -0.00276
O25 -0.00169 -0.00233 -0.00229
O26 -0.00033 -0.00586 0.00029
O27 -0.00073 0.00413 -0.00055
O28 0.00235 -0.00117 -0.00265
Al1 -0.00379 0.00423 -0.00543
Al2 -0.00777 0.02297 -0.00151
Al3 -0.00215 -0.00127 -0.00060
Al4 -0.00239 0.00021 -0.00484
Al5 0.03772 -0.04437 -0.01770
Al6 -0.01575 -0.05530 -0.01298
Al7 0.00187 0.00349 -0.00178
Al8 0.00026 0.00445 0.00041
Al9 0.04613 -0.13496 0.04651
Al10 -0.00434 -0.01057 0.00251
Al11 -0.00089 0.00199 0.00219
Al12 -0.00074 0.00138 0.00206
Al13 0.00201 0.01537 -0.00344
Al14 0.00896 0.00467 -0.00280
Al15 0.00866 -0.00442 0.00567
Al16 -0.00337 -0.01037 0.00429
Sc1 0.00014 -0.00207 -0.00047
Y1 0.00216 0.00170 0.00130
Hg1 -0.00055 -0.00065 -0.00473
Hg2 0.00089 -0.00359 0.00667

O9 moved by -0.00176 -0.00204 0.01476; energy -58275.984898
O1 0.00013 -0.00471 -0.00575
O2 0.00207 -0.00053 0.00186
O3 -0.00268 0.00164 0.00216
O4 0.00180 0.00130 0.00563
O5 0.00111 -0.00279 -0.00778
O6 0.00206 -0.00116 0.00551
O7 0.04301 -0.00557 0.03408
O8 0.00064 -0.00889 -0.00773
O9 0.03091 0.04533 -0.22751
O10 -0.01486 -0.02036 0.03244
O11 0.00027 0.00242 0.00248
O12 -0.00612 0.03426 0.03294
O13 -0.00237 0.00044 0.01088
O14 -0.00050 -0.00190 0.00066
O15 -0.01301 -0.00358 -0.00216
O16 0.00076 -0.00042 0.00052
O17 0.00192 -0.00313 -0.00077
O18 -0.00044 -0.00341 0.00809
O19 -0.00767 0.00764 -0.00440
O20 0.00031 0.00009 0.00362
O21 -0.00149 -0.00122 -0.00053
O22 -0.00468 0.00081 -0.00813
O23 -0.00384 -0.00495 0.00048
O24 0.00271 0.00323 0.00007
O25 0.00034 0.00134 0.00613
O26 -0.00283 -0.00086 -0.00231
O27 -0.00095 0.00042 0.00915
O28 -0.00026 0.00018 0.00865
Al1 0.00157 0.00237 0.00161
Al2 0.00089 -0.00326 0.01159
Al3 -0.00706 0.00267 -0.00636
Al4 -0.00410 0.00563 -0.01233
Al5 -0.05837 0.00816 0.05561
Al6 0.00496 0.00303 0.04227
Al7 0.00560 0.00595 -0.00899
Al8 -0.00156 0.00056 -0.00264
Al9 0.01684 -0.05443 0.05327
Al10 0.00531 -0.00244 0.00262
Al11 0.00286 0.00183 -0.00865
Al12 -0.00102 -0.00161 -0.00409
Al13 0.00134 0.00111 0.00238
Al14 0.00464 0.00422 0.00768
Al15 -0.00578 -0.00365 -0.01206
Al16 0.00725 -0.00239 -0.01434
Sc1 -0.00543 -0.00035 -0.01030
Y1 -0.00157 -0.00059 -0.00505
Hg1 0.00414 -0.00264 0.00581
Hg2 0.00309 0.00021 0.00366

O9 moved by 0.00176 0.00204 -0.01476; energy -58275.984870
O1 -0.00045 0.00502 0.00623
O2 -0.00256 0.00019 -0.00179
O3 0.00261 -0.00175 -0.00236
O4 -0.00149 -0.00164 -0.00689
O5 -0.00151 0.00340 0.00810
O6 -0.00143 0.00108 -0.00602
O7 -0.04260 0.00522 -0.03421
O8 -0.00085 0.00918 0.00904
O9 -0.02884 -0.04364 0.22893
O10 0.01439 0.02002 -0.03264
O11 -0.00177 -0.00143 -0.00345
O12 0.00685 -0.03397 -0.03355
O13 0.00205 -0.00120 -0.01205
O14 0.00073 0.00170 -0.00001
O15 0.01277 0.00371 0.00311
O16 -0.00050 0.00042 -0.00027
O17 -0.00192 0.00345 0.00100
O18 0.00016 0.00381 -0.00853
O19 0.00745 -0.00757 0.00545
O20 -0.00057 0.00041 -0.00419
O21 0.00161 0.00160 0.00071
O22 0.00503 -0.00046 0.00782
O23 0.00605 0.00739 0.00015
O24 -0.00302 -0.00368 0.00003
O25 -0.00128 -0.00139 -0.00575
O26 0.00213 0.00104 0.00263
O27 0.00115 -0.00087 -0.01068
O28 -0.00009 0.00037 -0.01002
Al1 -0.00134 -0.00245 -0.00298
Al2 -0.00042 0.00380 -0.01211
Al3 0.00734 -0.00265 0.00822
Al4 0.00418 -0.00476 0.01225
Al5 0.05523 -0.00923 -0.05532
Al6 -0.00490 -0.00335 -0.04210
Al7 -0.00639 -0.00654 0.00940
Al8 0.00238 -0.00003 0.00423
Al9 -0.01520 0.05163 -0.05514
Al10 -0.00572 0.00227 -0.00407
Al11 -0.00203 -0.00388 0.00930
Al12 0.00070 0.00213 0.00546
Al13 -0.00153 -0.00047 -0.00428
Al14 -0.00478 -0.00443 -0.00742
Al15 0.00559 0.00389 0.01257
Al16 -0.00735 0.00263 0.01764
Sc1 0.00552 0.00143 0.01168
Y1 0.00283 0.00026 0.00541
Hg1 -0.00617 -0.00029 -0.00834
Hg2 -0.00206 -0.00038 -0.00519

O10 moved by 0.01500 0.00000 0.00000; energy -58275.984852
O1 -0.00876 -0.00474 -0.00542
O2 -0.00022 -0.00171 -0.00105
O3 0.02780 -0.03128 -0.00239
O4 0.00690 -0.00028 -0.00061
O5 -0.00276 -0.00145 0.00162
O6 0.01028 0.00029 0.00243
O7 0.03302 0.01409 -0.00429
O8 0.00094 -0.00032 -0.00210
O9 -0.00071 0.00740 -0.01276
O10 -0.23883 0.01393 -0.02195
O11 -0.00203 -0.00032 -0.00040
O12 -0.00503 0.00601 -0.00250
O13 0.02981 -0.00651 -0.04233
O14 0.04070 0.01740 -0.00072
O15 0.00333 0.00024 -0.00139
O16 0.00122 0.00131 0.00118
O17 0.03138 -0.03018 -0.00197
O18 -0.00555 -0.00722 0.00832
O19 0.00386 0.00001 -0.00221
O20 0.00145 0.00384 -0.00314
O21 -0.00453 0.00731 0.00073
O22 0.00974 -0.00282 0.01795
O23 0.00153 0.00135 0.00093
O24 0.00602 0.00146 0.00101
O25 0.00147 0.00062 0.00167
O26 0.00040 0.00163 0.00185
O27 0.00619 0.01953 0.02712
O28 -0.00420 -0.00202 -0.00408
Al1 -0.00035 -0.00004 -0.00120
Al2 0.01033 0.00583 0.00295
Al3 -0.02503 0.00548 -0.00073
Al4 0.04451 -0.00533 0.01940
Al5 0.02078 0.01498 -0.01327
Al6 -0.00228 -0.00762 0.00378
Al7 0.02655 -0.00981 0.00682
Al8 -0.01623 -0.00464 0.00037
Al9 -0.01252 0.00714 0.03276
Al10 -0.00759 0.00076 -0.00199
Al11 0.00184 0.00119 -0.00056
Al12 -0.00423 0.00456 0.00671
Al13 -0.00299 -0.00003 -0.00023
Al14 0.00113 -0.01940 -0.02220
Al15 -0.00544 -0.00837 -0.00010
Al16 0.03446 0.00771 0.00701
Sc1 -0.00670 0.00230 0.00559
Y1 -0.00079 -0.00122 0.00016
Hg1 -0.00040 -0.00145 -0.00153
Hg2 0.00150 0.00037 0.00078

O10 moved by -0.01500 0.00000 0.00000; energy -58275.984867
O1 0.00824 0.00498 0.00603
O2 -0.00021 0.00138 0.00107
O3 -0.02817 0.03183 0.00226
O4 -0.00657 -0.00006 -0.00056
O5 0.00225 0.00215 -0.00135
O6 -0.00960 -0.00034 -0.00280
O7 -0.03252 -0.01390 0.00374
O8 -0.00114 0.00070 0.00326
O9 0.00093 -0.00728 0.01515
O10 0.23601 -0.01188 0.01597
O11 0.00058 0.00132 -0.00052
O12 0.00572 -0.00666 0.00160
O13 -0.03024 0.00584 0.04189
O14 -0.04138 -0.01807 0.00138
O15 -0.00358 -0.00009 0.00219
O16 -0.00093 -0.00132 -0.00100
O17 -0.03086 0.02964 0.00216
O18 0.00509 0.00786 -0.00896
O19 -0.00400 -0.00002 0.00305
O20 -0.00166 -0.00334 0.00264
O21 0.00472 -0.00677 -0.00048
O22 -0.00953 0.00316 -0.01845
O23 0.00055 0.00097 -0.00038
O24 -0.00632 -0.00187 -0.00083
O25 -0.00246 -0.00071 -0.00122
O26 -0.00109 -0.00147 -0.00158
O27 -0.00638 -0.01996 -0.02842
O28 0.00389 0.00254 0.00281
Al1 0.00056 -0.00007 -0.00007
Al2 -0.00978 -0.00523 -0.00356
Al3 0.02509 -0.00550 0.00236
Al4 -0.03987 0.00468 -0.01553
Al5 -0.02054 -0.01675 0.01274
Al6 0.00221 0.00696 -0.00324
Al7 -0.02827 0.00782 -0.00545
Al8 0.01702 0.00525 0.00104
Al9 0.01334 -0.00702 -0.03485
Al10 0.00714 -0.00095 0.00068
Al11 -0.00096 -0.00323 0.00119
Al12 0.00380 -0.00405 -0.00540
Al13 0.00281 0.00073 -0.00148
Al14 -0.00150 0.01917 0.02230
Al15 0.00539 0.00859 0.00041
Al16 -0.03472 -0.00684 -0.00342
Sc1 0.00668 -0.00128 -0.00424
Y1 0.00201 0.00089 0.00020
Hg1 -0.00149 -0.00169 -0.00066
Hg2 -0.00031 -0.00008 -0.00166

O10 moved by -0.00192 0.01488 0.00000; energy -58275.985049
O1 -0.00448 0.01154 0.02327
O2 0.00007 0.00149 0.00102
O3 -0.03428 0.02911 0.00297
O4 -0.00017 0.00111 0.00200
O5 -0.00193 0.00711 -0.00159
O6 -0.00216 -0.00568 -0.00389
O7 0.00720 -0.00479 -0.00100
O8 -0.00034 0.00609 -0.00079
O9 0.00943 0.00228 -0.01587
O10 0.04370 -0.20848 -0.00561
O11 0.00148 0.00189 -0.00160
O12 0.00925 0.03585 -0.00715
O13 -0.00831 -0.01021 0.00955
O14 0.01006 -0.00407 -0.00042
O15 0.00053 0.00107 -0.00067
O16 -0.00030 -0.00126 -0.00052
O17 -0.03297 0.02483 0.00195
O18 -0.00856 0.01945 -0.03345
O19 -0.00178 -0.00324 0.00188
O20 0.00338 0.00261 -0.00312
O21 0.00967 0.03616 0.00098
O22 -0.00472 -0.00541 -0.00694
O23 0.00092 0.00287 0.00032
O24 0.00122 0.00699 0.00061
O25 -0.00119 0.00575 0.00071
O26 0.00155 0.00083 0.00210
O27 0.01775 0.00627 0.02693
O28 -0.00102 0.00794 0.00273
Al1 -0.00028 -0.00384 -0.00127
Al2 0.00768 -0.02171 -0.00110
Al3 0.00566 0.01347 -0.00165
Al4 -0.00385 0.04125 -0.00544
Al5 0.01135 -0.01676 0.03374
Al6 -0.00677 -0.00488 0.00344
Al7 -0.01934 0.02047 0.00803
Al8 0.00506 -0.00485 0.00766
Al9 0.00897 0.02630 -0.01195
Al10 0.00145 0.00165 0.00077
Al11 0.00182 -0.01313 0.00278
Al12 -0.00199 -0.01783 0.00098
Al13 0.00101 -0.00071 -0.00262
Al14 -0.01769 0.00333 -0.01816
Al15 -0.00814 -0.00737 -0.00174
Al16 0.00228 0.01517 -0.00763
Sc1 -0.00013 0.00304 -0.00087
Y1 -0.00054 -0.00232 0.00031
Hg1 -0.00053 -0.00280 -0.00250
Hg2 -0.00005 0.00338 0.00285

O10 moved by 0.00192 -0.01488 0.00000; energy -58275.985055
O1 0.00417 -0.01131 -0.02299
O2 -0.00052 -0.00186 -0.00103
O3 0.03326 -0.02872 -0.00308
O4 0.00044 -0.00151 -0.00317
O5 0.00139 -0.00638 0.00175
O6 0.00280 0.00563 0.00340
O7 -0.00778 0.00427 0.00066
O8 0.00018 -0.00567 0.00191
O9 -0.00893 -0.00236 0.01820
O10 -0.04255 0.20730 0.00137
O11 -0.00296 -0.00090 0.00070
O12 -0.00805 -0.03529 0.00608
O13 0.00828 0.00927 -0.01084
O14 -0.00965 0.00401 0.00113
O15 -0.00080 -0.00096 0.00151
O16 0.00058 0.00128 0.00069
O17 0.03366 -0.02474 -0.00177
O18 0.00834 -0.01903 0.03344
O19 0.00163 0.00324 -0.00096
O20 -0.00365 -0.00207 0.00261
O21 -0.00984 -0.03659 -0.00083
O22 0.00496 0.00559 0.00663
O23 0.00118 -0.00055 0.00024
O24 -0.00152 -0.00741 -0.00043
O25 0.00024 -0.00580 -0.00026
O26 -0.00226 -0.00064 -0.00183
O27 -0.01753 -0.00708 -0.02827
O28 0.00070 -0.00740 -0.00391
Al1 0.00054 0.00373 0.00006
Al2 -0.00722 0.02205 0.00060
Al3 -0.00536 -0.01331 0.00339
Al4 0.00464 -0.04035 0.00589
Al5 -0.01101 0.01518 -0.03393
Al6 0.00650 0.00441 -0.00291
Al7 0.01726 -0.02263 -0.00638
Al8 -0.00424 0.00527 -0.00612
Al9 -0.00827 -0.02626 0.00944
Al10 -0.00188 -0.00183 -0.00210
Al11 -0.00096 0.01110 -0.00218
Al12 0.00171 0.01831 0.00020
Al13 -0.00120 0.00136 0.00087
Al14 0.01749 -0.00376 0.01825
Al15 0.00790 0.00773 0.00202
Al16 -0.00348 -0.01193 0.01309
Sc1 0.00013 -0.00197 0.00228
Y1 0.00177 0.00199 0.00005
Hg1 -0.00138 -0.00033 0.00031
Hg2 0.00126 -0.00310 -0.00374

O10 moved by -0.00176 -0.00204 0.01476; energy -58275.985063
O1 -0.00633 0.02603 0.02110
O2 0.00020 0.00245 0.00606
O3 0.00712 -0.00483 -0.01332
O4 0.00186 0.00267 -0.00580
O5 0.00174 -0.00064 0.00064
O6 0.00129 -0.00198 -0.00517
O7 -0.01296 -0.00398 -0.00962
O8 -0.00237 -0.00015 0.00186
O9 -0.01837 -0.02099 0.03266
O10 0.00703 0.02134 -0.21005
O11 -0.00361 -0.00067 0.00554
O12 -0.00290 -0.01118 -0.00940
O13 -0.04701 0.00954 0.03873
O14 0.00025 0.00042 -0.01071
O15 -0.00171 -0.00222 0.00269
O16 0.00000 -0.00229 0.00816
O17 -0.00657 0.00536 -0.01313
O18 0.01184 -0.03498 0.03565
O19 -0.00271 0.00153 0.00330
O20 -0.00244 -0.00297 -0.00221
O21 0.00148 -0.00140 -0.01055
O22 0.01886 -0.00222 0.01881
O23 0.00108 0.00036 0.00474
O24 -0.00178 -0.00191 -0.00455
O25 0.00209 0.00011 -0.00270
O26 0.00153 0.00214 0.00255
O27 0.02679 0.03349 0.02412
O28 -0.00186 0.00096 -0.00216
Al1 -0.00101 0.00028 -0.00637
Al2 0.00055 -0.00459 0.00830
Al3 0.00610 -0.00429 0.01722
Al4 0.00240 -0.00814 0.05235
Al5 -0.01719 0.03438 -0.01089
Al6 0.00708 0.00771 0.00624
Al7 0.01001 0.00767 0.03125
Al8 0.00191 0.00209 0.00904
Al9 0.03714 -0.01159 -0.01208
Al10 -0.00415 0.00079 -0.00931
Al11 -0.00059 0.01018 -0.00786
Al12 -0.00001 0.00210 0.00819
Al13 0.00169 -0.00129 -0.00617
Al14 -0.02150 -0.02159 -0.00175
Al15 -0.00296 -0.00593 0.01693
Al16 0.00257 -0.01743 0.03450
Sc1 0.00310 -0.00107 -0.01297
Y1 0.00032 -0.00043 -0.00554
Hg1 0.00061 -0.00174 -0.00618
Hg2 0.00136 -0.00111 -0.01210

O10 moved by 0.00176 0.00204 -0.01476; energy -58275.985093
O1 0.00610 -0.02649 -0.02100
O2 -0.00064 -0.00278 -0.00604
O3 -0.00690 0.00441 0.01324
O4 -0.00153 -0.00299 0.00451
O5 -0.00228 0.00136 -0.00033
O6 -0.00067 0.00188 0.00460
O7 0.01251 0.00359 0.00940
O8 0.00220 0.00057 -0.00060
O9 0.01930 0.02170 -0.03110
O10 -0.00788 -0.02039 0.20575
O11 0.00211 0.00165 -0.00646
O12 0.00372 0.01065 0.00863
O13 0.04567 -0.01007 -0.03916
O14 0.00026 -0.00049 0.01142
O15 0.00147 0.00238 -0.00181
O16 0.00028 0.00228 -0.00801
O17 0.00624 -0.00476 0.01355
O18 -0.01183 0.03464 -0.03540
O19 0.00257 -0.00156 -0.00237
O20 0.00218 0.00347 0.00160
O21 -0.00130 0.00201 0.01083
O22 -0.01909 0.00255 -0.01953
O23 0.00103 0.00196 -0.00418
O24 0.00150 0.00150 0.00470
O25 -0.00302 -0.00017 0.00306
O26 -0.00225 -0.00199 -0.00224
O27 -0.02617 -0.03343 -0.02545
O28 0.00151 -0.00046 0.00081
Al1 0.00126 -0.00039 0.00508
Al2 -0.00013 0.00510 -0.00916
Al3 -0.00596 0.00432 -0.01529
Al4 0.00013 0.00838 -0.05078
Al5 0.01767 -0.03630 0.01003
Al6 -0.00734 -0.00835 -0.00598
Al7 -0.01239 -0.01038 -0.02904
Al8 -0.00105 -0.00161 -0.00732
Al9 -0.03666 0.01185 0.00921
Al10 0.00376 -0.00099 0.00796
Al11 0.00144 -0.01214 0.00852
Al12 -0.00038 -0.00155 -0.00671
Al13 -0.00190 0.00199 0.00438
Al14 0.02150 0.02156 0.00162
Al15 0.00282 0.00621 -0.01642
Al16 -0.00310 0.01907 -0.03009
Sc1 -0.00307 0.00210 0.01437
Y1 0.00092 0.00011 0.00596
Hg1 -0.00253 -0.00142 0.00399
Hg2 -0.00014 0.00140 0.01127

O11 moved by 0.01500 0.00000 0.00000; energy -58275.985445
O1 -0.00367 -0.00024 -0.00048
O2 0.00114 0.01485 -0.00213
O3 -0.00175 -0.00091 -0.00129
O4 -0.00057 0.00193 0.00211
O5 -0.00206 0.00087 -0.00053
O6 0.00320 -0.00020 0.00111
O7 0.00094 0.00052 0.00076
O8 0.00069 -0.00071 0.00307
O9 0.00038 0.00048 0.00227
O10 -0.00135 0.00214 -0.00323
O11 -0.15863 -0.00607 0.02905
O12 0.00131 0.00053 -0.00013
O13 -0.00388 -0.00125 -0.00050
O14 -0.00018 -0.00182 0.00172
O15 0.00167 0.00031 -0.00148
O16 0.00695 -0.00884 -0.00312
O17 0.00149 -0.00030 -0.00056
O18 0.00377 0.01516 -0.02487
O19 0.00311 0.00181 0.00235
O20 0.00091 -0.00238 0.01902
O21 -0.00275 -0.00002 0.00001
O22 -0.00063 -0.00072 -0.00186
O23 0.05490 -0.01655 0.00809
O24 0.00135 0.00125 0.00248
O25 0.01181 0.00025 0.00557
O26 0.00521 0.00122 -0.00215
O27 0.00189 0.00112 -0.00105
O28 -0.00475 -0.00777 -0.01217
Al1 -0.00065 -0.00284 0.00492
Al2 0.00146 0.00015 -0.00033
Al3 0.00099 0.00002 -0.00022
Al4 -0.00655 -0.00408 0.00316
Al5 0.00212 -0.00119 0.00066
Al6 -0.00273 -0.00044 -0.00073
Al7 0.01179 0.00282 0.00141
Al8 -0.00438 0.00233 -0.00339
Al9 0.00036 0.00030 -0.00231
Al10 -0.00396 -0.00155 0.00452
Al11 0.03744 0.00551 -0.01134
Al12 0.00693 -0.00394 -0.00128
Al13 -0.00838 0.00020 -0.01218
Al14 0.00175 0.00049 0.00315
Al15 -0.00289 -0.00261 -0.00109
Al16 -0.00015 0.00216 0.00322
Sc1 0.00467 0.00057 -0.00434
Y1 0.02757 -0.00139 0.00067
Hg1 -0.00469 0.00581 -0.00227
Hg2 0.01876 0.00301 -0.00425

O11 moved by -0.01500 0.00000 0.00000; energy -58275.985468
O1 0.00333 0.00044 0.00085
O2 -0.00142 -0.01555 0.00224
O3 0.00171 0.00080 0.00116
O4 0.00093 -0.00233 -0.00340
O5 0.00159 -0.00016 0.00074
O6 -0.00259 0.00015 -0.00162
O7 -0.00136 -0.00085 -0.00117
O8 -0.00094 0.00108 -0.00194
O9 0.00001 -0.00041 0.00003
O10 0.00126 -0.00200 0.00233
O11 0.15695 0.01009 -0.02441
O12 -0.00050 -0.00099 -0.00086
O13 0.00368 0.00050 -0.00061
O14 0.00045 0.00168 -0.00104
O15 -0.00197 -0.00019 0.00235
O16 -0.00675 0.00910 0.00338
O17 -0.00154 0.00062 0.00080
O18 -0.00433 -0.01474 0.02439
O19 -0.00331 -0.00180 -0.00142
O20 -0.00100 0.00297 -0.01990
O21 0.00293 0.00041 0.00019
O22 0.00090 0.00102 0.00155
O23 -0.05215 0.01813 -0.00727
O24 -0.00166 -0.00169 -0.00238
O25 -0.01299 -0.00031 -0.00544
O26 -0.00593 -0.00107 0.00258
O27 -0.00180 -0.00161 -0.00040
O28 0.00436 0.00843 0.01109
Al1 0.00079 0.00279 -0.00629
Al2 -0.00098 0.00031 -0.00022
Al3 -0.00085 0.00003 0.00204
Al4 0.00680 0.00497 -0.00327
Al5 -0.00167 -0.00088 -0.00075
Al6 0.00261 -0.00012 0.00126
Al7 -0.01273 -0.00350 -0.00108
Al8 0.00523 -0.00188 0.00506
Al9 -0.00001 -0.00009 0.00033
Al10 0.00356 0.00135 -0.00598
Al11 -0.03169 -0.00824 0.00771
Al12 -0.00743 0.00451 0.00262
Al13 0.00833 0.00049 0.01031
Al14 -0.00199 -0.00072 -0.00301
Al15 0.00276 0.00296 0.00161
Al16 0.00007 -0.00188 -0.00005
Sc1 -0.00479 0.00045 0.00578
Y1 -0.03116 0.00022 -0.00103
Hg1 0.00295 -0.00880 0.00002
Hg2 -0.01771 -0.00369 0.00314

O11 moved by -0.00192 0.01488 0.00000; energy -58275.985101
O1 -0.00046 -0.00288 -0.00022
O2 0.00484 0.01332 -0.00085
O3 0.00078 0.00232 0.00293
O4 0.00154 0.00160 0.00074
O5 -0.00188 0.00185 0.00106
O6 0.00136 0.00045 -0.00019
O7 0.00051 0.00049 0.00055
O8 0.00076 0.00232 0.00267
O9 0.00036 0.00080 0.00317
O10 -0.00070 0.00107 -0.00115
O11 0.01058 -0.20809 -0.04830
O12 -0.00112 0.00027 0.00225
O13 -0.00118 0.00165 -0.00148
O14 0.00020 -0.00058 0.00073
O15 0.00111 0.00129 0.00002
O16 -0.00403 0.00116 -0.00014
O17 0.00067 -0.00007 -0.00012
O18 0.00752 0.00283 -0.01490
O19 0.00079 -0.00156 0.00118
O20 -0.00208 -0.00478 -0.00217
O21 -0.00049 -0.00132 0.00097
O22 -0.00068 0.00001 0.00121
O23 -0.01854 0.01027 -0.00649
O24 -0.00015 -0.00067 0.00081
O25 -0.00087 -0.00087 0.00256
O26 -0.00012 -0.00082 -0.00236
O27 0.00026 0.00221 -0.00227
O28 -0.00724 0.01739 0.02679
Al1 -0.00089 -0.00328 0.00439
Al2 0.00115 0.00086 -0.00104
Al3 -0.00006 -0.00183 0.00049
Al4 -0.00215 -0.00225 0.00126
Al5 0.00142 -0.00225 -0.00281
Al6 -0.00102 -0.00062 -0.00198
Al7 0.00281 0.00065 0.00304
Al8 0.00011 0.00141 -0.00064
Al9 0.00005 0.00054 -0.00238
Al10 -0.00043 -0.00082 -0.00219
Al11 0.00290 0.02574 0.00016
Al12 -0.00528 0.00256 -0.00534
Al13 -0.00014 0.00103 0.00448
Al14 0.00044 0.00174 0.00025
Al15 -0.00010 -0.00137 -0.00125
Al16 0.00277 -0.00750 0.00021
Sc1 0.00285 -0.00638 0.00108
Y1 -0.00678 0.01064 -0.00260
Hg1 0.00217 -0.01727 0.00429
Hg2 0.00843 0.15874 0.03363

O11 moved by 0.00192 -0.01488 0.00000; energy -58275.985141
O1 0.00009 0.00301 0.00075
O2 -0.00548 -0.01370 0.00086
O3 -0.00086 -0.00244 -0.00304
O4 -0.00122 -0.00191 -0.00196
O5 0.00132 -0.00114 -0.00077
O6 -0.00072 -0.00056 -0.00029
O7 -0.00088 -0.00081 -0.00090
O8 -0.00092 -0.00188 -0.00142
O9 0.00006 -0.00063 -0.00067
O10 0.00059 -0.00098 0.00032
O11 -0.01364 0.19725 0.04361
O12 0.00196 -0.00068 -0.00314
O13 0.00092 -0.00244 0.00032
O14 0.00005 0.00036 0.00003
O15 -0.00135 -0.00115 0.00085
O16 0.00425 -0.00119 0.00030
O17 -0.00068 0.00038 0.00045
O18 -0.00783 -0.00266 0.01444
O19 -0.00091 0.00152 -0.00025
O20 0.00198 0.00523 0.00186
O21 0.00058 0.00172 -0.00067
O22 0.00086 0.00026 -0.00148
O23 0.02097 -0.00750 0.00696
O24 -0.00012 0.00029 -0.00058
O25 -0.00005 0.00085 -0.00209
O26 -0.00055 0.00100 0.00263
O27 -0.00011 -0.00269 0.00078
O28 0.00694 -0.01677 -0.02847
Al1 0.00115 0.00312 -0.00566
Al2 -0.00064 -0.00041 0.00035
Al3 0.00025 0.00188 0.00126
Al4 0.00237 0.00318 -0.00142
Al5 -0.00090 0.00019 0.00260
Al6 0.00079 0.00001 0.00236
Al7 -0.00365 -0.00118 -0.00278
Al8 0.00065 -0.00085 0.00210
Al9 0.00023 -0.00028 0.00027
Al10 -0.00002 0.00064 0.00084
Al11 -0.00151 -0.02787 0.00022
Al12 0.00494 -0.00214 0.00657
Al13 -0.00006 -0.00038 -0.00623
Al14 -0.00056 -0.00190 -0.00012
Al15 -0.00009 0.00155 0.00162
Al16 -0.00285 0.00779 0.00299
Sc1 -0.00281 0.00744 0.00038
Y1 0.00798 -0.01105 0.00308
Hg1 -0.00432 0.01444 -0.00643
Hg2 -0.00624 -0.14694 -0.03041

O11 moved by -0.00176 -0.00204 0.01476; energy -58275.985709
O1 0.00008 0.00010 0.01523
O2 -0.00236 -0.00435 -0.00445
O3 0.00077 0.00145 0.00383
O4 0.00144 0.00154 -0.00106
O5 -0.00017 -0.00121 0.00241
O6 -0.00096 -0.00154 -0.00026
O7 0.00044 0.00003 0.00230
O8 0.00065 -0.00115 0.00201
O9 0.00086 0.00272 0.00421
O10 0.00026 -0.00146 0.00588
O11 0.04305 -0.01236 -0.12156
O12 -0.00051 -0.00016 0.00356
O13 0.00144 -0.00090 -0.00215
O14 0.00005 -0.00136 0.00374
O15 -0.00032 0.00028 0.00133
O16 -0.00267 0.00188 -0.00254
O17 0.00065 0.00015 0.00574
O18 -0.01629 -0.02283 0.02631
O19 0.00146 0.00048 0.00173
O20 0.01405 -0.00044 0.01428
O21 -0.00124 -0.00127 0.00713
O22 -0.00081 0.00144 0.00222
O23 0.00204 0.00271 -0.00862
O24 0.00104 0.00144 0.00344
O25 -0.00458 0.00123 -0.00202
O26 -0.00361 -0.00104 0.00157
O27 -0.00096 -0.00089 -0.00080
O28 -0.00620 0.02135 0.01972
Al1 0.00279 0.00416 -0.00222
Al2 -0.00074 0.00376 -0.00776
Al3 -0.00058 -0.00014 -0.00113
Al4 0.00492 0.00580 -0.00595
Al5 0.00087 -0.00149 -0.00534
Al6 -0.00108 -0.00104 -0.00388
Al7 -0.00535 0.00548 -0.01033
Al8 -0.00307 0.00151 -0.00335
Al9 -0.00275 -0.00241 -0.00780
Al10 -0.00002 -0.00130 -0.00103
Al11 -0.01527 -0.00595 0.04022
Al12 -0.00363 -0.00256 -0.00736
Al13 -0.00291 0.00229 0.00034
Al14 0.00412 -0.00014 -0.00823
Al15 0.00021 -0.00074 -0.00167
Al16 0.00187 -0.00440 -0.00187
Sc1 -0.00060 0.00017 0.00868
Y1 -0.00202 -0.00349 0.02085
Hg1 -0.00153 -0.00502 0.00131
Hg2 -0.00285 0.01966 0.01338

O11 moved by 0.00176 0.00204 -0.01476; energy -58275.985702
O1 -0.00044 0.00007 -0.01439
O2 0.00193 0.00408 0.00443
O3 -0.00086 -0.00156 -0.00395
O4 -0.00111 -0.00188 -0.00013
O5 -0.00036 0.00189 -0.00219
O6 0.00164 0.00149 -0.00019
O7 -0.00082 -0.00034 -0.00268
O8 -0.00081 0.00154 -0.00087
O9 -0.00043 -0.00259 -0.00183
O10 -0.00039 0.00165 -0.00677
O11 -0.04870 0.01436 0.12433
O12 0.00135 -0.00026 -0.00451
O13 -0.00174 0.00015 0.00104
O14 0.00020 0.00119 -0.00303
O15 0.00006 -0.00013 -0.00052
O16 0.00297 -0.00191 0.00269
O17 -0.00061 0.00014 -0.00545
O18 0.01649 0.02380 -0.02742
O19 -0.00158 -0.00048 -0.00086
O20 -0.01462 0.00096 -0.01506
O21 0.00133 0.00162 -0.00687
O22 0.00099 -0.00113 -0.00255
O23 -0.00007 -0.00029 0.00908
O24 -0.00134 -0.00187 -0.00327
O25 0.00365 -0.00130 0.00250
O26 0.00283 0.00118 -0.00131
O27 0.00113 0.00047 -0.00067
O28 0.00598 -0.02115 -0.02129
Al1 -0.00252 -0.00421 0.00103
Al2 0.00119 -0.00320 0.00712
Al3 0.00076 0.00016 0.00290
Al4 -0.00479 -0.00498 0.00585
Al5 -0.00037 -0.00061 0.00522
Al6 0.00087 0.00045 0.00436
Al7 0.00461 -0.00614 0.01074
Al8 0.00389 -0.00097 0.00486
Al9 0.00297 0.00256 0.00575
Al10 -0.00040 0.00109 -0.00026
Al11 0.01980 0.00334 -0.04198
Al12 0.00329 0.00310 0.00865
Al13 0.00269 -0.00158 -0.00199
Al14 -0.00416 -0.00006 0.00837
Al15 -0.00040 0.00096 0.00206
Al16 -0.00194 0.00466 0.00506
Sc1 0.00062 0.00084 -0.00742
Y1 0.00352 0.00321 -0.02043
Hg1 -0.00037 0.00192 -0.00357
Hg2 0.00403 -0.02023 -0.01456

O12 moved by 0.01500 0.00000 0.00000; energy -58275.985018
O1 -0.00384 -0.00241 0.00135
O2 0.00173 -0.00037 0.00309
O3 0.05584 0.02202 -0.00844
O4 0.00829 -0.00331 0.00111
O5 0.02010 -0.00680 0.03305
O6 0.00229 0.00010 0.00177
O7 0.02348 -0.02439 -0.00138
O8 0.00013 0.01218 -0.02015
O9 -0.01150 -0.00689 -0.00757
O10 -0.00538 0.00817 -0.00335
O11 0.00018 -0.00094 -0.00149
O12 -0.21714 0.00679 -0.03783
O13 0.00137 0.00283 -0.00424
O14 0.00698 0.00101 -0.00015
O15 0.00532 -0.00016 -0.00251
O16 0.00077 0.00041 0.00108
O17 -0.00510 0.00349 -0.00048
O18 -0.00274 -0.00039 -0.00187
O19 0.00066 0.00038 -0.00125
O20 0.00513 0.00248 0.00209
O21 0.01625 -0.01384 -0.00053
O22 0.00156 0.00369 0.00254
O23 0.00043 0.00078 -0.00018
O24 0.05752 0.01895 0.00825
O25 0.00063 0.00707 0.01372
O26 0.00352 -0.00023 0.00075
O27 -0.00598 -0.00749 0.00764
O28 0.00755 -0.00422 -0.02269
Al1 -0.01027 0.00123 -0.00398
Al2 0.03510 0.01079 -0.00176
Al3 -0.01630 -0.00716 0.00172
Al4 0.00663 0.00431 -0.00096
Al5 0.01358 -0.02163 -0.01531
Al6 -0.00658 0.00735 0.03060
Al7 -0.00366 0.00011 0.00530
Al8 -0.00133 -0.01267 -0.00361
Al9 0.00785 0.00412 0.00268
Al10 -0.00393 -0.00070 -0.00137
Al11 0.00858 0.00275 0.00241
Al12 -0.02569 0.00984 0.00096
Al13 -0.00309 -0.00236 0.00114
Al14 -0.00346 0.00100 -0.00275
Al15 0.02651 0.00506 -0.00015
Al16 0.01193 -0.02060 0.02620
Sc1 -0.00220 -0.00074 -0.00067
Y1 -0.00352 0.00091 -0.00295
Hg1 0.00112 -0.00095 -0.00004
Hg2 0.00069 0.00040 0.00019

O12 moved by -0.01500 0.00000 0.00000; energy -58275.985017
O1 0.00351 0.00259 -0.00081
O2 -0.00217 0.00002 -0.00308
O3 -0.05737 -0.02284 0.00845
O4 -0.00797 0.00294 -0.00220
O5 -0.02066 0.00761 -0.03327
O6 -0.00168 -0.00020 -0.00221
O7 -0.02350 0.02338 0.00092
O8 -0.00055 -0.01181 0.02134
O9 0.01171 0.00737 0.01035
O10 0.00536 -0.00789 0.00245
O11 -0.00163 0.00194 0.00059
O12 0.21549 -0.00599 0.03573
O13 -0.00160 -0.00361 0.00317
O14 -0.00671 -0.00120 0.00087
O15 -0.00558 0.00029 0.00330
O16 -0.00049 -0.00042 -0.00090
O17 0.00500 -0.00334 0.00076
O18 0.00245 0.00083 0.00140
O19 -0.00084 -0.00040 0.00214
O20 -0.00536 -0.00193 -0.00253
O21 -0.01619 0.01453 0.00076
O22 -0.00133 -0.00343 -0.00289
O23 0.00166 0.00153 0.00074
O24 -0.05620 -0.01861 -0.00795
O25 -0.00173 -0.00712 -0.01328
O26 -0.00425 0.00040 -0.00049
O27 0.00594 0.00722 -0.00924
O28 -0.00781 0.00479 0.02168
Al1 0.01048 -0.00135 0.00274
Al2 -0.03481 -0.00974 0.00076
Al3 0.01646 0.00729 -0.00006
Al4 -0.00638 -0.00343 0.00079
Al5 -0.01433 0.01856 0.01408
Al6 0.00810 -0.00813 -0.03099
Al7 0.00275 -0.00079 -0.00494
Al8 0.00229 0.01306 0.00506
Al9 -0.00748 -0.00391 -0.00464
Al10 0.00351 0.00054 0.00006
Al11 -0.00772 -0.00473 -0.00177
Al12 0.02523 -0.00939 0.00016
Al13 0.00293 0.00307 -0.00291
Al14 0.00329 -0.00122 0.00295
Al15 -0.02360 -0.00516 0.00345
Al16 -0.01271 0.02042 -0.02251
Sc1 0.00221 0.00182 0.00198
Y1 0.00476 -0.00125 0.00329
Hg1 -0.00303 -0.00218 -0.00216
Hg2 0.00050 -0.00013 -0.00112

O12 moved by -0.00192 0.01488 0.00000; energy -58275.985130
O1 -0.00168 0.00765 -0.00122
O2 -0.00055 -0.00172 -0.00240
O3 0.01258 -0.00446 -0.00113
O4 -0.00105 -0.00401 -0.00211
O5 -0.01101 -0.00500 -0.01361
O6 -0.00033 0.00485 0.00091
O7 -0.02375 0.02008 0.00119
O8 0.01337 0.00902 -0.02749
O9 -0.00577 0.01784 0.03792
O10 0.00680 0.03499 -0.00524
O11 -0.00010 0.00125 -0.00011
O12 0.03526 -0.19855 0.01402
O13 0.00298 0.00060 -0.00279
O14 -0.00096 0.00665 0.00109
O15 -0.00167 -0.00350 0.00108
O16 0.00027 0.00103 -0.00005
O17 0.00221 0.02629 0.00105
O18 -0.00109 0.00564 -0.00108
O19 -0.00092 0.00463 0.00097
O20 -0.00021 0.00172 0.00182
O21 -0.01460 0.01621 0.00064
O22 0.00229 0.00120 0.00206
O23 0.00008 0.00076 -0.00135
O24 0.01603 -0.00515 0.00253
O25 0.00609 0.00268 0.01316
O26 0.00019 0.00185 -0.00105
O27 -0.00685 0.01266 -0.02655
O28 -0.00310 -0.00536 0.00506
Al1 0.00272 0.00088 0.00241
Al2 0.00321 0.01274 0.00703
Al3 0.00315 -0.00364 0.00551
Al4 0.00730 -0.01599 -0.00174
Al5 -0.01148 0.02296 -0.00992
Al6 -0.00026 0.03122 -0.00518
Al7 -0.00428 -0.01183 0.00015
Al8 -0.00683 -0.00651 -0.00323
Al9 0.00422 -0.01728 -0.00154
Al10 -0.00002 0.00031 -0.00197
Al11 0.00348 -0.00199 -0.00256
Al12 0.00165 0.00921 -0.00356
Al13 -0.00227 -0.00603 0.00269
Al14 -0.00054 -0.00958 -0.00027
Al15 -0.00201 0.03567 -0.00529
Al16 -0.02124 0.00998 0.01927
Sc1 0.00101 0.00056 0.00338
Y1 -0.00171 0.00014 -0.00079
Hg1 -0.00063 0.00058 0.00303
Hg2 0.00000 -0.00125 -0.00473

O12 moved by 0.00192 -0.01488 0.00000; energy -58275.985150
O1 0.00130 -0.00745 0.00170
O2 0.00010 0.00137 0.00241
O3 -0.01244 0.00450 0.00097
O4 0.00136 0.00369 0.00085
O5 0.01051 0.00557 0.01383
O6 0.00099 -0.00489 -0.00133
O7 0.02390 -0.02059 -0.00163
O8 -0.01339 -0.00874 0.02841
O9 0.00626 -0.01767 -0.03601
O10 -0.00714 -0.03571 0.00451
O11 -0.00137 -0.00027 -0.00081
O12 -0.03275 0.19593 -0.01149
O13 -0.00327 -0.00133 0.00167
O14 0.00118 -0.00682 -0.00036
O15 0.00140 0.00364 -0.00022
O16 0.00002 -0.00102 0.00022
O17 -0.00207 -0.02546 -0.00075
O18 0.00080 -0.00523 0.00068
O19 0.00078 -0.00461 -0.00009
O20 -0.00007 -0.00124 -0.00235
O21 0.01433 -0.01569 -0.00039
O22 -0.00209 -0.00090 -0.00239
O23 0.00202 0.00158 0.00188
O24 -0.01660 0.00445 -0.00241
O25 -0.00697 -0.00281 -0.01268
O26 -0.00090 -0.00169 0.00132
O27 0.00706 -0.01303 0.02538
O28 0.00284 0.00579 -0.00639
Al1 -0.00249 -0.00097 -0.00368
Al2 -0.00415 -0.00838 -0.01014
Al3 -0.00299 0.00357 -0.00375
Al4 -0.00716 0.01673 0.00148
Al5 0.01122 -0.02553 0.00902
Al6 0.00044 -0.03177 0.00522
Al7 0.00354 0.01118 0.00011
Al8 0.00752 0.00713 0.00470
Al9 -0.00396 0.01733 -0.00039
Al10 -0.00041 -0.00052 0.00064
Al11 -0.00262 0.00005 0.00317
Al12 -0.00188 -0.00860 0.00486
Al13 0.00208 0.00672 -0.00444
Al14 0.00050 0.00938 0.00051
Al15 0.00191 -0.03527 0.00590
Al16 0.02075 -0.01026 -0.01558
Sc1 -0.00099 0.00046 -0.00201
Y1 0.00294 -0.00046 0.00118
Hg1 -0.00127 -0.00372 -0.00522
Hg2 0.00121 0.00153 0.00387

O12 moved by -0.00176 -0.00204 0.01476; energy -58275.985038
O1 0.00250 -0.00200 -0.00291
O2 0.00108 -0.00002 0.00769
O3 -0.01268 -0.00384 -0.01037
O4 0.00245 -0.00061 -0.00180
O5 0.02944 -0.00520 0.02825
O6 0.00291 -0.00154 -0.00294
O7 -0.00002 -0.00138 -0.01219
O8 -0.02163 -0.02813 0.04265
O9 -0.00853 0.04043 0.03488
O10 -0.00230 -0.01263 -0.00966
O11 -0.00058 0.00331 0.00409
O12 -0.01184 0.03388 -0.21317
O13 -0.00271 -0.00318 0.00132
O14 -0.00012 -0.00150 -0.00311
O15 -0.00165 0.00238 0.00183
O16 -0.00044 -0.00021 0.00413
O17 -0.00059 -0.00491 -0.00758
O18 -0.00196 -0.00092 0.00009
O19 -0.00304 -0.00076 0.00118
O20 0.00022 0.00115 -0.00250
O21 0.00143 -0.00070 -0.00830
O22 0.00206 0.00259 -0.00195
O23 0.00044 -0.00134 0.00934
O24 -0.00618 -0.00071 -0.01350
O25 0.01114 0.01339 0.01550
O26 -0.00168 -0.00224 0.00172
O27 0.01218 -0.03236 0.03008
O28 -0.02072 0.00690 0.02426
Al1 -0.00563 0.00160 -0.00757
Al2 -0.00667 0.00727 0.03157
Al3 0.00088 0.00303 0.00418
Al4 -0.00437 0.01265 0.01075
Al5 -0.01361 -0.01997 0.02675
Al6 0.03104 -0.01276 0.01041
Al7 0.00194 0.00188 0.00295
Al8 -0.00155 -0.00154 0.01039
Al9 0.00268 -0.00386 0.01190
Al10 0.00141 -0.00152 -0.00434
Al11 0.00089 -0.00687 -0.01283
Al12 0.00712 -0.00505 0.00979
Al13 0.00420 0.00725 -0.00865
Al14 -0.00095 0.00207 0.00769
Al15 -0.01092 -0.00788 0.03121
Al16 0.02910 0.02676 -0.00501
Sc1 -0.00262 0.00139 -0.00820
Y1 -0.00201 -0.00043 -0.00864
Hg1 0.00020 -0.00210 -0.01107
Hg2 -0.00033 -0.00175 -0.00827

O12 moved by 0.00176 0.00204 -0.01476; energy -58275.985047
O1 -0.00288 0.00216 0.00352
O2 -0.00153 -0.00034 -0.00769
O3 0.01299 0.00392 0.01003
O4 -0.00208 0.00027 0.00047
O5 -0.03057 0.00602 -0.02845
O6 -0.00223 0.00144 0.00238
O7 -0.00054 0.00127 0.01178
O8 0.02202 0.02929 -0.04247
O9 0.00907 -0.04108 -0.03290
O10 0.00219 0.01283 0.00861
O11 -0.00089 -0.00231 -0.00500
O12 0.01155 -0.03429 0.21312
O13 0.00241 0.00239 -0.00252
O14 0.00039 0.00130 0.00380
O15 0.00139 -0.00226 -0.00095
O16 0.00073 0.00021 -0.00394
O17 0.00057 0.00508 0.00788
O18 0.00163 0.00134 -0.00062
O19 0.00291 0.00079 -0.00024
O20 -0.00047 -0.00063 0.00186
O21 -0.00120 0.00092 0.00856
O22 -0.00185 -0.00231 0.00169
O23 0.00168 0.00369 -0.00882
O24 0.00539 0.00013 0.01359
O25 -0.01187 -0.01318 -0.01491
O26 0.00101 0.00243 -0.00140
O27 -0.01167 0.03109 -0.03079
O28 0.01981 -0.00620 -0.02501
Al1 0.00584 -0.00169 0.00625
Al2 0.00644 -0.00484 -0.03350
Al3 -0.00070 -0.00305 -0.00225
Al4 0.00452 -0.01168 -0.01065
Al5 0.01337 0.01724 -0.02788
Al6 -0.03006 0.01208 -0.01138
Al7 -0.00277 -0.00249 -0.00244
Al8 0.00237 0.00213 -0.00868
Al9 -0.00245 0.00401 -0.01411
Al10 -0.00185 0.00134 0.00296
Al11 -0.00004 0.00481 0.01344
Al12 -0.00742 0.00556 -0.00821
Al13 -0.00440 -0.00659 0.00684
Al14 0.00085 -0.00223 -0.00766
Al15 0.01268 0.00778 -0.02882
Al16 -0.02964 -0.02714 0.00960
Sc1 0.00261 -0.00032 0.00961
Y1 0.00322 0.00008 0.00903
Hg1 -0.00209 -0.00103 0.00887
Hg2 0.00154 0.00204 0.00741

O13 moved by 0.01500 0.00000 0.00000; energy -58275.984503
O1 0.00024 -0.00309 -0.00224
O2 -0.00129 -0.01394 -0.01164
O3 -0.01176 -0.00013 0.00210
O4 0.02454 -0.02721 0.00570
O5 -0.00229 0.00036 -0.00153
O6 0.05676 0.01966 0.01054
O7 0.00679 -0.00045 0.00350
O8 0.00153 0.00116 0.00141
O9 0.00297 0.00217 -0.00045
O10 0.03008 -0.00448 -0.04498
O11 -0.00451 -0.00105 0.00049
O12 0.00188 0.00313 -0.00245
O13 -0.28416 -0.01221 0.08451
O14 -0.00623 0.00741 0.01507
O15 0.00158 0.00039 -0.00162
O16 0.00094 0.00949 -0.00960
O17 0.00638 -0.00015 0.00367
O18 0.02322 -0.02047 0.00503
O19 0.00218 0.00035 -0.00058
O20 -0.00606 0.00485 0.00212
O21 -0.00310 -0.00173 -0.00107
O22 -0.00348 -0.00039 -0.00304
O23 0.00376 0.00253 0.00067
O24 0.00159 -0.00093 0.00343
O25 0.00621 0.00043 0.00012
O26 -0.00019 -0.00046 -0.00140
O27 0.02737 0.01008 -0.00320
O28 -0.00450 0.00672 -0.00024
Al1 0.00099 -0.00024 0.00632
Al2 -0.00020 0.00054 0.00056
Al3 0.01824 0.00518 -0.01734
Al4 -0.02868 0.00610 -0.00364
Al5 0.00533 -0.00689 0.00557
Al6 -0.00444 -0.00113 -0.00059
Al7 0.03707 -0.00451 -0.00621
Al8 -0.00153 -0.00944 -0.00540
Al9 -0.01072 0.00225 0.00465
Al10 -0.00154 0.00003 0.00515
Al11 -0.00301 0.00329 -0.00509
Al12 0.00975 0.00386 -0.00360
Al13 -0.00294 -0.00086 -0.00087
Al14 0.00852 0.00298 0.00290
Al15 -0.01387 -0.00443 -0.00144
Al16 0.05187 0.02267 -0.01486
Sc1 0.06138 -0.00097 -0.01849
Y1 0.00173 0.00163 0.00125
Hg1 -0.00061 -0.00273 -0.00191
Hg2 0.00219 0.00064 -0.00130

O13 moved by -0.01500 0.00000 0.00000; energy -58275.984489
O1 -0.00063 0.00323 0.00277
O2 0.00087 0.01389 0.01184
O3 0.01173 -0.00036 -0.00184
O4 -0.02449 0.02749 -0.00704
O5 0.00176 0.00033 0.00183
O6 -0.05766 -0.02046 -0.01130
O7 -0.00715 0.00014 -0.00395
O8 -0.00171 -0.00076 -0.00024
O9 -0.00256 -0.00205 0.00281
O10 -0.02997 0.00452 0.04331
O11 0.00306 0.00205 -0.00141
O12 -0.00109 -0.00356 0.00148
O13 0.28755 0.00789 -0.08416
O14 0.00673 -0.00740 -0.01410
O15 -0.00185 -0.00025 0.00249
O16 -0.00065 -0.00967 0.00991
O17 -0.00639 0.00042 -0.00345
O18 -0.02334 0.02043 -0.00545
O19 -0.00233 -0.00037 0.00150
O20 0.00594 -0.00408 -0.00268
O21 0.00317 0.00211 0.00134
O22 0.00369 0.00067 0.00279
O23 -0.00170 -0.00024 -0.00010
O24 -0.00184 0.00057 -0.00328
O25 -0.00716 -0.00049 0.00028
O26 -0.00053 0.00066 0.00174
O27 -0.02675 -0.01026 0.00163
O28 0.00407 -0.00636 -0.00108
Al1 -0.00076 0.00012 -0.00771
Al2 0.00071 -0.00003 -0.00121
Al3 -0.02045 -0.00458 0.01711
Al4 0.02891 -0.00518 0.00368
Al5 -0.00473 0.00479 -0.00579
Al6 0.00424 0.00053 0.00105
Al7 -0.03771 0.00286 0.00600
Al8 0.00215 0.01001 0.00707
Al9 0.01099 -0.00205 -0.00669
Al10 0.00112 -0.00020 -0.00659
Al11 0.00394 -0.00522 0.00570
Al12 -0.01020 -0.00335 0.00498
Al13 0.00275 0.00154 -0.00091
Al14 -0.00853 -0.00318 -0.00285
Al15 0.01370 0.00459 0.00196
Al16 -0.04938 -0.01866 0.01603
Sc1 -0.06469 0.00270 0.02323
Y1 -0.00057 -0.00204 -0.00081
Hg1 -0.00130 -0.00040 -0.00032
Hg2 -0.00103 -0.00035 0.00042

O13 moved by -0.00192 0.01488 0.00000; energy -58275.984626
O1 -0.00027 0.00076 0.00129
O2 -0.00078 0.00182 0.00219
O3 0.00036 0.01728 -0.03591
O4 -0.03087 0.02477 -0.00342
O5 0.00066 0.00272 -0.00184
O6 0.01399 -0.00657 -0.00167
O7 -0.00236 -0.00401 -0.00183
O8 0.00012 0.00149 0.00090
O9 -0.00034 -0.00211 0.00196
O10 -0.01014 -0.00981 0.01301
O11 -0.00112 0.00262 -0.00092
O12 0.00342 0.00072 -0.00247
O13 0.02344 -0.26645 -0.01558
O14 0.00926 0.00730 0.02577
O15 -0.00079 -0.00023 0.00033
O16 0.00065 -0.00623 0.00203
O17 0.00027 0.00125 0.00161
O18 -0.02064 0.01650 -0.00366
O19 -0.00020 -0.00065 0.00137
O20 0.00587 0.03259 0.00250
O21 -0.00244 0.00698 0.00240
O22 0.00021 -0.00336 0.00039
O23 0.00077 0.00168 0.00062
O24 0.00028 0.00575 0.00030
O25 -0.00036 0.00618 0.00032
O26 -0.00052 0.00150 0.00206
O27 0.00274 -0.00539 -0.00187
O28 0.00834 0.03149 0.00170
Al1 0.00083 -0.00190 -0.00112
Al2 0.00058 -0.00394 -0.00127
Al3 0.00225 0.03475 0.00613
Al4 0.00529 0.00835 -0.00209
Al5 -0.00717 0.00460 0.00483
Al6 0.00018 -0.00030 0.00096
Al7 -0.01336 0.05635 0.01514
Al8 -0.00829 -0.00565 -0.00063
Al9 0.00210 0.00152 -0.00317
Al10 0.00037 0.00141 -0.00189
Al11 -0.00241 -0.01450 -0.00177
Al12 0.00715 -0.02103 0.00148
Al13 -0.00040 -0.00078 -0.00186
Al14 0.00402 -0.00086 -0.00646
Al15 0.00441 -0.00310 0.00468
Al16 0.02148 0.06547 -0.01695
Sc1 -0.01462 0.02828 0.00857
Y1 -0.00151 -0.00800 0.00454
Hg1 -0.00039 -0.00178 -0.00249
Hg2 -0.00010 0.00258 0.00177

O13 moved by 0.00192 -0.01488 0.00000; energy -58275.984612
O1 -0.00009 -0.00057 -0.00072
O2 0.00031 -0.00233 -0.00224
O3 -0.00045 -0.01736 0.03519
O4 0.03050 -0.02480 0.00215
O5 -0.00119 -0.00201 0.00206
O6 -0.01308 0.00676 0.00120
O7 0.00198 0.00366 0.00147
O8 -0.00030 -0.00109 0.00027
O9 0.00075 0.00220 0.00045
O10 0.00978 0.01010 -0.01368
O11 -0.00035 -0.00164 0.00006
O12 -0.00258 -0.00118 0.00151
O13 -0.02975 0.27002 0.02206
O14 -0.00909 -0.00729 -0.02520
O15 0.00053 0.00037 0.00051
O16 -0.00038 0.00628 -0.00184
O17 -0.00027 -0.00090 -0.00132
O18 0.02083 -0.01626 0.00321
O19 0.00006 0.00065 -0.00047
O20 -0.00634 -0.03281 -0.00315
O21 0.00256 -0.00658 -0.00224
O22 0.00001 0.00363 -0.00070
O23 0.00133 0.00063 -0.00003
O24 -0.00059 -0.00618 -0.00019
O25 -0.00060 -0.00622 0.00009
O26 -0.00019 -0.00133 -0.00177
O27 -0.00268 0.00485 0.00040
O28 -0.00844 -0.03036 -0.00299
Al1 -0.00059 0.00180 -0.00010
Al2 -0.00013 0.00443 0.00066
Al3 -0.00245 -0.03464 -0.00481
Al4 -0.00522 -0.00756 0.00205
Al5 0.00765 -0.00663 -0.00500
Al6 -0.00038 -0.00026 -0.00049
Al7 0.01577 -0.06419 -0.01903
Al8 0.00920 0.00604 0.00225
Al9 -0.00179 -0.00133 0.00105
Al10 -0.00080 -0.00160 0.00055
Al11 0.00320 0.01253 0.00228
Al12 -0.00750 0.02165 -0.00003
Al13 0.00021 0.00145 0.00009
Al14 -0.00411 0.00063 0.00659
Al15 -0.00459 0.00342 -0.00425
Al16 -0.01833 -0.06264 0.01819
Sc1 0.01499 -0.02744 -0.00727
Y1 0.00280 0.00774 -0.00432
Hg1 -0.00154 -0.00133 0.00025
Hg2 0.00128 -0.00231 -0.00273

O13 moved by -0.00176 -0.00204 0.01476; energy -58275.984802
O1 -0.00182 0.00206 0.00596
O2 -0.00035 0.01368 0.01127
O3 0.00461 -0.04036 0.03757
O4 0.00267 0.00201 -0.01481
O5 -0.00105 -0.00166 0.00838
O6 -0.00627 -0.00406 -0.01730
O7 0.00078 -0.00189 0.00015
O8 -0.00079 0.00134 0.00671
O9 -0.00192 -0.00193 0.01232
O10 -0.04370 0.00672 0.03804
O11 -0.00010 -0.00049 -0.00227
O12 -0.00383 -0.00348 0.00122
O13 0.11833 0.02819 -0.23010
O14 0.01595 0.02630 0.02934
O15 0.00014 -0.00022 0.00607
O16 -0.00155 -0.00942 0.01035
O17 -0.00199 0.00326 -0.00148
O18 0.00142 0.00127 -0.00947
O19 -0.00019 -0.00060 0.00590
O20 0.00094 -0.00386 -0.01106
O21 -0.00174 0.00242 -0.00055
O22 0.00155 -0.00025 0.00937
O23 0.00210 0.00425 -0.00026
O24 0.00146 0.00021 -0.00256
O25 -0.00084 -0.00123 -0.00373
O26 0.00032 0.00247 0.00685
O27 -0.00433 -0.00173 -0.00804
O28 -0.00131 -0.00260 -0.01080
Al1 -0.00062 -0.00047 -0.01186
Al2 0.00336 -0.00035 -0.00570
Al3 -0.03037 0.00024 0.02213
Al4 0.01099 -0.00342 0.01279
Al5 0.00900 0.00283 -0.01790
Al6 -0.00057 0.00116 -0.00702
Al7 -0.00960 0.00364 0.04266
Al8 -0.00456 -0.00316 0.01310
Al9 0.00788 -0.00071 -0.01441
Al10 -0.00157 0.00028 -0.01245
Al11 0.00021 -0.00045 0.00697
Al12 -0.00670 0.00927 0.01429
Al13 -0.00126 -0.00096 -0.00698
Al14 0.00353 -0.00499 -0.01507
Al15 0.00192 0.00184 0.00550
Al16 -0.02080 -0.02340 0.05155
Sc1 -0.04711 0.00101 0.04050
Y1 0.00190 0.00115 0.00490
Hg1 0.00194 -0.00463 0.00140
Hg2 0.00393 0.00072 -0.00145

O13 moved by 0.00176 0.00204 -0.01476; energy -58275.984803
O1 0.00144 -0.00191 -0.00538
O2 -0.00007 -0.01373 -0.01106
O3 -0.00487 0.04122 -0.03844
O4 -0.00208 -0.00252 0.01347
O5 0.00055 0.00238 -0.00809
O6 0.00730 0.00406 0.01664
O7 -0.00114 0.00158 -0.00045
O8 0.00061 -0.00092 -0.00547
O9 0.00232 0.00204 -0.00986
O10 0.04452 -0.00678 -0.03953
O11 -0.00133 0.00145 0.00128
O12 0.00468 0.00304 -0.00208
O13 -0.11729 -0.03199 0.23157
O14 -0.01598 -0.02689 -0.02887
O15 -0.00041 0.00036 -0.00517
O16 0.00181 0.00920 -0.00999
O17 0.00199 -0.00297 0.00184
O18 -0.00197 -0.00061 0.00889
O19 0.00004 0.00058 -0.00494
O20 -0.00110 0.00460 0.01047
O21 0.00184 -0.00201 0.00089
O22 -0.00133 0.00051 -0.00962
O23 0.00000 -0.00188 0.00075
O24 -0.00176 -0.00060 0.00280
O25 -0.00014 0.00118 0.00411
O26 -0.00103 -0.00228 -0.00652
O27 0.00423 0.00115 0.00660
O28 0.00093 0.00288 0.00947
Al1 0.00086 0.00035 0.01048
Al2 -0.00287 0.00083 0.00498
Al3 0.02876 0.00027 -0.02215
Al4 -0.01071 0.00430 -0.01307
Al5 -0.00853 -0.00489 0.01768
Al6 0.00039 -0.00175 0.00738
Al7 0.00929 -0.00582 -0.04271
Al8 0.00532 0.00364 -0.01166
Al9 -0.00761 0.00092 0.01228
Al10 0.00115 -0.00046 0.01098
Al11 0.00069 -0.00160 -0.00612
Al12 0.00633 -0.00877 -0.01315
Al13 0.00108 0.00163 0.00520
Al14 -0.00363 0.00480 0.01511
Al15 -0.00211 -0.00157 -0.00520
Al16 0.02332 0.02672 -0.04936
Sc1 0.04364 0.00070 -0.03691
Y1 -0.00069 -0.00147 -0.00429
Hg1 -0.00377 0.00148 -0.00347
Hg2 -0.00266 -0.00045 0.00070

O14 moved by 0.01500 0.00000 0.00000; energy -58275.984666
O1 0.00825 0.00026 -0.00117
O2 -0.00019 -0.00156 -0.00195
O3 -0.00483 0.00340 0.00196
O4 -0.00260 -0.00279 -0.00218
O5 0.00047 -0.00068 -0.00273
O6 0.02380 -0.01404 -0.04318
O7 0.01755 -0.01642 0.00093
O8 0.00121 0.00166 0.00227
O9 0.00495 0.00103 0.00125
O10 0.04150 0.01560 0.00665
O11 -0.00106 0.00053 -0.00058
O12 0.00727 -0.00041 0.00006
O13 -0.00672 0.00795 0.01594
O14 -0.26390 0.04895 0.08799
O15 -0.00220 -0.00030 0.00136
O16 -0.00157 0.00048 -0.00372
O17 0.03691 0.00749 0.00224
O18 0.00624 -0.00023 0.00302
O19 0.00187 -0.00102 0.00708
O20 -0.01195 -0.00285 0.00589
O21 0.03988 -0.04418 0.00081
O22 -0.00266 0.01022 -0.01740
O23 0.00130 0.00196 0.00020
O24 -0.00285 0.00604 -0.00034
O25 0.00088 0.00282 -0.00219
O26 -0.00461 -0.00043 -0.00182
O27 0.00621 0.00026 0.00221
O28 0.00091 -0.00012 0.00223
Al1 0.00241 0.00055 0.00213
Al2 -0.01632 -0.00439 0.00103
Al3 0.04083 -0.01174 -0.01000
Al4 -0.02278 0.00639 -0.00333
Al5 -0.00288 -0.00712 0.00255
Al6 -0.00330 0.00191 -0.00528
Al7 0.02155 -0.00019 -0.01230
Al8 0.02616 -0.00803 0.00315
Al9 -0.01713 0.00381 -0.00507
Al10 0.00743 0.00202 0.00005
Al11 -0.00254 -0.00140 -0.00025
Al12 0.01163 0.00697 -0.00629
Al13 0.00097 -0.00262 -0.00461
Al14 0.05696 -0.00894 -0.03423
Al15 -0.00438 0.00122 0.00327
Al16 -0.00147 -0.00621 -0.00345
Sc1 0.00792 0.00647 0.00742
Y1 0.00241 -0.00056 0.00174
Hg1 -0.00154 -0.00195 -0.00136
Hg2 0.00002 0.00015 0.00003

O14 moved by -0.01500 0.00000 0.00000; energy -58275.984680
O1 -0.00863 -0.00010 0.00163
O2 -0.00027 0.00123 0.00196
O3 0.00465 -0.00366 -0.00210
O4 0.00296 0.00247 0.00096
O5 -0.00102 0.00135 0.00294
O6 -0.02334 0.01417 0.04351
O7 -0.01804 0.01646 -0.00133
O8 -0.00136 -0.00128 -0.00113
O9 -0.00455 -0.00091 0.00110
O10 -0.04059 -0.01485 -0.00733
O11 -0.00043 0.00045 -0.00035
O12 -0.00642 -0.00002 -0.00100
O13 0.00624 -0.00888 -0.01729
O14 0.26057 -0.04588 -0.08796
O15 0.00196 0.00044 -0.00053
O16 0.00188 -0.00049 0.00391
O17 -0.03770 -0.00745 -0.00194
O18 -0.00656 0.00062 -0.00340
O19 -0.00199 0.00104 -0.00628
O20 0.01159 0.00377 -0.00685
O21 -0.03910 0.04335 -0.00049
O22 0.00262 -0.01002 0.01710
O23 0.00080 0.00035 0.00036
O24 0.00265 -0.00634 0.00053
O25 -0.00179 -0.00288 0.00263
O26 0.00387 0.00066 0.00218
O27 -0.00605 -0.00068 -0.00362
O28 -0.00128 0.00063 -0.00349
Al1 -0.00214 -0.00068 -0.00336
Al2 0.01679 0.00499 -0.00157
Al3 -0.04055 0.01256 0.01219
Al4 0.02289 -0.00554 0.00307
Al5 0.00349 0.00503 -0.00261
Al6 0.00306 -0.00254 0.00576
Al7 -0.01958 -0.00110 0.01489
Al8 -0.02740 0.00648 0.00009
Al9 0.01737 -0.00366 0.00317
Al10 -0.00793 -0.00219 -0.00142
Al11 0.00341 -0.00057 0.00083
Al12 -0.01189 -0.00645 0.00750
Al13 -0.00123 0.00331 0.00288
Al14 -0.05428 0.00766 0.03029
Al15 0.00413 -0.00104 -0.00289
Al16 0.00154 0.00647 0.00655
Sc1 -0.00800 -0.00545 -0.00604
Y1 -0.00123 0.00020 -0.00131
Hg1 -0.00036 -0.00119 -0.00083
Hg2 0.00119 0.00014 -0.00089

O14 moved by -0.00192 0.01488 0.00000; energy -58275.984405
O1 -0.00243 -0.00446 0.00291
O2 -0.00111 0.00424 0.00254
O3 0.00641 0.02601 0.00391
O4 -0.00196 0.00810 0.00047
O5 -0.00033 0.00567 0.00182
O6 -0.01187 -0.00463 0.01531
O7 -0.01644 0.01561 -0.00001
O8 0.00119 0.00137 0.00226
O9 -0.00009 0.00115 -0.00043
O10 0.01219 -0.00376 0.00097
O11 -0.00243 -0.00020 -0.00203
O12 0.00064 0.00668 -0.00087
O13 0.00809 0.00670 0.02622
O14 0.08256 -0.29101 -0.03945
O15 -0.00059 0.00364 0.00023
O16 0.00014 -0.00251 -0.00047
O17 0.00315 -0.00755 -0.00120
O18 -0.00243 -0.00374 -0.00183
O19 -0.00138 -0.00324 -0.00143
O20 -0.00171 0.02103 -0.04043
O21 -0.05043 0.03811 0.00071
O22 0.00886 0.00666 -0.02117
O23 0.00249 0.00182 0.00050
O24 0.00824 0.02526 -0.00174
O25 0.00261 0.00080 -0.00206
O26 -0.00047 0.00233 0.01121
O27 -0.00044 0.00221 0.00047
O28 -0.00062 0.00610 -0.00047
Al1 0.00135 -0.00617 -0.00305
Al2 0.00872 -0.00246 -0.00808
Al3 -0.02411 0.08628 0.02932
Al4 0.00384 0.00683 -0.00037
Al5 -0.00658 -0.00821 0.00271
Al6 -0.00172 -0.01110 -0.00136
Al7 -0.00239 0.03654 0.00413
Al8 -0.00587 0.03422 0.00275
Al9 0.00310 0.00792 0.00242
Al10 0.00403 -0.00028 0.00419
Al11 0.00051 -0.00113 0.00167
Al12 0.00401 -0.02271 0.00331
Al13 -0.00425 0.00265 -0.00353
Al14 -0.01332 0.03769 0.01165
Al15 -0.00219 -0.01003 0.00213
Al16 -0.00705 -0.00639 -0.00054
Sc1 0.00235 -0.00296 -0.00755
Y1 -0.00171 -0.00190 0.00524
Hg1 -0.00082 -0.00302 -0.00187
Hg2 0.00024 0.00185 0.00090

O14 moved by 0.00192 -0.01488 0.00000; energy -58275.984449
O1 0.00202 0.00465 -0.00235
O2 0.00066 -0.00458 -0.00252
O3 -0.00627 -0.02554 -0.00395
O4 0.00228 -0.00843 -0.00161
O5 -0.00020 -0.00495 -0.00161
O6 0.01254 0.00440 -0.01574
O7 0.01567 -0.01577 -0.00036
O8 -0.00138 -0.00094 -0.00111
O9 0.00047 -0.00107 0.00280
O10 -0.01249 0.00367 -0.00188
O11 0.00096 0.00119 0.00112
O12 0.00020 -0.00712 -0.00008
O13 -0.00825 -0.00763 -0.02717
O14 -0.07860 0.28323 0.03335
O15 0.00035 -0.00350 0.00058
O16 0.00015 0.00251 0.00066
O17 -0.00304 0.00788 0.00149
O18 0.00211 0.00419 0.00134
O19 0.00125 0.00320 0.00232
O20 0.00152 -0.02050 0.04041
O21 0.05171 -0.03821 -0.00045
O22 -0.00853 -0.00653 0.02069
O23 -0.00039 0.00050 0.00006
O24 -0.00870 -0.02609 0.00196
O25 -0.00357 -0.00083 0.00250
O26 -0.00023 -0.00210 -0.01095
O27 0.00056 -0.00270 -0.00196
O28 0.00030 -0.00554 -0.00075
Al1 -0.00110 0.00603 0.00181
Al2 -0.00823 0.00288 0.00746
Al3 0.02056 -0.07748 -0.02267
Al4 -0.00358 -0.00593 0.00026
Al5 0.00702 0.00623 -0.00276
Al6 0.00156 0.01049 0.00193
Al7 0.00196 -0.03713 -0.00326
Al8 0.00515 -0.03461 -0.00012
Al9 -0.00273 -0.00764 -0.00446
Al10 -0.00451 0.00012 -0.00552
Al11 0.00035 -0.00088 -0.00108
Al12 -0.00437 0.02307 -0.00209
Al13 0.00404 -0.00199 0.00176
Al14 0.01336 -0.03751 -0.01185
Al15 0.00206 0.01024 -0.00181
Al16 0.00689 0.00680 0.00368
Sc1 -0.00234 0.00404 0.00890
Y1 0.00292 0.00155 -0.00486
Hg1 -0.00108 -0.00012 -0.00033
Hg2 0.00096 -0.00156 -0.00178

O14 moved by -0.00176 -0.00204 0.01476; energy -58275.984396
O1 -0.00596 0.00167 -0.00103
O2 -0.00135 0.00312 0.00792
O3 0.00059 -0.00521 -0.00914
O4 -0.00075 0.00099 -0.00336
O5 -0.00183 -0.00136 -0.00040
O6 -0.03676 0.01516 0.03774
O7 0.00296 -0.00283 -0.00869
O8 0.00094 0.00207 0.00023
O9 -0.00253 -0.00170 0.00132
O10 -0.00842 -0.00242 -0.01286
O11 0.00091 0.00111 0.00339
O12 -0.00104 -0.00048 -0.00391
O13 0.01411 0.02485 0.02824
O14 0.10872 0.00938 -0.28999
O15 0.00181 -0.00149 0.00145
O16 0.00012 -0.00185 0.01135
O17 -0.00433 -0.00045 -0.00914
O18 -0.00003 -0.00043 -0.00134
O19 0.00630 -0.00107 0.00702
O20 0.00784 -0.04276 0.03991
O21 -0.00327 0.00783 -0.01557
O22 -0.01661 -0.02948 0.03442
O23 0.00189 0.00146 0.00482
O24 -0.00076 -0.00299 -0.00748
O25 -0.00390 -0.00330 0.00066
O26 -0.00138 0.01113 0.01768
O27 -0.00233 0.00145 -0.00438
O28 0.00161 0.00058 -0.00262
Al1 0.00263 -0.00457 -0.00615
Al2 0.00371 -0.00051 0.00343
Al3 -0.01713 0.02148 0.05173
Al4 0.01163 -0.00203 0.01177
Al5 0.00838 0.00837 0.00833
Al6 -0.00034 0.00091 0.00430
Al7 -0.01324 -0.00285 0.03530
Al8 -0.00765 -0.00582 0.04160
Al9 -0.00146 0.00087 0.00446
Al10 -0.00852 0.00510 -0.01524
Al11 0.00043 0.00048 -0.00409
Al12 -0.00764 0.00619 0.01482
Al13 -0.00715 -0.00412 -0.00880
Al14 -0.02479 0.00044 0.05821
Al15 0.00232 0.00173 0.00634
Al16 -0.00418 -0.00348 0.01252
Sc1 0.00129 -0.00661 -0.01903
Y1 0.00424 0.00399 -0.01629
Hg1 -0.00076 -0.00208 -0.00337
Hg2 0.00167 -0.00047 -0.00610

O14 moved by 0.00176 0.00204 -0.01476; energy -58275.984378
O1 0.00567 -0.00153 0.00165
O2 0.00092 -0.00349 -0.00793
O3 -0.00071 0.00493 0.00901
O4 0.00107 -0.00137 0.00205
O5 0.00133 0.00210 0.00072
O6 0.03645 -0.01484 -0.03740
O7 -0.00318 0.00232 0.00836
O8 -0.00114 -0.00168 0.00100
O9 0.00300 0.00182 0.00115
O10 0.00808 0.00247 0.01204
O11 -0.00235 -0.00012 -0.00431
O12 0.00187 0.00004 0.00298
O13 -0.01410 -0.02519 -0.02909
O14 -0.11303 -0.00655 0.29212
O15 -0.00210 0.00163 -0.00056
O16 0.00016 0.00186 -0.01121
O17 0.00457 0.00084 0.00944
O18 -0.00029 0.00087 0.00081
O19 -0.00659 0.00110 -0.00621
O20 -0.00781 0.04218 -0.03955
O21 0.00310 -0.00715 0.01592
O22 0.01735 0.03054 -0.03558
O23 0.00018 0.00085 -0.00430
O24 0.00049 0.00265 0.00762
O25 0.00292 0.00324 -0.00030
O26 0.00072 -0.01118 -0.01769
O27 0.00247 -0.00190 0.00283
O28 -0.00194 -0.00006 0.00128
Al1 -0.00242 0.00452 0.00486
Al2 -0.00321 0.00099 -0.00424
Al3 0.01704 -0.02048 -0.05002
Al4 -0.01142 0.00290 -0.01169
Al5 -0.00792 -0.01050 -0.00869
Al6 0.00014 -0.00146 -0.00399
Al7 0.01416 0.00176 -0.03345
Al8 0.00631 0.00416 -0.03857
Al9 0.00171 -0.00069 -0.00674
Al10 0.00818 -0.00534 0.01395
Al11 0.00043 -0.00247 0.00475
Al12 0.00722 -0.00565 -0.01333
Al13 0.00705 0.00484 0.00708
Al14 0.02991 -0.00235 -0.06325
Al15 -0.00252 -0.00146 -0.00582
Al16 0.00413 0.00383 -0.00919
Sc1 -0.00132 0.00762 0.02045
Y1 -0.00299 -0.00429 0.01668
Hg1 -0.00114 -0.00106 0.00117
Hg2 -0.00049 0.00075 0.00524

O15 moved by 0.01500 0.00000 0.00000; energy -58275.984406
O1 0.00638 0.00132 0.00059
O2 0.00453 0.01045 -0.01907
O3 0.00083 -0.00047 0.00491
O4 -0.00136 0.00012 -0.00429
O5 0.03258 0.01532 0.01095
O6 -0.00150 0.00036 -0.00363
O7 0.00052 0.00615 -0.01302
O8 0.02268 -0.01783 -0.00523
O9 0.03091 0.01037 -0.00667
O10 0.00340 0.00118 -0.00147
O11 0.00108 0.00196 -0.00023
O12 0.00589 -0.00107 -0.00145
O13 0.00157 -0.00083 -0.00014
O14 -0.00196 -0.00084 0.00200
O15 -0.29759 -0.03431 0.11699
O16 0.00100 -0.00622 -0.00695
O17 0.00098 -0.00014 -0.00179
O18 0.00017 0.00051 -0.00050
O19 -0.00451 0.01000 0.00210
O20 -0.00043 -0.00032 -0.00178
O21 -0.00002 0.00176 0.00219
O22 0.01760 -0.02200 0.00771
O23 -0.00069 0.00019 0.00216
O24 -0.00240 -0.00371 -0.00672
O25 -0.00084 -0.00038 -0.00123
O26 -0.00739 0.00150 0.00025
O27 0.00047 -0.00025 -0.00190
O28 0.00104 0.00027 0.00058
Al1 0.10924 0.07368 -0.03182
Al2 -0.01303 -0.00561 -0.00297
Al3 0.00575 0.00050 0.00193
Al4 -0.00143 -0.00124 0.00322
Al5 -0.01978 0.00543 -0.00676
Al6 0.05530 -0.00538 -0.02440
Al7 -0.00123 -0.00097 -0.00023
Al8 0.00169 0.00254 0.00319
Al9 -0.00290 -0.00836 0.00190
Al10 0.05504 -0.04245 -0.01839
Al11 -0.00001 -0.00033 -0.00027
Al12 0.00251 -0.00103 -0.00015
Al13 0.00687 0.00642 -0.00598
Al14 -0.00127 0.00475 -0.00462
Al15 -0.00055 0.00099 0.00455
Al16 -0.00289 0.00000 0.00086
Sc1 -0.00314 0.00331 0.00894
Y1 0.00114 -0.00273 0.00340
Hg1 -0.00333 -0.00043 -0.00383
Hg2 -0.00089 -0.00218 -0.00288

O15 moved by -0.01500 0.00000 0.00000; energy -58275.984404
O1 -0.00674 -0.00114 -0.00005
O2 -0.00513 -0.01071 0.01901
O3 -0.00094 0.00034 -0.00501
O4 0.00168 -0.00046 0.00307
O5 -0.03250 -0.01421 -0.01052
O6 0.00215 -0.00043 0.00316
O7 -0.00078 -0.00644 0.01261
O8 -0.02310 0.01863 0.00652
O9 -0.03107 -0.01059 0.00926
O10 -0.00351 -0.00105 0.00063
O11 -0.00256 -0.00098 -0.00068
O12 -0.00502 0.00062 0.00057
O13 -0.00186 0.00006 -0.00099
O14 0.00219 0.00065 -0.00128
O15 0.29837 0.02747 -0.11911
O16 -0.00083 0.00622 0.00715
O17 -0.00096 0.00047 0.00210
O18 -0.00047 -0.00009 0.00005
O19 0.00447 -0.00988 -0.00121
O20 0.00017 0.00083 0.00125
O21 0.00011 -0.00136 -0.00191
O22 -0.01729 0.02187 -0.00793
O23 0.00281 0.00215 -0.00160
O24 0.00217 0.00325 0.00682
O25 -0.00009 0.00033 0.00164
O26 0.00663 -0.00144 0.00001
O27 -0.00030 -0.00021 0.00042
O28 -0.00138 0.00026 -0.00184
Al1 -0.10448 -0.06708 0.02830
Al2 0.01348 0.00605 0.00225
Al3 -0.00553 -0.00047 -0.00012
Al4 0.00157 0.00209 -0.00332
Al5 0.02028 -0.00744 0.00650
Al6 -0.06033 0.00599 0.02995
Al7 0.00043 0.00033 0.00059
Al8 -0.00087 -0.00199 -0.00165
Al9 0.00304 0.00861 -0.00397
Al10 -0.05588 0.04117 0.01669
Al11 0.00086 -0.00167 0.00087
Al12 -0.00282 0.00156 0.00147
Al13 -0.00714 -0.00584 0.00424
Al14 0.00122 -0.00492 0.00480
Al15 0.00032 -0.00076 -0.00413
Al16 0.00282 0.00031 0.00233
Sc1 0.00320 -0.00225 -0.00760
Y1 0.00010 0.00240 -0.00305
Hg1 0.00141 -0.00273 0.00170
Hg2 0.00209 0.00249 0.00204

O15 moved by -0.00192 0.01488 0.00000; energy -58275.983883
O1 -0.00024 0.00671 0.00011
O2 0.00892 -0.00333 -0.01456
O3 -0.00063 -0.00310 -0.00182
O4 0.00033 -0.00289 -0.00079
O5 0.00776 -0.00547 0.00106
O6 -0.00012 0.00047 -0.00044
O7 0.00543 0.00006 -0.01247
O8 -0.02405 0.01743 0.00695
O9 0.00746 -0.00446 -0.00060
O10 -0.00032 0.00098 -0.00246
O11 -0.00072 0.00156 -0.00008
O12 -0.00050 -0.00372 0.00146
O13 -0.00003 -0.00058 -0.00091
O14 0.00002 0.00353 -0.00096
O15 0.00144 -0.36829 -0.02560
O16 -0.00870 0.00680 0.01402
O17 0.00006 0.00424 0.00027
O18 0.00011 0.00109 -0.00024
O19 0.00684 0.03566 0.00010
O20 0.00047 0.00215 0.00092
O21 0.00099 0.00200 0.00144
O22 -0.02074 0.01970 -0.00607
O23 -0.00115 0.00408 -0.00154
O24 -0.00356 0.00230 0.01343
O25 -0.00165 0.00084 0.00193
O26 0.00494 0.03301 -0.00076
O27 0.00081 -0.00151 -0.00181
O28 -0.00027 -0.00013 -0.00075
Al1 0.06389 0.10512 -0.02020
Al2 0.00399 -0.00378 -0.00630
Al3 0.00230 0.00045 0.00572
Al4 -0.00107 -0.00186 0.00163
Al5 0.00456 0.01120 0.00392
Al6 -0.01144 0.03781 0.00973
Al7 -0.00046 -0.00253 0.00035
Al8 0.00120 -0.00581 -0.00127
Al9 -0.00830 -0.00460 0.00546
Al10 -0.04765 0.14487 0.03214
Al11 0.00122 -0.00208 0.00028
Al12 -0.00356 0.00205 -0.00255
Al13 0.01075 -0.02402 0.00192
Al14 -0.00333 -0.01620 -0.00292
Al15 0.00136 0.00594 -0.00107
Al16 0.00026 0.00179 0.00190
Sc1 0.00161 0.01067 -0.00056
Y1 0.00092 -0.00817 0.00329
Hg1 0.00012 -0.00005 0.00240
Hg2 0.00069 0.00008 -0.00370

O15 moved by 0.00192 -0.01488 0.00000; energy -58275.983815
O1 -0.00012 -0.00656 0.00046
O2 -0.00938 0.00286 0.01464
O3 0.00050 0.00301 0.00165
O4 -0.00001 0.00255 -0.00045
O5 -0.00847 0.00603 -0.00086
O6 0.00076 -0.00052 -0.00006
O7 -0.00578 -0.00021 0.01202
O8 0.02343 -0.01694 -0.00563
O9 -0.00687 0.00471 0.00296
O10 0.00023 -0.00081 0.00159
O11 -0.00075 -0.00057 -0.00084
O12 0.00134 0.00327 -0.00242
O13 -0.00023 -0.00017 -0.00022
O14 0.00023 -0.00370 0.00172
O15 -0.01364 0.38023 0.03365
O16 0.00907 -0.00682 -0.01403
O17 -0.00006 -0.00392 0.00005
O18 -0.00042 -0.00065 -0.00023
O19 -0.00722 -0.03633 0.00082
O20 -0.00072 -0.00165 -0.00147
O21 -0.00087 -0.00165 -0.00117
O22 0.02136 -0.01956 0.00585
O23 0.00321 -0.00179 0.00203
O24 0.00325 -0.00279 -0.01324
O25 0.00070 -0.00091 -0.00154
O26 -0.00541 -0.03222 0.00099
O27 -0.00065 0.00106 0.00031
O28 -0.00007 0.00064 -0.00052
Al1 -0.05813 -0.10158 0.01699
Al2 -0.00350 0.00437 0.00567
Al3 -0.00208 -0.00047 -0.00393
Al4 0.00122 0.00268 -0.00171
Al5 -0.00411 -0.01338 -0.00408
Al6 0.01102 -0.03862 -0.00910
Al7 -0.00038 0.00188 0.00001
Al8 -0.00038 0.00637 0.00280
Al9 0.00866 0.00468 -0.00764
Al10 0.05373 -0.15996 -0.03882
Al11 -0.00035 0.00010 0.00036
Al12 0.00322 -0.00149 0.00389
Al13 -0.01081 0.02471 -0.00364
Al14 0.00313 0.01601 0.00295
Al15 -0.00156 -0.00569 0.00153
Al16 -0.00033 -0.00150 0.00132
Sc1 -0.00161 -0.00972 0.00196
Y1 0.00027 0.00790 -0.00284
Hg1 -0.00201 -0.00306 -0.00461
Hg2 0.00051 0.00017 0.00283

O15 moved by -0.00176 -0.00204 0.01476; energy -58275.985137
O1 -0.00172 -0.00101 -0.00107
O2 -0.01888 -0.01745 0.02806
O3 0.00456 -0.00094 0.00565
O4 0.00176 -0.00137 0.00886
O5 -0.00169 0.00052 -0.00927
O6 0.00280 -0.00059 0.00720
O7 -0.01178 -0.01499 0.02355
O8 -0.00480 0.00685 -0.00491
O9 -0.01238 -0.00409 -0.00151
O10 -0.00226 -0.00152 0.00181
O11 -0.00285 -0.00049 0.00008
O12 -0.00307 0.00066 0.00045
O13 -0.00239 -0.00065 0.00475
O14 0.00136 -0.00054 0.00140
O15 0.15696 0.03921 -0.18079
O16 -0.00743 0.01186 0.00837
O17 -0.00087 -0.00121 0.00099
O18 -0.00027 -0.00046 0.00256
O19 0.00163 -0.00541 -0.00754
O20 0.00037 0.00124 0.00556
O21 0.00073 0.00081 0.00033
O22 0.00296 -0.00316 -0.00769
O23 0.00313 0.00066 0.00015
O24 -0.00414 0.01014 0.01756
O25 -0.00151 0.00105 0.00592
O26 -0.00005 -0.00451 -0.00753
O27 -0.00120 -0.00012 0.00391
O28 -0.00014 0.00100 0.00320
Al1 -0.05122 -0.04502 0.05167
Al2 0.00341 0.00021 0.00136
Al3 -0.00575 0.00410 -0.01017
Al4 0.00289 0.00490 -0.00836
Al5 0.00098 -0.00232 0.00314
Al6 -0.03581 0.00301 0.05529
Al7 -0.00013 -0.00035 -0.00377
Al8 0.00100 -0.00517 -0.00536
Al9 0.00403 0.00781 0.00351
Al10 -0.01871 0.01730 0.04252
Al11 0.00130 -0.00119 -0.00389
Al12 -0.00455 -0.00150 -0.00792
Al13 -0.00537 0.00148 0.00592
Al14 0.00130 0.00162 0.00404
Al15 0.00289 -0.00054 -0.01050
Al16 0.00031 0.00098 -0.00411
Sc1 0.00432 -0.00450 -0.01926
Y1 -0.00044 0.00449 -0.00726
Hg1 -0.00115 -0.00036 0.00011
Hg2 0.00182 -0.00045 0.00303

O15 moved by 0.00176 0.00204 -0.01476; energy -58275.985147
O1 0.00134 0.00117 0.00158
O2 0.01889 0.01754 -0.02854
O3 -0.00454 0.00080 -0.00574
O4 -0.00142 0.00102 -0.01007
O5 0.00093 0.00007 0.00944
O6 -0.00214 0.00049 -0.00766
O7 0.01110 0.01430 -0.02343
O8 0.00468 -0.00649 0.00598
O9 0.01274 0.00419 0.00381
O10 0.00212 0.00164 -0.00274
O11 0.00140 0.00150 -0.00097
O12 0.00386 -0.00107 -0.00146
O13 0.00214 -0.00013 -0.00589
O14 -0.00108 0.00036 -0.00074
O15 -0.15345 -0.04269 0.17695
O16 0.00780 -0.01206 -0.00821
O17 0.00084 0.00148 -0.00076
O18 -0.00004 0.00088 -0.00302
O19 -0.00174 0.00550 0.00839
O20 -0.00059 -0.00071 -0.00609
O21 -0.00060 -0.00042 -0.00013
O22 -0.00288 0.00362 0.00728
O23 -0.00104 0.00167 0.00045
O24 0.00376 -0.01034 -0.01713
O25 0.00053 -0.00110 -0.00549
O26 -0.00067 0.00459 0.00785
O27 0.00132 -0.00034 -0.00537
O28 -0.00018 -0.00046 -0.00447
Al1 0.05311 0.04672 -0.05241
Al2 -0.00292 0.00032 -0.00185
Al3 0.00585 -0.00401 0.01192
Al4 -0.00266 -0.00398 0.00822
Al5 -0.00042 0.00024 -0.00312
Al6 0.03062 -0.00244 -0.05129
Al7 -0.00070 -0.00029 0.00417
Al8 -0.00017 0.00565 0.00692
Al9 -0.00373 -0.00753 -0.00543
Al10 0.01794 -0.01700 -0.04329
Al11 -0.00043 -0.00080 0.00447
Al12 0.00413 0.00199 0.00922
Al13 0.00516 -0.00082 -0.00776
Al14 -0.00140 -0.00186 -0.00376
Al15 -0.00302 0.00076 0.01087
Al16 -0.00040 -0.00068 0.00733
Sc1 -0.00436 0.00561 0.02066
Y1 0.00167 -0.00486 0.00758
Hg1 -0.00075 -0.00279 -0.00235
Hg2 -0.00063 0.00073 -0.00394

O16 moved by 0.01500 0.00000 0.00000; energy -58275.985995
O1 0.00228 0.00020 0.00051
O2 -0.00360 -0.00290 0.00473
O3 -0.00006 0.00038 -0.00094
O4 -0.00132 0.00251 -0.00572
O5 -0.00119 0.00055 0.00039
O6 -0.00414 -0.00224 0.00336
O7 0.00020 -0.00137 -0.00263
O8 0.00126 0.00168 0.00071
O9 0.00226 -0.00041 0.00203
O10 0.00100 -0.00023 -0.00050
O11 0.00614 -0.00288 -0.00299
O12 0.00105 -0.00001 -0.00096
O13 0.00063 0.00026 -0.00208
O14 -0.00160 -0.00031 0.00009
O15 0.00084 -0.00876 -0.00842
O16 -0.08614 -0.00413 0.07059
O17 0.00084 0.00094 -0.00158
O18 0.00271 0.00077 -0.00079
O19 0.01230 0.00781 -0.01759
O20 0.00010 -0.00011 -0.00361
O21 0.00053 0.00057 -0.00084
O22 -0.00223 -0.00001 0.01140
O23 0.00779 0.01316 0.00235
O24 -0.00087 -0.00047 -0.00249
O25 -0.00187 0.00161 0.00038
O26 -0.00327 -0.00015 0.00110
O27 0.00127 -0.00094 -0.00119
O28 0.00081 0.00000 -0.00208
Al1 0.00542 0.00350 -0.00346
Al2 -0.00101 -0.00041 0.00012
Al3 0.00233 0.00217 0.00300
Al4 -0.00192 0.00123 -0.00151
Al5 -0.00128 -0.00272 -0.00044
Al6 -0.00436 0.00060 0.00367
Al7 -0.00211 -0.00052 0.00229
Al8 0.00279 -0.00091 0.00201
Al9 -0.00713 0.00195 0.00343
Al10 0.04511 -0.00761 -0.03815
Al11 -0.00702 -0.00418 0.00044
Al12 -0.00079 -0.00011 0.00336
Al13 -0.00052 -0.01032 -0.00095
Al14 0.00065 0.00227 -0.00003
Al15 0.00164 0.00014 0.00156
Al16 -0.00178 0.00021 0.00293
Sc1 0.02100 0.01694 -0.01538
Y1 0.01512 -0.00374 -0.00396
Hg1 -0.00223 -0.00432 -0.00209
Hg2 0.00035 0.00034 -0.00005

O16 moved by -0.01500 0.00000 0.00000; energy -58275.985992
O1 -0.00268 -0.00004 0.00004
O2 0.00316 0.00245 -0.00475
O3 -0.00003 -0.00052 0.00079
O4 0.00168 -0.00290 0.00455
O5 0.00064 0.00015 -0.00015
O6 0.00484 0.00216 -0.00371
O7 -0.00056 0.00105 0.00228
O8 -0.00143 -0.00128 0.00049
O9 -0.00187 0.00051 0.00038
O10 -0.00114 0.00038 -0.00039
O11 -0.00755 0.00371 0.00201
O12 -0.00021 -0.00042 0.00002
O13 -0.00097 -0.00099 0.00098
O14 0.00185 0.00015 0.00061
O15 -0.00100 0.00893 0.00929
O16 0.08610 0.00447 -0.07150
O17 -0.00083 -0.00063 0.00189
O18 -0.00304 -0.00034 0.00026
O19 -0.01245 -0.00793 0.01877
O20 -0.00037 0.00061 0.00307
O21 -0.00043 -0.00018 0.00108
O22 0.00230 0.00029 -0.01180
O23 -0.00562 -0.01085 -0.00178
O24 0.00059 0.00005 0.00267
O25 0.00094 -0.00166 0.00002
O26 0.00257 0.00035 -0.00084
O27 -0.00110 0.00048 -0.00033
O28 -0.00116 0.00051 0.00077
Al1 -0.00517 -0.00358 0.00224
Al2 0.00150 0.00091 -0.00077
Al3 -0.00213 -0.00212 -0.00126
Al4 0.00203 -0.00037 0.00143
Al5 0.00184 0.00070 0.00033
Al6 0.00412 -0.00119 -0.00322
Al7 0.00132 -0.00015 -0.00189
Al8 -0.00197 0.00140 -0.00049
Al9 0.00742 -0.00175 -0.00553
Al10 -0.04513 0.00759 0.03769
Al11 0.00785 0.00225 0.00027
Al12 0.00047 0.00065 -0.00204
Al13 0.00024 0.01102 -0.00083
Al14 -0.00072 -0.00253 0.00022
Al15 -0.00188 0.00009 -0.00115
Al16 0.00173 0.00012 0.00030
Sc1 -0.02136 -0.01593 0.01670
Y1 -0.01385 0.00318 0.00422
Hg1 0.00036 0.00117 -0.00012
Hg2 0.00106 0.00000 -0.00082

O16 moved by -0.00192 0.01488 0.00000; energy -58275.985598
O1 -0.00044 0.00018 -0.00147
O2 -0.00244 0.03966 0.00069
O3 0.00151 0.00046 -0.00195
O4 -0.00439 0.01423 -0.00973
O5 0.00126 0.00198 0.00154
O6 -0.00208 -0.00820 -0.00870
O7 -0.00126 -0.00129 -0.00175
O8 -0.00017 0.00299 -0.00111
O9 -0.00073 -0.00144 0.00037
O10 0.00111 -0.00099 -0.00278
O11 -0.01039 0.00099 0.00075
O12 0.00075 0.00083 -0.00044
O13 0.00935 -0.00555 -0.00939
O14 0.00083 -0.00248 -0.00181
O15 -0.00643 0.00715 0.01374
O16 0.00574 -0.13938 0.00680
O17 -0.00093 -0.00126 -0.00173
O18 0.00000 -0.00287 0.00201
O19 0.00694 -0.00394 -0.00835
O20 -0.00250 -0.00128 0.00799
O21 -0.00059 0.00065 0.00044
O22 -0.00091 -0.01034 -0.00481
O23 0.01008 0.01486 0.00000
O24 -0.00125 0.00329 0.00041
O25 0.00143 0.00256 0.00683
O26 -0.00257 0.01080 -0.00618
O27 -0.00155 0.00138 -0.00162
O28 0.00131 0.00362 0.00135
Al1 -0.00071 -0.01428 -0.00869
Al2 0.00025 -0.00140 0.00001
Al3 0.00006 0.00081 0.00700
Al4 0.00336 0.00297 0.00150
Al5 -0.00041 0.00051 0.00057
Al6 0.00567 -0.00164 -0.00242
Al7 -0.00059 0.00664 0.00025
Al8 -0.00071 0.00468 -0.00196
Al9 -0.00138 0.00245 0.00319
Al10 -0.01633 0.04557 0.03428
Al11 -0.00199 -0.00154 -0.00636
Al12 -0.00237 -0.00585 -0.00002
Al13 -0.00626 -0.00806 0.00722
Al14 0.00156 0.00196 0.00622
Al15 0.00421 -0.00503 -0.00006
Al16 -0.00225 -0.00387 0.00317
Sc1 0.00783 0.05951 -0.02246
Y1 0.00624 -0.00890 -0.00226
Hg1 -0.00225 -0.00620 -0.00064
Hg2 0.00437 0.00509 0.00035

O16 moved by 0.00192 -0.01488 0.00000; energy -58275.985599
O1 0.00009 0.00003 0.00200
O2 0.00204 -0.03983 -0.00052
O3 -0.00156 -0.00061 0.00172
O4 0.00469 -0.01455 0.00833
O5 -0.00178 -0.00132 -0.00128
O6 0.00265 0.00800 0.00831
O7 0.00088 0.00093 0.00131
O8 -0.00002 -0.00257 0.00227
O9 0.00115 0.00152 0.00202
O10 -0.00122 0.00113 0.00181
O11 0.00915 0.00009 -0.00160
O12 0.00008 -0.00127 -0.00054
O13 -0.00945 0.00469 0.00811
O14 -0.00057 0.00235 0.00242
O15 0.00614 -0.00714 -0.01283
O16 -0.00773 0.13883 -0.00149
O17 0.00092 0.00159 0.00196
O18 -0.00026 0.00333 -0.00246
O19 -0.00693 0.00411 0.00904
O20 0.00233 0.00187 -0.00872
O21 0.00073 -0.00025 -0.00023
O22 0.00092 0.01067 0.00400
O23 -0.00819 -0.01267 0.00060
O24 0.00094 -0.00371 -0.00031
O25 -0.00249 -0.00260 -0.00651
O26 0.00184 -0.01068 0.00666
O27 0.00169 -0.00187 0.00013
O28 -0.00162 -0.00309 -0.00262
Al1 0.00098 0.01426 0.00724
Al2 0.00021 0.00188 -0.00061
Al3 0.00014 -0.00070 -0.00507
Al4 -0.00319 -0.00209 -0.00161
Al5 0.00099 -0.00243 -0.00059
Al6 -0.00589 0.00110 0.00296
Al7 -0.00030 -0.00730 0.00020
Al8 0.00157 -0.00423 0.00359
Al9 0.00156 -0.00222 -0.00512
Al10 0.01592 -0.04641 -0.03549
Al11 0.00285 -0.00052 0.00692
Al12 0.00195 0.00638 0.00145
Al13 0.00619 0.00860 -0.00908
Al14 -0.00166 -0.00237 -0.00600
Al15 -0.00433 0.00532 0.00058
Al16 0.00213 0.00416 0.00010
Sc1 -0.00644 -0.05471 0.02017
Y1 -0.00428 0.00607 0.00171
Hg1 0.00034 0.00313 -0.00157
Hg2 -0.00316 -0.00490 -0.00133

O16 moved by -0.00176 -0.00204 0.01476; energy -58275.984034
O1 0.00053 -0.00239 0.00320
O2 0.00220 -0.00632 -0.02015
O3 -0.00240 0.00129 0.00865
O4 0.00404 -0.01133 0.01334
O5 0.00188 0.00274 0.00073
O6 0.00592 -0.00138 0.02811
O7 0.00075 -0.00097 0.00999
O8 -0.00206 -0.00163 0.00195
O9 0.00091 0.00208 0.00192
O10 0.00073 -0.00021 0.00804
O11 -0.00356 0.00026 -0.00334
O12 0.00126 -0.00039 0.00374
O13 -0.01106 0.00092 0.00991
O14 -0.00348 -0.00079 0.01137
O15 -0.00635 0.01333 0.00904
O16 0.08330 0.02855 -0.34186
O17 0.00205 0.00099 0.00845
O18 0.00102 0.00100 0.00056
O19 -0.02114 -0.00925 0.02082
O20 -0.00276 0.00301 0.00463
O21 -0.00107 -0.00028 0.00509
O22 0.01865 0.00179 0.03908
O23 -0.00150 -0.00341 -0.00655
O24 0.00064 -0.00062 0.00738
O25 0.00169 0.00249 0.00160
O26 0.00260 -0.00966 0.00104
O27 0.00287 -0.00119 0.00154
O28 -0.00146 -0.00051 -0.00026
Al1 -0.00614 -0.00437 0.01012
Al2 -0.00040 0.00102 -0.00619
Al3 0.00443 0.00215 -0.01590
Al4 -0.00910 0.00068 -0.00864
Al5 -0.00748 -0.01077 -0.01103
Al6 0.00455 -0.00130 -0.00967
Al7 0.00345 -0.00275 -0.00844
Al8 0.00083 -0.00522 -0.01068
Al9 0.00605 -0.00232 -0.01360
Al10 -0.05292 0.01953 0.18545
Al11 -0.00033 -0.00277 0.00506
Al12 0.00461 0.00174 -0.00722
Al13 0.00561 0.01580 0.00233
Al14 -0.00349 0.01085 -0.01334
Al15 -0.00509 0.00090 -0.00653
Al16 0.00250 0.00316 -0.00484
Sc1 -0.01515 -0.03894 0.05153
Y1 -0.00425 0.00454 0.02537
Hg1 -0.00036 -0.00052 0.00146
Hg2 -0.00156 0.00047 0.00674

O16 moved by 0.00176 0.00204 -0.01476; energy -58275.984105
O1 -0.00090 0.00253 -0.00268
O2 -0.00269 0.00606 0.02034
O3 0.00233 -0.00137 -0.00878
O4 -0.00378 0.01114 -0.01469
O5 -0.00240 -0.00202 -0.00051
O6 -0.00543 0.00135 -0.02910
O7 -0.00115 0.00069 -0.01041
O8 0.00188 0.00202 -0.00082
O9 -0.00049 -0.00196 0.00044
O10 -0.00080 0.00034 -0.00890
O11 0.00200 0.00076 0.00248
O12 -0.00042 -0.00003 -0.00468
O13 0.01092 -0.00169 -0.01113
O14 0.00375 0.00057 -0.01067
O15 0.00606 -0.01314 -0.00823
O16 -0.07799 -0.03674 0.32679
O17 -0.00208 -0.00073 -0.00817
O18 -0.00131 -0.00061 -0.00094
O19 0.02070 0.00916 -0.01972
O20 0.00253 -0.00257 -0.00512
O21 0.00119 0.00066 -0.00482
O22 -0.01816 -0.00144 -0.03880
O23 0.00363 0.00581 0.00706
O24 -0.00095 0.00023 -0.00722
O25 -0.00265 -0.00254 -0.00111
O26 -0.00329 0.00976 -0.00077
O27 -0.00274 0.00075 -0.00299
O28 0.00116 0.00108 -0.00095
Al1 0.00637 0.00426 -0.01133
Al2 0.00087 -0.00050 0.00557
Al3 -0.00427 -0.00214 0.01774
Al4 0.00937 0.00021 0.00849
Al5 0.00793 0.00864 0.01090
Al6 -0.00474 0.00068 0.01017
Al7 -0.00433 0.00217 0.00880
Al8 0.00000 0.00585 0.01222
Al9 -0.00576 0.00252 0.01156
Al10 0.04638 -0.01578 -0.16934
Al11 0.00118 0.00074 -0.00459
Al12 -0.00500 -0.00126 0.00852
Al13 -0.00574 -0.01502 -0.00397
Al14 0.00335 -0.01096 0.01350
Al15 0.00496 -0.00072 0.00693
Al16 -0.00264 -0.00293 0.00803
Sc1 0.01632 0.04416 -0.05273
Y1 0.00557 -0.00521 -0.02510
Hg1 -0.00157 -0.00263 -0.00364
Hg2 0.00280 -0.00018 -0.00760

O17 moved by 0.01500 0.00000 0.00000; energy -58275.984512
O1 0.02784 -0.00357 0.03897
O2 -0.00001 0.00164 0.00243
O3 0.00610 -0.00113 -0.00111
O4 0.00177 0.00020 0.00087
O5 0.00051 0.00361 0.00180
O6 0.01013 0.02031 0.03087
O7 -0.00615 0.01038 -0.00271
O8 -0.00486 -0.00388 -0.00544
O9 -0.00296 -0.00308 0.00235
O10 0.03088 -0.02917 -0.00727
O11 0.00079 0.00137 0.00049
O12 -0.00462 0.00132 -0.00146
O13 0.00624 0.00072 -0.00165
O14 0.03787 0.00799 0.00139
O15 0.00083 0.00025 -0.00030
O16 0.00097 -0.00083 0.00218
O17 -0.28456 0.02872 -0.10519
O18 0.00435 0.00062 -0.01682
O19 -0.00146 0.00286 -0.00708
O20 0.00626 -0.00130 0.00117
O21 0.02822 0.00804 -0.00245
O22 0.00497 -0.00050 -0.00008
O23 -0.00006 0.00061 0.00096
O24 0.01066 -0.01292 0.00094
O25 -0.00352 -0.00495 0.00723
O26 0.00448 0.00042 0.00064
O27 -0.00397 -0.00212 -0.00273
O28 -0.00005 0.00149 -0.00164
Al1 -0.00334 -0.00194 -0.00291
Al2 0.03106 -0.00591 0.00228
Al3 -0.00634 -0.01080 0.00042
Al4 0.03545 0.00243 0.00447
Al5 -0.00192 0.00247 -0.00348
Al6 0.00524 0.00242 0.00517
Al7 -0.01859 0.00173 0.00259
Al8 0.08169 -0.01789 0.03878
Al9 0.03572 -0.00080 0.00815
Al10 -0.00311 -0.00132 -0.00123
Al11 0.00526 -0.00538 0.00151
Al12 -0.01040 -0.00385 0.00388
Al13 0.00084 0.00179 0.00310
Al14 -0.02159 0.00402 0.00577
Al15 0.00606 0.00391 -0.00140
Al16 -0.00215 0.00500 0.00808
Sc1 -0.00271 -0.00347 -0.00557
Y1 -0.00240 0.00017 -0.00360
Hg1 0.00000 -0.00138 -0.00083
Hg2 0.00054 0.00170 -0.00151

O17 moved by -0.01500 0.00000 0.00000; energy -58275.984539
O1 -0.02831 0.00379 -0.03919
O2 -0.00044 -0.00199 -0.00241
O3 -0.00620 0.00102 0.00097
O4 -0.00146 -0.00058 -0.00208
O5 -0.00102 -0.00290 -0.00157
O6 -0.00960 -0.02020 -0.03103
O7 0.00559 -0.01099 0.00233
O8 0.00458 0.00434 0.00667
O9 0.00342 0.00317 0.00007
O10 -0.03135 0.02999 0.00649
O11 -0.00224 -0.00038 -0.00140
O12 0.00548 -0.00169 0.00050
O13 -0.00652 -0.00148 0.00057
O14 -0.03674 -0.00785 -0.00063
O15 -0.00111 -0.00013 0.00115
O16 -0.00070 0.00082 -0.00199
O17 0.27918 -0.02482 0.10102
O18 -0.00462 -0.00017 0.01650
O19 0.00122 -0.00288 0.00804
O20 -0.00650 0.00180 -0.00163
O21 -0.02867 -0.00795 0.00268
O22 -0.00475 0.00080 -0.00027
O23 0.00215 0.00171 -0.00039
O24 -0.01085 0.01217 -0.00077
O25 0.00250 0.00490 -0.00679
O26 -0.00520 -0.00025 -0.00039
O27 0.00414 0.00164 0.00123
O28 -0.00026 -0.00097 0.00039
Al1 0.00359 0.00185 0.00166
Al2 -0.03151 0.00478 -0.00403
Al3 0.00665 0.01072 0.00133
Al4 -0.03523 -0.00126 -0.00411
Al5 0.00236 -0.00456 0.00337
Al6 -0.00542 -0.00292 -0.00470
Al7 0.01767 -0.00241 -0.00235
Al8 -0.07418 0.01555 -0.03191
Al9 -0.03536 0.00116 -0.01043
Al10 0.00273 0.00116 -0.00011
Al11 -0.00441 0.00337 -0.00091
Al12 0.01002 0.00444 -0.00264
Al13 -0.00098 -0.00113 -0.00485
Al14 0.02136 -0.00423 -0.00545
Al15 -0.00621 -0.00359 0.00182
Al16 0.00202 -0.00471 -0.00488
Sc1 0.00274 0.00452 0.00693
Y1 0.00365 -0.00049 0.00394
Hg1 -0.00191 -0.00177 -0.00138
Hg2 0.00066 -0.00142 0.00062

O17 moved by -0.00192 0.01488 0.00000; energy -58275.984853
O1 -0.00665 -0.01132 -0.00899
O2 -0.00071 0.00243 0.00163
O3 -0.00063 0.00662 0.00010
O4 0.00010 0.00633 -0.00011
O5 0.00231 0.00189 0.00234
O6 0.01678 0.00585 0.02686
O7 0.01012 0.04938 -0.00328
O8 -0.00569 0.01369 0.02518
O9 -0.00245 0.00647 -0.00184
O10 -0.03415 0.02497 0.00497
O11 -0.00138 0.00011 -0.00066
O12 0.00438 0.02567 -0.00135
O13 -0.00126 0.00049 0.00285
O14 0.00263 -0.00793 -0.00048
O15 -0.00054 0.00408 -0.00035
O16 0.00081 -0.00122 0.00060
O17 0.06367 -0.23288 0.02170
O18 -0.00055 -0.00697 0.00351
O19 0.00314 -0.00230 -0.00712
O20 -0.00180 -0.00270 -0.00217
O21 0.00925 -0.00383 0.00086
O22 -0.00063 0.00076 -0.00188
O23 0.00158 0.00035 -0.00085
O24 -0.01590 0.02155 -0.00148
O25 -0.00572 0.00953 -0.01927
O26 -0.00227 -0.00186 0.00066
O27 -0.00123 0.00675 0.00206
O28 0.00144 0.00202 -0.00127
Al1 0.00021 -0.00054 -0.00251
Al2 -0.01295 0.02210 -0.00817
Al3 -0.01057 -0.00293 -0.00317
Al4 -0.00134 0.02512 -0.00652
Al5 -0.00123 -0.01183 0.00130
Al6 0.00628 -0.02102 0.00307
Al7 0.00323 0.01034 -0.00253
Al8 -0.02112 0.04260 -0.01135
Al9 -0.00600 0.04354 -0.01162
Al10 -0.00154 -0.00224 0.00100
Al11 -0.00526 0.00175 0.00330
Al12 0.00300 -0.00401 0.00480
Al13 0.00298 0.01011 -0.00540
Al14 0.00346 0.00681 0.00116
Al15 0.00495 -0.01885 -0.00008
Al16 -0.00118 -0.01223 -0.00026
Sc1 -0.00133 -0.00422 -0.00493
Y1 0.00440 0.00067 0.00301
Hg1 -0.00157 -0.00297 -0.00416
Hg2 0.00086 -0.00016 0.00084

O17 moved by 0.00192 -0.01488 0.00000; energy -58275.984870
O1 0.00665 0.01131 0.00977
O2 0.00028 -0.00279 -0.00162
O3 0.00053 -0.00674 -0.00022
O4 0.00024 -0.00671 -0.00103
O5 -0.00287 -0.00115 -0.00212
O6 -0.01615 -0.00634 -0.02733
O7 -0.01005 -0.04844 0.00280
O8 0.00557 -0.01337 -0.02442
O9 0.00284 -0.00639 0.00415
O10 0.03313 -0.02452 -0.00571
O11 -0.00008 0.00089 -0.00025
O12 -0.00368 -0.02656 0.00040
O13 0.00093 -0.00130 -0.00394
O14 -0.00264 0.00762 0.00118
O15 0.00031 -0.00395 0.00113
O16 -0.00053 0.00122 -0.00042
O17 -0.06144 0.22911 -0.01945
O18 0.00041 0.00736 -0.00417
O19 -0.00332 0.00217 0.00810
O20 0.00156 0.00326 0.00162
O21 -0.00903 0.00434 -0.00064
O22 0.00083 -0.00055 0.00154
O23 0.00052 0.00199 0.00141
O24 0.01600 -0.02213 0.00170
O25 0.00482 -0.00959 0.01997
O26 0.00159 0.00206 -0.00037
O27 0.00139 -0.00723 -0.00347
O28 -0.00178 -0.00146 0.00003
Al1 0.00002 0.00039 0.00127
Al2 0.01191 -0.02347 0.00614
Al3 0.01067 0.00316 0.00482
Al4 0.00054 -0.02199 0.00867
Al5 0.00181 0.00977 -0.00133
Al6 -0.00647 0.02037 -0.00244
Al7 -0.00403 -0.01091 0.00288
Al8 0.02315 -0.04207 0.01367
Al9 0.00508 -0.03985 0.00596
Al10 0.00112 0.00211 -0.00232
Al11 0.00614 -0.00382 -0.00269
Al12 -0.00341 0.00444 -0.00353
Al13 -0.00317 -0.00952 0.00360
Al14 -0.00360 -0.00696 -0.00096
Al15 -0.00515 0.01906 0.00031
Al16 0.00116 0.01254 0.00335
Sc1 0.00137 0.00533 0.00633
Y1 -0.00320 -0.00103 -0.00266
Hg1 -0.00032 -0.00018 0.00198
Hg2 0.00033 0.00048 -0.00170

O17 moved by -0.00176 -0.00204 0.01476; energy -58275.984765
O1 0.04588 -0.00279 0.02959
O2 -0.00086 0.00205 0.00543
O3 0.00001 -0.00022 -0.00338
O4 0.00139 0.00115 -0.00337
O5 0.00124 0.00337 -0.00059
O6 0.02920 0.03204 0.03172
O7 -0.00255 -0.00963 -0.01137
O8 -0.00593 0.02108 0.01805
O9 0.00207 -0.00339 0.00032
O10 -0.00157 0.00214 -0.01363
O11 -0.00152 0.00005 0.00491
O12 -0.00005 -0.00310 -0.00792
O13 0.00267 0.00125 -0.00190
O14 -0.00327 -0.00120 -0.00886
O15 -0.00211 -0.00063 0.00127
O16 -0.00175 -0.00176 0.00755
O17 -0.07174 0.03302 -0.25796
O18 -0.02043 0.00176 0.02221
O19 -0.01090 -0.01095 0.02102
O20 0.00248 -0.00100 -0.00177
O21 -0.00299 0.00114 -0.00976
O22 0.00105 -0.00316 -0.00100
O23 0.00039 0.00053 0.00895
O24 0.00074 -0.00285 -0.00741
O25 0.00749 -0.01801 0.01968
O26 0.00052 0.00234 0.00261
O27 -0.00205 0.00176 -0.00261
O28 -0.00169 -0.00167 -0.00060
Al1 0.00026 -0.00235 -0.00512
Al2 -0.00228 -0.01034 0.03413
Al3 -0.00285 -0.00425 0.01371
Al4 0.00455 -0.01408 0.03012
Al5 -0.00012 -0.00018 0.00664
Al6 0.00230 -0.00273 0.00819
Al7 0.00626 -0.00252 0.00972
Al8 0.02683 -0.01245 0.05464
Al9 0.00115 -0.00539 0.04242
Al10 0.00625 0.00529 -0.00635
Al11 0.00536 0.00680 -0.01174
Al12 -0.00109 0.00112 0.00496
Al13 0.00603 -0.00377 -0.01488
Al14 -0.00987 0.00035 0.01171
Al15 -0.00239 0.00771 0.00996
Al16 0.00094 0.00016 0.00511
Sc1 -0.00329 -0.00514 -0.01214
Y1 -0.00376 0.00034 -0.00937
Hg1 -0.00094 -0.00187 -0.00596
Hg2 0.00093 0.00000 -0.00694

O17 moved by 0.00176 0.00204 -0.01476; energy -58275.984754
O1 -0.04718 0.00298 -0.02959
O2 0.00041 -0.00239 -0.00541
O3 -0.00007 0.00010 0.00323
O4 -0.00106 -0.00146 0.00207
O5 -0.00176 -0.00266 0.00088
O6 -0.02801 -0.03154 -0.03178
O7 0.00214 0.00914 0.01106
O8 0.00581 -0.02111 -0.01708
O9 -0.00168 0.00353 0.00215
O10 0.00167 -0.00222 0.01270
O11 0.00004 0.00092 -0.00582
O12 0.00092 0.00282 0.00697
O13 -0.00291 -0.00201 0.00069
O14 0.00339 0.00095 0.00957
O15 0.00186 0.00079 -0.00039
O16 0.00207 0.00178 -0.00740
O17 0.07225 -0.03767 0.25910
O18 0.01966 -0.00125 -0.02219
O19 0.01098 0.01124 -0.02062
O20 -0.00272 0.00151 0.00115
O21 0.00326 -0.00070 0.01000
O22 -0.00083 0.00345 0.00073
O23 0.00170 0.00178 -0.00841
O24 -0.00118 0.00258 0.00752
O25 -0.00827 0.01755 -0.01890
O26 -0.00123 -0.00219 -0.00230
O27 0.00219 -0.00221 0.00107
O28 0.00134 0.00218 -0.00072
Al1 -0.00003 0.00226 0.00383
Al2 0.00227 0.01037 -0.03525
Al3 0.00303 0.00430 -0.01182
Al4 -0.00502 0.01691 -0.02822
Al5 0.00060 -0.00190 -0.00692
Al6 -0.00253 0.00212 -0.00792
Al7 -0.00707 0.00186 -0.00915
Al8 -0.02370 0.01245 -0.05228
Al9 -0.00220 0.00943 -0.04781
Al10 -0.00676 -0.00555 0.00499
Al11 -0.00448 -0.00873 0.01236
Al12 0.00077 -0.00063 -0.00351
Al13 -0.00627 0.00456 0.01319
Al14 0.00977 -0.00053 -0.01173
Al15 0.00220 -0.00748 -0.00937
Al16 -0.00104 0.00016 -0.00177
Sc1 0.00330 0.00615 0.01353
Y1 0.00495 -0.00067 0.00977
Hg1 -0.00095 -0.00127 0.00378
Hg2 0.00029 0.00028 0.00604

O18 moved by 0.01500 0.00000 0.00000; energy -58275.984526
O1 -0.00354 -0.00022 -0.00036
O2 0.00060 0.00114 0.00085
O3 0.00097 -0.00066 0.00119
O4 0.00602 -0.00025 -0.00114
O5 -0.00090 0.00125 0.00109
O6 0.02879 0.01382 -0.00724
O7 -0.00031 0.00230 -0.00273
O8 -0.00024 -0.00119 -0.00056
O9 -0.00141 -0.00103 0.00055
O10 -0.00532 -0.00916 0.00970
O11 0.00342 0.00873 -0.01547
O12 -0.00219 -0.00150 -0.00278
O13 0.02301 -0.01807 0.00144
O14 0.00653 -0.00156 0.00101
O15 0.00019 0.00038 0.00038
O16 0.00303 0.00050 0.00171
O17 0.00445 0.00024 -0.01976
O18 -0.28061 -0.03560 -0.00042
O19 0.00010 0.00066 -0.00043
O20 0.02790 0.01062 0.00275
O21 0.00159 0.00500 0.01340
O22 0.00105 0.00016 0.00107
O23 -0.00007 -0.00304 0.00435
O24 0.00426 0.00080 -0.00048
O25 0.02664 -0.02398 -0.00384
O26 0.00097 0.00008 0.00114
O27 -0.00471 0.00657 -0.00379
O28 -0.00510 0.00631 -0.00123
Al1 -0.00113 -0.00073 -0.00158
Al2 0.00847 0.00264 0.00139
Al3 -0.01002 -0.00369 0.00243
Al4 0.08031 0.05690 -0.04071
Al5 0.00049 0.00078 -0.00130
Al6 0.00039 -0.00015 0.00146
Al7 0.08591 -0.00580 0.04177
Al8 -0.01833 0.00445 0.00482
Al9 0.00537 -0.00422 0.00231
Al10 -0.00111 -0.00059 -0.00244
Al11 0.03378 -0.01057 0.01077
Al12 -0.00371 -0.00792 -0.00128
Al13 -0.00074 0.00051 -0.00154
Al14 -0.00170 0.00203 -0.00362
Al15 -0.00254 0.00404 0.00652
Al16 0.00783 0.00476 0.00129
Sc1 -0.01049 -0.00444 -0.00015
Y1 -0.01167 -0.00203 0.00070
Hg1 0.00133 -0.00087 -0.00125
Hg2 0.00237 0.00259 0.00002

O18 moved by -0.01500 0.00000 0.00000; energy -58275.984497
O1 0.00316 0.00039 0.00089
O2 -0.00103 -0.00147 -0.00081
O3 -0.00101 0.00056 -0.00134
O4 -0.00569 -0.00007 -0.00008
O5 0.00038 -0.00054 -0.00085
O6 -0.02763 -0.01359 0.00661
O7 -0.00010 -0.00261 0.00233
O8 0.00005 0.00159 0.00172
O9 0.00181 0.00113 0.00185
O10 0.00532 0.00923 -0.01054
O11 -0.00468 -0.00778 0.01461
O12 0.00301 0.00107 0.00185
O13 -0.02356 0.01775 -0.00263
O14 -0.00626 0.00137 -0.00038
O15 -0.00045 -0.00024 0.00046
O16 -0.00272 -0.00051 -0.00149
O17 -0.00452 0.00005 0.01989
O18 0.28699 0.03027 0.01027
O19 -0.00024 -0.00067 0.00132
O20 -0.02871 -0.01041 -0.00339
O21 -0.00137 -0.00465 -0.01318
O22 -0.00083 0.00012 -0.00139
O23 0.00212 0.00534 -0.00382
O24 -0.00458 -0.00123 0.00060
O25 -0.02735 0.02348 0.00423
O26 -0.00168 0.00009 -0.00086
O27 0.00478 -0.00713 0.00233
O28 0.00486 -0.00563 -0.00001
Al1 0.00136 0.00061 0.00032
Al2 -0.00799 -0.00215 -0.00205
Al3 0.01020 0.00367 -0.00056
Al4 -0.07861 -0.05214 0.03747
Al5 -0.00001 -0.00283 0.00114
Al6 -0.00057 -0.00044 -0.00098
Al7 -0.09462 0.00663 -0.04791
Al8 0.01920 -0.00388 -0.00316
Al9 -0.00507 0.00443 -0.00437
Al10 0.00067 0.00041 0.00109
Al11 -0.03344 0.00902 -0.01031
Al12 0.00325 0.00850 0.00264
Al13 0.00056 0.00018 -0.00020
Al14 0.00155 -0.00222 0.00380
Al15 0.00243 -0.00380 -0.00610
Al16 -0.00797 -0.00453 0.00193
Sc1 0.01048 0.00540 0.00133
Y1 0.01284 0.00174 -0.00046
Hg1 -0.00322 -0.00228 -0.00094
Hg2 -0.00117 -0.00226 -0.00086

O18 moved by -0.00192 0.01488 0.00000; energy -58275.984203
O1 -0.00024 -0.00291 -0.00171
O2 -0.00034 0.00401 0.00093
O3 -0.00144 0.00536 0.00142
O4 0.00029 0.00709 0.00041
O5 -0.00091 0.00175 0.00017
O6 0.00569 -0.00369 -0.00142
O7 0.00215 0.00142 -0.00221
O8 0.00066 0.00095 -0.00041
O9 0.00206 0.00202 -0.00191
O10 -0.00688 0.01954 -0.03544
O11 0.01353 0.00413 -0.01955
O12 0.00014 0.00532 -0.00068
O13 -0.02360 0.01571 -0.00042
O14 -0.00111 -0.00394 -0.00099
O15 0.00013 0.00094 -0.00009
O16 0.00033 -0.00309 0.00034
O17 -0.00026 -0.00695 0.00338
O18 0.00038 -0.32630 0.16028
O19 -0.00014 -0.00123 -0.00079
O20 0.00608 -0.00331 0.00281
O21 0.00432 -0.00225 0.01093
O22 -0.00216 0.00008 -0.00278
O23 -0.00055 0.00539 -0.00569
O24 -0.00054 0.00210 0.00304
O25 -0.02541 0.01961 0.00421
O26 -0.00043 -0.00029 -0.00082
O27 0.00727 0.03328 -0.00596
O28 0.00464 0.03194 0.00240
Al1 0.00027 -0.00158 -0.00032
Al2 0.00219 -0.00010 -0.00299
Al3 0.00232 -0.00240 0.00457
Al4 0.04220 0.08762 -0.05283
Al5 0.00309 -0.00901 0.00539
Al6 -0.00113 -0.00343 0.00036
Al7 -0.01536 0.03833 -0.01762
Al8 0.00268 0.00955 -0.00560
Al9 -0.00530 0.00382 0.00463
Al10 0.00074 0.00024 0.00064
Al11 -0.01751 0.10504 -0.04101
Al12 -0.00637 -0.00522 -0.00552
Al13 0.00000 0.00091 0.00257
Al14 0.00169 0.00703 0.00308
Al15 -0.00351 -0.01512 -0.00117
Al16 0.00989 -0.02125 -0.00104
Sc1 0.00146 -0.00217 -0.00749
Y1 0.00010 -0.00101 0.00381
Hg1 -0.00119 -0.00504 -0.00120
Hg2 0.00009 0.00715 0.00228

O18 moved by 0.00192 -0.01488 0.00000; energy -58275.984151
O1 -0.00012 0.00306 0.00228
O2 -0.00009 -0.00436 -0.00090
O3 0.00136 -0.00550 -0.00160
O4 0.00005 -0.00745 -0.00165
O5 0.00037 -0.00102 0.00008
O6 -0.00518 0.00349 0.00094
O7 -0.00253 -0.00178 0.00181
O8 -0.00084 -0.00052 0.00162
O9 -0.00164 -0.00193 0.00430
O10 0.00672 -0.01936 0.03407
O11 -0.01510 -0.00307 0.01880
O12 0.00069 -0.00573 -0.00032
O13 0.02292 -0.01640 -0.00075
O14 0.00137 0.00373 0.00171
O15 -0.00038 -0.00080 0.00093
O16 -0.00004 0.00310 -0.00016
O17 0.00010 0.00730 -0.00286
O18 -0.00687 0.33496 -0.16403
O19 -0.00001 0.00121 0.00171
O20 -0.00621 0.00396 -0.00336
O21 -0.00415 0.00278 -0.01057
O22 0.00237 0.00018 0.00246
O23 0.00267 -0.00311 0.00633
O24 0.00028 -0.00248 -0.00289
O25 0.02503 -0.01986 -0.00384
O26 -0.00026 0.00047 0.00113
O27 -0.00688 -0.03312 0.00435
O28 -0.00517 -0.03208 -0.00369
Al1 -0.00003 0.00147 -0.00096
Al2 -0.00169 0.00050 0.00230
Al3 -0.00212 0.00251 -0.00279
Al4 -0.03818 -0.08414 0.04925
Al5 -0.00259 0.00695 -0.00552
Al6 0.00091 0.00284 0.00010
Al7 0.01452 -0.03936 0.01798
Al8 -0.00184 -0.00912 0.00720
Al9 0.00555 -0.00353 -0.00674
Al10 -0.00117 -0.00042 -0.00199
Al11 0.02068 -0.11752 0.04840
Al12 0.00608 0.00562 0.00695
Al13 -0.00019 -0.00025 -0.00439
Al14 -0.00182 -0.00717 -0.00297
Al15 0.00327 0.01536 0.00168
Al16 -0.00991 0.02161 0.00438
Sc1 -0.00144 0.00329 0.00884
Y1 0.00105 0.00064 -0.00346
Hg1 -0.00070 0.00192 -0.00105
Hg2 0.00112 -0.00688 -0.00314

O18 moved by -0.00176 -0.00204 0.01476; energy -58275.984384
O1 0.00019 0.00029 0.00877
O2 -0.00192 -0.00362 -0.00025
O3 0.00292 -0.00259 -0.00234
O4 -0.00034 -0.00189 -0.00392
O5 -0.00031 0.00166 0.00507
O6 -0.00466 -0.00206 -0.00694
O7 -0.00238 -0.00371 0.00121
O8 -0.00123 0.00161 0.00687
O9 -0.00091 -0.00136 0.00971
O10 0.00996 -0.03302 0.03468
O11 -0.02779 -0.01912 0.02602
O12 -0.00079 -0.00187 -0.00009
O13 0.00517 -0.00301 -0.00978
O14 0.00259 -0.00054 -0.00037
O15 -0.00047 -0.00013 0.00325
O16 -0.00079 0.00252 0.00080
O17 -0.01675 0.00278 0.02264
O18 0.03084 0.20906 -0.27222
O19 -0.00114 -0.00040 0.00603
O20 -0.00190 0.00139 -0.00931
O21 0.01101 0.01086 0.01583
O22 0.00207 -0.00068 0.00612
O23 0.00575 -0.00154 0.00528
O24 0.00051 0.00022 -0.00221
O25 0.00234 -0.00279 -0.01063
O26 0.00105 0.00041 0.00502
O27 -0.00206 -0.00920 -0.00679
O28 -0.00167 -0.00655 -0.00962
Al1 0.00012 0.00022 -0.00620
Al2 0.00167 -0.00693 -0.01157
Al3 -0.00004 0.00255 0.00368
Al4 -0.05014 -0.07073 0.08779
Al5 -0.00276 0.00669 -0.01147
Al6 0.00053 0.00102 -0.00452
Al7 0.02565 -0.01655 0.05961
Al8 0.00684 -0.00575 0.01021
Al9 0.00410 0.00472 -0.01566
Al10 -0.00044 -0.00007 -0.00625
Al11 0.01070 -0.06248 0.05812
Al12 -0.00184 -0.00267 0.01031
Al13 -0.00111 -0.00068 -0.01006
Al14 -0.00490 0.00025 -0.01194
Al15 0.00162 0.00443 0.00426
Al16 -0.00537 0.01157 0.01193
Sc1 0.00081 0.00111 0.01148
Y1 0.00848 0.00211 0.00547
Hg1 -0.00308 -0.00012 -0.00197
Hg2 -0.00021 -0.00544 -0.00603

O18 moved by 0.00176 0.00204 -0.01476; energy -58275.984372
O1 -0.00058 -0.00015 -0.00822
O2 0.00146 0.00323 0.00021
O3 -0.00304 0.00249 0.00229
O4 0.00068 0.00154 0.00271
O5 -0.00022 -0.00095 -0.00481
O6 0.00521 0.00192 0.00655
O7 0.00203 0.00342 -0.00153
O8 0.00105 -0.00123 -0.00569
O9 0.00136 0.00150 -0.00732
O10 -0.01035 0.03399 -0.03633
O11 0.02568 0.01945 -0.02636
O12 0.00165 0.00146 -0.00079
O13 -0.00523 0.00205 0.00871
O14 -0.00234 0.00035 0.00116
O15 0.00022 0.00027 -0.00240
O16 0.00107 -0.00249 -0.00067
O17 0.01719 -0.00255 -0.02281
O18 -0.03420 -0.21049 0.27514
O19 0.00101 0.00041 -0.00514
O20 0.00187 -0.00079 0.00880
O21 -0.01109 -0.01068 -0.01568
O22 -0.00190 0.00095 -0.00644
O23 -0.00361 0.00381 -0.00472
O24 -0.00080 -0.00062 0.00245
O25 -0.00349 0.00290 0.01100
O26 -0.00176 -0.00025 -0.00473
O27 0.00219 0.00862 0.00542
O28 0.00137 0.00728 0.00831
Al1 0.00013 -0.00031 0.00495
Al2 -0.00116 0.00748 0.01090
Al3 0.00020 -0.00249 -0.00204
Al4 0.05535 0.07768 -0.09122
Al5 0.00328 -0.00885 0.01133
Al6 -0.00075 -0.00162 0.00493
Al7 -0.02918 0.01634 -0.06038
Al8 -0.00606 0.00631 -0.00886
Al9 -0.00387 -0.00455 0.01363
Al10 0.00001 -0.00013 0.00492
Al11 -0.00859 0.05588 -0.05598
Al12 0.00146 0.00313 -0.00913
Al13 0.00089 0.00136 0.00829
Al14 0.00483 -0.00040 0.01207
Al15 -0.00179 -0.00425 -0.00397
Al16 0.00533 -0.01132 -0.00891
Sc1 -0.00083 -0.00005 -0.00991
Y1 -0.00718 -0.00245 -0.00490
Hg1 0.00114 -0.00298 -0.00018
Hg2 0.00135 0.00578 0.00535

O19 moved by 0.01500 0.00000 0.00000; energy -58275.984247
O1 0.03669 0.01080 -0.01034
O2 0.00153 -0.00054 -0.00250
O3 0.00080 0.00140 0.00168
O4 -0.00073 0.00040 -0.00279
O5 0.00553 0.00170 0.00220
O6 -0.00188 -0.00075 -0.00323
O7 -0.00496 -0.00366 -0.00482
O8 -0.00614 0.00750 0.00091
O9 0.02346 -0.02071 -0.00651
O10 0.00389 -0.00115 -0.00279
O11 0.00248 0.00175 0.00163
O12 0.00118 -0.00097 -0.00350
O13 0.00211 -0.00022 -0.00039
O14 0.00204 -0.00117 0.00701
O15 -0.00467 0.00652 0.00249
O16 0.01253 0.00864 -0.01861
O17 -0.00130 0.00325 -0.01073
O18 0.00003 0.00016 -0.00130
O19 -0.31902 -0.05064 0.14273
O20 0.00105 -0.00060 -0.00072
O21 0.00409 0.00233 -0.00319
O22 0.03006 0.01179 0.00831
O23 -0.00685 -0.00056 -0.00032
O24 -0.00199 -0.00062 0.00010
O25 -0.00161 0.00002 -0.00123
O26 0.02414 -0.02706 -0.00046
O27 -0.00047 -0.00012 -0.00161
O28 0.00033 0.00079 -0.00045
Al1 -0.00635 0.00389 0.00021
Al2 -0.00161 -0.00887 0.00302
Al3 0.00300 -0.00200 -0.00058
Al4 0.00048 0.00241 0.00412
Al5 -0.01300 -0.00663 -0.00293
Al6 0.00997 0.00326 0.00012
Al7 -0.00436 0.00031 0.00011
Al8 0.00594 0.00123 0.00214
Al9 0.07266 -0.00358 -0.04277
Al10 0.12512 0.08597 -0.04242
Al11 0.00189 -0.00140 0.00036
Al12 -0.00127 -0.00075 0.00096
Al13 0.03797 -0.02804 -0.01550
Al14 -0.02276 0.00654 -0.00818
Al15 0.00149 0.00084 0.00222
Al16 -0.00211 -0.00013 0.00246
Sc1 -0.00282 -0.00372 0.00674
Y1 -0.00313 0.00252 0.00613
Hg1 0.00030 -0.00122 -0.00223
Hg2 -0.00371 0.00108 -0.00551

O19 moved by -0.01500 0.00000 0.00000; energy -58275.984250
O1 -0.03770 -0.01098 0.01115
O2 -0.00198 0.00018 0.00250
O3 -0.00090 -0.00150 -0.00178
O4 0.00104 -0.00074 0.00156
O5 -0.00604 -0.00099 -0.00196
O6 0.00251 0.00067 0.00274
O7 0.00463 0.00323 0.00430
O8 0.00603 -0.00700 0.00024
O9 -0.02326 0.02130 0.00909
O10 -0.00397 0.00129 0.00197
O11 -0.00394 -0.00079 -0.00257
O12 -0.00031 0.00056 0.00259
O13 -0.00239 -0.00054 -0.00074
O14 -0.00182 0.00098 -0.00625
O15 0.00431 -0.00649 -0.00166
O16 -0.01222 -0.00853 0.01860
O17 0.00139 -0.00293 0.01098
O18 -0.00031 0.00026 0.00085
O19 0.31861 0.04019 -0.14529
O20 -0.00131 0.00111 0.00019
O21 -0.00399 -0.00197 0.00350
O22 -0.02930 -0.01120 -0.00852
O23 0.00895 0.00306 0.00105
O24 0.00167 0.00020 0.00006
O25 0.00064 -0.00008 0.00167
O26 -0.02455 0.02667 0.00072
O27 0.00065 -0.00033 0.00012
O28 -0.00064 -0.00027 -0.00080
Al1 0.00665 -0.00396 -0.00145
Al2 0.00198 0.00941 -0.00370
Al3 -0.00275 0.00204 0.00236
Al4 -0.00035 -0.00154 -0.00422
Al5 0.01347 0.00448 0.00272
Al6 -0.01022 -0.00388 0.00034
Al7 0.00355 -0.00095 0.00024
Al8 -0.00508 -0.00071 -0.00058
Al9 -0.07748 0.00495 0.04671
Al10 -0.11923 -0.07833 0.03776
Al11 -0.00109 -0.00057 0.00019
Al12 0.00094 0.00128 0.00034
Al13 -0.03905 0.03008 0.01418
Al14 0.02263 -0.00665 0.00822
Al15 -0.00169 -0.00059 -0.00179
Al16 0.00202 0.00041 0.00073
Sc1 0.00284 0.00475 -0.00537
Y1 0.00440 -0.00283 -0.00571
Hg1 -0.00224 -0.00196 0.00004
Hg2 0.00489 -0.00080 0.00469

O19 moved by -0.00192 0.01488 0.00000; energy -58275.983376
O1 0.01099 -0.00409 -0.00386
O2 -0.00041 0.00448 0.00058
O3 0.00107 0.00087 0.00133
O4 0.00078 0.00156 0.00091
O5 0.00109 0.00678 0.00005
O6 0.00008 -0.00231 -0.00079
O7 -0.00333 0.00627 0.01816
O8 0.00252 0.02821 -0.00470
O9 -0.02711 0.01885 0.00928
O10 -0.00054 -0.00302 0.00097
O11 0.00065 -0.00097 -0.00020
O12 0.00071 0.00454 -0.00015
O13 -0.00007 -0.00101 -0.00123
O14 -0.00116 -0.00329 -0.00219
O15 0.01045 0.03685 0.00097
O16 0.00633 -0.00414 -0.00625
O17 0.00302 -0.00205 -0.00960
O18 0.00049 -0.00091 -0.00059
O19 -0.00863 -0.43661 -0.06883
O20 -0.00001 -0.00001 -0.00028
O21 0.00042 0.00153 -0.00196
O22 0.00759 -0.00538 0.00143
O23 0.00298 0.01239 0.01780
O24 -0.00119 0.00374 -0.00015
O25 -0.00166 0.00016 0.00226
O26 -0.02521 0.02147 0.00273
O27 -0.00125 0.00040 0.00087
O28 0.00065 0.00139 0.00015
Al1 -0.00399 -0.01727 0.00053
Al2 -0.00641 -0.00494 0.00486
Al3 -0.00425 0.00305 -0.00310
Al4 0.00115 0.00625 -0.00055
Al5 0.00331 -0.00448 -0.00456
Al6 0.00846 -0.02065 -0.00332
Al7 -0.00029 0.00142 0.00106
Al8 0.00279 0.00020 0.00403
Al9 -0.01696 0.03698 0.01456
Al10 0.06995 0.09581 -0.02670
Al11 -0.00309 0.00096 -0.00400
Al12 -0.00078 -0.00228 0.00062
Al13 -0.03569 0.21845 0.05559
Al14 0.00325 0.00975 0.00557
Al15 0.00139 -0.00525 -0.00310
Al16 -0.00013 -0.00056 0.00075
Sc1 -0.00078 -0.00182 0.00273
Y1 0.00418 0.00254 -0.00363
Hg1 -0.00373 -0.00682 -0.00254
Hg2 0.00233 0.00297 0.00450

O19 moved by 0.00192 -0.01488 0.00000; energy -58275.983275
O1 -0.01124 0.00441 0.00438
O2 -0.00001 -0.00486 -0.00064
O3 -0.00115 -0.00101 -0.00146
O4 -0.00046 -0.00193 -0.00213
O5 -0.00160 -0.00609 0.00021
O6 0.00056 0.00223 0.00031
O7 0.00293 -0.00666 -0.01843
O8 -0.00283 -0.02828 0.00595
O9 0.02703 -0.01858 -0.00672
O10 0.00043 0.00314 -0.00186
O11 -0.00211 0.00198 -0.00070
O12 0.00012 -0.00500 -0.00075
O13 -0.00021 0.00024 0.00009
O14 0.00138 0.00314 0.00286
O15 -0.01042 -0.03601 -0.00013
O16 -0.00612 0.00409 0.00652
O17 -0.00301 0.00247 0.00983
O18 -0.00079 0.00134 0.00011
O19 -0.00021 0.45584 0.07918
O20 -0.00023 0.00054 -0.00026
O21 -0.00029 -0.00111 0.00220
O22 -0.00756 0.00552 -0.00179
O23 -0.00091 -0.01010 -0.01743
O24 0.00090 -0.00416 0.00037
O25 0.00071 -0.00019 -0.00186
O26 0.02502 -0.02151 -0.00250
O27 0.00141 -0.00088 -0.00237
O28 -0.00099 -0.00086 -0.00143
Al1 0.00415 0.01718 -0.00175
Al2 0.00697 0.00534 -0.00559
Al3 0.00445 -0.00297 0.00492
Al4 -0.00099 -0.00535 0.00048
Al5 -0.00281 0.00250 0.00443
Al6 -0.00861 0.02015 0.00364
Al7 -0.00052 -0.00208 -0.00067
Al8 -0.00194 0.00026 -0.00248
Al9 0.01728 -0.03731 -0.01667
Al10 -0.06561 -0.09387 0.02352
Al11 0.00396 -0.00297 0.00462
Al12 0.00041 0.00279 0.00068
Al13 0.03931 -0.23880 -0.06487
Al14 -0.00341 -0.01007 -0.00545
Al15 -0.00158 0.00551 0.00351
Al16 0.00005 0.00089 0.00246
Sc1 0.00078 0.00293 -0.00135
Y1 -0.00298 -0.00292 0.00405
Hg1 0.00185 0.00372 0.00040
Hg2 -0.00113 -0.00266 -0.00541

O19 moved by -0.00176 -0.00204 0.01476; energy -58275.984958
O1 -0.01678 -0.00416 -0.00092
O2 -0.00083 -0.00079 -0.00050
O3 0.00042 0.00068 0.00104
O4 0.00204 -0.00015 0.00531
O5 -0.00340 -0.00053 -0.00273
O6 0.00267 0.00127 0.00795
O7 -0.00319 0.01671 0.01882
O8 0.00128 -0.01059 -0.00544
O9 -0.00691 0.00671 -0.00386
O10 -0.00312 0.00174 0.00234
O11 0.00050 0.00146 0.00088
O12 -0.00140 -0.00046 0.00042
O13 -0.00146 0.00046 0.00490
O14 0.00667 -0.00052 0.00709
O15 0.00066 -0.00598 -0.00770
O16 -0.02006 -0.01143 0.01996
O17 -0.00779 -0.00858 0.02192
O18 -0.00114 -0.00098 0.00527
O19 0.18730 0.00977 -0.20576
O20 -0.00047 -0.00069 0.00487
O21 -0.00151 -0.00217 0.00203
O22 -0.00197 0.00158 -0.00813
O23 0.00334 0.01948 0.01316
O24 0.00150 0.00044 0.00170
O25 -0.00063 -0.00106 0.00653
O26 -0.00482 0.00415 -0.00949
O27 -0.00121 0.00057 0.00365
O28 0.00050 0.00089 0.00298
Al1 0.00306 0.00144 0.00220
Al2 0.00561 0.00875 0.00218
Al3 -0.00600 -0.00240 -0.00803
Al4 0.00331 -0.00215 -0.01147
Al5 0.00397 -0.00144 0.00200
Al6 -0.00371 -0.00429 0.00638
Al7 -0.00090 0.00037 -0.00641
Al8 -0.00516 0.00444 -0.00998
Al9 -0.05518 0.00249 0.07121
Al10 -0.06245 -0.05156 0.05508
Al11 -0.00167 0.00050 -0.00968
Al12 -0.00091 0.00073 -0.00322
Al13 -0.01661 0.03219 0.04348
Al14 0.00181 0.00022 0.00545
Al15 0.00108 -0.00451 -0.00751
Al16 0.00175 -0.00091 -0.00275
Sc1 0.00076 0.00752 -0.01258
Y1 0.00419 -0.00545 -0.00641
Hg1 -0.00322 -0.00338 0.00162
Hg2 0.00000 -0.00037 0.00214

O19 moved by 0.00176 0.00204 -0.01476; energy -58275.984976
O1 0.01637 0.00432 0.00134
O2 0.00037 0.00048 0.00058
O3 -0.00049 -0.00080 -0.00121
O4 -0.00170 -0.00017 -0.00652
O5 0.00286 0.00124 0.00296
O6 -0.00201 -0.00133 -0.00841
O7 0.00274 -0.01669 -0.01890
O8 -0.00145 0.01099 0.00654
O9 0.00745 -0.00672 0.00614
O10 0.00298 -0.00158 -0.00326
O11 -0.00197 -0.00050 -0.00178
O12 0.00222 0.00002 -0.00143
O13 0.00120 -0.00123 -0.00604
O14 -0.00630 0.00033 -0.00633
O15 -0.00095 0.00603 0.00859
O16 0.02075 0.01162 -0.02007
O17 0.00755 0.00864 -0.02118
O18 0.00081 0.00140 -0.00572
O19 -0.18300 -0.01431 0.20023
O20 0.00023 0.00120 -0.00541
O21 0.00162 0.00256 -0.00183
O22 0.00199 -0.00141 0.00777
O23 -0.00128 -0.01743 -0.01270
O24 -0.00179 -0.00084 -0.00157
O25 -0.00033 0.00099 -0.00610
O26 0.00389 -0.00377 0.00985
O27 0.00134 -0.00102 -0.00513
O28 -0.00084 -0.00036 -0.00426
Al1 -0.00277 -0.00161 -0.00353
Al2 -0.00509 -0.00819 -0.00269
Al3 0.00612 0.00242 0.00981
Al4 -0.00309 0.00298 0.01131
Al5 -0.00347 -0.00060 -0.00203
Al6 0.00353 0.00367 -0.00579
Al7 0.00007 -0.00101 0.00680
Al8 0.00591 -0.00388 0.01149
Al9 0.04914 -0.00097 -0.06862
Al10 0.06444 0.05362 -0.05602
Al11 0.00253 -0.00246 0.01027
Al12 0.00054 -0.00022 0.00456
Al13 0.01601 -0.03044 -0.04419
Al14 -0.00188 -0.00042 -0.00514
Al15 -0.00124 0.00471 0.00791
Al16 -0.00183 0.00119 0.00598
Sc1 -0.00076 -0.00654 0.01394
Y1 -0.00298 0.00518 0.00674
Hg1 0.00132 0.00024 -0.00385
Hg2 0.00121 0.00067 -0.00308

O20 moved by 0.01500 0.00000 0.00000; energy -58275.984365
O1 0.00350 0.00333 -0.00262
O2 -0.00273 0.00414 -0.00208
O3 -0.00255 -0.00233 -0.00134
O4 -0.00551 0.00640 0.00061
O5 -0.00032 -0.00235 -0.00295
O6 0.01611 -0.01934 0.00183
O7 0.00134 0.00095 0.00200
O8 0.00215 -0.00023 0.00179
O9 0.00161 0.00089 0.00193
O10 0.00148 0.00382 -0.00210
O11 0.00021 -0.00144 0.01404
O12 0.00568 0.00039 0.00057
O13 -0.00617 0.00493 0.00050
O14 -0.01161 -0.00337 0.00663
O15 -0.00043 0.00063 0.00095
O16 0.00039 -0.00241 -0.00290
O17 0.00638 -0.00071 0.00340
O18 0.02845 0.01023 0.00262
O19 0.00112 0.00026 0.00028
O20 -0.30267 -0.04703 0.05087
O21 0.02292 -0.00093 -0.04472
O22 -0.00142 -0.00022 -0.00074
O23 0.00512 0.00277 -0.00258
O24 0.00371 0.01612 0.02338
O25 0.05268 0.01819 -0.00910
O26 -0.00197 0.00021 -0.00367
O27 0.00578 0.00131 -0.00083
O28 0.02355 -0.01997 0.00271
Al1 0.00285 0.00042 0.00277
Al2 -0.01210 0.00290 0.00299
Al3 0.00722 0.00226 -0.00239
Al4 -0.01256 -0.00420 0.00223
Al5 -0.00017 -0.00081 0.00066
Al6 -0.00470 -0.00317 -0.00406
Al7 0.07108 0.03979 -0.02831
Al8 0.05449 -0.00211 0.01516
Al9 -0.00372 -0.00098 -0.00264
Al10 -0.00033 -0.00051 0.00135
Al11 -0.02105 0.00453 -0.00159
Al12 0.03977 -0.00341 -0.00904
Al13 -0.00171 0.00077 -0.00051
Al14 0.00708 -0.00696 0.00610
Al15 -0.00421 -0.01160 -0.00428
Al16 -0.00328 0.00299 0.00501
Sc1 0.00575 0.00378 0.00263
Y1 0.03021 0.00679 -0.01978
Hg1 -0.00281 -0.00210 -0.00219
Hg2 0.00136 -0.00262 -0.00257

O20 moved by -0.01500 0.00000 0.00000; energy -58275.984354
O1 -0.00387 -0.00315 0.00314
O2 0.00228 -0.00450 0.00208
O3 0.00243 0.00220 0.00122
O4 0.00594 -0.00651 -0.00183
O5 -0.00021 0.00304 0.00319
O6 -0.01561 0.01972 -0.00235
O7 -0.00168 -0.00124 -0.00239
O8 -0.00231 0.00063 -0.00060
O9 -0.00119 -0.00078 0.00047
O10 -0.00163 -0.00366 0.00119
O11 -0.00170 0.00240 -0.01479
O12 -0.00481 -0.00082 -0.00155
O13 0.00582 -0.00583 -0.00163
O14 0.01193 0.00291 -0.00560
O15 0.00017 -0.00049 -0.00011
O16 -0.00009 0.00241 0.00309
O17 -0.00637 0.00103 -0.00316
O18 -0.02816 -0.00946 -0.00301
O19 -0.00125 -0.00026 0.00063
O20 0.30544 0.04292 -0.04398
O21 -0.02271 0.00129 0.04421
O22 0.00160 0.00048 0.00045
O23 -0.00299 -0.00046 0.00320
O24 -0.00376 -0.01649 -0.02323
O25 -0.05509 -0.01886 0.00976
O26 0.00125 -0.00003 0.00396
O27 -0.00561 -0.00177 -0.00068
O28 -0.02367 0.02001 -0.00393
Al1 -0.00260 -0.00053 -0.00402
Al2 0.01258 -0.00239 -0.00361
Al3 -0.00709 -0.00221 0.00420
Al4 0.01271 0.00499 -0.00224
Al5 0.00069 -0.00126 -0.00080
Al6 0.00446 0.00254 0.00445
Al7 -0.06889 -0.03593 0.02608
Al8 -0.05946 0.00418 -0.01810
Al9 0.00397 0.00116 0.00060
Al10 -0.00011 0.00033 -0.00271
Al11 0.02194 -0.00647 0.00201
Al12 -0.04004 0.00313 0.00971
Al13 0.00151 -0.00010 -0.00127
Al14 -0.00709 0.00672 -0.00599
Al15 0.00386 0.01189 0.00480
Al16 0.00327 -0.00265 -0.00177
Sc1 -0.00577 -0.00281 -0.00125
Y1 -0.02890 -0.00721 0.02051
Hg1 0.00091 -0.00104 -0.00003
Hg2 -0.00014 0.00292 0.00168

O20 moved by -0.00192 0.01488 0.00000; energy -58275.984609
O1 -0.00084 -0.00164 0.00041
O2 -0.00043 0.00269 -0.00095
O3 -0.00198 0.00729 0.00148
O4 0.00466 0.03759 0.00090
O5 -0.00016 0.00091 0.00044
O6 -0.02242 0.02493 -0.00168
O7 -0.00061 0.00656 -0.00031
O8 0.00127 -0.00104 0.00231
O9 0.00067 0.00128 0.00121
O10 0.00332 0.00237 -0.00268
O11 -0.00354 -0.00459 -0.00409
O12 0.00194 0.00149 0.00079
O13 0.00516 0.03254 0.00014
O14 -0.00168 0.02068 -0.04118
O15 -0.00066 0.00183 0.00152
O16 -0.00026 -0.00133 0.00305
O17 -0.00236 -0.00293 -0.00216
O18 0.00661 -0.00339 0.00144
O19 -0.00107 -0.00043 -0.00063
O20 -0.00882 -0.27385 0.04279
O21 -0.00443 -0.01100 0.00965
O22 0.00172 0.00303 -0.00308
O23 0.00233 0.00168 -0.00107
O24 0.01611 0.01084 0.02569
O25 0.01120 -0.00690 -0.00232
O26 -0.00023 -0.00137 -0.00300
O27 -0.00037 0.00615 -0.00031
O28 -0.02051 0.01733 -0.00267
Al1 0.00048 -0.00045 -0.00099
Al2 0.00131 0.00198 -0.00078
Al3 0.00669 -0.02112 -0.00070
Al4 0.00426 -0.00189 0.00307
Al5 -0.00046 -0.00473 -0.00094
Al6 -0.00248 -0.00582 -0.00434
Al7 0.03348 0.07131 -0.02459
Al8 -0.00650 0.03797 -0.00405
Al9 0.00059 -0.00046 0.00080
Al10 0.00103 -0.00161 -0.00003
Al11 0.00199 0.00790 0.00350
Al12 -0.01515 0.05633 0.01974
Al13 0.00005 0.00229 0.00064
Al14 -0.00831 0.00636 0.00706
Al15 -0.00905 -0.00535 -0.00064
Al16 -0.00324 -0.01308 0.00143
Sc1 0.00443 -0.01751 -0.00593
Y1 0.00693 0.01946 -0.01662
Hg1 -0.00087 -0.00306 -0.00042
Hg2 0.00017 0.00077 -0.00187

O20 moved by 0.00192 -0.01488 0.00000; energy -58275.984584
O1 0.00045 0.00176 0.00017
O2 -0.00004 -0.00293 0.00102
O3 0.00193 -0.00740 -0.00169
O4 -0.00456 -0.03881 -0.00216
O5 -0.00037 -0.00017 -0.00018
O6 0.02253 -0.02471 0.00114
O7 0.00021 -0.00686 -0.00012
O8 -0.00145 0.00145 -0.00113
O9 -0.00026 -0.00118 0.00119
O10 -0.00341 -0.00227 0.00177
O11 0.00201 0.00562 0.00312
O12 -0.00109 -0.00188 -0.00175
O13 -0.00523 -0.03262 -0.00128
O14 0.00189 -0.02080 0.04118
O15 0.00040 -0.00168 -0.00068
O16 0.00052 0.00130 -0.00281
O17 0.00234 0.00320 0.00245
O18 -0.00702 0.00371 -0.00190
O19 0.00092 0.00041 0.00153
O20 0.00261 0.27696 -0.03537
O21 0.00420 0.01149 -0.00901
O22 -0.00150 -0.00276 0.00275
O23 -0.00023 0.00065 0.00160
O24 -0.01649 -0.01105 -0.02566
O25 -0.01188 0.00711 0.00269
O26 -0.00046 0.00153 0.00329
O27 0.00050 -0.00660 -0.00118
O28 0.02069 -0.01698 0.00147
Al1 -0.00024 0.00033 -0.00029
Al2 -0.00074 -0.00152 0.00010
Al3 -0.00651 0.02122 0.00264
Al4 -0.00404 0.00285 -0.00317
Al5 0.00094 0.00264 0.00082
Al6 0.00225 0.00518 0.00476
Al7 -0.03045 -0.06924 0.02276
Al8 0.00679 -0.03756 0.00519
Al9 -0.00031 0.00070 -0.00284
Al10 -0.00145 0.00142 -0.00133
Al11 -0.00121 -0.00995 -0.00289
Al12 0.01777 -0.06180 -0.02300
Al13 -0.00024 -0.00161 -0.00239
Al14 0.00817 -0.00647 -0.00695
Al15 0.00897 0.00544 0.00111
Al16 0.00307 0.01337 0.00186
Sc1 -0.00437 0.01854 0.00707
Y1 -0.00564 -0.01951 0.01692
Hg1 -0.00103 -0.00010 -0.00180
Hg2 0.00103 -0.00045 0.00099

O20 moved by -0.00176 -0.00204 0.01476; energy -58275.984078
O1 -0.00370 -0.00407 0.00829
O2 0.00338 -0.01362 0.00419
O3 -0.00074 0.00074 -0.00334
O4 -0.00003 -0.00837 -0.01231
O5 0.00025 0.00295 0.00691
O6 -0.00010 -0.00039 -0.01117
O7 0.00174 0.00101 -0.00191
O8 0.00011 -0.00061 0.00681
O9 -0.00015 0.00014 0.00507
O10 -0.00357 -0.00397 -0.00256
O11 0.01894 0.00193 0.01526
O12 0.00178 0.00182 -0.00235
O13 0.00231 -0.00260 -0.01089
O14 0.00810 -0.04130 0.03984
O15 -0.00152 0.00074 0.00602
O16 -0.00315 0.00848 0.00567
O17 0.00085 -0.00101 -0.00147
O18 -0.00202 0.00277 -0.00910
O19 -0.00055 -0.00004 0.00573
O20 0.08853 0.08904 -0.32438
O21 -0.04341 0.00543 0.04630
O22 -0.00064 -0.00275 0.00737
O23 -0.00332 -0.00127 0.00307
O24 0.02446 0.02935 0.02439
O25 -0.01784 -0.00552 -0.01170
O26 0.00080 0.00046 0.01249
O27 -0.00063 -0.00206 -0.00444
O28 0.00064 -0.00285 -0.00970
Al1 -0.00077 0.00087 -0.01192
Al2 0.01153 -0.00362 -0.00923
Al3 -0.00574 0.01142 0.01469
Al4 0.00150 0.00121 0.00680
Al5 0.00211 -0.00086 -0.00411
Al6 -0.00392 -0.00507 -0.01055
Al7 -0.03678 -0.03714 0.05980
Al8 0.00186 -0.00774 0.04900
Al9 0.00064 0.00214 -0.00613
Al10 -0.00036 -0.00006 -0.01052
Al11 -0.00036 -0.00195 0.00760
Al12 -0.01167 0.00341 0.05103
Al13 0.00070 0.00032 -0.01063
Al14 0.00365 0.00394 -0.02057
Al15 -0.00294 0.00010 0.01587
Al16 0.00058 0.00213 0.00878
Sc1 -0.00102 -0.00049 0.01027
Y1 -0.02818 -0.01757 0.07577
Hg1 -0.00106 0.00037 -0.00268
Hg2 -0.00026 -0.00583 -0.00532

O20 moved by 0.00176 0.00204 -0.01476; energy -58275.984096
O1 0.00334 0.00425 -0.00770
O2 -0.00370 0.01290 -0.00418
O3 0.00065 -0.00083 0.00329
O4 0.00042 0.00820 0.01095
O5 -0.00075 -0.00226 -0.00661
O6 0.00093 0.00011 0.01064
O7 -0.00212 -0.00133 0.00160
O8 -0.00029 0.00099 -0.00556
O9 0.00057 -0.00003 -0.00262
O10 0.00345 0.00409 0.00176
O11 -0.01986 -0.00092 -0.01588
O12 -0.00094 -0.00227 0.00146
O13 -0.00260 0.00155 0.00970
O14 -0.00812 0.04211 -0.03989
O15 0.00123 -0.00060 -0.00510
O16 0.00338 -0.00825 -0.00547
O17 -0.00082 0.00132 0.00184
O18 0.00143 -0.00245 0.00856
O19 0.00039 0.00005 -0.00478
O20 -0.08835 -0.08809 0.32197
O21 0.04454 -0.00523 -0.04684
O22 0.00087 0.00304 -0.00764
O23 0.00523 0.00353 -0.00256
O24 -0.02496 -0.03002 -0.02423
O25 0.01693 0.00553 0.01176
O26 -0.00150 -0.00031 -0.01202
O27 0.00079 0.00159 0.00295
O28 -0.00122 0.00358 0.00831
Al1 0.00100 -0.00091 0.01053
Al2 -0.01104 0.00411 0.00849
Al3 0.00592 -0.01135 -0.01308
Al4 -0.00135 -0.00030 -0.00702
Al5 -0.00161 -0.00121 0.00387
Al6 0.00368 0.00443 0.01087
Al7 0.03915 0.03991 -0.06028
Al8 -0.00345 0.00866 -0.04842
Al9 -0.00036 -0.00194 0.00397
Al10 -0.00005 -0.00015 0.00909
Al11 0.00127 -0.00006 -0.00665
Al12 0.01216 -0.00513 -0.05059
Al13 -0.00082 0.00037 0.00875
Al14 -0.00379 -0.00415 0.02059
Al15 0.00267 0.00008 -0.01547
Al16 -0.00060 -0.00185 -0.00568
Sc1 0.00098 0.00154 -0.00847
Y1 0.02670 0.01509 -0.06917
Hg1 -0.00084 -0.00347 0.00052
Hg2 0.00145 0.00605 0.00446

O21 moved by 0.01500 0.00000 0.00000; energy -58275.984640
O1 0.00654 0.01872 -0.02729
O2 -0.00175 0.00147 -0.00121
O3 -0.00621 0.00048 0.00032
O4 0.00049 0.00320 -0.00258
O5 -0.00598 -0.00711 -0.00953
O6 0.00631 0.00003 -0.00080
O7 0.00596 0.00117 0.00101
O8 0.00540 -0.00115 -0.00122
O9 0.00166 0.00074 -0.00011
O10 -0.00475 0.00922 0.00169
O11 -0.00357 -0.00041 -0.00223
O12 0.01672 -0.01288 0.00108
O13 -0.00326 -0.00332 -0.00317
O14 0.03936 -0.04599 -0.00456
O15 -0.00019 0.00099 0.00121
O16 0.00063 -0.00060 -0.00109
O17 0.02878 0.01324 0.00213
O18 0.00127 0.00468 0.01179
O19 0.00396 0.00087 -0.00055
O20 0.02270 -0.00113 -0.04215
O21 -0.26755 0.00690 0.11105
O22 -0.00322 -0.00184 0.00163
O23 0.00309 0.00178 0.00038
O24 0.02775 0.01397 -0.00194
O25 0.00563 0.00003 -0.00013
O26 0.00155 -0.00043 0.00792
O27 0.00205 -0.00010 0.00077
O28 -0.00302 -0.00429 0.00498
Al1 0.00617 -0.00363 -0.00157
Al2 0.05571 -0.00255 -0.02145
Al3 -0.00293 0.00743 0.00514
Al4 -0.00442 -0.00647 -0.00471
Al5 0.00555 0.00267 0.00048
Al6 -0.00922 -0.00378 -0.00373
Al7 0.03691 -0.00089 -0.00496
Al8 -0.02278 0.00368 0.00019
Al9 -0.00611 -0.00888 -0.00050
Al10 -0.00101 0.00022 -0.00062
Al11 -0.00116 0.00120 -0.00280
Al12 0.04195 0.01006 -0.01194
Al13 -0.00659 0.00043 -0.00025
Al14 0.03303 0.00737 -0.01089
Al15 -0.01022 -0.00426 0.00078
Al16 0.00527 0.00285 -0.00124
Sc1 0.00004 0.00113 0.00332
Y1 -0.00015 -0.00313 0.00684
Hg1 -0.00169 -0.00181 -0.00062
Hg2 0.00125 0.00007 0.00115

O21 moved by -0.01500 0.00000 0.00000; energy -58275.984663
O1 -0.00711 -0.01844 0.02759
O2 0.00131 -0.00182 0.00122
O3 0.00613 -0.00054 -0.00045
O4 -0.00014 -0.00355 0.00138
O5 0.00537 0.00785 0.00977
O6 -0.00563 -0.00010 0.00038
O7 -0.00635 -0.00150 -0.00139
O8 -0.00557 0.00156 0.00233
O9 -0.00126 -0.00066 0.00249
O10 0.00450 -0.00926 -0.00257
O11 0.00211 0.00140 0.00131
O12 -0.01573 0.01211 -0.00202
O13 0.00302 0.00253 0.00203
O14 -0.03961 0.04681 0.00530
O15 -0.00006 -0.00086 -0.00038
O16 -0.00034 0.00060 0.00127
O17 -0.02812 -0.01253 -0.00185
O18 -0.00170 -0.00424 -0.01225
O19 -0.00411 -0.00088 0.00143
O20 -0.02294 0.00170 0.04219
O21 0.26267 -0.00481 -0.10749
O22 0.00344 0.00210 -0.00193
O23 -0.00101 0.00054 0.00017
O24 -0.02856 -0.01469 0.00217
O25 -0.00657 -0.00006 0.00059
O26 -0.00223 0.00062 -0.00767
O27 -0.00192 -0.00040 -0.00224
O28 0.00262 0.00485 -0.00625
Al1 -0.00596 0.00351 0.00031
Al2 -0.04927 0.00151 0.01643
Al3 0.00304 -0.00736 -0.00339
Al4 0.00470 0.00730 0.00452
Al5 -0.00502 -0.00467 -0.00060
Al6 0.00900 0.00323 0.00428
Al7 -0.03761 0.00044 0.00550
Al8 0.02348 -0.00319 0.00122
Al9 0.00649 0.00906 -0.00147
Al10 0.00056 -0.00040 -0.00071
Al11 0.00206 -0.00322 0.00341
Al12 -0.04266 -0.01122 0.01440
Al13 0.00639 0.00023 -0.00147
Al14 -0.03322 -0.00718 0.01050
Al15 0.01002 0.00452 -0.00047
Al16 -0.00532 -0.00248 0.00442
Sc1 -0.00004 -0.00009 -0.00196
Y1 0.00135 0.00278 -0.00644
Hg1 -0.00021 -0.00133 -0.00157
Hg2 -0.00005 0.00022 -0.00201

O21 moved by -0.00192 0.01488 0.00000; energy -58275.984747
O1 0.01912 0.00654 -0.02776
O2 0.00100 -0.00064 0.00170
O3 0.00221 0.03146 -0.00291
O4 0.00277 0.00277 -0.00319
O5 -0.00480 0.01499 0.02821
O6 -0.00130 0.00209 0.00457
O7 -0.00148 0.00744 -0.00017
O8 -0.00111 -0.00360 0.00276
O9 -0.00011 0.00593 0.00073
O10 0.00770 0.03661 0.00360
O11 -0.00059 -0.00094 -0.00193
O12 -0.01555 0.01547 -0.00122
O13 -0.00165 0.00651 0.00273
O14 -0.04899 0.03870 0.00788
O15 0.00143 0.00199 0.00140
O16 0.00045 0.00056 -0.00012
O17 0.00421 -0.00463 0.00132
O18 0.00442 -0.00232 0.00936
O19 0.00154 0.00147 -0.00134
O20 -0.00399 -0.01102 0.00865
O21 0.04182 -0.24978 -0.00805
O22 -0.00063 0.00789 -0.00280
O23 0.00041 0.00016 -0.00101
O24 0.00994 -0.00169 -0.00233
O25 -0.00154 -0.00296 -0.00154
O26 -0.00133 -0.00434 -0.00261
O27 0.00045 0.00539 0.00125
O28 -0.00631 0.00925 -0.02052
Al1 -0.00756 0.00444 -0.00770
Al2 -0.00615 0.03757 0.00081
Al3 -0.00261 -0.01868 -0.00229
Al4 -0.00590 -0.00216 -0.00463
Al5 0.00632 -0.02011 -0.00078
Al6 0.00148 -0.00385 -0.00457
Al7 -0.00862 0.04069 0.00693
Al8 0.00572 0.01377 -0.00429
Al9 -0.00660 -0.00666 0.00036
Al10 -0.00001 -0.00391 0.00053
Al11 0.00275 0.00805 0.00397
Al12 0.00059 0.04406 -0.00682
Al13 -0.00040 0.00341 0.00072
Al14 0.00247 0.01584 0.01515
Al15 0.00233 -0.00335 0.00560
Al16 0.00709 -0.01761 0.00146
Sc1 -0.00042 -0.00364 -0.00120
Y1 0.00066 0.00202 0.00071
Hg1 0.00018 -0.00156 -0.00094
Hg2 0.00058 -0.00162 0.00032

O21 moved by 0.00192 -0.01488 0.00000; energy -58275.984757
O1 -0.01948 -0.00678 0.02816
O2 -0.00146 0.00032 -0.00167
O3 -0.00240 -0.03224 0.00284
O4 -0.00247 -0.00308 0.00200
O5 0.00435 -0.01431 -0.02841
O6 0.00192 -0.00220 -0.00501
O7 0.00108 -0.00775 -0.00022
O8 0.00093 0.00404 -0.00159
O9 0.00053 -0.00584 0.00162
O10 -0.00745 -0.03558 -0.00437
O11 -0.00089 0.00193 0.00102
O12 0.01673 -0.01600 0.00026
O13 0.00135 -0.00730 -0.00375
O14 0.04791 -0.03829 -0.00713
O15 -0.00169 -0.00183 -0.00057
O16 -0.00017 -0.00059 0.00030
O17 -0.00437 0.00478 -0.00106
O18 -0.00477 0.00261 -0.00990
O19 -0.00170 -0.00150 0.00223
O20 0.00404 0.01140 -0.00946
O21 -0.03751 0.24755 0.00466
O22 0.00084 -0.00763 0.00242
O23 0.00170 0.00217 0.00158
O24 -0.01014 0.00141 0.00249
O25 0.00062 0.00294 0.00195
O26 0.00071 0.00448 0.00300
O27 -0.00027 -0.00584 -0.00267
O28 0.00604 -0.00874 0.01953
Al1 0.00780 -0.00464 0.00639
Al2 0.00713 -0.03699 -0.00165
Al3 0.00288 0.01872 0.00398
Al4 0.00601 0.00316 0.00446
Al5 -0.00586 0.01799 0.00083
Al6 -0.00171 0.00320 0.00507
Al7 0.00672 -0.03811 -0.00318
Al8 -0.00488 -0.01315 0.00577
Al9 0.00688 0.00701 -0.00231
Al10 -0.00040 0.00374 -0.00183
Al11 -0.00189 -0.01010 -0.00335
Al12 -0.00318 -0.04628 0.01068
Al13 0.00017 -0.00273 -0.00248
Al14 -0.00349 -0.01397 -0.01672
Al15 -0.00256 0.00351 -0.00521
Al16 -0.00720 0.01786 0.00159
Sc1 0.00044 0.00470 0.00250
Y1 0.00056 -0.00239 -0.00032
Hg1 -0.00209 -0.00159 -0.00127
Hg2 0.00062 0.00193 -0.00119

O21 moved by -0.00176 -0.00204 0.01476; energy -58275.984462
O1 -0.03926 -0.03966 0.04352
O2 0.00041 -0.00063 0.00716
O3 0.00106 -0.00599 -0.00718
O4 -0.00213 -0.00453 -0.00063
O5 -0.00637 0.02644 0.02196
O6 -0.00037 0.00161 -0.00380
O7 -0.00177 -0.00189 -0.00415
O8 -0.00399 0.00368 0.00051
O9 -0.00213 -0.00323 0.00027
O10 0.00010 -0.00526 -0.01175
O11 -0.00045 0.00162 0.00708
O12 -0.00029 -0.00017 -0.00902
O13 -0.00069 0.00121 -0.00127
O14 0.00231 0.00133 -0.01565
O15 0.00167 0.00124 0.00088
O16 -0.00092 0.00023 0.00515
O17 -0.00704 -0.00057 -0.01039
O18 0.01220 0.01243 0.01592
O19 -0.00411 -0.00280 0.00204
O20 -0.04704 0.00572 0.04659
O21 0.13800 0.04086 -0.27326
O22 0.00297 -0.00277 -0.00071
O23 0.00259 0.00073 0.00644
O24 -0.00703 -0.00396 -0.00807
O25 -0.00269 -0.00188 -0.00005
O26 0.01014 -0.00050 0.01372
O27 0.00037 -0.00100 -0.00322
O28 0.00846 -0.01752 0.01919
Al1 -0.00726 -0.00564 -0.01292
Al2 -0.02071 -0.00634 0.05019
Al3 0.00125 0.00260 0.00561
Al4 -0.00250 -0.00324 0.01040
Al5 0.00114 -0.00539 0.01159
Al6 0.00174 0.00000 0.00750
Al7 -0.00810 -0.00664 0.04352
Al8 0.01149 -0.00562 0.01408
Al9 0.01127 0.01226 0.01095
Al10 -0.00100 0.00095 -0.00553
Al11 -0.00422 0.00004 -0.01258
Al12 -0.01741 -0.01903 0.05122
Al13 -0.00186 -0.00075 -0.00666
Al14 -0.01973 0.01672 0.01593
Al15 0.00173 0.00338 0.00431
Al16 -0.00471 0.00787 0.00942
Sc1 0.00112 -0.00002 -0.00636
Y1 0.00333 0.00528 -0.01787
Hg1 -0.00066 -0.00120 -0.00645
Hg2 0.00105 0.00006 -0.00764

O21 moved by 0.00176 0.00204 -0.01476; energy -58275.984461
O1 0.03994 0.04090 -0.04422
O2 -0.00085 0.00024 -0.00717
O3 -0.00109 0.00603 0.00698
O4 0.00244 0.00416 -0.00065
O5 0.00603 -0.02628 -0.02207
O6 0.00102 -0.00168 0.00322
O7 0.00139 0.00156 0.00379
O8 0.00380 -0.00330 0.00073
O9 0.00256 0.00338 0.00222
O10 -0.00027 0.00516 0.01089
O11 -0.00100 -0.00063 -0.00800
O12 0.00093 -0.00008 0.00808
O13 0.00043 -0.00198 0.00004
O14 -0.00158 -0.00195 0.01624
O15 -0.00194 -0.00110 0.00000
O16 0.00119 -0.00020 -0.00497
O17 0.00685 0.00077 0.01072
O18 -0.01230 -0.01175 -0.01624
O19 0.00401 0.00282 -0.00110
O20 0.04550 -0.00498 -0.04600
O21 -0.13747 -0.04067 0.27312
O22 -0.00277 0.00306 0.00046
O23 -0.00050 0.00158 -0.00589
O24 0.00684 0.00360 0.00814
O25 0.00170 0.00180 0.00040
O26 -0.01099 0.00069 -0.01358
O27 -0.00021 0.00053 0.00166
O28 -0.00861 0.01762 -0.02008
Al1 0.00752 0.00560 0.01166
Al2 0.02447 0.00613 -0.05261
Al3 -0.00111 -0.00248 -0.00369
Al4 0.00270 0.00413 -0.01035
Al5 -0.00065 0.00330 -0.01195
Al6 -0.00192 -0.00060 -0.00719
Al7 0.00650 0.00825 -0.04104
Al8 -0.01061 0.00607 -0.01230
Al9 -0.01105 -0.01207 -0.01323
Al10 0.00058 -0.00114 0.00416
Al11 0.00503 -0.00206 0.01320
Al12 0.01452 0.01593 -0.04741
Al13 0.00168 0.00144 0.00486
Al14 0.01883 -0.01489 -0.01808
Al15 -0.00187 -0.00314 -0.00375
Al16 0.00459 -0.00752 -0.00600
Sc1 -0.00110 0.00108 0.00779
Y1 -0.00207 -0.00556 0.01820
Hg1 -0.00127 -0.00193 0.00423
Hg2 0.00015 0.00020 0.00677

O22 moved by 0.01500 0.00000 0.00000; energy -58275.984098
O1 0.02324 -0.02482 0.00464
O2 -0.00248 -0.00093 0.00165
O3 -0.00724 -0.00157 -0.00295
O4 0.00021 -0.00042 0.00061
O5 -0.00591 0.00447 -0.00170
O6 0.00215 -0.00026 0.00111
O7 0.00668 -0.00113 0.00012
O8 0.00595 0.00090 -0.00149
O9 0.04149 0.01558 0.00328
O10 0.00959 -0.00359 0.01961
O11 -0.00151 -0.00039 -0.00159
O12 0.00184 0.00218 0.00203
O13 -0.00373 -0.00074 0.00040
O14 -0.00239 0.00838 -0.01612
O15 0.01722 -0.01871 0.00278
O16 -0.00205 -0.00122 0.01837
O17 0.00486 0.00003 0.00168
O18 0.00079 -0.00195 0.00160
O19 0.02931 0.01132 0.00346
O20 -0.00163 0.00170 -0.00103
O21 -0.00329 -0.00098 0.00248
O22 -0.33746 -0.01631 -0.16695
O23 0.00343 0.00400 0.00271
O24 0.00105 -0.00007 -0.00080
O25 0.00068 0.00047 0.00107
O26 -0.00503 0.00990 0.00114
O27 0.00248 0.00148 0.00119
O28 -0.00094 -0.00002 -0.00091
Al1 0.01153 0.00477 -0.00046
Al2 -0.00247 0.00454 -0.00416
Al3 0.00007 0.00300 0.00714
Al4 -0.00728 0.00128 -0.00319
Al5 0.06354 0.04500 0.03206
Al6 -0.01422 -0.00517 0.00238
Al7 0.00769 0.00277 -0.00162
Al8 -0.00339 -0.00161 0.00138
Al9 -0.02221 0.00433 0.00142
Al10 0.15411 -0.02129 0.08564
Al11 -0.00137 -0.00030 -0.00084
Al12 0.00181 0.00047 -0.00002
Al13 -0.00524 -0.00912 -0.00359
Al14 0.03704 -0.01239 0.01085
Al15 -0.00308 -0.00062 -0.00019
Al16 0.00340 -0.00358 -0.00220
Sc1 0.00258 0.00456 -0.00446
Y1 0.00325 -0.00230 -0.00220
Hg1 -0.00252 -0.00293 -0.00101
Hg2 -0.00059 0.00129 0.00669

O22 moved by -0.01500 0.00000 0.00000; energy -58275.984046
O1 -0.02342 0.02451 -0.00408
O2 0.00205 0.00060 -0.00165
O3 0.00724 0.00125 0.00254
O4 0.00015 0.00008 -0.00184
O5 0.00535 -0.00388 0.00195
O6 -0.00147 0.00017 -0.00159
O7 -0.00705 0.00081 -0.00039
O8 -0.00614 -0.00049 0.00267
O9 -0.04019 -0.01503 -0.00081
O10 -0.00968 0.00369 -0.02025
O11 0.00002 0.00136 0.00067
O12 -0.00105 -0.00260 -0.00295
O13 0.00344 -0.00002 -0.00157
O14 0.00288 -0.00847 0.01671
O15 -0.01766 0.01925 -0.00208
O16 0.00249 0.00121 -0.01816
O17 -0.00486 0.00026 -0.00136
O18 -0.00109 0.00237 -0.00206
O19 -0.03005 -0.01160 -0.00275
O20 0.00139 -0.00116 0.00047
O21 0.00337 0.00137 -0.00224
O22 0.34735 0.00992 0.17441
O23 -0.00132 -0.00169 -0.00219
O24 -0.00133 -0.00031 0.00099
O25 -0.00163 -0.00052 -0.00066
O26 0.00448 -0.00963 -0.00082
O27 -0.00233 -0.00193 -0.00267
O28 0.00058 0.00053 -0.00040
Al1 -0.01137 -0.00500 -0.00081
Al2 0.00301 -0.00404 0.00352
Al3 -0.00002 -0.00293 -0.00538
Al4 0.00746 -0.00040 0.00307
Al5 -0.06155 -0.04340 -0.02987
Al6 0.01405 0.00449 -0.00202
Al7 -0.00846 -0.00341 0.00205
Al8 0.00414 0.00208 0.00017
Al9 0.02257 -0.00404 -0.00360
Al10 -0.16618 0.02374 -0.09659
Al11 0.00223 -0.00169 0.00147
Al12 -0.00220 0.00009 0.00136
Al13 0.00496 0.00993 0.00187
Al14 -0.03760 0.01260 -0.01087
Al15 0.00289 0.00083 0.00058
Al16 -0.00340 0.00387 0.00544
Sc1 -0.00255 -0.00348 0.00584
Y1 -0.00203 0.00196 0.00257
Hg1 0.00063 -0.00021 -0.00117
Hg2 0.00185 -0.00099 -0.00754

O22 moved by -0.00192 0.01488 0.00000; energy -58275.984169
O1 -0.02665 0.02275 -0.00648
O2 -0.00129 0.00381 -0.00153
O3 -0.00136 0.00911 0.02573
O4 -0.00168 -0.00013 0.00122
O5 0.00800 0.03452 0.00471
O6 0.00179 -0.00225 -0.00342
O7 -0.00077 -0.00384 0.00243
O8 -0.00004 0.00746 0.00028
O9 0.00941 -0.00505 0.00287
O10 -0.00429 -0.00531 -0.00658
O11 -0.00150 0.00038 0.00085
O12 0.00378 0.00096 0.00232
O13 -0.00020 -0.00391 -0.00163
O14 0.01047 0.00681 -0.02545
O15 -0.02436 0.01938 -0.00361
O16 0.00032 -0.01038 -0.00193
O17 -0.00125 0.00075 -0.00336
O18 -0.00025 0.00045 -0.00129
O19 0.00759 -0.00537 0.00238
O20 -0.00028 0.00294 -0.00274
O21 -0.00148 0.00785 -0.00227
O22 0.02746 -0.32693 0.03293
O23 0.00258 0.00250 0.00244
O24 -0.00020 0.00353 0.00125
O25 -0.00023 0.00103 0.00042
O26 0.00776 0.03550 0.00926
O27 -0.00037 -0.00194 -0.00147
O28 0.00097 0.00288 0.00203
Al1 0.00895 -0.02510 0.00562
Al2 -0.00292 -0.01609 -0.00205
Al3 0.00178 0.01265 -0.00093
Al4 0.00102 0.00223 0.00135
Al5 0.03516 0.08651 0.02968
Al6 0.00455 -0.00429 -0.00671
Al7 0.00331 -0.00076 0.00600
Al8 -0.00326 -0.00564 0.00444
Al9 0.00456 0.01237 0.00192
Al10 -0.04193 0.04327 -0.02844
Al11 0.00046 -0.00220 -0.00033
Al12 0.00185 -0.00844 -0.00195
Al13 -0.00793 -0.00401 -0.00464
Al14 -0.01359 0.10614 -0.02969
Al15 -0.00040 -0.00035 -0.00111
Al16 -0.00498 0.00465 -0.00189
Sc1 -0.00007 0.00208 0.00379
Y1 0.00015 -0.00117 -0.00415
Hg1 -0.00176 -0.00314 0.00034
Hg2 0.00106 0.00381 -0.00061

O22 moved by 0.00192 -0.01488 0.00000; energy -58275.984111
O1 0.02685 -0.02282 0.00711
O2 0.00086 -0.00420 0.00144
O3 0.00128 -0.00929 -0.02561
O4 0.00201 -0.00023 -0.00244
O5 -0.00829 -0.03317 -0.00437
O6 -0.00114 0.00218 0.00298
O7 0.00040 0.00351 -0.00283
O8 -0.00013 -0.00707 0.00089
O9 -0.00919 0.00500 -0.00050
O10 0.00411 0.00553 0.00565
O11 0.00003 0.00063 -0.00176
O12 -0.00292 -0.00143 -0.00324
O13 -0.00007 0.00313 0.00051
O14 -0.01028 -0.00682 0.02628
O15 0.02361 -0.01913 0.00438
O16 0.00004 0.01035 0.00242
O17 0.00128 -0.00042 0.00369
O18 -0.00005 -0.00001 0.00083
O19 -0.00762 0.00553 -0.00146
O20 0.00003 -0.00240 0.00220
O21 0.00158 -0.00746 0.00261
O22 -0.03400 0.33730 -0.04331
O23 -0.00052 -0.00017 -0.00191
O24 -0.00010 -0.00395 -0.00105
O25 -0.00073 -0.00108 0.00000
O26 -0.00875 -0.03605 -0.00919
O27 0.00053 0.00146 -0.00002
O28 -0.00130 -0.00236 -0.00329
Al1 -0.00865 0.02497 -0.00678
Al2 0.00331 0.01658 0.00131
Al3 -0.00162 -0.01260 0.00279
Al4 -0.00082 -0.00138 -0.00146
Al5 -0.03057 -0.08501 -0.02654
Al6 -0.00472 0.00380 0.00714
Al7 -0.00413 0.00006 -0.00565
Al8 0.00406 0.00613 -0.00292
Al9 -0.00436 -0.01227 -0.00397
Al10 0.04187 -0.04446 0.02724
Al11 0.00040 0.00020 0.00093
Al12 -0.00220 0.00900 0.00323
Al13 0.00786 0.00457 0.00292
Al14 0.01572 -0.11877 0.03579
Al15 0.00021 0.00061 0.00151
Al16 0.00490 -0.00431 0.00511
Sc1 0.00010 -0.00093 -0.00245
Y1 0.00109 0.00077 0.00458
Hg1 -0.00015 0.00001 -0.00250
Hg2 0.00016 -0.00355 -0.00030

O22 moved by -0.00176 -0.00204 0.01476; energy -58275.984961
O1 0.00362 -0.00300 -0.00675
O2 -0.00002 -0.00173 0.00137
O3 -0.00333 0.02156 0.02441
O4 -0.00156 -0.00101 0.00471
O5 -0.00374 -0.00725 -0.00798
O6 -0.00151 0.00112 0.00806
O7 -0.00234 0.00157 -0.00206
O8 0.00137 -0.00097 -0.00240
O9 -0.00288 0.00029 -0.00661
O10 0.01729 -0.00314 0.01857
O11 -0.00219 0.00174 0.00186
O12 0.00244 0.00186 -0.00236
O13 -0.00251 0.00032 0.00862
O14 -0.01816 -0.02546 0.03631
O15 0.00851 -0.00499 -0.00654
O16 0.01164 -0.00134 0.03745
O17 -0.00041 -0.00160 -0.00070
O18 0.00095 -0.00198 0.00575
O19 0.00323 0.00190 -0.00679
O20 -0.00047 -0.00328 0.00721
O21 0.00248 -0.00306 -0.00059
O22 -0.12408 0.06468 -0.23337
O23 0.00129 0.00131 0.00093
O24 -0.00146 -0.00159 -0.00039
O25 -0.00042 0.00059 0.00319
O26 -0.00013 0.00352 -0.00537
O27 0.00148 0.00188 0.00370
O28 0.00203 0.00248 0.00547
Al1 0.00015 0.00616 0.00101
Al2 -0.00017 0.00322 0.00530
Al3 0.01011 -0.00384 -0.01275
Al4 -0.00565 0.00249 -0.00651
Al5 0.01904 0.01790 0.04652
Al6 -0.00189 -0.00052 0.00848
Al7 -0.00412 0.00461 -0.01145
Al8 0.00753 0.00628 -0.00630
Al9 -0.00454 -0.00076 0.00772
Al10 0.07422 -0.01982 0.07736
Al11 0.00021 -0.00184 -0.00544
Al12 0.00298 -0.00411 -0.00440
Al13 -0.00186 -0.00066 0.00227
Al14 0.00748 -0.05026 0.05091
Al15 -0.00023 -0.00118 -0.00217
Al16 -0.00359 -0.00331 -0.00787
Sc1 0.00351 0.00902 -0.01541
Y1 0.00214 -0.00631 -0.00759
Hg1 -0.00093 -0.00026 -0.00163
Hg2 0.00443 -0.00124 -0.00375

O22 moved by 0.00176 0.00204 -0.01476; energy -58275.984970
O1 -0.00415 0.00331 0.00717
O2 -0.00044 0.00142 -0.00129
O3 0.00318 -0.02122 -0.02419
O4 0.00187 0.00067 -0.00595
O5 0.00320 0.00789 0.00826
O6 0.00213 -0.00118 -0.00856
O7 0.00196 -0.00188 0.00161
O8 -0.00155 0.00139 0.00357
O9 0.00314 -0.00026 0.00900
O10 -0.01708 0.00324 -0.01912
O11 0.00074 -0.00077 -0.00277
O12 -0.00161 -0.00228 0.00136
O13 0.00224 -0.00108 -0.00975
O14 0.01791 0.02458 -0.03482
O15 -0.00873 0.00501 0.00752
O16 -0.01177 0.00129 -0.03803
O17 0.00037 0.00190 0.00092
O18 -0.00125 0.00239 -0.00622
O19 -0.00324 -0.00183 0.00776
O20 0.00024 0.00376 -0.00772
O21 -0.00234 0.00344 0.00078
O22 0.12774 -0.06196 0.23300
O23 0.00082 0.00101 -0.00032
O24 0.00115 0.00116 0.00052
O25 -0.00054 -0.00066 -0.00279
O26 -0.00055 -0.00322 0.00574
O27 -0.00132 -0.00231 -0.00519
O28 -0.00235 -0.00194 -0.00673
Al1 0.00015 -0.00633 -0.00238
Al2 0.00066 -0.00274 -0.00582
Al3 -0.00988 0.00383 0.01455
Al4 0.00581 -0.00161 0.00644
Al5 -0.01799 -0.01939 -0.04701
Al6 0.00167 -0.00004 -0.00791
Al7 0.00327 -0.00522 0.01181
Al8 -0.00666 -0.00572 0.00786
Al9 0.00479 0.00099 -0.00962
Al10 -0.07859 0.02009 -0.07966
Al11 0.00064 -0.00013 0.00603
Al12 -0.00334 0.00463 0.00575
Al13 0.00165 0.00129 -0.00411
Al14 -0.00687 0.04688 -0.05034
Al15 0.00005 0.00141 0.00263
Al16 0.00349 0.00357 0.01108
Sc1 -0.00353 -0.00807 0.01680
Y1 -0.00092 0.00605 0.00792
Hg1 -0.00097 -0.00290 -0.00062
Hg2 -0.00326 0.00154 0.00283

O23 moved by 0.01500 0.00000 0.00000; energy -58275.985714
O1 0.00249 0.00133 -0.00124
O2 0.01143 -0.00882 -0.00111
O3 0.00128 0.00060 0.00139
O4 0.00162 -0.00081 -0.00279
O5 0.00271 -0.00110 0.00114
O6 -0.00060 0.00030 -0.00122
O7 -0.00170 -0.00006 -0.00103
O8 -0.00683 0.00158 -0.00369
O9 -0.00108 -0.00008 -0.00401
O10 0.00045 0.00000 -0.00037
O11 0.05243 -0.01228 0.00517
O12 -0.00018 -0.00127 -0.00134
O13 0.00261 -0.00031 0.00084
O14 0.00037 0.00141 0.00145
O15 -0.00190 -0.00237 0.00202
O16 0.00683 0.01015 -0.00030
O17 -0.00111 0.00054 -0.00062
O18 -0.00123 -0.00155 0.00416
O19 -0.00800 0.00085 0.00188
O20 0.00394 0.00210 -0.00399
O21 0.00212 -0.00019 0.00188
O22 0.00248 0.00201 0.00063
O23 -0.12428 0.00468 -0.04907
O24 -0.00056 -0.00088 -0.00128
O25 -0.00407 0.00177 -0.01540
O26 0.01524 0.00161 0.02170
O27 -0.00204 -0.00114 -0.00066
O28 0.00381 0.00216 0.00679
Al1 -0.00712 0.00783 -0.00457
Al2 -0.00142 0.00015 0.00073
Al3 -0.00109 -0.00039 0.00117
Al4 0.00288 0.00122 -0.00112
Al5 -0.00264 -0.00024 0.00034
Al6 0.00438 0.00030 0.00071
Al7 -0.00393 -0.00133 -0.00255
Al8 0.00009 -0.00124 0.00257
Al9 0.00275 -0.00150 0.00026
Al10 0.00077 -0.00209 -0.00370
Al11 0.03921 -0.00696 0.01471
Al12 -0.00514 0.00176 -0.00127
Al13 0.03525 0.00148 0.01660
Al14 -0.00617 -0.00599 -0.00544
Al15 0.00153 0.00316 0.00290
Al16 0.00112 -0.00239 -0.00054
Sc1 -0.00570 0.00366 0.00524
Y1 -0.02288 -0.00872 0.00631
Hg1 0.01003 0.01324 0.00020
Hg2 0.00181 -0.00218 0.00654

O23 moved by -0.01500 0.00000 0.00000; energy -58275.985678
O1 -0.00279 -0.00116 0.00178
O2 -0.01166 0.00822 0.00115
O3 -0.00135 -0.00073 -0.00153
O4 -0.00131 0.00044 0.00152
O5 -0.00318 0.00179 -0.00088
O6 0.00122 -0.00038 0.00072
O7 0.00131 -0.00028 0.00061
O8 0.00669 -0.00107 0.00464
O9 0.00151 0.00020 0.00639
O10 -0.00054 0.00014 -0.00052
O11 -0.05462 0.01377 -0.00614
O12 0.00105 0.00086 0.00035
O13 -0.00285 -0.00045 -0.00196
O14 -0.00013 -0.00156 -0.00075
O15 0.00160 0.00248 -0.00114
O16 -0.00657 -0.01000 0.00053
O17 0.00111 -0.00025 0.00087
O18 0.00096 0.00198 -0.00461
O19 0.00780 -0.00103 -0.00119
O20 -0.00417 -0.00153 0.00324
O21 -0.00198 0.00058 -0.00164
O22 -0.00227 -0.00173 -0.00093
O23 0.12740 -0.00307 0.05405
O24 0.00021 0.00047 0.00142
O25 0.00286 -0.00185 0.01596
O26 -0.01575 -0.00142 -0.02098
O27 0.00219 0.00068 -0.00084
O28 -0.00415 -0.00164 -0.00814
Al1 0.00731 -0.00786 0.00321
Al2 0.00177 0.00036 -0.00132
Al3 0.00127 0.00044 0.00063
Al4 -0.00270 -0.00034 0.00103
Al5 0.00309 -0.00183 -0.00047
Al6 -0.00451 -0.00096 -0.00022
Al7 0.00305 0.00063 0.00295
Al8 0.00082 0.00180 -0.00099
Al9 -0.00257 0.00171 -0.00225
Al10 -0.00108 0.00197 0.00229
Al11 -0.03968 0.00584 -0.01688
Al12 0.00478 -0.00120 0.00265
Al13 -0.03560 -0.00097 -0.01956
Al14 0.00602 0.00575 0.00558
Al15 -0.00168 -0.00296 -0.00246
Al16 -0.00124 0.00270 0.00377
Sc1 0.00565 -0.00256 -0.00382
Y1 0.02562 0.00867 -0.00626
Hg1 -0.01236 -0.01705 -0.00242
Hg2 -0.00061 0.00240 -0.00743

O23 moved by -0.00192 0.01488 0.00000; energy -58275.985944
O1 -0.00144 -0.00047 0.00068
O2 -0.00464 0.00064 0.00128
O3 0.00040 0.00005 0.00014
O4 0.00063 -0.00095 -0.00042
O5 0.00072 -0.00044 -0.00130
O6 0.00098 0.00189 -0.00049
O7 -0.00172 0.00159 0.00044
O8 0.00263 -0.00225 -0.00940
O9 -0.00224 0.00183 -0.00442
O10 0.00007 0.00181 -0.00100
O11 -0.02482 0.00869 -0.00083
O12 0.00014 -0.00053 -0.00301
O13 0.00089 0.00031 0.00259
O14 0.00090 0.00047 0.00072
O15 -0.00088 0.00319 -0.00001
O16 0.01124 0.01405 -0.00097
O17 -0.00040 -0.00080 -0.00057
O18 -0.00420 0.00416 -0.00351
O19 -0.00085 0.01091 0.02030
O20 0.00095 0.00073 -0.00191
O21 0.00040 -0.00069 -0.00059
O22 0.00262 0.00158 0.00047
O23 0.02192 -0.09143 0.00774
O24 0.00024 -0.00111 -0.00299
O25 0.00444 -0.00956 -0.01267
O26 -0.00071 -0.00618 -0.00123
O27 -0.00041 0.00083 0.00120
O28 -0.00015 -0.00202 0.00065
Al1 0.00068 0.00093 0.00280
Al2 -0.00244 0.00307 0.00223
Al3 -0.00128 -0.00074 0.00027
Al4 0.00012 -0.00308 0.00113
Al5 -0.00171 -0.00217 0.00183
Al6 0.00304 -0.00247 0.00336
Al7 0.00089 -0.00228 0.00107
Al8 -0.00090 -0.00186 0.00375
Al9 0.00699 -0.00309 -0.00463
Al10 -0.00566 -0.00901 -0.00358
Al11 0.00279 0.02629 -0.00052
Al12 -0.00163 0.00174 0.00099
Al13 -0.00315 0.03129 0.00032
Al14 -0.00079 0.00001 0.00015
Al15 0.00079 0.00497 0.00069
Al16 -0.00037 0.00016 0.00054
Sc1 -0.00533 -0.00621 -0.00235
Y1 -0.00976 0.01139 -0.00051
Hg1 0.00300 0.03277 -0.00134
Hg2 0.00802 -0.01800 0.00292

O23 moved by 0.00192 -0.01488 0.00000; energy -58275.985903
O1 0.00107 0.00061 -0.00014
O2 0.00424 -0.00093 -0.00126
O3 -0.00048 -0.00016 -0.00027
O4 -0.00031 0.00064 -0.00082
O5 -0.00125 0.00118 0.00156
O6 -0.00032 -0.00199 -0.00001
O7 0.00134 -0.00190 -0.00082
O8 -0.00282 0.00278 0.01062
O9 0.00267 -0.00169 0.00683
O10 -0.00018 -0.00167 0.00010
O11 0.02325 -0.00798 -0.00014
O12 0.00072 0.00012 0.00206
O13 -0.00116 -0.00107 -0.00375
O14 -0.00064 -0.00067 -0.00001
O15 0.00062 -0.00304 0.00087
O16 -0.01086 -0.01398 0.00116
O17 0.00040 0.00108 0.00087
O18 0.00384 -0.00373 0.00296
O19 0.00072 -0.01088 -0.01913
O20 -0.00122 -0.00025 0.00141
O21 -0.00030 0.00106 0.00083
O22 -0.00242 -0.00133 -0.00077
O23 -0.01790 0.09600 -0.00533
O24 -0.00055 0.00073 0.00317
O25 -0.00548 0.00937 0.01337
O26 -0.00011 0.00637 0.00138
O27 0.00057 -0.00128 -0.00273
O28 -0.00016 0.00256 -0.00194
Al1 -0.00042 -0.00113 -0.00410
Al2 0.00289 -0.00257 -0.00286
Al3 0.00147 0.00078 0.00151
Al4 0.00003 0.00395 -0.00120
Al5 0.00219 0.00008 -0.00199
Al6 -0.00323 0.00182 -0.00292
Al7 -0.00167 0.00167 -0.00067
Al8 0.00174 0.00246 -0.00224
Al9 -0.00672 0.00331 0.00258
Al10 0.00523 0.00883 0.00219
Al11 -0.00254 -0.02814 0.00022
Al12 0.00129 -0.00124 0.00032
Al13 0.00279 -0.03102 -0.00349
Al14 0.00072 -0.00013 0.00005
Al15 -0.00097 -0.00484 -0.00029
Al16 0.00029 0.00010 0.00268
Sc1 0.00538 0.00723 0.00379
Y1 0.01112 -0.01167 0.00084
Hg1 -0.00598 -0.03780 -0.00072
Hg2 -0.00693 0.01834 -0.00378

O23 moved by -0.00176 -0.00204 0.01476; energy -58275.983854
O1 -0.00175 0.00181 0.00342
O2 0.00035 0.00075 -0.00720
O3 -0.00033 0.00140 0.00386
O4 -0.00138 0.00294 0.00120
O5 -0.00067 -0.00178 0.00101
O6 -0.00105 -0.00284 0.00139
O7 -0.00024 0.00101 0.00494
O8 -0.00682 -0.01248 0.02646
O9 -0.00151 0.00004 0.00255
O10 0.00050 -0.00003 0.00419
O11 0.00308 -0.00464 -0.00988
O12 0.00007 -0.00172 0.00881
O13 -0.00027 -0.00012 -0.00157
O14 -0.00009 -0.00015 0.00475
O15 0.00208 -0.00159 0.00010
O16 -0.00023 -0.00333 -0.00628
O17 0.00085 -0.00078 0.00897
O18 0.00454 -0.00552 0.00436
O19 0.00046 0.01587 0.01280
O20 -0.00364 -0.00174 0.00275
O21 -0.00017 -0.00091 0.00600
O22 0.00185 0.00217 0.00089
O23 -0.03593 0.01105 -0.38265
O24 -0.00214 0.00205 0.01131
O25 -0.02573 -0.00876 0.06088
O26 0.01824 0.00205 0.01369
O27 0.00080 0.00376 0.00244
O28 0.00837 0.00382 0.00704
Al1 -0.00647 0.00700 0.00314
Al2 0.00781 -0.00051 -0.01177
Al3 0.00071 -0.00144 -0.00361
Al4 0.00118 0.00211 -0.00633
Al5 0.00060 -0.00056 -0.00510
Al6 -0.00345 0.00756 -0.00968
Al7 -0.00251 0.00187 -0.00514
Al8 0.00631 0.00977 -0.01288
Al9 0.00503 -0.00226 -0.01049
Al10 -0.00672 -0.00534 0.00560
Al11 0.00545 -0.00939 0.03956
Al12 -0.00143 0.00071 -0.00610
Al13 0.02369 0.01380 0.21685
Al14 -0.00307 -0.00433 -0.00930
Al15 0.00252 -0.01207 -0.01264
Al16 -0.00069 -0.00406 -0.00349
Sc1 0.00309 0.00098 0.00614
Y1 0.01128 -0.00192 0.02285
Hg1 -0.00257 -0.01001 0.01539
Hg2 -0.00004 0.00577 0.00075

O23 moved by 0.00176 0.00204 -0.01476; energy -58275.983921
O1 0.00134 -0.00161 -0.00289
O2 -0.00087 -0.00103 0.00717
O3 0.00025 -0.00153 -0.00399
O4 0.00172 -0.00331 -0.00237
O5 0.00011 0.00246 -0.00081
O6 0.00172 0.00280 -0.00182
O7 -0.00014 -0.00133 -0.00532
O8 0.00651 0.01262 -0.02459
O9 0.00190 0.00003 -0.00025
O10 -0.00062 0.00018 -0.00505
O11 -0.00418 0.00552 0.00902
O12 0.00072 0.00122 -0.00971
O13 -0.00001 -0.00066 0.00050
O14 0.00035 -0.00001 -0.00402
O15 -0.00229 0.00168 0.00069
O16 0.00053 0.00328 0.00644
O17 -0.00088 0.00115 -0.00866
O18 -0.00489 0.00597 -0.00480
O19 -0.00054 -0.01567 -0.01188
O20 0.00343 0.00226 -0.00317
O21 0.00027 0.00129 -0.00573
O22 -0.00163 -0.00187 -0.00124
O23 0.03729 -0.01332 0.36890
O24 0.00192 -0.00249 -0.01113
O25 0.02547 0.00902 -0.06213
O26 -0.01870 -0.00181 -0.01334
O27 -0.00064 -0.00425 -0.00390
O28 -0.00881 -0.00331 -0.00835
Al1 0.00663 -0.00707 -0.00427
Al2 -0.00718 0.00099 0.01106
Al3 -0.00054 0.00148 0.00535
Al4 -0.00100 -0.00126 0.00618
Al5 -0.00011 -0.00148 0.00500
Al6 0.00321 -0.00798 0.01010
Al7 0.00171 -0.00252 0.00546
Al8 -0.00554 -0.00931 0.01438
Al9 -0.00473 0.00239 0.00843
Al10 0.00624 0.00514 -0.00682
Al11 -0.00809 0.00900 -0.04298
Al12 0.00106 -0.00019 0.00737
Al13 -0.02091 -0.01073 -0.19934
Al14 0.00297 0.00410 0.00944
Al15 -0.00272 0.01239 0.01302
Al16 0.00063 0.00440 0.00666
Sc1 -0.00310 0.00006 -0.00492
Y1 -0.00985 0.00169 -0.02270
Hg1 0.00066 0.00712 -0.01740
Hg2 0.00131 -0.00553 -0.00156

O24 moved by 0.01500 0.00000 0.00000; energy -58275.984876
O1 0.00466 0.00134 -0.00119
O2 0.00033 -0.00006 0.00100
O3 0.02400 -0.01221 0.00106
O4 -0.00643 -0.01687 0.01840
O5 0.00570 -0.00073 0.00122
O6 -0.00364 -0.00217 -0.00214
O7 -0.00727 0.00593 0.00022
O8 0.00770 -0.00592 0.02407
O9 0.00071 0.00364 0.00466
O10 0.00613 0.00222 -0.00106
O11 0.00077 0.00067 0.00096
O12 0.05653 0.02323 0.00366
O13 0.00155 0.00027 0.00138
O14 -0.00268 0.00807 0.00052
O15 -0.00245 -0.00365 -0.00437
O16 -0.00059 -0.00119 0.00064
O17 0.01075 -0.01442 0.00037
O18 0.00428 0.00037 0.00100
O19 -0.00190 -0.00129 0.00173
O20 0.00354 0.01724 0.02775
O21 0.02852 0.01415 -0.00167
O22 0.00128 0.00023 -0.00134
O23 0.00066 0.00151 -0.00180
O24 -0.23555 -0.01733 -0.02805
O25 0.00776 -0.00757 -0.02865
O26 -0.00215 0.00137 -0.00369
O27 -0.00028 0.00358 -0.00355
O28 0.00699 -0.00038 0.00149
Al1 -0.00231 0.00036 0.00424
Al2 -0.01897 0.00930 -0.00204
Al3 0.00711 0.00498 0.00133
Al4 -0.00133 0.00127 0.00366
Al5 -0.01243 -0.00716 -0.00369
Al6 0.03495 0.00143 0.00181
Al7 -0.00628 -0.00926 -0.00213
Al8 0.04010 -0.00188 -0.00125
Al9 -0.00212 0.00073 -0.00477
Al10 0.00087 0.00170 -0.00074
Al11 -0.00858 -0.00037 0.00171
Al12 0.01948 0.00347 -0.00282
Al13 0.00659 0.00449 -0.00265
Al14 -0.00262 -0.00702 0.00633
Al15 0.04153 0.00249 -0.00750
Al16 -0.01201 -0.00555 0.00560
Sc1 0.00058 0.00315 -0.00238
Y1 0.00794 0.00133 -0.00277
Hg1 -0.00172 -0.00262 -0.00325
Hg2 0.00030 -0.00086 -0.00129

O24 moved by -0.01500 0.00000 0.00000; energy -58275.984894
O1 -0.00498 -0.00116 0.00170
O2 -0.00078 -0.00031 -0.00102
O3 -0.02386 0.01172 -0.00113
O4 0.00648 0.01675 -0.01985
O5 -0.00622 0.00145 -0.00106
O6 0.00430 0.00211 0.00165
O7 0.00696 -0.00601 -0.00057
O8 -0.00777 0.00636 -0.02310
O9 -0.00024 -0.00355 -0.00228
O10 -0.00621 -0.00213 0.00020
O11 -0.00224 0.00032 -0.00187
O12 -0.05718 -0.02434 -0.00469
O13 -0.00187 -0.00105 -0.00248
O14 0.00282 -0.00830 0.00019
O15 0.00213 0.00381 0.00523
O16 0.00087 0.00121 -0.00048
O17 -0.01076 0.01497 -0.00009
O18 -0.00456 0.00005 -0.00143
O19 0.00176 0.00129 -0.00082
O20 -0.00393 -0.01660 -0.02804
O21 -0.02779 -0.01334 0.00193
O22 -0.00110 0.00003 0.00100
O23 0.00144 0.00082 0.00233
O24 0.23239 0.01958 0.02396
O25 -0.00856 0.00757 0.02928
O26 0.00141 -0.00118 0.00393
O27 0.00048 -0.00405 0.00209
O28 -0.00730 0.00092 -0.00267
Al1 0.00260 -0.00045 -0.00540
Al2 0.01933 -0.00887 0.00154
Al3 -0.00680 -0.00489 0.00039
Al4 0.00142 -0.00042 -0.00377
Al5 0.01290 0.00517 0.00370
Al6 -0.03547 -0.00294 -0.00240
Al7 0.00554 0.00857 0.00240
Al8 -0.03902 0.00266 0.00298
Al9 0.00230 -0.00055 0.00269
Al10 -0.00127 -0.00190 -0.00059
Al11 0.00937 -0.00162 -0.00111
Al12 -0.01477 -0.00345 0.00707
Al13 -0.00677 -0.00378 0.00084
Al14 0.00257 0.00674 -0.00611
Al15 -0.04300 -0.00395 0.00998
Al16 0.01191 0.00592 -0.00254
Sc1 -0.00055 -0.00215 0.00379
Y1 -0.00669 -0.00164 0.00318
Hg1 -0.00019 -0.00053 0.00104
Hg2 0.00090 0.00115 0.00042

O24 moved by -0.00192 0.01488 0.00000; energy -58275.984780
O1 -0.00065 0.00166 -0.00174
O2 -0.00043 -0.00327 -0.00182
O3 -0.01567 0.01010 -0.00220
O4 -0.01092 0.02168 -0.04408
O5 -0.00086 -0.00248 0.00116
O6 -0.00104 0.00917 0.00113
O7 0.01205 0.05304 0.00404
O8 -0.00538 -0.00517 -0.00735
O9 0.00401 0.00132 0.00493
O10 0.00079 0.00722 -0.00085
O11 0.00053 0.00018 0.00117
O12 0.01190 -0.00557 0.00048
O13 -0.00111 0.00542 0.00034
O14 0.00675 0.02560 0.00190
O15 -0.00328 0.00269 0.01123
O16 -0.00002 0.00362 0.00004
O17 -0.01401 0.02236 -0.00132
O18 0.00029 0.00259 0.00051
O19 -0.00024 0.00405 0.00139
O20 0.01567 0.01108 0.02999
O21 0.01065 -0.00137 -0.00172
O22 0.00007 0.00389 -0.00088
O23 0.00043 0.00011 0.00259
O24 0.01317 -0.24886 -0.01598
O25 -0.01219 -0.00472 0.01784
O26 0.00041 -0.00056 -0.00348
O27 0.00346 0.00100 -0.00353
O28 -0.00187 -0.00400 -0.00295
Al1 0.00161 0.00634 -0.00101
Al2 0.00265 0.00877 0.00242
Al3 0.01182 -0.02043 0.00342
Al4 -0.00283 -0.01159 0.00220
Al5 0.00116 -0.00383 -0.00469
Al6 -0.00638 0.03183 -0.00155
Al7 -0.00815 -0.00841 -0.00069
Al8 -0.00512 0.03585 0.00956
Al9 -0.00544 -0.01348 -0.00391
Al10 0.00186 -0.00530 -0.00234
Al11 0.00445 0.00048 -0.00146
Al12 -0.00767 0.03816 0.00264
Al13 0.00049 -0.00136 0.00182
Al14 -0.00561 -0.00470 0.00629
Al15 0.00248 0.04256 -0.00655
Al16 0.00118 -0.00184 0.00658
Sc1 0.00105 -0.00829 0.00472
Y1 0.00018 0.00617 -0.00572
Hg1 -0.00074 -0.00036 -0.00029
Hg2 0.00044 -0.00133 -0.00228

O24 moved by 0.00192 -0.01488 0.00000; energy -58275.984808
O1 0.00026 -0.00152 0.00226
O2 -0.00002 0.00293 0.00184
O3 0.01585 -0.01021 0.00210
O4 0.01136 -0.02192 0.04341
O5 0.00034 0.00319 -0.00089
O6 0.00170 -0.00920 -0.00151
O7 -0.01278 -0.05473 -0.00457
O8 0.00528 0.00543 0.00860
O9 -0.00362 -0.00117 -0.00255
O10 -0.00094 -0.00705 -0.00001
O11 -0.00199 0.00081 -0.00207
O12 -0.01081 0.00530 -0.00139
O13 0.00083 -0.00615 -0.00143
O14 -0.00623 -0.02524 -0.00114
O15 0.00303 -0.00247 -0.01041
O16 0.00031 -0.00362 0.00014
O17 0.01363 -0.02187 0.00160
O18 -0.00059 -0.00220 -0.00094
O19 0.00011 -0.00407 -0.00055
O20 -0.01572 -0.01065 -0.03017
O21 -0.01058 0.00158 0.00198
O22 0.00014 -0.00359 0.00053
O23 0.00167 0.00221 -0.00207
O24 -0.01008 0.24441 0.01179
O25 0.01135 0.00448 -0.01752
O26 -0.00111 0.00070 0.00372
O27 -0.00331 -0.00140 0.00206
O28 0.00153 0.00454 0.00166
Al1 -0.00135 -0.00642 -0.00030
Al2 -0.00212 -0.00815 -0.00302
Al3 -0.01169 0.02034 -0.00180
Al4 0.00308 0.01245 -0.00246
Al5 -0.00069 0.00166 0.00452
Al6 0.00518 -0.03332 0.00052
Al7 0.00725 0.00784 0.00099
Al8 0.00411 -0.02920 -0.00438
Al9 0.00579 0.01368 0.00199
Al10 -0.00229 0.00507 0.00104
Al11 -0.00366 -0.00245 0.00209
Al12 0.00755 -0.03738 -0.00118
Al13 -0.00065 0.00211 -0.00354
Al14 0.00540 0.00456 -0.00606
Al15 -0.00393 -0.04295 0.00827
Al16 -0.00128 0.00206 -0.00336
Sc1 -0.00103 0.00929 -0.00336
Y1 0.00108 -0.00649 0.00612
Hg1 -0.00117 -0.00280 -0.00192
Hg2 0.00076 0.00161 0.00141

O24 moved by -0.00176 -0.00204 0.01476; energy -58275.984688
O1 0.00066 -0.00191 -0.00058
O2 -0.00081 -0.00059 0.00893
O3 -0.00160 0.00237 -0.00796
O4 0.01815 -0.04550 0.03963
O5 -0.00109 0.00170 -0.00010
O6 -0.00097 -0.00010 -0.00421
O7 0.00077 0.00365 -0.01139
O8 0.02397 -0.00779 0.02782
O9 0.00235 0.00258 0.00103
O10 -0.00010 -0.00057 -0.00474
O11 0.00128 0.00151 0.00290
O12 -0.00068 0.00086 -0.01325
O13 0.00308 -0.00060 -0.00318
O14 -0.00084 -0.00663 -0.00773
O15 -0.00601 0.01246 0.01770
O16 -0.00227 -0.00032 0.00702
O17 0.00132 -0.00241 -0.00725
O18 -0.00135 0.00275 -0.00252
O19 0.00021 -0.00064 0.00177
O20 0.02035 0.02515 0.02292
O21 -0.00729 -0.00415 -0.00805
O22 -0.00092 0.00064 -0.00029
O23 -0.00014 -0.00197 0.01085
O24 0.00637 0.02124 -0.26181
O25 -0.02950 0.01101 0.03518
O26 -0.00295 -0.00426 0.00836
O27 -0.00362 -0.00386 -0.00241
O28 0.00078 -0.00111 -0.00185
Al1 0.00826 0.00173 -0.01357
Al2 -0.00454 0.00082 0.00683
Al3 -0.00287 0.00550 0.01506
Al4 0.00117 0.00059 0.00764
Al5 0.00157 -0.00215 0.00359
Al6 -0.00964 -0.00975 0.02530
Al7 -0.00502 -0.00403 0.01242
Al8 -0.00552 0.00555 0.04687
Al9 -0.00044 0.00104 0.00133
Al10 0.00329 -0.00632 -0.00604
Al11 0.00988 -0.00112 -0.00725
Al12 0.00005 -0.00186 0.04213
Al13 0.00061 0.00813 -0.01294
Al14 0.00356 0.00542 0.00174
Al15 -0.01678 -0.01248 0.06125
Al16 0.00011 0.00089 0.00790
Sc1 -0.00062 0.00736 -0.01151
Y1 -0.00197 0.00023 -0.01716
Hg1 -0.00081 -0.00148 -0.00699
Hg2 0.00054 -0.00157 -0.00340

O24 moved by 0.00176 0.00204 -0.01476; energy -58275.984710
O1 -0.00103 0.00208 0.00118
O2 0.00038 0.00025 -0.00894
O3 0.00146 -0.00240 0.00782
O4 -0.01734 0.04409 -0.04003
O5 0.00060 -0.00101 0.00041
O6 0.00161 -0.00001 0.00366
O7 -0.00110 -0.00377 0.01109
O8 -0.02472 0.00831 -0.02707
O9 -0.00195 -0.00249 0.00142
O10 -0.00001 0.00070 0.00384
O11 -0.00274 -0.00052 -0.00382
O12 0.00181 -0.00117 0.01237
O13 -0.00333 -0.00018 0.00198
O14 0.00105 0.00631 0.00846
O15 0.00583 -0.01258 -0.01716
O16 0.00256 0.00029 -0.00684
O17 -0.00125 0.00262 0.00756
O18 0.00103 -0.00230 0.00200
O19 -0.00037 0.00063 -0.00082
O20 -0.02021 -0.02417 -0.02326
O21 0.00724 0.00445 0.00839
O22 0.00115 -0.00037 0.00003
O23 0.00223 0.00429 -0.01031
O24 -0.00239 -0.01720 0.25790
O25 0.02787 -0.01078 -0.03406
O26 0.00230 0.00454 -0.00821
O27 0.00376 0.00338 0.00089
O28 -0.00114 0.00163 0.00052
Al1 -0.00815 -0.00184 0.01241
Al2 0.00504 -0.00033 -0.00765
Al3 0.00305 -0.00546 -0.01315
Al4 -0.00101 0.00029 -0.00764
Al5 -0.00109 0.00005 -0.00388
Al6 0.00822 0.00751 -0.02666
Al7 0.00423 0.00343 -0.01193
Al8 0.00601 -0.00396 -0.04493
Al9 0.00068 -0.00082 -0.00352
Al10 -0.00374 0.00620 0.00467
Al11 -0.00897 -0.00085 0.00789
Al12 0.00066 0.00225 -0.04033
Al13 -0.00077 -0.00751 0.01121
Al14 -0.00371 -0.00565 -0.00173
Al15 0.01301 0.00933 -0.05697
Al16 -0.00019 -0.00062 -0.00457
Sc1 0.00064 -0.00627 0.01290
Y1 0.00315 -0.00057 0.01757
Hg1 -0.00108 -0.00164 0.00483
Hg2 0.00066 0.00186 0.00251

O25 moved by 0.01500 0.00000 0.00000; energy -58275.985067
O1 0.00089 0.00065 0.00049
O2 0.00114 -0.00417 0.00272
O3 0.00543 0.00070 0.00062
O4 0.01586 -0.02039 -0.00483
O5 0.00170 -0.00007 0.00127
O6 -0.00505 0.00415 -0.00105
O7 -0.00348 -0.00295 -0.00179
O8 -0.00216 0.00098 -0.00176
O9 -0.00107 0.00112 0.00203
O10 0.00193 -0.00038 0.00232
O11 0.01166 0.00169 -0.00297
O12 0.00167 0.00654 0.01231
O13 0.00653 0.00060 0.00000
O14 0.00144 0.00320 -0.00251
O15 -0.00051 -0.00116 -0.00082
O16 -0.00127 0.00181 0.00237
O17 -0.00295 -0.00563 0.00709
O18 0.02670 -0.02146 0.00292
O19 -0.00121 -0.00134 -0.00001
O20 0.05446 0.01913 -0.00908
O21 0.00616 -0.00011 -0.00147
O22 0.00126 0.00054 0.00010
O23 -0.00234 0.00570 -0.02553
O24 0.00789 -0.01103 -0.02968
O25 -0.20883 0.00914 0.05667
O26 -0.00177 0.00023 0.00002
O27 -0.00462 0.00745 0.00124
O28 0.03236 0.01189 0.00408
Al1 -0.00103 -0.00018 -0.00156
Al2 -0.00224 0.00191 -0.00465
Al3 -0.00231 0.00254 0.00493
Al4 0.00857 0.00702 -0.00527
Al5 -0.00360 -0.00232 -0.00224
Al6 0.00913 0.00362 0.00433
Al7 -0.01650 -0.00836 -0.00007
Al8 0.04135 0.00074 -0.00610
Al9 0.00111 0.00132 -0.00138
Al10 0.00071 0.00114 -0.00192
Al11 0.00002 0.00318 0.01908
Al12 -0.02108 0.00825 0.00004
Al13 0.00258 0.00118 0.00341
Al14 -0.00295 -0.00112 0.00082
Al15 0.04274 -0.01645 -0.01607
Al16 -0.00424 -0.00936 -0.00279
Sc1 -0.00229 0.00267 -0.00285
Y1 0.01100 0.00247 -0.00425
Hg1 -0.00259 -0.00384 0.00125
Hg2 -0.00021 -0.00123 0.00056

O25 moved by -0.01500 0.00000 0.00000; energy -58275.985071
O1 -0.00122 -0.00049 0.00009
O2 -0.00159 0.00375 -0.00270
O3 -0.00552 -0.00082 -0.00080
O4 -0.01549 0.01975 0.00352
O5 -0.00221 0.00077 -0.00100
O6 0.00561 -0.00441 0.00054
O7 0.00309 0.00263 0.00143
O8 0.00198 -0.00058 0.00299
O9 0.00150 -0.00100 0.00040
O10 -0.00201 0.00055 -0.00322
O11 -0.01314 -0.00068 0.00211
O12 -0.00069 -0.00693 -0.01321
O13 -0.00683 -0.00136 -0.00115
O14 -0.00123 -0.00338 0.00320
O15 0.00024 0.00131 0.00169
O16 0.00154 -0.00177 -0.00219
O17 0.00307 0.00577 -0.00664
O18 -0.02730 0.02244 -0.00339
O19 0.00105 0.00134 0.00094
O20 -0.05331 -0.01803 0.00831
O21 -0.00604 0.00049 0.00163
O22 -0.00105 -0.00026 -0.00041
O23 0.00459 -0.00340 0.02608
O24 -0.00843 0.01061 0.02967
O25 0.20992 -0.01150 -0.05814
O26 0.00106 -0.00007 0.00030
O27 0.00488 -0.00779 -0.00273
O28 -0.03335 -0.01173 -0.00540
Al1 0.00128 0.00009 0.00026
Al2 0.00263 -0.00141 0.00397
Al3 0.00257 -0.00249 -0.00315
Al4 -0.00851 -0.00618 0.00524
Al5 0.00405 0.00021 0.00205
Al6 -0.00935 -0.00426 -0.00399
Al7 0.01571 0.00763 0.00056
Al8 -0.03955 0.00127 0.00614
Al9 -0.00087 -0.00107 -0.00075
Al10 -0.00112 -0.00132 0.00056
Al11 -0.00329 -0.00478 -0.01623
Al12 0.02087 -0.00766 0.00147
Al13 -0.00275 -0.00050 -0.00518
Al14 0.00284 0.00092 -0.00067
Al15 -0.04347 0.01668 0.01666
Al16 0.00404 0.00974 0.00610
Sc1 0.00236 -0.00159 0.00427
Y1 -0.00868 -0.00267 0.00574
Hg1 0.00067 0.00071 -0.00348
Hg2 0.00141 0.00148 -0.00148

O25 moved by -0.00192 0.01488 0.00000; energy -58275.984738
O1 -0.00220 0.00011 -0.00135
O2 -0.00139 -0.00002 -0.00103
O3 -0.00124 0.00200 0.00196
O4 -0.01798 0.02161 0.00458
O5 0.00086 -0.00064 0.00158
O6 0.00942 0.03609 -0.00396
O7 -0.00091 0.00631 0.00088
O8 0.00025 -0.00185 0.00176
O9 -0.00007 0.00217 0.00272
O10 0.00034 0.00597 0.00020
O11 -0.00207 -0.00050 0.00106
O12 0.00729 0.00262 0.01260
O13 -0.00052 0.00574 -0.00093
O14 0.00279 0.00065 -0.00209
O15 -0.00043 0.00107 0.00174
O16 0.00195 0.00254 0.00293
O17 -0.00452 0.00981 -0.01811
O18 -0.02740 0.01979 -0.00400
O19 0.00012 0.00034 -0.00050
O20 0.01123 -0.00683 -0.00316
O21 -0.00069 -0.00272 -0.00192
O22 0.00044 0.00120 0.00065
O23 0.00331 -0.00856 -0.00663
O24 -0.00875 -0.00429 0.01323
O25 0.03495 -0.24976 -0.03999
O26 -0.00067 -0.00078 0.00021
O27 0.00506 0.03000 0.00385
O28 0.00826 -0.00386 -0.00033
Al1 0.00006 0.00052 -0.00132
Al2 0.00125 0.00885 0.00115
Al3 -0.00255 -0.01208 0.00192
Al4 0.00772 -0.02201 0.00251
Al5 -0.00169 -0.00497 -0.00324
Al6 0.00043 -0.00246 -0.00479
Al7 0.00332 -0.00327 0.00614
Al8 -0.00289 0.03656 0.00004
Al9 0.00112 -0.00614 0.00171
Al10 0.00038 -0.00128 -0.00270
Al11 0.00428 0.03379 -0.00294
Al12 0.00403 0.00924 -0.00007
Al13 0.00002 0.00104 -0.00062
Al14 0.00008 0.00006 0.00068
Al15 -0.02125 0.09865 0.03947
Al16 -0.00830 -0.00557 -0.00057
Sc1 -0.00128 -0.01319 0.00003
Y1 -0.00130 0.01707 -0.00194
Hg1 -0.00189 -0.00193 0.00104
Hg2 0.00100 -0.00108 -0.00242

O25 moved by 0.00192 -0.01488 0.00000; energy -58275.984695
O1 0.00183 0.00004 0.00187
O2 0.00094 -0.00026 0.00109
O3 0.00118 -0.00209 -0.00211
O4 0.01875 -0.02217 -0.00592
O5 -0.00139 0.00136 -0.00134
O6 -0.00851 -0.03545 0.00338
O7 0.00053 -0.00661 -0.00133
O8 -0.00041 0.00226 -0.00062
O9 0.00048 -0.00206 -0.00034
O10 -0.00048 -0.00586 -0.00114
O11 0.00055 0.00145 -0.00197
O12 -0.00647 -0.00296 -0.01360
O13 0.00028 -0.00653 -0.00019
O14 -0.00252 -0.00087 0.00278
O15 0.00017 -0.00091 -0.00089
O16 -0.00164 -0.00257 -0.00270
O17 0.00449 -0.00952 0.01820
O18 0.02656 -0.01922 0.00354
O19 -0.00026 -0.00037 0.00138
O20 -0.01174 0.00719 0.00267
O21 0.00078 0.00309 0.00219
O22 -0.00024 -0.00093 -0.00097
O23 -0.00117 0.01106 0.00682
O24 0.00835 0.00408 -0.01299
O25 -0.03908 0.25775 0.04946
O26 -0.00005 0.00095 0.00005
O27 -0.00509 -0.03109 -0.00544
O28 -0.00848 0.00455 -0.00091
Al1 0.00020 -0.00064 0.00004
Al2 -0.00079 -0.00835 -0.00180
Al3 0.00267 0.01214 -0.00004
Al4 -0.00749 0.02294 -0.00251
Al5 0.00218 0.00288 0.00311
Al6 -0.00066 0.00180 0.00524
Al7 -0.00411 0.00274 -0.00578
Al8 0.00492 -0.03501 -0.00008
Al9 -0.00086 0.00637 -0.00373
Al10 -0.00080 0.00110 0.00135
Al11 -0.00367 -0.03576 0.00372
Al12 -0.00442 -0.00883 0.00140
Al13 -0.00020 -0.00032 -0.00108
Al14 -0.00018 -0.00021 -0.00050
Al15 0.02358 -0.10788 -0.04570
Al16 0.00835 0.00578 0.00383
Sc1 0.00121 0.01424 0.00115
Y1 0.00248 -0.01741 0.00213
Hg1 -0.00001 -0.00126 -0.00326
Hg2 0.00021 0.00138 0.00154

O25 moved by -0.00176 -0.00204 0.01476; energy -58275.984882
O1 0.00225 -0.00031 0.00503
O2 0.00157 -0.00630 0.00128
O3 -0.00057 0.00140 -0.00269
O4 -0.00164 0.00279 -0.01052
O5 0.00139 0.00004 0.00476
O6 -0.00140 -0.00873 -0.00733
O7 -0.00015 0.00187 0.00032
O8 -0.00041 -0.00248 0.01229
O9 0.00031 0.00209 0.00715
O10 0.00104 -0.00001 -0.00347
O11 0.00323 0.00348 -0.00155
O12 0.01251 0.01290 0.01475
O13 -0.00106 -0.00124 -0.00450
O14 -0.00278 -0.00319 0.00094
O15 -0.00144 0.00162 0.00614
O16 0.00027 0.00607 0.00167
O17 0.00784 -0.01876 0.01908
O18 -0.00398 0.00390 -0.01095
O19 -0.00136 0.00201 0.00705
O20 -0.01831 -0.00500 -0.01196
O21 -0.00102 -0.00115 0.00014
O22 0.00076 0.00026 0.00284
O23 -0.01449 -0.01320 0.06315
O24 -0.02816 0.01549 0.03499
O25 0.07797 -0.00438 -0.22949
O26 0.00195 -0.00033 0.00667
O27 0.00039 -0.00637 -0.00862
O28 -0.00882 -0.00205 -0.01066
Al1 -0.00004 0.00163 -0.00782
Al2 -0.00469 -0.00005 -0.01150
Al3 0.00269 0.00073 0.00379
Al4 -0.00604 0.00550 0.00963
Al5 -0.00300 -0.00493 -0.00671
Al6 -0.00452 -0.00654 -0.01474
Al7 0.00304 0.00257 0.00457
Al8 -0.00461 0.00242 0.03761
Al9 -0.00147 0.00452 -0.01034
Al10 0.00017 -0.00190 -0.00613
Al11 0.00748 -0.00693 0.02605
Al12 0.01242 -0.00352 0.01145
Al13 -0.00204 -0.00119 -0.01665
Al14 -0.00031 0.00079 -0.00572
Al15 -0.01736 0.02521 0.05985
Al16 -0.00149 -0.00043 0.01097
Sc1 -0.00004 0.00132 0.01135
Y1 -0.00986 -0.00322 0.02488
Hg1 0.00373 0.00467 -0.00323
Hg2 0.00004 -0.00111 -0.00381

O25 moved by 0.00176 0.00204 -0.01476; energy -58275.984864
O1 -0.00265 0.00048 -0.00449
O2 -0.00200 0.00590 -0.00132
O3 0.00048 -0.00153 0.00265
O4 0.00177 -0.00292 0.00943
O5 -0.00191 0.00066 -0.00452
O6 0.00201 0.00856 0.00694
O7 -0.00022 -0.00219 -0.00061
O8 0.00020 0.00285 -0.01106
O9 0.00010 -0.00199 -0.00475
O10 -0.00116 0.00016 0.00269
O11 -0.00462 -0.00247 0.00059
O12 -0.01185 -0.01358 -0.01580
O13 0.00078 0.00049 0.00338
O14 0.00306 0.00304 -0.00018
O15 0.00120 -0.00151 -0.00534
O16 0.00003 -0.00602 -0.00153
O17 -0.00801 0.01950 -0.01914
O18 0.00385 -0.00363 0.01048
O19 0.00124 -0.00197 -0.00614
O20 0.01790 0.00545 0.01159
O21 0.00113 0.00154 0.00018
O22 -0.00055 0.00002 -0.00314
O23 0.01604 0.01514 -0.06088
O24 0.02870 -0.01632 -0.03569
O25 -0.08125 0.00298 0.23151
O26 -0.00262 0.00051 -0.00639
O27 -0.00019 0.00617 0.00718
O28 0.00872 0.00267 0.00936
Al1 0.00025 -0.00173 0.00659
Al2 0.00525 0.00059 0.01085
Al3 -0.00249 -0.00074 -0.00216
Al4 0.00625 -0.00469 -0.00993
Al5 0.00351 0.00287 0.00654
Al6 0.00437 0.00604 0.01522
Al7 -0.00390 -0.00319 -0.00433
Al8 0.00826 0.00126 -0.03977
Al9 0.00177 -0.00437 0.00828
Al10 -0.00062 0.00171 0.00481
Al11 -0.00861 0.00524 -0.02431
Al12 -0.01286 0.00408 -0.01038
Al13 0.00181 0.00184 0.01491
Al14 0.00020 -0.00100 0.00583
Al15 0.01766 -0.02684 -0.06015
Al16 0.00135 0.00067 -0.00790
Sc1 0.00007 -0.00032 -0.00980
Y1 0.01197 0.00296 -0.02337
Hg1 -0.00559 -0.00773 0.00110
Hg2 0.00116 0.00139 0.00295

O26 moved by 0.01500 0.00000 0.00000; energy -58275.984222
O1 0.03319 0.01310 0.01141
O2 -0.00483 -0.01114 -0.01249
O3 -0.00094 -0.00074 0.00213
O4 -0.00050 0.00017 -0.00164
O5 0.01567 -0.01681 0.00611
O6 -0.00016 -0.00006 -0.00030
O7 0.00028 -0.00052 -0.00218
O8 0.03041 0.01162 -0.00955
O9 0.00598 0.00078 -0.00052
O10 0.00067 0.00208 0.00186
O11 0.00483 0.00143 -0.00295
O12 0.00430 0.00082 -0.00120
O13 0.00002 -0.00054 0.00011
O14 -0.00410 -0.00080 -0.00138
O15 -0.00710 0.00446 0.00051
O16 -0.00277 -0.00260 0.00238
O17 0.00485 -0.00116 0.00147
O18 0.00117 0.00030 0.00136
O19 0.02411 -0.02195 -0.00413
O20 -0.00174 0.00016 0.00070
O21 0.00191 -0.00060 0.01099
O22 -0.00471 0.00776 0.00053
O23 0.01645 0.00285 0.02098
O24 -0.00190 0.00034 -0.00273
O25 -0.00188 -0.00052 0.00229
O26 -0.31962 0.06084 -0.05230
O27 0.00041 0.00052 -0.00019
O28 0.00149 -0.00029 0.00165
Al1 0.06179 -0.05465 -0.00598
Al2 -0.01837 0.00629 -0.00118
Al3 0.00155 0.00059 0.00119
Al4 -0.00121 -0.00008 -0.00065
Al5 -0.00420 0.00244 -0.00416
Al6 0.00033 -0.00843 0.00614
Al7 0.00152 -0.00323 -0.00325
Al8 0.00098 0.00176 0.00243
Al9 -0.01431 -0.00560 0.00379
Al10 0.01186 0.00890 -0.00140
Al11 -0.00503 0.00223 -0.00630
Al12 0.00331 0.00282 -0.00234
Al13 0.11460 -0.00524 0.01546
Al14 0.04743 0.01072 0.01850
Al15 -0.00042 -0.00071 0.00058
Al16 -0.00087 -0.00075 0.00008
Sc1 -0.00095 0.00396 0.00166
Y1 0.01250 -0.00278 0.00409
Hg1 -0.00541 -0.00531 -0.00233
Hg2 -0.00063 -0.00247 0.00078

O26 moved by -0.01500 0.00000 0.00000; energy -58275.984158
O1 -0.03305 -0.01269 -0.01063
O2 0.00423 0.01091 0.01265
O3 0.00084 0.00060 -0.00227
O4 0.00084 -0.00052 0.00043
O5 -0.01612 0.01723 -0.00580
O6 0.00085 -0.00001 -0.00016
O7 -0.00063 0.00021 0.00182
O8 -0.03113 -0.01153 0.01088
O9 -0.00558 -0.00068 0.00293
O10 -0.00081 -0.00194 -0.00272
O11 -0.00632 -0.00044 0.00201
O12 -0.00347 -0.00127 0.00031
O13 -0.00032 -0.00025 -0.00126
O14 0.00439 0.00054 0.00196
O15 0.00693 -0.00417 0.00035
O16 0.00308 0.00260 -0.00219
O17 -0.00484 0.00148 -0.00111
O18 -0.00148 0.00013 -0.00184
O19 -0.02458 0.02243 0.00504
O20 0.00148 0.00035 -0.00123
O21 -0.00186 0.00098 -0.01071
O22 0.00480 -0.00767 -0.00089
O23 -0.01454 -0.00054 -0.02073
O24 0.00166 -0.00073 0.00288
O25 0.00095 0.00047 -0.00189
O26 0.33378 -0.06144 0.05415
O27 -0.00025 -0.00099 -0.00129
O28 -0.00184 0.00082 -0.00293
Al1 -0.06181 0.05237 0.00435
Al2 0.01891 -0.00577 0.00042
Al3 -0.00140 -0.00051 0.00059
Al4 0.00138 0.00095 0.00052
Al5 0.00478 -0.00447 0.00403
Al6 -0.00065 0.00790 -0.00573
Al7 -0.00229 0.00260 0.00366
Al8 -0.00022 -0.00126 -0.00089
Al9 0.01461 0.00576 -0.00592
Al10 -0.01241 -0.00918 0.00005
Al11 0.00591 -0.00423 0.00695
Al12 -0.00365 -0.00232 0.00367
Al13 -0.12960 0.00706 -0.02057
Al14 -0.04665 -0.00931 -0.01623
Al15 0.00020 0.00093 -0.00017
Al16 0.00082 0.00107 0.00312
Sc1 0.00098 -0.00295 -0.00033
Y1 -0.01129 0.00250 -0.00382
Hg1 0.00354 0.00222 0.00018
Hg2 0.00185 0.00275 -0.00165

O26 moved by -0.00192 0.01488 0.00000; energy -58275.984126
O1 0.00391 -0.00525 0.00268
O2 -0.00959 0.01619 0.02665
O3 -0.00045 0.00339 0.00087
O4 -0.00017 0.00067 0.00087
O5 -0.01409 0.01399 -0.00615
O6 0.00016 0.00142 0.00190
O7 -0.00011 0.00326 0.00043
O8 0.00904 -0.00467 -0.00217
O9 0.00022 0.00600 0.00138
O10 0.00139 0.00073 0.00167
O11 -0.00031 -0.00040 -0.00122
O12 -0.00038 0.00139 -0.00252
O13 -0.00071 0.00097 0.00185
O14 0.00014 0.00210 0.01205
O15 0.00217 0.03201 0.00053
O16 0.00027 0.01107 -0.00861
O17 -0.00030 -0.00161 0.00203
O18 -0.00033 -0.00019 -0.00015
O19 -0.03016 0.02099 0.00439
O20 0.00020 -0.00117 -0.00017
O21 -0.00073 -0.00417 -0.00257
O22 0.01056 0.03652 0.00954
O23 0.00065 -0.00513 -0.00102
O24 0.00134 -0.00072 -0.00390
O25 -0.00015 -0.00081 -0.00057
O26 0.09724 -0.32283 -0.07759
O27 0.00041 0.00062 -0.00023
O28 -0.00032 0.00005 -0.00076
Al1 -0.05756 0.15528 0.02297
Al2 0.00250 0.00862 0.00390
Al3 0.00176 -0.00480 -0.00227
Al4 -0.00019 -0.00022 -0.00112
Al5 -0.00345 -0.01533 -0.00119
Al6 -0.00776 -0.00578 0.00645
Al7 -0.00319 0.00171 -0.00194
Al8 0.00192 0.00479 -0.00100
Al9 0.00521 -0.00262 -0.00884
Al10 0.00860 -0.03066 0.00294
Al11 0.00038 -0.00067 0.00107
Al12 0.00089 0.00033 0.00275
Al13 -0.02287 0.03996 -0.00141
Al14 0.00748 0.04711 0.01833
Al15 -0.00082 -0.00099 0.00085
Al16 -0.00041 -0.00134 0.00123
Sc1 0.00077 -0.01026 -0.00435
Y1 -0.00244 0.01308 0.00362
Hg1 -0.00049 -0.00126 -0.00333
Hg2 -0.00028 -0.00140 0.00215

O26 moved by 0.00192 -0.01488 0.00000; energy -58275.984040
O1 -0.00441 0.00533 -0.00218
O2 0.00928 -0.01661 -0.02695
O3 0.00037 -0.00350 -0.00095
O4 0.00049 -0.00099 -0.00210
O5 0.01382 -0.01333 0.00645
O6 0.00049 -0.00151 -0.00239
O7 -0.00028 -0.00360 -0.00077
O8 -0.00907 0.00523 0.00332
O9 0.00019 -0.00589 0.00102
O10 -0.00149 -0.00062 -0.00253
O11 -0.00116 0.00137 0.00032
O12 0.00124 -0.00180 0.00159
O13 0.00044 -0.00176 -0.00300
O14 0.00013 -0.00237 -0.01133
O15 -0.00254 -0.03248 0.00032
O16 0.00003 -0.01101 0.00866
O17 0.00028 0.00189 -0.00176
O18 0.00002 0.00060 -0.00031
O19 0.02935 -0.02080 -0.00341
O20 -0.00045 0.00167 -0.00034
O21 0.00080 0.00459 0.00277
O22 -0.01004 -0.03555 -0.00960
O23 0.00160 0.00747 0.00174
O24 -0.00165 0.00035 0.00408
O25 -0.00081 0.00076 0.00101
O26 -0.10768 0.33837 0.07947
O27 -0.00026 -0.00107 -0.00125
O28 0.00000 0.00050 -0.00050
Al1 0.06563 -0.17114 -0.02747
Al2 -0.00209 -0.00820 -0.00453
Al3 -0.00159 0.00489 0.00402
Al4 0.00037 0.00112 0.00101
Al5 0.00388 0.01326 0.00098
Al6 0.00770 0.00510 -0.00607
Al7 0.00238 -0.00231 0.00233
Al8 -0.00111 -0.00426 0.00256
Al9 -0.00491 0.00291 0.00676
Al10 -0.00897 0.03040 -0.00421
Al11 0.00045 -0.00129 -0.00052
Al12 -0.00125 0.00013 -0.00145
Al13 0.02305 -0.03971 -0.00035
Al14 -0.00623 -0.04668 -0.01649
Al15 0.00064 0.00119 -0.00045
Al16 0.00031 0.00163 0.00196
Sc1 -0.00078 0.01133 0.00578
Y1 0.00373 -0.01339 -0.00338
Hg1 -0.00144 -0.00193 0.00114
Hg2 0.00148 0.00171 -0.00299

O26 moved by -0.00176 -0.00204 0.01476; energy -58275.985698
O1 0.00460 0.00343 -0.00308
O2 -0.01152 0.02677 0.02022
O3 -0.00011 -0.00043 0.00235
O4 0.00048 -0.00128 0.00547
O5 0.00371 -0.00551 -0.00431
O6 0.00025 0.00162 0.00595
O7 -0.00082 -0.00014 0.00076
O8 -0.01047 -0.00405 -0.00443
O9 0.00079 -0.00085 -0.00091
O10 0.00135 0.00188 0.00184
O11 -0.00384 -0.00227 0.00078
O12 0.00061 -0.00167 0.00136
O13 -0.00161 0.00116 0.00575
O14 -0.00128 0.01054 0.01803
O15 0.00061 -0.00570 -0.00741
O16 0.00146 -0.00735 0.00113
O17 -0.00012 0.00115 0.00227
O18 0.00068 -0.00058 0.00442
O19 0.00020 0.00260 -0.00887
O20 -0.00368 -0.00311 0.01085
O21 0.00767 -0.00091 0.01341
O22 0.00028 0.00339 -0.00576
O23 0.01988 0.00318 0.01382
O24 -0.00390 -0.00430 0.00832
O25 -0.00049 0.00021 0.00654
O26 -0.02388 -0.04905 -0.13767
O27 0.00064 0.00031 0.00181
O28 0.00094 0.00037 0.00397
Al1 -0.00497 0.01095 0.04048
Al2 -0.00394 0.00065 -0.00016
Al3 0.00283 -0.00539 -0.00535
Al4 -0.00055 -0.00018 -0.00431
Al5 -0.00096 0.00092 -0.00064
Al6 0.00237 0.00570 0.00133
Al7 -0.00209 -0.00235 -0.01053
Al8 0.00456 0.00159 -0.01027
Al9 -0.00044 -0.00232 0.00012
Al10 -0.00269 0.00383 0.00939
Al11 -0.00150 0.00119 -0.00836
Al12 0.00085 0.00459 -0.00959
Al13 0.00357 -0.00200 0.03766
Al14 0.01171 0.00979 0.04945
Al15 0.00072 0.00096 -0.00648
Al16 -0.00002 -0.00029 -0.00268
Sc1 0.00188 -0.00411 -0.01152
Y1 0.00732 0.00957 -0.02917
Hg1 -0.00273 -0.00442 0.00176
Hg2 0.00163 0.00188 0.00228

O26 moved by 0.00176 0.00204 -0.01476; energy -58275.985699
O1 -0.00503 -0.00331 0.00352
O2 0.01126 -0.02755 -0.02039
O3 0.00004 0.00031 -0.00253
O4 -0.00015 0.00091 -0.00670
O5 -0.00426 0.00626 0.00448
O6 0.00038 -0.00168 -0.00644
O7 0.00043 -0.00019 -0.00119
O8 0.01037 0.00446 0.00548
O9 -0.00036 0.00095 0.00329
O10 -0.00144 -0.00173 -0.00276
O11 0.00244 0.00329 -0.00167
O12 0.00022 0.00124 -0.00237
O13 0.00136 -0.00191 -0.00687
O14 0.00152 -0.01050 -0.01708
O15 -0.00088 0.00599 0.00823
O16 -0.00121 0.00746 -0.00093
O17 0.00009 -0.00084 -0.00205
O18 -0.00097 0.00102 -0.00489
O19 -0.00022 -0.00270 0.00974
O20 0.00349 0.00368 -0.01149
O21 -0.00738 0.00127 -0.01303
O22 -0.00012 -0.00322 0.00537
O23 -0.01806 -0.00091 -0.01336
O24 0.00353 0.00381 -0.00810
O25 -0.00051 -0.00027 -0.00615
O26 0.02078 0.04620 0.13597
O27 -0.00049 -0.00077 -0.00330
O28 -0.00126 0.00014 -0.00525
Al1 0.00476 -0.00994 -0.04134
Al2 0.00436 -0.00013 -0.00033
Al3 -0.00263 0.00539 0.00716
Al4 0.00073 0.00105 0.00423
Al5 0.00148 -0.00301 0.00059
Al6 -0.00257 -0.00631 -0.00073
Al7 0.00122 0.00166 0.01089
Al8 -0.00367 -0.00108 0.01182
Al9 0.00069 0.00256 -0.00206
Al10 0.00232 -0.00403 -0.01085
Al11 0.00235 -0.00317 0.00894
Al12 -0.00123 -0.00401 0.01091
Al13 -0.00304 0.00268 -0.03928
Al14 -0.00980 -0.00783 -0.04728
Al15 -0.00088 -0.00070 0.00692
Al16 -0.00007 0.00059 0.00592
Sc1 -0.00187 0.00514 0.01286
Y1 -0.00613 -0.00993 0.02927
Hg1 0.00083 0.00129 -0.00400
Hg2 -0.00044 -0.00161 -0.00321

O27 moved by 0.01500 0.00000 0.00000; energy -58275.984177
O1 -0.00170 0.00185 0.00192
O2 0.00231 0.00115 0.00413
O3 0.00883 -0.00114 -0.00015
O4 0.04576 0.01676 -0.00787
O5 0.00132 0.00040 0.00096
O6 0.02438 -0.02337 -0.00654
O7 0.00635 -0.00287 -0.02447
O8 -0.00207 -0.00103 0.00029
O9 -0.00380 0.00036 -0.00028
O10 0.00638 0.01866 0.02973
O11 0.00111 0.00092 -0.00124
O12 -0.00545 -0.00809 0.00997
O13 0.02668 0.00572 -0.00086
O14 0.00627 0.00019 -0.00134
O15 0.00025 0.00086 -0.00070
O16 0.00132 -0.00149 0.00289
O17 -0.00407 -0.00169 -0.00274
O18 -0.00484 0.00680 -0.00206
O19 -0.00064 -0.00141 -0.00110
O20 0.00557 0.00056 -0.00028
O21 0.00205 0.00083 0.00073
O22 0.00252 -0.00001 0.00154
O23 -0.00106 0.00040 0.00065
O24 -0.00055 0.00316 -0.00326
O25 -0.00526 0.00441 0.00055
O26 -0.00002 0.00047 0.00081
O27 -0.32652 -0.02277 -0.01990
O28 0.02131 -0.01615 0.00191
Al1 -0.00152 -0.00068 -0.00294
Al2 0.00089 0.00248 -0.00045
Al3 -0.01812 0.00437 0.00457
Al4 0.04084 -0.01193 -0.00399
Al5 -0.00231 0.00124 -0.00424
Al6 0.00669 -0.00548 0.00474
Al7 -0.00636 -0.00765 0.00045
Al8 -0.00110 0.00447 0.00607
Al9 0.01034 0.00332 0.00081
Al10 -0.00145 0.00044 -0.00121
Al11 0.00762 0.00317 0.00367
Al12 -0.01396 -0.00589 0.00235
Al13 0.00110 0.00154 -0.00069
Al14 -0.00507 -0.00269 -0.00289
Al15 0.06670 0.04868 -0.02910
Al16 0.13120 -0.02020 0.05123
Sc1 -0.02105 0.00693 -0.00830
Y1 -0.00308 -0.00419 -0.00400
Hg1 0.00116 -0.00034 0.00049
Hg2 0.00104 -0.00105 0.00014

O27 moved by -0.01500 0.00000 0.00000; energy -58275.984115
O1 0.00134 -0.00168 -0.00137
O2 -0.00274 -0.00146 -0.00406
O3 -0.00887 0.00101 -0.00008
O4 -0.04439 -0.01661 0.00649
O5 -0.00182 0.00031 -0.00068
O6 -0.02350 0.02278 0.00594
O7 -0.00681 0.00252 0.02393
O8 0.00187 0.00143 0.00093
O9 0.00421 -0.00025 0.00273
O10 -0.00619 -0.01854 -0.03073
O11 -0.00257 0.00008 0.00034
O12 0.00646 0.00747 -0.01069
O13 -0.02744 -0.00672 -0.00033
O14 -0.00598 -0.00038 0.00200
O15 -0.00052 -0.00072 0.00156
O16 -0.00105 0.00146 -0.00268
O17 0.00404 0.00200 0.00304
O18 0.00465 -0.00625 0.00158
O19 0.00049 0.00141 0.00202
O20 -0.00582 -0.00003 -0.00027
O21 -0.00192 -0.00042 -0.00050
O22 -0.00229 0.00028 -0.00185
O23 0.00316 0.00193 -0.00010
O24 0.00020 -0.00357 0.00340
O25 0.00424 -0.00460 -0.00014
O26 -0.00068 -0.00030 -0.00052
O27 0.33857 0.01604 0.02776
O28 -0.02190 0.01709 -0.00321
Al1 0.00176 0.00057 0.00165
Al2 -0.00045 -0.00192 -0.00023
Al3 0.01838 -0.00428 -0.00265
Al4 -0.04111 0.01289 0.00402
Al5 0.00272 -0.00332 0.00405
Al6 -0.00683 0.00490 -0.00434
Al7 0.00541 0.00705 0.00001
Al8 0.00199 -0.00391 -0.00451
Al9 -0.01006 -0.00313 -0.00293
Al10 0.00102 -0.00062 -0.00015
Al11 -0.00683 -0.00525 -0.00307
Al12 0.01363 0.00633 -0.00092
Al13 -0.00128 -0.00086 -0.00108
Al14 0.00492 0.00247 0.00301
Al15 -0.06606 -0.04517 0.02755
Al16 -0.14446 0.02342 -0.05498
Sc1 0.02102 -0.00581 0.00948
Y1 0.00435 0.00384 0.00435
Hg1 -0.00307 -0.00282 -0.00273
Hg2 0.00016 0.00134 -0.00102

O27 moved by -0.00192 0.01488 0.00000; energy -58275.984161
O1 -0.00085 0.00260 0.00250
O2 0.00022 -0.00306 -0.00057
O3 -0.00130 -0.00519 -0.00238
O4 0.00801 -0.00772 -0.00179
O5 -0.00310 0.00094 -0.00288
O6 -0.02359 0.01844 0.00560
O7 -0.00404 -0.00819 0.00776
O8 0.00107 0.00273 -0.00212
O9 0.00048 -0.00439 0.00140
O10 0.01871 0.00706 0.03300
O11 0.00038 0.00307 -0.00049
O12 -0.00614 0.01265 -0.03318
O13 0.00656 -0.00495 -0.00132
O14 -0.00016 0.00240 0.00264
O15 -0.00020 -0.00132 0.00050
O16 -0.00070 0.00173 -0.00111
O17 -0.00136 0.00715 0.00318
O18 0.00713 0.03312 -0.00348
O19 0.00010 0.00084 0.00156
O20 0.00069 0.00679 -0.00103
O21 -0.00005 0.00575 0.00005
O22 0.00149 -0.00132 0.00174
O23 0.00041 0.00220 0.00432
O24 0.00369 0.00103 -0.00247
O25 0.00781 0.03122 -0.00092
O26 0.00036 0.00098 0.00082
O27 0.02000 -0.32916 0.02031
O28 -0.02497 0.01726 -0.00261
Al1 0.00079 -0.00006 0.00004
Al2 0.00290 -0.01095 0.00242
Al3 0.00398 0.00943 -0.00197
Al4 -0.01521 0.09364 0.02768
Al5 0.00331 0.01076 0.00139
Al6 -0.00647 0.00500 0.00423
Al7 -0.00953 -0.00788 -0.00145
Al8 -0.00203 -0.01481 0.00339
Al9 0.00316 -0.00003 -0.00705
Al10 -0.00093 0.00035 -0.00052
Al11 0.00743 -0.02035 -0.00261
Al12 0.00331 -0.00277 0.00640
Al13 -0.00062 -0.00130 -0.00279
Al14 -0.00261 -0.00513 -0.00436
Al15 0.03515 0.09799 -0.04153
Al16 -0.03573 0.04673 -0.01373
Sc1 0.00663 0.00959 0.00730
Y1 -0.00419 -0.00391 -0.00441
Hg1 0.00003 0.00048 -0.00304
Hg2 -0.00004 0.00054 0.00156

O27 moved by 0.00192 -0.01488 0.00000; energy -58275.984130
O1 0.00047 -0.00242 -0.00194
O2 -0.00067 0.00270 0.00059
O3 0.00123 0.00505 0.00226
O4 -0.00791 0.00724 0.00058
O5 0.00258 -0.00024 0.00312
O6 0.02476 -0.01870 -0.00621
O7 0.00354 0.00797 -0.00800
O8 -0.00126 -0.00234 0.00329
O9 -0.00006 0.00449 0.00100
O10 -0.01885 -0.00659 -0.03394
O11 -0.00186 -0.00207 -0.00037
O12 0.00694 -0.01314 0.03189
O13 -0.00670 0.00429 0.00018
O14 0.00047 -0.00255 -0.00197
O15 -0.00006 0.00145 0.00035
O16 0.00101 -0.00171 0.00131
O17 0.00133 -0.00682 -0.00297
O18 -0.00767 -0.03337 0.00300
O19 -0.00025 -0.00083 -0.00064
O20 -0.00091 -0.00628 0.00047
O21 0.00016 -0.00535 0.00016
O22 -0.00128 0.00161 -0.00204
O23 0.00168 0.00012 -0.00370
O24 -0.00397 -0.00149 0.00261
O25 -0.00853 -0.03067 0.00131
O26 -0.00106 -0.00081 -0.00053
O27 -0.02642 0.33550 -0.01145
O28 0.02414 -0.01662 0.00132
Al1 -0.00056 -0.00004 -0.00131
Al2 -0.00242 0.01149 -0.00304
Al3 -0.00382 -0.00948 0.00380
Al4 0.01800 -0.10360 -0.03353
Al5 -0.00283 -0.01282 -0.00158
Al6 0.00628 -0.00552 -0.00380
Al7 0.00877 0.00713 0.00195
Al8 0.00278 0.01533 -0.00173
Al9 -0.00288 0.00016 0.00496
Al10 0.00050 -0.00054 -0.00085
Al11 -0.00650 0.01840 0.00309
Al12 -0.00365 0.00337 -0.00506
Al13 0.00043 0.00198 0.00101
Al14 0.00247 0.00490 0.00449
Al15 -0.03088 -0.09319 0.03801
Al16 0.03543 -0.04707 0.01683
Sc1 -0.00672 -0.00864 -0.00596
Y1 0.00535 0.00362 0.00472
Hg1 -0.00192 -0.00359 0.00085
Hg2 0.00127 -0.00029 -0.00249

O27 moved by -0.00176 -0.00204 0.01476; energy -58275.984963
O1 -0.00057 0.00172 0.00402
O2 0.00007 0.00105 0.00214
O3 0.00265 -0.00083 -0.00308
O4 -0.00416 -0.00019 -0.00970
O5 0.00210 -0.00002 0.00719
O6 0.00229 -0.00181 -0.01058
O7 -0.01754 0.00448 0.02268
O8 -0.00156 -0.00123 0.00849
O9 0.00176 0.00055 0.01142
O10 0.02365 0.02731 0.02316
O11 -0.00145 -0.00149 -0.00069
O12 0.01029 -0.02530 0.03029
O13 -0.00702 -0.00201 -0.00825
O14 0.00221 0.00111 -0.00276
O15 -0.00131 -0.00104 0.00489
O16 -0.00032 -0.00096 0.00195
O17 -0.00122 0.00196 -0.00159
O18 -0.00353 -0.01069 -0.00681
O19 -0.00087 0.00156 0.00500
O20 -0.00107 -0.00025 -0.00380
O21 0.00127 0.00148 -0.00190
O22 0.00149 -0.00012 0.00398
O23 0.00151 0.00311 0.00313
O24 -0.00338 -0.00395 -0.00151
O25 0.00098 -0.00004 -0.00668
O26 0.00005 0.00049 0.00266
O27 0.01734 0.05856 -0.21582
O28 -0.00551 0.00297 -0.00884
Al1 0.00082 0.00029 -0.00581
Al2 -0.00284 0.00744 -0.00693
Al3 0.00719 -0.00374 0.01187
Al4 -0.00905 0.02568 0.05113
Al5 -0.00551 -0.00182 -0.01102
Al6 0.00322 0.00477 -0.01177
Al7 -0.00133 -0.00309 0.01300
Al8 0.00113 0.00220 0.00673
Al9 -0.00036 -0.00522 -0.01107
Al10 0.00035 -0.00014 -0.00691
Al11 -0.00081 -0.00096 0.00213
Al12 0.00180 0.00186 0.00680
Al13 -0.00040 -0.00059 -0.00651
Al14 -0.00387 -0.00387 -0.00641
Al15 -0.04182 -0.06428 0.07273
Al16 0.04053 -0.01317 0.05699
Sc1 -0.00637 0.00095 0.00455
Y1 0.00070 -0.00123 0.00222
Hg1 -0.00077 -0.00492 -0.00638
Hg2 -0.00081 0.00342 -0.00434

O27 moved by 0.00176 0.00204 -0.01476; energy -58275.984970
O1 0.00020 -0.00154 -0.00345
O2 -0.00050 -0.00139 -0.00216
O3 -0.00273 0.00070 0.00302
O4 0.00434 -0.00022 0.00855
O5 -0.00267 0.00074 -0.00694
O6 -0.00178 0.00185 0.01013
O7 0.01763 -0.00495 -0.02357
O8 0.00140 0.00165 -0.00732
O9 -0.00135 -0.00047 -0.00900
O10 -0.02415 -0.02762 -0.02414
O11 -0.00001 0.00243 -0.00028
O12 -0.00973 0.02551 -0.03187
O13 0.00683 0.00127 0.00707
O14 -0.00196 -0.00129 0.00352
O15 0.00106 0.00119 -0.00406
O16 0.00061 0.00095 -0.00181
O17 0.00121 -0.00162 0.00193
O18 0.00323 0.01116 0.00626
O19 0.00073 -0.00158 -0.00411
O20 0.00083 0.00077 0.00328
O21 -0.00118 -0.00109 0.00219
O22 -0.00128 0.00039 -0.00426
O23 0.00059 -0.00073 -0.00257
O24 0.00311 0.00356 0.00172
O25 -0.00197 -0.00008 0.00710
O26 -0.00075 -0.00031 -0.00237
O27 -0.01917 -0.06320 0.21652
O28 0.00529 -0.00256 0.00753
Al1 -0.00057 -0.00042 0.00455
Al2 0.00332 -0.00702 0.00627
Al3 -0.00704 0.00379 -0.01026
Al4 0.00939 -0.02587 -0.05098
Al5 0.00604 -0.00018 0.01082
Al6 -0.00345 -0.00540 0.01224
Al7 0.00047 0.00239 -0.01269
Al8 -0.00030 -0.00173 -0.00528
Al9 0.00069 0.00548 0.00897
Al10 -0.00080 -0.00003 0.00558
Al11 0.00169 -0.00103 -0.00139
Al12 -0.00218 -0.00130 -0.00560
Al13 0.00020 0.00126 0.00474
Al14 0.00375 0.00367 0.00653
Al15 0.04500 0.06963 -0.07402
Al16 -0.04176 0.01360 -0.05334
Sc1 0.00632 0.00012 -0.00298
Y1 0.00053 0.00089 -0.00175
Hg1 -0.00115 0.00175 0.00421
Hg2 0.00197 -0.00310 0.00351

O28 moved by 0.01500 0.00000 0.00000; energy -58275.984930
O1 -0.00197 -0.00080 0.00108
O2 0.00121 -0.00027 -0.00349
O3 -0.00102 0.01495 0.02354
O4 0.03838 0.01500 0.00412
O5 -0.00264 0.00018 0.00067
O6 0.00636 0.00126 -0.00049
O7 0.00452 0.00101 0.00116
O8 0.00081 0.00120 0.00043
O9 0.00051 -0.00245 0.00079
O10 -0.00411 -0.00132 -0.00283
O11 -0.00521 -0.00730 -0.00831
O12 0.00807 -0.00224 -0.02053
O13 -0.00437 0.00758 -0.00112
O14 0.00124 -0.00040 0.00223
O15 0.00108 0.00012 0.00059
O16 0.00113 0.00160 -0.00089
O17 0.00009 0.00179 -0.00117
O18 -0.00516 0.00447 -0.00177
O19 0.00041 0.00089 0.00131
O20 0.02335 -0.01724 0.00101
O21 -0.00272 -0.00644 0.00760
O22 -0.00065 0.00119 0.00213
O23 0.00504 0.00169 0.00961
O24 0.00699 -0.00100 0.00177
O25 0.03269 0.01282 -0.00306
O26 0.00132 0.00013 0.00147
O27 0.02179 -0.02245 -0.00672
O28 -0.22704 -0.00580 -0.05876
Al1 -0.00019 0.00034 -0.00030
Al2 0.00588 -0.00377 0.00130
Al3 -0.00450 -0.00855 -0.00144
Al4 -0.00255 0.00438 0.00541
Al5 0.01010 0.00089 -0.00207
Al6 -0.00639 0.00024 0.00082
Al7 0.00788 0.00499 -0.00019
Al8 -0.01075 -0.00422 0.00358
Al9 -0.00002 0.00062 -0.00127
Al10 -0.00166 -0.00068 -0.00150
Al11 0.06005 0.04409 0.03945
Al12 0.03470 0.00005 0.01132
Al13 -0.00128 -0.00052 -0.00485
Al14 0.00029 0.00105 -0.00261
Al15 -0.02424 0.00590 0.00520
Al16 0.04753 -0.04025 -0.01196
Sc1 -0.00373 -0.00842 0.00808
Y1 -0.01319 0.00310 0.00679
Hg1 0.00118 -0.00046 -0.00517
Hg2 0.00074 0.00296 -0.00095

O28 moved by -0.01500 0.00000 0.00000; energy -58275.984914
O1 0.00158 0.00096 -0.00054
O2 -0.00165 -0.00011 0.00355
O3 0.00116 -0.01505 -0.02375
O4 -0.03893 -0.01587 -0.00550
O5 0.00212 0.00052 -0.00042
O6 -0.00570 -0.00135 0.00000
O7 -0.00491 -0.00135 -0.00161
O8 -0.00100 -0.00081 0.00073
O9 -0.00010 0.00255 0.00158
O10 0.00397 0.00146 0.00195
O11 0.00390 0.00817 0.00729
O12 -0.00730 0.00178 0.01939
O13 0.00421 -0.00823 0.00000
O14 -0.00095 0.00025 -0.00155
O15 -0.00134 0.00001 0.00025
O16 -0.00084 -0.00160 0.00110
O17 -0.00013 -0.00148 0.00143
O18 0.00480 -0.00414 0.00132
O19 -0.00056 -0.00089 -0.00041
O20 -0.02387 0.01822 -0.00163
O21 0.00292 0.00673 -0.00726
O22 0.00086 -0.00090 -0.00244
O23 -0.00292 0.00065 -0.00894
O24 -0.00730 0.00058 -0.00167
O25 -0.03302 -0.01252 0.00345
O26 -0.00201 0.00004 -0.00117
O27 -0.02141 0.02149 0.00517
O28 0.23100 0.00312 0.06011
Al1 0.00042 -0.00045 -0.00099
Al2 -0.00537 0.00428 -0.00197
Al3 0.00455 0.00862 0.00330
Al4 0.00280 -0.00346 -0.00550
Al5 -0.00958 -0.00297 0.00189
Al6 0.00624 -0.00082 -0.00033
Al7 -0.00878 -0.00569 0.00058
Al8 0.01158 0.00469 -0.00193
Al9 0.00031 -0.00042 -0.00076
Al10 0.00123 0.00049 0.00015
Al11 -0.05849 -0.04323 -0.03660
Al12 -0.03932 0.00158 -0.01406
Al13 0.00109 0.00121 0.00308
Al14 -0.00043 -0.00122 0.00275
Al15 0.02404 -0.00564 -0.00462
Al16 -0.04839 0.04007 0.01495
Sc1 0.00365 0.00955 -0.00679
Y1 0.01439 -0.00350 -0.00661
Hg1 -0.00304 -0.00263 0.00295
Hg2 0.00047 -0.00266 0.00009

O28 moved by -0.00192 0.01488 0.00000; energy -58275.983951
O1 0.00136 0.00194 0.00014
O2 -0.00009 -0.00372 -0.00169
O3 0.00983 0.00773 0.02551
O4 0.00922 -0.00528 -0.00059
O5 0.00016 -0.00251 0.00096
O6 0.00091 0.00651 0.00028
O7 -0.00017 0.00116 0.00167
O8 -0.00066 -0.00195 0.00141
O9 0.00031 0.00184 0.00139
O10 -0.00180 0.00764 0.00129
O11 -0.00822 0.01751 0.02335
O12 -0.00510 -0.00607 0.00738
O13 0.00678 0.03004 0.00184
O14 -0.00039 0.00572 0.00116
O15 -0.00028 -0.00032 0.00108
O16 -0.00024 0.00311 -0.00015
O17 0.00121 0.00183 -0.00123
O18 0.00652 0.03276 -0.00176
O19 0.00039 0.00107 0.00120
O20 -0.02320 0.01719 -0.00406
O21 -0.00413 0.00942 -0.01799
O22 -0.00008 0.00260 0.00211
O23 0.00242 -0.00095 0.00261
O24 -0.00171 -0.00447 -0.00218
O25 0.00696 -0.00440 -0.00073
O26 -0.00112 -0.00022 -0.00002
O27 -0.01895 0.01733 0.00284
O28 0.02066 -0.35741 -0.15500
Al1 0.00014 0.00220 -0.00055
Al2 -0.00486 0.00543 0.00297
Al3 -0.00728 -0.00630 -0.00100
Al4 -0.00369 -0.01449 0.00280
Al5 0.00367 -0.00205 -0.00633
Al6 0.00178 0.00133 -0.00099
Al7 0.00785 -0.02185 0.00369
Al8 0.00359 -0.00295 0.00677
Al9 0.00006 -0.00378 -0.00285
Al10 -0.00056 -0.00129 -0.00212
Al11 0.04037 0.08817 0.04382
Al12 -0.00765 0.03909 0.00102
Al13 -0.00004 0.00096 -0.00246
Al14 0.00216 -0.00617 0.00204
Al15 0.00463 0.01142 -0.00124
Al16 -0.04011 0.13779 0.06051
Sc1 -0.00595 -0.00374 0.00901
Y1 0.00673 0.00391 -0.00563
Hg1 -0.00144 0.00242 0.00188
Hg2 -0.00005 -0.00818 -0.00212

O28 moved by 0.00192 -0.01488 0.00000; energy -58275.983892
O1 -0.00173 -0.00179 0.00041
O2 -0.00035 0.00340 0.00169
O3 -0.00996 -0.00764 -0.02580
O4 -0.00868 0.00514 -0.00060
O5 -0.00068 0.00321 -0.00070
O6 -0.00026 -0.00658 -0.00077
O7 -0.00019 -0.00144 -0.00206
O8 0.00048 0.00234 -0.00021
O9 0.00011 -0.00170 0.00105
O10 0.00169 -0.00748 -0.00225
O11 0.00669 -0.01656 -0.02400
O12 0.00579 0.00572 -0.00817
O13 -0.00729 -0.03147 -0.00308
O14 0.00064 -0.00591 -0.00050
O15 0.00002 0.00047 -0.00024
O16 0.00052 -0.00312 0.00034
O17 -0.00120 -0.00155 0.00150
O18 -0.00659 -0.03169 0.00134
O19 -0.00053 -0.00108 -0.00030
O20 0.02249 -0.01654 0.00346
O21 0.00421 -0.00908 0.01810
O22 0.00027 -0.00231 -0.00241
O23 -0.00033 0.00328 -0.00209
O24 0.00141 0.00403 0.00237
O25 -0.00806 0.00423 0.00116
O26 0.00041 0.00038 0.00030
O27 0.01953 -0.01793 -0.00442
O28 -0.02910 0.36715 0.15814
Al1 0.00010 -0.00230 -0.00071
Al2 0.00534 -0.00487 -0.00364
Al3 0.00750 0.00623 0.00285
Al4 0.00378 0.01537 -0.00281
Al5 -0.00315 -0.00008 0.00615
Al6 -0.00195 -0.00195 0.00140
Al7 -0.00861 0.02123 -0.00318
Al8 -0.00275 0.00355 -0.00523
Al9 0.00018 0.00398 0.00081
Al10 0.00013 0.00110 0.00077
Al11 -0.03576 -0.08694 -0.03942
Al12 0.00698 -0.03880 -0.00001
Al13 -0.00016 -0.00027 0.00072
Al14 -0.00227 0.00600 -0.00188
Al15 -0.00485 -0.01128 0.00168
Al16 0.04484 -0.14984 -0.06516
Sc1 0.00604 0.00468 -0.00772
Y1 -0.00552 -0.00417 0.00603
Hg1 -0.00046 -0.00559 -0.00412
Hg2 0.00125 0.00848 0.00124

O28 moved by -0.00176 -0.00204 0.01476; energy -58275.985206
O1 -0.00284 -0.00228 0.00597
O2 -0.00233 -0.00182 0.00199
O3 0.01744 0.02925 0.03064
O4 0.00042 0.00054 -0.01051
O5 -0.00002 -0.00009 0.00749
O6 0.00034 -0.00076 -0.00312
O7 0.00143 0.00170 0.00006
O8 -0.00165 -0.00101 0.00838
O9 -0.00052 0.00205 0.01078
O10 -0.00265 0.00208 -0.00181
O11 -0.01063 0.02536 0.02023
O12 -0.02145 0.00367 0.02337
O13 -0.00009 -0.00320 -0.01058
O14 0.00285 -0.00034 -0.00152
O15 0.00092 0.00015 0.00430
O16 -0.00134 0.00116 0.00066
O17 -0.00118 -0.00107 0.00037
O18 -0.00099 -0.00191 -0.00844
O19 -0.00002 0.00054 0.00399
O20 0.00317 -0.00137 -0.00875
O21 0.00646 -0.01915 0.01909
O22 -0.00003 0.00226 0.00565
O23 0.00774 0.00367 0.00762
O24 0.00116 -0.00153 -0.00102
O25 -0.00136 -0.00029 -0.00856
O26 0.00178 0.00028 0.00489
O27 0.00225 -0.00122 -0.00853
O28 -0.03060 -0.11249 -0.21246
Al1 -0.00125 0.00037 -0.00743
Al2 0.00564 0.00565 -0.01220
Al3 -0.00701 -0.00717 0.00987
Al4 0.00113 0.00073 0.00396
Al5 0.00669 -0.00616 -0.01497
Al6 0.00358 -0.00188 -0.00999
Al7 -0.00226 0.00568 0.00940
Al8 -0.00088 0.00139 0.00437
Al9 0.00096 0.00096 -0.00629
Al10 -0.00207 -0.00069 -0.00578
Al11 0.02805 0.03310 0.05617
Al12 0.00006 0.00002 0.04062
Al13 -0.00140 -0.00005 -0.00907
Al14 -0.00231 0.00378 -0.00892
Al15 0.00506 -0.00176 0.00894
Al16 -0.01169 0.04416 0.05912
Sc1 0.00437 0.00387 0.00773
Y1 0.00781 -0.00206 0.00515
Hg1 -0.00269 -0.00266 -0.00760
Hg2 -0.00006 -0.00145 -0.00327

O28 moved by 0.00176 0.00204 -0.01476; energy -58275.985215
O1 0.00249 0.00245 -0.00541
O2 0.00184 0.00145 -0.00200
O3 -0.01796 -0.02997 -0.03130
O4 0.00011 -0.00079 0.00932
O5 -0.00051 0.00080 -0.00724
O6 0.00031 0.00069 0.00267
O7 -0.00181 -0.00203 -0.00037
O8 0.00147 0.00143 -0.00719
O9 0.00094 -0.00197 -0.00833
O10 0.00256 -0.00194 0.00102
O11 0.00899 -0.02393 -0.02083
O12 0.02277 -0.00422 -0.02473
O13 -0.00014 0.00258 0.00945
O14 -0.00262 0.00015 0.00230
O15 -0.00117 -0.00002 -0.00344
O16 0.00162 -0.00114 -0.00052
O17 0.00118 0.00139 -0.00002
O18 0.00066 0.00218 0.00797
O19 -0.00011 -0.00054 -0.00307
O20 -0.00325 0.00174 0.00826
O21 -0.00650 0.01991 -0.01915
O22 0.00023 -0.00200 -0.00596
O23 -0.00549 -0.00123 -0.00699
O24 -0.00144 0.00114 0.00126
O25 0.00022 0.00016 0.00897
O26 -0.00248 -0.00011 -0.00460
O27 -0.00223 0.00093 0.00708
O28 0.03139 0.11265 0.21339
Al1 0.00149 -0.00048 0.00617
Al2 -0.00519 -0.00518 0.01154
Al3 0.00721 0.00720 -0.00823
Al4 -0.00094 0.00011 -0.00419
Al5 -0.00619 0.00411 0.01480
Al6 -0.00383 0.00130 0.01040
Al7 0.00144 -0.00630 -0.00917
Al8 0.00169 -0.00085 -0.00297
Al9 -0.00070 -0.00075 0.00417
Al10 0.00163 0.00051 0.00445
Al11 -0.02595 -0.03350 -0.05521
Al12 -0.00300 0.00091 -0.04112
Al13 0.00120 0.00072 0.00726
Al14 0.00222 -0.00400 0.00905
Al15 -0.00521 0.00199 -0.00871
Al16 0.01191 -0.04573 -0.05577
Sc1 -0.00432 -0.00282 -0.00617
Y1 -0.00654 0.00171 -0.00460
Hg1 0.00073 -0.00050 0.00535
Hg2 0.00126 0.00178 0.00245

Al1 moved by 0.01500 0.00000 0.00000; energy -58275.983311
O1 -0.00354 -0.01172 -0.00275
O2 0.03064 -0.00130 -0.01461
O3 0.00601 0.00492 -0.00685
O4 0.00098 -0.00096 0.00077
O5 0.21118 -0.03834 0.12258
O6 0.00011 -0.00001 0.00012
O7 -0.00448 -0.00293 0.00541
O8 -0.02378 0.00122 0.00606
O9 -0.01226 0.00242 0.00150
O10 -0.00050 -0.00041 -0.00172
O11 -0.00142 -0.00062 0.00203
O12 -0.00990 0.00107 -0.00732
O13 0.00077 0.00045 -0.00110
O14 0.00240 0.00144 0.00342
O15 0.10432 0.07193 -0.02833
O16 0.00544 -0.00019 -0.00567
O17 -0.00347 -0.00021 -0.00020
O18 -0.00140 0.00020 -0.00037
O19 -0.00663 -0.00498 0.00196
O20 0.00261 0.00097 -0.00075
O21 0.00615 -0.00677 -0.00763
O22 0.01159 0.01052 0.00264
O23 -0.00617 0.00074 -0.00726
O24 -0.00262 0.00098 0.00827
O25 -0.00164 -0.00024 -0.00010
O26 0.06142 -0.05288 -0.00472
O27 -0.00157 0.00023 -0.00015
O28 -0.00046 0.00025 -0.00204
Al1 -0.44554 0.03691 -0.08473
Al2 0.03046 0.01767 0.02116
Al3 -0.00363 -0.00160 -0.00151
Al4 0.00291 0.00110 -0.00103
Al5 0.01148 -0.03284 0.01987
Al6 0.03622 0.00716 -0.02296
Al7 -0.00322 0.00120 0.00140
Al8 0.00171 -0.00202 -0.00170
Al9 0.01026 0.00328 -0.00149
Al10 -0.01881 0.02022 0.00491
Al11 0.00460 -0.00196 0.00271
Al12 -0.00723 0.00051 0.00239
Al13 0.03385 -0.02189 0.00197
Al14 -0.02107 0.00053 -0.00840
Al15 0.00460 0.00170 -0.00115
Al16 0.00012 -0.00098 0.00410
Sc1 -0.00250 -0.00416 -0.00024
Y1 -0.00958 -0.00039 0.00761
Hg1 0.01181 0.00016 -0.00587
Hg2 -0.00024 -0.00037 -0.00020

Al1 moved by -0.01500 0.00000 0.00000; energy -58275.983354
O1 0.00319 0.01174 0.00319
O2 -0.03148 0.00092 0.01665
O3 -0.00606 -0.00502 0.00671
O4 -0.00066 0.00063 -0.00205
O5 -0.19713 0.03520 -0.11073
O6 0.00050 -0.00009 -0.00063
O7 0.00406 0.00259 -0.00577
O8 0.02373 -0.00086 -0.00502
O9 0.01264 -0.00231 0.00085
O10 0.00041 0.00053 0.00082
O11 0.00002 0.00162 -0.00289
O12 0.01085 -0.00150 0.00646
O13 -0.00098 -0.00121 -0.00002
O14 -0.00215 -0.00161 -0.00268
O15 -0.10940 -0.07867 0.03155
O16 -0.00515 0.00015 0.00583
O17 0.00345 0.00049 0.00044
O18 0.00110 0.00022 -0.00006
O19 0.00637 0.00490 -0.00106
O20 -0.00284 -0.00046 0.00020
O21 -0.00598 0.00716 0.00787
O22 -0.01131 -0.01017 -0.00294
O23 0.00826 0.00150 0.00788
O24 0.00229 -0.00137 -0.00815
O25 0.00066 0.00019 0.00053
O26 -0.06218 0.05518 0.00534
O27 0.00170 -0.00070 -0.00130
O28 0.00015 0.00028 0.00082
Al1 0.43650 -0.02841 0.06642
Al2 -0.02999 -0.01723 -0.02144
Al3 0.00380 0.00164 0.00328
Al4 -0.00271 -0.00022 0.00092
Al5 -0.01098 0.03076 -0.01984
Al6 -0.03653 -0.00808 0.02371
Al7 0.00237 -0.00185 -0.00105
Al8 -0.00086 0.00257 0.00326
Al9 -0.00990 -0.00301 -0.00054
Al10 0.01850 -0.02014 -0.00623
Al11 -0.00374 -0.00002 -0.00220
Al12 0.00687 0.00000 -0.00113
Al13 -0.03421 0.02327 -0.00371
Al14 0.02076 -0.00094 0.00845
Al15 -0.00476 -0.00149 0.00157
Al16 -0.00022 0.00128 -0.00093
Sc1 0.00242 0.00532 0.00177
Y1 0.01084 -0.00008 -0.00705
Hg1 -0.01368 -0.00330 0.00358
Hg2 0.00144 0.00060 -0.00065

Al1 moved by -0.00192 0.01488 0.00000; energy -58275.983340
O1 -0.01142 -0.00587 -0.00597
O2 -0.00674 0.03839 0.01278
O3 0.00105 -0.00130 0.00550
O4 -0.00025 0.00071 -0.00068
O5 -0.05875 0.04572 -0.03516
O6 0.00120 -0.00160 -0.00107
O7 -0.00224 -0.00468 0.00499
O8 0.00871 0.01277 -0.00266
O9 -0.00353 -0.00521 0.00229
O10 0.00001 -0.00367 -0.00048
O11 -0.00346 -0.00293 0.00265
O12 0.00305 0.00069 0.00241
O13 -0.00042 -0.00237 -0.00120
O14 0.00046 -0.00631 -0.00541
O15 0.05331 0.10083 -0.01730
O16 0.00298 -0.01376 -0.00492
O17 -0.00146 -0.00050 -0.00248
O18 -0.00066 -0.00140 -0.00024
O19 0.00462 -0.01609 -0.00005
O20 0.00000 -0.00016 0.00071
O21 -0.00427 0.00521 -0.00442
O22 0.00347 -0.02549 0.00292
O23 0.00977 0.00325 0.00957
O24 0.00056 0.00609 0.00179
O25 -0.00046 0.00057 0.00202
O26 -0.06546 0.17147 0.02816
O27 -0.00034 -0.00039 -0.00055
O28 0.00027 0.00258 0.00034
Al1 0.09630 -0.43384 0.02804
Al2 0.00062 -0.01444 -0.00101
Al3 -0.00077 0.00560 -0.00178
Al4 0.00096 0.00367 -0.00027
Al5 -0.01679 0.01225 -0.01688
Al6 0.01850 -0.01141 -0.01663
Al7 0.00045 0.00280 0.00277
Al8 -0.00102 -0.00075 0.00330
Al9 0.00267 0.01054 0.00175
Al10 0.00856 0.07044 0.00186
Al11 0.00005 -0.00099 -0.00308
Al12 -0.00058 -0.00627 -0.00043
Al13 -0.04782 0.00914 -0.00680
Al14 0.01455 0.04504 0.03582
Al15 -0.00027 -0.00240 -0.00162
Al16 -0.00104 0.00092 -0.00034
Sc1 -0.00253 0.00301 0.01325
Y1 0.00048 0.01123 -0.03404
Hg1 -0.00300 -0.00709 0.00148
Hg2 0.00065 0.00600 0.00112

Al1 moved by 0.00192 -0.01488 0.00000; energy -58275.983419
O1 0.01084 0.00599 0.00639
O2 0.00604 -0.03840 -0.01059
O3 -0.00114 0.00112 -0.00563
O4 0.00058 -0.00106 -0.00058
O5 0.05814 -0.04377 0.03552
O6 -0.00056 0.00149 0.00059
O7 0.00186 0.00432 -0.00534
O8 -0.00880 -0.01229 0.00379
O9 0.00386 0.00523 0.00012
O10 -0.00014 0.00378 -0.00044
O11 0.00194 0.00391 -0.00350
O12 -0.00216 -0.00115 -0.00327
O13 0.00017 0.00159 0.00004
O14 -0.00017 0.00613 0.00606
O15 -0.05895 -0.10462 0.01997
O16 -0.00269 0.01383 0.00528
O17 0.00142 0.00082 0.00273
O18 0.00035 0.00182 -0.00021
O19 -0.00483 0.01610 0.00095
O20 -0.00025 0.00068 -0.00123
O21 0.00436 -0.00474 0.00465
O22 -0.00331 0.02597 -0.00338
O23 -0.00764 -0.00091 -0.00897
O24 -0.00087 -0.00647 -0.00159
O25 -0.00050 -0.00061 -0.00158
O26 0.05673 -0.15509 -0.02472
O27 0.00048 -0.00009 -0.00094
O28 -0.00060 -0.00203 -0.00160
Al1 -0.08133 0.42001 -0.03676
Al2 -0.00023 0.01467 0.00032
Al3 0.00093 -0.00551 0.00360
Al4 -0.00077 -0.00277 0.00017
Al5 0.01754 -0.01410 0.01698
Al6 -0.01862 0.01083 0.01701
Al7 -0.00127 -0.00344 -0.00237
Al8 0.00183 0.00123 -0.00176
Al9 -0.00232 -0.01022 -0.00377
Al10 -0.00967 -0.07168 -0.00316
Al11 0.00082 -0.00101 0.00364
Al12 0.00021 0.00676 0.00169
Al13 0.04739 -0.00839 0.00508
Al14 -0.01468 -0.04495 -0.03516
Al15 0.00010 0.00262 0.00201
Al16 0.00097 -0.00060 0.00355
Sc1 0.00252 -0.00168 -0.01191
Y1 0.00074 -0.01162 0.03398
Hg1 0.00105 0.00395 -0.00362
Hg2 0.00059 -0.00566 -0.00202

Al1 moved by -0.00176 -0.00204 0.01476; energy -58275.983265
O1 -0.00282 -0.00520 0.00245
O2 -0.01420 -0.00627 0.22717
O3 0.00012 0.00446 -0.01223
O4 0.00041 0.00286 -0.01608
O5 0.09502 -0.02340 0.08451
O6 -0.00344 -0.00404 -0.01030
O7 0.00063 0.00263 -0.00656
O8 -0.00067 -0.00417 0.00449
O9 -0.00065 0.00482 0.00357
O10 -0.00057 -0.00010 -0.00613
O11 0.00521 0.00676 -0.00140
O12 -0.00183 0.00208 -0.00682
O13 0.00669 0.00017 -0.01072
O14 0.00249 -0.00152 -0.00471
O15 -0.05251 -0.04717 0.05218
O16 -0.00375 -0.00636 0.01078
O17 -0.00158 -0.00188 -0.00447
O18 -0.00086 0.00062 -0.00588
O19 0.00094 0.00409 0.00346
O20 0.00284 0.00029 -0.01117
O21 -0.00115 -0.00673 -0.01162
O22 -0.00172 0.00845 0.00165
O23 -0.00299 0.00385 0.00364
O24 0.00492 -0.00095 -0.01372
O25 -0.00120 -0.00087 -0.00744
O26 -0.00508 0.00869 0.04054
O27 -0.00190 0.00011 -0.00624
O28 0.00015 0.00008 -0.00734
Al1 -0.02912 0.07881 -0.44506
Al2 0.01618 0.01072 0.01109
Al3 -0.00266 -0.00243 0.01418
Al4 0.00252 0.00073 0.00789
Al5 0.01749 -0.01993 0.01299
Al6 -0.02205 -0.00877 0.01229
Al7 -0.00308 0.00441 0.01125
Al8 -0.00116 0.00570 0.01164
Al9 0.00040 -0.00045 0.00100
Al10 0.00548 -0.01354 -0.02453
Al11 -0.00066 -0.00088 0.00597
Al12 -0.00231 -0.00216 0.02310
Al13 -0.00139 0.00121 -0.01705
Al14 -0.00116 0.01752 0.00283
Al15 0.00131 -0.00315 0.01346
Al16 0.00066 -0.00243 0.01237
Sc1 -0.00824 0.03309 0.04070
Y1 0.00847 -0.03742 0.02764
Hg1 -0.00417 -0.00090 -0.00642
Hg2 0.00099 -0.00142 -0.00694

Al1 moved by 0.00176 0.00204 -0.01476; energy -58275.983152
O1 0.00250 0.00541 -0.00181
O2 0.01507 0.00456 -0.25184
O3 -0.00028 -0.00449 0.01205
O4 -0.00009 -0.00317 0.01472
O5 -0.09173 0.02356 -0.08399
O6 0.00409 0.00396 0.00981
O7 -0.00098 -0.00291 0.00623
O8 0.00051 0.00458 -0.00325
O9 0.00106 -0.00476 -0.00113
O10 0.00044 0.00023 0.00530
O11 -0.00675 -0.00586 0.00047
O12 0.00270 -0.00251 0.00599
O13 -0.00696 -0.00092 0.00955
O14 -0.00222 0.00131 0.00547
O15 0.05071 0.04567 -0.05188
O16 0.00406 0.00635 -0.01067
O17 0.00159 0.00217 0.00482
O18 0.00054 -0.00022 0.00540
O19 -0.00115 -0.00412 -0.00254
O20 -0.00308 0.00020 0.01060
O21 0.00115 0.00697 0.01181
O22 0.00196 -0.00815 -0.00188
O23 0.00509 -0.00155 -0.00317
O24 -0.00504 0.00056 0.01374
O25 0.00029 0.00081 0.00781
O26 0.00504 -0.00986 -0.04092
O27 0.00206 -0.00056 0.00476
O28 -0.00050 0.00046 0.00603
Al1 0.02491 -0.07426 0.47056
Al2 -0.01560 -0.01026 -0.01199
Al3 0.00279 0.00241 -0.01238
Al4 -0.00234 0.00015 -0.00801
Al5 -0.01679 0.01781 -0.01338
Al6 0.02157 0.00803 -0.01208
Al7 0.00224 -0.00496 -0.01083
Al8 0.00194 -0.00506 -0.01007
Al9 -0.00013 0.00065 -0.00318
Al10 -0.00587 0.01362 0.02319
Al11 0.00153 -0.00112 -0.00532
Al12 0.00198 0.00264 -0.02152
Al13 0.00145 -0.00065 0.01536
Al14 0.00105 -0.01760 -0.00303
Al15 -0.00155 0.00329 -0.01300
Al16 -0.00069 0.00271 -0.00913
Sc1 0.00829 -0.03211 -0.03948
Y1 -0.00736 0.03750 -0.02761
Hg1 0.00225 -0.00226 0.00431
Hg2 0.00021 0.00174 0.00614

Al2 moved by 0.01500 0.00000 0.00000; energy -58275.984321
O1 0.04889 -0.00800 0.01022
O2 -0.00296 -0.00106 -0.00638
O3 0.00043 -0.00753 0.00553
O4 -0.00323 -0.00016 -0.00215
O5 0.03271 0.00484 0.00789
O6 -0.00663 -0.00402 -0.00673
O7 -0.00345 -0.00471 -0.00014
O8 0.04944 -0.00489 -0.01155
O9 0.00775 0.00913 0.00399
O10 0.00998 0.00884 0.00233
O11 0.00048 0.00155 -0.00116
O12 0.03550 0.00792 -0.00179
O13 -0.00060 -0.00008 0.00257
O14 -0.01641 0.00630 0.00276
O15 -0.01340 0.00214 0.00236
O16 -0.00112 -0.00015 -0.00072
O17 0.03188 -0.00771 0.00087
O18 0.00807 0.00322 0.00259
O19 -0.00186 -0.00702 0.00472
O20 -0.01247 -0.00031 0.00966
O21 0.04951 0.00090 -0.01461
O22 -0.00266 -0.00337 -0.00138
O23 -0.00054 -0.00172 0.00731
O24 -0.01934 -0.00022 -0.00715
O25 -0.00289 0.00069 -0.00505
O26 -0.01898 0.00000 -0.00626
O27 0.00075 0.00252 -0.00338
O28 0.00544 -0.00414 0.00491
Al1 0.03032 0.00416 0.01959
Al2 -0.30920 0.02575 0.01832
Al3 0.00907 0.00128 -0.00104
Al4 -0.01081 0.00901 0.01182
Al5 -0.02113 0.01813 -0.01260
Al6 0.02786 -0.03941 0.00122
Al7 0.00474 -0.02326 -0.02022
Al8 0.03039 0.00532 0.01916
Al9 -0.02110 0.01852 -0.01706
Al10 0.00790 0.00251 0.00066
Al11 -0.00622 -0.00024 -0.00279
Al12 0.02550 0.02116 -0.02041
Al13 0.02364 0.02056 -0.02400
Al14 0.03787 -0.04397 0.01785
Al15 0.00674 -0.00590 0.00962
Al16 -0.01057 -0.00228 0.00423
Sc1 0.00045 0.00289 0.00322
Y1 0.00553 -0.00017 0.00091
Hg1 -0.00586 -0.00482 -0.00941
Hg2 0.00054 -0.00223 0.00165

Al2 moved by -0.01500 0.00000 0.00000; energy -58275.984308
O1 -0.04919 0.00817 -0.00971
O2 0.00249 0.00074 0.00636
O3 -0.00055 0.00749 -0.00567
O4 0.00356 -0.00014 0.00087
O5 -0.03445 -0.00560 -0.00911
O6 0.00732 0.00397 0.00631
O7 0.00314 0.00444 -0.00025
O8 -0.04460 0.00396 0.00883
O9 -0.00730 -0.00897 -0.00163
O10 -0.01013 -0.00877 -0.00318
O11 -0.00195 -0.00057 0.00022
O12 -0.03441 -0.00855 0.00096
O13 0.00031 -0.00068 -0.00373
O14 0.01670 -0.00653 -0.00210
O15 0.01311 -0.00200 -0.00148
O16 0.00139 0.00014 0.00090
O17 -0.03069 0.00930 0.00038
O18 -0.00840 -0.00281 -0.00309
O19 0.00173 0.00694 -0.00380
O20 0.01220 0.00081 -0.01019
O21 -0.05547 0.00083 0.01888
O22 0.00282 0.00361 0.00108
O23 0.00265 0.00407 -0.00675
O24 0.01897 -0.00009 0.00717
O25 0.00198 -0.00074 0.00544
O26 0.01830 0.00017 0.00664
O27 -0.00058 -0.00301 0.00195
O28 -0.00581 0.00469 -0.00621
Al1 -0.03013 -0.00448 -0.02111
Al2 0.31085 -0.02531 -0.01839
Al3 -0.00894 -0.00127 0.00284
Al4 0.01100 -0.00815 -0.01196
Al5 0.02185 -0.01998 0.01245
Al6 -0.02787 0.03817 -0.00090
Al7 -0.00561 0.02272 0.02071
Al8 -0.02950 -0.00457 -0.01733
Al9 0.02111 -0.01847 0.01504
Al10 -0.00828 -0.00265 -0.00200
Al11 0.00707 -0.00174 0.00339
Al12 -0.02593 -0.02074 0.02204
Al13 -0.02376 -0.01985 0.02191
Al14 -0.03841 0.04470 -0.01795
Al15 -0.00709 0.00600 -0.00914
Al16 0.01060 0.00261 -0.00104
Sc1 -0.00045 -0.00186 -0.00183
Y1 -0.00429 -0.00016 -0.00054
Hg1 0.00394 0.00167 0.00724
Hg2 0.00065 0.00250 -0.00250

Al2 moved by -0.00192 0.01488 0.00000; energy -58275.984024
O1 -0.01689 0.07543 -0.03441
O2 -0.00252 0.00113 -0.00609
O3 -0.00950 -0.00707 0.00531
O4 0.00006 -0.00143 0.00095
O5 0.00002 0.04351 0.00371
O6 -0.00434 -0.00862 -0.00991
O7 0.00326 -0.01628 -0.00022
O8 -0.01450 0.03736 0.00103
O9 0.00319 -0.02322 -0.00524
O10 0.00417 -0.02225 -0.00800
O11 -0.00096 0.00097 0.00322
O12 0.00672 0.00862 0.00972
O13 0.00022 -0.00457 -0.00212
O14 -0.00242 -0.00414 -0.00172
O15 -0.00423 -0.00504 -0.00123
O16 -0.00035 -0.00171 0.00065
O17 -0.00879 0.02427 -0.00742
O18 0.00118 -0.00014 -0.00759
O19 -0.00895 -0.00541 0.00652
O20 0.00405 0.00242 -0.00480
O21 -0.00865 0.03723 0.00079
O22 0.00472 -0.01521 0.00136
O23 0.00115 0.00435 -0.00102
O24 0.01127 0.00939 0.00399
O25 0.00147 0.00868 0.00195
O26 0.00804 0.00930 0.00334
O27 0.00217 -0.01152 0.00564
O28 -0.00486 0.00544 0.00426
Al1 0.01360 -0.01294 0.00774
Al2 0.06595 -0.34392 0.00996
Al3 0.00314 0.01090 -0.00014
Al4 -0.00243 0.02354 0.01748
Al5 0.01818 0.07195 0.00976
Al6 -0.03860 0.02037 0.01228
Al7 -0.00867 0.00709 0.01228
Al8 0.01451 -0.01524 0.01158
Al9 0.02326 0.07552 -0.00732
Al10 0.00112 0.00900 -0.00160
Al11 0.00222 -0.00763 0.00015
Al12 0.00161 -0.01472 -0.00069
Al13 0.00633 -0.01417 -0.00550
Al14 -0.05095 0.01790 -0.00198
Al15 -0.02279 0.00201 -0.01873
Al16 0.01133 0.02165 -0.01377
Sc1 0.00018 0.00636 0.00471
Y1 -0.00159 -0.00394 -0.00032
Hg1 -0.00220 -0.00175 0.00491
Hg2 0.00106 0.00655 -0.00344

Al2 moved by 0.00192 -0.01488 0.00000; energy -58275.984034
O1 0.01395 -0.06799 0.02999
O2 0.00207 -0.00148 0.00608
O3 0.00953 0.00697 -0.00548
O4 0.00027 0.00107 -0.00219
O5 -0.00199 -0.04458 -0.00502
O6 0.00500 0.00856 0.00947
O7 -0.00366 0.01598 -0.00020
O8 0.01452 -0.03696 0.00001
O9 -0.00282 0.02343 0.00776
O10 -0.00424 0.02234 0.00701
O11 -0.00050 -0.00001 -0.00414
O12 -0.00467 -0.01303 -0.00848
O13 -0.00046 0.00381 0.00095
O14 0.00266 0.00403 0.00242
O15 0.00395 0.00512 0.00208
O16 0.00063 0.00171 -0.00046
O17 0.00981 -0.02212 0.00868
O18 -0.00147 0.00061 0.00710
O19 0.00872 0.00542 -0.00557
O20 -0.00435 -0.00190 0.00432
O21 0.00873 -0.03681 -0.00062
O22 -0.00450 0.01548 -0.00162
O23 0.00095 -0.00200 0.00154
O24 -0.01165 -0.00987 -0.00380
O25 -0.00244 -0.00876 -0.00157
O26 -0.00868 -0.00908 -0.00306
O27 -0.00203 0.01106 -0.00712
O28 0.00456 -0.00496 -0.00557
Al1 -0.01329 0.01282 -0.00893
Al2 -0.06392 0.34134 -0.00676
Al3 -0.00299 -0.01091 0.00194
Al4 0.00272 -0.02264 -0.01747
Al5 -0.01826 -0.07526 -0.01021
Al6 0.03906 -0.02102 -0.01202
Al7 0.00775 -0.00788 -0.01185
Al8 -0.01371 0.01572 -0.01009
Al9 -0.02245 -0.07414 0.00507
Al10 -0.00153 -0.00913 0.00024
Al11 -0.00136 0.00565 0.00046
Al12 -0.00193 0.01539 0.00195
Al13 -0.00660 0.01465 0.00383
Al14 0.05021 -0.01806 0.00203
Al15 0.02273 -0.00182 0.01926
Al16 -0.01145 -0.02141 0.01716
Sc1 -0.00017 -0.00532 -0.00331
Y1 0.00282 0.00361 0.00070
Hg1 0.00030 -0.00137 -0.00705
Hg2 0.00013 -0.00627 0.00255

Al2 moved by -0.00176 -0.00204 0.01476; energy -58275.984777
O1 0.00451 -0.03554 0.06376
O2 -0.00137 -0.00164 -0.00933
O3 0.00528 0.00549 0.00547
O4 0.00004 0.00153 -0.00435
O5 0.00672 0.00109 0.03928
O6 -0.00216 -0.00306 -0.00573
O7 -0.00387 -0.00060 0.00667
O8 -0.01860 -0.00746 0.04063
O9 0.00164 0.00352 0.01410
O10 0.00120 0.00148 0.00928
O11 -0.00091 -0.00043 -0.00841
O12 -0.00601 0.00471 0.03268
O13 0.00076 -0.00068 -0.00612
O14 0.00399 -0.00792 0.00327
O15 -0.00037 -0.00580 0.00082
O16 0.00082 0.00061 -0.00566
O17 0.00032 -0.00838 0.03556
O18 0.00025 -0.00259 -0.01098
O19 0.00467 0.00726 0.00263
O20 0.00420 0.00001 -0.00940
O21 -0.02595 -0.00572 0.05219
O22 -0.00396 0.00055 0.00462
O23 0.00224 0.00378 -0.01145
O24 -0.00090 0.00095 0.00789
O25 -0.00471 -0.00040 -0.01090
O26 0.00022 0.00293 0.00110
O27 -0.00041 0.00363 -0.00745
O28 0.00135 0.00368 -0.01328
Al1 0.01513 0.00311 0.00986
Al2 0.05152 0.05344 -0.23839
Al3 0.00111 0.00102 0.00292
Al4 0.00084 0.01041 0.00844
Al5 -0.01061 -0.00379 -0.04079
Al6 0.00132 0.01740 -0.04095
Al7 -0.01004 0.01606 0.01594
Al8 0.01282 0.00310 0.00776
Al9 -0.01625 -0.02007 -0.03703
Al10 -0.00084 0.00146 0.00265
Al11 -0.00070 -0.00198 0.02134
Al12 -0.01897 -0.01328 0.01577
Al13 -0.02364 -0.01543 0.01915
Al14 0.01838 0.00639 -0.04165
Al15 0.01616 -0.00671 0.01429
Al16 -0.00727 -0.01369 0.01511
Sc1 0.00109 0.00190 0.01481
Y1 0.00314 -0.00188 0.01492
Hg1 -0.00216 0.00127 0.01471
Hg2 -0.00004 0.00024 0.00426

Al2 moved by 0.00176 0.00204 -0.01476; energy -58275.984782
O1 -0.00617 0.03931 -0.06510
O2 0.00092 0.00132 0.00931
O3 -0.00535 -0.00556 -0.00556
O4 0.00030 -0.00185 0.00316
O5 -0.00798 -0.00114 -0.03971
O6 0.00285 0.00301 0.00536
O7 0.00352 0.00031 -0.00705
O8 0.02158 0.00719 -0.04171
O9 -0.00120 -0.00336 -0.01170
O10 -0.00134 -0.00138 -0.01013
O11 -0.00053 0.00138 0.00750
O12 0.00743 -0.00689 -0.03228
O13 -0.00101 -0.00007 0.00501
O14 -0.00372 0.00777 -0.00254
O15 0.00008 0.00590 0.00001
O16 -0.00053 -0.00062 0.00582
O17 0.00000 0.00909 -0.03485
O18 -0.00055 0.00293 0.01051
O19 -0.00484 -0.00732 -0.00177
O20 -0.00447 0.00049 0.00897
O21 0.02298 0.00675 -0.05016
O22 0.00412 -0.00028 -0.00493
O23 -0.00018 -0.00143 0.01196
O24 0.00059 -0.00137 -0.00771
O25 0.00365 0.00034 0.01128
O26 -0.00093 -0.00273 -0.00086
O27 0.00056 -0.00410 0.00606
O28 -0.00164 -0.00306 0.01195
Al1 -0.01496 -0.00333 -0.01102
Al2 -0.05017 -0.05444 0.23888
Al3 -0.00097 -0.00103 -0.00119
Al4 -0.00057 -0.00947 -0.00868
Al5 0.01116 0.00203 0.04058
Al6 -0.00165 -0.01789 0.04148
Al7 0.00905 -0.01665 -0.01564
Al8 -0.01195 -0.00247 -0.00637
Al9 0.01645 0.02010 0.03519
Al10 0.00045 -0.00160 -0.00395
Al11 0.00157 0.00001 -0.02058
Al12 0.01833 0.01381 -0.01449
Al13 0.02385 0.01613 -0.02099
Al14 -0.01827 -0.00674 0.04188
Al15 -0.01628 0.00678 -0.01395
Al16 0.00727 0.01383 -0.01196
Sc1 -0.00109 -0.00088 -0.01346
Y1 -0.00191 0.00155 -0.01453
Hg1 0.00029 -0.00446 -0.01695
Hg2 0.00123 0.00006 -0.00508

Al3 moved by 0.01500 0.00000 0.00000; energy -58275.983811
O1 -0.00559 -0.00015 0.00004
O2 0.00010 0.00009 0.00319
O3 0.06604 0.03923 -0.02776
O4 0.03278 0.00802 0.00517
O5 -0.00297 -0.00312 0.00555
O6 0.03952 0.00526 0.00031
O7 0.09576 -0.01349 0.04743
O8 -0.00109 0.00002 -0.00200
O9 -0.01340 0.00059 -0.00768
O10 -0.02518 0.00244 0.00305
O11 0.00020 0.00046 -0.00103
O12 -0.01594 0.00075 -0.00146
O13 0.02029 0.00432 -0.02692
O14 0.04078 -0.01758 -0.01466
O15 0.00549 0.00299 -0.00438
O16 0.00237 0.00023 0.00484
O17 -0.00651 -0.01132 -0.00521
O18 -0.01027 0.00117 -0.00146
O19 0.00278 -0.00401 -0.00590
O20 0.00704 0.00785 -0.00428
O21 -0.00288 -0.00295 0.00054
O22 0.00019 0.00187 0.01027
O23 -0.00014 -0.00038 0.00056
O24 0.00678 0.01250 -0.00037
O25 -0.00295 -0.00298 0.00213
O26 0.00112 0.00196 0.00334
O27 -0.01815 0.00132 0.00449
O28 -0.00468 -0.00780 -0.00952
Al1 -0.00360 -0.00139 -0.00403
Al2 0.00921 0.00447 0.00238
Al3 -0.37652 -0.02541 0.00257
Al4 0.05785 0.02267 -0.01339
Al5 0.02764 0.00354 -0.01961
Al6 0.00913 -0.02370 0.01833
Al7 0.02617 -0.03777 0.00640
Al8 -0.01915 0.01605 0.01109
Al9 0.02602 0.01566 0.01716
Al10 -0.00894 0.00077 -0.00178
Al11 0.00611 0.00104 0.00081
Al12 -0.02291 0.01822 0.01604
Al13 -0.00209 0.00237 -0.00024
Al14 0.00818 -0.00896 -0.01142
Al15 0.02375 -0.03408 -0.01359
Al16 0.06435 0.02337 0.01893
Sc1 -0.03497 -0.00093 -0.00527
Y1 -0.00276 -0.00255 -0.00425
Hg1 -0.00001 -0.00048 -0.00068
Hg2 0.00101 -0.00020 0.00229

Al3 moved by -0.01500 0.00000 0.00000; energy -58275.983783
O1 0.00524 0.00034 0.00054
O2 -0.00054 -0.00042 -0.00313
O3 -0.06261 -0.03516 0.02554
O4 -0.03268 -0.00831 -0.00633
O5 0.00246 0.00384 -0.00532
O6 -0.04008 -0.00654 0.00051
O7 -0.10524 0.01547 -0.05402
O8 0.00089 0.00039 0.00320
O9 0.01375 -0.00051 0.01003
O10 0.02494 -0.00222 -0.00387
O11 -0.00164 0.00054 0.00012
O12 0.01683 -0.00122 0.00057
O13 -0.01840 -0.00539 0.02723
O14 -0.04059 0.01687 0.01514
O15 -0.00578 -0.00287 0.00526
O16 -0.00208 -0.00026 -0.00461
O17 0.00648 0.01177 0.00551
O18 0.00994 -0.00070 0.00093
O19 -0.00297 0.00402 0.00684
O20 -0.00726 -0.00730 0.00378
O21 0.00309 0.00335 -0.00028
O22 0.00010 -0.00157 -0.01054
O23 0.00222 0.00270 -0.00001
O24 -0.00713 -0.01299 0.00049
O25 0.00193 0.00292 -0.00174
O26 -0.00182 -0.00180 -0.00308
O27 0.01834 -0.00185 -0.00606
O28 0.00437 0.00826 0.00824
Al1 0.00384 0.00129 0.00276
Al2 -0.00880 -0.00402 -0.00306
Al3 0.38166 0.02082 0.00483
Al4 -0.05837 -0.02239 0.01377
Al5 -0.02710 -0.00541 0.01926
Al6 -0.00937 0.02320 -0.01797
Al7 -0.02686 0.03643 -0.00587
Al8 0.02022 -0.01535 -0.00954
Al9 -0.02584 -0.01549 -0.01951
Al10 0.00852 -0.00095 0.00047
Al11 -0.00522 -0.00302 -0.00018
Al12 0.02236 -0.01792 -0.01475
Al13 0.00193 -0.00169 -0.00152
Al14 -0.00845 0.00866 0.01154
Al15 -0.02402 0.03488 0.01421
Al16 -0.06352 -0.02239 -0.01535
Sc1 0.03499 0.00202 0.00608
Y1 0.00398 0.00218 0.00459
Hg1 -0.00189 -0.00266 -0.00151
Hg2 0.00018 0.00049 -0.00317

Al3 moved by -0.00192 0.01488 0.00000; energy -58275.984009
O1 0.00048 0.00007 -0.00193
O2 -0.00156 0.00214 -0.00540
O3 0.02469 0.06748 -0.02075
O4 0.00268 0.01686 -0.01832
O5 -0.00137 -0.00429 0.00426
O6 0.00134 0.04191 0.00023
O7 -0.02866 0.04274 -0.01971
O8 0.00021 -0.00343 0.00220
O9 0.00366 0.00149 0.00540
O10 0.00854 0.01383 -0.00264
O11 -0.00086 -0.00136 -0.00080
O12 -0.00461 -0.00483 0.00125
O13 0.00227 0.03418 0.00838
O14 -0.01543 0.07797 0.03076
O15 -0.00037 0.00024 0.00526
O16 0.00199 0.00099 0.00206
O17 -0.00978 -0.00281 -0.00536
O18 -0.00252 -0.00286 0.00161
O19 -0.00244 0.00324 -0.00102
O20 0.00117 -0.02157 0.00903
O21 0.00778 -0.01717 0.00108
O22 0.00304 0.01288 -0.00319
O23 0.00079 0.00054 -0.00139
O24 0.00394 -0.02165 0.00354
O25 0.00234 -0.01144 -0.00066
O26 0.00000 -0.00493 -0.00629
O27 0.00672 0.00959 -0.00331
O28 -0.00814 -0.00607 -0.00878
Al1 -0.00100 0.00545 -0.00210
Al2 0.00034 0.01075 0.00202
Al3 0.02323 -0.34957 0.02584
Al4 0.01737 -0.01430 0.00707
Al5 0.01191 -0.01107 -0.01558
Al6 -0.01026 0.00670 -0.01253
Al7 -0.04413 0.02163 -0.02036
Al8 0.02216 0.06933 -0.00971
Al9 0.00052 -0.01376 -0.00161
Al10 0.00211 -0.00666 -0.00098
Al11 0.00099 0.00587 0.00188
Al12 0.01777 0.07058 0.00479
Al13 0.00224 0.00328 0.00273
Al14 -0.02287 0.00671 0.02357
Al15 -0.03770 0.02013 0.00258
Al16 0.01832 -0.01765 0.01826
Sc1 0.00291 -0.04333 -0.00415
Y1 0.00007 0.01465 0.00500
Hg1 -0.00047 -0.00229 -0.00060
Hg2 0.00057 -0.00023 -0.00160

Al3 moved by 0.00192 -0.01488 0.00000; energy -58275.983976
O1 -0.00084 0.00007 0.00250
O2 0.00111 -0.00244 0.00543
O3 -0.02174 -0.06523 0.01916
O4 -0.00321 -0.01421 0.01910
O5 0.00084 0.00503 -0.00403
O6 -0.00179 -0.04339 0.00064
O7 0.02805 -0.04346 0.01925
O8 -0.00037 0.00385 -0.00099
O9 -0.00331 -0.00137 -0.00306
O10 -0.00875 -0.01375 0.00173
O11 -0.00061 0.00234 -0.00013
O12 0.00553 0.00447 -0.00218
O13 -0.00248 -0.03522 -0.00942
O14 0.01917 -0.08709 -0.03475
O15 0.00011 -0.00006 -0.00441
O16 -0.00170 -0.00101 -0.00185
O17 0.00991 0.00308 0.00566
O18 0.00220 0.00323 -0.00210
O19 0.00230 -0.00329 0.00192
O20 -0.00144 0.02215 -0.00972
O21 -0.00766 0.01754 -0.00078
O22 -0.00283 -0.01268 0.00291
O23 0.00131 0.00178 0.00194
O24 -0.00408 0.02113 -0.00333
O25 -0.00327 0.01138 0.00100
O26 -0.00071 0.00510 0.00658
O27 -0.00652 -0.01001 0.00185
O28 0.00774 0.00661 0.00750
Al1 0.00126 -0.00558 0.00081
Al2 0.00011 -0.01031 -0.00270
Al3 -0.02787 0.35559 -0.02117
Al4 -0.01701 0.01537 -0.00720
Al5 -0.01145 0.00898 0.01547
Al6 0.00992 -0.00747 0.01285
Al7 0.04403 -0.02243 0.02102
Al8 -0.02184 -0.06983 0.01152
Al9 -0.00020 0.01414 -0.00042
Al10 -0.00254 0.00647 -0.00031
Al11 -0.00013 -0.00783 -0.00124
Al12 -0.01752 -0.06897 -0.00332
Al13 -0.00244 -0.00258 -0.00452
Al14 0.02288 -0.00697 -0.02356
Al15 0.03694 -0.01982 -0.00202
Al16 -0.01860 0.01773 -0.01511
Sc1 -0.00285 0.04430 0.00494
Y1 0.00113 -0.01501 -0.00457
Hg1 -0.00144 -0.00087 -0.00161
Hg2 0.00063 0.00054 0.00072

Al3 moved by -0.00176 -0.00204 0.01476; energy -58275.984449
O1 0.00188 -0.00134 -0.00022
O2 0.00120 -0.00731 -0.01476
O3 -0.03068 -0.03149 0.05512
O4 -0.00138 -0.01676 0.03080
O5 0.00099 0.00443 -0.00601
O6 -0.01365 -0.01522 0.05005
O7 0.03153 -0.01486 0.06067
O8 -0.00018 0.00077 -0.00258
O9 -0.00159 0.00087 -0.00575
O10 0.00061 -0.00482 0.01510
O11 -0.00196 0.00023 -0.00254
O12 0.00422 0.00501 0.00339
O13 -0.01949 -0.00272 0.02333
O14 -0.01380 0.01487 0.05085
O15 0.00018 0.00452 -0.00982
O16 0.00169 0.00612 -0.01651
O17 0.00177 -0.00192 0.01378
O18 0.00300 0.00434 0.00325
O19 -0.00154 -0.00404 -0.00816
O20 -0.00452 0.00017 0.01224
O21 0.00364 0.00041 0.00473
O22 0.00575 -0.00285 -0.01413
O23 0.00151 0.00088 -0.00405
O24 -0.00116 0.00364 0.01420
O25 0.00343 0.00342 0.00372
O26 -0.00030 -0.00256 -0.00608
O27 0.00520 -0.00420 0.01008
O28 -0.00080 0.00000 0.01017
Al1 -0.00155 -0.00356 0.01262
Al2 -0.00290 -0.00305 0.00070
Al3 0.04761 0.07493 -0.28312
Al4 -0.02692 0.00498 -0.03214
Al5 -0.02174 -0.00707 0.01354
Al6 0.01082 -0.01522 0.01225
Al7 0.00633 -0.01444 -0.03406
Al8 0.01070 -0.01882 -0.03584
Al9 0.01327 0.01106 0.00803
Al10 0.00060 0.00086 0.02595
Al11 -0.00196 -0.00457 0.00406
Al12 0.01492 -0.00742 -0.03693
Al13 0.00059 0.00392 0.00685
Al14 -0.01123 0.01346 0.01009
Al15 -0.01442 0.00127 -0.03263
Al16 0.00184 0.01675 -0.03652
Sc1 -0.00165 0.00544 0.10545
Y1 0.00153 0.00215 0.01100
Hg1 -0.00156 -0.00055 0.00263
Hg2 0.00016 0.00029 0.00721

Al3 moved by 0.00176 0.00204 -0.01476; energy -58275.984461
O1 -0.00227 0.00153 0.00072
O2 -0.00164 0.00687 0.01477
O3 0.03287 0.03365 -0.05575
O4 0.00126 0.01748 -0.03061
O5 -0.00156 -0.00375 0.00618
O6 0.01156 0.01206 -0.04718
O7 -0.03398 0.01488 -0.06157
O8 0.00002 -0.00036 0.00372
O9 0.00195 -0.00078 0.00804
O10 -0.00074 0.00497 -0.01597
O11 0.00049 0.00077 0.00165
O12 -0.00334 -0.00540 -0.00436
O13 0.02027 0.00161 -0.02268
O14 0.01427 -0.01584 -0.05008
O15 -0.00038 -0.00448 0.01070
O16 -0.00140 -0.00606 0.01672
O17 -0.00179 0.00221 -0.01348
O18 -0.00332 -0.00392 -0.00369
O19 0.00148 0.00410 0.00906
O20 0.00426 0.00038 -0.01271
O21 -0.00345 -0.00005 -0.00450
O22 -0.00576 0.00321 0.01396
O23 0.00059 0.00145 0.00463
O24 0.00088 -0.00408 -0.01403
O25 -0.00441 -0.00347 -0.00329
O26 -0.00040 0.00274 0.00632
O27 -0.00501 0.00371 -0.01152
O28 0.00047 0.00052 -0.01139
Al1 0.00185 0.00353 -0.01387
Al2 0.00337 0.00353 -0.00123
Al3 -0.04544 -0.07431 0.27748
Al4 0.02715 -0.00410 0.03186
Al5 0.02251 0.00522 -0.01351
Al6 -0.01121 0.01467 -0.01164
Al7 -0.00732 0.01393 0.03421
Al8 -0.00978 0.01954 0.03716
Al9 -0.01307 -0.01082 -0.00992
Al10 -0.00112 -0.00106 -0.02760
Al11 0.00283 0.00259 -0.00351
Al12 -0.01529 0.00765 0.03817
Al13 -0.00079 -0.00330 -0.00861
Al14 0.01116 -0.01392 -0.00970
Al15 0.01438 -0.00115 0.03291
Al16 -0.00221 -0.01651 0.03953
Sc1 0.00166 -0.00432 -0.10168
Y1 -0.00030 -0.00254 -0.01073
Hg1 -0.00036 -0.00259 -0.00484
Hg2 0.00106 -0.00001 -0.00812

Al4 moved by 0.01500 0.00000 0.00000; energy -58275.982894
O1 0.00712 -0.00564 -0.00231
O2 0.00022 -0.00587 -0.00522
O3 -0.01271 0.00403 0.00101
O4 -0.00320 -0.01204 -0.00234
O5 -0.00120 0.00020 -0.00158
O6 0.17562 -0.02331 0.04964
O7 0.00814 -0.02370 0.02518
O8 0.00102 0.00222 0.00352
O9 0.01079 0.00390 -0.00119
O10 0.03986 0.00181 0.00411
O11 -0.00743 -0.00266 0.00328
O12 0.00691 0.00789 -0.00312
O13 -0.02882 0.00119 0.00721
O14 -0.02275 0.00073 0.00952
O15 -0.00163 -0.00128 0.00288
O16 -0.00183 0.00305 -0.00913
O17 0.03545 0.00377 0.00972
O18 0.07841 0.04923 -0.03599
O19 0.00035 0.00114 0.00390
O20 -0.01276 0.00283 0.00001
O21 -0.00452 -0.00637 -0.00396
O22 -0.00729 0.00011 -0.00688
O23 0.00384 0.00156 0.00178
O24 -0.00150 -0.00336 0.00060
O25 0.00809 0.00879 -0.00381
O26 -0.00164 -0.00036 -0.00072
O27 0.04121 -0.01193 -0.00694
O28 -0.00287 -0.00386 -0.00048
Al1 0.00293 0.00118 0.00234
Al2 -0.01062 -0.00374 -0.00143
Al3 0.05859 0.02507 -0.01642
Al4 -0.50144 0.00471 -0.02812
Al5 0.00646 -0.01767 0.01487
Al6 -0.00931 0.00787 -0.00764
Al7 0.08747 0.03479 -0.00018
Al8 0.03393 -0.04978 -0.01672
Al9 -0.03553 0.00277 -0.00501
Al10 0.00249 -0.00045 0.00134
Al11 -0.00808 0.01535 -0.00780
Al12 0.01093 0.00320 -0.00338
Al13 -0.00094 -0.00112 -0.00375
Al14 0.01419 0.00791 0.00998
Al15 -0.01587 0.00835 0.00686
Al16 0.02985 -0.04548 -0.00828
Sc1 0.02187 0.02070 0.02848
Y1 0.00529 -0.00257 0.00484
Hg1 -0.00179 -0.00222 -0.00318
Hg2 0.00264 -0.00097 -0.00548

Al4 moved by -0.01500 0.00000 0.00000; energy -58275.982945
O1 -0.00753 0.00583 0.00287
O2 -0.00066 0.00552 0.00523
O3 0.01260 -0.00416 -0.00109
O4 0.00355 0.01156 0.00111
O5 0.00066 0.00051 0.00183
O6 -0.15786 0.02138 -0.04386
O7 -0.00808 0.02325 -0.02541
O8 -0.00119 -0.00185 -0.00239
O9 -0.01036 -0.00383 0.00364
O10 -0.04451 -0.00046 -0.00861
O11 0.00592 0.00362 -0.00414
O12 -0.00610 -0.00835 0.00212
O13 0.02877 -0.00199 -0.00843
O14 0.02292 -0.00087 -0.00868
O15 0.00137 0.00142 -0.00204
O16 0.00212 -0.00304 0.00926
O17 -0.03524 -0.00348 -0.00943
O18 -0.08051 -0.05229 0.03826
O19 -0.00048 -0.00113 -0.00302
O20 0.01251 -0.00228 -0.00058
O21 0.00460 0.00682 0.00423
O22 0.00746 0.00016 0.00653
O23 -0.00174 0.00076 -0.00121
O24 0.00125 0.00295 -0.00041
O25 -0.00898 -0.00874 0.00423
O26 0.00095 0.00054 0.00101
O27 -0.04073 0.01091 0.00519
O28 0.00247 0.00436 -0.00081
Al1 -0.00269 -0.00129 -0.00361
Al2 0.01120 0.00427 0.00084
Al3 -0.05762 -0.02456 0.01784
Al4 0.49085 0.00169 0.02280
Al5 -0.00600 0.01560 -0.01505
Al6 0.00910 -0.00841 0.00809
Al7 -0.09010 -0.03653 0.00051
Al8 -0.03284 0.04948 0.01801
Al9 0.03582 -0.00267 0.00341
Al10 -0.00293 0.00027 -0.00267
Al11 0.00892 -0.01728 0.00837
Al12 -0.01126 -0.00268 0.00469
Al13 0.00072 0.00179 0.00200
Al14 -0.01429 -0.00808 -0.00992
Al15 0.01547 -0.00829 -0.00642
Al16 -0.03013 0.04667 0.01152
Sc1 -0.02182 -0.01967 -0.02692
Y1 -0.00407 0.00223 -0.00443
Hg1 -0.00010 -0.00092 0.00097
Hg2 -0.00142 0.00125 0.00458

Al4 moved by -0.00192 0.01488 0.00000; energy -58275.984083
O1 -0.00888 0.00512 -0.00411
O2 -0.00191 -0.00120 -0.00068
O3 -0.00084 -0.00189 0.00045
O4 -0.01004 -0.00428 -0.00294
O5 0.00071 -0.00286 0.00049
O6 -0.03212 0.03945 -0.00673
O7 -0.01907 -0.00012 0.02380
O8 0.00067 -0.00729 -0.00301
O9 0.00267 0.00026 0.00730
O10 -0.01047 0.04017 -0.00470
O11 -0.00440 -0.00243 0.00355
O12 0.00345 -0.01714 0.01046
O13 0.00918 0.00813 -0.00358
O14 0.00896 0.00693 -0.00163
O15 -0.00159 -0.00224 0.00405
O16 0.00119 0.00223 0.00197
O17 -0.00227 0.02230 -0.01423
O18 0.04195 0.08524 -0.04936
O19 0.00183 0.00591 -0.00150
O20 -0.00310 -0.00306 -0.00051
O21 -0.00616 -0.00252 -0.00436
O22 0.00187 0.00206 0.00311
O23 0.00148 -0.00229 0.00139
O24 0.00084 -0.01172 -0.00135
O25 0.00491 -0.02266 0.00360
O26 -0.00070 -0.00060 -0.00053
O27 -0.01881 0.10369 0.04071
O28 0.00407 -0.01364 -0.00189
Al1 0.00041 0.00309 -0.00020
Al2 0.01015 0.02494 0.01410
Al3 0.01497 -0.01523 0.00871
Al4 0.06818 -0.33693 0.01159
Al5 -0.00449 0.00247 -0.00697
Al6 -0.00111 0.01524 -0.00886
Al7 0.02759 -0.01997 0.01406
Al8 -0.05389 0.02735 0.00377
Al9 0.00626 -0.03989 -0.00165
Al10 -0.00025 -0.00321 -0.00441
Al11 0.00516 0.03018 -0.01457
Al12 0.00127 0.01167 -0.00126
Al13 -0.00158 0.00090 0.00264
Al14 -0.00130 -0.00910 -0.00306
Al15 0.01635 0.06196 -0.00594
Al16 -0.05550 0.02983 -0.00602
Sc1 0.00564 -0.01153 0.00103
Y1 -0.00059 0.00579 -0.00192
Hg1 -0.00341 0.00139 0.00552
Hg2 0.00266 -0.00449 -0.00632

Al4 moved by 0.00192 -0.01488 0.00000; energy -58275.984114
O1 0.00854 -0.00499 0.00468
O2 0.00144 0.00090 0.00070
O3 0.00074 0.00184 -0.00056
O4 0.01022 0.00397 0.00171
O5 -0.00122 0.00358 -0.00021
O6 0.03194 -0.03887 0.00600
O7 0.01853 0.00026 -0.02409
O8 -0.00085 0.00765 0.00416
O9 -0.00223 -0.00011 -0.00489
O10 0.01019 -0.03987 0.00366
O11 0.00287 0.00335 -0.00440
O12 -0.00256 0.01667 -0.01127
O13 -0.00937 -0.00882 0.00247
O14 -0.00871 -0.00715 0.00229
O15 0.00133 0.00239 -0.00320
O16 -0.00090 -0.00226 -0.00176
O17 0.00312 -0.02437 0.01246
O18 -0.04588 -0.08748 0.05224
O19 -0.00198 -0.00591 0.00242
O20 0.00279 0.00351 -0.00005
O21 0.00633 0.00287 0.00463
O22 -0.00169 -0.00177 -0.00346
O23 0.00064 0.00464 -0.00087
O24 -0.00118 0.01130 0.00157
O25 -0.00600 0.02285 -0.00330
O26 -0.00001 0.00076 0.00081
O27 0.01636 -0.09330 -0.03677
O28 -0.00440 0.01417 0.00058
Al1 -0.00018 -0.00320 -0.00108
Al2 -0.00966 -0.02445 -0.01493
Al3 -0.01487 0.01501 -0.00685
Al4 -0.06157 0.32975 -0.01840
Al5 0.00494 -0.00468 0.00681
Al6 0.00096 -0.01582 0.00921
Al7 -0.02811 0.01970 -0.01359
Al8 0.05573 -0.02699 -0.00253
Al9 -0.00611 0.04010 0.00004
Al10 -0.00016 0.00302 0.00305
Al11 -0.00456 -0.03222 0.01545
Al12 -0.00161 -0.01114 0.00257
Al13 0.00138 -0.00023 -0.00438
Al14 0.00119 0.00899 0.00324
Al15 -0.01631 -0.06096 0.00634
Al16 0.05454 -0.02918 0.00926
Sc1 -0.00569 0.01236 0.00024
Y1 0.00192 -0.00608 0.00238
Hg1 0.00151 -0.00455 -0.00773
Hg2 -0.00144 0.00476 0.00539

Al4 moved by -0.00176 -0.00204 0.01476; energy -58275.984601
O1 -0.00661 -0.00320 -0.00926
O2 0.00033 -0.00114 -0.00487
O3 -0.00122 0.00543 0.00707
O4 -0.00139 -0.00187 0.01102
O5 -0.00131 0.00032 -0.00317
O6 0.02393 -0.00550 0.04432
O7 0.02164 0.03169 -0.01203
O8 0.00143 -0.00309 -0.00829
O9 -0.00472 0.00384 -0.01136
O10 0.01175 -0.00869 0.05152
O11 0.00382 0.00304 -0.00675
O12 -0.00171 -0.00071 0.00872
O13 -0.00108 -0.00427 0.01095
O14 -0.00118 -0.00188 0.01063
O15 0.00348 0.00262 -0.00802
O16 -0.00122 0.00063 -0.00747
O17 0.00011 -0.01136 0.02828
O18 -0.05786 -0.07710 0.09076
O19 0.00370 -0.00093 -0.01062
O20 0.00418 0.00372 0.00736
O21 -0.00301 -0.00365 0.01041
O22 -0.00225 0.00088 -0.00645
O23 -0.00044 0.00261 -0.00631
O24 0.00355 0.00453 0.00865
O25 -0.00755 0.00376 0.00971
O26 -0.00071 -0.00089 -0.00415
O27 -0.00703 0.01796 0.04942
O28 0.00496 0.00620 0.00471
Al1 -0.00125 -0.00098 0.00669
Al2 0.01207 0.01625 0.01041
Al3 -0.02308 0.00405 -0.03054
Al4 0.03674 0.06105 -0.26309
Al5 0.00582 -0.01002 0.00941
Al6 0.00468 -0.01581 0.01329
Al7 -0.01824 0.01035 -0.04679
Al8 -0.01573 0.00468 -0.03727
Al9 0.00214 -0.00008 0.08421
Al10 -0.00354 -0.00006 0.01223
Al11 -0.00023 -0.03036 0.01645
Al12 -0.00385 -0.00337 -0.01430
Al13 -0.00170 0.00261 0.01072
Al14 0.00710 0.00623 0.00762
Al15 0.00980 -0.00904 -0.03294
Al16 -0.00610 -0.00556 -0.03398
Sc1 0.01383 0.00947 0.00972
Y1 0.00139 -0.00342 0.00479
Hg1 -0.00158 -0.00029 0.00523
Hg2 -0.00189 0.00134 0.01340

Al4 moved by 0.00176 0.00204 -0.01476; energy -58275.984597
O1 0.00627 0.00339 0.00978
O2 -0.00079 0.00080 0.00492
O3 0.00107 -0.00553 -0.00723
O4 0.00174 0.00156 -0.01231
O5 0.00078 0.00039 0.00341
O6 -0.02394 0.00560 -0.04549
O7 -0.02222 -0.03221 0.01122
O8 -0.00160 0.00345 0.00941
O9 0.00522 -0.00376 0.01380
O10 -0.01403 0.00939 -0.05420
O11 -0.00530 -0.00207 0.00591
O12 0.00259 0.00027 -0.00973
O13 0.00090 0.00351 -0.01208
O14 0.00138 0.00170 -0.00997
O15 -0.00375 -0.00251 0.00888
O16 0.00144 -0.00064 0.00767
O17 0.00046 0.00998 -0.03021
O18 0.05251 0.07142 -0.08765
O19 -0.00387 0.00096 0.01157
O20 -0.00443 -0.00325 -0.00791
O21 0.00313 0.00402 -0.01018
O22 0.00242 -0.00059 0.00606
O23 0.00253 -0.00027 0.00688
O24 -0.00385 -0.00503 -0.00853
O25 0.00658 -0.00376 -0.00927
O26 0.00000 0.00107 0.00443
O27 0.00709 -0.01773 -0.05102
O28 -0.00533 -0.00566 -0.00598
Al1 0.00150 0.00089 -0.00796
Al2 -0.01156 -0.01576 -0.01103
Al3 0.02338 -0.00411 0.03268
Al4 -0.02932 -0.05328 0.26638
Al5 -0.00539 0.00789 -0.00947
Al6 -0.00492 0.01540 -0.01295
Al7 0.01789 -0.01083 0.04710
Al8 0.01628 -0.00389 0.03907
Al9 -0.00194 0.00010 -0.08845
Al10 0.00315 -0.00012 -0.01356
Al11 0.00096 0.02816 -0.01591
Al12 0.00353 0.00390 0.01568
Al13 0.00151 -0.00197 -0.01247
Al14 -0.00719 -0.00637 -0.00739
Al15 -0.01010 0.00915 0.03363
Al16 0.00633 0.00560 0.03725
Sc1 -0.01373 -0.00842 -0.00859
Y1 -0.00015 0.00307 -0.00449
Hg1 -0.00031 -0.00283 -0.00743
Hg2 0.00308 -0.00108 -0.01426

Al5 moved by 0.01500 0.00000 0.00000; energy -58275.983887
O1 0.01023 0.00932 0.00207
O2 0.00034 0.00060 -0.00355
O3 0.04826 -0.00181 -0.01387
O4 -0.00895 0.00011 0.00467
O5 0.03949 -0.02282 0.01995
O6 -0.00367 -0.00015 -0.00160
O7 -0.02065 0.00128 -0.00948
O8 -0.00271 -0.00939 0.00711
O9 0.13492 -0.02311 -0.04736
O10 0.02078 0.01399 -0.01375
O11 0.00116 0.00190 0.00058
O12 0.01499 -0.00956 -0.01348
O13 0.00489 -0.00720 0.00799
O14 -0.00308 -0.00733 0.00726
O15 -0.02011 0.00183 -0.00094
O16 -0.00143 -0.00089 -0.00806
O17 -0.00212 -0.00165 -0.00074
O18 0.00010 0.00309 -0.00285
O19 -0.01331 0.00137 0.00286
O20 -0.00056 -0.00051 0.00146
O21 0.00533 0.00701 0.00262
O22 0.06188 0.03971 0.03076
O23 -0.00182 -0.00118 -0.00002
O24 -0.01279 -0.00092 -0.00021
O25 -0.00429 -0.00247 -0.00390
O26 -0.00488 -0.00422 -0.00223
O27 -0.00242 0.00255 -0.00653
O28 0.00967 0.00496 0.00771
Al1 0.01146 -0.01578 0.01586
Al2 -0.02139 0.01575 -0.01181
Al3 0.02744 0.01529 -0.01608
Al4 0.00626 -0.00355 0.00586
Al5 -0.36898 0.00397 0.04011
Al6 0.06298 0.02087 -0.00124
Al7 -0.01059 -0.00348 -0.00029
Al8 0.00796 0.00385 0.00006
Al9 0.02762 -0.03777 0.00330
Al10 0.03180 0.00885 0.02038
Al11 -0.00119 -0.00143 0.00041
Al12 0.00889 -0.02118 -0.01533
Al13 0.00733 0.00245 -0.00139
Al14 -0.01327 0.01956 -0.00916
Al15 0.01921 0.00119 0.01311
Al16 -0.04095 0.00040 0.00236
Sc1 -0.00101 0.00068 0.00078
Y1 0.00123 -0.00023 0.00249
Hg1 -0.00021 0.00022 -0.00256
Hg2 -0.00389 -0.00418 -0.01332

Al5 moved by -0.01500 0.00000 0.00000; energy -58275.983929
O1 -0.01053 -0.00905 -0.00153
O2 -0.00084 -0.00097 0.00354
O3 -0.05155 0.00230 0.01746
O4 0.00920 -0.00045 -0.00585
O5 -0.03946 0.02317 -0.01954
O6 0.00431 0.00009 0.00108
O7 0.02021 -0.00154 0.00895
O8 0.00256 0.00965 -0.00589
O9 -0.12288 0.02011 0.04354
O10 -0.02054 -0.01388 0.01292
O11 -0.00263 -0.00092 -0.00152
O12 -0.01292 0.00973 0.01328
O13 -0.00517 0.00645 -0.00915
O14 0.00330 0.00720 -0.00655
O15 0.01995 -0.00175 0.00192
O16 0.00169 0.00092 0.00822
O17 0.00216 0.00196 0.00101
O18 -0.00040 -0.00269 0.00243
O19 0.01316 -0.00139 -0.00193
O20 0.00030 0.00102 -0.00201
O21 -0.00524 -0.00663 -0.00233
O22 -0.06322 -0.04265 -0.03317
O23 0.00392 0.00350 0.00059
O24 0.01253 0.00047 0.00031
O25 0.00335 0.00243 0.00431
O26 0.00410 0.00432 0.00250
O27 0.00261 -0.00299 0.00504
O28 -0.01001 -0.00446 -0.00903
Al1 -0.01099 0.01594 -0.01728
Al2 0.02159 -0.01545 0.01113
Al3 -0.02730 -0.01531 0.01816
Al4 -0.00620 0.00436 -0.00592
Al5 0.35949 -0.00021 -0.03603
Al6 -0.06232 -0.02103 0.00170
Al7 0.00984 0.00285 0.00065
Al8 -0.00716 -0.00333 0.00151
Al9 -0.02711 0.03742 -0.00542
Al10 -0.03229 -0.00936 -0.02203
Al11 0.00205 -0.00054 0.00020
Al12 -0.00925 0.02174 0.01675
Al13 -0.00748 -0.00173 -0.00041
Al14 0.01327 -0.01962 0.00928
Al15 -0.01939 -0.00088 -0.01258
Al16 0.04086 -0.00016 0.00037
Sc1 0.00103 0.00038 0.00061
Y1 0.00000 -0.00010 -0.00209
Hg1 -0.00175 -0.00336 0.00036
Hg2 0.00507 0.00446 0.01247

Al5 moved by -0.00192 0.01488 0.00000; energy -58275.983819
O1 0.00373 -0.02374 -0.00213
O2 0.00374 0.00063 0.00995
O3 -0.00789 0.03290 0.00525
O4 0.00190 0.00193 -0.00281
O5 -0.03265 0.13922 -0.06078
O6 0.00059 0.00069 0.00132
O7 0.00461 0.00793 0.00454
O8 -0.00950 -0.00475 0.00666
O9 -0.03841 0.04316 0.01842
O10 0.01304 -0.01597 0.03682
O11 -0.00113 -0.00093 -0.00122
O12 -0.02111 0.02311 -0.01669
O13 -0.00654 0.00532 0.00220
O14 -0.00545 -0.00717 0.00715
O15 0.00886 0.01299 0.00188
O16 -0.00136 0.00137 -0.00871
O17 0.00372 -0.00996 0.00009
O18 0.00160 -0.00790 0.00706
O19 -0.00391 -0.00442 -0.00151
O20 0.00017 -0.00329 -0.00081
O21 0.00305 -0.01928 -0.00677
O22 0.03400 0.08439 0.03082
O23 0.00221 0.00044 0.00074
O24 -0.00463 -0.00362 -0.00221
O25 -0.00124 -0.00379 -0.00390
O26 0.00365 -0.01324 0.00094
O27 0.00264 0.01146 0.00107
O28 0.00050 -0.00105 -0.00673
Al1 -0.03292 0.01114 -0.02439
Al2 0.02217 0.07487 0.01106
Al3 0.00107 -0.01128 -0.00393
Al4 -0.01714 0.00238 -0.01155
Al5 0.05179 -0.37318 -0.01745
Al6 0.01129 -0.01832 -0.01095
Al7 0.00940 0.01809 -0.00885
Al8 0.00175 0.00894 -0.00063
Al9 -0.03665 0.02072 0.00354
Al10 0.01734 -0.01182 0.01170
Al11 -0.00049 0.00379 0.00221
Al12 -0.00790 0.00607 0.01420
Al13 0.00006 0.00914 -0.00220
Al14 0.00976 0.05890 0.00112
Al15 0.01037 -0.00667 0.01130
Al16 0.00442 -0.03463 0.00164
Sc1 0.00065 -0.00694 -0.00119
Y1 0.00091 0.00522 0.00115
Hg1 0.00213 -0.00273 -0.00777
Hg2 -0.00224 -0.00013 0.01042

Al5 moved by 0.00192 -0.01488 0.00000; energy -58275.983901
O1 -0.00418 0.02404 0.00274
O2 -0.00419 -0.00099 -0.00992
O3 0.00806 -0.03312 -0.00563
O4 -0.00164 -0.00227 0.00167
O5 0.02856 -0.12643 0.05364
O6 0.00005 -0.00079 -0.00182
O7 -0.00503 -0.00830 -0.00485
O8 0.00920 0.00518 -0.00544
O9 0.03934 -0.04261 -0.01640
O10 -0.01315 0.01548 -0.03776
O11 -0.00034 0.00191 0.00031
O12 0.02233 -0.02270 0.01618
O13 0.00633 -0.00615 -0.00336
O14 0.00580 0.00697 -0.00647
O15 -0.00903 -0.01277 -0.00103
O16 0.00164 -0.00136 0.00885
O17 -0.00380 0.01028 0.00015
O18 -0.00192 0.00835 -0.00757
O19 0.00372 0.00433 0.00242
O20 -0.00038 0.00383 0.00023
O21 -0.00287 0.01963 0.00689
O22 -0.03770 -0.08791 -0.03432
O23 -0.00010 0.00189 -0.00017
O24 0.00436 0.00326 0.00237
O25 0.00030 0.00376 0.00434
O26 -0.00436 0.01337 -0.00063
O27 -0.00253 -0.01199 -0.00262
O28 -0.00081 0.00163 0.00550
Al1 0.03303 -0.01114 0.02290
Al2 -0.02113 -0.07323 -0.01148
Al3 -0.00082 0.01152 0.00563
Al4 0.01745 -0.00154 0.01154
Al5 -0.04540 0.36172 0.02855
Al6 -0.01166 0.01751 0.01141
Al7 -0.01030 -0.01879 0.00941
Al8 -0.00094 -0.00847 0.00222
Al9 0.03767 -0.02055 -0.00571
Al10 -0.01766 0.01162 -0.01296
Al11 0.00135 -0.00581 -0.00158
Al12 0.00746 -0.00576 -0.01278
Al13 -0.00021 -0.00841 0.00040
Al14 -0.01038 -0.05977 -0.00118
Al15 -0.01054 0.00695 -0.01091
Al16 -0.00466 0.03513 0.00108
Sc1 -0.00063 0.00800 0.00257
Y1 0.00031 -0.00555 -0.00077
Hg1 -0.00406 -0.00043 0.00558
Hg2 0.00344 0.00047 -0.01122

Al5 moved by -0.00176 -0.00204 0.01476; energy -58275.984308
O1 0.00165 0.00202 0.01178
O2 -0.00297 -0.00044 -0.01217
O3 -0.03277 0.00235 0.05469
O4 0.00653 -0.00010 -0.01178
O5 0.01826 -0.06310 0.06838
O6 -0.00015 0.00057 -0.00318
O7 0.00567 0.00153 0.01514
O8 0.00336 0.00359 0.00884
O9 -0.05483 0.00859 0.05644
O10 -0.01749 0.03225 -0.01100
O11 -0.00023 -0.00209 -0.00606
O12 -0.01270 -0.01311 0.02814
O13 0.00569 0.00536 -0.01849
O14 0.00389 0.00492 0.00776
O15 -0.00518 0.00121 0.00316
O16 0.00019 0.00048 -0.00858
O17 -0.00362 0.00268 0.00678
O18 -0.00163 0.00619 -0.01168
O19 -0.00055 -0.00444 0.00140
O20 0.00063 0.00007 -0.00444
O21 -0.00053 0.00121 0.01248
O22 0.01708 0.01444 0.04604
O23 0.00166 0.00350 -0.00449
O24 -0.00144 -0.00467 0.00304
O25 -0.00197 -0.00259 -0.00600
O26 -0.00436 0.00086 -0.00099
O27 -0.00405 -0.00128 -0.01149
O28 -0.00354 -0.00665 -0.01694
Al1 0.02260 -0.01364 0.01399
Al2 -0.01221 -0.00383 -0.04135
Al3 -0.02295 -0.01835 0.01266
Al4 0.01638 -0.00426 0.01128
Al5 0.08171 0.02854 -0.30352
Al6 -0.00807 -0.01154 -0.03633
Al7 -0.01030 -0.01484 0.01153
Al8 0.00110 0.00197 0.00347
Al9 0.00340 0.00945 -0.03690
Al10 0.01454 0.00569 0.00932
Al11 0.00023 -0.00062 0.01332
Al12 -0.01076 0.02398 0.01552
Al13 0.00114 0.00091 0.00093
Al14 -0.00535 -0.00175 -0.03204
Al15 0.00822 0.00099 0.00918
Al16 0.00949 0.00259 0.09220
Sc1 -0.00089 -0.00041 0.02165
Y1 0.00197 0.00043 0.01245
Hg1 -0.00535 -0.00575 0.00907
Hg2 -0.00157 0.00707 0.01684

Al5 moved by 0.00176 0.00204 -0.01476; energy -58275.984341
O1 -0.00196 -0.00185 -0.01118
O2 0.00254 0.00005 0.01214
O3 0.02805 -0.00150 -0.05008
O4 -0.00627 -0.00025 0.01066
O5 -0.02024 0.06813 -0.06941
O6 0.00081 -0.00064 0.00271
O7 -0.00605 -0.00187 -0.01547
O8 -0.00355 -0.00320 -0.00768
O9 0.05852 -0.00938 -0.05460
O10 0.01725 -0.03212 0.01077
O11 -0.00122 0.00310 0.00513
O12 0.01404 0.01307 -0.02804
O13 -0.00589 -0.00610 0.01729
O14 -0.00359 -0.00505 -0.00698
O15 0.00492 -0.00103 -0.00239
O16 0.00012 -0.00045 0.00869
O17 0.00358 -0.00232 -0.00646
O18 0.00132 -0.00576 0.01124
O19 0.00039 0.00437 -0.00053
O20 -0.00086 0.00045 0.00391
O21 0.00064 -0.00081 -0.01218
O22 -0.01717 -0.01446 -0.04600
O23 0.00041 -0.00122 0.00502
O24 0.00119 0.00427 -0.00286
O25 0.00102 0.00257 0.00647
O26 0.00358 -0.00074 0.00122
O27 0.00414 0.00078 0.01001
O28 0.00319 0.00713 0.01565
Al1 -0.02247 0.01369 -0.01511
Al2 0.01257 0.00400 0.04066
Al3 0.02292 0.01838 -0.01083
Al4 -0.01610 0.00509 -0.01132
Al5 -0.07783 -0.03520 0.29620
Al6 0.00769 0.01083 0.03680
Al7 0.00944 0.01407 -0.01109
Al8 -0.00030 -0.00148 -0.00194
Al9 -0.00329 -0.00905 0.03467
Al10 -0.01500 -0.00594 -0.01046
Al11 0.00067 -0.00137 -0.01271
Al12 0.01028 -0.02341 -0.01418
Al13 -0.00129 -0.00018 -0.00262
Al14 0.00527 0.00174 0.03198
Al15 -0.00842 -0.00069 -0.00883
Al16 -0.00939 -0.00214 -0.08685
Sc1 0.00085 0.00147 -0.02027
Y1 -0.00077 -0.00077 -0.01206
Hg1 0.00348 0.00269 -0.01131
Hg2 0.00278 -0.00688 -0.01775

Al6 moved by 0.01500 0.00000 0.00000; energy -58275.984603
O1 -0.00459 -0.00405 0.00121
O2 -0.00695 -0.00451 0.00723
O3 -0.01857 -0.00070 -0.00337
O4 -0.00179 0.00358 -0.00660
O5 -0.02359 0.00097 -0.00882
O6 0.00121 0.00167 -0.00174
O7 0.03579 0.00453 -0.00079
O8 0.04571 -0.03284 0.01265
O9 0.05875 0.02336 0.01585
O10 -0.00232 -0.00687 0.00564
O11 -0.00341 -0.00077 -0.00194
O12 -0.00777 -0.00146 0.02984
O13 -0.00447 -0.00065 -0.00163
O14 -0.00302 -0.00215 -0.00056
O15 0.06015 -0.00437 -0.02938
O16 -0.00410 0.00527 0.00504
O17 0.00530 0.00724 0.00422
O18 0.00032 -0.00075 0.00034
O19 0.01004 0.00994 -0.00067
O20 -0.00468 -0.00269 -0.00506
O21 -0.00904 0.00060 0.00094
O22 -0.01406 0.00302 -0.00324
O23 0.00550 0.00490 -0.00208
O24 0.03536 -0.00113 -0.00453
O25 0.00874 0.00170 -0.00298
O26 0.00017 -0.00768 0.00167
O27 0.00681 -0.00576 0.00267
O28 -0.00648 0.00132 0.00250
Al1 0.03657 0.02339 -0.01547
Al2 0.02802 -0.03496 -0.00036
Al3 0.00925 -0.00904 0.01200
Al4 -0.00906 -0.00178 0.00340
Al5 0.06246 0.01830 0.00208
Al6 -0.27157 0.00883 -0.00931
Al7 0.00568 0.00222 -0.00075
Al8 -0.00813 0.01172 0.00628
Al9 -0.02107 0.01429 -0.01327
Al10 0.01297 -0.03308 -0.01216
Al11 -0.00171 -0.00329 0.00004
Al12 0.02147 0.00286 0.01335
Al13 -0.01441 -0.00271 0.00036
Al14 0.00983 0.00216 0.00173
Al15 -0.04034 -0.00438 -0.00788
Al16 0.01537 0.01217 -0.01005
Sc1 0.00462 -0.00095 -0.00209
Y1 0.00158 0.00107 0.00030
Hg1 -0.00305 -0.00178 0.00565
Hg2 0.00248 0.00322 0.00977

Al6 moved by -0.01500 0.00000 0.00000; energy -58275.984607
O1 0.00414 0.00417 -0.00064
O2 0.00652 0.00420 -0.00719
O3 0.01842 0.00063 0.00308
O4 0.00217 -0.00394 0.00541
O5 0.02313 -0.00035 0.00919
O6 -0.00054 -0.00177 0.00134
O7 -0.03619 -0.00481 0.00037
O8 -0.04589 0.03435 -0.01203
O9 -0.06137 -0.02675 -0.01543
O10 0.00217 0.00709 -0.00656
O11 0.00194 0.00175 0.00102
O12 0.00691 0.00115 -0.03015
O13 0.00422 -0.00009 0.00046
O14 0.00334 0.00198 0.00125
O15 -0.05548 0.00343 0.02547
O16 0.00439 -0.00529 -0.00486
O17 -0.00536 -0.00699 -0.00391
O18 -0.00063 0.00118 -0.00082
O19 -0.01016 -0.00988 0.00155
O20 0.00449 0.00326 0.00458
O21 0.00918 -0.00027 -0.00073
O22 0.01422 -0.00269 0.00297
O23 -0.00338 -0.00256 0.00260
O24 -0.03506 0.00146 0.00561
O25 -0.00974 -0.00178 0.00337
O26 -0.00081 0.00778 -0.00134
O27 -0.00671 0.00535 -0.00419
O28 0.00615 -0.00082 -0.00382
Al1 -0.03617 -0.02341 0.01375
Al2 -0.02771 0.03616 -0.00022
Al3 -0.00924 0.00892 -0.01011
Al4 0.00935 0.00267 -0.00355
Al5 -0.06285 -0.02100 -0.00225
Al6 0.27114 -0.00688 0.01609
Al7 -0.00655 -0.00288 0.00117
Al8 0.00899 -0.01125 -0.00479
Al9 0.02156 -0.01388 0.01122
Al10 -0.01336 0.03279 0.01061
Al11 0.00257 0.00130 0.00061
Al12 -0.02192 -0.00220 -0.01184
Al13 0.01409 0.00326 -0.00204
Al14 -0.00994 -0.00233 -0.00155
Al15 0.04046 0.00455 0.00783
Al16 -0.01549 -0.01192 0.01343
Sc1 -0.00461 0.00198 0.00345
Y1 -0.00034 -0.00139 0.00004
Hg1 0.00119 -0.00135 -0.00783
Hg2 -0.00128 -0.00294 -0.01060

Al6 moved by -0.00192 0.01488 0.00000; energy -58275.984091
O1 0.00345 -0.01280 -0.00069
O2 0.00069 0.00436 -0.00095
O3 0.00673 0.00713 0.00230
O4 0.00167 0.01262 -0.00005
O5 0.00836 0.01040 0.00315
O6 0.00297 -0.00797 0.00757
O7 -0.00832 0.02608 0.00811
O8 -0.03740 0.10380 -0.03768
O9 0.01342 0.05464 0.01248
O10 -0.00696 -0.00462 0.00523
O11 -0.00055 0.00032 -0.00109
O12 0.00898 0.03254 -0.01143
O13 -0.00040 -0.00048 0.00091
O14 0.00273 -0.01033 0.00046
O15 -0.01319 0.03813 0.01116
O16 0.00157 -0.00195 -0.00161
O17 0.00199 -0.02114 -0.00537
O18 -0.00007 -0.00278 0.00060
O19 0.00217 -0.02116 -0.00568
O20 -0.00236 -0.00520 -0.00557
O21 -0.00225 -0.00382 -0.00065
O22 -0.00290 -0.00493 -0.00121
O23 0.00113 -0.00136 0.00822
O24 -0.00215 0.03334 -0.00260
O25 0.00224 -0.00186 -0.00548
O26 -0.00857 -0.00541 0.00418
O27 -0.00592 0.00506 0.00396
O28 0.00116 0.00183 -0.00233
Al1 0.00300 -0.01332 -0.00771
Al2 -0.04211 0.02058 0.01513
Al3 -0.02430 0.00524 -0.01773
Al4 0.00933 0.01728 -0.01293
Al5 0.01310 -0.01870 -0.01124
Al6 0.04566 -0.33734 0.02418
Al7 0.00099 0.00639 -0.00120
Al8 -0.00047 0.02385 0.01420
Al9 0.01942 0.07051 0.00330
Al10 -0.01440 0.01126 0.01479
Al11 -0.00293 0.00017 -0.00035
Al12 0.01282 -0.00712 0.00904
Al13 0.00934 0.03815 -0.02355
Al14 0.00199 0.01174 0.00257
Al15 0.00238 -0.03819 0.00379
Al16 -0.00141 -0.00843 0.00443
Sc1 -0.00191 -0.00109 -0.00112
Y1 0.00291 -0.00007 0.00050
Hg1 -0.00387 -0.00775 -0.01384
Hg2 0.00223 0.00238 0.01181

Al6 moved by 0.00192 -0.01488 0.00000; energy -58275.984122
O1 -0.00380 0.01296 0.00127
O2 -0.00112 -0.00466 0.00092
O3 -0.00686 -0.00730 -0.00243
O4 -0.00138 -0.01301 -0.00125
O5 -0.00878 -0.00963 -0.00291
O6 -0.00231 0.00787 -0.00803
O7 0.00893 -0.03046 -0.00561
O8 0.03261 -0.09402 0.03348
O9 -0.01546 -0.05679 -0.01150
O10 0.00691 0.00475 -0.00613
O11 -0.00092 0.00067 0.00017
O12 -0.00825 -0.03277 0.01050
O13 0.00013 -0.00030 -0.00206
O14 -0.00251 0.01016 0.00021
O15 0.01282 -0.03785 -0.01029
O16 -0.00128 0.00191 0.00179
O17 -0.00195 0.02138 0.00554
O18 -0.00023 0.00321 -0.00109
O19 -0.00234 0.02127 0.00672
O20 0.00214 0.00577 0.00508
O21 0.00237 0.00425 0.00088
O22 0.00306 0.00512 0.00091
O23 0.00101 0.00372 -0.00762
O24 0.00251 -0.03270 0.00394
O25 -0.00321 0.00183 0.00591
O26 0.00774 0.00558 -0.00383
O27 0.00611 -0.00555 -0.00547
O28 -0.00151 -0.00130 0.00109
Al1 -0.00283 0.01295 0.00648
Al2 0.04195 -0.01999 -0.01565
Al3 0.02459 -0.00524 0.01966
Al4 -0.00916 -0.01643 0.01293
Al5 -0.01244 0.01679 0.01111
Al6 -0.03942 0.33297 -0.02068
Al7 -0.00182 -0.00707 0.00161
Al8 0.00141 -0.02334 -0.01245
Al9 -0.01978 -0.07152 -0.00535
Al10 0.01421 -0.01124 -0.01634
Al11 0.00377 -0.00218 0.00095
Al12 -0.01320 0.00766 -0.00776
Al13 -0.00963 -0.03727 0.02141
Al14 -0.00204 -0.01190 -0.00238
Al15 -0.00260 0.03849 -0.00388
Al16 0.00134 0.00882 -0.00125
Sc1 0.00191 0.00214 0.00253
Y1 -0.00167 -0.00025 -0.00017
Hg1 0.00197 0.00459 0.01169
Hg2 -0.00104 -0.00210 -0.01264

Al6 moved by -0.00176 -0.00204 0.01476; energy -58275.984399
O1 -0.00362 0.00115 0.00814
O2 0.00324 0.00219 -0.01401
O3 0.00050 0.00381 0.00287
O4 -0.00520 0.00303 -0.01601
O5 0.00727 0.00168 0.01386
O6 -0.00240 0.00291 -0.00957
O7 0.00360 -0.00470 0.03452
O8 0.00796 -0.04190 0.05210
O9 0.00537 0.00498 0.04381
O10 0.00465 0.00526 0.00501
O11 -0.00137 -0.00159 -0.00472
O12 0.03013 -0.00578 0.01204
O13 -0.00032 0.00029 -0.00783
O14 -0.00523 -0.00074 0.00365
O15 -0.03047 0.00080 0.05170
O16 0.00391 -0.00269 -0.01019
O17 0.00386 0.00545 0.00945
O18 0.00097 0.00103 -0.00496
O19 -0.00182 -0.00188 0.00703
O20 -0.00337 -0.00363 -0.01076
O21 -0.00234 -0.00461 0.00627
O22 0.00455 -0.00616 0.00795
O23 0.00091 0.00418 -0.00991
O24 -0.00205 -0.00473 0.02820
O25 0.00199 -0.00448 -0.01370
O26 0.00653 0.00881 0.00205
O27 0.00446 0.00437 -0.01270
O28 0.00106 -0.00121 -0.01108
Al1 -0.02801 -0.02105 0.00906
Al2 0.00336 0.01442 -0.04191
Al3 0.02006 -0.00983 0.01461
Al4 -0.00765 -0.01156 0.01206
Al5 -0.01129 -0.01253 -0.03723
Al6 0.01554 0.06459 -0.29365
Al7 0.00112 0.00104 0.00469
Al8 -0.00192 0.01625 0.01069
Al9 -0.01202 -0.01265 -0.03869
Al10 -0.01475 0.02903 0.00578
Al11 -0.00204 -0.00075 0.01431
Al12 0.01563 0.00258 0.01232
Al13 -0.00331 -0.02319 0.01302
Al14 0.00025 0.00150 -0.01929
Al15 -0.00463 0.00633 0.09392
Al16 -0.01068 -0.00999 0.01753
Sc1 0.00157 -0.00032 0.02331
Y1 0.00168 -0.00082 0.01623
Hg1 0.00339 -0.00369 0.01649
Hg2 0.00089 0.00476 0.00357

Al6 moved by 0.00176 0.00204 -0.01476; energy -58275.984404
O1 0.00319 -0.00102 -0.00757
O2 -0.00369 -0.00251 0.01399
O3 -0.00057 -0.00393 -0.00297
O4 0.00549 -0.00338 0.01477
O5 -0.00782 -0.00095 -0.01358
O6 0.00307 -0.00300 0.00918
O7 -0.00324 0.00182 -0.03263
O8 -0.00928 0.04480 -0.05158
O9 -0.00476 -0.00469 -0.04104
O10 -0.00475 -0.00510 -0.00582
O11 -0.00009 0.00258 0.00380
O12 -0.03009 0.00529 -0.01154
O13 0.00005 -0.00104 0.00672
O14 0.00549 0.00056 -0.00293
O15 0.03500 -0.00169 -0.05458
O16 -0.00362 0.00267 0.01033
O17 -0.00387 -0.00516 -0.00914
O18 -0.00127 -0.00061 0.00451
O19 0.00173 0.00192 -0.00616
O20 0.00315 0.00418 0.01030
O21 0.00245 0.00498 -0.00600
O22 -0.00441 0.00641 -0.00827
O23 0.00121 -0.00186 0.01042
O24 0.00265 0.00548 -0.02630
O25 -0.00296 0.00439 0.01410
O26 -0.00725 -0.00869 -0.00181
O27 -0.00429 -0.00479 0.01120
O28 -0.00140 0.00173 0.00986
Al1 0.02849 0.02094 -0.01030
Al2 -0.00272 -0.01397 0.04109
Al3 -0.01984 0.00976 -0.01283
Al4 0.00787 0.01237 -0.01219
Al5 0.01197 0.01046 0.03688
Al6 -0.02087 -0.06597 0.29066
Al7 -0.00195 -0.00170 -0.00433
Al8 0.00278 -0.01569 -0.00915
Al9 0.01230 0.01311 0.03644
Al10 0.01443 -0.02928 -0.00708
Al11 0.00289 -0.00123 -0.01370
Al12 -0.01597 -0.00200 -0.01102
Al13 0.00300 0.02409 -0.01471
Al14 -0.00033 -0.00168 0.01944
Al15 0.00433 -0.00583 -0.09113
Al16 0.01053 0.01030 -0.01432
Sc1 -0.00157 0.00133 -0.02195
Y1 -0.00045 0.00052 -0.01586
Hg1 -0.00535 0.00061 -0.01878
Hg2 0.00032 -0.00453 -0.00437

Al7 moved by 0.01500 0.00000 0.00000; energy -58275.983801
O1 -0.00046 0.00224 0.00564
O2 0.00122 -0.00029 0.00324
O3 0.00917 0.00459 -0.00380
O4 -0.00342 -0.00385 -0.00104
O5 0.00095 0.00222 0.00219
O6 -0.02233 0.00192 0.00463
O7 -0.01083 0.00014 -0.00145
O8 -0.00296 0.00053 0.00111
O9 -0.00390 -0.00278 0.00641
O10 0.02789 -0.01445 0.01185
O11 0.01154 0.00533 -0.00341
O12 -0.00276 -0.00456 0.00096
O13 0.03719 -0.00994 -0.00690
O14 0.01927 0.00060 -0.01202
O15 -0.00096 -0.00008 0.00059
O16 -0.00157 -0.00036 0.00379
O17 -0.01818 0.00149 0.00502
O18 0.09410 -0.00385 0.04102
O19 -0.00403 -0.00040 -0.00056
O20 0.06828 0.03938 -0.02362
O21 0.03729 -0.00268 -0.00321
O22 0.00817 0.00492 -0.00227
O23 -0.00244 0.00199 -0.00217
O24 -0.00607 -0.00870 -0.00649
O25 -0.01661 0.00167 0.00202
O26 0.00154 -0.00247 -0.00166
O27 -0.00579 -0.01026 -0.00373
O28 0.00818 0.00967 -0.00022
Al1 -0.00266 0.00046 -0.00359
Al2 0.00532 -0.00743 -0.01051
Al3 0.02652 -0.04068 0.00524
Al4 0.08975 0.04051 -0.00233
Al5 -0.00997 0.00760 -0.01014
Al6 0.00601 0.00190 0.00280
Al7 -0.37870 -0.04416 -0.02419
Al8 0.06787 0.02328 0.00673
Al9 0.01593 0.00187 -0.01098
Al10 0.00105 -0.00131 0.00039
Al11 0.00872 -0.03278 0.01953
Al12 -0.02291 0.01674 0.01524
Al13 0.00402 0.00177 0.00160
Al14 -0.03699 0.00364 0.01132
Al15 0.01138 0.00387 -0.00144
Al16 -0.02088 0.01210 0.01407
Sc1 0.00920 -0.00726 -0.01476
Y1 0.00684 0.00834 -0.01866
Hg1 -0.00017 -0.00184 -0.00069
Hg2 -0.00285 0.00138 0.00447

Al7 moved by -0.01500 0.00000 0.00000; energy -58275.983833
O1 0.00017 -0.00204 -0.00510
O2 -0.00167 -0.00007 -0.00323
O3 -0.00925 -0.00477 0.00365
O4 0.00369 0.00347 -0.00021
O5 -0.00146 -0.00155 -0.00199
O6 0.02307 -0.00213 -0.00519
O7 0.01048 -0.00049 0.00112
O8 0.00278 -0.00011 0.00010
O9 0.00433 0.00290 -0.00403
O10 -0.02693 0.01540 -0.01336
O11 -0.01298 -0.00434 0.00246
O12 0.00365 0.00415 -0.00187
O13 -0.03759 0.00971 0.00611
O14 -0.02185 -0.00028 0.01080
O15 0.00070 0.00021 0.00026
O16 0.00186 0.00036 -0.00362
O17 0.01809 -0.00116 -0.00458
O18 -0.08643 0.00307 -0.03538
O19 0.00388 0.00039 0.00148
O20 -0.07169 -0.04313 0.02554
O21 -0.03722 0.00316 0.00355
O22 -0.00798 -0.00467 0.00199
O23 0.00454 0.00032 0.00272
O24 0.00575 0.00835 0.00668
O25 0.01561 -0.00168 -0.00166
O26 -0.00227 0.00265 0.00195
O27 0.00598 0.00971 0.00226
O28 -0.00848 -0.00907 -0.00103
Al1 0.00293 -0.00056 0.00235
Al2 -0.00502 0.00780 0.00976
Al3 -0.02651 0.04137 -0.00364
Al4 -0.08782 -0.03854 0.00233
Al5 0.01047 -0.00963 0.00998
Al6 -0.00623 -0.00250 -0.00238
Al7 0.37399 0.04604 0.01797
Al8 -0.06803 -0.02340 -0.00538
Al9 -0.01571 -0.00155 0.00881
Al10 -0.00149 0.00113 -0.00174
Al11 -0.00782 0.03069 -0.01870
Al12 0.02279 -0.01590 -0.01393
Al13 -0.00420 -0.00109 -0.00339
Al14 0.03710 -0.00392 -0.01074
Al15 -0.01154 -0.00363 0.00184
Al16 0.02062 -0.01200 -0.01086
Sc1 -0.00907 0.00846 0.01622
Y1 -0.00559 -0.00870 0.01903
Hg1 -0.00174 -0.00130 -0.00152
Hg2 0.00406 -0.00109 -0.00541

Al7 moved by -0.00192 0.01488 0.00000; energy -58275.984065
O1 0.00528 0.01263 -0.00311
O2 0.00029 -0.00964 -0.00470
O3 0.00302 -0.01924 0.00533
O4 0.00419 -0.01574 0.00024
O5 0.00105 -0.00757 -0.00551
O6 0.01015 0.01056 -0.00051
O7 -0.00362 -0.00454 0.00144
O8 -0.00002 -0.00076 -0.00077
O9 -0.00171 -0.00373 0.00595
O10 -0.01189 0.02321 0.00833
O11 0.00083 0.00116 0.00633
O12 0.00126 -0.01109 0.00005
O13 -0.01011 0.06429 0.01492
O14 -0.00208 0.03684 0.00463
O15 -0.00067 -0.00220 -0.00002
O16 0.00018 0.00699 -0.00192
O17 0.00434 0.01086 -0.00095
O18 -0.01795 0.03886 -0.01721
O19 0.00105 0.00188 0.00160
O20 0.02679 0.06871 -0.02018
O21 -0.00493 0.03819 -0.00310
O22 0.00214 -0.00047 0.00544
O23 0.00051 -0.00106 0.00239
O24 -0.00821 -0.00839 -0.00517
O25 -0.00638 -0.00430 0.00136
O26 -0.00348 0.00204 -0.00177
O27 -0.00651 -0.00739 -0.00515
O28 0.00402 -0.02170 0.00305
Al1 0.00199 0.00320 0.00511
Al2 -0.02319 0.00576 0.01532
Al3 -0.04047 0.02263 -0.01612
Al4 0.02397 -0.02010 0.01304
Al5 -0.00155 0.01588 -0.01129
Al6 0.00164 0.00647 0.00253
Al7 0.00593 -0.34577 0.00408
Al8 0.01722 -0.01881 0.01545
Al9 0.00921 -0.00909 -0.01325
Al10 -0.00182 0.00046 -0.00179
Al11 -0.01262 0.00901 -0.01596
Al12 0.01852 0.08133 0.00592
Al13 0.00062 -0.00097 -0.00233
Al14 0.00943 -0.03711 0.00148
Al15 0.00098 0.01267 -0.00178
Al16 0.01470 0.06492 0.00287
Sc1 -0.01906 0.00628 0.02572
Y1 0.00761 0.00826 -0.01768
Hg1 -0.00190 0.00189 -0.00010
Hg2 0.00120 -0.00533 -0.00222

Al7 moved by 0.00192 -0.01488 0.00000; energy -58275.984092
O1 -0.00569 -0.01249 0.00371
O2 -0.00074 0.00927 0.00470
O3 -0.00307 0.01908 -0.00536
O4 -0.00383 0.01538 -0.00150
O5 -0.00156 0.00823 0.00572
O6 -0.00939 -0.01055 0.00006
O7 0.00325 0.00426 -0.00180
O8 -0.00017 0.00115 0.00195
O9 0.00214 0.00385 -0.00358
O10 0.01260 -0.02145 -0.01021
O11 -0.00230 -0.00023 -0.00725
O12 -0.00046 0.01069 -0.00095
O13 0.00685 -0.05782 -0.01199
O14 0.00226 -0.03683 -0.00394
O15 0.00041 0.00234 0.00087
O16 0.00011 -0.00699 0.00211
O17 -0.00440 -0.01057 0.00120
O18 0.01739 -0.03812 0.01666
O19 -0.00121 -0.00188 -0.00071
O20 -0.03040 -0.07097 0.02158
O21 0.00594 -0.04119 0.00034
O22 -0.00192 0.00079 -0.00575
O23 0.00157 0.00335 -0.00184
O24 0.00796 0.00796 0.00533
O25 0.00537 0.00417 -0.00097
O26 0.00279 -0.00189 0.00205
O27 0.00657 0.00695 0.00368
O28 -0.00445 0.02241 -0.00443
Al1 -0.00175 -0.00330 -0.00637
Al2 0.02372 -0.00529 -0.01606
Al3 0.03991 -0.02245 0.01762
Al4 -0.02407 0.02056 -0.01313
Al5 0.00213 -0.01798 0.01106
Al6 -0.00184 -0.00708 -0.00211
Al7 -0.00086 0.34208 -0.00548
Al8 -0.01618 0.01953 -0.01389
Al9 -0.00890 0.00930 0.01118
Al10 0.00138 -0.00066 0.00044
Al11 0.01370 -0.01078 0.01680
Al12 -0.01956 -0.08229 -0.00487
Al13 -0.00080 0.00166 0.00058
Al14 -0.00958 0.03701 -0.00088
Al15 -0.00114 -0.01240 0.00219
Al16 -0.01440 -0.06365 0.00030
Sc1 0.01902 -0.00521 -0.02425
Y1 -0.00641 -0.00853 0.01800
Hg1 -0.00001 -0.00503 -0.00208
Hg2 0.00001 0.00560 0.00126

Al7 moved by -0.00176 -0.00204 0.01476; energy -58275.984540
O1 0.00647 -0.00001 -0.01195
O2 0.00032 0.00025 -0.00669
O3 -0.00583 0.00126 0.01226
O4 0.00432 0.00198 0.00653
O5 -0.00009 -0.00308 -0.00768
O6 0.00126 -0.00155 0.01481
O7 0.00270 0.00599 0.00324
O8 0.00183 -0.00140 -0.00442
O9 0.00332 0.00319 -0.00881
O10 0.00467 0.00790 0.02754
O11 -0.00139 0.00282 -0.01100
O12 0.00577 0.00254 0.00265
O13 -0.01021 0.00917 0.04283
O14 -0.01635 -0.00308 0.03354
O15 -0.00035 0.00052 -0.00355
O16 0.00244 -0.00064 -0.00845
O17 0.00424 -0.00385 0.00902
O18 0.03548 -0.01676 0.06111
O19 0.00024 0.00064 -0.00608
O20 -0.04163 -0.04328 0.05951
O21 -0.00904 -0.00149 0.04199
O22 -0.00305 0.00511 -0.01171
O23 -0.00114 0.00185 -0.00522
O24 -0.00047 0.00095 0.01343
O25 0.00217 0.00617 0.00503
O26 -0.00357 -0.00239 -0.01082
O27 0.00197 0.00044 0.01289
O28 -0.00224 0.00540 0.00852
Al1 0.00145 0.00213 0.01054
Al2 -0.01737 0.00982 0.01360
Al3 0.00811 -0.01736 -0.03345
Al4 -0.01571 0.01145 -0.04654
Al5 0.00144 -0.01359 0.01282
Al6 -0.00210 -0.00304 0.00377
Al7 0.02921 0.05617 -0.27281
Al8 -0.00305 0.01537 -0.04033
Al9 -0.01301 -0.00234 0.01399
Al10 0.00212 -0.00152 0.01147
Al11 0.01462 -0.02107 0.01212
Al12 0.01525 -0.00323 -0.04284
Al13 0.00211 0.00208 0.00937
Al14 0.01106 0.00246 0.08259
Al15 -0.00507 -0.00591 -0.01387
Al16 0.01299 -0.01037 -0.03396
Sc1 -0.01270 0.00869 0.01326
Y1 -0.01125 -0.01262 0.02190
Hg1 -0.00020 -0.00116 0.00263
Hg2 0.00023 0.00538 0.01726

Al7 moved by 0.00176 0.00204 -0.01476; energy -58275.984508
O1 -0.00689 0.00021 0.01250
O2 -0.00075 -0.00057 0.00674
O3 0.00577 -0.00141 -0.01241
O4 -0.00402 -0.00235 -0.00777
O5 -0.00043 0.00376 0.00786
O6 -0.00059 0.00147 -0.01533
O7 -0.00308 -0.00631 -0.00365
O8 -0.00203 0.00182 0.00558
O9 -0.00290 -0.00310 0.01112
O10 -0.00335 -0.00585 -0.03044
O11 -0.00010 -0.00178 0.01001
O12 -0.00493 -0.00295 -0.00362
O13 0.00956 -0.00902 -0.04364
O14 0.01537 0.00324 -0.03447
O15 0.00009 -0.00038 0.00438
O16 -0.00212 0.00060 0.00866
O17 -0.00431 0.00417 -0.00878
O18 -0.03315 0.01682 -0.06044
O19 -0.00040 -0.00065 0.00695
O20 0.03851 0.04079 -0.05911
O21 0.00981 -0.00010 -0.04392
O22 0.00330 -0.00487 0.01141
O23 0.00319 0.00044 0.00580
O24 0.00018 -0.00135 -0.01329
O25 -0.00315 -0.00627 -0.00460
O26 0.00288 0.00257 0.01112
O27 -0.00184 -0.00090 -0.01441
O28 0.00192 -0.00484 -0.00975
Al1 -0.00120 -0.00225 -0.01180
Al2 0.01787 -0.00947 -0.01421
Al3 -0.00780 0.01725 0.03541
Al4 0.01546 -0.01080 0.04662
Al5 -0.00089 0.01159 -0.01294
Al6 0.00191 0.00244 -0.00327
Al7 -0.02990 -0.05436 0.27833
Al8 0.00414 -0.01480 0.04199
Al9 0.01337 0.00264 -0.01602
Al10 -0.00257 0.00134 -0.01281
Al11 -0.01350 0.01906 -0.01165
Al12 -0.01557 0.00414 0.04424
Al13 -0.00229 -0.00141 -0.01112
Al14 -0.01164 -0.00285 -0.08439
Al15 0.00492 0.00617 0.01432
Al16 -0.01316 0.01046 0.03728
Sc1 0.01268 -0.00753 -0.01205
Y1 0.01229 0.01216 -0.02161
Hg1 -0.00169 -0.00198 -0.00483
Hg2 0.00100 -0.00499 -0.01800

Al8 moved by 0.01500 0.00000 0.00000; energy -58275.984021
O1 -0.01414 -0.00056 -0.00636
O2 -0.00130 0.00319 0.00063
O3 -0.00382 -0.00287 -0.00002
O4 0.00619 0.00892 -0.00373
O5 -0.00319 0.00008 0.00039
O6 0.03836 0.00586 0.00274
O7 0.00774 0.01260 -0.00132
O8 0.00462 -0.00544 -0.00427
O9 -0.00062 0.00009 -0.00089
O10 -0.01667 0.00259 -0.00054
O11 -0.00552 -0.00039 -0.00468
O12 -0.00141 -0.00763 -0.00371
O13 -0.00195 -0.00948 -0.00707
O14 0.02794 -0.00135 -0.00452
O15 0.00116 0.00102 0.00129
O16 0.00252 -0.00085 0.00070
O17 0.07447 -0.01077 0.03091
O18 -0.01887 0.00006 0.00401
O19 0.00543 0.00309 -0.00408
O20 0.05973 0.00023 0.01128
O21 -0.02312 0.00257 0.00899
O22 -0.00365 -0.00403 0.00602
O23 0.00067 -0.00022 0.00610
O24 0.03943 0.00027 -0.00099
O25 0.03948 0.00073 -0.00068
O26 0.00026 0.00169 0.00463
O27 -0.00150 -0.00287 -0.00057
O28 -0.01134 0.00204 -0.00305
Al1 0.00139 -0.00134 -0.00224
Al2 0.03013 0.01828 0.01814
Al3 -0.01972 0.01957 0.01169
Al4 0.03333 -0.05002 -0.01926
Al5 0.00779 0.00128 0.00184
Al6 -0.00860 -0.00231 -0.00344
Al7 0.06802 0.02555 0.00827
Al8 -0.34977 0.03948 -0.05315
Al9 0.00713 -0.02170 0.01748
Al10 -0.00407 -0.00075 -0.00305
Al11 0.02084 0.00355 -0.01034
Al12 0.03086 -0.04341 -0.00470
Al13 -0.00669 0.00015 0.00075
Al14 0.02287 0.00147 -0.02024
Al15 -0.01948 0.02106 0.00937
Al16 0.00945 0.00217 -0.00055
Sc1 -0.00591 -0.00145 -0.00048
Y1 -0.02045 -0.01113 0.01866
Hg1 0.00042 -0.00062 -0.00037
Hg2 0.00154 0.00159 0.00042

Al8 moved by -0.01500 0.00000 0.00000; energy -58275.984012
O1 0.01371 0.00069 0.00687
O2 0.00086 -0.00352 -0.00059
O3 0.00380 0.00277 -0.00010
O4 -0.00580 -0.00921 0.00254
O5 0.00268 0.00066 -0.00011
O6 -0.03770 -0.00620 -0.00337
O7 -0.00817 -0.01301 0.00091
O8 -0.00486 0.00586 0.00547
O9 0.00102 0.00002 0.00330
O10 0.01658 -0.00249 -0.00028
O11 0.00409 0.00139 0.00378
O12 0.00222 0.00730 0.00277
O13 0.00173 0.00863 0.00591
O14 -0.02562 0.00283 0.00387
O15 -0.00140 -0.00090 -0.00048
O16 -0.00223 0.00084 -0.00048
O17 -0.08139 0.01388 -0.03572
O18 0.01866 0.00033 -0.00459
O19 -0.00559 -0.00311 0.00500
O20 -0.05422 -0.00099 -0.00794
O21 0.02314 -0.00216 -0.00861
O22 0.00387 0.00432 -0.00636
O23 0.00140 0.00253 -0.00548
O24 -0.03969 -0.00068 0.00118
O25 -0.04142 -0.00183 0.00236
O26 -0.00094 -0.00152 -0.00432
O27 0.00159 0.00238 -0.00093
O28 0.01099 -0.00149 0.00174
Al1 -0.00118 0.00121 0.00096
Al2 -0.02975 -0.01787 -0.01915
Al3 0.01966 -0.01972 -0.00987
Al4 -0.03345 0.05190 0.01936
Al5 -0.00733 -0.00338 -0.00203
Al6 0.00853 0.00179 0.00395
Al7 -0.06788 -0.02564 -0.00769
Al8 0.34992 -0.04169 0.05607
Al9 -0.00692 0.02197 -0.01960
Al10 0.00365 0.00058 0.00170
Al11 -0.01993 -0.00570 0.01111
Al12 -0.03093 0.04314 0.00608
Al13 0.00651 0.00052 -0.00248
Al14 -0.02296 -0.00151 0.02022
Al15 0.01959 -0.02052 -0.00895
Al16 -0.00953 -0.00187 0.00379
Sc1 0.00581 0.00242 0.00177
Y1 0.02154 0.01084 -0.01843
Hg1 -0.00230 -0.00251 -0.00183
Hg2 -0.00035 -0.00130 -0.00128

Al8 moved by -0.00192 0.01488 0.00000; energy -58275.984020
O1 0.00368 0.00153 0.00498
O2 0.00216 -0.00844 -0.00337
O3 0.00274 -0.01133 0.00011
O4 0.00443 -0.02722 0.00907
O5 -0.00087 0.00032 -0.00175
O6 -0.01024 0.02682 0.00017
O7 0.00235 -0.02663 0.00681
O8 -0.00633 0.00626 -0.00447
O9 0.00048 -0.00412 0.00123
O10 -0.00283 -0.00591 0.00008
O11 0.00198 0.00201 0.00179
O12 -0.01204 -0.00771 -0.00458
O13 -0.00959 -0.00631 -0.00530
O14 -0.00997 0.03429 -0.00076
O15 0.00195 -0.00585 -0.00567
O16 -0.00132 0.00443 -0.00512
O17 -0.02690 0.04195 -0.01331
O18 0.00641 0.01012 -0.00500
O19 0.00019 -0.00029 0.00535
O20 -0.01045 0.03753 -0.00492
O21 0.00639 0.01376 -0.00459
O22 -0.00124 -0.00543 0.00402
O23 -0.00042 -0.00102 0.00867
O24 -0.00666 0.02891 0.00758
O25 -0.00628 0.03499 0.00644
O26 0.00107 0.00459 0.00174
O27 0.00445 -0.01443 -0.00031
O28 -0.00316 -0.00381 -0.00027
Al1 -0.00232 -0.00116 0.00455
Al2 0.00134 -0.01683 -0.00133
Al3 0.01846 0.06964 -0.00819
Al4 -0.05384 0.02787 0.00380
Al5 0.00283 0.00780 0.00308
Al6 0.01238 0.02497 0.02151
Al7 0.01395 -0.01990 0.01488
Al8 0.08552 -0.34130 0.02673
Al9 -0.00745 0.01064 -0.01290
Al10 -0.00232 0.00475 -0.00149
Al11 0.01495 -0.00807 -0.00664
Al12 -0.04827 0.02123 -0.01025
Al13 -0.00088 -0.00656 -0.00359
Al14 0.00889 -0.01059 -0.01144
Al15 0.02215 0.08253 -0.01791
Al16 0.00185 0.01248 -0.00182
Sc1 0.00956 0.02538 0.02473
Y1 -0.00691 -0.00197 -0.02062
Hg1 -0.00033 0.00106 -0.00024
Hg2 0.00046 -0.00098 -0.00148

Al8 moved by 0.00192 -0.01488 0.00000; energy -58275.984008
O1 -0.00410 -0.00137 -0.00450
O2 -0.00260 0.00806 0.00335
O3 -0.00284 0.01123 -0.00022
O4 -0.00415 0.02695 -0.01041
O5 0.00035 0.00037 0.00202
O6 0.00975 -0.02140 0.00261
O7 -0.00268 0.02621 -0.00706
O8 0.00619 -0.00592 0.00570
O9 -0.00003 0.00424 0.00121
O10 0.00273 0.00613 -0.00093
O11 -0.00342 -0.00102 -0.00267
O12 0.01301 0.00731 0.00367
O13 0.00923 0.00555 0.00415
O14 0.01128 -0.03323 0.00070
O15 -0.00222 0.00599 0.00652
O16 0.00159 -0.00440 0.00527
O17 0.02610 -0.04160 0.01314
O18 -0.00665 -0.00965 0.00456
O19 -0.00032 0.00032 -0.00445
O20 0.01029 -0.03704 0.00448
O21 -0.00633 -0.01343 0.00480
O22 0.00145 0.00574 -0.00438
O23 0.00250 0.00334 -0.00808
O24 0.00801 -0.03545 -0.01072
O25 0.00458 -0.03619 -0.00498
O26 -0.00178 -0.00444 -0.00146
O27 -0.00426 0.01396 -0.00120
O28 0.00282 0.00428 -0.00103
Al1 0.00257 0.00108 -0.00582
Al2 -0.00082 0.01748 0.00074
Al3 -0.01771 -0.06851 0.00978
Al4 0.05314 -0.02681 -0.00380
Al5 -0.00236 -0.00993 -0.00327
Al6 -0.01259 -0.02568 -0.02126
Al7 -0.01498 0.01902 -0.01454
Al8 -0.08437 0.34291 -0.02539
Al9 0.00762 -0.01058 0.01078
Al10 0.00190 -0.00495 0.00015
Al11 -0.01409 0.00606 0.00723
Al12 0.04865 -0.02080 0.01168
Al13 0.00069 0.00725 0.00187
Al14 -0.00903 0.01040 0.01164
Al15 -0.02299 -0.08391 0.01876
Al16 -0.00194 -0.01218 0.00505
Sc1 -0.00954 -0.02428 -0.02321
Y1 0.00813 0.00179 0.02091
Hg1 -0.00157 -0.00419 -0.00196
Hg2 0.00074 0.00125 0.00059

Al8 moved by -0.00176 -0.00204 0.01476; energy -58275.984831
O1 -0.00333 0.00082 -0.00511
O2 -0.00052 0.00154 -0.00758
O3 0.00148 0.00393 0.00723
O4 -0.00330 -0.00025 0.01311
O5 -0.00089 -0.00084 -0.00274
O6 -0.00698 0.00012 0.03983
O7 -0.00229 0.00147 0.00795
O8 -0.00229 -0.00445 -0.01043
O9 -0.00060 0.00085 -0.00205
O10 0.00222 0.00736 0.00860
O11 -0.00461 -0.00149 -0.00504
O12 -0.00190 -0.00267 0.00893
O13 -0.00473 -0.00057 0.01229
O14 0.00052 -0.00185 0.04062
O15 0.00180 -0.00096 -0.00498
O16 0.00124 -0.00313 -0.01095
O17 0.02681 -0.01153 0.05355
O18 0.00545 -0.00698 0.00907
O19 0.00050 0.00300 -0.00970
O20 0.01073 -0.00759 0.04994
O21 0.00178 -0.00703 0.01201
O22 0.00138 0.00519 -0.00810
O23 0.00305 0.00486 -0.01460
O24 -0.00643 0.00148 0.04531
O25 -0.01257 -0.00735 0.03942
O26 0.00097 -0.00229 -0.01172
O27 0.00488 0.00529 0.00625
O28 0.00448 0.00688 0.00450
Al1 -0.00214 0.00244 0.00975
Al2 0.01397 0.01324 0.00838
Al3 0.01038 -0.02138 -0.03583
Al4 -0.01404 0.00440 -0.03815
Al5 -0.00184 -0.00408 0.00168
Al6 0.00483 0.01039 0.01037
Al7 -0.00573 0.01416 -0.04124
Al8 -0.01719 0.06117 -0.23988
Al9 0.01026 -0.01425 0.01338
Al10 -0.00228 -0.00255 0.01210
Al11 -0.02205 -0.00149 0.01610
Al12 -0.00306 -0.00562 -0.03559
Al13 0.00124 0.00118 0.02019
Al14 -0.01927 -0.00066 0.01994
Al15 0.00731 -0.02991 -0.04198
Al16 -0.00242 -0.00562 -0.01298
Sc1 0.00718 0.01118 0.01263
Y1 0.01915 -0.01556 0.04575
Hg1 -0.00213 -0.00310 0.00420
Hg2 0.00096 0.00224 0.00558

Al8 moved by 0.00176 0.00204 -0.01476; energy -58275.984827
O1 0.00293 -0.00067 0.00556
O2 0.00006 -0.00182 0.00762
O3 -0.00153 -0.00405 -0.00736
O4 0.00361 -0.00004 -0.01429
O5 0.00036 0.00157 0.00297
O6 0.00747 0.00084 -0.03956
O7 0.00191 -0.00187 -0.00835
O8 0.00217 0.00495 0.01163
O9 0.00103 -0.00074 0.00441
O10 -0.00235 -0.00719 -0.00946
O11 0.00314 0.00247 0.00416
O12 0.00271 0.00223 -0.00989
O13 0.00447 -0.00020 -0.01343
O14 0.00182 0.00361 -0.04169
O15 -0.00205 0.00110 0.00578
O16 -0.00097 0.00305 0.01111
O17 -0.02890 0.01245 -0.05411
O18 -0.00567 0.00737 -0.00948
O19 -0.00062 -0.00306 0.01063
O20 -0.00941 0.00775 -0.04941
O21 -0.00171 0.00744 -0.01177
O22 -0.00119 -0.00491 0.00770
O23 -0.00094 -0.00250 0.01521
O24 0.00638 -0.00280 -0.04561
O25 0.00893 0.00422 -0.03518
O26 -0.00174 0.00248 0.01206
O27 -0.00476 -0.00572 -0.00772
O28 -0.00477 -0.00635 -0.00575
Al1 0.00241 -0.00260 -0.01101
Al2 -0.01356 -0.01270 -0.00888
Al3 -0.01027 0.02126 0.03774
Al4 0.01449 -0.00369 0.03784
Al5 0.00233 0.00199 -0.00176
Al6 -0.00496 -0.01107 -0.00976
Al7 0.00463 -0.01490 0.04161
Al8 0.01902 -0.05962 0.23856
Al9 -0.01016 0.01449 -0.01534
Al10 0.00188 0.00242 -0.01342
Al11 0.02274 -0.00061 -0.01544
Al12 0.00242 0.00631 0.03686
Al13 -0.00147 -0.00050 -0.02214
Al14 0.01941 0.00062 -0.01979
Al15 -0.00741 0.03032 0.04209
Al16 0.00234 0.00591 0.01615
Sc1 -0.00719 -0.01010 -0.01141
Y1 -0.01756 0.01490 -0.04481
Hg1 0.00022 -0.00006 -0.00642
Hg2 0.00024 -0.00196 -0.00645

Al9 moved by 0.01500 0.00000 0.00000; energy -58275.984421
O1 0.08029 0.04447 0.03155
O2 -0.00221 -0.00083 -0.00057
O3 -0.01004 0.00206 0.00085
O4 -0.00396 -0.00267 -0.00613
O5 -0.00384 -0.00538 -0.00117
O6 -0.00190 0.00126 -0.00690
O7 0.03250 -0.00715 -0.00383
O8 0.00850 0.00856 0.00060
O9 0.05343 -0.03624 0.01849
O10 -0.01331 0.00708 0.03645
O11 -0.00055 0.00043 -0.00336
O12 0.00806 0.00487 0.00378
O13 -0.01098 0.00017 0.00606
O14 -0.01716 0.00066 -0.00330
O15 -0.00308 -0.00890 0.00278
O16 -0.00711 -0.00240 0.00490
O17 0.03551 -0.00081 0.00591
O18 0.00504 -0.00456 0.00376
O19 0.07759 -0.00812 -0.04751
O20 -0.00396 0.00024 -0.00024
O21 -0.00626 -0.00737 0.00967
O22 -0.02225 0.00171 -0.00728
O23 0.00371 0.00842 0.00656
O24 -0.00233 -0.00613 -0.00157
O25 0.00052 0.00108 -0.00114
O26 -0.01484 0.00333 -0.00169
O27 0.01025 0.00410 0.00052
O28 -0.00034 0.00018 0.00016
Al1 0.01023 0.00379 0.00137
Al2 -0.02074 0.02070 -0.01666
Al3 0.02601 0.00383 0.01801
Al4 -0.03546 0.00203 -0.00225
Al5 0.02752 -0.03459 0.00189
Al6 -0.02153 0.01662 -0.01231
Al7 0.01539 0.01079 -0.00971
Al8 0.00733 -0.00649 0.01110
Al9 -0.29613 -0.00652 -0.01638
Al10 0.03615 0.01873 -0.01408
Al11 -0.00409 0.00017 -0.00148
Al12 0.00735 0.00315 -0.00155
Al13 0.00408 -0.03435 -0.01749
Al14 0.05455 0.01346 0.00014
Al15 -0.00976 0.00865 0.01009
Al16 0.00400 -0.01523 -0.00897
Sc1 0.00387 0.00264 0.00070
Y1 0.00522 -0.00068 0.00077
Hg1 -0.00367 -0.00354 -0.00036
Hg2 -0.00162 -0.00122 0.00984

Al9 moved by -0.01500 0.00000 0.00000; energy -58275.984424
O1 -0.08469 -0.04926 -0.03368
O2 0.00175 0.00048 0.00059
O3 0.01000 -0.00224 -0.00103
O4 0.00432 0.00235 0.00497
O5 0.00326 0.00601 0.00143
O6 0.00262 -0.00131 0.00645
O7 -0.03181 0.00792 0.00449
O8 -0.00864 -0.00811 0.00055
O9 -0.05277 0.03721 -0.01658
O10 0.01255 -0.00698 -0.03743
O11 -0.00092 0.00056 0.00243
O12 -0.00726 -0.00535 -0.00467
O13 0.01074 -0.00096 -0.00726
O14 0.01735 -0.00077 0.00384
O15 0.00286 0.00896 -0.00193
O16 0.00743 0.00244 -0.00470
O17 -0.03557 0.00117 -0.00564
O18 -0.00539 0.00504 -0.00427
O19 -0.07255 0.00712 0.04275
O20 0.00373 0.00032 -0.00034
O21 0.00633 0.00784 -0.00942
O22 0.02253 -0.00151 0.00709
O23 -0.00161 -0.00609 -0.00600
O24 0.00209 0.00576 0.00173
O25 -0.00146 -0.00117 0.00160
O26 0.01409 -0.00314 0.00202
O27 -0.01015 -0.00462 -0.00206
O28 -0.00001 0.00034 -0.00146
Al1 -0.00992 -0.00384 -0.00263
Al2 0.02147 -0.01996 0.01599
Al3 -0.02585 -0.00358 -0.01597
Al4 0.03589 -0.00125 0.00167
Al5 -0.02721 0.03329 -0.00208
Al6 0.02111 -0.01740 0.01278
Al7 -0.01624 -0.01154 0.01027
Al8 -0.00671 0.00689 -0.00948
Al9 0.29510 0.01043 0.02288
Al10 -0.03649 -0.01888 0.01232
Al11 0.00496 -0.00218 0.00210
Al12 -0.00775 -0.00265 0.00290
Al13 -0.00435 0.03494 0.01556
Al14 -0.05512 -0.01422 -0.00016
Al15 0.00961 -0.00840 -0.00970
Al16 -0.00412 0.01567 0.01227
Sc1 -0.00385 -0.00158 0.00067
Y1 -0.00400 0.00034 -0.00039
Hg1 0.00176 0.00039 -0.00182
Hg2 0.00289 0.00151 -0.01064

Al9 moved by -0.00192 0.01488 0.00000; energy -58275.983524
O1 0.02974 0.07274 0.02420
O2 0.00028 -0.00269 -0.00068
O3 -0.00215 -0.00252 -0.00145
O4 -0.00216 -0.00439 -0.00708
O5 0.00280 -0.01338 0.00039
O6 0.00470 0.01338 0.00441
O7 -0.00449 0.03001 -0.00783
O8 0.00488 -0.02465 -0.00271
O9 -0.04421 0.13524 -0.04456
O10 0.00856 0.02651 -0.01237
O11 -0.00057 0.00093 -0.00252
O12 0.00345 -0.01769 -0.00689
O13 0.00336 0.00125 -0.00172
O14 0.00602 0.00806 0.00318
O15 -0.00822 -0.00450 0.00609
O16 0.00293 0.00290 -0.00241
O17 -0.00501 0.04006 -0.00078
O18 -0.00511 0.00394 0.00384
O19 -0.01404 0.03774 0.01259
O20 -0.00069 -0.00046 0.00155
O21 -0.00801 -0.00683 0.00901
O22 0.00717 0.01282 0.00215
O23 -0.00089 -0.00320 -0.00353
O24 0.00075 -0.01293 -0.00059
O25 0.00059 -0.00629 0.00417
O26 -0.00416 -0.00386 -0.00323
O27 0.00198 -0.00045 -0.00588
O28 0.00038 -0.00354 -0.00036
Al1 0.00197 0.01028 0.00041
Al2 0.02093 0.07425 -0.00553
Al3 0.01221 -0.01242 0.00991
Al4 0.00732 -0.03938 -0.00527
Al5 -0.04081 0.01920 0.00674
Al6 0.01683 0.07090 0.00060
Al7 -0.00073 -0.01069 -0.00209
Al8 -0.02213 0.00891 -0.01647
Al9 0.03329 -0.41616 0.02953
Al10 -0.00045 -0.01298 -0.00569
Al11 0.00220 0.00246 -0.00068
Al12 0.00135 0.00889 -0.00149
Al13 -0.01951 0.01739 0.02373
Al14 0.01685 -0.01164 -0.00817
Al15 -0.00095 0.01712 0.01066
Al16 -0.00418 0.00289 0.00631
Sc1 -0.00159 -0.00349 0.00161
Y1 -0.00051 0.00178 0.00223
Hg1 0.00103 0.00274 0.00069
Hg2 -0.00104 -0.00823 -0.01401

Al9 moved by 0.00192 -0.01488 0.00000; energy -58275.983566
O1 -0.03347 -0.07501 -0.02533
O2 -0.00073 0.00233 0.00071
O3 0.00209 0.00244 0.00130
O4 0.00250 0.00407 0.00588
O5 -0.00330 0.01409 -0.00011
O6 -0.00409 -0.01347 -0.00496
O7 0.00497 -0.02879 0.00850
O8 -0.00514 0.02525 0.00398
O9 0.03958 -0.12349 0.04101
O10 -0.00878 -0.02607 0.01153
O11 -0.00091 0.00005 0.00158
O12 -0.00256 0.01721 0.00581
O13 -0.00367 -0.00201 0.00064
O14 -0.00580 -0.00827 -0.00246
O15 0.00785 0.00466 -0.00519
O16 -0.00260 -0.00286 0.00255
O17 0.00604 -0.04333 0.00441
O18 0.00481 -0.00352 -0.00431
O19 0.01355 -0.03742 -0.01146
O20 0.00045 0.00097 -0.00210
O21 0.00817 0.00718 -0.00876
O22 -0.00685 -0.01248 -0.00246
O23 0.00298 0.00547 0.00409
O24 -0.00108 0.01254 0.00069
O25 -0.00153 0.00620 -0.00374
O26 0.00341 0.00395 0.00352
O27 -0.00181 0.00003 0.00439
O28 -0.00070 0.00407 -0.00094
Al1 -0.00169 -0.01031 -0.00169
Al2 -0.02115 -0.07494 0.00514
Al3 -0.01205 0.01245 -0.00819
Al4 -0.00720 0.04033 0.00471
Al5 0.04076 -0.02113 -0.00688
Al6 -0.01656 -0.07039 -0.00006
Al7 -0.00008 0.01012 0.00245
Al8 0.02298 -0.00844 0.01814
Al9 -0.02564 0.40842 -0.02822
Al10 -0.00008 0.01257 0.00438
Al11 -0.00134 -0.00445 0.00131
Al12 -0.00170 -0.00839 0.00283
Al13 0.01966 -0.01655 -0.02591
Al14 -0.01686 0.01153 0.00832
Al15 0.00086 -0.01689 -0.01015
Al16 0.00405 -0.00270 -0.00306
Sc1 0.00161 0.00453 -0.00024
Y1 0.00173 -0.00210 -0.00184
Hg1 -0.00295 -0.00589 -0.00294
Hg2 0.00227 0.00844 0.01319

Al9 moved by -0.00176 -0.00204 0.01476; energy -58275.984335
O1 0.01080 0.00761 0.04372
O2 -0.00017 -0.00247 -0.00643
O3 0.00104 -0.00562 0.00229
O4 -0.00214 -0.00204 -0.00707
O5 -0.00173 0.00158 0.00526
O6 -0.00729 -0.00410 -0.01403
O7 0.00068 -0.00825 0.03542
O8 -0.00156 -0.00149 0.01267
O9 0.01651 -0.05295 0.05517
O10 0.03375 -0.01086 -0.01097
O11 -0.00207 -0.00103 -0.00692
O12 0.00256 0.00136 0.01327
O13 0.00643 -0.00207 -0.01416
O14 -0.00239 0.00159 0.00599
O15 0.00425 0.00874 0.00508
O16 0.00517 0.00464 -0.01165
O17 0.00576 -0.01471 0.04663
O18 0.00312 0.00644 -0.01477
O19 -0.04929 0.00516 0.06851
O20 -0.00112 0.00197 -0.00553
O21 0.00249 0.00357 0.01001
O22 0.00460 0.00144 0.00990
O23 0.00217 -0.00264 -0.00984
O24 -0.00363 -0.00104 0.00192
O25 -0.00106 0.00332 -0.00910
O26 0.00686 -0.00696 0.00151
O27 0.00027 -0.00653 -0.01081
O28 -0.00047 -0.00105 -0.00629
Al1 -0.00193 0.00072 0.00139
Al2 -0.01558 -0.02078 -0.03667
Al3 0.01295 0.00300 0.00868
Al4 -0.00021 0.00432 0.08761
Al5 0.00654 0.00587 -0.03593
Al6 -0.01162 -0.00965 -0.03672
Al7 -0.01230 -0.01381 0.01387
Al8 0.02080 -0.00947 0.01700
Al9 0.01277 0.08441 -0.29838
Al10 -0.02950 -0.01997 0.00987
Al11 -0.00184 -0.00516 0.01561
Al12 0.00240 0.00181 0.00463
Al13 -0.01335 0.03659 0.00834
Al14 -0.00480 -0.00522 -0.02988
Al15 -0.00141 0.00770 0.00770
Al16 -0.00645 0.01682 0.01503
Sc1 0.00240 0.00046 0.02057
Y1 0.00228 0.00181 0.01288
Hg1 -0.00172 -0.00215 0.00235
Hg2 0.00699 -0.00091 0.02228

Al9 moved by 0.00176 0.00204 -0.01476; energy -58275.984375
O1 -0.01073 -0.00707 -0.04256
O2 -0.00027 0.00211 0.00642
O3 -0.00105 0.00546 -0.00239
O4 0.00249 0.00171 0.00593
O5 0.00115 -0.00091 -0.00502
O6 0.00790 0.00400 0.01355
O7 -0.00048 0.00854 -0.03491
O8 0.00142 0.00191 -0.01150
O9 -0.01724 0.05570 -0.05308
O10 -0.03387 0.01087 0.01083
O11 0.00063 0.00204 0.00600
O12 -0.00176 -0.00183 -0.01417
O13 -0.00668 0.00129 0.01305
O14 0.00269 -0.00177 -0.00523
O15 -0.00452 -0.00865 -0.00427
O16 -0.00485 -0.00461 0.01177
O17 -0.00449 0.01150 -0.04285
O18 -0.00341 -0.00596 0.01426
O19 0.05518 -0.00632 -0.07240
O20 0.00088 -0.00144 0.00501
O21 -0.00237 -0.00317 -0.00966
O22 -0.00445 -0.00114 -0.01022
O23 -0.00011 0.00496 0.01038
O24 0.00336 0.00067 -0.00173
O25 0.00011 -0.00340 0.00958
O26 -0.00763 0.00710 -0.00126
O27 -0.00015 0.00602 0.00932
O28 0.00014 0.00159 0.00504
Al1 0.00222 -0.00078 -0.00260
Al2 0.01607 0.02146 0.03571
Al3 -0.01282 -0.00288 -0.00700
Al4 0.00043 -0.00341 -0.08558
Al5 -0.00583 -0.00804 0.03560
Al6 0.01131 0.00879 0.03723
Al7 0.01134 0.01309 -0.01344
Al8 -0.01996 0.00988 -0.01544
Al9 -0.02016 -0.08272 0.29398
Al10 0.02931 0.01976 -0.01121
Al11 0.00273 0.00313 -0.01502
Al12 -0.00279 -0.00130 -0.00334
Al13 0.01330 -0.03604 -0.01000
Al14 0.00486 0.00504 0.02987
Al15 0.00130 -0.00747 -0.00737
Al16 0.00632 -0.01641 -0.01176
Sc1 -0.00241 0.00062 -0.01920
Y1 -0.00110 -0.00217 -0.01250
Hg1 -0.00018 -0.00097 -0.00452
Hg2 -0.00587 0.00122 -0.02331

Al10 moved by 0.01500 0.00000 0.00000; energy -58275.983417
O1 -0.01629 0.00249 0.00070
O2 0.00340 -0.00291 -0.00202
O3 0.00251 -0.00586 -0.00826
O4 0.00238 -0.00092 0.00151
O5 -0.00173 -0.00916 -0.00226
O6 0.00261 -0.00080 0.00400
O7 -0.00184 0.00210 0.01093
O8 -0.00377 -0.00551 0.00247
O9 -0.02163 0.00132 0.00432
O10 -0.00739 0.00080 -0.00521
O11 -0.00448 -0.00019 -0.00079
O12 -0.00331 -0.00051 0.00069
O13 -0.00145 0.00004 -0.00204
O14 0.00783 0.00522 -0.00650
O15 0.05548 -0.04320 -0.01742
O16 0.04502 -0.01054 -0.04660
O17 -0.00294 -0.00156 0.00618
O18 -0.00105 0.00106 -0.00043
O19 0.11880 0.08017 -0.03618
O20 -0.00023 0.00149 -0.00027
O21 -0.00071 0.00028 -0.00076
O22 0.16624 -0.02283 0.09856
O23 0.00194 -0.00423 -0.00695
O24 0.00091 0.00203 0.00411
O25 0.00043 0.00068 0.00082
O26 0.01182 0.01054 0.00049
O27 -0.00117 -0.00110 -0.00041
O28 -0.00160 -0.00027 -0.00274
Al1 -0.01869 0.00662 0.00385
Al2 0.00836 0.00265 0.00034
Al3 -0.00864 0.00123 0.00086
Al4 0.00281 0.00074 -0.00310
Al5 0.03234 0.02075 0.02195
Al6 0.01316 -0.01291 -0.01473
Al7 0.00085 -0.00177 0.00251
Al8 -0.00345 -0.00236 -0.00217
Al9 0.03640 0.00445 -0.02585
Al10 -0.43037 -0.01734 0.00461
Al11 0.00217 -0.00180 0.00391
Al12 -0.00254 0.00187 0.00092
Al13 -0.01116 0.03164 0.00686
Al14 0.00812 -0.03500 0.01861
Al15 0.00051 -0.00140 -0.00319
Al16 0.00296 0.00179 0.00421
Sc1 0.00141 0.00950 -0.00939
Y1 0.00091 -0.00747 -0.00476
Hg1 0.00108 -0.00072 0.00035
Hg2 0.01397 0.00090 -0.00173

Al10 moved by -0.01500 0.00000 0.00000; energy -58275.983450
O1 0.01587 -0.00233 -0.00020
O2 -0.00376 0.00261 0.00201
O3 -0.00255 0.00572 0.00810
O4 -0.00206 0.00058 -0.00275
O5 0.00124 0.00975 0.00245
O6 -0.00198 0.00073 -0.00451
O7 0.00140 -0.00244 -0.01136
O8 0.00352 0.00585 -0.00130
O9 0.02215 -0.00125 -0.00203
O10 0.00734 -0.00066 0.00438
O11 0.00304 0.00120 -0.00010
O12 0.00413 0.00006 -0.00167
O13 0.00122 -0.00080 0.00093
O14 -0.00753 -0.00537 0.00718
O15 -0.05544 0.04452 0.01873
O16 -0.04521 0.01037 0.04630
O17 0.00291 0.00186 -0.00587
O18 0.00073 -0.00064 0.00000
O19 -0.12554 -0.08809 0.04059
O20 0.00000 -0.00098 -0.00027
O21 0.00085 0.00009 0.00100
O22 -0.15405 0.02049 -0.08914
O23 0.00008 0.00651 0.00749
O24 -0.00123 -0.00243 -0.00390
O25 -0.00140 -0.00074 -0.00040
O26 -0.01245 -0.01029 -0.00019
O27 0.00131 0.00065 -0.00105
O28 0.00128 0.00080 0.00150
Al1 0.01862 -0.00696 -0.00512
Al2 -0.00783 -0.00210 -0.00094
Al3 0.00882 -0.00120 0.00086
Al4 -0.00261 0.00013 0.00297
Al5 -0.03175 -0.02280 -0.02172
Al6 -0.01317 0.01255 0.01530
Al7 -0.00170 0.00113 -0.00216
Al8 0.00427 0.00289 0.00370
Al9 -0.03623 -0.00454 0.02404
Al10 0.42468 0.02700 -0.01982
Al11 -0.00127 -0.00019 -0.00335
Al12 0.00215 -0.00135 0.00038
Al13 0.01111 -0.03081 -0.00851
Al14 -0.00827 0.03473 -0.01830
Al15 -0.00065 0.00165 0.00360
Al16 -0.00305 -0.00151 -0.00102
Sc1 -0.00153 -0.00853 0.01082
Y1 0.00023 0.00716 0.00513
Hg1 -0.00293 -0.00235 -0.00254
Hg2 -0.01275 -0.00068 0.00076

Al10 moved by -0.00192 0.01488 0.00000; energy -58275.983497
O1 -0.00325 -0.00406 0.00289
O2 -0.00546 -0.01241 0.01432
O3 -0.00307 0.00386 -0.00119
O4 -0.00049 0.00157 -0.00127
O5 -0.01205 -0.00632 -0.00572
O6 -0.00011 0.00178 -0.00058
O7 0.00283 0.00981 -0.00410
O8 0.00434 -0.01340 0.00105
O9 0.00802 0.01100 0.00052
O10 0.00175 0.00182 0.00146
O11 -0.00170 -0.00036 -0.00192
O12 0.00027 0.00017 -0.00211
O13 0.00015 0.00108 0.00022
O14 0.00123 -0.00074 0.00675
O15 -0.05198 0.16049 0.03817
O16 -0.01326 0.04667 0.02927
O17 -0.00086 -0.00198 0.00438
O18 -0.00054 0.00036 -0.00019
O19 0.06337 0.09339 -0.02257
O20 -0.00052 -0.00148 -0.00048
O21 0.00045 -0.00362 0.00078
O22 -0.04278 0.04437 -0.02929
O23 -0.00103 -0.00732 -0.00555
O24 0.00150 -0.00544 -0.00721
O25 0.00063 -0.00116 -0.00168
O26 0.00698 -0.03036 0.00101
O27 0.00076 0.00041 -0.00069
O28 -0.00056 -0.00094 -0.00120
Al1 0.02265 0.07310 -0.00229
Al2 0.00180 0.00939 0.00277
Al3 0.00205 -0.00660 0.00102
Al4 -0.00062 -0.00277 -0.00013
Al5 0.00514 -0.01452 0.00260
Al6 -0.03451 0.00841 0.02868
Al7 -0.00178 0.00029 -0.00164
Al8 0.00024 0.00538 -0.00077
Al9 0.01419 -0.01085 -0.01713
Al10 0.03863 -0.42025 -0.01871
Al11 0.00175 0.00009 0.00362
Al12 0.00176 0.00266 0.00379
Al13 0.01625 0.05698 0.00073
Al14 -0.01957 0.01339 -0.01965
Al15 -0.00123 0.00006 0.00262
Al16 0.00019 -0.00156 0.00215
Sc1 0.00490 -0.01147 -0.01089
Y1 -0.00510 0.01307 0.01043
Hg1 -0.00116 0.00204 -0.00446
Hg2 -0.00025 -0.00405 0.00222

Al10 moved by 0.00192 -0.01488 0.00000; energy -58275.983583
O1 0.00276 0.00411 -0.00235
O2 0.00491 0.01197 -0.01400
O3 0.00298 -0.00392 0.00108
O4 0.00081 -0.00188 0.00007
O5 0.01135 0.00704 0.00585
O6 0.00076 -0.00184 0.00008
O7 -0.00321 -0.01006 0.00372
O8 -0.00454 0.01383 0.00011
O9 -0.00751 -0.01081 0.00184
O10 -0.00182 -0.00169 -0.00228
O11 0.00021 0.00129 0.00100
O12 0.00055 -0.00057 0.00114
O13 -0.00042 -0.00185 -0.00135
O14 -0.00098 0.00048 -0.00604
O15 0.04533 -0.14486 -0.03184
O16 0.01335 -0.04604 -0.02865
O17 0.00085 0.00225 -0.00407
O18 0.00022 0.00005 -0.00026
O19 -0.06826 -0.09577 0.02523
O20 0.00028 0.00197 -0.00004
O21 -0.00036 0.00397 -0.00058
O22 0.04270 -0.04314 0.02890
O23 0.00323 0.00967 0.00619
O24 -0.00179 0.00504 0.00738
O25 -0.00158 0.00109 0.00211
O26 -0.00785 0.03106 -0.00086
O27 -0.00061 -0.00085 -0.00078
O28 0.00023 0.00147 -0.00005
Al1 -0.02214 -0.07244 0.00115
Al2 -0.00125 -0.00880 -0.00335
Al3 -0.00188 0.00663 0.00067
Al4 0.00080 0.00364 0.00001
Al5 -0.00472 0.01216 -0.00279
Al6 0.03419 -0.00892 -0.02809
Al7 0.00097 -0.00089 0.00202
Al8 0.00057 -0.00482 0.00233
Al9 -0.01382 0.01105 0.01496
Al10 -0.02684 0.40481 0.00930
Al11 -0.00091 -0.00204 -0.00305
Al12 -0.00212 -0.00216 -0.00247
Al13 -0.01727 -0.05691 -0.00241
Al14 0.01984 -0.01335 0.02024
Al15 0.00105 0.00015 -0.00222
Al16 -0.00028 0.00183 0.00104
Sc1 -0.00488 0.01217 0.01223
Y1 0.00638 -0.01324 -0.01035
Hg1 -0.00074 -0.00522 0.00226
Hg2 0.00144 0.00434 -0.00302

Al10 moved by -0.00176 -0.00204 0.01476; energy -58275.983682
O1 -0.00075 0.00533 -0.00127
O2 -0.00080 0.01174 0.00741
O3 -0.00099 -0.00375 -0.01074
O4 -0.00080 0.00272 -0.01228
O5 -0.00123 -0.00406 0.00416
O6 -0.00136 -0.00073 -0.01571
O7 0.00574 -0.00309 -0.01502
O8 0.00090 0.00357 0.00244
O9 0.00054 -0.00497 0.00359
O10 -0.00061 0.00099 -0.00863
O11 0.00507 -0.00016 -0.00011
O12 0.00024 -0.00164 -0.00430
O13 0.00577 -0.00110 -0.01159
O14 -0.00039 0.00423 -0.01347
O15 -0.01807 0.01772 0.04315
O16 -0.03837 0.02303 0.17061
O17 -0.00002 0.00227 -0.00674
O18 -0.00171 0.00116 -0.00585
O19 -0.06611 -0.05530 0.05541
O20 0.00194 0.00124 -0.00970
O21 0.00013 0.00188 -0.00450
O22 0.07572 -0.01923 0.07850
O23 -0.00172 -0.00018 0.00742
O24 -0.00059 -0.00148 -0.00503
O25 -0.00197 -0.00213 -0.00553
O26 -0.00370 0.00633 0.01048
O27 -0.00035 -0.00011 -0.00709
O28 -0.00074 -0.00105 -0.00571
Al1 0.00499 -0.00787 -0.02367
Al2 0.00024 -0.00206 0.00246
Al3 -0.00007 0.00030 0.02760
Al4 0.00176 -0.00265 0.01303
Al5 0.01615 0.01276 0.01093
Al6 -0.00840 0.01432 0.00524
Al7 0.00069 -0.00119 0.01228
Al8 -0.00140 -0.00123 0.01373
Al9 -0.01980 -0.00575 0.01247
Al10 0.06097 0.05058 -0.38288
Al11 0.00190 0.00217 0.00490
Al12 -0.00277 0.00223 0.01038
Al13 0.00171 -0.01421 -0.02143
Al14 0.01530 -0.02341 0.01151
Al15 0.00082 0.00422 0.01100
Al16 0.00008 -0.00068 0.01122
Sc1 -0.01594 -0.02853 0.04641
Y1 -0.00624 0.01978 0.00901
Hg1 -0.00043 -0.00296 -0.00442
Hg2 -0.00534 0.00096 -0.00967

Al10 moved by 0.00176 0.00204 -0.01476; energy -58275.983609
O1 0.00037 -0.00522 0.00189
O2 0.00035 -0.01227 -0.00744
O3 0.00084 0.00358 0.01060
O4 0.00111 -0.00310 0.01103
O5 0.00078 0.00481 -0.00385
O6 0.00198 0.00069 0.01518
O7 -0.00591 0.00270 0.01449
O8 -0.00113 -0.00318 -0.00121
O9 -0.00008 0.00510 -0.00111
O10 0.00052 -0.00084 0.00783
O11 -0.00654 0.00111 -0.00083
O12 0.00061 0.00117 0.00342
O13 -0.00606 0.00034 0.01041
O14 0.00054 -0.00432 0.01410
O15 0.01809 -0.01815 -0.04294
O16 0.04491 -0.02688 -0.18810
O17 0.00006 -0.00192 0.00708
O18 0.00142 -0.00073 0.00538
O19 0.06360 0.05317 -0.05490
O20 -0.00219 -0.00070 0.00912
O21 -0.00006 -0.00148 0.00481
O22 -0.07193 0.01909 -0.07812
O23 0.00384 0.00253 -0.00695
O24 0.00030 0.00105 0.00525
O25 0.00102 0.00209 0.00594
O26 0.00303 -0.00617 -0.01019
O27 0.00055 -0.00037 0.00558
O28 0.00039 0.00156 0.00441
Al1 -0.00487 0.00748 0.02261
Al2 0.00022 0.00256 -0.00323
Al3 0.00032 -0.00023 -0.02550
Al4 -0.00165 0.00345 -0.01311
Al5 -0.01558 -0.01486 -0.01131
Al6 0.00815 -0.01473 -0.00508
Al7 -0.00145 0.00052 -0.01186
Al8 0.00218 0.00168 -0.01215
Al9 0.01978 0.00580 -0.01478
Al10 -0.06955 -0.04353 0.40030
Al11 -0.00106 -0.00418 -0.00425
Al12 0.00243 -0.00166 -0.00907
Al13 -0.00184 0.01512 0.01968
Al14 -0.01515 0.02312 -0.01159
Al15 -0.00104 -0.00389 -0.01055
Al16 -0.00014 0.00099 -0.00800
Sc1 0.01623 0.02964 -0.04548
Y1 0.00751 -0.02008 -0.00864
Hg1 -0.00146 -0.00018 0.00227
Hg2 0.00651 -0.00069 0.00890

Al11 moved by 0.01500 0.00000 0.00000; energy -58275.985009
O1 0.00210 -0.00052 0.00420
O2 -0.00610 -0.00111 -0.00059
O3 -0.00372 -0.00302 -0.00496
O4 -0.01063 0.00329 -0.00027
O5 -0.00011 0.00005 0.00091
O6 -0.00253 -0.00705 0.00077
O7 0.00015 -0.00032 0.00110
O8 0.00269 0.00299 -0.00255
O9 0.00143 0.00154 0.00404
O10 0.00134 0.00168 -0.00112
O11 0.03149 0.00746 -0.01147
O12 0.00859 0.00393 0.00156
O13 -0.00365 -0.00368 -0.00167
O14 -0.00286 -0.00041 -0.00002
O15 -0.00056 0.00080 0.00135
O16 -0.00732 -0.00343 -0.00207
O17 0.00486 -0.00499 0.00503
O18 0.03369 -0.01501 0.01171
O19 0.00142 -0.00336 -0.00198
O20 -0.02155 -0.00091 -0.00376
O21 -0.00158 0.00232 -0.00448
O22 -0.00171 -0.00006 -0.00062
O23 0.04116 0.00855 0.01391
O24 -0.00913 0.00274 0.00902
O25 0.00329 0.00401 0.00812
O26 -0.00581 -0.00065 -0.00255
O27 0.00733 0.00777 -0.00005
O28 0.05869 0.04495 0.03921
Al1 0.00428 0.00011 -0.00121
Al2 -0.00641 0.00120 -0.00212
Al3 0.00578 0.00133 -0.00071
Al4 -0.00851 0.00420 -0.00112
Al5 -0.00137 -0.00218 -0.00064
Al6 -0.00225 -0.00395 -0.00305
Al7 0.00796 -0.01242 0.01371
Al8 0.02083 0.01756 -0.01730
Al9 -0.00441 0.00131 -0.00373
Al10 0.00150 0.00147 0.00128
Al11 -0.21802 -0.02070 -0.06756
Al12 0.02333 0.00440 0.01763
Al13 0.00084 0.00267 0.01159
Al14 0.00336 -0.00005 0.00064
Al15 0.00684 -0.02867 -0.01980
Al16 -0.01073 0.00918 0.00953
Sc1 0.00747 0.00452 0.00200
Y1 0.06457 0.00362 0.01358
Hg1 -0.01737 -0.00850 -0.00437
Hg2 0.00129 -0.02263 -0.01109

Al11 moved by -0.01500 0.00000 0.00000; energy -58275.985002
O1 -0.00245 0.00068 -0.00367
O2 0.00567 0.00078 0.00055
O3 0.00359 0.00286 0.00477
O4 0.01092 -0.00360 -0.00091
O5 -0.00042 0.00066 -0.00068
O6 0.00320 0.00690 -0.00121
O7 -0.00051 0.00000 -0.00146
O8 -0.00288 -0.00258 0.00376
O9 -0.00100 -0.00143 -0.00163
O10 -0.00146 -0.00148 0.00018
O11 -0.03766 -0.00585 0.01414
O12 -0.00771 -0.00433 -0.00246
O13 0.00330 0.00287 0.00055
O14 0.00309 0.00020 0.00077
O15 0.00031 -0.00067 -0.00052
O16 0.00754 0.00336 0.00218
O17 -0.00481 0.00526 -0.00472
O18 -0.03354 0.01474 -0.01177
O19 -0.00156 0.00336 0.00286
O20 0.02144 0.00141 0.00334
O21 0.00164 -0.00194 0.00472
O22 0.00189 0.00034 0.00030
O23 -0.03773 -0.00698 -0.01133
O24 0.00883 -0.00313 -0.00881
O25 -0.00002 -0.00440 -0.00974
O26 0.00513 0.00083 0.00286
O27 -0.00711 -0.00813 -0.00142
O28 -0.05986 -0.04706 -0.04251
Al1 -0.00406 -0.00019 -0.00002
Al2 0.00688 -0.00070 0.00150
Al3 -0.00555 -0.00127 0.00245
Al4 0.00848 -0.00342 0.00108
Al5 0.00186 0.00009 0.00050
Al6 0.00203 0.00335 0.00348
Al7 -0.00857 0.01198 -0.01348
Al8 -0.01994 -0.01697 0.01860
Al9 0.00465 -0.00110 0.00167
Al10 -0.00194 -0.00165 -0.00257
Al11 0.21779 0.02245 0.06643
Al12 -0.02363 -0.00406 -0.01654
Al13 -0.00101 -0.00204 -0.01333
Al14 -0.00345 -0.00014 -0.00049
Al15 -0.00698 0.02872 0.02003
Al16 0.01060 -0.00879 -0.00626
Sc1 -0.00741 -0.00345 -0.00065
Y1 -0.06310 -0.00404 -0.01286
Hg1 0.01552 0.00551 0.00205
Hg2 -0.00006 0.02303 0.01028

Al11 moved by -0.00192 0.01488 0.00000; energy -58275.983986
O1 -0.00002 0.00077 0.00045
O2 0.00152 -0.00086 0.00071
O3 -0.00191 -0.00726 -0.00692
O4 -0.00464 -0.00496 -0.00106
O5 -0.00098 0.00139 -0.00028
O6 -0.00713 -0.00438 0.00223
O7 -0.00034 -0.00341 0.00003
O8 -0.00089 0.00083 0.00327
O9 -0.00069 -0.00321 0.00315
O10 0.00197 -0.01192 0.00949
O11 0.00166 0.02733 0.00108
O12 0.00309 -0.00131 -0.00626
O13 0.00453 -0.01295 -0.00110
O14 0.00009 -0.00021 0.00183
O15 0.00059 -0.00104 0.00004
O16 -0.00211 -0.00046 -0.00192
O17 -0.00497 0.00305 0.00716
O18 -0.01540 0.11756 -0.05091
O19 -0.00068 0.00236 0.00247
O20 0.00812 0.01007 0.00120
O21 0.00247 0.00929 0.00334
O22 0.00103 -0.00094 -0.00105
O23 -0.01001 0.02648 -0.00725
O24 0.00164 0.00095 -0.00094
O25 0.00331 0.03467 -0.00177
O26 0.00357 0.00091 0.00320
O27 0.00331 -0.02004 -0.00283
O28 0.03369 0.08580 0.04379
Al1 -0.00139 -0.00016 -0.00057
Al2 0.00183 -0.00642 -0.00189
Al3 0.00139 0.00699 -0.00132
Al4 0.01734 0.03330 -0.02305
Al5 -0.00001 0.00386 0.00102
Al6 -0.00208 0.00109 0.00076
Al7 -0.03301 0.00710 -0.02482
Al8 0.00238 -0.00850 0.00230
Al9 0.00188 0.00353 -0.00423
Al10 -0.00124 0.00066 0.00234
Al11 0.00983 -0.35579 0.01866
Al12 0.01519 -0.01042 0.01371
Al13 0.00007 -0.00245 -0.00940
Al14 -0.00204 -0.00133 -0.00233
Al15 -0.01218 0.00650 0.01096
Al16 -0.00176 0.03402 0.01890
Sc1 0.00263 0.01080 0.00133
Y1 -0.01427 -0.01109 -0.00282
Hg1 0.00513 0.01837 -0.02035
Hg2 -0.01051 0.02143 0.01967

Al11 moved by 0.00192 -0.01488 0.00000; energy -58275.984058
O1 -0.00034 -0.00059 0.00011
O2 -0.00193 0.00043 -0.00070
O3 0.00181 0.00706 0.00668
O4 0.00492 0.00452 -0.00015
O5 0.00047 -0.00070 0.00050
O6 0.00769 0.00432 -0.00266
O7 -0.00007 0.00307 -0.00040
O8 0.00069 -0.00047 -0.00207
O9 0.00109 0.00334 -0.00086
O10 -0.00206 0.01214 -0.01044
O11 -0.00319 -0.02633 -0.00205
O12 -0.00225 0.00083 0.00530
O13 -0.00479 0.01215 0.00002
O14 0.00016 0.00006 -0.00110
O15 -0.00086 0.00115 0.00079
O16 0.00237 0.00052 0.00209
O17 0.00494 -0.00271 -0.00683
O18 0.01272 -0.10630 0.04357
O19 0.00053 -0.00232 -0.00156
O20 -0.00828 -0.00948 -0.00175
O21 -0.00233 -0.00888 -0.00306
O22 -0.00081 0.00123 0.00070
O23 0.01276 -0.02432 0.00871
O24 -0.00190 -0.00139 0.00104
O25 -0.00419 -0.03482 0.00213
O26 -0.00423 -0.00073 -0.00286
O27 -0.00320 0.01967 0.00148
O28 -0.03781 -0.08872 -0.04897
Al1 0.00160 0.00011 -0.00069
Al2 -0.00135 0.00692 0.00129
Al3 -0.00118 -0.00690 0.00306
Al4 -0.01719 -0.03230 0.02263
Al5 0.00045 -0.00592 -0.00109
Al6 0.00192 -0.00162 -0.00026
Al7 0.03207 -0.00770 0.02500
Al8 -0.00159 0.00886 -0.00071
Al9 -0.00161 -0.00337 0.00217
Al10 0.00080 -0.00087 -0.00364
Al11 -0.00306 0.34646 -0.00775
Al12 -0.01546 0.01090 -0.01232
Al13 -0.00025 0.00310 0.00755
Al14 0.00193 0.00110 0.00247
Al15 0.01216 -0.00606 -0.01066
Al16 0.00144 -0.03382 -0.01597
Sc1 -0.00261 -0.00969 0.00001
Y1 0.01539 0.01076 0.00314
Hg1 -0.00704 -0.02149 0.01846
Hg2 0.01162 -0.02122 -0.02033

Al11 moved by -0.00176 -0.00204 0.01476; energy -58275.984674
O1 0.00072 0.00105 -0.00972
O2 -0.00121 0.00541 0.00514
O3 -0.00103 -0.00231 -0.00537
O4 0.00036 -0.00592 0.00116
O5 -0.00086 0.00056 -0.00709
O6 0.00694 0.00687 0.00138
O7 -0.00038 -0.00014 -0.00670
O8 0.00205 0.00348 -0.01350
O9 0.00074 -0.00149 -0.00861
O10 -0.00137 0.00385 -0.00973
O11 -0.01679 -0.00500 0.04213
O12 0.00101 -0.00316 -0.01319
O13 -0.00563 -0.00094 0.00519
O14 0.00001 0.00125 -0.00411
O15 -0.00073 0.00001 -0.00391
O16 0.00153 -0.00604 0.00460
O17 0.00120 0.00354 -0.01292
O18 0.00711 -0.05400 0.05631
O19 -0.00013 -0.00415 -0.01006
O20 -0.00010 0.00204 0.00730
O21 -0.00307 0.00189 -0.01248
O22 -0.00091 -0.00045 -0.00595
O23 0.01435 -0.00247 0.04502
O24 0.00221 -0.00234 -0.00864
O25 0.01687 -0.00645 0.02583
O26 -0.00665 0.00003 -0.00930
O27 0.00199 -0.00098 0.00126
O28 0.02392 0.02764 0.05397
Al1 0.00217 -0.00307 0.00493
Al2 -0.00212 0.00047 0.02058
Al3 -0.00035 0.00052 0.00549
Al4 -0.00910 -0.02034 0.01629
Al5 0.00057 0.00032 0.01315
Al6 0.00021 -0.00067 0.01447
Al7 0.02165 -0.01341 0.01404
Al8 -0.01306 -0.00912 0.01638
Al9 -0.00127 -0.00172 0.01471
Al10 0.00329 0.00337 0.00417
Al11 -0.03664 0.05354 -0.26446
Al12 0.01267 0.00464 0.01187
Al13 0.00778 0.00048 0.03050
Al14 0.00171 -0.00149 0.01470
Al15 -0.01126 0.01826 0.01357
Al16 0.00162 0.01390 0.00903
Sc1 -0.00238 0.00156 -0.02385
Y1 -0.00979 -0.00076 -0.03285
Hg1 -0.00776 -0.02540 0.00290
Hg2 -0.00013 0.01714 0.00640

Al11 moved by 0.00176 0.00204 -0.01476; energy -58275.984682
O1 -0.00106 -0.00090 0.01028
O2 0.00077 -0.00577 -0.00511
O3 0.00097 0.00218 0.00516
O4 -0.00007 0.00555 -0.00241
O5 0.00035 0.00016 0.00737
O6 -0.00631 -0.00698 -0.00190
O7 -0.00002 -0.00020 0.00628
O8 -0.00227 -0.00305 0.01472
O9 -0.00032 0.00160 0.01101
O10 0.00127 -0.00371 0.00876
O11 0.01188 0.00657 -0.04052
O12 -0.00018 0.00281 0.01226
O13 0.00533 0.00013 -0.00634
O14 0.00025 -0.00146 0.00479
O15 0.00046 0.00012 0.00477
O16 -0.00125 0.00606 -0.00438
O17 -0.00124 -0.00330 0.01325
O18 -0.00845 0.05846 -0.05814
O19 -0.00005 0.00412 0.01094
O20 -0.00010 -0.00148 -0.00789
O21 0.00327 -0.00153 0.01278
O22 0.00112 0.00073 0.00564
O23 -0.00926 0.00333 -0.04046
O24 -0.00250 0.00193 0.00873
O25 -0.01645 0.00631 -0.02651
O26 0.00598 0.00015 0.00966
O27 -0.00181 0.00053 -0.00280
O28 -0.02515 -0.02825 -0.05534
Al1 -0.00195 0.00298 -0.00624
Al2 0.00260 0.00000 -0.02138
Al3 0.00055 -0.00045 -0.00366
Al4 0.00924 0.02148 -0.01632
Al5 -0.00013 -0.00243 -0.01330
Al6 -0.00035 0.00008 -0.01403
Al7 -0.02263 0.01296 -0.01356
Al8 0.01407 0.00963 -0.01480
Al9 0.00151 0.00197 -0.01677
Al10 -0.00368 -0.00353 -0.00555
Al11 0.03842 -0.05740 0.26097
Al12 -0.01314 -0.00425 -0.01042
Al13 -0.00773 0.00008 -0.03210
Al14 -0.00186 0.00134 -0.01460
Al15 0.01122 -0.01811 -0.01306
Al16 -0.00176 -0.01365 -0.00566
Sc1 0.00239 -0.00049 0.02520
Y1 0.01093 0.00043 0.03314
Hg1 0.00585 0.02204 -0.00515
Hg2 0.00126 -0.01678 -0.00733

Al12 moved by 0.01500 0.00000 0.00000; energy -58275.984442
O1 -0.00668 -0.00331 0.00453
O2 0.00258 0.00040 0.00648
O3 0.03786 -0.00860 -0.01027
O4 0.03050 -0.01092 0.00309
O5 -0.00011 0.00159 0.00756
O6 -0.00265 -0.00433 -0.00107
O7 -0.00518 -0.01121 -0.00579
O8 -0.00812 0.00173 -0.00660
O9 -0.00399 0.00010 -0.00014
O10 -0.00403 -0.00230 -0.00105
O11 0.00646 -0.00375 -0.00372
O12 -0.02512 -0.00167 0.00375
O13 0.00985 0.00831 -0.00479
O14 0.01186 0.00562 -0.00502
O15 0.00252 -0.00299 -0.00407
O16 -0.00049 -0.00226 0.00460
O17 -0.01020 0.00205 -0.00174
O18 -0.00361 -0.00655 -0.00326
O19 -0.00118 -0.00074 -0.00051
O20 0.03970 -0.01091 -0.00899
O21 0.04271 0.00824 -0.01058
O22 0.00211 0.00243 0.00359
O23 -0.00390 -0.00093 -0.00187
O24 0.01450 -0.00547 -0.00018
O25 -0.02144 0.00150 0.01069
O26 0.00312 0.00161 0.00183
O27 -0.01373 0.00152 -0.00015
O28 0.03896 -0.00286 0.00683
Al1 -0.00692 -0.00136 -0.00382
Al2 0.02594 0.00546 -0.01565
Al3 -0.02242 0.01498 0.01561
Al4 0.01119 0.00333 -0.00209
Al5 0.00923 -0.00768 -0.01063
Al6 0.02156 0.01558 0.02094
Al7 -0.02339 0.01579 0.01534
Al8 0.03116 -0.04422 -0.00450
Al9 0.00766 0.00260 0.00283
Al10 -0.00255 0.00155 -0.00337
Al11 0.02394 0.01749 0.01893
Al12 -0.29247 0.03942 0.02476
Al13 0.00055 -0.00148 0.00316
Al14 -0.01146 0.00750 -0.00887
Al15 0.06569 0.02280 -0.01096
Al16 0.03475 -0.05232 0.00437
Sc1 -0.00671 0.01040 -0.01194
Y1 -0.00014 -0.00373 -0.02206
Hg1 0.00183 -0.00230 0.00558
Hg2 0.00021 -0.00011 -0.00079

Al12 moved by -0.01500 0.00000 0.00000; energy -58275.984435
O1 0.00638 0.00350 -0.00405
O2 -0.00302 -0.00075 -0.00645
O3 -0.03787 0.00806 0.00996
O4 -0.03153 0.00929 -0.00328
O5 -0.00035 -0.00088 -0.00731
O6 0.00324 0.00424 0.00055
O7 0.00479 0.01101 0.00543
O8 0.00795 -0.00135 0.00781
O9 0.00442 0.00005 0.00260
O10 0.00400 0.00247 0.00020
O11 -0.00790 0.00471 0.00277
O12 0.02580 0.00133 -0.00454
O13 -0.01010 -0.00904 0.00368
O14 -0.01165 -0.00585 0.00570
O15 -0.00281 0.00315 0.00495
O16 0.00076 0.00226 -0.00440
O17 0.01022 -0.00179 0.00205
O18 0.00334 0.00689 0.00279
O19 0.00103 0.00074 0.00143
O20 -0.04011 0.01192 0.00888
O21 -0.04191 -0.00643 0.00974
O22 -0.00190 -0.00217 -0.00395
O23 0.00602 0.00328 0.00242
O24 -0.01975 0.00550 -0.00219
O25 0.02052 -0.00162 -0.01043
O26 -0.00384 -0.00145 -0.00154
O27 0.01387 -0.00194 -0.00139
O28 -0.03507 0.00240 -0.00442
Al1 0.00718 0.00126 0.00258
Al2 -0.02548 -0.00474 0.01473
Al3 0.02285 -0.01477 -0.01382
Al4 -0.01101 -0.00244 0.00197
Al5 -0.00891 0.00548 0.01042
Al6 -0.02183 -0.01624 -0.02073
Al7 0.02232 -0.01672 -0.01503
Al8 -0.03063 0.04553 0.00609
Al9 -0.00745 -0.00243 -0.00494
Al10 0.00215 -0.00175 0.00203
Al11 -0.02302 -0.01946 -0.01799
Al12 0.29453 -0.03790 -0.02492
Al13 -0.00073 0.00218 -0.00495
Al14 0.01140 -0.00773 0.00908
Al15 -0.06683 -0.02313 0.01164
Al16 -0.03458 0.05164 -0.00097
Sc1 0.00673 -0.00932 0.01327
Y1 0.00152 0.00345 0.02244
Hg1 -0.00375 -0.00084 -0.00782
Hg2 0.00098 0.00040 -0.00009

Al12 moved by -0.00192 0.01488 0.00000; energy -58275.983640
O1 -0.00536 -0.00742 0.00747
O2 -0.00102 0.00577 0.00656
O3 -0.00830 0.05522 0.02121
O4 -0.00863 0.02674 0.00453
O5 0.00072 0.01177 -0.00134
O6 0.00243 -0.01449 -0.00251
O7 -0.00788 -0.00474 -0.00508
O8 0.00114 0.00206 0.00183
O9 0.00029 -0.00111 -0.00071
O10 0.00472 -0.01715 -0.00040
O11 -0.00585 0.00286 -0.00315
O12 0.01315 0.01007 -0.00383
O13 0.00217 -0.02234 0.00654
O14 0.00530 -0.02289 0.00479
O15 -0.00175 0.00205 -0.00070
O16 -0.00016 -0.00588 0.00014
O17 -0.00281 -0.00483 0.00013
O18 -0.00790 -0.00540 -0.00465
O19 -0.00093 -0.00257 0.00057
O20 -0.00982 0.06337 0.01499
O21 0.00611 0.04717 -0.00956
O22 0.00003 -0.00886 -0.00622
O23 0.00316 0.00312 0.00143
O24 0.00117 0.03874 0.00365
O25 0.01013 0.00985 -0.00264
O26 0.00175 0.00033 0.00463
O27 -0.00422 -0.00433 -0.00049
O28 -0.00565 0.03941 0.00345
Al1 0.00126 -0.00637 -0.00349
Al2 0.01773 -0.01280 -0.01125
Al3 0.02068 0.06967 0.00345
Al4 0.00159 0.01186 -0.00149
Al5 -0.02213 0.00295 0.02301
Al6 -0.00034 -0.00933 -0.00078
Al7 0.01894 0.08224 0.00813
Al8 -0.04684 0.02153 -0.00755
Al9 0.00204 0.00878 0.00161
Al10 0.00168 0.00232 0.00217
Al11 0.00160 -0.01356 0.00151
Al12 0.07494 -0.39398 -0.03353
Al13 -0.00144 0.00056 -0.00254
Al14 -0.00288 0.02312 -0.01678
Al15 0.01338 -0.01844 0.00988
Al16 -0.05478 0.03154 -0.01738
Sc1 0.00048 0.02185 -0.01455
Y1 -0.00721 -0.01978 0.02121
Hg1 -0.00127 -0.00233 -0.00383
Hg2 0.00052 0.00365 0.00159

Al12 moved by 0.00192 -0.01488 0.00000; energy -58275.983633
O1 0.00501 0.00761 -0.00697
O2 0.00057 -0.00613 -0.00655
O3 0.01098 -0.06204 -0.02545
O4 0.00779 -0.02894 -0.00462
O5 -0.00126 -0.01108 0.00163
O6 -0.00177 0.01440 0.00197
O7 0.00759 0.00440 0.00472
O8 -0.00135 -0.00165 -0.00070
O9 0.00013 0.00120 0.00313
O10 -0.00485 0.01728 -0.00043
O11 0.00437 -0.00184 0.00222
O12 -0.01243 -0.01057 0.00287
O13 -0.00244 0.02164 -0.00781
O14 -0.00502 0.02263 -0.00402
O15 0.00150 -0.00194 0.00153
O16 0.00043 0.00588 0.00005
O17 0.00281 0.00518 0.00017
O18 0.00751 0.00582 0.00415
O19 0.00080 0.00257 0.00034
O20 0.00694 -0.05684 -0.01139
O21 -0.00421 -0.04403 0.00772
O22 0.00016 0.00912 0.00591
O23 -0.00104 -0.00079 -0.00085
O24 -0.00135 -0.03908 -0.00332
O25 -0.01101 -0.00985 0.00308
O26 -0.00245 -0.00014 -0.00433
O27 0.00437 0.00382 -0.00102
O28 0.00528 -0.03896 -0.00477
Al1 -0.00104 0.00626 0.00226
Al2 -0.01726 0.01326 0.01064
Al3 -0.02095 -0.07070 -0.00176
Al4 -0.00140 -0.01096 0.00138
Al5 0.02274 -0.00507 -0.02326
Al6 0.00019 0.00886 0.00128
Al7 -0.01927 -0.08141 -0.00756
Al8 0.04691 -0.02091 0.00907
Al9 -0.00179 -0.00860 -0.00371
Al10 -0.00212 -0.00249 -0.00354
Al11 -0.00079 0.01141 -0.00094
Al12 -0.07682 0.39408 0.03574
Al13 0.00124 0.00009 0.00078
Al14 0.00290 -0.02328 0.01680
Al15 -0.01337 0.01887 -0.00953
Al16 0.05575 -0.03154 0.02084
Sc1 -0.00054 -0.02080 0.01602
Y1 0.00848 0.01939 -0.02091
Hg1 -0.00064 -0.00079 0.00161
Hg2 0.00068 -0.00336 -0.00246

Al12 moved by -0.00176 -0.00204 0.01476; energy -58275.984830
O1 0.00567 0.00640 -0.00810
O2 0.00016 0.00121 -0.01394
O3 -0.01244 0.01119 0.04958
O4 -0.00436 0.00022 0.03624
O5 0.00339 -0.00291 -0.01332
O6 0.00456 0.00583 0.00813
O7 -0.00038 -0.00251 0.00985
O8 0.00035 0.00071 -0.00598
O9 0.00198 -0.00103 -0.00316
O10 0.00581 0.00389 0.00797
O11 -0.00294 -0.00545 -0.00875
O12 0.00246 -0.00554 0.00788
O13 -0.00602 0.00169 0.01228
O14 -0.00893 0.00402 0.01398
O15 -0.00104 -0.00306 -0.00793
O16 0.00292 0.00071 -0.00812
O17 0.00496 0.00512 0.00564
O18 -0.00055 -0.00455 0.00940
O19 0.00051 0.00046 -0.00329
O20 -0.01393 0.01430 0.05206
O21 -0.01810 -0.01553 0.04769
O22 -0.00084 -0.00160 -0.00539
O23 -0.00049 0.00126 -0.00652
O24 -0.00792 -0.00351 0.03999
O25 0.00021 -0.00241 0.00990
O26 -0.00405 0.00152 -0.01105
O27 0.00414 0.00598 0.00634
O28 0.00917 -0.00283 0.04163
Al1 0.00262 0.00017 0.02250
Al2 -0.02637 -0.00256 0.01533
Al3 0.01550 -0.00548 -0.03641
Al4 -0.00559 -0.00392 -0.01539
Al5 -0.01366 0.01054 0.01278
Al6 0.00936 0.00875 0.01213
Al7 0.01435 -0.00670 -0.04376
Al8 -0.00253 -0.00826 -0.03582
Al9 -0.00334 -0.00385 0.00150
Al10 0.00012 0.00247 0.00949
Al11 0.01397 0.01329 0.01285
Al12 0.05256 0.01692 -0.23731
Al13 0.00204 -0.00087 0.00901
Al14 0.00546 -0.01985 0.01859
Al15 -0.01838 0.00902 -0.03672
Al16 0.00607 -0.01543 -0.03932
Sc1 0.00012 -0.01732 0.01838
Y1 -0.01684 0.00965 0.03716
Hg1 -0.00049 -0.00275 0.00695
Hg2 0.00071 0.00262 0.00507

Al12 moved by 0.00176 0.00204 -0.01476; energy -58275.984813
O1 -0.00602 -0.00624 0.00853
O2 -0.00058 -0.00151 0.01397
O3 0.01282 -0.01259 -0.05017
O4 0.00292 -0.00266 -0.03555
O5 -0.00403 0.00367 0.01365
O6 -0.00393 -0.00589 -0.00862
O7 0.00000 0.00219 -0.01023
O8 -0.00056 -0.00031 0.00710
O9 -0.00157 0.00116 0.00554
O10 -0.00587 -0.00377 -0.00884
O11 0.00144 0.00637 0.00781
O12 -0.00169 0.00513 -0.00887
O13 0.00573 -0.00241 -0.01338
O14 0.00921 -0.00427 -0.01329
O15 0.00083 0.00325 0.00879
O16 -0.00264 -0.00073 0.00833
O17 -0.00498 -0.00481 -0.00537
O18 0.00025 0.00497 -0.00984
O19 -0.00064 -0.00046 0.00418
O20 0.01299 -0.01226 -0.05168
O21 0.02065 0.01963 -0.05010
O22 0.00104 0.00188 0.00501
O23 0.00261 0.00107 0.00711
O24 0.00683 0.00313 -0.04044
O25 -0.00114 0.00235 -0.00946
O26 0.00338 -0.00141 0.01137
O27 -0.00398 -0.00645 -0.00783
O28 -0.00728 0.00296 -0.04104
Al1 -0.00243 -0.00026 -0.02396
Al2 0.02710 0.00324 -0.01594
Al3 -0.01519 0.00579 0.03810
Al4 0.00576 0.00480 0.01527
Al5 0.01421 -0.01284 -0.01279
Al6 -0.00964 -0.00932 -0.01157
Al7 -0.01526 0.00568 0.04416
Al8 0.00358 0.00857 0.03739
Al9 0.00359 0.00405 -0.00351
Al10 -0.00053 -0.00270 -0.01083
Al11 -0.01299 -0.01530 -0.01229
Al12 -0.05479 -0.01829 0.23777
Al13 -0.00228 0.00156 -0.01078
Al14 -0.00548 0.01985 -0.01842
Al15 0.01831 -0.00872 0.03700
Al16 -0.00640 0.01598 0.04232
Sc1 -0.00015 0.01824 -0.01709
Y1 0.01770 -0.00965 -0.03640
Hg1 -0.00140 -0.00038 -0.00919
Hg2 0.00048 -0.00232 -0.00594

Al13 moved by 0.01500 0.00000 0.00000; energy -58275.984214
O1 -0.02793 0.00182 0.00707
O2 -0.00708 0.00958 0.01261
O3 -0.00129 -0.00073 -0.00152
O4 0.00076 -0.00050 0.00137
O5 -0.01331 0.00281 -0.00297
O6 0.00312 0.00091 0.00160
O7 0.00195 0.00120 0.00137
O8 0.07723 0.07471 -0.06719
O9 -0.00108 -0.00231 0.00219
O10 -0.00297 0.00078 0.00110
O11 -0.00907 -0.00066 -0.00438
O12 -0.00263 -0.00283 0.00323
O13 -0.00298 -0.00106 -0.00219
O14 0.00126 -0.00414 -0.00730
O15 0.00693 0.01191 -0.00249
O16 -0.00020 -0.00635 0.00494
O17 0.00086 0.00338 0.00695
O18 -0.00082 0.00022 -0.00132
O19 0.03898 -0.03342 -0.01625
O20 -0.00172 0.00020 0.00032
O21 -0.00642 -0.00090 -0.00265
O22 -0.00496 -0.00854 -0.00374
O23 0.03680 0.00274 0.02797
O24 0.00656 0.00124 0.00180
O25 0.00221 0.00043 -0.00140
O26 0.12944 -0.00798 0.01875
O27 0.00126 -0.00062 -0.00095
O28 -0.00137 0.00018 -0.00211
Al1 0.03432 -0.04386 -0.00399
Al2 0.02400 0.00967 -0.02015
Al3 -0.00194 0.00213 0.00163
Al4 -0.00073 -0.00116 -0.00201
Al5 0.00769 0.00008 0.00222
Al6 -0.01440 0.00752 -0.00367
Al7 0.00370 0.00093 0.00310
Al8 -0.00621 -0.00140 0.00111
Al9 0.00454 -0.01896 -0.01665
Al10 -0.01154 0.01532 0.00196
Al11 0.00144 -0.00073 0.00834
Al12 0.00044 -0.00103 0.00276
Al13 -0.32645 -0.04836 0.04557
Al14 0.03780 0.02190 0.02873
Al15 -0.00304 -0.00002 -0.00078
Al16 0.00243 0.00096 0.00192
Sc1 0.00361 -0.00152 -0.00513
Y1 0.01399 0.00586 -0.03337
Hg1 0.00279 0.01213 0.01377
Hg2 0.00399 -0.00154 -0.00018

Al13 moved by -0.01500 0.00000 0.00000; energy -58275.984311
O1 0.02802 -0.00179 -0.00687
O2 0.00659 -0.00982 -0.01249
O3 0.00122 0.00061 0.00137
O4 -0.00041 0.00015 -0.00256
O5 0.01278 -0.00206 0.00320
O6 -0.00245 -0.00098 -0.00206
O7 -0.00233 -0.00149 -0.00168
O8 -0.07722 -0.07762 0.07089
O9 0.00141 0.00232 0.00021
O10 0.00284 -0.00070 -0.00205
O11 0.00764 0.00157 0.00362
O12 0.00339 0.00234 -0.00409
O13 0.00271 0.00029 0.00105
O14 -0.00094 0.00393 0.00798
O15 -0.00708 -0.01163 0.00330
O16 0.00057 0.00630 -0.00476
O17 -0.00097 -0.00305 -0.00665
O18 0.00048 0.00020 0.00086
O19 -0.03804 0.03213 0.01677
O20 0.00150 0.00032 -0.00083
O21 0.00656 0.00134 0.00281
O22 0.00524 0.00870 0.00342
O23 -0.03405 -0.00040 -0.02608
O24 -0.00679 -0.00163 -0.00159
O25 -0.00312 -0.00047 0.00175
O26 -0.11477 0.00696 -0.01507
O27 -0.00112 0.00013 -0.00053
O28 0.00100 0.00037 0.00083
Al1 -0.03374 0.04337 0.00281
Al2 -0.02339 -0.00947 0.01984
Al3 0.00208 -0.00207 0.00012
Al4 0.00093 0.00204 0.00189
Al5 -0.00712 -0.00211 -0.00232
Al6 0.01410 -0.00794 0.00402
Al7 -0.00452 -0.00156 -0.00270
Al8 0.00698 0.00188 0.00038
Al9 -0.00389 0.01944 0.01473
Al10 0.01073 -0.01560 -0.00326
Al11 -0.00040 -0.00130 -0.00772
Al12 -0.00083 0.00151 -0.00144
Al13 0.30755 0.05504 -0.05431
Al14 -0.03784 -0.02203 -0.02832
Al15 0.00284 0.00026 0.00117
Al16 -0.00249 -0.00061 0.00128
Sc1 -0.00359 0.00253 0.00645
Y1 -0.01279 -0.00615 0.03332
Hg1 -0.00448 -0.01523 -0.01599
Hg2 -0.00279 0.00196 -0.00071

Al13 moved by -0.00192 0.01488 0.00000; energy -58275.982822
O1 0.01187 0.01010 -0.00352
O2 0.00331 -0.00371 -0.00564
O3 -0.00065 -0.00243 -0.00033
O4 0.00034 -0.00285 -0.00026
O5 -0.00536 -0.00290 0.00059
O6 0.00028 -0.00039 -0.00062
O7 0.00130 -0.00842 -0.00737
O8 0.06137 0.13632 -0.09055
O9 0.00559 -0.01400 0.00050
O10 -0.00006 -0.00110 -0.00249
O11 0.00017 0.00135 0.00209
O12 -0.00191 -0.00665 0.00485
O13 -0.00097 -0.00156 -0.00195
O14 -0.00296 0.00240 -0.00325
O15 0.00499 -0.02489 -0.00063
O16 -0.01047 -0.00891 0.01249
O17 0.00133 0.00977 -0.00338
O18 0.00009 0.00082 -0.00101
O19 -0.03563 0.23989 0.06557
O20 0.00052 0.00228 -0.00004
O21 0.00099 0.00342 -0.00018
O22 -0.00875 -0.00424 -0.00260
O23 -0.00222 0.03256 0.01438
O24 0.00311 -0.00161 0.00807
O25 0.00003 0.00071 -0.00094
O26 -0.02225 0.04029 0.00029
O27 0.00112 -0.00168 -0.00170
O28 -0.00089 0.00077 -0.00087
Al1 -0.02637 0.01152 -0.00108
Al2 0.01733 -0.01282 -0.01297
Al3 0.00236 0.00294 0.00510
Al4 -0.00126 0.00101 0.00237
Al5 0.00139 0.00790 0.00171
Al6 -0.00136 0.03599 -0.01813
Al7 0.00049 -0.00163 0.00157
Al8 0.00107 -0.00647 0.00056
Al9 -0.03485 0.01515 0.03535
Al10 0.03233 0.05915 -0.00363
Al11 0.00267 -0.00353 -0.00055
Al12 -0.00207 0.00044 -0.00106
Al13 -0.00609 -0.51770 -0.00295
Al14 0.00158 -0.01078 -0.00233
Al15 -0.00096 0.00440 -0.00089
Al16 0.00090 0.00267 0.00191
Sc1 0.00188 0.01009 -0.00013
Y1 -0.00014 -0.01183 0.00138
Hg1 0.01115 0.01184 0.02005
Hg2 -0.00439 0.00632 -0.00779

Al13 moved by 0.00192 -0.01488 0.00000; energy -58275.982908
O1 -0.01213 -0.00983 0.00405
O2 -0.00378 0.00326 0.00566
O3 0.00055 0.00229 0.00019
O4 0.00000 0.00248 -0.00093
O5 0.00477 0.00352 -0.00038
O6 0.00038 0.00034 0.00018
O7 -0.00167 0.00811 0.00699
O8 -0.06708 -0.14107 0.09822
O9 -0.00517 0.01410 0.00187
O10 -0.00006 0.00125 0.00161
O11 -0.00168 -0.00031 -0.00300
O12 0.00271 0.00612 -0.00568
O13 0.00069 0.00081 0.00088
O14 0.00321 -0.00252 0.00399
O15 -0.00538 0.02529 0.00137
O16 0.01060 0.00886 -0.01215
O17 -0.00133 -0.00941 0.00366
O18 -0.00040 -0.00038 0.00055
O19 0.03198 -0.21832 -0.05714
O20 -0.00076 -0.00175 -0.00050
O21 -0.00087 -0.00304 0.00046
O22 0.00885 0.00457 0.00222
O23 0.00441 -0.02967 -0.01223
O24 -0.00338 0.00116 -0.00791
O25 -0.00095 -0.00075 0.00129
O26 0.02106 -0.03971 -0.00001
O27 -0.00096 0.00120 0.00024
O28 0.00053 -0.00026 -0.00040
Al1 0.02711 -0.01138 -0.00011
Al2 -0.01670 0.01329 0.01222
Al3 -0.00218 -0.00291 -0.00334
Al4 0.00142 -0.00016 -0.00250
Al5 -0.00085 -0.00990 -0.00180
Al6 0.00092 -0.03669 0.01896
Al7 -0.00130 0.00095 -0.00123
Al8 -0.00025 0.00697 0.00092
Al9 0.03494 -0.01485 -0.03715
Al10 -0.03244 -0.05877 0.00242
Al11 -0.00176 0.00148 0.00122
Al12 0.00173 0.00011 0.00236
Al13 0.01547 0.50013 -0.01511
Al14 -0.00179 0.01038 0.00240
Al15 0.00074 -0.00413 0.00129
Al16 -0.00095 -0.00233 0.00126
Sc1 -0.00187 -0.00900 0.00136
Y1 0.00119 0.01143 -0.00083
Hg1 -0.01315 -0.01487 -0.02237
Hg2 0.00559 -0.00610 0.00690

Al13 moved by -0.00176 -0.00204 0.01476; energy -58275.983206
O1 0.01117 -0.00513 0.00022
O2 0.00372 -0.00381 0.00483
O3 0.00020 -0.00031 -0.00431
O4 -0.00034 0.00067 -0.00711
O5 0.00694 0.00436 0.00315
O6 -0.00084 -0.00162 -0.00760
O7 -0.00025 -0.00078 -0.00305
O8 -0.08524 -0.12973 0.13131
O9 0.00344 0.00537 0.00540
O10 0.00096 -0.00154 -0.00578
O11 -0.01077 0.00439 0.00009
O12 0.00314 0.00481 -0.00863
O13 0.00037 -0.00111 -0.00639
O14 -0.00333 -0.00301 -0.00693
O15 -0.00680 0.00403 0.00749
O16 0.00155 0.01008 0.00197
O17 0.00367 -0.00562 -0.01449
O18 -0.00074 0.00349 -0.00879
O19 -0.01515 0.03026 0.04381
O20 0.00037 0.00154 -0.00981
O21 0.00140 0.00157 -0.00489
O22 -0.00066 -0.00217 0.00298
O23 0.01299 -0.00026 0.19582
O24 -0.00322 0.00228 -0.01322
O25 0.00336 0.00062 -0.01464
O26 0.00337 -0.00262 0.03851
O27 -0.00003 -0.00185 -0.00644
O28 -0.00383 -0.00187 -0.00934
Al1 0.00189 -0.00119 -0.01671
Al2 -0.02805 -0.00691 0.02041
Al3 0.00069 0.00304 0.00851
Al4 -0.00247 0.00375 0.01160
Al5 -0.00138 -0.00375 0.00086
Al6 0.00311 -0.02858 0.01415
Al7 0.00138 -0.00143 0.00999
Al8 0.00284 -0.00111 0.02187
Al9 -0.01198 0.02331 0.00631
Al10 0.00434 -0.00783 -0.01981
Al11 0.01223 -0.00760 0.03108
Al12 0.00403 -0.00074 0.01083
Al13 0.09824 0.09615 -0.43726
Al14 0.00671 0.00265 0.00283
Al15 -0.00203 0.00044 0.01330
Al16 -0.00122 0.00175 0.01023
Sc1 0.00007 -0.00030 0.01033
Y1 -0.02869 -0.00293 0.02035
Hg1 0.01563 0.01983 -0.01482
Hg2 -0.00081 -0.00063 -0.00820

Al13 moved by 0.00176 0.00204 -0.01476; energy -58275.983167
O1 -0.01144 0.00527 0.00045
O2 -0.00420 0.00345 -0.00493
O3 -0.00029 0.00018 0.00420
O4 0.00066 -0.00100 0.00587
O5 -0.00746 -0.00368 -0.00286
O6 0.00146 0.00150 0.00708
O7 -0.00012 0.00045 0.00274
O8 0.07917 0.12059 -0.12529
O9 -0.00307 -0.00528 -0.00295
O10 -0.00105 0.00164 0.00494
O11 0.00936 -0.00346 -0.00105
O12 -0.00228 -0.00522 0.00777
O13 -0.00067 0.00032 0.00523
O14 0.00350 0.00277 0.00763
O15 0.00656 -0.00388 -0.00662
O16 -0.00132 -0.01022 -0.00186
O17 -0.00353 0.00580 0.01461
O18 0.00048 -0.00307 0.00829
O19 0.01520 -0.03143 -0.04399
O20 -0.00064 -0.00103 0.00927
O21 -0.00130 -0.00118 0.00520
O22 0.00093 0.00249 -0.00325
O23 -0.01411 0.00018 -0.21486
O24 0.00290 -0.00259 0.01331
O25 -0.00424 -0.00060 0.01497
O26 -0.00505 0.00282 -0.03854
O27 0.00020 0.00138 0.00495
O28 0.00347 0.00240 0.00803
Al1 -0.00185 0.00127 0.01551
Al2 0.02815 0.00717 -0.02111
Al3 -0.00050 -0.00294 -0.00675
Al4 0.00260 -0.00276 -0.01163
Al5 0.00188 0.00169 -0.00111
Al6 -0.00341 0.02773 -0.01386
Al7 -0.00218 0.00079 -0.00960
Al8 -0.00194 0.00162 -0.02010
Al9 0.01213 -0.02281 -0.00867
Al10 -0.00493 0.00741 0.01868
Al11 -0.01144 0.00544 -0.03064
Al12 -0.00430 0.00123 -0.00950
Al13 -0.08835 -0.08185 0.45213
Al14 -0.00680 -0.00286 -0.00294
Al15 0.00178 -0.00026 -0.01286
Al16 0.00114 -0.00142 -0.00700
Sc1 -0.00003 0.00139 -0.00892
Y1 0.03043 0.00259 -0.02023
Hg1 -0.01757 -0.02296 0.01285
Hg2 0.00204 0.00091 0.00742

Al14 moved by 0.01500 0.00000 0.00000; energy -58275.983940
O1 0.14834 -0.01316 -0.04785
O2 0.00394 -0.00468 -0.00478
O3 0.00616 0.00640 0.00102
O4 -0.00005 -0.00012 -0.00042
O5 0.00612 0.01278 0.00419
O6 -0.00798 0.00062 0.00414
O7 -0.00983 0.00071 -0.00049
O8 -0.01491 0.00316 0.00274
O9 -0.00422 -0.00961 0.00414
O10 0.00141 -0.01761 -0.02468
O11 0.00114 0.00124 0.00409
O12 -0.00294 -0.00118 -0.00193
O13 0.00841 0.00481 0.00480
O14 0.05424 -0.00587 -0.01968
O15 -0.00141 -0.00337 0.00118
O16 0.00081 0.00171 -0.00309
O17 -0.02152 0.00096 -0.01236
O18 -0.00177 0.00179 -0.00516
O19 -0.02267 0.00041 -0.00024
O20 0.00695 -0.00714 0.00333
O21 0.03337 0.00743 -0.01450
O22 0.03763 -0.01019 0.01036
O23 -0.00508 -0.00038 -0.00374
O24 -0.00275 -0.00607 0.00263
O25 -0.00337 -0.00027 -0.00045
O26 0.04615 0.01234 0.01747
O27 -0.00493 -0.00344 -0.00567
O28 0.00020 0.00253 -0.00257
Al1 -0.02081 0.01209 -0.00252
Al2 0.03858 -0.04621 0.01659
Al3 0.00842 -0.02198 -0.01249
Al4 0.01435 0.00103 0.00905
Al5 -0.01315 0.00735 -0.00591
Al6 0.00981 0.00301 0.00215
Al7 -0.03752 0.00444 0.00775
Al8 0.02334 0.01226 -0.01439
Al9 0.05525 0.02429 0.00392
Al10 0.00811 -0.01876 0.01310
Al11 0.00383 -0.00256 0.00230
Al12 -0.01156 -0.00410 0.00422
Al13 0.03768 0.00678 0.01123
Al14 -0.36218 0.03993 0.04573
Al15 0.00613 0.00230 -0.00083
Al16 -0.00814 0.00607 0.00828
Sc1 -0.00094 -0.00075 0.00067
Y1 -0.00399 -0.00193 0.00702
Hg1 0.00096 -0.00114 -0.00201
Hg2 0.00036 0.00404 -0.00632

Al14 moved by -0.01500 0.00000 0.00000; energy -58275.984007
O1 -0.13350 0.01162 0.04288
O2 -0.00435 0.00430 0.00475
O3 -0.00623 -0.00652 -0.00111
O4 0.00035 -0.00022 -0.00082
O5 -0.00654 -0.01197 -0.00394
O6 0.00852 -0.00068 -0.00456
O7 0.00943 -0.00107 0.00006
O8 0.01474 -0.00275 -0.00150
O9 0.00466 0.00959 -0.00172
O10 -0.00124 0.01752 0.02356
O11 -0.00260 -0.00025 -0.00498
O12 0.00382 0.00074 0.00097
O13 -0.00864 -0.00559 -0.00595
O14 -0.05701 0.00672 0.02437
O15 0.00108 0.00347 -0.00032
O16 -0.00056 -0.00171 0.00322
O17 0.02143 -0.00062 0.01251
O18 0.00148 -0.00133 0.00468
O19 0.02272 -0.00046 0.00130
O20 -0.00721 0.00765 -0.00388
O21 -0.03288 -0.00712 0.01483
O22 -0.03701 0.00965 -0.01036
O23 0.00712 0.00272 0.00427
O24 0.00244 0.00570 -0.00251
O25 0.00241 0.00022 0.00083
O26 -0.04793 -0.01361 -0.01916
O27 0.00506 0.00297 0.00416
O28 -0.00052 -0.00203 0.00133
Al1 0.02102 -0.01199 0.00139
Al2 -0.03770 0.04596 -0.01706
Al3 -0.00821 0.02201 0.01435
Al4 -0.01413 -0.00012 -0.00903
Al5 0.01339 -0.00953 0.00571
Al6 -0.00996 -0.00359 -0.00171
Al7 0.03657 -0.00518 -0.00780
Al8 -0.02248 -0.01171 0.01617
Al9 -0.05442 -0.02382 -0.00597
Al10 -0.00828 0.01885 -0.01460
Al11 -0.00298 0.00056 -0.00170
Al12 0.01130 0.00467 -0.00296
Al13 -0.03796 -0.00637 -0.01334
Al14 0.34900 -0.03653 -0.04197
Al15 -0.00633 -0.00207 0.00129
Al16 0.00800 -0.00569 -0.00504
Sc1 0.00093 0.00179 0.00072
Y1 0.00520 0.00159 -0.00657
Hg1 -0.00286 -0.00200 -0.00020
Hg2 0.00080 -0.00375 0.00543

Al14 moved by -0.00192 0.01488 0.00000; energy -58275.984285
O1 -0.02726 0.03944 0.00840
O2 0.00087 -0.00736 -0.00627
O3 0.00172 -0.01667 -0.00869
O4 0.00081 -0.00403 -0.00097
O5 0.00459 -0.02544 -0.00396
O6 0.00231 0.00038 -0.00217
O7 0.00025 -0.00345 -0.00224
O8 -0.00276 -0.00292 0.00051
O9 -0.00883 -0.00477 0.00322
O10 -0.01946 0.00355 -0.02132
O11 -0.00036 0.00230 -0.00076
O12 0.00193 -0.00944 0.00070
O13 0.00184 -0.00137 -0.00586
O14 -0.01515 0.03719 0.00858
O15 0.00482 -0.01498 0.00055
O16 0.00244 0.00226 0.01214
O17 0.00683 0.00745 0.00372
O18 0.00216 0.00740 0.00198
O19 0.00942 0.01075 0.00313
O20 -0.00780 0.00673 0.00329
O21 0.00345 0.01399 0.02187
O22 -0.01822 0.11856 -0.03965
O23 -0.00402 0.00068 -0.00427
O24 -0.00660 -0.00497 0.00373
O25 -0.00112 0.00000 0.00106
O26 0.00302 0.04621 0.01373
O27 -0.00184 -0.00516 -0.00496
O28 0.00092 -0.00600 0.00286
Al1 0.00338 0.04333 0.02331
Al2 -0.04823 0.01849 0.00071
Al3 -0.00976 0.00847 0.01623
Al4 0.00623 -0.00768 0.00499
Al5 0.02153 0.06004 0.00979
Al6 0.00086 0.01140 0.00352
Al7 0.00800 -0.03751 -0.00297
Al8 -0.00102 -0.01150 0.00080
Al9 0.00681 -0.01291 -0.00656
Al10 -0.03594 0.01128 -0.02893
Al11 0.00003 -0.00201 -0.00153
Al12 0.00886 0.02501 -0.01548
Al13 0.01691 -0.00827 0.00188
Al14 0.08474 -0.30749 -0.00193
Al15 0.00099 0.00672 -0.00199
Al16 -0.00057 0.01222 0.00846
Sc1 0.00019 0.00644 0.00167
Y1 -0.00035 -0.00533 0.00624
Hg1 -0.00111 0.00114 0.00039
Hg2 0.00447 -0.00217 -0.00691

Al14 moved by 0.00192 -0.01488 0.00000; energy -58275.984343
O1 0.02625 -0.03877 -0.00767
O2 -0.00127 0.00696 0.00629
O3 -0.00177 0.01650 0.00840
O4 -0.00047 0.00369 -0.00029
O5 -0.00528 0.02644 0.00427
O6 -0.00171 -0.00041 0.00177
O7 -0.00064 0.00319 0.00183
O8 0.00253 0.00324 0.00070
O9 0.00912 0.00491 -0.00081
O10 0.01914 -0.00310 0.02028
O11 -0.00109 -0.00130 -0.00018
O12 -0.00113 0.00899 -0.00169
O13 -0.00209 0.00066 0.00475
O14 0.01549 -0.03750 -0.00790
O15 -0.00509 0.01512 0.00035
O16 -0.00215 -0.00226 -0.01191
O17 -0.00685 -0.00716 -0.00336
O18 -0.00248 -0.00695 -0.00246
O19 -0.00946 -0.01064 -0.00223
O20 0.00757 -0.00624 -0.00385
O21 -0.00250 -0.01582 -0.01983
O22 0.01618 -0.10569 0.03350
O23 0.00607 0.00164 0.00478
O24 0.00638 0.00455 -0.00362
O25 0.00017 -0.00007 -0.00067
O26 -0.00482 -0.04683 -0.01499
O27 0.00200 0.00471 0.00347
O28 -0.00125 0.00647 -0.00412
Al1 -0.00344 -0.04377 -0.02522
Al2 0.04945 -0.01791 -0.00114
Al3 0.00983 -0.00859 -0.01430
Al4 -0.00599 0.00850 -0.00508
Al5 -0.02072 -0.06147 -0.00986
Al6 -0.00107 -0.01197 -0.00307
Al7 -0.00897 0.03688 0.00287
Al8 0.00188 0.01218 0.00067
Al9 -0.00663 0.01287 0.00448
Al10 0.03532 -0.01135 0.02731
Al11 0.00082 0.00001 0.00215
Al12 -0.00916 -0.02446 0.01699
Al13 -0.01699 0.00895 -0.00359
Al14 -0.08194 0.29650 0.00840
Al15 -0.00118 -0.00650 0.00246
Al16 0.00053 -0.01191 -0.00515
Sc1 -0.00018 -0.00541 -0.00033
Y1 0.00157 0.00499 -0.00579
Hg1 -0.00077 -0.00426 -0.00261
Hg2 -0.00328 0.00240 0.00604

Al14 moved by -0.00176 -0.00204 0.01476; energy -58275.984335
O1 -0.04942 -0.00140 0.05327
O2 0.00177 -0.00632 -0.01156
O3 -0.00047 0.00109 0.00743
O4 0.00056 0.00090 -0.00550
O5 0.00371 0.00059 0.01277
O6 0.00557 -0.00314 -0.01153
O7 0.00300 -0.00446 0.00724
O8 -0.00321 -0.00572 0.00835
O9 0.00501 0.00522 0.00888
O10 -0.01958 -0.01900 -0.00141
O11 0.00196 0.00071 -0.00887
O12 -0.00214 0.00042 0.00682
O13 0.00128 -0.00708 -0.01618
O14 -0.03946 0.00397 0.06278
O15 -0.00530 -0.00091 0.00317
O16 -0.00037 0.00548 -0.01373
O17 0.00748 0.00081 0.01399
O18 -0.00392 0.00155 -0.01197
O19 -0.00636 0.00292 0.00510
O20 0.00593 0.00810 -0.02009
O21 -0.01506 0.01079 0.01814
O22 0.00780 -0.04348 0.05079
O23 -0.00289 0.00079 -0.00870
O24 0.00723 0.00819 0.00267
O25 0.00074 0.00068 -0.00542
O26 0.00896 0.01052 0.04774
O27 -0.00189 -0.00388 -0.00698
O28 -0.00300 0.00240 -0.00990
Al1 -0.00585 0.02648 0.00305
Al2 0.01929 0.00435 -0.04247
Al3 -0.01103 0.02376 0.01220
Al4 0.00715 -0.00039 0.00646
Al5 -0.00997 -0.01060 -0.03378
Al6 0.00005 0.00033 -0.01933
Al7 0.01444 0.00675 0.08562
Al8 -0.02248 -0.01373 0.01843
Al9 -0.00809 -0.00959 -0.03197
Al10 0.02165 -0.01646 0.01270
Al11 0.00060 -0.00297 0.01469
Al12 -0.00867 -0.02039 0.01743
Al13 0.02056 0.00189 0.00354
Al14 0.08219 0.03619 -0.29903
Al15 -0.00085 0.00027 0.00382
Al16 -0.00078 0.00791 0.00874
Sc1 -0.00221 0.00168 0.02180
Y1 0.00052 -0.00133 0.02876
Hg1 -0.00084 -0.00068 0.00271
Hg2 -0.00370 -0.00319 0.00937

Al14 moved by 0.00176 0.00204 -0.01476; energy -58275.984371
O1 0.05097 0.00128 -0.05255
O2 -0.00218 0.00597 0.01152
O3 0.00038 -0.00122 -0.00753
O4 -0.00023 -0.00123 0.00428
O5 -0.00420 0.00013 -0.01249
O6 -0.00497 0.00309 0.01115
O7 -0.00338 0.00414 -0.00759
O8 0.00306 0.00606 -0.00716
O9 -0.00458 -0.00509 -0.00648
O10 0.01928 0.01893 0.00075
O11 -0.00349 0.00026 0.00799
O12 0.00298 -0.00087 -0.00772
O13 -0.00155 0.00626 0.01501
O14 0.03484 -0.00271 -0.05689
O15 0.00499 0.00106 -0.00233
O16 0.00069 -0.00554 0.01390
O17 -0.00747 -0.00051 -0.01363
O18 0.00358 -0.00113 0.01150
O19 0.00624 -0.00289 -0.00426
O20 -0.00615 -0.00754 0.01948
O21 0.01570 -0.01208 -0.01559
O22 -0.00823 0.04652 -0.05164
O23 0.00494 0.00154 0.00919
O24 -0.00748 -0.00853 -0.00247
O25 -0.00168 -0.00073 0.00583
O26 -0.01147 -0.01222 -0.04958
O27 0.00204 0.00343 0.00549
O28 0.00267 -0.00189 0.00868
Al1 0.00603 -0.02663 -0.00414
Al2 -0.01901 -0.00364 0.04156
Al3 0.01111 -0.02367 -0.01039
Al4 -0.00692 0.00127 -0.00655
Al5 0.01038 0.00835 0.03353
Al6 -0.00025 -0.00091 0.01970
Al7 -0.01495 -0.00729 -0.08335
Al8 0.02310 0.01427 -0.01679
Al9 0.00823 0.00968 0.02982
Al10 -0.02220 0.01644 -0.01387
Al11 0.00029 0.00095 -0.01408
Al12 0.00837 0.02078 -0.01604
Al13 -0.02074 -0.00123 -0.00520
Al14 -0.07682 -0.03667 0.29191
Al15 0.00066 -0.00006 -0.00340
Al16 0.00070 -0.00756 -0.00552
Sc1 0.00220 -0.00061 -0.02043
Y1 0.00062 0.00092 -0.02847
Hg1 -0.00106 -0.00245 -0.00488
Hg2 0.00494 0.00354 -0.01026

Al15 moved by 0.01500 0.00000 0.00000; energy -58275.983923
O1 -0.00032 -0.00021 -0.00042
O2 -0.00155 -0.00179 -0.01002
O3 -0.02445 -0.00036 0.00743
O4 0.09726 -0.01336 0.02776
O5 -0.00940 0.00166 -0.00821
O6 0.00987 0.00939 -0.00119
O7 0.02264 0.01600 0.01377
O8 0.00919 0.00390 -0.00242
O9 0.00691 -0.00790 -0.00486
O10 -0.00549 -0.00869 -0.00525
O11 -0.00355 0.00011 -0.00055
O12 0.02389 0.00112 -0.01064
O13 -0.01391 0.00237 0.00020
O14 -0.00410 -0.00278 0.00195
O15 -0.00056 0.00148 0.00356
O16 0.00191 0.00453 -0.00418
O17 0.00611 0.00603 -0.00066
O18 -0.00268 -0.00356 0.00068
O19 0.00152 0.00169 0.00204
O20 -0.00413 -0.00943 -0.00493
O21 -0.01005 0.00133 0.00094
O22 -0.00288 -0.00054 -0.00074
O23 0.00263 0.00223 0.00331
O24 0.04284 0.00912 -0.00963
O25 0.04286 -0.01719 -0.01489
O26 -0.00066 -0.00069 0.00081
O27 0.06598 0.04022 -0.03036
O28 -0.02419 0.00190 0.00187
Al1 0.00479 0.00036 0.00144
Al2 0.00713 -0.02178 0.01389
Al3 0.02404 -0.03480 -0.01576
Al4 -0.01555 0.01498 0.01019
Al5 0.01954 0.01200 0.01242
Al6 -0.04049 -0.00302 -0.00927
Al7 0.01107 0.00225 -0.00318
Al8 -0.01928 0.02034 0.00874
Al9 -0.00951 -0.00205 -0.00384
Al10 0.00036 -0.00117 0.00020
Al11 0.00743 -0.01225 -0.01177
Al12 0.06654 0.02253 -0.00723
Al13 -0.00303 -0.00089 -0.00334
Al14 0.00616 0.00180 0.00030
Al15 -0.36349 -0.06426 0.02426
Al16 0.07950 0.03893 -0.00490
Sc1 0.00211 -0.02232 0.02228
Y1 -0.00428 0.01296 0.01479
Hg1 0.00041 -0.00177 -0.00509
Hg2 0.00084 0.00152 0.00052

Al15 moved by -0.01500 0.00000 0.00000; energy -58275.983963
O1 -0.00006 0.00037 0.00097
O2 0.00112 0.00145 0.00998
O3 0.02431 0.00031 -0.00744
O4 -0.08688 0.00986 -0.02455
O5 0.00882 -0.00094 0.00840
O6 -0.00915 -0.00935 0.00074
O7 -0.02270 -0.01638 -0.01419
O8 -0.00939 -0.00354 0.00366
O9 -0.00652 0.00804 0.00729
O10 0.00533 0.00887 0.00434
O11 0.00210 0.00084 -0.00040
O12 -0.02622 -0.00136 0.00701
O13 0.01366 -0.00314 -0.00137
O14 0.00440 0.00260 -0.00121
O15 0.00031 -0.00134 -0.00274
O16 -0.00161 -0.00453 0.00437
O17 -0.00615 -0.00574 0.00092
O18 0.00229 0.00392 -0.00116
O19 -0.00167 -0.00171 -0.00116
O20 0.00394 0.00979 0.00439
O21 0.01019 -0.00099 -0.00063
O22 0.00309 0.00083 0.00045
O23 -0.00058 0.00005 -0.00270
O24 -0.04169 -0.00824 0.00813
O25 -0.04335 0.01683 0.01513
O26 -0.00004 0.00086 -0.00053
O27 -0.06679 -0.04341 0.03052
O28 0.02410 -0.00144 -0.00327
Al1 -0.00457 -0.00047 -0.00269
Al2 -0.00669 0.02234 -0.01464
Al3 -0.02373 0.03430 0.01734
Al4 0.01580 -0.01392 -0.01029
Al5 -0.01906 -0.01405 -0.01269
Al6 0.04031 0.00237 0.01022
Al7 -0.01185 -0.00284 0.00354
Al8 0.01979 -0.02014 -0.00715
Al9 0.00985 0.00227 0.00182
Al10 -0.00081 0.00098 -0.00153
Al11 -0.00639 0.01051 0.01257
Al12 -0.06599 -0.02151 0.00819
Al13 0.00285 0.00158 0.00158
Al14 -0.00630 -0.00200 -0.00017
Al15 0.35571 0.07048 -0.02557
Al16 -0.08108 -0.03984 0.00823
Sc1 -0.00212 0.02331 -0.02086
Y1 0.00528 -0.01325 -0.01435
Hg1 -0.00228 -0.00138 0.00290
Hg2 0.00036 -0.00123 -0.00140

Al15 moved by -0.00192 0.01488 0.00000; energy -58275.983852
O1 0.00031 -0.00310 0.00024
O2 -0.00046 0.00583 0.00485
O3 0.00663 0.00627 -0.00365
O4 -0.02943 0.04410 -0.01353
O5 0.00066 0.00154 0.00248
O6 0.00497 -0.02139 0.00185
O7 0.00795 -0.01717 -0.03531
O8 0.00261 -0.00017 0.00487
O9 -0.00661 0.00483 -0.00200
O10 -0.00773 -0.00745 -0.00814
O11 -0.00313 -0.00127 -0.00188
O12 0.00235 0.03577 -0.00161
O13 -0.00286 -0.00461 -0.00003
O14 0.00177 -0.00972 0.00053
O15 0.00078 0.00580 0.00030
O16 -0.00006 -0.00576 0.00075
O17 0.00296 -0.01909 0.00585
O18 0.00406 -0.01407 0.00243
O19 0.00043 -0.00550 -0.00503
O20 -0.01131 -0.00540 -0.00200
O21 -0.00300 -0.00392 0.00225
O22 -0.00023 -0.00035 -0.00154
O23 0.00388 0.00632 -0.01138
O24 -0.00196 0.04229 -0.00386
O25 -0.02361 0.10811 0.04364
O26 -0.00113 -0.00100 0.00062
O27 0.03606 0.09365 -0.04290
O28 0.00867 0.01218 -0.00048
Al1 0.00111 -0.00241 -0.00427
Al2 -0.00659 0.00413 -0.00953
Al3 -0.03683 0.01996 0.00228
Al4 0.01011 0.06071 -0.00082
Al5 -0.00118 -0.00930 -0.00160
Al6 0.00054 -0.03874 0.00195
Al7 0.00185 0.01238 -0.00323
Al8 0.02389 0.08434 -0.01649
Al9 0.00978 0.01844 0.01039
Al10 -0.00179 -0.00019 0.00307
Al11 -0.02897 0.00310 0.01724
Al12 0.01403 -0.01837 0.01113
Al13 0.00014 0.00473 0.00035
Al14 0.00131 0.00653 0.00141
Al15 -0.01906 -0.37855 0.03843
Al16 0.02801 -0.01639 0.01266
Sc1 -0.00968 0.01097 -0.01474
Y1 0.02098 -0.00476 0.01895
Hg1 -0.00082 -0.00627 -0.00588
Hg2 0.00057 0.00302 0.00139

Al15 moved by 0.00192 -0.01488 0.00000; energy -58275.983881
O1 -0.00065 0.00329 0.00033
O2 0.00001 -0.00619 -0.00481
O3 -0.00676 -0.00645 0.00349
O4 0.03081 -0.04450 0.01286
O5 -0.00124 -0.00081 -0.00230
O6 -0.00442 0.02134 -0.00243
O7 -0.00830 0.01624 0.03512
O8 -0.00278 0.00062 -0.00373
O9 0.00711 -0.00479 0.00443
O10 0.00771 0.00757 0.00726
O11 0.00166 0.00227 0.00097
O12 -0.00140 -0.03617 0.00073
O13 0.00257 0.00376 -0.00114
O14 -0.00156 0.00957 0.00021
O15 -0.00106 -0.00570 0.00057
O16 0.00034 0.00574 -0.00056
O17 -0.00291 0.01937 -0.00545
O18 -0.00436 0.01446 -0.00295
O19 -0.00058 0.00551 0.00597
O20 0.01095 0.00593 0.00147
O21 0.00312 0.00437 -0.00198
O22 0.00044 0.00061 0.00124
O23 -0.00178 -0.00400 0.01187
O24 0.00246 -0.04183 0.00312
O25 0.02034 -0.09853 -0.03680
O26 0.00042 0.00119 -0.00035
O27 -0.04009 -0.09885 0.04523
O28 -0.00895 -0.01157 -0.00075
Al1 -0.00085 0.00231 0.00301
Al2 0.00698 -0.00382 0.00881
Al3 0.03766 -0.02001 -0.00055
Al4 -0.01039 -0.06065 0.00092
Al5 0.00170 0.00738 0.00151
Al6 -0.00093 0.03840 -0.00100
Al7 -0.00266 -0.01300 0.00361
Al8 -0.02235 -0.08223 0.01766
Al9 -0.00960 -0.01831 -0.01263
Al10 0.00138 0.00001 -0.00445
Al11 0.02971 -0.00504 -0.01647
Al12 -0.01459 0.01870 -0.00982
Al13 -0.00033 -0.00408 -0.00212
Al14 -0.00143 -0.00676 -0.00128
Al15 0.02275 0.37267 -0.04838
Al16 -0.02780 0.01704 -0.00944
Sc1 0.00979 -0.00975 0.01619
Y1 -0.01975 0.00430 -0.01855
Hg1 -0.00107 0.00311 0.00366
Hg2 0.00063 -0.00272 -0.00227

Al15 moved by -0.00176 -0.00204 0.01476; energy -58275.984269
O1 -0.00165 0.00144 -0.00121
O2 -0.00284 0.00064 -0.01008
O3 -0.00553 -0.00475 0.01286
O4 0.01335 -0.01152 0.04788
O5 -0.00466 0.00131 -0.00894
O6 -0.00393 0.00230 0.01221
O7 0.00515 -0.03425 0.00118
O8 -0.00177 0.00560 -0.01422
O9 -0.00393 -0.00546 -0.01118
O10 0.00150 0.00040 0.01763
O11 -0.00135 -0.00081 -0.00248
O12 -0.00582 -0.01094 0.02891
O13 0.00042 0.00401 0.00499
O14 0.00350 0.00395 0.00688
O15 0.00406 -0.00164 -0.01025
O16 0.00126 0.00003 -0.00600
O17 -0.00281 0.00160 0.00888
O18 0.00579 0.00204 0.00404
O19 0.00161 -0.00251 -0.00692
O20 -0.00252 0.00088 0.01550
O21 0.00246 0.00605 0.00457
O22 0.00017 -0.00105 -0.00252
O23 0.00310 0.00111 -0.01095
O24 -0.01249 -0.01400 0.05662
O25 -0.01956 0.02911 0.06063
O26 0.00016 0.00103 -0.00659
O27 -0.04359 -0.06456 0.07450
O28 0.00674 -0.00241 0.00831
Al1 -0.00197 -0.00175 0.01241
Al2 0.00941 -0.01498 0.01180
Al3 -0.01175 0.00250 -0.03129
Al4 0.00732 -0.01499 -0.03451
Al5 0.01047 0.01101 0.01070
Al6 -0.00242 0.00807 0.09215
Al7 -0.00387 -0.00457 -0.01345
Al8 0.00887 -0.03096 -0.04112
Al9 0.00984 0.00944 0.00806
Al10 -0.00340 0.00203 0.00935
Al11 -0.01611 0.00827 0.01169
Al12 -0.02224 0.00800 -0.03669
Al13 -0.00067 -0.00129 0.01210
Al14 -0.00213 -0.00361 0.00304
Al15 0.07646 0.10657 -0.29671
Al16 -0.02082 0.00586 -0.03995
Sc1 0.01193 -0.01137 0.01225
Y1 0.01800 0.01591 0.02097
Hg1 -0.00480 -0.00198 0.00906
Hg2 0.00105 0.00026 0.00594

Al15 moved by 0.00176 0.00204 -0.01476; energy -58275.984233
O1 0.00130 -0.00128 0.00174
O2 0.00234 -0.00097 0.01009
O3 0.00545 0.00465 -0.01302
O4 -0.01274 0.01109 -0.04925
O5 0.00409 -0.00059 0.00911
O6 0.00458 -0.00236 -0.01271
O7 -0.00552 0.03406 -0.00213
O8 0.00161 -0.00522 0.01543
O9 0.00438 0.00559 0.01358
O10 -0.00157 -0.00023 -0.01853
O11 -0.00011 0.00180 0.00159
O12 0.00501 0.01081 -0.03180
O13 -0.00069 -0.00482 -0.00611
O14 -0.00325 -0.00411 -0.00619
O15 -0.00434 0.00179 0.01112
O16 -0.00098 -0.00003 0.00621
O17 0.00282 -0.00129 -0.00863
O18 -0.00614 -0.00165 -0.00451
O19 -0.00176 0.00249 0.00780
O20 0.00227 -0.00037 -0.01610
O21 -0.00233 -0.00566 -0.00434
O22 0.00003 0.00133 0.00220
O23 -0.00097 0.00116 0.01148
O24 0.01553 0.01681 -0.06059
O25 0.01825 -0.02740 -0.05965
O26 -0.00088 -0.00087 0.00684
O27 0.04045 0.05909 -0.07399
O28 -0.00701 0.00294 -0.00954
Al1 0.00223 0.00166 -0.01363
Al2 -0.00905 0.01547 -0.01244
Al3 0.01185 -0.00236 0.03329
Al4 -0.00716 0.01601 0.03448
Al5 -0.01000 -0.01305 -0.01084
Al6 0.00234 -0.00884 -0.09405
Al7 0.00306 0.00393 0.01387
Al8 -0.00809 0.03132 0.04297
Al9 -0.00959 -0.00926 -0.01014
Al10 0.00299 -0.00224 -0.01069
Al11 0.01692 -0.01008 -0.01120
Al12 0.02176 -0.00753 0.03821
Al13 0.00051 0.00199 -0.01383
Al14 0.00201 0.00340 -0.00286
Al15 -0.07534 -0.10697 0.30332
Al16 0.02109 -0.00545 0.04310
Sc1 -0.01179 0.01237 -0.01104
Y1 -0.01660 -0.01596 -0.02054
Hg1 0.00286 -0.00120 -0.01124
Hg2 0.00015 0.00001 -0.00682

Al16 moved by 0.01500 0.00000 0.00000; energy -58275.983305
O1 0.00116 0.00240 0.00308
O2 -0.00152 0.00224 0.00350
O3 0.04395 -0.00386 0.01033
O4 -0.02620 0.00178 0.00442
O5 0.00775 0.00392 -0.00075
O6 -0.01629 0.00087 -0.00098
O7 -0.01633 0.00028 0.00612
O8 -0.00385 -0.00293 0.00768
O9 -0.00043 0.00333 0.00900
O10 0.03467 0.00745 0.00761
O11 -0.00086 0.00332 0.00187
O12 0.01313 -0.01975 0.02811
O13 0.04924 0.02460 -0.01237
O14 -0.00139 -0.00729 -0.00503
O15 -0.00299 0.00000 0.00043
O16 -0.00161 -0.00243 0.00215
O17 -0.00206 -0.00130 0.00071
O18 0.00777 0.01125 -0.00320
O19 -0.00213 -0.00035 0.00198
O20 -0.00342 -0.00337 -0.00057
O21 0.00533 0.00806 -0.00290
O22 0.00349 -0.00440 -0.00397
O23 0.00224 0.00099 -0.00029
O24 -0.01210 -0.00052 -0.00120
O25 -0.00461 -0.00902 -0.00297
O26 -0.00120 -0.00039 0.00000
O27 0.14445 -0.01975 0.05841
O28 0.04812 -0.03627 -0.01197
Al1 0.00029 -0.00105 -0.00006
Al2 -0.01035 0.01039 -0.00757
Al3 0.06355 0.02658 0.01404
Al4 0.03020 -0.05155 -0.00993
Al5 -0.04061 -0.00178 0.00478
Al6 0.01531 0.00034 -0.00867
Al7 -0.02108 0.01178 0.01266
Al8 0.00991 0.00340 -0.00010
Al9 0.00413 -0.00356 -0.00754
Al10 0.00279 0.00053 -0.00012
Al11 -0.01030 -0.00403 0.00032
Al12 0.03436 -0.05053 0.00393
Al13 0.00236 0.00159 -0.00162
Al14 -0.00810 -0.00169 -0.00185
Al15 0.08092 0.03904 -0.00629
Al16 -0.44615 0.06018 -0.07100
Sc1 0.02660 0.00321 -0.01845
Y1 0.00666 0.00018 -0.00069
Hg1 -0.00510 -0.00076 0.00169
Hg2 0.00028 -0.00114 -0.00272

Al16 moved by -0.01500 0.00000 0.00000; energy -58275.983353
O1 -0.00152 -0.00226 -0.00257
O2 0.00108 -0.00257 -0.00351
O3 -0.04771 0.00451 -0.01384
O4 0.02672 -0.00216 -0.00572
O5 -0.00826 -0.00323 0.00103
O6 0.01693 -0.00094 0.00045
O7 0.01592 -0.00056 -0.00637
O8 0.00368 0.00335 -0.00651
O9 0.00088 -0.00321 -0.00659
O10 -0.03452 -0.00731 -0.00844
O11 -0.00063 -0.00232 -0.00276
O12 -0.01152 0.01941 -0.02917
O13 -0.05201 -0.02859 0.01309
O14 0.00162 0.00715 0.00576
O15 0.00273 0.00014 0.00041
O16 0.00190 0.00244 -0.00198
O17 0.00211 0.00159 -0.00040
O18 -0.00803 -0.01074 0.00276
O19 0.00200 0.00036 -0.00106
O20 0.00313 0.00384 0.00002
O21 -0.00525 -0.00770 0.00313
O22 -0.00330 0.00469 0.00367
O23 -0.00012 0.00135 0.00083
O24 0.01182 0.00008 0.00143
O25 0.00367 0.00884 0.00336
O26 0.00049 0.00056 0.00028
O27 -0.13121 0.01660 -0.05324
O28 -0.04780 0.03688 0.01068
Al1 -0.00005 0.00094 -0.00120
Al2 0.01082 -0.00985 0.00694
Al3 -0.06432 -0.02713 -0.01273
Al4 -0.02979 0.05166 0.00979
Al5 0.04119 -0.00039 -0.00445
Al6 -0.01554 -0.00086 0.00905
Al7 0.02042 -0.01222 -0.01229
Al8 -0.00908 -0.00286 0.00161
Al9 -0.00398 0.00370 0.00547
Al10 -0.00322 -0.00071 -0.00123
Al11 0.01103 0.00195 0.00026
Al12 -0.03497 0.05198 -0.00287
Al13 -0.00256 -0.00092 -0.00015
Al14 0.00805 0.00151 0.00202
Al15 -0.07966 -0.03792 0.00656
Al16 0.43681 -0.05530 0.06951
Sc1 -0.02669 -0.00237 0.02000
Y1 -0.00539 -0.00045 0.00113
Hg1 0.00318 -0.00239 -0.00398
Hg2 0.00091 0.00144 0.00182

Al16 moved by -0.00192 0.01488 0.00000; energy -58275.983767
O1 0.00061 -0.00775 -0.00614
O2 0.00108 0.00579 0.00259
O3 -0.00753 0.03857 -0.00185
O4 0.01001 0.01242 -0.00377
O5 0.00237 -0.00132 0.00604
O6 -0.00453 -0.00365 -0.00087
O7 0.00593 0.00880 -0.00338
O8 -0.00161 -0.00422 0.00580
O9 0.00226 0.01042 -0.00056
O10 0.00319 0.01210 -0.01793
O11 0.00130 -0.00725 -0.00610
O12 -0.02147 0.01015 0.02154
O13 0.01245 0.06156 -0.01168
O14 -0.00593 -0.00658 -0.00441
O15 0.00008 0.00170 0.00146
O16 0.00041 -0.00371 0.00236
O17 0.00507 -0.01143 -0.00096
O18 0.00342 -0.02196 0.00930
O19 -0.00008 -0.00072 -0.00093
O20 0.00310 -0.01216 0.00031
O21 0.00205 -0.01824 0.00624
O22 -0.00401 0.00471 -0.00301
O23 -0.00163 0.00091 -0.00428
O24 -0.00431 -0.00283 -0.00002
O25 -0.00949 -0.00578 -0.00203
O26 -0.00114 -0.00145 -0.00060
O27 -0.03914 0.04645 -0.01784
O28 -0.04853 0.14980 0.06440
Al1 -0.00102 0.00068 -0.00335
Al2 -0.00079 0.02016 -0.01070
Al3 0.01469 -0.01804 0.01664
Al4 -0.04891 0.03049 -0.00662
Al5 0.00572 -0.03575 -0.00282
Al6 0.00989 -0.00745 -0.00843
Al7 0.01395 0.06345 -0.00142
Al8 0.00121 0.01246 -0.00296
Al9 -0.01567 0.00138 0.01480
Al10 0.00104 -0.00165 -0.00160
Al11 0.01068 0.03454 0.02027
Al12 -0.05669 0.03185 -0.01843
Al13 0.00036 0.00277 0.00126
Al14 0.00680 0.01292 0.01053
Al15 0.02865 -0.01668 0.00977
Al16 0.11711 -0.37257 -0.03977
Sc1 0.00832 -0.01068 -0.01552
Y1 -0.00173 0.00260 0.00451
Hg1 0.00159 -0.00668 0.00260
Hg2 0.00082 0.00189 -0.00243

Al16 moved by 0.00192 -0.01488 0.00000; energy -58275.983802
O1 -0.00099 0.00789 0.00669
O2 -0.00153 -0.00609 -0.00255
O3 0.00755 -0.03866 0.00184
O4 -0.00961 -0.01269 0.00257
O5 -0.00289 0.00206 -0.00580
O6 0.00514 0.00351 0.00035
O7 -0.00636 -0.00917 0.00297
O8 0.00145 0.00465 -0.00466
O9 -0.00187 -0.01034 0.00303
O10 -0.00238 -0.01498 0.01518
O11 -0.00274 0.00824 0.00518
O12 0.02236 -0.00986 -0.02272
O13 -0.01558 -0.06504 0.01233
O14 0.00626 0.00638 0.00512
O15 -0.00035 -0.00157 -0.00063
O16 -0.00013 0.00368 -0.00216
O17 -0.00509 0.01173 0.00129
O18 -0.00378 0.02252 -0.00989
O19 -0.00007 0.00071 0.00184
O20 -0.00333 0.01266 -0.00089
O21 -0.00189 0.01857 -0.00588
O22 0.00424 -0.00447 0.00272
O23 0.00373 0.00145 0.00479
O24 0.00402 0.00247 0.00022
O25 0.00840 0.00572 0.00243
O26 0.00045 0.00163 0.00090
O27 0.03922 -0.04643 0.01637
O28 0.04352 -0.13691 -0.05805
Al1 0.00126 -0.00081 0.00208
Al2 0.00136 -0.01968 0.00992
Al3 -0.01434 0.01835 -0.01481
Al4 0.05014 -0.02993 0.00648
Al5 -0.00529 0.03376 0.00314
Al6 -0.01007 0.00688 0.00888
Al7 -0.01525 -0.06512 0.00176
Al8 -0.00037 -0.01192 0.00448
Al9 0.01601 -0.00119 -0.01694
Al10 -0.00147 0.00148 0.00025
Al11 -0.00987 -0.03637 -0.01930
Al12 0.05528 -0.03105 0.01952
Al13 -0.00057 -0.00211 -0.00302
Al14 -0.00692 -0.01312 -0.01048
Al15 -0.02895 0.01652 -0.00937
Al16 -0.11031 0.36591 0.03545
Sc1 -0.00826 0.01174 0.01681
Y1 0.00298 -0.00295 -0.00409
Hg1 -0.00351 0.00351 -0.00489
Hg2 0.00036 -0.00157 0.00157

Al16 moved by -0.00176 -0.00204 0.01476; energy -58275.984843
O1 0.00064 -0.00132 -0.00486
O2 0.00077 -0.00305 -0.00750
O3 0.00705 -0.00746 0.05407
O4 0.00001 -0.00497 0.01385
O5 -0.00433 0.00428 -0.01343
O6 0.00595 0.00584 0.00813
O7 0.00110 -0.00428 0.00724
O8 0.00414 0.00413 -0.01420
O9 0.00425 -0.00387 -0.01539
O10 0.00021 -0.01293 0.03165
O11 0.00061 0.00004 -0.00340
O12 0.02592 0.02170 -0.00972
O13 -0.02529 -0.03333 0.04930
O14 -0.00375 -0.00096 0.01161
O15 -0.00051 0.00005 -0.00552
O16 0.00164 0.00251 -0.00652
O17 0.00596 0.00093 0.00427
O18 -0.00202 -0.00094 0.00888
O19 0.00105 -0.00059 -0.00393
O20 0.00320 0.00265 0.00734
O21 -0.00369 0.00120 0.00700
O22 -0.00353 -0.00382 -0.00973
O23 -0.00087 -0.00012 -0.00452
O24 0.00599 0.00564 0.00772
O25 -0.00305 -0.00076 0.00946
O26 -0.00163 -0.00020 -0.00429
O27 0.03952 -0.01260 0.05406
O28 -0.01373 0.04689 0.05664
Al1 0.00271 -0.00162 0.01047
Al2 0.00440 -0.01875 0.01382
Al3 0.00649 0.01767 -0.03642
Al4 -0.00704 -0.00541 -0.03578
Al5 0.00582 0.00415 0.08833
Al6 -0.01502 0.00195 0.01733
Al7 0.01265 -0.00776 -0.03503
Al8 -0.00311 -0.00549 -0.01389
Al9 -0.00870 0.00367 0.01033
Al10 0.00178 0.00091 0.00941
Al11 0.00822 0.01285 0.00829
Al12 0.00556 -0.01590 -0.04015
Al13 -0.00016 0.00022 0.00762
Al14 0.00666 0.00594 0.00790
Al15 -0.02144 0.00722 -0.04093
Al16 -0.02320 -0.00270 -0.24727
Sc1 -0.01836 -0.00101 0.01873
Y1 -0.00261 0.00041 0.00332
Hg1 -0.00084 0.00193 0.01718
Hg2 0.00056 -0.00296 0.00853

Al16 moved by 0.00176 0.00204 -0.01476; energy -58275.984766
O1 -0.00099 0.00144 0.00533
O2 -0.00118 0.00273 0.00758
O3 -0.00967 0.00782 -0.05667
O4 0.00037 0.00464 -0.01511
O5 0.00387 -0.00361 0.01371
O6 -0.00531 -0.00597 -0.00864
O7 -0.00154 0.00399 -0.00772
O8 -0.00433 -0.00376 0.01529
O9 -0.00388 0.00405 0.01776
O10 0.00004 0.01202 -0.03388
O11 -0.00208 0.00102 0.00256
O12 -0.02466 -0.02157 0.00733
O13 0.02256 0.02991 -0.04936
O14 0.00401 0.00078 -0.01093
O15 0.00023 0.00009 0.00634
O16 -0.00134 -0.00253 0.00675
O17 -0.00596 -0.00068 -0.00402
O18 0.00171 0.00140 -0.00931
O19 -0.00120 0.00059 0.00482
O20 -0.00348 -0.00215 -0.00789
O21 0.00383 -0.00086 -0.00680
O22 0.00377 0.00412 0.00939
O23 0.00296 0.00243 0.00512
O24 -0.00638 -0.00606 -0.00760
O25 0.00213 0.00075 -0.00907
O26 0.00092 0.00036 0.00457
O27 -0.03840 0.01208 -0.05604
O28 0.01309 -0.04480 -0.05811
Al1 -0.00251 0.00153 -0.01176
Al2 -0.00394 0.01944 -0.01451
Al3 -0.00602 -0.01752 0.03835
Al4 0.00697 0.00663 0.03576
Al5 -0.00567 -0.00635 -0.09063
Al6 0.01497 -0.00251 -0.01689
Al7 -0.01347 0.00736 0.03542
Al8 0.00395 0.00605 0.01551
Al9 0.00895 -0.00356 -0.01229
Al10 -0.00221 -0.00110 -0.01076
Al11 -0.00738 -0.01485 -0.00788
Al12 -0.00565 0.01613 0.04172
Al13 -0.00001 0.00049 -0.00939
Al14 -0.00673 -0.00612 -0.00766
Al15 0.02099 -0.00721 0.04175
Al16 0.02700 0.00399 0.25713
Sc1 0.01822 0.00194 -0.01756
Y1 0.00382 -0.00075 -0.00305
Hg1 -0.00105 -0.00498 -0.01928
Hg2 0.00064 0.00313 -0.00938

Sc1 moved by 0.01500 0.00000 0.00000; energy -58275.985533
O1 -0.00018 0.00088 -0.00059
O2 0.01762 -0.01027 -0.01016
O3 0.00324 -0.00549 0.00593
O4 0.02242 -0.00882 0.00406
O5 0.00190 -0.00036 0.00234
O6 0.03559 0.01737 0.01831
O7 -0.00197 0.00193 -0.00625
O8 -0.00106 -0.00136 -0.00314
O9 -0.00109 -0.00025 -0.00459
O10 -0.00674 -0.00090 0.00182
O11 0.00406 0.00401 -0.00003
O12 -0.00179 0.00047 -0.00325
O13 0.06464 -0.00759 -0.04195
O14 0.00813 0.00333 0.00313
O15 -0.00336 0.00127 0.00466
O16 0.02159 0.00988 -0.01206
O17 -0.00277 -0.00158 -0.00380
O18 -0.01065 0.00037 -0.00063
O19 -0.00294 -0.00116 0.00074
O20 0.00569 0.00548 0.00009
O21 0.00011 -0.00024 0.00122
O22 0.00270 0.00039 0.00382
O23 -0.00468 -0.00500 0.00189
O24 0.00039 0.00093 -0.00036
O25 -0.00286 -0.00161 -0.00035
O26 -0.00135 0.00077 0.00209
O27 -0.02086 0.00371 -0.00899
O28 -0.00383 -0.00633 0.00248
Al1 -0.00231 -0.00291 -0.00992
Al2 0.00067 0.00049 0.00086
Al3 -0.03506 -0.00154 -0.00499
Al4 0.02198 0.00885 0.01757
Al5 -0.00081 -0.00051 -0.00104
Al6 0.00456 -0.00162 0.00219
Al7 0.00873 -0.01848 -0.01422
Al8 -0.00546 0.00917 0.00863
Al9 0.00402 -0.00103 0.00171
Al10 0.00136 0.00504 -0.01624
Al11 0.00791 0.00261 -0.00071
Al12 -0.00701 -0.00013 -0.00003
Al13 0.00357 0.00272 -0.00006
Al14 -0.00102 -0.00004 -0.00232
Al15 0.00216 -0.00934 0.01115
Al16 0.02662 0.01204 -0.01237
Sc1 -0.14848 0.00195 0.05361
Y1 -0.00864 -0.00622 0.00263
Hg1 0.00393 0.00723 0.00108
Hg2 0.00127 -0.00812 0.00608

Sc1 moved by -0.01500 0.00000 0.00000; energy -58275.985562
O1 -0.00017 -0.00069 0.00114
O2 -0.01753 0.00997 0.01003
O3 -0.00322 0.00530 -0.00601
O4 -0.02160 0.00850 -0.00541
O5 -0.00233 0.00105 -0.00200
O6 -0.03491 -0.01837 -0.02000
O7 0.00150 -0.00226 0.00584
O8 0.00085 0.00173 0.00427
O9 0.00148 0.00035 0.00692
O10 0.00665 0.00108 -0.00259
O11 -0.00540 -0.00291 -0.00088
O12 0.00262 -0.00097 0.00239
O13 -0.06142 0.00606 0.03716
O14 -0.00779 -0.00345 -0.00236
O15 0.00299 -0.00116 -0.00374
O16 -0.02076 -0.00994 0.01212
O17 0.00269 0.00185 0.00403
O18 0.01032 0.00014 0.00018
O19 0.00273 0.00114 0.00018
O20 -0.00583 -0.00487 -0.00068
O21 0.00003 0.00062 -0.00093
O22 -0.00243 -0.00010 -0.00403
O23 0.00667 0.00726 -0.00136
O24 -0.00074 -0.00131 0.00048
O25 0.00179 0.00150 0.00075
O26 0.00057 -0.00055 -0.00167
O27 0.02122 -0.00433 0.00781
O28 0.00355 0.00671 -0.00368
Al1 0.00261 0.00281 0.00827
Al2 -0.00023 0.00003 -0.00153
Al3 0.03491 0.00168 0.00717
Al4 -0.02170 -0.00820 -0.01800
Al5 0.00123 -0.00154 0.00083
Al6 -0.00467 0.00104 -0.00173
Al7 -0.00955 0.01757 0.01438
Al8 0.00626 -0.00857 -0.00704
Al9 -0.00370 0.00120 -0.00378
Al10 -0.00158 -0.00520 0.01471
Al11 -0.00697 -0.00459 0.00136
Al12 0.00643 0.00057 0.00139
Al13 -0.00363 -0.00200 -0.00167
Al14 0.00085 -0.00018 0.00237
Al15 -0.00208 0.00974 -0.01083
Al16 -0.02666 -0.01154 0.01521
Sc1 0.14264 0.00107 -0.04700
Y1 0.00987 0.00578 -0.00211
Hg1 -0.00566 -0.01022 -0.00315
Hg2 0.00006 0.00818 -0.00680

Sc1 moved by -0.00192 0.01488 0.00000; energy -58275.984648
O1 -0.00170 -0.00209 -0.00061
O2 -0.01508 0.08540 0.06082
O3 -0.00845 0.00721 0.00495
O4 -0.00417 0.02616 0.00160
O5 -0.00444 0.00157 -0.00740
O6 0.00347 0.02881 0.00523
O7 0.00224 0.01241 0.00160
O8 0.00085 -0.00171 0.00100
O9 0.00038 0.00268 0.00138
O10 0.00266 0.00293 -0.00184
O11 -0.00134 -0.00691 -0.00180
O12 -0.00057 -0.00041 0.00058
O13 -0.00964 0.02809 0.00787
O14 0.00503 -0.00333 -0.00692
O15 0.00308 0.01049 -0.00349
O16 0.01315 0.05591 -0.02833
O17 -0.00364 -0.00496 -0.00631
O18 -0.00367 -0.00324 -0.00060
O19 -0.00391 -0.00277 0.00658
O20 0.00236 -0.01800 -0.00326
O21 0.00064 -0.00388 -0.00105
O22 0.00375 0.00214 0.00868
O23 0.00490 -0.00436 0.00001
O24 0.00241 -0.00879 0.00616
O25 0.00197 -0.01330 -0.00047
O26 0.00320 -0.01038 -0.00581
O27 0.00914 0.00927 0.00288
O28 -0.00867 -0.00423 0.00059
Al1 -0.00427 0.00208 0.03335
Al2 0.00256 0.00639 0.00208
Al3 0.00324 -0.04397 0.00075
Al4 0.01738 -0.01002 0.00783
Al5 0.00054 -0.00859 -0.00186
Al6 -0.00217 -0.00193 -0.00125
Al7 -0.00937 0.00699 0.00994
Al8 -0.00083 0.02383 0.01360
Al9 0.00171 -0.00351 -0.00167
Al10 0.00852 -0.01143 -0.02836
Al11 0.00344 0.00934 0.00339
Al12 0.01052 0.02291 -0.01303
Al13 -0.00258 0.00933 -0.00076
Al14 -0.00119 0.00569 0.00224
Al15 -0.02310 0.00877 -0.01493
Al16 -0.00080 -0.01246 0.00079
Sc1 0.02049 -0.26614 -0.04890
Y1 -0.01238 0.08066 -0.00211
Hg1 0.00278 -0.00274 0.00033
Hg2 -0.00843 0.00008 -0.00343

Sc1 moved by 0.00192 -0.01488 0.00000; energy -58275.984648
O1 0.00131 0.00223 0.00110
O2 0.01377 -0.08070 -0.05558
O3 0.00830 -0.00717 -0.00515
O4 0.00403 -0.02435 -0.00450
O5 0.00386 -0.00085 0.00754
O6 -0.00365 -0.02972 -0.00704
O7 -0.00258 -0.01261 -0.00199
O8 -0.00100 0.00211 0.00016
O9 0.00006 -0.00256 0.00099
O10 -0.00260 -0.00280 0.00075
O11 -0.00025 0.00778 0.00088
O12 0.00141 0.00001 -0.00154
O13 0.01010 -0.02890 -0.00972
O14 -0.00476 0.00301 0.00747
O15 -0.00325 -0.01030 0.00421
O16 -0.01406 -0.05998 0.03214
O17 0.00358 0.00517 0.00648
O18 0.00341 0.00350 0.00021
O19 0.00376 0.00277 -0.00571
O20 -0.00270 0.01853 0.00297
O21 -0.00056 0.00420 0.00132
O22 -0.00357 -0.00183 -0.00906
O23 -0.00272 0.00672 0.00051
O24 -0.00270 0.00840 -0.00598
O25 -0.00285 0.01319 0.00095
O26 -0.00390 0.01049 0.00603
O27 -0.00887 -0.00955 -0.00435
O28 0.00821 0.00482 -0.00177
Al1 0.00450 -0.00213 -0.03407
Al2 -0.00204 -0.00583 -0.00267
Al3 -0.00278 0.04362 0.00185
Al4 -0.01708 0.01089 -0.00784
Al5 -0.00002 0.00644 0.00181
Al6 0.00192 0.00133 0.00176
Al7 0.00855 -0.00709 -0.00951
Al8 0.00151 -0.02306 -0.01218
Al9 -0.00149 0.00369 -0.00027
Al10 -0.00898 0.01121 0.02714
Al11 -0.00256 -0.01124 -0.00285
Al12 -0.01076 -0.02235 0.01408
Al13 0.00235 -0.00864 -0.00094
Al14 0.00108 -0.00582 -0.00196
Al15 0.02269 -0.00856 0.01516
Al16 0.00048 0.01227 0.00258
Sc1 -0.01757 0.26456 0.04396
Y1 0.01346 -0.08071 0.00262
Hg1 -0.00470 -0.00050 -0.00255
Hg2 0.00965 0.00030 0.00256

Sc1 moved by -0.00176 -0.00204 0.01476; energy -58275.984044
O1 -0.00161 -0.00040 -0.00770
O2 -0.01076 0.03277 0.05506
O3 0.00849 0.00546 -0.01905
O4 -0.00472 0.00267 0.02262
O5 -0.00616 0.00040 -0.01412
O6 0.00339 0.00696 0.03329
O7 -0.00647 0.00184 -0.02074
O8 0.00202 0.00025 -0.00808
O9 -0.00036 0.00080 -0.00895
O10 0.00532 -0.00112 -0.01381
O11 -0.00625 0.00074 0.00707
O12 -0.00046 0.00221 -0.00895
O13 -0.02617 0.00148 0.03920
O14 0.00500 -0.00738 -0.01895
O15 0.00802 -0.00176 -0.01866
O16 -0.02096 -0.03463 0.05452
O17 -0.00529 -0.00530 -0.01291
O18 0.00101 -0.00752 0.00934
O19 0.00678 0.00334 -0.01257
O20 0.00067 -0.00414 0.00880
O21 0.00256 -0.00070 -0.00682
O22 -0.00582 0.00230 -0.01826
O23 0.00573 0.00028 0.00580
O24 -0.00361 0.00443 -0.01278
O25 -0.00398 0.00098 0.01037
O26 0.00026 -0.00346 -0.01199
O27 -0.00707 0.00340 0.00332
O28 0.00876 0.01096 0.00784
Al1 0.00007 0.01256 0.03765
Al2 0.00235 0.00369 0.01420
Al3 -0.00116 0.00094 0.10268
Al4 0.02197 0.00461 0.00945
Al5 0.00047 -0.00193 0.02100
Al6 -0.00321 -0.00203 0.02216
Al7 -0.01558 0.02388 0.01474
Al8 0.00023 0.01944 0.01308
Al9 -0.00061 0.00165 0.01868
Al10 -0.01164 -0.01218 0.04843
Al11 0.00032 -0.00206 -0.02418
Al12 -0.01309 -0.01943 0.01650
Al13 -0.00592 -0.00269 0.00770
Al14 0.00021 0.00007 0.02131
Al15 0.02385 -0.01233 0.01320
Al16 -0.02230 -0.01816 0.01690
Sc1 0.06631 -0.00191 -0.34409
Y1 0.00453 -0.00686 -0.04432
Hg1 -0.00129 0.00224 -0.00601
Hg2 0.00614 -0.00436 -0.00196

Sc1 moved by 0.00176 0.00204 -0.01476; energy -58275.984008
O1 0.00124 0.00057 0.00827
O2 0.00994 -0.03023 -0.05331
O3 -0.00865 -0.00562 0.01901
O4 0.00474 -0.00107 -0.02598
O5 0.00562 0.00025 0.01443
O6 -0.00361 -0.00854 -0.03552
O7 0.00618 -0.00215 0.02048
O8 -0.00220 0.00014 0.00930
O9 0.00081 -0.00069 0.01142
O10 -0.00543 0.00127 0.01288
O11 0.00483 0.00025 -0.00801
O12 0.00129 -0.00265 0.00802
O13 0.02915 -0.00302 -0.04301
O14 -0.00476 0.00728 0.01973
O15 -0.00824 0.00182 0.01946
O16 0.02004 0.03024 -0.05114
O17 0.00528 0.00561 0.01317
O18 -0.00132 0.00797 -0.00984
O19 -0.00693 -0.00331 0.01352
O20 -0.00090 0.00465 -0.00942
O21 -0.00246 0.00108 0.00708
O22 0.00601 -0.00197 0.01797
O23 -0.00367 0.00206 -0.00527
O24 0.00331 -0.00485 0.01290
O25 0.00305 -0.00105 -0.01001
O26 -0.00099 0.00366 0.01239
O27 0.00722 -0.00383 -0.00491
O28 -0.00917 -0.01051 -0.00920
Al1 0.00018 -0.01234 -0.03892
Al2 -0.00187 -0.00317 -0.01488
Al3 0.00138 -0.00104 -0.10346
Al4 -0.02193 -0.00376 -0.00950
Al5 0.00010 -0.00014 -0.02118
Al6 0.00292 0.00149 -0.02174
Al7 0.01490 -0.02469 -0.01443
Al8 0.00055 -0.01901 -0.01157
Al9 0.00083 -0.00148 -0.02080
Al10 0.01102 0.01160 -0.04933
Al11 0.00054 0.00008 0.02491
Al12 0.01280 0.02018 -0.01529
Al13 0.00576 0.00335 -0.00954
Al14 -0.00030 -0.00032 -0.02124
Al15 -0.02428 0.01267 -0.01283
Al16 0.02252 0.01857 -0.01375
Sc1 -0.06663 0.00497 0.34957
Y1 -0.00327 0.00642 0.04481
Hg1 -0.00067 -0.00541 0.00375
Hg2 -0.00496 0.00465 0.00099

Y1 moved by 0.01500 0.00000 0.00000; energy -58275.985597
O1 -0.00177 0.00044 -0.00470
O2 0.01703 -0.00976 0.00549
O3 0.00065 0.00038 0.00112
O4 0.01078 0.00235 0.00100
O5 -0.00012 0.00114 -0.00206
O6 0.00381 0.00539 -0.00326
O7 0.00006 0.00095 -0.00067
O8 -0.00268 -0.00246 0.00349
O9 -0.00059 -0.00161 -0.00139
O10 -0.00144 -0.00129 -0.00109
O11 0.03122 -0.00277 0.00010
O12 -0.00374 -0.00310 -0.00402
O13 0.00108 -0.00239 0.00061
O14 0.00195 -0.00215 0.00393
O15 0.00035 0.00045 -0.00050
O16 0.01459 0.00726 -0.00215
O17 -0.00305 0.00359 -0.00418
O18 -0.01241 -0.00190 0.00607
O19 -0.00387 0.00309 0.00404
O20 0.02945 0.01054 -0.02364
O21 -0.00064 0.00014 0.00275
O22 0.00277 0.00001 0.00171
O23 -0.02405 -0.01261 0.00633
O24 0.00712 0.00028 -0.00160
O25 0.00858 -0.00072 -0.01031
O26 0.01144 -0.00149 0.00824
O27 -0.00368 -0.00550 -0.00180
O28 -0.01398 0.00474 0.00577
Al1 -0.01013 -0.00144 0.00584
Al2 0.00513 -0.00136 0.00263
Al3 -0.00329 -0.00093 0.00132
Al4 0.00482 -0.00020 0.00117
Al5 0.00083 -0.00065 0.00145
Al6 0.00091 0.00213 0.00178
Al7 0.00567 0.00752 -0.00999
Al8 -0.02045 -0.01002 0.01556
Al9 0.00475 -0.00042 0.00120
Al10 0.00019 -0.00580 -0.00846
Al11 0.06426 -0.00771 -0.00380
Al12 -0.00117 -0.00772 -0.01811
Al13 0.01334 0.00138 -0.02886
Al14 -0.00471 -0.00167 -0.00075
Al15 -0.00475 0.02002 0.01995
Al16 0.00597 -0.00151 -0.00121
Sc1 -0.00933 -0.01364 0.00167
Y1 -0.13988 -0.00666 0.02103
Hg1 0.01506 0.00659 -0.00155
Hg2 0.00388 0.02910 0.00983

Y1 moved by -0.01500 0.00000 0.00000; energy -58275.985586
O1 0.00144 -0.00026 0.00514
O2 -0.01750 0.00913 -0.00548
O3 -0.00066 -0.00047 -0.00124
O4 -0.01040 -0.00286 -0.00243
O5 -0.00034 -0.00043 0.00233
O6 -0.00328 -0.00551 0.00274
O7 -0.00050 -0.00130 0.00023
O8 0.00248 0.00290 -0.00242
O9 0.00100 0.00170 0.00373
O10 0.00137 0.00141 0.00023
O11 -0.02753 0.00454 -0.00026
O12 0.00455 0.00266 0.00308
O13 -0.00122 0.00166 -0.00174
O14 -0.00169 0.00204 -0.00329
O15 -0.00069 -0.00033 0.00141
O16 -0.01438 -0.00710 0.00240
O17 0.00300 -0.00329 0.00445
O18 0.01210 0.00221 -0.00635
O19 0.00366 -0.00316 -0.00322
O20 -0.02965 -0.00976 0.02225
O21 0.00086 0.00023 -0.00255
O22 -0.00251 0.00028 -0.00200
O23 0.02446 0.01468 -0.00559
O24 -0.00751 -0.00070 0.00173
O25 -0.01110 0.00055 0.00971
O26 -0.01235 0.00166 -0.00784
O27 0.00376 0.00508 0.00037
O28 0.01360 -0.00406 -0.00675
Al1 0.01029 0.00144 -0.00741
Al2 -0.00469 0.00183 -0.00323
Al3 0.00344 0.00101 0.00053
Al4 -0.00454 0.00112 -0.00133
Al5 -0.00040 -0.00142 -0.00159
Al6 -0.00101 -0.00273 -0.00128
Al7 -0.00676 -0.00823 0.01029
Al8 0.02155 0.01055 -0.01390
Al9 -0.00446 0.00065 -0.00318
Al10 -0.00048 0.00569 0.00702
Al11 -0.06342 0.00575 0.00389
Al12 0.00050 0.00832 0.01940
Al13 -0.01344 -0.00073 0.02776
Al14 0.00448 0.00145 0.00088
Al15 0.00481 -0.01981 -0.01957
Al16 -0.00608 0.00169 0.00433
Sc1 0.00918 0.01478 -0.00014
Y1 0.13964 0.00539 -0.02004
Hg1 -0.01702 -0.00983 -0.00058
Hg2 -0.00256 -0.02841 -0.01047

Y1 moved by -0.00192 0.01488 0.00000; energy -58275.985442
O1 0.00057 0.00178 0.00070
O2 -0.00664 0.03804 -0.02345
O3 0.00390 -0.00217 -0.00353
O4 0.00357 -0.01568 -0.02321
O5 0.00331 -0.00100 0.00679
O6 0.00147 -0.01296 0.00547
O7 -0.00200 -0.00481 -0.00284
O8 -0.00087 0.00084 0.00081
O9 -0.00014 -0.00166 0.00076
O10 -0.00093 -0.00203 -0.00107
O11 -0.00541 0.01169 -0.00241
O12 0.00200 0.00056 -0.00011
O13 0.00149 -0.00774 -0.00018
O14 -0.00050 -0.00154 0.00375
O15 -0.00272 -0.00833 0.00374
O16 -0.00558 -0.00745 0.00425
O17 0.00071 0.00064 0.00136
O18 -0.00043 -0.00053 0.00089
O19 0.00310 0.00271 -0.00467
O20 0.00317 0.01926 -0.01040
O21 -0.00273 0.00202 0.00509
O22 -0.00237 -0.00107 -0.00711
O23 -0.00443 0.01328 -0.00186
O24 0.00039 0.00618 0.00172
O25 0.00075 0.01756 0.00105
O26 -0.00447 0.01310 0.01040
O27 -0.00339 -0.00385 -0.00271
O28 0.00483 0.00409 -0.00233
Al1 0.00127 0.01153 -0.03736
Al2 -0.00040 -0.00331 -0.00291
Al3 -0.00179 0.01465 0.00487
Al4 -0.00295 0.00610 -0.00301
Al5 0.00013 0.00430 0.00110
Al6 0.00097 -0.00032 -0.00042
Al7 0.00720 0.00800 -0.00866
Al8 -0.00773 -0.00188 -0.01812
Al9 -0.00099 0.00202 0.00090
Al10 -0.00757 0.01291 0.02140
Al11 -0.00388 -0.01059 -0.00081
Al12 -0.00366 -0.01854 0.00966
Al13 0.00419 -0.01067 -0.00093
Al14 -0.00120 -0.00533 -0.00189
Al15 0.01345 -0.00510 0.01491
Al16 -0.00048 0.00321 0.00296
Sc1 -0.00467 0.08219 0.00402
Y1 0.01221 -0.15862 0.05201
Hg1 -0.00261 0.00022 -0.00174
Hg2 0.01181 0.00828 0.00312

Y1 moved by 0.00192 -0.01488 0.00000; energy -58275.985430
O1 -0.00093 -0.00159 -0.00014
O2 0.00743 -0.04407 0.02562
O3 -0.00402 0.00202 0.00341
O4 -0.00321 0.01499 0.02227
O5 -0.00390 0.00169 -0.00666
O6 -0.00075 0.01289 -0.00568
O7 0.00165 0.00447 0.00251
O8 0.00068 -0.00046 0.00037
O9 0.00057 0.00176 0.00161
O10 0.00081 0.00221 0.00020
O11 0.00371 -0.01073 0.00161
O12 -0.00121 -0.00105 -0.00088
O13 -0.00186 0.00701 -0.00085
O14 0.00072 0.00148 -0.00310
O15 0.00251 0.00849 -0.00301
O16 0.00501 0.01023 -0.00318
O17 -0.00071 -0.00026 -0.00109
O18 0.00018 0.00108 -0.00138
O19 -0.00317 -0.00264 0.00551
O20 -0.00316 -0.01891 0.00934
O21 0.00294 -0.00165 -0.00498
O22 0.00253 0.00138 0.00668
O23 0.00663 -0.01104 0.00250
O24 -0.00068 -0.00674 -0.00166
O25 -0.00183 -0.01774 -0.00073
O26 0.00381 -0.01310 -0.01015
O27 0.00362 0.00334 0.00128
O28 -0.00524 -0.00371 0.00106
Al1 -0.00102 -0.01164 0.03677
Al2 0.00087 0.00385 0.00234
Al3 0.00204 -0.01465 -0.00320
Al4 0.00301 -0.00533 0.00286
Al5 0.00042 -0.00636 -0.00119
Al6 -0.00122 -0.00019 0.00096
Al7 -0.00812 -0.00896 0.00910
Al8 0.00870 0.00206 0.01985
Al9 0.00121 -0.00186 -0.00294
Al10 0.00703 -0.01300 -0.02241
Al11 0.00484 0.00856 0.00138
Al12 0.00324 0.01949 -0.00820
Al13 -0.00431 0.01132 -0.00101
Al14 0.00112 0.00504 0.00208
Al15 -0.01377 0.00570 -0.01448
Al16 0.00043 -0.00283 0.00023
Sc1 0.00488 -0.08127 -0.00299
Y1 -0.01166 0.16212 -0.05514
Hg1 0.00071 -0.00324 -0.00046
Hg2 -0.01054 -0.00819 -0.00403

Y1 moved by -0.00176 -0.00204 0.01476; energy -58275.984778
O1 -0.00454 -0.00078 -0.00820
O2 -0.00208 -0.00841 0.03609
O3 0.00347 -0.00179 -0.00760
O4 0.00309 -0.02421 -0.00303
O5 -0.00561 0.00346 -0.00911
O6 -0.00297 0.01000 0.00110
O7 -0.00262 -0.00174 -0.00916
O8 0.00418 0.00393 -0.00741
O9 -0.00028 -0.00067 -0.00382
O10 0.00022 0.00065 -0.00600
O11 -0.00316 -0.00319 0.02011
O12 -0.00231 -0.00130 -0.00943
O13 0.00049 0.00536 0.00451
O14 0.00146 0.00555 -0.01616
O15 0.00332 0.00466 -0.00642
O16 -0.00518 -0.00201 0.02437
O17 -0.00339 0.00196 -0.00913
O18 0.00207 0.00428 0.00446
O19 0.00586 -0.00388 -0.00561
O20 -0.02302 -0.02173 0.06833
O21 0.00703 0.00129 -0.01795
O22 -0.00227 -0.00437 -0.00810
O23 0.01108 0.00137 0.02346
O24 -0.00408 -0.00733 -0.01842
O25 -0.00731 -0.00501 0.02397
O26 0.00249 0.00245 -0.03046
O27 -0.00304 -0.00408 0.00044
O28 0.00751 -0.00576 0.00367
Al1 0.00865 -0.03464 0.02760
Al2 0.00041 0.00052 0.01437
Al3 -0.00354 0.00237 0.01120
Al4 0.00439 -0.00179 0.00516
Al5 0.00246 -0.00058 0.01223
Al6 -0.00028 -0.00030 0.01616
Al7 -0.02065 -0.02244 0.01942
Al8 0.02232 -0.01619 0.04595
Al9 0.00023 0.00202 0.01143
Al10 -0.00413 0.00868 0.00681
Al11 0.00542 -0.00004 -0.03044
Al12 -0.02127 0.02177 0.03833
Al13 -0.03565 -0.00144 0.01891
Al14 0.00747 0.00773 0.03088
Al15 0.01291 0.01851 0.02079
Al16 -0.00167 0.00409 0.00546
Sc1 0.00420 -0.01078 -0.04421
Y1 0.03749 0.07782 -0.23595
Hg1 -0.00304 -0.00524 -0.00415
Hg2 0.00383 0.00120 -0.00443

Y1 moved by 0.00176 0.00204 -0.01476; energy -58275.984734
O1 0.00408 0.00089 0.00877
O2 0.00194 0.00686 -0.03572
O3 -0.00356 0.00169 0.00747
O4 -0.00275 0.02407 0.00153
O5 0.00505 -0.00268 0.00942
O6 0.00372 -0.01026 -0.00164
O7 0.00226 0.00142 0.00882
O8 -0.00430 -0.00350 0.00869
O9 0.00070 0.00077 0.00630
O10 -0.00036 -0.00054 0.00511
O11 0.00183 0.00431 -0.02112
O12 0.00315 0.00089 0.00849
O13 -0.00077 -0.00625 -0.00576
O14 -0.00122 -0.00583 0.01693
O15 -0.00361 -0.00443 0.00739
O16 0.00533 0.00250 -0.02404
O17 0.00341 -0.00166 0.00943
O18 -0.00246 -0.00386 -0.00508
O19 -0.00595 0.00381 0.00660
O20 0.02551 0.02467 -0.07549
O21 -0.00701 -0.00092 0.01828
O22 0.00247 0.00453 0.00786
O23 -0.00936 0.00076 -0.02259
O24 0.00390 0.00707 0.01875
O25 0.00552 0.00495 -0.02484
O26 -0.00321 -0.00234 0.03094
O27 0.00321 0.00363 -0.00199
O28 -0.00801 0.00636 -0.00507
Al1 -0.00822 0.03376 -0.02868
Al2 0.00013 -0.00006 -0.01506
Al3 0.00372 -0.00226 -0.00944
Al4 -0.00428 0.00268 -0.00524
Al5 -0.00192 -0.00150 -0.01244
Al6 0.00002 -0.00036 -0.01583
Al7 0.02021 0.02218 -0.01928
Al8 -0.02209 0.01699 -0.04516
Al9 0.00003 -0.00177 -0.01355
Al10 0.00368 -0.00869 -0.00844
Al11 -0.00458 -0.00191 0.03148
Al12 0.02133 -0.02174 -0.03760
Al13 0.03473 0.00209 -0.02060
Al14 -0.00745 -0.00777 -0.03059
Al15 -0.01333 -0.01850 -0.02043
Al16 0.00162 -0.00381 -0.00222
Sc1 -0.00426 0.01185 0.04614
Y1 -0.03734 -0.07916 0.24420
Hg1 0.00112 0.00216 0.00192
Hg2 -0.00268 -0.00110 0.00339

Hg1 moved by 0.01500 0.00000 0.00000; energy -58275.986409
O1 0.00054 0.00050 0.00141
O2 -0.00530 -0.00268 -0.00184
O3 -0.00092 -0.00104 0.00055
O4 -0.00177 -0.00049 -0.00055
O5 -0.00128 -0.00040 0.00278
O6 -0.00049 0.00015 0.00042
O7 0.00047 -0.00035 0.00077
O8 0.00530 0.00324 0.00105
O9 0.00137 -0.00020 0.00655
O10 0.00048 0.00057 0.00130
O11 -0.00461 0.00316 -0.00114
O12 0.00248 0.00037 0.00102
O13 0.00020 0.00024 0.00247
O14 -0.00045 -0.00003 0.00049
O15 -0.00245 0.00085 0.00003
O16 -0.00114 -0.00144 0.00034
O17 0.00095 -0.00034 0.00020
O18 0.00211 0.00025 -0.00210
O19 0.00121 -0.00263 -0.00206
O20 -0.00198 0.00010 -0.00061
O21 -0.00068 0.00123 0.00048
O22 -0.00148 -0.00086 -0.00047
O23 0.01256 0.00758 0.00077
O24 -0.00090 -0.00009 0.00016
O25 -0.00210 -0.00119 0.00458
O26 -0.00480 -0.00004 -0.00223
O27 0.00221 0.00102 -0.00016
O28 0.00192 0.00003 -0.00215
Al1 0.01279 -0.00042 -0.00232
Al2 -0.00460 -0.00163 -0.00242
Al3 0.00103 0.00062 0.00047
Al4 -0.00076 -0.00216 -0.00116
Al5 0.00105 0.00215 -0.00401
Al6 -0.00227 -0.00348 0.00397
Al7 0.00038 -0.00117 0.00092
Al8 0.00176 0.00106 -0.00016
Al9 -0.00258 0.00176 -0.00192
Al10 0.00178 -0.00009 0.00010
Al11 -0.01598 0.00295 -0.00795
Al12 0.00262 0.00031 0.00145
Al13 0.00345 0.01307 0.01817
Al14 0.00186 -0.00002 0.00044
Al15 0.00124 0.00042 -0.00350
Al16 -0.00416 0.00219 0.00151
Sc1 0.00474 0.00479 0.00144
Y1 0.01659 0.00032 0.00001
Hg1 -0.02993 -0.05444 -0.01203
Hg2 0.00952 0.02625 -0.00505

Hg1 moved by -0.01500 0.00000 0.00000; energy -58275.986441
O1 -0.00094 -0.00035 -0.00087
O2 0.00479 0.00241 0.00192
O3 0.00083 0.00092 -0.00070
O4 0.00211 0.00014 -0.00062
O5 0.00068 0.00112 -0.00260
O6 0.00116 -0.00021 -0.00088
O7 -0.00083 0.00004 -0.00115
O8 -0.00549 -0.00281 0.00029
O9 -0.00099 0.00028 -0.00415
O10 -0.00061 -0.00043 -0.00216
O11 0.00303 -0.00239 0.00018
O12 -0.00167 -0.00081 -0.00196
O13 -0.00049 -0.00101 -0.00359
O14 0.00072 -0.00015 0.00022
O15 0.00228 -0.00069 0.00078
O16 0.00145 0.00150 -0.00017
O17 -0.00096 0.00067 0.00011
O18 -0.00243 0.00016 0.00163
O19 -0.00133 0.00266 0.00298
O20 0.00173 0.00042 0.00009
O21 0.00079 -0.00086 -0.00025
O22 0.00168 0.00116 0.00014
O23 -0.00983 -0.00435 -0.00026
O24 0.00063 -0.00033 0.00003
O25 0.00117 0.00113 -0.00419
O26 0.00416 0.00016 0.00249
O27 -0.00202 -0.00149 -0.00140
O28 -0.00230 0.00048 0.00088
Al1 -0.01270 0.00037 0.00128
Al2 0.00520 0.00216 0.00177
Al3 -0.00086 -0.00060 0.00129
Al4 0.00092 0.00302 0.00105
Al5 -0.00049 -0.00428 0.00390
Al6 0.00197 0.00296 -0.00353
Al7 -0.00119 0.00052 -0.00055
Al8 -0.00096 -0.00055 0.00169
Al9 0.00285 -0.00155 -0.00016
Al10 -0.00224 -0.00018 -0.00144
Al11 0.01690 -0.00508 0.00869
Al12 -0.00297 0.00022 -0.00014
Al13 -0.00382 -0.01236 -0.01996
Al14 -0.00196 -0.00016 -0.00026
Al15 -0.00145 -0.00018 0.00389
Al16 0.00411 -0.00188 0.00173
Sc1 -0.00486 -0.00399 -0.00029
Y1 -0.01549 -0.00047 0.00031
Hg1 0.02732 0.04995 0.00963
Hg2 -0.00765 -0.02529 0.00429

Hg1 moved by -0.00192 0.01488 0.00000; energy -58275.985116
O1 0.00074 -0.00251 -0.00081
O2 -0.00494 0.00689 0.00060
O3 0.00030 0.00138 0.00036
O4 0.00047 0.00208 -0.00078
O5 -0.00045 0.00394 0.00189
O6 0.00004 -0.00182 -0.00128
O7 0.00067 -0.00031 -0.00011
O8 0.00136 0.00748 0.00189
O9 0.00015 -0.00083 -0.00075
O10 0.00000 -0.00121 -0.00097
O11 0.00702 -0.01491 -0.00507
O12 0.00077 0.00193 -0.00082
O13 -0.00133 -0.00084 -0.00423
O14 -0.00017 -0.00160 -0.00042
O15 0.00130 0.00161 0.00205
O16 -0.00243 -0.00483 0.00011
O17 0.00006 -0.00115 -0.00033
O18 0.00026 -0.00318 0.00107
O19 0.00013 -0.00489 -0.00174
O20 -0.00041 -0.00127 0.00144
O21 -0.00009 0.00005 0.00041
O22 -0.00104 -0.00148 0.00081
O23 0.01549 0.03881 -0.00162
O24 -0.00108 0.00087 0.00019
O25 -0.00253 -0.00051 0.00556
O26 -0.00352 -0.00004 -0.00291
O27 0.00102 0.00180 -0.00371
O28 0.00062 0.00446 -0.00091
Al1 0.00023 -0.00531 -0.00025
Al2 -0.00234 -0.00013 0.00236
Al3 0.00105 -0.00062 0.00201
Al4 -0.00044 0.00365 0.00168
Al5 0.00191 -0.00234 -0.00373
Al6 -0.00005 -0.00605 -0.00330
Al7 -0.00078 0.00320 0.00094
Al8 0.00118 0.00290 -0.00016
Al9 -0.00146 0.00395 -0.00116
Al10 0.00036 0.00364 -0.00156
Al11 -0.00441 0.01765 -0.02094
Al12 -0.00125 -0.00061 -0.00084
Al13 0.01313 0.01386 0.02209
Al14 0.00013 0.00264 0.00136
Al15 -0.00045 -0.00463 -0.00039
Al16 0.00129 -0.00508 0.00451
Sc1 0.00807 -0.00001 0.00548
Y1 0.00669 0.00255 -0.00218
Hg1 -0.04929 -0.20882 -0.00067
Hg2 0.01400 0.14964 0.00483

Hg1 moved by 0.00192 -0.01488 0.00000; energy -58275.985128
O1 -0.00110 0.00270 0.00132
O2 0.00441 -0.00722 -0.00060
O3 -0.00038 -0.00151 -0.00049
O4 -0.00015 -0.00243 -0.00044
O5 -0.00010 -0.00324 -0.00162
O6 0.00060 0.00174 0.00080
O7 -0.00105 -0.00002 -0.00028
O8 -0.00149 -0.00706 -0.00053
O9 0.00030 0.00095 0.00322
O10 -0.00010 0.00135 0.00009
O11 -0.00846 0.01565 0.00414
O12 0.00008 -0.00238 -0.00012
O13 0.00108 0.00007 0.00309
O14 0.00043 0.00142 0.00113
O15 -0.00158 -0.00150 -0.00123
O16 0.00269 0.00483 0.00008
O17 -0.00008 0.00147 0.00063
O18 -0.00056 0.00361 -0.00153
O19 -0.00029 0.00488 0.00263
O20 0.00017 0.00179 -0.00197
O21 0.00020 0.00035 -0.00017
O22 0.00125 0.00175 -0.00113
O23 -0.01170 -0.03410 0.00196
O24 0.00080 -0.00128 -0.00001
O25 0.00156 0.00044 -0.00512
O26 0.00281 0.00022 0.00318
O27 -0.00089 -0.00227 0.00228
O28 -0.00100 -0.00389 -0.00052
Al1 0.00006 0.00519 -0.00103
Al2 0.00284 0.00059 -0.00301
Al3 -0.00087 0.00067 -0.00024
Al4 0.00063 -0.00278 -0.00181
Al5 -0.00144 0.00032 0.00360
Al6 -0.00017 0.00553 0.00376
Al7 -0.00005 -0.00386 -0.00058
Al8 -0.00035 -0.00238 0.00169
Al9 0.00174 -0.00376 -0.00086
Al10 -0.00075 -0.00382 0.00022
Al11 0.00529 -0.01939 0.02117
Al12 0.00091 0.00112 0.00216
Al13 -0.01309 -0.01310 -0.02359
Al14 -0.00024 -0.00284 -0.00119
Al15 0.00027 0.00487 0.00080
Al16 -0.00139 0.00542 -0.00129
Sc1 -0.00802 0.00112 -0.00407
Y1 -0.00549 -0.00290 0.00254
Hg1 0.04699 0.21171 -0.00169
Hg2 -0.01434 -0.15803 -0.00537

Hg1 moved by -0.00176 -0.00204 0.01476; energy -58275.986266
O1 0.00213 -0.00317 -0.00167
O2 0.00231 -0.00072 0.00624
O3 0.00002 -0.00035 -0.00577
O4 0.00011 0.00000 -0.00261
O5 0.00440 0.00189 -0.00328
O6 0.00093 -0.00112 -0.00196
O7 0.00021 0.00014 -0.00458
O8 -0.00248 -0.00209 -0.00235
O9 0.00185 0.00410 0.00871
O10 -0.00055 -0.00125 -0.00594
O11 -0.00244 0.00733 0.00322
O12 0.00113 0.00364 -0.00991
O13 -0.00080 -0.00186 0.00156
O14 -0.00001 -0.00069 -0.00198
O15 -0.00274 0.00289 0.00164
O16 -0.00031 0.00122 0.00255
O17 0.00013 -0.00263 -0.00508
O18 -0.00066 0.00059 -0.00115
O19 -0.00140 -0.00057 0.00353
O20 -0.00089 0.00103 -0.00215
O21 0.00066 0.00027 -0.00523
O22 0.00057 0.00193 -0.00052
O23 -0.00080 -0.00448 0.01699
O24 -0.00205 0.00016 -0.00606
O25 0.00234 0.00259 -0.00273
O26 -0.00054 -0.00227 0.00334
O27 0.00126 -0.00238 -0.00583
O28 -0.00454 0.00218 -0.00709
Al1 -0.00633 0.00267 -0.00621
Al2 -0.00700 0.00551 0.01522
Al3 0.00025 0.00056 0.00468
Al4 -0.00176 0.00659 0.00683
Al5 -0.00157 -0.00817 0.01010
Al6 0.00693 -0.01095 0.01712
Al7 -0.00007 0.00034 0.00395
Al8 0.00085 0.00074 0.00659
Al9 0.00146 0.00122 0.00287
Al10 0.00086 -0.00378 -0.00433
Al11 0.00019 -0.02356 0.00543
Al12 0.00613 -0.00146 0.00936
Al13 0.01230 0.01978 -0.01580
Al14 -0.00125 0.00090 0.00371
Al15 -0.00410 -0.00446 0.00975
Al16 0.00306 0.00461 0.02021
Sc1 0.00040 0.00171 -0.00436
Y1 -0.00288 -0.00128 -0.00259
Hg1 -0.00148 0.03271 -0.04545
Hg2 -0.00388 -0.03006 -0.00893

Hg1 moved by 0.00176 0.00204 -0.01476; energy -58275.986286
O1 -0.00247 0.00328 0.00225
O2 -0.00279 0.00033 -0.00619
O3 -0.00006 0.00028 0.00562
O4 0.00020 -0.00034 0.00132
O5 -0.00485 -0.00116 0.00363
O6 -0.00031 0.00106 0.00143
O7 -0.00063 -0.00044 0.00421
O8 0.00227 0.00253 0.00381
O9 -0.00142 -0.00397 -0.00604
O10 0.00047 0.00143 0.00505
O11 0.00090 -0.00645 -0.00426
O12 -0.00030 -0.00406 0.00893
O13 0.00052 0.00110 -0.00291
O14 0.00027 0.00051 0.00267
O15 0.00246 -0.00272 -0.00069
O16 0.00059 -0.00117 -0.00235
O17 -0.00014 0.00289 0.00531
O18 0.00036 -0.00014 0.00056
O19 0.00123 0.00057 -0.00251
O20 0.00066 -0.00053 0.00152
O21 -0.00052 0.00006 0.00546
O22 -0.00033 -0.00161 0.00026
O23 0.00335 0.00737 -0.01642
O24 0.00171 -0.00059 0.00615
O25 -0.00332 -0.00272 0.00302
O26 -0.00014 0.00241 -0.00294
O27 -0.00107 0.00197 0.00421
O28 0.00424 -0.00167 0.00568
Al1 0.00643 -0.00273 0.00472
Al2 0.00735 -0.00485 -0.01566
Al3 -0.00005 -0.00056 -0.00285
Al4 0.00195 -0.00585 -0.00691
Al5 0.00196 0.00594 -0.01013
Al6 -0.00689 0.01021 -0.01643
Al7 -0.00077 -0.00099 -0.00348
Al8 -0.00001 -0.00020 -0.00497
Al9 -0.00115 -0.00107 -0.00496
Al10 -0.00130 0.00355 0.00285
Al11 0.00075 0.02190 -0.00444
Al12 -0.00659 0.00201 -0.00804
Al13 -0.01241 -0.01895 0.01344
Al14 0.00110 -0.00108 -0.00360
Al15 0.00402 0.00479 -0.00933
Al16 -0.00328 -0.00443 -0.01728
Sc1 -0.00026 -0.00066 0.00598
Y1 0.00406 0.00096 0.00311
Hg1 -0.00103 -0.03708 0.04358
Hg2 0.00518 0.03082 0.00764

Hg2 moved by 0.01500 0.00000 0.00000; energy -58275.986295
O1 0.00278 -0.00028 0.00112
O2 0.00303 -0.00058 0.00025
O3 0.00002 0.00049 0.00072
O4 -0.00008 -0.00019 -0.00080
O5 0.00098 0.00051 -0.00078
O6 -0.00063 0.00022 -0.00089
O7 -0.00065 -0.00055 -0.00117
O8 -0.00054 0.00082 0.00135
O9 0.00337 0.00020 0.00419
O10 0.00084 -0.00047 0.00035
O11 0.01757 0.01047 -0.00040
O12 0.00051 -0.00081 -0.00149
O13 0.00147 -0.00087 0.00291
O14 -0.00046 -0.00052 0.00130
O15 -0.00160 -0.00006 0.00146
O16 -0.00034 0.00371 -0.00161
O17 -0.00005 0.00042 0.00049
O18 0.00164 -0.00006 -0.00091
O19 -0.00433 0.00121 -0.00053
O20 0.00061 -0.00007 -0.00112
O21 0.00070 0.00025 0.00066
O22 -0.00115 0.00043 0.00361
O23 0.00235 0.00893 0.00082
O24 -0.00045 -0.00040 -0.00005
O25 -0.00128 0.00027 -0.00042
O26 -0.00160 -0.00095 0.00090
O27 0.00052 -0.00084 -0.00219
O28 -0.00002 -0.00041 -0.00142
Al1 -0.00070 -0.00011 -0.00035
Al2 0.00017 0.00072 -0.00091
Al3 0.00051 0.00005 0.00049
Al4 0.00210 0.00276 -0.00202
Al5 -0.00417 -0.00446 -0.00328
Al6 0.00174 0.00158 0.00101
Al7 -0.00385 -0.00018 -0.00056
Al8 0.00136 0.00022 0.00126
Al9 -0.00219 -0.00184 0.00497
Al10 0.01310 0.00083 -0.00488
Al11 0.00099 -0.01207 -0.00181
Al12 -0.00055 0.00013 0.00073
Al13 0.00328 -0.00431 -0.00259
Al14 -0.00024 0.00374 -0.00378
Al15 0.00014 0.00012 0.00070
Al16 -0.00036 0.00035 0.00156
Sc1 0.00057 -0.00835 0.00503
Y1 0.00392 0.01140 0.00544
Hg1 0.00744 0.01361 -0.00259
Hg2 -0.04646 -0.02510 -0.00477

Hg2 moved by -0.01500 0.00000 0.00000; energy -58275.986274
O1 -0.00316 0.00043 -0.00053
O2 -0.00352 0.00016 -0.00023
O3 -0.00010 -0.00064 -0.00089
O4 0.00041 -0.00018 -0.00041
O5 -0.00152 0.00018 0.00101
O6 0.00129 -0.00030 0.00045
O7 0.00031 0.00021 0.00079
O8 0.00038 -0.00042 -0.00019
O9 -0.00297 -0.00006 -0.00183
O10 -0.00097 0.00062 -0.00124
O11 -0.01891 -0.00899 -0.00044
O12 0.00032 0.00039 0.00055
O13 -0.00175 0.00011 -0.00404
O14 0.00071 0.00036 -0.00063
O15 0.00138 0.00015 -0.00064
O16 0.00037 -0.00379 0.00188
O17 0.00007 -0.00010 -0.00021
O18 -0.00190 0.00052 0.00033
O19 0.00427 -0.00117 0.00139
O20 -0.00090 0.00060 0.00053
O21 -0.00060 0.00013 -0.00042
O22 0.00129 -0.00016 -0.00400
O23 -0.00006 -0.00645 -0.00022
O24 0.00015 -0.00001 0.00020
O25 0.00034 -0.00032 0.00083
O26 0.00088 0.00115 -0.00061
O27 -0.00036 0.00037 0.00070
O28 -0.00029 0.00087 0.00006
Al1 0.00098 0.00004 -0.00093
Al2 0.00028 -0.00021 0.00028
Al3 -0.00032 0.00001 0.00131
Al4 -0.00196 -0.00190 0.00191
Al5 0.00479 0.00243 0.00317
Al6 -0.00201 -0.00220 -0.00053
Al7 0.00306 -0.00048 0.00100
Al8 -0.00053 0.00027 0.00030
Al9 0.00232 0.00208 -0.00702
Al10 -0.01363 -0.00092 0.00374
Al11 -0.00037 0.01007 0.00250
Al12 0.00022 0.00040 0.00063
Al13 -0.00351 0.00487 0.00077
Al14 0.00021 -0.00402 0.00399
Al15 -0.00034 0.00012 -0.00028
Al16 0.00028 -0.00003 0.00167
Sc1 -0.00064 0.00973 -0.00392
Y1 -0.00251 -0.01197 -0.00516
Hg1 -0.00973 -0.01715 0.00033
Hg2 0.04825 0.02520 0.00408

Hg2 moved by -0.00192 0.01488 0.00000; energy -58275.984288
O1 -0.00010 0.00039 0.00585
O2 0.00114 -0.00783 0.00108
O3 0.00000 -0.00052 -0.00101
O4 -0.00019 -0.00204 -0.00107
O5 0.00137 -0.00313 -0.00213
O6 0.00067 0.00187 0.00024
O7 -0.00188 0.00071 -0.00173
O8 -0.00044 -0.00410 -0.00297
O9 0.00127 0.00392 0.00174
O10 0.00006 0.00340 -0.00134
O11 -0.00017 0.14675 0.03905
O12 0.00067 -0.00150 -0.00242
O13 0.00014 0.00217 -0.00004
O14 0.00021 0.00166 -0.00015
O15 -0.00226 -0.00027 -0.00063
O16 0.00037 0.00456 0.00135
O17 0.00154 0.00001 0.00012
O18 0.00200 0.00754 -0.00449
O19 0.00142 0.00278 0.00058
O20 -0.00295 0.00056 -0.00641
O21 -0.00010 -0.00159 -0.00028
O22 0.00140 0.00393 -0.00139
O23 -0.00134 -0.01814 0.00309
O24 -0.00110 -0.00178 -0.00196
O25 -0.00171 -0.00146 -0.00133
O26 -0.00276 -0.00167 0.00123
O27 -0.00115 0.00010 0.00261
O28 0.00260 -0.00759 -0.00296
Al1 -0.00027 0.00571 -0.00153
Al2 -0.00209 0.00629 0.00042
Al3 -0.00030 -0.00041 0.00100
Al4 -0.00127 -0.00462 0.00063
Al5 -0.00349 -0.00145 0.00677
Al6 0.00273 0.00212 0.00555
Al7 0.00125 -0.00563 0.00492
Al8 0.00171 -0.00067 0.00287
Al9 -0.00092 -0.00816 -0.00420
Al10 -0.00114 -0.00431 0.00023
Al11 -0.02212 0.01865 0.01734
Al12 -0.00037 0.00374 0.00359
Al13 -0.00224 0.00689 -0.00083
Al14 0.00382 -0.00237 -0.00259
Al15 0.00124 0.00316 0.00086
Al16 -0.00128 0.00170 -0.00138
Sc1 -0.00819 0.00055 -0.00557
Y1 0.02857 0.01020 0.00568
Hg1 0.02426 0.15808 -0.00718
Hg2 -0.01868 -0.31821 -0.05122

Hg2 moved by 0.00192 -0.01488 0.00000; energy -58275.984272
O1 -0.00026 -0.00032 -0.00528
O2 -0.00165 0.00753 -0.00105
O3 -0.00008 0.00040 0.00087
O4 0.00051 0.00171 -0.00016
O5 -0.00191 0.00383 0.00240
O6 -0.00003 -0.00196 -0.00073
O7 0.00149 -0.00103 0.00132
O8 0.00027 0.00454 0.00422
O9 -0.00087 -0.00388 0.00050
O10 -0.00016 -0.00327 0.00044
O11 -0.00218 -0.15730 -0.04432
O12 0.00017 0.00106 0.00145
O13 -0.00042 -0.00297 -0.00114
O14 0.00005 -0.00185 0.00085
O15 0.00199 0.00040 0.00148
O16 -0.00005 -0.00452 -0.00117
O17 -0.00156 0.00031 0.00016
O18 -0.00235 -0.00718 0.00407
O19 -0.00155 -0.00279 0.00036
O20 0.00274 -0.00004 0.00594
O21 0.00021 0.00199 0.00052
O22 -0.00117 -0.00364 0.00107
O23 0.00351 0.02075 -0.00254
O24 0.00081 0.00137 0.00214
O25 0.00077 0.00142 0.00174
O26 0.00209 0.00184 -0.00095
O27 0.00133 -0.00058 -0.00413
O28 -0.00295 0.00818 0.00164
Al1 0.00048 -0.00584 0.00025
Al2 0.00259 -0.00581 -0.00104
Al3 0.00049 0.00045 0.00079
Al4 0.00145 0.00551 -0.00073
Al5 0.00393 -0.00062 -0.00686
Al6 -0.00290 -0.00266 -0.00507
Al7 -0.00208 0.00502 -0.00457
Al8 -0.00091 0.00120 -0.00133
Al9 0.00122 0.00836 0.00215
Al10 0.00072 0.00411 -0.00159
Al11 0.02334 -0.02099 -0.01709
Al12 0.00004 -0.00325 -0.00228
Al13 0.00210 -0.00626 -0.00095
Al14 -0.00396 0.00219 0.00277
Al15 -0.00143 -0.00294 -0.00043
Al16 0.00119 -0.00138 0.00462
Sc1 0.00813 0.00054 0.00689
Y1 -0.02765 -0.01064 -0.00537
Hg1 -0.02470 -0.15225 0.00444
Hg2 0.01917 0.32125 0.05571

Hg2 moved by -0.00176 -0.00204 0.01476; energy -58275.986280
O1 -0.00016 0.00885 -0.00599
O2 -0.00305 -0.00153 0.00309
O3 0.00075 -0.00071 -0.00513
O4 -0.00045 -0.00035 -0.00338
O5 0.00093 -0.00227 0.00272
O6 0.00064 0.00038 -0.00370
O7 -0.00471 0.00048 -0.00877
O8 -0.00059 -0.00033 0.00615
O9 -0.00168 -0.00765 0.00424
O10 0.00101 0.00310 -0.01153
O11 -0.00699 0.00996 0.01164
O12 0.00103 -0.00418 -0.00847
O13 -0.00122 0.00141 -0.00210
O14 0.00066 0.00113 -0.00515
O15 -0.00207 -0.00345 0.00318
O16 0.00052 -0.00021 0.00751
O17 -0.00129 0.00128 -0.00637
O18 -0.00021 0.00200 -0.00497
O19 -0.00473 0.00376 0.00325
O20 -0.00191 -0.00139 -0.00475
O21 0.00157 0.00140 -0.00680
O22 0.00715 0.00033 -0.00281
O23 0.00824 0.00715 0.00242
O24 -0.00082 -0.00191 -0.00295
O25 0.00079 -0.00169 -0.00307
O26 0.00137 0.00319 0.00320
O27 0.00077 0.00184 -0.00464
O28 -0.00108 -0.00031 -0.00351
Al1 0.00050 0.00076 -0.00692
Al2 0.00263 -0.00339 0.00421
Al3 0.00276 -0.00072 0.00882
Al4 -0.00487 -0.00557 0.01245
Al5 -0.01146 0.00870 0.01661
Al6 0.00938 0.01266 0.00644
Al7 0.00460 -0.00075 0.01761
Al8 0.00095 -0.00055 0.00644
Al9 0.01082 -0.01081 0.02108
Al10 -0.00315 0.00281 -0.00943
Al11 -0.00708 0.01605 0.00660
Al12 -0.00043 0.00175 0.00604
Al13 -0.00001 -0.00722 -0.00959
Al14 -0.00641 -0.00755 0.00913
Al15 0.00064 0.00165 0.00687
Al16 -0.00207 -0.00228 0.01047
Sc1 0.00737 -0.00037 0.00006
Y1 0.00641 0.00169 -0.00325
Hg1 -0.01018 -0.02054 -0.00839
Hg2 0.00509 -0.00661 -0.04857

Hg2 moved by 0.00176 0.00204 -0.01476; energy -58275.986298
O1 -0.00022 -0.00856 0.00657
O2 0.00254 0.00113 -0.00305
O3 -0.00081 0.00053 0.00494
O4 0.00078 -0.00002 0.00208
O5 -0.00142 0.00293 -0.00239
O6 -0.00002 -0.00047 0.00315
O7 0.00424 -0.00080 0.00827
O8 0.00037 0.00069 -0.00487
O9 0.00212 0.00787 -0.00132
O10 -0.00111 -0.00297 0.01058
O11 0.00546 -0.00834 -0.01266
O12 -0.00017 0.00367 0.00740
O13 0.00098 -0.00226 0.00075
O14 -0.00038 -0.00128 0.00582
O15 0.00178 0.00354 -0.00224
O16 -0.00027 0.00028 -0.00729
O17 0.00122 -0.00095 0.00664
O18 0.00000 -0.00155 0.00421
O19 0.00455 -0.00370 -0.00218
O20 0.00169 0.00198 0.00409
O21 -0.00141 -0.00096 0.00701
O22 -0.00681 -0.00005 0.00258
O23 -0.00585 -0.00452 -0.00178
O24 0.00052 0.00149 0.00309
O25 -0.00177 0.00167 0.00337
O26 -0.00202 -0.00298 -0.00281
O27 -0.00059 -0.00239 0.00302
O28 0.00074 0.00082 0.00198
Al1 -0.00027 -0.00085 0.00550
Al2 -0.00211 0.00380 -0.00484
Al3 -0.00260 0.00078 -0.00700
Al4 0.00519 0.00657 -0.01260
Al5 0.01169 -0.01054 -0.01647
Al6 -0.00938 -0.01301 -0.00593
Al7 -0.00560 0.00003 -0.01742
Al8 -0.00011 0.00103 -0.00483
Al9 -0.01024 0.01077 -0.02280
Al10 0.00264 -0.00299 0.00785
Al11 0.00791 -0.01848 -0.00560
Al12 0.00010 -0.00125 -0.00461
Al13 -0.00021 0.00785 0.00753
Al14 0.00615 0.00721 -0.00892
Al15 -0.00081 -0.00139 -0.00634
Al16 0.00198 0.00273 -0.00713
Sc1 -0.00737 0.00151 0.00160
Y1 -0.00500 -0.00197 0.00380
Hg1 0.00802 0.01709 0.00606
Hg2 -0.00412 0.00630 0.04720
```

The force constants are Φ(iα, jβ) = −ΔF(jβ)/Δu(iα), with the forces at rest taken off. In the first cell the force on O1 changes by -0.36546 eV/Å along its shift, so its spring that way is 0.36546/0.015 = 24.364 eV/Å² from this one sense. The two senses are averaged, and symmetry supplies the other atoms.

An exact Φ is symmetric, and each row sums to zero over the atoms, since moving the whole crystal costs nothing. The raw one is asymmetric by 0.00077 eV/Å² in root mean square and 0.011 at most, and its sums miss zero by up to 0.00092. Both faults were taken out. That repair, weighted by the masses and applied to a mode's eigenvector, measures the mode's noise, which is taken as no less than the root-mean-square asymmetry divided by the mode's mean mass, weighted by the squared displacements. For the lowest mode its size is 1.94e-05 eV/Å²/amu, which is worth 521.47 × √1.94e-05 = 2.3 cm⁻¹. A mode whose frequency is under its own noise can't be told from zero.

Each site's own block of Φ gives the springs that hold it when all other atoms stand still, and the frequencies at which it would rattle alone:

| Site | Atoms | Principal springs (eV/Å²) | Lone frequencies (cm⁻¹) |
| --- | --- | --- | --- |
| O1 | 1 | 14.25 18.79 25.34 | 492 565 656 |
| O2 | 1 | 3.62 13.04 30.06 | 248 471 715 |
| O3 | 1 | 15.74 20.06 26.16 | 517 584 667 |
| O4 | 1 | 10.91 15.97 21.81 | 431 521 609 |
| O5 | 1 | 7.87 18.17 36.10 | 366 556 783 |
| O6 | 1 | 13.95 17.51 28.06 | 487 545 691 |
| O7 | 1 | 8.44 13.34 26.96 | 379 476 677 |
| O8 | 1 | 7.92 17.08 34.76 | 367 539 769 |
| O9 | 1 | 15.42 19.22 25.56 | 512 572 659 |
| O10 | 1 | 12.91 14.42 16.66 | 468 495 532 |
| O11 | 1 | 6.41 11.34 14.97 | 330 439 504 |
| O12 | 1 | 12.08 13.09 17.12 | 453 472 539 |
| O13 | 1 | 10.99 18.20 23.03 | 432 556 626 |
| O14 | 1 | 12.15 17.56 25.92 | 454 546 664 |
| O15 | 1 | 6.45 23.71 26.45 | 331 635 670 |
| O16 | 1 | 4.46 9.33 23.31 | 275 398 629 |
| O17 | 1 | 11.44 15.25 25.67 | 441 509 660 |
| O18 | 1 | 8.36 18.99 31.17 | 377 568 728 |
| O19 | 1 | 5.83 27.56 31.37 | 315 684 730 |
| O20 | 1 | 16.41 17.54 26.32 | 528 546 669 |
| O21 | 1 | 10.28 16.73 24.91 | 418 533 651 |
| O22 | 1 | 8.04 22.57 31.66 | 370 619 734 |
| O23 | 1 | 6.22 7.78 26.53 | 325 364 671 |
| O24 | 1 | 14.50 16.06 19.75 | 496 522 579 |
| O25 | 1 | 10.63 15.44 20.37 | 425 512 588 |
| O26 | 1 | 6.50 21.43 26.04 | 332 603 665 |
| O27 | 1 | 14.24 21.49 23.66 | 492 604 634 |
| O28 | 1 | 7.43 16.14 32.51 | 355 524 743 |
| Al1 | 1 | 25.08 27.78 36.37 | 503 529 605 |
| Al2 | 1 | 15.46 20.20 23.75 | 395 451 489 |
| Al3 | 1 | 18.31 23.29 26.36 | 430 485 515 |
| Al4 | 1 | 17.72 22.52 33.27 | 423 476 579 |
| Al5 | 1 | 18.79 24.46 25.90 | 435 497 511 |
| Al6 | 1 | 17.73 19.36 23.17 | 423 442 483 |
| Al7 | 1 | 18.37 21.52 27.53 | 430 466 527 |
| Al8 | 1 | 14.90 20.57 26.97 | 387 455 521 |
| Al9 | 1 | 18.25 21.05 28.18 | 429 461 533 |
| Al10 | 1 | 25.46 27.80 29.72 | 507 529 547 |
| Al11 | 1 | 11.41 21.16 24.04 | 339 462 492 |
| Al12 | 1 | 15.40 18.90 27.61 | 394 436 528 |
| Al13 | 1 | 19.39 30.10 35.92 | 442 551 602 |
| Al14 | 1 | 17.39 19.87 26.09 | 419 447 513 |
| Al15 | 1 | 18.37 20.53 30.60 | 430 455 555 |
| Al16 | 1 | 14.49 25.24 32.11 | 382 504 569 |
| Sc1 | 1 | 8.89 16.93 25.19 | 232 320 390 |
| Y1 | 1 | 8.56 9.27 17.90 | 162 168 234 |
| Hg1 | 1 | 0.81 3.31 15.48 | 33 67 145 |
| Hg2 | 1 | 3.00 3.09 22.56 | 64 65 175 |

### The modes

Dividing Φ by the square roots of the two masses gives the dynamical matrix, whose eigenvalues are the squared frequencies. Three are the crystal's rigid translations, which leaves 141 optical modes. The matrix was first split by the point group's representations, so that each mode has a label however close two frequencies lie. By symmetry the optical modes are 141A, allowed in both Raman and infrared spectra.

For the highest mode the eigenvalue is 3.1282 eV/Å²/amu, and 521.47 × √3.1282 = 922.3 cm⁻¹. These are transverse frequencies, without the field of a long polar wave. The number of atoms that take part is the inverse of the sum of the squares of their shares of the kinetic energy.

| Mode | cm⁻¹ | THz | Symmetry | Allowed in | Atoms taking part | Kinetic energy and motion |
| --- | --- | --- | --- | --- | --- | --- |
| 1 | 27.8 | 0.83 | A | Raman and infrared | 1.4 | Hg 84% |
| 2 | 49.0 | 1.47 | A | Raman and infrared | 1.9 | Hg 94% |
| 3 | 59.9 | 1.80 | A | Raman and infrared | 2.8 | Hg 80% |
| 4 | 62.9 | 1.88 | A | Raman and infrared | 3.4 | Hg 75% |
| 5 | 83.0 | 2.49 | A | Raman and infrared | 4.7 | Hg 64%, O 18%, Al 15% |
| 6 | 97.0 | 2.91 | A | Raman and infrared | 2.9 | Y 58%, O 20% |
| 7 | 120.4 | 3.61 | A | Raman and infrared | 2.5 | Y 63% |
| 8 | 126.9 | 3.81 | A | Raman and infrared | 16.9 | Al 50%, O 28%, Sc 17% |
| 9 | 139.0 | 4.17 | A | Raman and infrared | 25.8 | Al 49%, O 33% |
| 10 | 151.5 | 4.54 | A | Raman and infrared | 29.1 | O 44%, Al 35% |
| 11 | 161.6 | 4.84 | A | Raman and infrared | 6.6 | Hg 53%, O 23% |
| 12 | 170.8 | 5.12 | A | Raman and infrared | 8.1 | O 43%, Sc 22%, Al 17% |
| 13 | 175.0 | 5.25 | A | Raman and infrared | 12.0 | O 45%, Y 24%, Al 21% |
| 14 | 181.1 | 5.43 | A | Raman and infrared | 16.5 | Al 37%, O 34% |
| 15 | 197.6 | 5.92 | A | Raman and infrared | 14.3 | O 52%, Al 33% |
| 16 | 200.2 | 6.00 | A | Raman and infrared | 21.5 | O 40%, Al 40% |
| 17 | 212.6 | 6.37 | A | Raman and infrared | 20.3 | O 44%, Al 39% |
| 18 | 219.3 | 6.57 | A | Raman and infrared | 13.9 | O 39%, Al 36%, Sc 18% |
| 19 | 226.7 | 6.80 | A | Raman and infrared | 23.0 | Al 49%, O 36% |
| 20 | 232.3 | 6.97 | A | Raman and infrared | 17.8 | O 48%, Al 41% |
| 21 | 237.3 | 7.12 | A | Raman and infrared | 17.9 | O 52%, Al 37% |
| 22 | 240.6 | 7.21 | A | Raman and infrared | 16.3 | O 60%, Al 35% |
| 23 | 245.4 | 7.36 | A | Raman and infrared | 20.0 | Al 59%, O 40% |
| 24 | 251.5 | 7.54 | A | Raman and infrared | 28.0 | O 52%, Al 43% |
| 25 | 255.7 | 7.66 | A | Raman and infrared | 17.2 | O 53%, Al 43% |
| 26 | 263.4 | 7.90 | A | Raman and infrared | 24.2 | O 51%, Al 47% |
| 27 | 268.8 | 8.06 | A | Raman and infrared | 24.2 | Al 49%, O 48% |
| 28 | 273.4 | 8.20 | A | Raman and infrared | 25.2 | O 55%, Al 38% |
| 29 | 274.5 | 8.23 | A | Raman and infrared | 25.6 | Al 50%, O 47% |
| 30 | 278.3 | 8.34 | A | Raman and infrared | 19.8 | O 48%, Al 45% |
| 31 | 282.8 | 8.48 | A | Raman and infrared | 26.3 | Al 49%, O 48% |
| 32 | 283.4 | 8.50 | A | Raman and infrared | 23.3 | O 52%, Al 43% |
| 33 | 287.0 | 8.60 | A | Raman and infrared | 19.7 | O 56%, Al 42% |
| 34 | 289.7 | 8.68 | A | Raman and infrared | 20.3 | Al 53%, O 45% |
| 35 | 298.2 | 8.94 | A | Raman and infrared | 20.8 | O 57%, Al 40% |
| 36 | 301.8 | 9.05 | A | Raman and infrared | 30.6 | O 56%, Al 40% |
| 37 | 307.6 | 9.22 | A | Raman and infrared | 22.3 | O 54%, Al 43% |
| 38 | 316.7 | 9.49 | A | Raman and infrared | 27.3 | O 52%, Al 44% |
| 39 | 318.2 | 9.54 | A | Raman and infrared | 25.2 | O 50%, Al 47% |
| 40 | 320.9 | 9.62 | A | Raman and infrared | 23.6 | Al 49%, O 43% |
| 41 | 326.5 | 9.79 | A | Raman and infrared | 29.2 | O 60%, Al 38% |
| 42 | 328.2 | 9.84 | A | Raman and infrared | 28.1 | O 56%, Al 43% |
| 43 | 330.0 | 9.89 | A | Raman and infrared | 22.3 | O 52%, Al 44% |
| 44 | 339.3 | 10.17 | A | Raman and infrared | 26.6 | O 62%, Al 34% |
| 45 | 341.4 | 10.24 | A | Raman and infrared | 27.8 | O 62%, Al 38% |
| 46 | 343.5 | 10.30 | A | Raman and infrared | 21.4 | O 57%, Al 41% |
| 47 | 351.8 | 10.55 | A | Raman and infrared | 22.8 | Al 50%, O 48% |
| 48 | 353.5 | 10.60 | A | Raman and infrared | 30.2 | O 67%, Al 28% |
| 49 | 357.9 | 10.73 | A | Raman and infrared | 18.5 | O 54%, Al 45% |
| 50 | 365.8 | 10.97 | A | Raman and infrared | 27.0 | Al 51%, O 49% |
| 51 | 369.6 | 11.08 | A | Raman and infrared | 30.3 | O 55%, Al 40% |
| 52 | 373.3 | 11.19 | A | Raman and infrared | 29.9 | O 58%, Al 41% |
| 53 | 383.8 | 11.50 | A | Raman and infrared | 17.5 | O 62%, Al 38% |
| 54 | 384.3 | 11.52 | A | Raman and infrared | 29.1 | O 51%, Al 46% |
| 55 | 385.7 | 11.56 | A | Raman and infrared | 28.4 | O 63%, Al 36% |
| 56 | 392.8 | 11.77 | A | Raman and infrared | 24.7 | O 52%, Al 46% |
| 57 | 397.1 | 11.90 | A | Raman and infrared | 19.3 | O 61%, Al 38% |
| 58 | 402.4 | 12.06 | A | Raman and infrared | 26.8 | O 48%, Al 47% |
| 59 | 407.5 | 12.22 | A | Raman and infrared | 26.9 | O 57%, Al 42% |
| 60 | 410.3 | 12.30 | A | Raman and infrared | 20.0 | O 68%, Al 30% |
| 61 | 414.7 | 12.43 | A | Raman and infrared | 23.5 | O 57%, Al 41% |
| 62 | 417.8 | 12.53 | A | Raman and infrared | 25.7 | O 56%, Al 40% |
| 63 | 422.4 | 12.66 | A | Raman and infrared | 28.6 | O 65%, Al 33% |
| 64 | 429.5 | 12.88 | A | Raman and infrared | 23.5 | O 57%, Al 40% |
| 65 | 432.7 | 12.97 | A | Raman and infrared | 24.3 | O 67%, Al 33% |
| 66 | 433.5 | 12.99 | A | Raman and infrared | 25.1 | O 65%, Al 32% |
| 67 | 444.2 | 13.32 | A | Raman and infrared | 26.6 | O 66%, Al 25% |
| 68 | 447.4 | 13.41 | A | Raman and infrared | 25.3 | O 65%, Al 31% |
| 69 | 450.7 | 13.51 | A | Raman and infrared | 20.6 | O 60%, Al 37% |
| 70 | 452.5 | 13.57 | A | Raman and infrared | 24.6 | O 66%, Al 33% |
| 71 | 452.9 | 13.58 | A | Raman and infrared | 16.3 | O 60%, Al 38% |
| 72 | 458.8 | 13.75 | A | Raman and infrared | 25.6 | O 64%, Al 34% |
| 73 | 465.5 | 13.96 | A | Raman and infrared | 21.4 | O 71%, Al 25% |
| 74 | 467.1 | 14.00 | A | Raman and infrared | 26.2 | O 66%, Al 32% |
| 75 | 471.7 | 14.14 | A | Raman and infrared | 21.8 | O 52%, Al 47% |
| 76 | 475.5 | 14.25 | A | Raman and infrared | 26.9 | O 55%, Al 44% |
| 77 | 484.4 | 14.52 | A | Raman and infrared | 24.0 | O 57%, Al 39% |
| 78 | 487.4 | 14.61 | A | Raman and infrared | 25.4 | O 59%, Al 40% |
| 79 | 492.8 | 14.77 | A | Raman and infrared | 18.8 | O 55%, Al 44% |
| 80 | 496.3 | 14.88 | A | Raman and infrared | 23.0 | O 68%, Al 31%; stretches Al–O |
| 81 | 499.1 | 14.96 | A | Raman and infrared | 26.3 | O 54%, Al 40% |
| 82 | 502.8 | 15.07 | A | Raman and infrared | 28.7 | O 57%, Al 42% |
| 83 | 509.6 | 15.28 | A | Raman and infrared | 26.8 | O 59%, Al 40% |
| 84 | 519.3 | 15.57 | A | Raman and infrared | 20.4 | O 61%, Al 37%; stretches Al–O |
| 85 | 521.9 | 15.65 | A | Raman and infrared | 5.2 | O 78%, Al 20% |
| 86 | 525.7 | 15.76 | A | Raman and infrared | 24.7 | O 54%, Al 45%; stretches Al–O |
| 87 | 529.8 | 15.88 | A | Raman and infrared | 22.7 | O 70%, Al 29% |
| 88 | 535.0 | 16.04 | A | Raman and infrared | 23.1 | O 71%, Al 27% |
| 89 | 537.1 | 16.10 | A | Raman and infrared | 21.6 | O 63%, Al 37%; stretches Al–O |
| 90 | 539.2 | 16.16 | A | Raman and infrared | 20.2 | O 60%, Al 40%; stretches Al–O |
| 91 | 549.0 | 16.46 | A | Raman and infrared | 21.8 | O 62%, Al 37%; stretches Al–O |
| 92 | 549.9 | 16.49 | A | Raman and infrared | 15.4 | O 71%, Al 28%; stretches Al–O |
| 93 | 554.0 | 16.61 | A | Raman and infrared | 16.7 | O 69%, Al 30%; stretches Al–O |
| 94 | 568.8 | 17.05 | A | Raman and infrared | 19.3 | O 71%, Al 28%; stretches Al–O |
| 95 | 569.6 | 17.07 | A | Raman and infrared | 22.5 | O 60%, Al 39%; stretches Al–O |
| 96 | 573.5 | 17.19 | A | Raman and infrared | 24.0 | O 58%, Al 41%; stretches Al–O |
| 97 | 576.7 | 17.29 | A | Raman and infrared | 25.5 | O 71%, Al 28%; stretches Al–O |
| 98 | 581.0 | 17.42 | A | Raman and infrared | 17.4 | O 74%, Al 25%; stretches Al–O |
| 99 | 590.8 | 17.71 | A | Raman and infrared | 18.7 | O 65%, Al 34%; stretches Al–O |
| 100 | 593.8 | 17.80 | A | Raman and infrared | 23.4 | O 72%, Al 27%; stretches Al–O |
| 101 | 598.6 | 17.95 | A | Raman and infrared | 28.8 | O 67%, Al 31% |
| 102 | 605.9 | 18.16 | A | Raman and infrared | 17.6 | O 72%, Al 27%; stretches Al–O |
| 103 | 610.3 | 18.30 | A | Raman and infrared | 26.8 | O 57%, Al 43%; stretches Al–O |
| 104 | 610.9 | 18.31 | A | Raman and infrared | 19.1 | O 72%, Al 28%; stretches Al–O |
| 105 | 619.9 | 18.58 | A | Raman and infrared | 21.2 | O 76%, Al 24%; stretches Al–O |
| 106 | 633.5 | 18.99 | A | Raman and infrared | 21.8 | O 71%, Al 29%; stretches Al–O |
| 107 | 635.0 | 19.04 | A | Raman and infrared | 6.0 | O 74%, Al 25%; stretches Al–O |
| 108 | 645.7 | 19.36 | A | Raman and infrared | 10.9 | O 66%, Al 34%; stretches Al–O |
| 109 | 652.9 | 19.57 | A | Raman and infrared | 23.5 | O 71%, Al 29%; stretches Al–O |
| 110 | 659.0 | 19.76 | A | Raman and infrared | 22.8 | O 71%, Al 29%; stretches Al–O |
| 111 | 663.3 | 19.88 | A | Raman and infrared | 17.4 | O 83%, Al 17%; stretches Al–O |
| 112 | 665.7 | 19.96 | A | Raman and infrared | 18.3 | O 73%, Al 27%; stretches Al–O |
| 113 | 670.5 | 20.10 | A | Raman and infrared | 14.1 | O 77%, Al 22%; stretches Al–O |
| 114 | 678.1 | 20.33 | A | Raman and infrared | 16.5 | O 67%, Al 33%; stretches Al–O |
| 115 | 688.1 | 20.63 | A | Raman and infrared | 22.4 | O 75%, Al 25%; stretches Al–O |
| 116 | 695.1 | 20.84 | A | Raman and infrared | 20.2 | O 76%, Al 24%; stretches Al–O |
| 117 | 700.3 | 20.99 | A | Raman and infrared | 15.4 | O 83%, Al 17%; stretches Al–O |
| 118 | 703.3 | 21.09 | A | Raman and infrared | 11.4 | O 75%, Al 25%; stretches Al–O |
| 119 | 713.3 | 21.39 | A | Raman and infrared | 19.5 | O 71%, Al 28%; stretches Al–O |
| 120 | 716.2 | 21.47 | A | Raman and infrared | 21.0 | O 60%, Al 40%; stretches Al–O |
| 121 | 725.0 | 21.73 | A | Raman and infrared | 20.3 | O 73%, Al 27%; stretches Al–O |
| 122 | 729.5 | 21.87 | A | Raman and infrared | 11.7 | O 78%, Al 22%; stretches Al–O |
| 123 | 734.7 | 22.03 | A | Raman and infrared | 11.8 | O 76%, Al 24%; stretches Al–O |
| 124 | 735.3 | 22.04 | A | Raman and infrared | 13.1 | O 81%, Al 19%; stretches Al–O |
| 125 | 745.8 | 22.36 | A | Raman and infrared | 19.5 | O 80%, Al 19%; stretches Al–O |
| 126 | 750.2 | 22.49 | A | Raman and infrared | 13.1 | O 75%, Al 25%; stretches Al–O |
| 127 | 753.3 | 22.58 | A | Raman and infrared | 15.7 | O 72%, Al 28%; stretches Al–O |
| 128 | 763.8 | 22.90 | A | Raman and infrared | 11.7 | O 82%, Al 18%; stretches Al–O |
| 129 | 769.7 | 23.07 | A | Raman and infrared | 24.6 | O 70%, Al 30%; stretches Al–O |
| 130 | 773.2 | 23.18 | A | Raman and infrared | 15.3 | O 81%, Al 19%; stretches Al–O |
| 131 | 783.4 | 23.48 | A | Raman and infrared | 22.1 | O 76%, Al 23%; stretches Al–O |
| 132 | 791.8 | 23.74 | A | Raman and infrared | 15.7 | O 74%, Al 25%; stretches Al–O |
| 133 | 797.2 | 23.90 | A | Raman and infrared | 9.8 | O 71%, Al 29%; stretches Al–O |
| 134 | 803.3 | 24.08 | A | Raman and infrared | 12.1 | O 80%, Al 20%; stretches Al–O |
| 135 | 822.8 | 24.67 | A | Raman and infrared | 12.6 | O 77%, Al 23%; stretches Al–O |
| 136 | 829.9 | 24.88 | A | Raman and infrared | 7.6 | O 76%, Al 24%; stretches Al–O |
| 137 | 839.8 | 25.18 | A | Raman and infrared | 10.9 | O 77%, Al 22%; stretches Al–O |
| 138 | 847.4 | 25.40 | A | Raman and infrared | 12.0 | O 74%, Al 25%; stretches Al–O |
| 139 | 857.8 | 25.71 | A | Raman and infrared | 11.8 | O 72%, Al 28%; stretches Al–O |
| 140 | 870.9 | 26.11 | A | Raman and infrared | 5.0 | O 67%, Al 33%; stretches Al–O |
| 141 | 922.3 | 27.65 | A | Raman and infrared | 5.4 | O 70%, Al 29%; stretches Al–O |

The eigenvectors of the lowest and highest modes follow, weighted by mass and of unit length, with one partner of any degenerate set:

| Atom | 28 cm⁻¹ (A) | 49 cm⁻¹ (A) | 60 cm⁻¹ (A) | 871 cm⁻¹ (A) | 922 cm⁻¹ (A) |
| --- | --- | --- | --- | --- | --- |
| O1 | 0.046 -0.016 -0.015 | -0.012 -0.029 0.015 | 0.046 0.038 -0.026 | 0.023 0.042 0.007 | 0.011 -0.006 0.041 |
| O2 | 0.050 -0.005 -0.010 | 0.003 -0.011 0.021 | 0.008 -0.004 -0.024 | -0.009 0.018 0.115 | -0.002 0.007 0.111 |
| O3 | 0.050 -0.013 -0.010 | -0.015 -0.024 0.017 | 0.041 0.028 -0.029 | 0.069 -0.012 -0.061 | 0.080 0.022 -0.069 |
| O4 | 0.047 -0.013 -0.014 | -0.017 -0.025 0.017 | 0.036 0.036 -0.020 | -0.007 0.005 -0.018 | -0.016 0.018 -0.053 |
| O5 | 0.044 -0.016 -0.016 | -0.005 -0.020 0.015 | 0.045 0.037 -0.030 | 0.235 -0.146 0.218 | 0.445 -0.164 0.350 |
| O6 | 0.047 -0.015 -0.016 | -0.016 -0.026 0.014 | 0.038 0.027 -0.031 | -0.083 -0.006 -0.043 | -0.061 -0.005 -0.055 |
| O7 | 0.047 -0.014 -0.015 | -0.020 -0.026 0.024 | 0.046 0.039 -0.025 | -0.028 -0.038 -0.044 | -0.031 0.018 -0.009 |
| O8 | 0.041 -0.017 -0.030 | -0.006 -0.016 0.016 | 0.044 0.029 -0.027 | 0.170 0.449 -0.353 | -0.189 -0.297 0.267 |
| O9 | 0.046 -0.016 -0.019 | -0.009 -0.008 0.015 | 0.043 0.033 -0.016 | 0.004 -0.101 0.010 | -0.073 0.091 0.045 |
| O10 | 0.046 -0.014 -0.016 | -0.022 -0.023 0.009 | 0.043 0.025 -0.015 | -0.019 0.004 -0.027 | -0.015 0.022 -0.033 |
| O11 | 0.050 -0.007 -0.010 | -0.003 0.014 -0.005 | -0.030 -0.027 -0.024 | 0.008 0.009 0.014 | 0.003 0.011 0.010 |
| O12 | 0.050 -0.011 -0.023 | -0.013 -0.015 0.022 | 0.040 0.033 -0.027 | -0.088 -0.058 0.031 | -0.051 0.020 -0.112 |
| O13 | 0.042 -0.017 -0.016 | -0.017 -0.028 0.020 | 0.033 0.027 -0.029 | 0.066 -0.001 -0.040 | 0.066 0.010 -0.055 |
| O14 | 0.048 -0.015 -0.015 | -0.014 -0.025 0.015 | 0.040 0.034 -0.035 | 0.042 0.008 -0.048 | 0.028 0.006 -0.016 |
| O15 | 0.045 -0.017 -0.012 | -0.011 -0.012 0.020 | 0.042 0.029 -0.020 | 0.005 -0.098 -0.010 | -0.031 0.023 0.042 |
| O16 | 0.041 -0.012 -0.013 | -0.022 -0.014 0.013 | 0.019 0.006 -0.033 | -0.020 -0.019 0.066 | 0.003 0.008 0.014 |
| O17 | 0.047 -0.016 -0.017 | -0.012 -0.021 0.009 | 0.038 0.028 -0.022 | -0.040 0.049 -0.025 | -0.034 -0.012 -0.025 |
| O18 | 0.047 -0.011 -0.011 | -0.007 -0.027 -0.004 | 0.025 0.016 -0.003 | -0.003 0.046 -0.038 | -0.006 0.054 -0.060 |
| O19 | 0.049 -0.017 -0.009 | -0.004 -0.008 0.022 | 0.045 0.029 -0.016 | -0.047 0.267 0.093 | -0.047 -0.040 0.032 |
| O20 | 0.047 -0.015 -0.014 | -0.016 -0.024 0.017 | 0.033 0.029 -0.036 | 0.031 0.019 -0.030 | 0.027 0.009 -0.055 |
| O21 | 0.048 -0.015 -0.013 | -0.016 -0.025 0.017 | 0.040 0.033 -0.031 | 0.013 0.021 -0.015 | 0.038 -0.020 -0.029 |
| O22 | 0.048 -0.013 -0.013 | -0.015 -0.017 0.019 | 0.050 0.038 -0.040 | 0.036 -0.022 0.045 | 0.135 0.039 0.116 |
| O23 | 0.043 0.002 -0.019 | -0.020 -0.018 0.037 | 0.001 -0.015 -0.016 | -0.010 0.006 -0.019 | -0.014 -0.010 0.030 |
| O24 | 0.048 -0.014 -0.019 | -0.017 -0.024 0.021 | 0.041 0.030 -0.030 | 0.035 0.005 0.028 | -0.029 -0.019 -0.041 |
| O25 | 0.049 -0.013 -0.021 | -0.015 -0.027 0.028 | 0.032 0.022 -0.026 | -0.017 0.000 0.012 | -0.002 -0.021 -0.049 |
| O26 | 0.045 -0.013 -0.011 | -0.005 -0.015 0.019 | 0.042 0.032 -0.033 | 0.012 0.029 0.015 | 0.040 -0.041 0.024 |
| O27 | 0.047 -0.014 -0.015 | -0.016 -0.029 0.014 | 0.039 0.025 -0.019 | -0.039 -0.033 -0.011 | -0.033 0.001 -0.043 |
| O28 | 0.049 -0.009 -0.011 | -0.018 -0.027 0.017 | 0.029 0.026 -0.035 | 0.013 -0.043 -0.032 | -0.004 -0.075 -0.081 |
| Al1 | 0.046 -0.018 -0.012 | -0.010 -0.021 0.028 | 0.051 0.039 -0.033 | -0.150 0.040 -0.182 | -0.265 0.088 -0.249 |
| Al2 | 0.062 -0.017 -0.014 | -0.018 -0.024 0.031 | 0.055 0.047 -0.029 | 0.011 -0.040 0.001 | -0.006 0.046 -0.039 |
| Al3 | 0.062 -0.019 -0.018 | -0.019 -0.034 0.015 | 0.053 0.039 -0.035 | -0.023 0.002 0.049 | -0.025 -0.030 0.055 |
| Al4 | 0.061 -0.015 -0.016 | -0.013 -0.023 -0.010 | 0.037 0.018 0.000 | 0.074 -0.012 0.048 | 0.058 -0.020 0.065 |
| Al5 | 0.063 -0.022 -0.007 | -0.008 -0.031 0.016 | 0.057 0.050 -0.025 | -0.021 0.103 -0.032 | -0.054 0.014 -0.090 |
| Al6 | 0.060 -0.018 -0.023 | -0.021 -0.033 0.031 | 0.063 0.039 -0.024 | 0.031 -0.014 0.041 | 0.045 0.026 -0.059 |
| Al7 | 0.062 -0.020 -0.016 | -0.021 -0.034 0.009 | 0.049 0.035 -0.032 | -0.037 -0.031 0.043 | -0.035 -0.019 0.061 |
| Al8 | 0.063 -0.019 -0.023 | -0.021 -0.031 0.023 | 0.051 0.036 -0.039 | 0.015 -0.028 0.026 | 0.017 0.014 0.051 |
| Al9 | 0.063 -0.021 -0.020 | -0.029 -0.019 -0.013 | 0.061 0.047 -0.021 | 0.009 0.008 -0.009 | 0.047 -0.040 -0.035 |
| Al10 | 0.059 -0.020 -0.015 | -0.009 -0.013 0.022 | 0.046 0.038 -0.040 | -0.030 0.050 -0.045 | -0.042 -0.014 -0.074 |
| Al11 | 0.075 -0.014 -0.013 | -0.005 -0.041 0.002 | -0.002 0.007 0.003 | 0.009 -0.010 0.003 | 0.022 0.004 0.041 |
| Al12 | 0.062 -0.018 -0.016 | -0.019 -0.033 0.023 | 0.055 0.040 -0.040 | -0.041 0.013 0.030 | -0.026 0.020 0.065 |
| Al13 | 0.062 -0.017 -0.034 | 0.003 -0.002 0.047 | 0.053 0.045 -0.034 | -0.118 -0.431 0.145 | 0.114 0.185 -0.156 |
| Al14 | 0.061 -0.017 -0.017 | -0.007 -0.015 0.018 | 0.055 0.045 -0.040 | -0.028 -0.025 -0.006 | -0.041 -0.008 -0.048 |
| Al15 | 0.060 -0.022 -0.022 | -0.023 -0.033 0.026 | 0.045 0.030 -0.040 | 0.036 0.030 -0.007 | 0.046 0.007 0.076 |
| Al16 | 0.058 -0.022 0.002 | -0.024 -0.034 0.028 | 0.048 0.032 -0.017 | -0.010 0.036 0.046 | -0.018 0.011 0.090 |
| Sc1 | 0.068 -0.021 -0.020 | -0.051 -0.021 0.017 | 0.057 0.022 -0.047 | -0.005 0.011 -0.007 | -0.010 -0.004 0.017 |
| Y1 | 0.066 -0.029 -0.044 | 0.004 -0.021 0.064 | -0.021 -0.077 -0.156 | 0.003 -0.008 -0.008 | -0.007 -0.004 0.012 |
| Hg1 | -0.846 0.233 0.267 | 0.160 0.108 0.489 | 0.154 -0.226 0.430 | 0.001 0.001 0.003 | 0.002 0.002 -0.006 |
| Hg2 | 0.042 0.009 -0.012 | 0.053 0.225 -0.779 | -0.719 -0.141 0.064 | -0.001 -0.001 -0.005 | -0.001 -0.003 -0.005 |

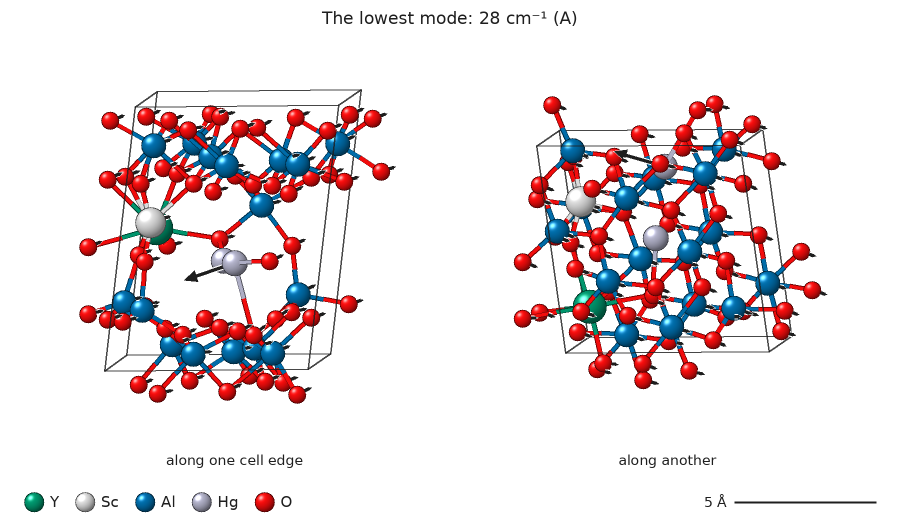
The lowest mode of polymorph F2 of YScAl16Hg2O28, at 28 cm⁻¹ (A). Its kinetic energy and motion: Hg 84%. The arrows give the atoms' displacements, much enlarged and seen along two edges of the cell. Those under 15% of the largest are left out.

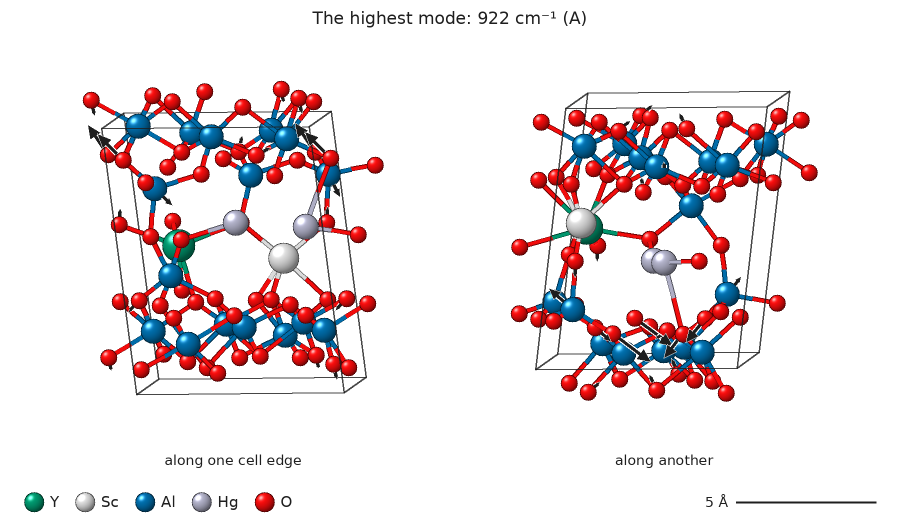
The highest mode of polymorph F2 of YScAl16Hg2O28, at 922 cm⁻¹ (A). Its kinetic energy and motion: O 70%, Al 29%; stretches Al–O. The arrows give the atoms' displacements, much enlarged and seen along two edges of the cell. Those under 15% of the largest are left out.

### Convergence and error bars

To test the settings, a mode was frozen in, by 0.03 Å for the atom that moves most, in both senses. The table has its normal coordinate Q in Å √amu, and the returned forces projected on it, in eV/(Å √amu). The frequency is 521.47 times the root of (F₋ − F₊)/2Q.

| Mode | k-mesh | Cutoff (eV) | Q | F₊ | F₋ | cm⁻¹ |
| --- | --- | --- | --- | --- | --- | --- |
| 28 cm⁻¹ (A) | 4×3×3 | 500 | 0.46336 | -0.001335 | 0.001308 | 27.85 |
| 28 cm⁻¹ (A) | 5×5×4 | 500 | 0.46336 | -0.001320 | 0.001327 | 27.87 |
| 28 cm⁻¹ (A) | 4×3×3 | 650 | 0.46336 | -0.001278 | 0.001378 | 27.92 |
| 922 cm⁻¹ (A) | 4×3×3 | 500 | 0.20350 | -0.670772 | 0.606800 | 923.90 |
| 922 cm⁻¹ (A) | 5×5×4 | 500 | 0.20350 | -0.670757 | 0.606814 | 923.90 |
| 922 cm⁻¹ (A) | 4×3×3 | 650 | 0.20350 | -0.671529 | 0.606095 | 923.92 |

So the mode at 28 cm⁻¹ (A) moves by 0.02 for the finer mesh, 0.07 for the higher cutoff, 0.05 for freezing the mode in place of single atoms and 0.09 for the noise in the force constants, which add in quadrature to ±0.2 cm⁻¹.

So the mode at 922 cm⁻¹ (A) moves by 0.00 for the finer mesh, 0.02 for the higher cutoff, 1.58 for freezing the mode in place of single atoms and 0.05 for the noise in the force constants, which add in quadrature to ±1.6 cm⁻¹.

The error bars are numerical, and rounded up. They leave out the functional's own error, which is usually the larger, and all effects of temperature.

### Against the learned potential

The search for structures calculated the same modes in its learned interatomic potential, which is neither PET-MAD nor PET-OMat, and returned the frequencies in the last column.

| Place | DFT (cm⁻¹) | Potential (cm⁻¹) |
| --- | --- | --- |
| 1 | 28 | 32 |
| 2 | 49 | 53 |
| 3 | 60 | 62 |
| 4 | 63 | 65 |
| 5 | 83 | 84 |
| 6 | 97 | 99 |
| 7 | 120 | 122 |
| 8 | 127 | 128 |
| 9 | 139 | 140 |
| 10 | 151 | 154 |
| 11 | 162 | 170 |
| 12 | 171 | 172 |
| 13 | 175 | 178 |
| 14 | 181 | 185 |
| 15 | 198 | 200 |
| 16 | 200 | 204 |
| 17 | 213 | 216 |
| 18 | 219 | 224 |
| 19 | 227 | 230 |
| 20 | 232 | 237 |
| 21 | 237 | 240 |
| 22 | 241 | 247 |
| 23 | 245 | 249 |
| 24 | 251 | 255 |
| 25 | 256 | 259 |
| 26 | 263 | 267 |
| 27 | 269 | 272 |
| 28 | 273 | 277 |
| 29 | 274 | 280 |
| 30 | 278 | 283 |
| 31 | 283 | 287 |
| 32 | 283 | 287 |
| 33 | 287 | 292 |
| 34 | 290 | 296 |
| 35 | 298 | 303 |
| 36 | 302 | 308 |
| 37 | 308 | 316 |
| 38 | 317 | 321 |
| 39 | 318 | 322 |
| 40 | 321 | 324 |
| 41 | 327 | 330 |
| 42 | 328 | 333 |
| 43 | 330 | 337 |
| 44 | 339 | 344 |
| 45 | 341 | 346 |
| 46 | 343 | 347 |
| 47 | 352 | 357 |
| 48 | 353 | 361 |
| 49 | 358 | 364 |
| 50 | 366 | 370 |
| 51 | 370 | 376 |
| 52 | 373 | 380 |
| 53 | 384 | 386 |
| 54 | 384 | 388 |
| 55 | 386 | 390 |
| 56 | 393 | 399 |
| 57 | 397 | 402 |
| 58 | 402 | 407 |
| 59 | 408 | 412 |
| 60 | 410 | 417 |
| 61 | 415 | 420 |
| 62 | 418 | 422 |
| 63 | 422 | 428 |
| 64 | 430 | 435 |
| 65 | 433 | 438 |
| 66 | 433 | 439 |
| 67 | 444 | 451 |
| 68 | 447 | 454 |
| 69 | 451 | 456 |
| 70 | 453 | 458 |
| 71 | 453 | 459 |
| 72 | 459 | 467 |
| 73 | 466 | 471 |
| 74 | 467 | 474 |
| 75 | 472 | 477 |
| 76 | 475 | 484 |
| 77 | 484 | 490 |
| 78 | 487 | 492 |
| 79 | 493 | 496 |
| 80 | 496 | 502 |
| 81 | 499 | 505 |
| 82 | 503 | 508 |
| 83 | 510 | 515 |
| 84 | 519 | 522 |
| 85 | 522 | 530 |
| 86 | 526 | 534 |
| 87 | 530 | 538 |
| 88 | 535 | 540 |
| 89 | 537 | 544 |
| 90 | 539 | 546 |
| 91 | 549 | 554 |
| 92 | 550 | 559 |
| 93 | 554 | 562 |
| 94 | 569 | 575 |
| 95 | 570 | 576 |
| 96 | 573 | 579 |
| 97 | 577 | 584 |
| 98 | 581 | 588 |
| 99 | 591 | 598 |
| 100 | 594 | 602 |
| 101 | 599 | 607 |
| 102 | 606 | 612 |
| 103 | 610 | 618 |
| 104 | 611 | 619 |
| 105 | 620 | 627 |
| 106 | 634 | 639 |
| 107 | 635 | 641 |
| 108 | 646 | 653 |
| 109 | 653 | 660 |
| 110 | 659 | 666 |
| 111 | 663 | 670 |
| 112 | 666 | 673 |
| 113 | 671 | 678 |
| 114 | 678 | 686 |
| 115 | 688 | 695 |
| 116 | 695 | 704 |
| 117 | 700 | 708 |
| 118 | 703 | 711 |
| 119 | 713 | 719 |
| 120 | 716 | 724 |
| 121 | 725 | 731 |
| 122 | 729 | 735 |
| 123 | 735 | 740 |
| 124 | 735 | 743 |
| 125 | 746 | 748 |
| 126 | 750 | 758 |
| 127 | 753 | 761 |
| 128 | 764 | 770 |
| 129 | 770 | 778 |
| 130 | 773 | 782 |
| 131 | 783 | 792 |
| 132 | 792 | 800 |
| 133 | 797 | 804 |
| 134 | 803 | 814 |
| 135 | 823 | 832 |
| 136 | 830 | 841 |
| 137 | 840 | 850 |
| 138 | 847 | 859 |
| 139 | 858 | 868 |
| 140 | 871 | 884 |
| 141 | 922 | 935 |

Paired in order of frequency, the learned potential's 141 optical modes differ from DFT's by 6 cm⁻¹ in root mean square, and by 13 at most. Above 100 cm⁻¹ the potential is 1.2% higher at the median. Its lowest is 32 cm⁻¹ and its highest 935. Each method is on its own relaxed cell.

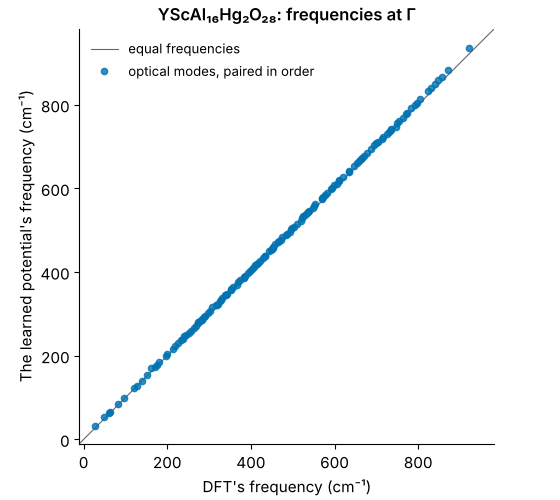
The optical frequencies at Γ of polymorph F2 of YScAl16Hg2O28, in the learned potential against DFT, paired in order of frequency and not by symmetry. An imaginary frequency is drawn as negative.

```
Our DFT code, r²SCAN+rVV10, a relaxation of the cell and the atoms: 48 atoms (P1 at rest), 4×3×3 k-points, 500 eV, 8 s on one NVIDIA H100 GPU
Our DFT code, r²SCAN+rVV10, the forces and stress at rest: 48 atoms (P1 at rest), 4×3×3 k-points, 500 eV, 4 s on one NVIDIA H100 GPU
Our DFT code, r²SCAN+rVV10, the forces of a displaced cell: 48 atoms (P1 at rest), 4×3×3 k-points, 500 eV, 4 s (median of 288 runs) on one NVIDIA H100 GPU
Our DFT code, r²SCAN+rVV10, the forces of a frozen mode: 48 atoms (P1 at rest), 4×3×3 k-points, 500 eV, 4 s (median of 4 runs) on one NVIDIA H100 GPU
Our DFT code, r²SCAN+rVV10, the forces of a frozen mode: 48 atoms (P1 at rest), 5×5×4 k-points, 500 eV, 5 s (median of 4 runs) on one NVIDIA H100 GPU
Our DFT code, r²SCAN+rVV10, the forces of a frozen mode: 48 atoms (P1 at rest), 4×3×3 k-points, 650 eV, 4 s (median of 4 runs) on one NVIDIA H100 GPU
```

### Limits

Only Γ was calculated, so these modes say nothing of distortions that enlarge the cell. They are harmonic, at 0 K.

## Permittivity and Born charges: polymorph F2 of YScAl16Hg2O28

The state of this polymorph that was run is F2-1.

### The electrons' response

A steady field polarises the electrons while the nuclei stay where they are. Density-functional perturbation theory gives that response, local fields included, here in r²SCAN in our DFT code, starting from a mesh of 3×3×2 k-points. The cell is the one that was relaxed for the vibrations, in r²SCAN+rVV10, and the axes are its Cartesian ones. The gap in this run is 3.07 eV.

It returned the following, as our script lays it out, with the sites numbered from 0 in the order O1, O2, O3, O4, O5, O6, O7, O8, O9, O10, O11, O12, O13, O14, O15, O16, O17, O18, O19, O20, O21, O22, O23, O24, O25, O26, O27, O28, Al1, Al2, Al3, Al4, Al5, Al6, Al7, Al8, Al9, Al10, Al11, Al12, Al13, Al14, Al15, Al16, Sc1, Y1, Hg1, Hg2.

```
  ε∞ (high-frequency dielectric tensor):
        3.269535     0.087986     0.021782
        0.087986     3.775462     0.006290
        0.021782     0.006290     3.362537
  Born effective charges Z* (e; rows j = field, columns β = displacement):
    site 0:
         -1.988212    -0.049972    -0.022623
         -0.032509    -2.023399     0.132128
          0.027016     0.120066    -1.709397
    site 1:
         -1.573095     0.419112     0.177784
          0.378412    -2.835754    -0.246353
          0.044976    -0.354567    -2.358712
    site 2:
         -2.078075     0.021502     0.208263
         -0.015309    -1.839180    -0.063497
          0.301631    -0.031976    -2.041664
    site 3:
         -1.899442     0.170970    -0.088602
          0.126296    -2.301080     0.211763
         -0.145213     0.241676    -1.973535
    site 4:
         -1.875782     0.056895    -0.320766
          0.077720    -1.877213    -0.107625
         -0.321548     0.017695    -1.974123
    site 5:
         -1.996410    -0.181377    -0.285266
         -0.203117    -2.075289    -0.380876
         -0.356083    -0.318054    -2.001246
    site 6:
         -2.018543    -0.012943    -0.256116
          0.007759    -2.120298     0.075089
         -0.359040     0.050835    -2.276130
    site 7:
         -1.770857    -0.021204     0.156246
          0.011914    -2.031751    -0.099729
          0.204539     0.091745    -2.237007
    site 8:
         -1.765933     0.010013    -0.131102
          0.060448    -1.771638     0.336447
         -0.105902    -0.054762    -2.407100
    site 9:
         -2.073058     0.006449     0.094403
          0.027960    -2.118680     0.054753
          0.137076     0.106761    -2.329660
    site 10:
         -2.119463    -0.073822     0.070506
         -0.039316    -2.862186    -0.570691
         -0.016178    -0.261996    -1.318527
    site 11:
         -2.134434    -0.126929    -0.138898
         -0.054805    -1.895655     0.183701
         -0.052877     0.166404    -2.346001
    site 12:
         -2.149984     0.064505     0.129596
          0.095952    -1.710708    -0.164141
          0.361707    -0.104236    -2.342115
    site 13:
         -2.035715     0.028036     0.211926
          0.093914    -1.957418    -0.030697
          0.213262    -0.059822    -2.068600
    site 14:
         -2.079476     0.025481     0.431672
         -0.026482    -1.910734    -0.049403
          0.379586    -0.013435    -1.729926
    site 15:
         -1.895987    -0.107457     0.414240
         -0.244848    -2.619614     0.287823
          0.348613     0.345289    -2.227335
    site 16:
         -1.938872     0.084872    -0.383761
          0.104986    -2.196524    -0.179352
         -0.328353    -0.176756    -2.121751
    site 17:
         -1.875402     0.032735     0.121756
          0.089476    -1.967334     0.279674
          0.037786     0.425450    -1.934297
    site 18:
         -2.029531    -0.131878     0.345058
         -0.037216    -2.103741    -0.139786
          0.374962    -0.071683    -1.739894
    site 19:
         -1.914547    -0.119575     0.127181
         -0.210708    -2.024166     0.155168
          0.209271     0.182287    -2.171712
    site 20:
         -1.837210     0.093349     0.340054
          0.023442    -2.157216     0.155312
          0.355874     0.107185    -2.154664
    site 21:
         -1.886599    -0.037549    -0.259525
         -0.090116    -1.950798     0.122900
         -0.335780     0.102141    -1.950024
    site 22:
         -2.276548    -0.637360    -0.160844
         -0.590318    -2.586804     0.175039
         -0.049246     0.215987    -1.931970
    site 23:
         -1.991838    -0.133457    -0.234394
         -0.136767    -2.041883    -0.170352
         -0.226839    -0.228319    -2.078184
    site 24:
         -2.189859    -0.050705     0.128592
         -0.051681    -1.878950     0.065275
          0.158873    -0.121930    -1.961884
    site 25:
         -2.072330     0.111015    -0.268908
         -0.005525    -2.004338    -0.281648
         -0.279787    -0.249767    -1.925579
    site 26:
         -2.044771    -0.042114     0.173615
         -0.038851    -1.859078     0.072983
          0.110592    -0.042752    -1.774182
    site 27:
         -1.877170     0.081995    -0.284394
          0.173114    -2.249888    -0.297232
         -0.269382    -0.238230    -2.062839
    site 28:
          2.660200    -0.020100    -0.098399
         -0.005840     2.634703     0.042001
          0.060354    -0.045320     2.858265
    site 29:
          2.921977    -0.056256     0.008927
         -0.174030     3.367387     0.188092
         -0.171251     0.234596     2.946551
    site 30:
          3.003840    -0.071096     0.077653
         -0.049380     2.813984     0.090643
          0.177566     0.034289     2.748103
    site 31:
          3.148258    -0.052468    -0.060174
          0.063520     2.812422     0.024193
          0.001229    -0.076734     2.645823
    site 32:
          2.797133     0.043569     0.041522
          0.122781     2.786788    -0.097990
         -0.222269    -0.018604     3.177964
    site 33:
          3.006147     0.007298    -0.048366
         -0.053394     2.710066    -0.001652
          0.158592    -0.029030     3.287156
    site 34:
          2.845252     0.043669    -0.015284
          0.134669     3.051391     0.077030
         -0.102479     0.064209     2.810498
    site 35:
          2.916389     0.102196     0.109701
         -0.093224     3.397781    -0.023134
          0.115352    -0.019510     2.686083
    site 36:
          2.881844    -0.014550    -0.066822
         -0.042263     3.040408    -0.035048
         -0.057991    -0.163487     3.127309
    site 37:
          2.857842    -0.027639    -0.388126
          0.104439     2.630704    -0.050543
         -0.128789     0.067150     2.830300
    site 38:
          3.102430    -0.303382    -0.378898
         -1.054148     3.006526    -0.064840
         -0.239744    -0.274911     2.876508
    site 39:
          3.081462    -0.131519     0.064184
          0.108034     3.156938    -0.068108
          0.063648    -0.108267     2.733044
    site 40:
          2.766931     0.109073     0.227975
          0.113505     2.920573     0.446010
          0.005411     0.124696     2.604290
    site 41:
          2.862922    -0.006665     0.088087
          0.027957     3.041450     0.000980
          0.127958    -0.020997     3.244702
    site 42:
          2.971790     0.134840     0.104960
         -0.039427     2.854440     0.025245
          0.184734     0.143055     2.699980
    site 43:
          2.853969     0.125301    -0.118318
         -0.049783     2.826760    -0.051453
         -0.380674     0.018142     2.848216
    site 44:
          2.969265    -0.072697     0.228469
          0.043747     3.590495     0.065745
          0.082209     0.057572     4.105552
    site 45:
          4.075591     0.124610     0.054714
          0.955964     4.066923    -0.133438
          0.135357    -0.139192     3.408310
    site 46:
          1.054707     0.395660    -0.074389
          0.377045     1.696483     0.017371
         -0.171930     0.022767     1.588490
    site 47:
          0.611195     0.189570    -0.053108
          0.016004     2.565096     0.022227
         -0.056816     0.284341     1.920913
  Z* charge neutrality: 0.01868872 e pre-enforcement
  ε∞ is read to err by 0.015330, Z* by 0.005567 e
```

This build chooses its own k-points for the field. Its relative estimates, times the values, put the error of ε∞ at 0.0153 and that of the charges at 0.00557 e.

The principal values of the electronic permittivity ε∞ are 3.251, 3.366 and 3.791, with a mean of 3.469. Their square roots, 1.803, 1.835 and 1.947, are the refractive indices well below the gap and above the vibrations.

### Born charges

A Born charge Z*(αβ) is the dipole along α that appears for each Å that the atom moves along β, which is also the force along β in a field along α. The charges have to sum to zero over the cell. Our DFT code's raw ones missed that by 0.019 e, which it took off itself. The printed tensors come to the following in e, for one atom of each site:

| Site | Atoms | Mean | Principal values of the symmetric part |
| --- | --- | --- | --- |
| O1 | 1 | -1.907 | -2.08 -1.97 -1.66 |
| O2 | 1 | -2.256 | -3.09 -2.22 -1.46 |
| O3 | 1 | -1.986 | -2.32 -1.86 -1.78 |
| O4 | 1 | -2.058 | -2.48 -1.88 -1.81 |
| O5 | 1 | -1.909 | -2.25 -1.90 -1.58 |
| O6 | 1 | -2.024 | -2.60 -1.84 -1.63 |
| O7 | 1 | -2.138 | -2.49 -2.12 -1.81 |
| O8 | 1 | -2.013 | -2.30 -2.03 -1.71 |
| O9 | 1 | -1.982 | -2.46 -1.75 -1.73 |
| O10 | 1 | -2.174 | -2.39 -2.12 -2.01 |
| O11 | 1 | -2.100 | -2.97 -2.12 -1.21 |
| O12 | 1 | -2.125 | -2.42 -2.16 -1.79 |
| O13 | 1 | -2.068 | -2.54 -1.98 -1.68 |
| O14 | 1 | -2.021 | -2.28 -1.94 -1.84 |
| O15 | 1 | -1.907 | -2.35 -1.91 -1.46 |
| O16 | 1 | -2.248 | -2.92 -2.18 -1.64 |
| O17 | 1 | -2.086 | -2.43 -2.22 -1.60 |
| O18 | 1 | -1.926 | -2.30 -1.91 -1.57 |
| O19 | 1 | -1.958 | -2.27 -2.13 -1.47 |
| O20 | 1 | -2.037 | -2.39 -1.93 -1.79 |
| O21 | 1 | -2.050 | -2.41 -2.16 -1.59 |
| O22 | 1 | -1.929 | -2.22 -1.98 -1.58 |
| O23 | 1 | -2.265 | -3.07 -2.07 -1.65 |
| O24 | 1 | -2.037 | -2.42 -1.89 -1.80 |
| O25 | 1 | -2.010 | -2.26 -1.93 -1.84 |
| O26 | 1 | -2.001 | -2.34 -2.09 -1.57 |
| O27 | 1 | -1.893 | -2.11 -1.85 -1.71 |
| O28 | 1 | -2.063 | -2.45 -2.17 -1.57 |
| Al1 | 1 | 2.718 | 2.63 2.66 2.86 |
| Al2 | 1 | 3.079 | 2.84 2.91 3.49 |
| Al3 | 1 | 2.855 | 2.65 2.85 3.06 |
| Al4 | 1 | 2.869 | 2.64 2.82 3.15 |
| Al5 | 1 | 2.921 | 2.71 2.84 3.21 |
| Al6 | 1 | 3.001 | 2.71 3.00 3.30 |
| Al7 | 1 | 2.902 | 2.73 2.89 3.09 |
| Al8 | 1 | 3.000 | 2.64 2.96 3.40 |
| Al9 | 1 | 3.017 | 2.85 3.00 3.20 |
| Al10 | 1 | 2.773 | 2.57 2.65 3.10 |
| Al11 | 1 | 2.995 | 2.20 3.03 3.75 |
| Al12 | 1 | 2.990 | 2.71 3.08 3.18 |
| Al13 | 1 | 2.764 | 2.43 2.71 3.15 |
| Al14 | 1 | 3.050 | 2.83 3.04 3.27 |
| Al15 | 1 | 2.842 | 2.62 2.84 3.06 |
| Al16 | 1 | 2.843 | 2.60 2.82 3.11 |
| Sc1 | 1 | 3.555 | 2.95 3.58 4.13 |
| Y1 | 1 | 3.850 | 3.29 3.64 4.61 |
| Hg1 | 1 | 1.447 | 0.85 1.60 1.88 |
| Hg2 | 1 | 1.699 | 0.60 1.89 2.60 |

The mean Born charges are -2.04 on O (nominally -2), +2.91 on Al (nominally +3), +3.56 on Sc (nominally +3), +3.85 on Y (nominally +3) and +1.57 on Hg (nominally +1). A Born charge differs from the ion's own charge because electrons shift along the bonds as their lengths change. The nominal charges are only those assumed for the formula, and needn't be the ions' own.

### The lattice's part

In a slow field the ions move too, along the modes that were calculated for the vibrations at Γ. A mode with the mass-weighted eigenvector e has the dipole p(α) = Σ Z*(αβ) e(β)/√m, summed over the atoms, and adds 4π(e²/4πε₀) p(α) p(β)/(V ω²) to the permittivity, where e²/4πε₀ = 14.400 eV Å.

For the mode that adds most, at 28 cm⁻¹ (A), |p|² is 0.01655 e²/amu, ω² is 0.00284 eV/Å²/amu and V is 501.07 Å³. So it adds 4π × 14.400 × 0.01655/(501.07 × 0.00284) = 2.103 to the trace, or 0.701 to the mean. All the real modes that carry a dipole follow.

| cm⁻¹ | Symmetry | Dipole p (e/√amu) | Δε xx | yy | zz | yz | xz | xy | Mean |
| --- | --- | --- | --- | --- | --- | --- | --- | --- | --- |
| 27.8 | A | -0.0938 -0.0125 0.0872 | 1.118 | 0.020 | 0.966 | -0.139 | -1.039 | 0.149 | 0.701 |
| 49.0 | A | 0.0473 0.0872 -0.0954 | 0.091 | 0.311 | 0.372 | -0.340 | -0.184 | 0.169 | 0.258 |
| 59.9 | A | -0.0482 -0.0679 0.0936 | 0.064 | 0.126 | 0.240 | -0.174 | -0.124 | 0.090 | 0.143 |
| 62.9 | A | -0.0340 -0.0920 0.1385 | 0.029 | 0.211 | 0.477 | -0.317 | -0.117 | 0.078 | 0.239 |
| 83.0 | A | -0.0340 -0.1028 -0.2573 | 0.016 | 0.151 | 0.945 | 0.377 | 0.125 | 0.050 | 0.371 |
| 97.0 | A | -0.1635 0.2878 0.1064 | 0.279 | 0.864 | 0.118 | 0.319 | -0.181 | -0.491 | 0.420 |
| 120.4 | A | -0.2256 -0.1698 -0.1212 | 0.345 | 0.195 | 0.099 | 0.139 | 0.185 | 0.259 | 0.213 |
| 126.9 | A | -0.0135 -0.0446 0.0073 | 0.001 | 0.012 | 0.000 | -0.002 | -0.001 | 0.004 | 0.005 |
| 139.0 | A | -0.0253 0.0411 0.0158 | 0.003 | 0.009 | 0.001 | 0.003 | -0.002 | -0.005 | 0.004 |
| 151.5 | A | -0.1916 -0.1649 -0.0944 | 0.157 | 0.116 | 0.038 | 0.067 | 0.077 | 0.135 | 0.104 |
| 161.6 | A | 0.1405 0.0110 0.1614 | 0.074 | 0.000 | 0.098 | 0.007 | 0.085 | 0.006 | 0.058 |
| 170.8 | A | -0.0498 0.1110 0.1964 | 0.008 | 0.041 | 0.130 | 0.073 | -0.033 | -0.019 | 0.060 |
| 175.0 | A | 0.3494 0.1409 -0.1184 | 0.392 | 0.064 | 0.045 | -0.054 | -0.133 | 0.158 | 0.167 |
| 181.1 | A | 0.0310 -0.0083 -0.3385 | 0.003 | 0.000 | 0.343 | 0.008 | -0.031 | -0.001 | 0.115 |
| 197.6 | A | 0.0192 0.0535 0.1402 | 0.001 | 0.007 | 0.049 | 0.019 | 0.007 | 0.003 | 0.019 |
| 200.2 | A | 0.2550 0.3079 -0.2360 | 0.159 | 0.232 | 0.137 | -0.178 | -0.148 | 0.192 | 0.176 |
| 212.6 | A | 0.0514 0.2190 0.0179 | 0.006 | 0.104 | 0.001 | 0.009 | 0.002 | 0.024 | 0.037 |
| 219.3 | A | -0.0787 -0.2749 -0.2344 | 0.013 | 0.154 | 0.112 | 0.132 | 0.038 | 0.044 | 0.093 |
| 226.7 | A | -0.1946 -0.1169 0.3141 | 0.072 | 0.026 | 0.188 | -0.070 | -0.117 | 0.043 | 0.096 |
| 232.3 | A | -0.0784 -0.0707 -0.2958 | 0.011 | 0.009 | 0.159 | 0.038 | 0.042 | 0.010 | 0.060 |
| 237.3 | A | -0.3824 -0.2599 -0.0034 | 0.255 | 0.118 | 0.000 | 0.002 | 0.002 | 0.173 | 0.124 |
| 240.6 | A | -0.1406 -0.0569 -0.3497 | 0.034 | 0.005 | 0.207 | 0.034 | 0.083 | 0.014 | 0.082 |
| 245.4 | A | -0.0719 -0.0768 -0.0467 | 0.008 | 0.010 | 0.004 | 0.006 | 0.005 | 0.009 | 0.007 |
| 251.5 | A | -0.0298 -0.0850 0.3662 | 0.001 | 0.011 | 0.208 | -0.048 | -0.017 | 0.004 | 0.074 |
| 255.7 | A | -0.5016 0.0575 0.0711 | 0.378 | 0.005 | 0.008 | 0.006 | -0.054 | -0.043 | 0.130 |
| 263.4 | A | -0.0267 -0.2483 -0.0993 | 0.001 | 0.087 | 0.014 | 0.035 | 0.004 | 0.009 | 0.034 |
| 268.8 | A | -0.3924 0.2383 0.0216 | 0.209 | 0.077 | 0.001 | 0.007 | -0.012 | -0.127 | 0.096 |
| 273.4 | A | 0.1437 -0.2442 0.0214 | 0.027 | 0.078 | 0.001 | -0.007 | 0.004 | -0.046 | 0.035 |
| 274.5 | A | -0.0868 -0.2756 -0.0690 | 0.010 | 0.099 | 0.006 | 0.025 | 0.008 | 0.031 | 0.038 |
| 278.3 | A | -0.1194 0.2108 -0.0647 | 0.018 | 0.056 | 0.005 | -0.017 | 0.010 | -0.032 | 0.027 |
| 282.8 | A | -0.2084 0.0604 -0.0021 | 0.053 | 0.004 | 0.000 | 0.000 | 0.001 | -0.015 | 0.019 |
| 283.4 | A | 0.1350 0.0556 -0.2126 | 0.022 | 0.004 | 0.055 | -0.014 | -0.035 | 0.009 | 0.027 |
| 287.0 | A | -0.1607 0.0654 -0.0779 | 0.031 | 0.005 | 0.007 | -0.006 | 0.015 | -0.013 | 0.014 |
| 289.7 | A | 0.5090 -0.1138 -0.0414 | 0.303 | 0.015 | 0.002 | 0.006 | -0.025 | -0.068 | 0.107 |
| 298.2 | A | 0.0516 -0.1321 0.1352 | 0.003 | 0.019 | 0.020 | -0.020 | 0.008 | -0.008 | 0.014 |
| 301.8 | A | 0.1989 0.0107 -0.0700 | 0.043 | 0.000 | 0.005 | -0.001 | -0.015 | 0.002 | 0.016 |
| 307.6 | A | 0.1059 0.0820 0.0485 | 0.012 | 0.007 | 0.002 | 0.004 | 0.005 | 0.009 | 0.007 |
| 316.7 | A | -0.0410 0.4484 -0.0414 | 0.002 | 0.197 | 0.002 | -0.018 | 0.002 | -0.018 | 0.067 |
| 318.2 | A | -0.3184 -0.0094 -0.0815 | 0.098 | 0.000 | 0.006 | 0.001 | 0.025 | 0.003 | 0.035 |
| 320.9 | A | 0.2545 0.1869 -0.3061 | 0.062 | 0.033 | 0.089 | -0.055 | -0.074 | 0.045 | 0.061 |
| 326.5 | A | -0.5813 -0.0010 -0.0180 | 0.311 | 0.000 | 0.000 | 0.000 | 0.010 | 0.001 | 0.104 |
| 328.2 | A | -0.2438 -0.3204 0.1788 | 0.054 | 0.094 | 0.029 | -0.052 | -0.040 | 0.071 | 0.059 |
| 330.0 | A | -0.2220 0.3425 -0.3477 | 0.044 | 0.106 | 0.109 | -0.107 | 0.070 | -0.069 | 0.086 |
| 339.3 | A | -0.1328 0.0882 0.6703 | 0.015 | 0.007 | 0.383 | 0.050 | -0.076 | -0.010 | 0.135 |
| 341.4 | A | -0.2511 -0.0324 -0.1662 | 0.053 | 0.001 | 0.023 | 0.005 | 0.035 | 0.007 | 0.026 |
| 343.5 | A | 0.0944 -0.2424 0.5728 | 0.007 | 0.049 | 0.273 | -0.116 | 0.045 | -0.019 | 0.110 |
| 351.8 | A | 0.3777 -0.1783 -0.1089 | 0.113 | 0.025 | 0.009 | 0.015 | -0.033 | -0.053 | 0.049 |
| 353.5 | A | -0.0090 -0.3984 -0.1082 | 0.000 | 0.125 | 0.009 | 0.034 | 0.001 | 0.003 | 0.045 |
| 357.9 | A | -0.3442 0.0341 -0.1751 | 0.091 | 0.001 | 0.024 | -0.005 | 0.046 | -0.009 | 0.038 |
| 365.8 | A | -0.2762 0.1655 -0.0304 | 0.056 | 0.020 | 0.001 | -0.004 | 0.006 | -0.034 | 0.026 |
| 369.6 | A | -0.3859 0.3376 -0.1165 | 0.107 | 0.082 | 0.010 | -0.028 | 0.032 | -0.094 | 0.066 |
| 373.3 | A | 0.3702 0.5614 0.1274 | 0.097 | 0.222 | 0.011 | 0.050 | 0.033 | 0.146 | 0.110 |
| 383.8 | A | -0.4767 -0.5826 0.0852 | 0.152 | 0.226 | 0.005 | -0.033 | -0.027 | 0.185 | 0.128 |
| 384.3 | A | 0.0199 0.2216 0.0999 | 0.000 | 0.033 | 0.007 | 0.015 | 0.001 | 0.003 | 0.013 |
| 385.7 | A | -0.2457 -0.1896 0.0235 | 0.040 | 0.024 | 0.000 | -0.003 | -0.004 | 0.031 | 0.021 |
| 392.8 | A | 0.1111 0.2862 -0.1861 | 0.008 | 0.052 | 0.022 | -0.034 | -0.013 | 0.020 | 0.027 |
| 397.1 | A | 0.1481 0.0746 -0.1353 | 0.014 | 0.003 | 0.011 | -0.006 | -0.012 | 0.007 | 0.010 |
| 402.4 | A | 0.1118 0.7639 -0.4447 | 0.008 | 0.354 | 0.120 | -0.206 | -0.030 | 0.052 | 0.160 |
| 407.5 | A | 0.2757 -0.0031 -0.1348 | 0.045 | 0.000 | 0.011 | 0.000 | -0.022 | -0.001 | 0.019 |
| 410.3 | A | -0.6706 0.1917 0.8133 | 0.262 | 0.021 | 0.386 | 0.091 | -0.318 | -0.075 | 0.223 |
| 414.7 | A | 0.4845 0.3237 0.3836 | 0.134 | 0.060 | 0.084 | 0.071 | 0.106 | 0.090 | 0.093 |
| 417.8 | A | 0.0188 -0.2017 -0.5299 | 0.000 | 0.023 | 0.158 | 0.060 | -0.006 | -0.002 | 0.060 |
| 422.4 | A | 0.1402 0.0623 -0.4477 | 0.011 | 0.002 | 0.110 | -0.015 | -0.035 | 0.005 | 0.041 |
| 429.5 | A | 0.1266 0.2828 0.1444 | 0.009 | 0.043 | 0.011 | 0.022 | 0.010 | 0.019 | 0.021 |
| 432.7 | A | 0.3758 -0.0845 0.1927 | 0.074 | 0.004 | 0.019 | -0.009 | 0.038 | -0.017 | 0.032 |
| 433.5 | A | 0.2847 0.6675 0.2210 | 0.042 | 0.233 | 0.026 | 0.077 | 0.033 | 0.099 | 0.100 |
| 444.2 | A | 0.0071 0.0685 -0.3896 | 0.000 | 0.002 | 0.076 | -0.013 | -0.001 | 0.000 | 0.026 |
| 447.4 | A | 0.1486 0.2851 0.1529 | 0.011 | 0.040 | 0.011 | 0.021 | 0.011 | 0.021 | 0.021 |
| 450.7 | A | 0.2941 -0.1644 0.2329 | 0.042 | 0.013 | 0.026 | -0.019 | 0.033 | -0.023 | 0.027 |
| 452.5 | A | -0.1910 -0.2168 0.1904 | 0.017 | 0.023 | 0.017 | -0.020 | -0.017 | 0.020 | 0.019 |
| 452.9 | A | -0.6791 0.5502 -0.1392 | 0.221 | 0.145 | 0.009 | -0.037 | 0.045 | -0.179 | 0.125 |
| 458.8 | A | 0.2951 -0.6585 -0.4216 | 0.041 | 0.202 | 0.083 | 0.129 | -0.058 | -0.091 | 0.109 |
| 465.5 | A | -0.1514 0.0243 0.2454 | 0.010 | 0.000 | 0.027 | 0.003 | -0.017 | -0.002 | 0.013 |
| 467.1 | A | 0.2192 0.4337 0.2051 | 0.022 | 0.085 | 0.019 | 0.040 | 0.020 | 0.043 | 0.042 |
| 471.7 | A | -0.0658 -0.1595 0.3412 | 0.002 | 0.011 | 0.051 | -0.024 | -0.010 | 0.005 | 0.022 |
| 475.5 | A | 0.0811 0.3029 0.6308 | 0.003 | 0.040 | 0.173 | 0.083 | 0.022 | 0.011 | 0.072 |
| 484.4 | A | 0.0887 0.3228 -0.1841 | 0.003 | 0.044 | 0.014 | -0.025 | -0.007 | 0.012 | 0.020 |
| 487.4 | A | -0.1743 -0.5557 0.4869 | 0.013 | 0.128 | 0.098 | -0.112 | -0.035 | 0.040 | 0.079 |
| 492.8 | A | -0.3387 -0.0036 -0.3995 | 0.046 | 0.000 | 0.065 | 0.001 | 0.055 | 0.000 | 0.037 |
| 496.3 | A | -0.2897 0.5559 0.2700 | 0.033 | 0.123 | 0.029 | 0.060 | -0.031 | -0.064 | 0.062 |
| 499.1 | A | -0.2123 0.2418 -0.0697 | 0.018 | 0.023 | 0.002 | -0.007 | 0.006 | -0.020 | 0.014 |
| 502.8 | A | 0.2010 -0.1331 0.0552 | 0.016 | 0.007 | 0.001 | -0.003 | 0.004 | -0.010 | 0.008 |
| 509.6 | A | 0.2791 0.2034 -0.0260 | 0.029 | 0.016 | 0.000 | -0.002 | -0.003 | 0.021 | 0.015 |
| 519.3 | A | 0.3318 -0.6118 0.0584 | 0.040 | 0.136 | 0.001 | -0.013 | 0.007 | -0.074 | 0.059 |
| 521.9 | A | 0.0895 0.7941 0.4368 | 0.003 | 0.227 | 0.069 | 0.125 | 0.014 | 0.026 | 0.100 |
| 525.7 | A | 0.0904 -0.4435 0.0992 | 0.003 | 0.070 | 0.003 | -0.016 | 0.003 | -0.014 | 0.025 |
| 529.8 | A | -0.2723 -0.2155 -0.1215 | 0.026 | 0.016 | 0.005 | 0.009 | 0.012 | 0.021 | 0.016 |
| 535.0 | A | -0.1168 0.7297 0.1591 | 0.005 | 0.183 | 0.009 | 0.040 | -0.006 | -0.029 | 0.065 |
| 537.1 | A | 0.3541 0.0870 -0.1750 | 0.043 | 0.003 | 0.010 | -0.005 | -0.021 | 0.010 | 0.019 |
| 539.2 | A | 0.2330 -0.8851 0.0525 | 0.018 | 0.265 | 0.001 | -0.016 | 0.004 | -0.070 | 0.095 |
| 549.0 | A | -0.2350 -0.1087 -0.0771 | 0.018 | 0.004 | 0.002 | 0.003 | 0.006 | 0.008 | 0.008 |
| 549.9 | A | -0.1258 -0.0778 0.4305 | 0.005 | 0.002 | 0.060 | -0.011 | -0.018 | 0.003 | 0.022 |
| 554.0 | A | 0.3161 -0.3022 -0.0986 | 0.032 | 0.029 | 0.003 | 0.010 | -0.010 | -0.031 | 0.021 |
| 568.8 | A | -0.1283 0.6377 -0.0827 | 0.005 | 0.123 | 0.002 | -0.016 | 0.003 | -0.025 | 0.043 |
| 569.6 | A | -0.7767 -0.6978 -0.2130 | 0.183 | 0.147 | 0.014 | 0.045 | 0.050 | 0.164 | 0.115 |
| 573.5 | A | -0.2389 0.0875 0.0371 | 0.017 | 0.002 | 0.000 | 0.001 | -0.003 | -0.006 | 0.007 |
| 576.7 | A | 0.6172 -0.5452 0.2245 | 0.112 | 0.088 | 0.015 | -0.036 | 0.041 | -0.099 | 0.072 |
| 581.0 | A | -0.4961 -0.2912 -0.4456 | 0.072 | 0.025 | 0.058 | 0.038 | 0.064 | 0.042 | 0.051 |
| 590.8 | A | 0.0593 0.6942 -0.2244 | 0.001 | 0.136 | 0.014 | -0.044 | -0.004 | 0.012 | 0.050 |
| 593.8 | A | 0.1103 -0.1080 -0.1163 | 0.003 | 0.003 | 0.004 | 0.003 | -0.004 | -0.003 | 0.003 |
| 598.6 | A | 0.0084 0.2765 -0.1700 | 0.000 | 0.021 | 0.008 | -0.013 | 0.000 | 0.001 | 0.010 |
| 605.9 | A | -0.3864 0.0113 0.1891 | 0.040 | 0.000 | 0.010 | 0.001 | -0.020 | -0.001 | 0.017 |
| 610.3 | A | 0.5318 -0.0377 1.6251 | 0.075 | 0.000 | 0.696 | -0.016 | 0.228 | -0.005 | 0.257 |
| 610.9 | A | 0.8682 0.0493 -0.9478 | 0.198 | 0.001 | 0.236 | -0.012 | -0.217 | 0.011 | 0.145 |
| 619.9 | A | -0.7823 -0.1358 0.2167 | 0.156 | 0.005 | 0.012 | -0.008 | -0.043 | 0.027 | 0.058 |
| 633.5 | A | -0.4007 0.0374 -0.1996 | 0.039 | 0.000 | 0.010 | -0.002 | 0.020 | -0.004 | 0.016 |
| 635.0 | A | 0.5557 0.4867 0.2474 | 0.075 | 0.058 | 0.015 | 0.029 | 0.033 | 0.066 | 0.049 |
| 645.7 | A | -0.6780 0.1329 0.4217 | 0.108 | 0.004 | 0.042 | 0.013 | -0.067 | -0.021 | 0.051 |
| 652.9 | A | -0.3727 0.3228 -0.2070 | 0.032 | 0.024 | 0.010 | -0.015 | 0.018 | -0.028 | 0.022 |
| 659.0 | A | -0.2748 0.2532 0.4424 | 0.017 | 0.014 | 0.044 | 0.025 | -0.027 | -0.016 | 0.025 |
| 663.3 | A | -0.3685 0.1173 0.2160 | 0.030 | 0.003 | 0.010 | 0.006 | -0.018 | -0.010 | 0.015 |
| 665.7 | A | 0.0900 -0.1614 -0.0666 | 0.002 | 0.006 | 0.001 | 0.002 | -0.001 | -0.003 | 0.003 |
| 670.5 | A | -0.0274 -0.3080 -0.0677 | 0.000 | 0.021 | 0.001 | 0.005 | 0.000 | 0.002 | 0.007 |
| 678.1 | A | -0.4584 0.6459 -0.1834 | 0.045 | 0.089 | 0.007 | -0.025 | 0.018 | -0.063 | 0.047 |
| 688.1 | A | -0.4275 -0.3153 -0.1666 | 0.038 | 0.021 | 0.006 | 0.011 | 0.015 | 0.028 | 0.021 |
| 695.1 | A | 0.3760 -0.0936 0.2405 | 0.029 | 0.002 | 0.012 | -0.005 | 0.018 | -0.007 | 0.014 |
| 700.3 | A | -0.3505 0.5224 -0.1738 | 0.025 | 0.055 | 0.006 | -0.018 | 0.012 | -0.037 | 0.028 |
| 703.3 | A | 0.3852 0.0261 -0.1622 | 0.029 | 0.000 | 0.005 | -0.001 | -0.012 | 0.002 | 0.012 |
| 713.3 | A | 0.1353 -0.0049 0.1904 | 0.004 | 0.000 | 0.007 | 0.000 | 0.005 | 0.000 | 0.004 |
| 716.2 | A | 0.4929 -0.4572 -0.5316 | 0.047 | 0.040 | 0.054 | 0.047 | -0.050 | -0.043 | 0.047 |
| 725.0 | A | -0.2067 -0.2340 0.2648 | 0.008 | 0.010 | 0.013 | -0.012 | -0.010 | 0.009 | 0.010 |
| 729.5 | A | 0.2566 0.5596 -0.1581 | 0.012 | 0.058 | 0.005 | -0.016 | -0.007 | 0.027 | 0.025 |
| 734.7 | A | 0.0323 0.3469 0.0661 | 0.000 | 0.022 | 0.001 | 0.004 | 0.000 | 0.002 | 0.008 |
| 735.3 | A | 0.0686 -0.2034 -0.2669 | 0.001 | 0.008 | 0.013 | 0.010 | -0.003 | -0.003 | 0.007 |
| 745.8 | A | 0.1069 -0.3291 0.2115 | 0.002 | 0.019 | 0.008 | -0.012 | 0.004 | -0.006 | 0.010 |
| 750.2 | A | 0.4798 0.1278 0.4155 | 0.040 | 0.003 | 0.030 | 0.009 | 0.035 | 0.011 | 0.024 |
| 753.3 | A | 0.1686 0.5339 -0.7118 | 0.005 | 0.049 | 0.088 | -0.066 | -0.021 | 0.016 | 0.047 |
| 763.8 | A | 0.1247 -0.0381 -0.4748 | 0.003 | 0.000 | 0.038 | 0.003 | -0.010 | -0.001 | 0.014 |
| 769.7 | A | -0.1246 0.3017 -0.1323 | 0.003 | 0.015 | 0.003 | -0.007 | 0.003 | -0.006 | 0.007 |
| 773.2 | A | -0.1508 0.1369 -0.0389 | 0.004 | 0.003 | 0.000 | -0.001 | 0.001 | -0.003 | 0.002 |
| 783.4 | A | -0.1567 0.0322 0.5542 | 0.004 | 0.000 | 0.049 | 0.003 | -0.014 | -0.001 | 0.018 |
| 791.8 | A | -0.2302 -0.2628 0.1510 | 0.008 | 0.011 | 0.004 | -0.006 | -0.005 | 0.009 | 0.008 |
| 797.2 | A | 0.4254 0.2937 0.3569 | 0.028 | 0.013 | 0.020 | 0.016 | 0.023 | 0.019 | 0.020 |
| 803.3 | A | -0.1611 -0.3117 -0.1953 | 0.004 | 0.015 | 0.006 | 0.009 | 0.005 | 0.008 | 0.008 |
| 822.8 | A | -0.0243 -0.0252 0.0237 | 0.000 | 0.000 | 0.000 | 0.000 | 0.000 | 0.000 | 0.000 |
| 829.9 | A | 0.2779 0.3353 0.2150 | 0.011 | 0.016 | 0.007 | 0.010 | 0.009 | 0.013 | 0.011 |
| 839.8 | A | 0.3162 -0.2710 -0.2120 | 0.014 | 0.010 | 0.006 | 0.008 | -0.009 | -0.012 | 0.010 |
| 847.4 | A | 0.3138 -0.0386 0.2124 | 0.013 | 0.000 | 0.006 | -0.001 | 0.009 | -0.002 | 0.007 |
| 857.8 | A | 0.2320 -0.0887 0.4369 | 0.007 | 0.001 | 0.025 | -0.005 | 0.014 | -0.003 | 0.011 |
| 870.9 | A | -0.3192 -0.3994 0.1723 | 0.013 | 0.021 | 0.004 | -0.009 | -0.007 | 0.017 | 0.013 |
| 922.3 | A | -0.2046 0.3084 -0.3027 | 0.005 | 0.011 | 0.011 | -0.011 | 0.007 | -0.007 | 0.009 |

With ε∞, the static permittivity is:

```
11.716   0.986  -1.645
 0.986  12.079  -0.121
-1.645  -0.121  12.878
```

Its principal values are 10.24, 12.17 and 14.26, with a mean of 12.22, of which the lattice gives 72%. It is the value at fixed cell shape, harmonic and at 0 K.

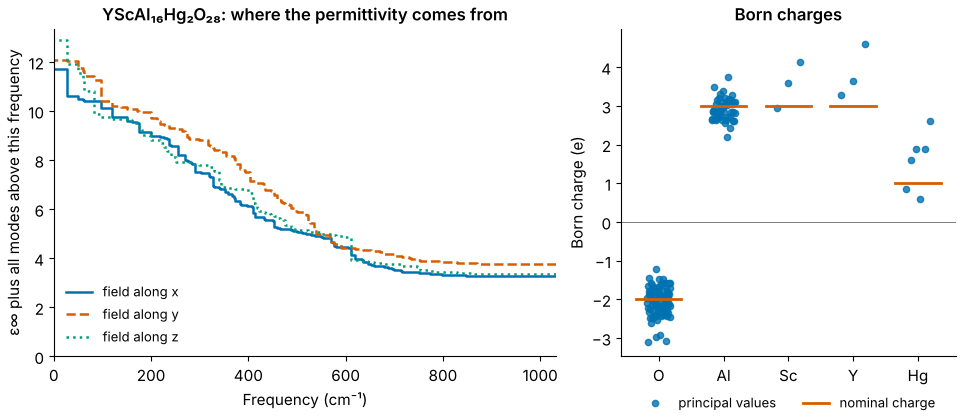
Left: the diagonal entries of the permittivity of polymorph F2 of YScAl16Hg2O28, as ε∞ plus what each real polar mode adds, summed from the highest mode down, so that they reach the static values at zero frequency. Right: the three principal values of the Born charge of each site, by element.

### Longitudinal modes

A long longitudinal wave of polarisation carries its own field, which stiffens it. For a wave along the unit vector q, the dynamical matrix gains 4π(e²/4πε₀) (q·p)(q·p)′/(V q·ε∞·q) between any two polar modes. The table has the polar modes' frequencies in cm⁻¹, in order, without that field and for waves along each axis. A row needn't be one mode throughout, since the field mixes them.

| No field | q along x | q along y | q along z |
| --- | --- | --- | --- |
| 27.8 | 29.2 | 27.8 | 28.8 |
| 49.0 | 49.2 | 49.6 | 49.7 |
| 59.9 | 60.1 | 60.1 | 60.3 |
| 62.9 | 63.0 | 63.5 | 64.3 |
| 83.0 | 83.0 | 83.4 | 86.8 |
| 97.0 | 98.2 | 100.8 | 97.8 |
| 120.4 | 122.3 | 121.6 | 121.1 |
| 126.9 | 126.9 | 127.0 | 126.9 |
| 139.0 | 139.1 | 139.1 | 139.0 |
| 151.5 | 152.4 | 152.3 | 151.7 |
| 161.6 | 162.1 | 161.6 | 162.2 |
| 170.8 | 170.9 | 171.1 | 171.6 |
| 175.0 | 178.1 | 175.5 | 175.3 |
| 181.1 | 181.1 | 181.1 | 184.1 |
| 197.6 | 197.6 | 197.6 | 197.9 |
| 200.2 | 201.6 | 202.0 | 201.7 |
| 212.6 | 212.7 | 213.5 | 212.6 |
| 219.3 | 219.4 | 220.9 | 220.1 |
| 226.7 | 227.3 | 227.0 | 228.2 |
| 232.3 | 232.4 | 232.4 | 234.1 |
| 237.3 | 239.2 | 238.6 | 237.3 |
| 240.6 | 241.2 | 240.7 | 243.3 |
| 245.4 | 245.5 | 245.5 | 245.5 |
| 251.5 | 251.5 | 251.6 | 254.9 |
| 255.7 | 259.3 | 255.7 | 256.3 |
| 263.4 | 263.4 | 264.1 | 263.7 |
| 268.8 | 271.1 | 269.4 | 268.8 |
| 273.4 | 273.8 | 273.7 | 273.4 |
| 274.5 | 274.7 | 276.0 | 274.6 |
| 278.3 | 278.5 | 279.5 | 278.4 |
| 282.8 | 283.1 | 282.9 | 282.8 |
| 283.4 | 283.8 | 283.5 | 284.3 |
| 287.0 | 287.2 | 287.1 | 287.1 |
| 289.7 | 294.6 | 289.9 | 289.7 |
| 298.2 | 298.3 | 298.4 | 298.5 |
| 301.8 | 302.6 | 301.8 | 301.9 |
| 307.6 | 307.8 | 307.7 | 307.7 |
| 316.7 | 316.7 | 318.2 | 316.7 |
| 318.2 | 319.0 | 318.5 | 318.2 |
| 320.9 | 321.5 | 321.4 | 321.7 |
| 326.5 | 327.9 | 326.5 | 326.5 |
| 328.2 | 329.6 | 328.8 | 328.4 |
| 330.0 | 334.3 | 332.2 | 331.0 |
| 339.3 | 339.5 | 339.4 | 341.0 |
| 341.4 | 342.6 | 341.4 | 341.8 |
| 343.5 | 343.8 | 344.1 | 351.0 |
| 351.8 | 353.5 | 351.9 | 352.8 |
| 353.5 | 353.6 | 355.2 | 354.7 |
| 357.9 | 359.8 | 357.9 | 359.3 |
| 365.8 | 366.6 | 366.0 | 365.8 |
| 369.6 | 371.1 | 370.2 | 369.9 |
| 373.3 | 376.1 | 375.9 | 373.6 |
| 383.8 | 384.3 | 384.2 | 383.8 |
| 384.3 | 385.2 | 385.5 | 384.4 |
| 385.7 | 389.3 | 388.1 | 385.7 |
| 392.8 | 393.1 | 393.7 | 393.0 |
| 397.1 | 397.4 | 397.1 | 397.2 |
| 402.4 | 402.6 | 407.5 | 403.5 |
| 407.5 | 407.9 | 408.2 | 407.6 |
| 410.3 | 413.0 | 411.1 | 413.3 |
| 414.7 | 417.8 | 416.2 | 416.0 |
| 417.8 | 421.3 | 418.8 | 420.8 |
| 422.4 | 424.0 | 422.5 | 428.5 |
| 429.5 | 429.7 | 429.9 | 430.6 |
| 432.7 | 433.2 | 432.7 | 433.0 |
| 433.5 | 437.6 | 438.2 | 436.3 |
| 444.2 | 444.2 | 444.3 | 446.2 |
| 447.4 | 447.6 | 447.9 | 448.0 |
| 450.7 | 451.0 | 450.8 | 451.3 |
| 452.5 | 452.6 | 452.6 | 452.8 |
| 452.9 | 457.8 | 455.0 | 453.8 |
| 458.8 | 464.2 | 463.5 | 461.3 |
| 465.5 | 466.2 | 465.5 | 466.1 |
| 467.1 | 471.2 | 470.1 | 467.8 |
| 471.7 | 473.0 | 472.4 | 472.5 |
| 475.5 | 475.9 | 476.9 | 481.2 |
| 484.4 | 484.6 | 485.0 | 484.8 |
| 487.4 | 487.9 | 490.5 | 490.5 |
| 492.8 | 494.1 | 492.8 | 495.4 |
| 496.3 | 497.7 | 498.4 | 499.0 |
| 499.1 | 500.5 | 501.2 | 502.6 |
| 502.8 | 504.1 | 503.3 | 505.3 |
| 509.6 | 511.2 | 509.9 | 509.7 |
| 519.3 | 520.9 | 520.1 | 519.3 |
| 521.9 | 522.2 | 524.6 | 525.0 |
| 525.7 | 525.9 | 528.4 | 526.6 |
| 529.8 | 530.7 | 530.3 | 530.2 |
| 535.0 | 535.1 | 536.7 | 535.4 |
| 537.1 | 538.2 | 537.2 | 537.8 |
| 539.2 | 540.6 | 548.8 | 539.2 |
| 549.0 | 549.4 | 549.9 | 549.0 |
| 549.9 | 550.2 | 552.3 | 552.5 |
| 554.0 | 555.1 | 558.1 | 554.3 |
| 568.8 | 568.8 | 569.1 | 568.9 |
| 569.6 | 572.3 | 573.4 | 570.0 |
| 573.5 | 574.0 | 574.9 | 573.5 |
| 576.7 | 579.3 | 580.4 | 577.0 |
| 581.0 | 588.2 | 586.5 | 582.5 |
| 590.8 | 590.9 | 593.7 | 591.1 |
| 593.8 | 594.0 | 598.0 | 593.8 |
| 598.6 | 598.6 | 605.9 | 598.7 |
| 605.9 | 606.4 | 610.3 | 605.9 |
| 610.3 | 610.5 | 610.8 | 610.7 |
| 610.9 | 616.2 | 619.1 | 619.7 |
| 619.9 | 629.0 | 626.0 | 633.1 |
| 633.5 | 634.1 | 633.5 | 634.6 |
| 635.0 | 641.1 | 643.9 | 643.4 |
| 645.7 | 651.6 | 647.2 | 652.1 |
| 652.9 | 657.9 | 655.9 | 656.4 |
| 659.0 | 661.7 | 661.3 | 662.8 |
| 663.3 | 665.6 | 663.7 | 665.6 |
| 665.7 | 670.5 | 666.3 | 670.4 |
| 670.5 | 673.2 | 672.0 | 677.0 |
| 678.1 | 684.1 | 685.6 | 686.0 |
| 688.1 | 692.3 | 692.8 | 691.1 |
| 695.1 | 698.1 | 695.3 | 697.9 |
| 700.3 | 702.0 | 703.3 | 701.7 |
| 703.3 | 711.4 | 708.5 | 705.1 |
| 713.3 | 713.7 | 713.3 | 713.7 |
| 716.2 | 724.1 | 720.8 | 722.5 |
| 725.0 | 728.3 | 725.7 | 728.0 |
| 729.5 | 734.7 | 733.1 | 731.1 |
| 734.7 | 735.2 | 735.2 | 734.8 |
| 735.3 | 742.5 | 742.5 | 737.7 |
| 745.8 | 746.2 | 748.7 | 746.3 |
| 750.2 | 753.0 | 750.6 | 751.0 |
| 753.3 | 763.3 | 763.8 | 761.0 |
| 763.8 | 768.8 | 767.0 | 769.4 |
| 769.7 | 772.1 | 772.8 | 773.1 |
| 773.2 | 780.1 | 783.2 | 776.9 |
| 783.4 | 785.9 | 785.5 | 791.3 |
| 791.8 | 793.3 | 794.3 | 794.8 |
| 797.2 | 802.7 | 800.8 | 802.6 |
| 803.3 | 818.5 | 818.6 | 822.7 |
| 822.8 | 822.8 | 822.8 | 825.6 |
| 829.9 | 833.6 | 835.7 | 835.3 |
| 839.8 | 843.7 | 847.2 | 843.4 |
| 847.4 | 854.5 | 850.5 | 850.4 |
| 857.8 | 864.4 | 858.4 | 869.4 |
| 870.9 | 890.6 | 884.0 | 890.8 |
| 922.3 | 925.7 | 927.2 | 929.9 |

The Lyddane–Sachs–Teller relation checks the bookkeeping: the product of the squared frequencies with the field, over that without it, has to equal ε(0)/ε∞ along q. Along x the product is 3.583, and 11.716/3.270 = 3.583. Along y the product is 3.199, and 12.079/3.775 = 3.199. Along z the product is 3.830, and 12.878/3.363 = 3.830.

Over all directions the highest polar vibration reaches 936 cm⁻¹, against 922 without the field.

### Error bars

The response was calculated again on the same structure in HSE06, from a mesh of 2×2×2, to see how much rests on the functional. That run printed:

```
  ε∞ (high-frequency dielectric tensor):
        3.186000     0.080359     0.018744
        0.080359     3.626858     0.007567
        0.018744     0.007567     3.253855
  Born effective charges Z* (e; rows j = field, columns β = displacement):
    site 0:
        -1.99875   -0.05287   -0.02103
        -0.03532   -2.02499    0.12625
         0.02322    0.11591   -1.69330
    site 1:
        -1.58068    0.41772    0.17599
         0.37748   -2.78096   -0.23005
         0.04656   -0.33315   -2.37418
    site 2:
        -2.08798    0.02523    0.21069
        -0.00927   -1.84714   -0.06656
         0.30164   -0.03324   -2.00045
    site 3:
        -1.91613    0.17271   -0.08374
         0.12805   -2.29767    0.19760
        -0.13991    0.23030   -1.96791
    site 4:
        -1.88190    0.06204   -0.32726
         0.07775   -1.88796   -0.10452
        -0.32920    0.01882   -1.96294
    site 5:
        -2.01442   -0.17853   -0.27205
        -0.19569   -2.07629   -0.36540
        -0.34674   -0.30840   -1.98404
    site 6:
        -2.01828   -0.01430   -0.25959
         0.00170   -2.13109    0.07031
        -0.35306    0.04764   -2.22985
    site 7:
        -1.77629   -0.02003    0.16357
         0.01165   -2.04136   -0.07981
         0.20797    0.10066   -2.23409
    site 8:
        -1.77642    0.01307   -0.13335
         0.06201   -1.77702    0.32411
        -0.10903   -0.05460   -2.39657
    site 9:
        -2.07165    0.00860    0.08987
         0.03043   -2.12101    0.05096
         0.13020    0.10670   -2.28319
    site 10:
        -2.12927   -0.06656    0.07280
        -0.02521   -2.82425   -0.54779
         0.00582   -0.27646   -1.36609
    site 11:
        -2.14098   -0.12478   -0.13636
        -0.05957   -1.90654    0.18671
        -0.06272    0.17684   -2.29817
    site 12:
        -2.15325    0.06103    0.12337
         0.08819   -1.72579   -0.16183
         0.35038   -0.10066   -2.33704
    site 13:
        -2.04805    0.03018    0.21740
         0.09226   -1.95735   -0.03060
         0.21435   -0.06159   -2.03196
    site 14:
        -2.08326    0.02447    0.43010
        -0.02660   -1.92159   -0.04988
         0.37986   -0.01303   -1.72064
    site 15:
        -1.89686   -0.10600    0.40818
        -0.23735   -2.58199    0.27123
         0.35133    0.31746   -2.24659
    site 16:
        -1.93826    0.08885   -0.38364
         0.10471   -2.19451   -0.17215
        -0.32648   -0.16873   -2.08209
    site 17:
        -1.87159    0.02783    0.11584
         0.09092   -1.97114    0.29134
         0.03751    0.42869   -1.93143
    site 18:
        -2.02953   -0.12865    0.35074
        -0.03766   -2.10207   -0.13621
         0.37736   -0.07844   -1.73278
    site 19:
        -1.92568   -0.12247    0.12968
        -0.21069   -2.02395    0.14442
         0.20907    0.17767   -2.15890
    site 20:
        -1.84300    0.09271    0.34509
         0.02940   -2.15841    0.15259
         0.35548    0.10536   -2.11673
    site 21:
        -1.88979   -0.04197   -0.26646
        -0.09072   -1.96102    0.12208
        -0.34350    0.09952   -1.93225
    site 22:
        -2.26471   -0.62182   -0.16568
        -0.57965   -2.55129    0.17874
        -0.06778    0.21148   -1.98884
    site 23:
        -1.99839   -0.13797   -0.23397
        -0.13910   -2.04745   -0.18079
        -0.22164   -0.23177   -2.04267
    site 24:
        -2.19357   -0.04826    0.14281
        -0.05105   -1.88290    0.05830
         0.16350   -0.11781   -1.96737
    site 25:
        -2.07321    0.10931   -0.27406
         0.00135   -2.00496   -0.28294
        -0.28145   -0.25012   -1.91716
    site 26:
        -2.04093   -0.04349    0.17192
        -0.04066   -1.87382    0.06909
         0.10954   -0.04170   -1.76191
    site 27:
        -1.88077    0.08316   -0.28950
         0.15957   -2.24027   -0.29216
        -0.27692   -0.23685   -2.04893
    site 28:
         2.66990   -0.02606   -0.08732
        -0.01166    2.64275    0.03805
         0.06275   -0.05108    2.85342
    site 29:
         2.94047   -0.05920    0.00298
        -0.16640    3.37643    0.18698
        -0.16758    0.23204    2.90827
    site 30:
         3.03809   -0.07012    0.07622
        -0.04734    2.84585    0.09170
         0.17592    0.03584    2.70106
    site 31:
         3.14358   -0.05366   -0.06299
         0.05322    2.83046    0.02411
        -0.00598   -0.07758    2.61502
    site 32:
         2.81694    0.04407    0.03911
         0.10935    2.80947   -0.09059
        -0.19949   -0.02200    3.13336
    site 33:
         3.01326    0.00576   -0.05363
        -0.04446    2.74913   -0.00084
         0.13966   -0.03779    3.25269
    site 34:
         2.85845    0.05713   -0.01013
         0.13026    3.05833    0.07516
        -0.09420    0.06203    2.77936
    site 35:
         2.94495    0.10069    0.09912
        -0.08774    3.39563   -0.03044
         0.11067   -0.03458    2.64863
    site 36:
         2.88973   -0.00821   -0.07104
        -0.02958    3.04482   -0.02825
        -0.07149   -0.14361    3.08582
    site 37:
         2.86427   -0.02898   -0.36698
         0.09744    2.63881   -0.04765
        -0.12013    0.06451    2.83118
    site 38:
         3.11124   -0.30703   -0.37072
        -1.00628    2.99695   -0.05775
        -0.22181   -0.26795    2.93595
    site 39:
         3.10533   -0.13144    0.06289
         0.09589    3.17234   -0.06674
         0.05600   -0.10604    2.68946
    site 40:
         2.76321    0.10866    0.21969
         0.10792    2.90739    0.41080
         0.00859    0.12180    2.63885
    site 41:
         2.87500   -0.00845    0.08752
         0.01764    3.04125    0.00018
         0.13534   -0.01495    3.20887
    site 42:
         2.98439    0.12814    0.10012
        -0.02704    2.86476    0.03088
         0.18452    0.15014    2.66424
    site 43:
         2.85582    0.11446   -0.11829
        -0.04590    2.84242   -0.04981
        -0.37136    0.01046    2.81203
    site 44:
         2.99180   -0.07312    0.22229
         0.05233    3.52679    0.06720
         0.08805    0.05608    4.10600
    site 45:
         4.04253    0.12325    0.05175
         0.89285    4.00300   -0.13476
         0.11151   -0.13812    3.47410
    site 46:
         1.02553    0.39655   -0.07262
         0.37867    1.65789    0.01406
        -0.16424    0.02337    1.58639
    site 47:
         0.58910    0.17833   -0.04929
         0.01386    2.51032    0.02464
        -0.06209    0.30693    1.88341
  Z* charge neutrality: 2.561e-1 e pre-enforcement
  solved inside a basis spanned on kpoints, on 6×6×4 k-points, taken by the longest dipole's decay: ε∞ is read to err by 3.1e-2, Z* by 2.2e-1 e
```

Its mean ε∞ is 3.3556, and its Born charges differ from the first run's by at most 0.066 e. Our DFT code puts this run's own error in ε∞ at 0.031.

The mean of ε∞ is 3.47 ± 0.02. Worked out again, it changes by 0.015 with ε∞ raised by the program's estimate of its error. With the field's response in HSE06 instead it is 3.36, which the error bar leaves out.

The mean static permittivity is 12.22 ± 0.08. Worked out again, it changes by 0.067 with every frequency raised by 0.32%, as the tests moved the first frozen mode, with its noise added in quadrature; by 0.024 with the Born charges raised by the program's estimate of their error; by 0.015 with ε∞ raised by the program's estimate of its error. In quadrature those give 0.073. With the field's response in HSE06 instead it is 12.01, which the error bar leaves out.

The error bars are numerical, and rounded up. They leave out the functional's own error, which is usually the larger, and all effects of temperature.

```
Our DFT code, r²SCAN, ε∞ and the Born charges: 48 atoms (P1 at rest), 3×3×2 k-points, 500 eV, 5 s on one NVIDIA H100 GPU
Our DFT code, HSE06, ε∞ and the Born charges: 48 atoms (P1 at rest), 2×2×2 k-points, 500 eV, 15.7 min on one NVIDIA H100 GPU
```

### Limits

The static value is harmonic, at 0 K and fixed cell shape, and leaves out any conduction by ions or electrons.

## Raman spectrum: polymorph F2 of YScAl16Hg2O28

The state of this polymorph that was run is F2-1.

### The Raman tensors

A vibration scatters light if it changes the polarisability. The modes are from r²SCAN+rVV10. Third-order perturbation theory in r²SCAN, in our DFT code, gives how a shift of each atom changes the cell's polarisability. It also gives an estimate of its own error.

It returned these slopes of the polarisability in Å², for a shift of each atom along each axis, and 0.0653 Å² as its estimate of any one's error. They were then made to sum to zero over the atoms, and averaged over the symmetry.

| Atom | Shift | xx | yy | zz | yz | xz | xy |
| --- | --- | --- | --- | --- | --- | --- | --- |
| O1 | x | 0.8395 | -0.6998 | 0.2005 | 0.3694 | -0.0671 | -0.2636 |
| O1 | y | -0.2760 | 0.1097 | 0.0951 | -1.3895 | 0.1528 | -0.4451 |
| O1 | z | -1.1830 | -1.4498 | -0.1141 | 0.4116 | -0.0518 | -0.1140 |
| O2 | x | 1.0360 | -1.8306 | -1.2440 | 0.8510 | 0.0146 | 0.3382 |
| O2 | y | 0.7841 | 2.0757 | 0.3898 | -2.2059 | 1.0635 | -0.5855 |
| O2 | z | 1.1564 | -2.0881 | 0.9445 | -1.4601 | 0.6294 | 0.8347 |
| O3 | x | 0.3007 | -0.3468 | -0.2380 | 0.2398 | -0.1421 | 0.2509 |
| O3 | y | 0.1820 | 0.5461 | 0.6413 | -0.1746 | 0.3007 | 0.0889 |
| O3 | z | -0.9110 | -0.3378 | -1.1729 | 0.0992 | -0.3348 | -0.2816 |
| O4 | x | 0.6246 | 0.0818 | -0.0407 | 0.0717 | -0.1002 | -0.1705 |
| O4 | y | 0.5009 | 0.9050 | 1.2907 | 1.3586 | -0.0626 | 0.4200 |
| O4 | z | -0.7139 | 1.3744 | -2.3097 | -0.1463 | -0.0539 | -0.9270 |
| O5 | x | 1.9288 | -0.2110 | 1.9968 | -0.3229 | 0.2749 | 0.1157 |
| O5 | y | 0.0869 | -0.1098 | -0.0154 | -0.0970 | -0.4020 | -0.2242 |
| O5 | z | 0.5059 | 0.1914 | 2.5110 | -0.1659 | 0.7099 | -0.1193 |
| O6 | x | 0.2672 | -0.2797 | -0.3053 | 0.1791 | -0.0630 | -0.1799 |
| O6 | y | -1.3918 | -1.0224 | -0.8495 | 0.5831 | 0.2135 | 0.1825 |
| O6 | z | -0.3801 | 0.3987 | -2.2851 | 0.6346 | 0.3046 | 1.0611 |
| O7 | x | -0.6550 | -0.1338 | -1.2935 | 0.5658 | -0.8203 | 0.0480 |
| O7 | y | -0.0266 | 0.2798 | 0.3389 | -0.0570 | 0.1365 | -0.3295 |
| O7 | z | -0.9572 | 0.2927 | -0.9243 | 0.6063 | -0.5182 | 0.1484 |
| O8 | x | -0.7113 | -0.0597 | -1.0966 | 0.1337 | -0.1627 | -0.3454 |
| O8 | y | -0.3660 | 0.1019 | -1.6150 | 0.5427 | 0.1314 | 0.1719 |
| O8 | z | 0.6459 | 3.6955 | 3.4807 | -0.1677 | -0.2732 | 0.8815 |
| O9 | x | 0.0852 | 0.1342 | -0.0236 | -0.1778 | -0.0250 | -0.0556 |
| O9 | y | 0.0245 | 2.9134 | 1.0713 | -0.7860 | -0.1667 | -0.1720 |
| O9 | z | -1.3067 | -1.0257 | -0.0808 | 0.6090 | -0.6859 | -0.7047 |
| O10 | x | -0.1590 | 0.0585 | 0.2520 | -0.0041 | 0.4066 | 0.0722 |
| O10 | y | 0.0824 | 0.0521 | 0.4456 | -0.4300 | 0.0704 | -0.1557 |
| O10 | z | -0.7607 | -1.1598 | -1.5832 | 0.5350 | -0.6227 | -0.2612 |
| O11 | x | -0.3868 | 3.7420 | -0.1158 | -0.2057 | -0.6618 | -3.2718 |
| O11 | y | -4.7160 | -26.6616 | -3.9717 | -2.2974 | -0.0624 | 1.3798 |
| O11 | z | -0.6212 | -4.3358 | -4.0793 | -1.7860 | 0.0457 | -0.3356 |
| O12 | x | -0.2509 | -0.4997 | -0.2357 | -0.1887 | 0.2834 | 0.1258 |
| O12 | y | 0.0874 | 0.0998 | -0.3873 | 0.3948 | -0.0626 | 0.0379 |
| O12 | z | 0.1029 | 0.8848 | -0.3110 | 0.2822 | -0.2745 | -0.1241 |
| O13 | x | 1.1158 | 1.3135 | 1.7073 | -0.2247 | 1.2657 | 0.0174 |
| O13 | y | -0.0572 | 0.3001 | -0.8171 | 0.7935 | -0.3144 | 0.2994 |
| O13 | z | -0.3491 | -1.0592 | -4.1252 | -0.1963 | -1.6951 | -0.3140 |
| O14 | x | -0.1567 | -0.1854 | -0.8503 | -0.4894 | -0.6305 | -0.3082 |
| O14 | y | 0.0979 | -0.4221 | -0.1617 | -0.2920 | -0.1447 | 0.2259 |
| O14 | z | -0.7019 | -0.6259 | -0.6107 | 0.6072 | -0.5810 | 0.0339 |
| O15 | x | -0.8226 | -0.8111 | -1.2880 | 0.4063 | -0.6946 | -0.1831 |
| O15 | y | -0.2628 | 0.3299 | 0.0186 | 0.5608 | 0.1457 | -1.1073 |
| O15 | z | 0.5689 | 0.5425 | 2.5724 | -0.1221 | 0.1135 | 0.3565 |
| O16 | x | -0.4438 | -1.4081 | -1.0572 | -0.1725 | -0.0880 | -0.9934 |
| O16 | y | -2.6707 | -3.2038 | -0.7226 | -2.0708 | -0.1817 | 0.0322 |
| O16 | z | 0.8622 | -1.4377 | 0.4422 | 0.6547 | 0.8069 | -0.2371 |
| O17 | x | -0.4878 | -0.1484 | -0.2091 | 0.5813 | -0.0266 | 0.2372 |
| O17 | y | -0.3994 | -0.2829 | -0.8689 | -0.1092 | 0.2160 | 0.1708 |
| O17 | z | -0.4416 | 0.1531 | -0.6400 | 0.0857 | 0.0389 | 0.2799 |
| O18 | x | -0.2896 | -0.6856 | -0.1544 | 0.3153 | 0.7207 | 0.2474 |
| O18 | y | -0.3443 | -1.8288 | 0.5589 | -0.1848 | -0.2536 | -0.2979 |
| O18 | z | 0.8073 | -0.0922 | -0.9966 | 0.1892 | -0.1776 | 0.2953 |
| O19 | x | -1.2005 | -0.7851 | -0.7465 | 0.4095 | -0.5512 | -0.4319 |
| O19 | y | -0.3484 | 1.1329 | 0.6397 | 0.0230 | 0.2315 | -0.6353 |
| O19 | z | 0.4366 | 1.8822 | 3.0710 | 0.0575 | 0.0791 | 0.0012 |
| O20 | x | 0.8098 | 1.1135 | -0.1128 | 0.1294 | 0.2807 | -0.4720 |
| O20 | y | 0.4712 | 0.5965 | -0.2245 | 0.4904 | 0.0419 | 0.1017 |
| O20 | z | -0.8365 | 0.6673 | -1.2579 | -0.3860 | -0.7881 | -0.0524 |
| O21 | x | 0.4218 | 0.3416 | 0.7527 | -0.1662 | 0.3207 | 0.1232 |
| O21 | y | -0.0370 | -0.4461 | -0.7733 | -0.4716 | -0.1795 | 0.1817 |
| O21 | z | -0.0794 | -0.1370 | 0.2327 | -0.1471 | 0.1094 | -0.3342 |
| O22 | x | 1.1547 | -0.3972 | 1.3878 | -0.2189 | -0.0056 | -0.2581 |
| O22 | y | -0.2769 | 0.1778 | 0.1522 | -0.4908 | 0.0033 | -0.4179 |
| O22 | z | 0.2623 | 0.1560 | 2.0786 | 0.1639 | 0.4910 | -0.1792 |
| O23 | x | 2.2973 | 10.5242 | 3.3572 | -1.2669 | -0.9575 | 0.5043 |
| O23 | y | 1.2361 | 12.5926 | 4.1091 | -0.1530 | -0.0521 | 1.2946 |
| O23 | z | -1.9061 | -2.9300 | -2.1078 | 0.0877 | 0.7850 | -1.7107 |
| O24 | x | -0.1144 | 0.8897 | 0.3737 | -0.2506 | -0.6961 | -0.1823 |
| O24 | y | 0.4722 | -0.0808 | 0.4902 | 0.0497 | -0.0720 | 0.3450 |
| O24 | z | -1.0581 | -0.2939 | -1.5999 | -0.1368 | -0.0735 | -0.1684 |
| O25 | x | -1.1107 | -1.1344 | -0.2742 | -0.0908 | 0.4738 | -0.3633 |
| O25 | y | 0.5144 | 0.1870 | 0.1048 | 0.6072 | 0.0861 | -0.4635 |
| O25 | z | 0.4123 | -0.2139 | -1.8854 | 0.2129 | 0.0826 | 0.4070 |
| O26 | x | 0.8102 | 0.4739 | 0.3274 | -0.3683 | -0.2526 | -0.3574 |
| O26 | y | 0.7779 | 0.8280 | 0.5598 | -0.2724 | -0.3179 | -0.4641 |
| O26 | z | 0.6418 | 0.0425 | 1.7735 | -0.4526 | -0.1064 | -0.3145 |
| O27 | x | 0.3941 | 0.2448 | -0.0996 | -0.4454 | 0.8028 | -0.1752 |
| O27 | y | -0.4669 | -0.4307 | -0.1441 | 0.5897 | -0.0558 | -0.4842 |
| O27 | z | 1.3519 | 0.6118 | 0.4176 | 0.3062 | -0.5365 | -0.3677 |
| O28 | x | -0.1743 | -2.3718 | -0.3850 | -0.4909 | 0.4942 | 0.0613 |
| O28 | y | 0.2822 | 3.6359 | 0.6496 | 0.7251 | -0.1881 | -0.4498 |
| O28 | z | -0.0005 | -2.2076 | -2.5981 | 1.2818 | 0.2991 | -0.0928 |
| Al1 | x | -0.6129 | 1.0655 | -0.1771 | -0.1521 | 0.2241 | 0.2586 |
| Al1 | y | 0.4299 | 0.0687 | 0.0996 | -0.3208 | 0.3013 | 0.6026 |
| Al1 | z | -1.1942 | 1.6861 | -3.4491 | 0.8824 | -0.2449 | -0.6838 |
| Al2 | x | 0.1077 | 0.8827 | -0.4103 | -0.9346 | -0.9596 | -0.3516 |
| Al2 | y | 0.0514 | -0.6136 | 0.1864 | 0.5328 | -0.3214 | -0.0545 |
| Al2 | z | 0.3624 | -0.6841 | -1.3409 | 0.1058 | 0.0577 | 0.0589 |
| Al3 | x | -0.4017 | 0.6255 | 0.4398 | 0.0222 | 1.1343 | 0.2431 |
| Al3 | y | 0.2120 | -0.6184 | -0.1909 | 0.6483 | -0.0490 | 0.5139 |
| Al3 | z | 0.4542 | 0.2094 | 1.2016 | -0.6080 | 0.4774 | 0.0712 |
| Al4 | x | 0.9671 | 0.5360 | 1.0909 | -0.9824 | -0.7689 | -0.5393 |
| Al4 | y | 0.1058 | -0.2510 | 0.2244 | 0.4264 | -0.0775 | 0.4716 |
| Al4 | z | 1.0340 | 0.5797 | 2.7607 | -0.0175 | 0.5631 | -0.4738 |
| Al5 | x | -1.1779 | -0.4957 | -2.7186 | 0.6791 | -1.3267 | -0.1147 |
| Al5 | y | 0.2015 | -0.5354 | -0.5454 | -0.3488 | 0.1276 | 0.4455 |
| Al5 | z | -0.1166 | -0.1111 | -2.4058 | -0.6578 | 0.6223 | -0.0649 |
| Al6 | x | 0.9955 | 0.6674 | 3.3044 | -0.3160 | 0.5914 | 0.4089 |
| Al6 | y | 0.5837 | 0.9017 | 1.3816 | -1.6460 | -0.0437 | 0.2575 |
| Al6 | z | -0.2680 | -1.0262 | -2.8531 | -0.2503 | -0.2035 | -0.1538 |
| Al7 | x | -0.8094 | -0.4277 | -0.5555 | -0.3570 | -0.6064 | 0.2063 |
| Al7 | y | -0.5671 | 1.0240 | 0.7772 | -0.0453 | 0.5235 | 0.2237 |
| Al7 | z | 0.2403 | 0.8750 | 3.1656 | -0.0641 | 0.5607 | 0.1756 |
| Al8 | x | 0.4403 | -0.3631 | -0.1340 | 0.6058 | 0.9688 | 0.2779 |
| Al8 | y | 0.3681 | 0.1558 | 0.2427 | -0.7767 | -0.1025 | -0.4360 |
| Al8 | z | 0.2028 | 0.0978 | 1.2378 | -0.2677 | -0.0364 | -0.4062 |
| Al9 | x | 0.4254 | 0.8580 | 1.1665 | -0.5033 | 0.1258 | 0.1220 |
| Al9 | y | 0.0072 | -0.8210 | -2.3474 | 0.9759 | -0.4616 | 0.3218 |
| Al9 | z | 0.4715 | -1.2089 | -2.6741 | -0.4871 | -0.2360 | 0.1964 |
| Al10 | x | -1.8976 | -0.4877 | -0.8564 | 0.2734 | 0.3329 | 0.6912 |
| Al10 | y | 1.4593 | -0.8548 | 0.4860 | -0.5164 | -0.1123 | 0.7743 |
| Al10 | z | -0.8717 | 0.3813 | -3.7997 | -0.1040 | -0.9644 | 0.8310 |
| Al11 | x | 0.5644 | 6.1798 | 0.4628 | 1.1866 | 0.1139 | -0.8855 |
| Al11 | y | 0.6269 | -3.5618 | -0.7598 | 1.5987 | 0.2692 | 0.4993 |
| Al11 | z | -1.2711 | -0.8163 | 7.4565 | -0.7099 | -0.0228 | -2.4773 |
| Al12 | x | -0.5920 | -0.6037 | -1.0458 | -0.2300 | -0.1194 | 0.0730 |
| Al12 | y | 0.0052 | 0.2664 | -0.4253 | 0.1796 | 0.3392 | -0.3923 |
| Al12 | z | 0.4022 | -0.7340 | 0.9615 | 0.0959 | 0.0036 | 0.5787 |
| Al13 | x | 0.5462 | -0.7117 | -0.0865 | -0.1639 | 0.1588 | 1.2756 |
| Al13 | y | -0.4767 | -1.5518 | 0.5346 | -0.2001 | -0.5190 | 0.0912 |
| Al13 | z | 0.8381 | -0.2767 | -5.4698 | -0.3371 | -0.9892 | 2.1590 |
| Al14 | x | -1.4808 | -0.3929 | -0.7827 | 0.6426 | -0.0477 | 0.2526 |
| Al14 | y | -0.5986 | -0.2000 | 0.0829 | 0.5247 | 0.5642 | 0.2858 |
| Al14 | z | -0.2928 | -0.3997 | -3.0234 | 0.3041 | 0.5771 | 0.5112 |
| Al15 | x | 0.8056 | -0.5793 | 0.9227 | 0.8165 | 0.2226 | 0.6624 |
| Al15 | y | -0.1385 | 0.0948 | -0.0832 | -0.4641 | -0.5903 | -0.0988 |
| Al15 | z | 0.9347 | 0.3288 | 3.0696 | -0.3638 | 0.2279 | 0.2856 |
| Al16 | x | -0.9431 | 0.3638 | -0.5185 | -0.0142 | -0.6178 | -0.1003 |
| Al16 | y | 0.4090 | -2.0420 | -1.4303 | -0.6065 | -0.9415 | 0.4149 |
| Al16 | z | 0.5142 | 0.7863 | 4.4091 | -1.1765 | 0.3796 | 0.2060 |
| Sc1 | x | 1.0685 | -0.1842 | 1.1509 | -0.1359 | 0.8235 | -0.3775 |
| Sc1 | y | 1.0538 | -0.9689 | 0.1535 | 0.2906 | -0.0267 | -1.6341 |
| Sc1 | z | 0.0053 | -0.4596 | 5.8047 | 0.9319 | 0.4266 | -0.0717 |
| Y1 | x | 0.0656 | -7.0123 | -0.4174 | -0.5419 | 0.4905 | 3.2973 |
| Y1 | y | -0.0224 | -1.8103 | 0.1145 | 2.3887 | -0.2471 | -0.2037 |
| Y1 | z | 1.6139 | 1.1804 | 3.0281 | -0.5809 | -0.0950 | 0.3137 |
| Hg1 | x | -0.7518 | -7.5305 | -2.2689 | 1.5450 | -0.7592 | 5.9027 |
| Hg1 | y | 1.8296 | 20.3045 | 0.4197 | -1.0744 | 0.7152 | -0.0970 |
| Hg1 | z | -0.1813 | -1.4469 | -1.3683 | 5.1129 | 0.6471 | 0.6820 |
| Hg2 | x | -2.4415 | 0.6804 | 0.8484 | -0.6080 | 0.6258 | -5.4326 |
| Hg2 | y | 0.4999 | -1.3620 | 0.0750 | 3.1967 | 0.3752 | -0.6861 |
| Hg2 | z | 1.5745 | 9.5402 | 4.4470 | -3.4664 | 0.5270 | 0.6015 |

Summing over the atoms with a mode's eigenvector, over the roots of the masses, gives its Raman tensor, in Å²/√amu. A degenerate mode has one for each partner.

| cm⁻¹ | Symmetry | xx | yy | zz | yz | xz | xy |
| --- | --- | --- | --- | --- | --- | --- | --- |
| 27.8 | A | 0.110 | 0.958 | 0.184 | -0.013 | 0.088 | -0.384 |
| 49.0 | A | -0.150 | -0.710 | -0.424 | 0.424 | -0.014 | 0.047 |
| 59.9 | A | 0.117 | -0.286 | -0.034 | 0.170 | -0.027 | 0.354 |
| 62.9 | A | -0.049 | 0.351 | 0.164 | 0.056 | 0.018 | -0.227 |
| 83.0 | A | 0.055 | 0.112 | -0.062 | -0.028 | -0.076 | -0.215 |
| 97.0 | A | 0.010 | -0.163 | 0.078 | -0.058 | 0.024 | -0.113 |
| 120.4 | A | -0.089 | 0.921 | 0.189 | -0.095 | -0.039 | -0.050 |
| 126.9 | A | -0.168 | 0.032 | -0.051 | 0.005 | -0.167 | 0.013 |
| 139.0 | A | 0.058 | 0.696 | 0.043 | -0.287 | -0.019 | 0.045 |
| 151.5 | A | -0.013 | 1.161 | 0.212 | 0.003 | 0.015 | -0.032 |
| 161.6 | A | 0.398 | 2.553 | 0.333 | -0.020 | -0.021 | 0.189 |
| 170.8 | A | -0.076 | 0.271 | 0.055 | 0.048 | -0.156 | 0.173 |
| 175.0 | A | -0.261 | -1.247 | -0.086 | 0.128 | -0.010 | 0.170 |
| 181.1 | A | 0.086 | 0.725 | -0.043 | 0.055 | -0.129 | -0.015 |
| 197.6 | A | -0.226 | -0.394 | -0.078 | -0.022 | 0.028 | -0.154 |
| 200.2 | A | -0.064 | -0.109 | -0.173 | -0.209 | 0.050 | -0.109 |
| 212.6 | A | -0.118 | -0.566 | -0.045 | 0.047 | 0.031 | -0.079 |
| 219.3 | A | -0.195 | -0.226 | 0.058 | -0.123 | 0.032 | -0.028 |
| 226.7 | A | 0.109 | -0.078 | 0.213 | -0.175 | -0.040 | -0.206 |
| 232.3 | A | 0.095 | 1.053 | 0.223 | -0.167 | -0.088 | -0.244 |
| 237.3 | A | 0.007 | 0.178 | -0.007 | -0.250 | -0.042 | -0.062 |
| 240.6 | A | 0.228 | 1.295 | 0.178 | 0.014 | -0.210 | -0.336 |
| 245.4 | A | 0.042 | 0.589 | -0.104 | -0.091 | 0.036 | -0.153 |
| 251.5 | A | 0.097 | 0.385 | 0.228 | -0.090 | 0.023 | -0.068 |
| 255.7 | A | 0.227 | 0.631 | -0.092 | 0.023 | -0.104 | -0.136 |
| 263.4 | A | -0.104 | -0.431 | -0.159 | -0.064 | 0.032 | 0.208 |
| 268.8 | A | 0.151 | 0.405 | 0.085 | -0.126 | -0.085 | -0.153 |
| 273.4 | A | 0.192 | 0.369 | 0.477 | 0.201 | 0.045 | 0.233 |
| 274.5 | A | -0.154 | 0.513 | -0.151 | 0.134 | -0.087 | -0.056 |
| 278.3 | A | 0.116 | 0.355 | 0.263 | -0.007 | -0.043 | 0.002 |
| 282.8 | A | -0.056 | -0.190 | 0.043 | -0.048 | -0.026 | 0.053 |
| 283.4 | A | -0.172 | -0.925 | -0.138 | 0.149 | 0.060 | 0.111 |
| 287.0 | A | -0.241 | -0.343 | -0.309 | -0.115 | 0.067 | -0.203 |
| 289.7 | A | -0.224 | -0.637 | -0.318 | 0.037 | -0.010 | 0.035 |
| 298.2 | A | -0.108 | 0.212 | 0.073 | 0.014 | 0.002 | -0.226 |
| 301.8 | A | 0.127 | 0.975 | 0.486 | -0.297 | -0.090 | 0.017 |
| 307.6 | A | 0.001 | -0.362 | -0.204 | 0.051 | 0.100 | -0.119 |
| 316.7 | A | -0.128 | -0.459 | -0.284 | 0.268 | 0.068 | -0.079 |
| 318.2 | A | -0.023 | 0.243 | 0.023 | -0.038 | -0.056 | -0.100 |
| 320.9 | A | -0.085 | -0.033 | -0.177 | 0.104 | 0.068 | -0.046 |
| 326.5 | A | 0.223 | 1.296 | 0.375 | 0.030 | -0.137 | 0.025 |
| 328.2 | A | -0.021 | 0.114 | 0.104 | -0.010 | -0.019 | 0.215 |
| 330.0 | A | 0.091 | -0.864 | -0.605 | 0.044 | -0.138 | 0.021 |
| 339.3 | A | -0.077 | -0.866 | -0.017 | -0.145 | 0.061 | -0.001 |
| 341.4 | A | 0.067 | 0.120 | -0.118 | -0.073 | -0.123 | -0.122 |
| 343.5 | A | 0.164 | 0.138 | 0.416 | -0.007 | 0.076 | -0.031 |
| 351.8 | A | 0.194 | 1.029 | 0.318 | -0.133 | 0.040 | 0.240 |
| 353.5 | A | -0.098 | 0.925 | -0.036 | -0.103 | -0.075 | 0.192 |
| 357.9 | A | 0.149 | 0.486 | 0.273 | 0.038 | -0.069 | -0.122 |
| 365.8 | A | 0.157 | -0.302 | 0.271 | 0.008 | -0.140 | 0.014 |
| 369.6 | A | -0.319 | -0.720 | -0.436 | -0.055 | -0.167 | -0.001 |
| 373.3 | A | 0.084 | -0.569 | 0.119 | 0.313 | -0.072 | 0.042 |
| 383.8 | A | -0.150 | -0.724 | -0.144 | 0.066 | 0.016 | 0.027 |
| 384.3 | A | 0.001 | 0.499 | -0.216 | 0.094 | -0.232 | -0.052 |
| 385.7 | A | -0.088 | 0.060 | -0.069 | -0.057 | 0.080 | -0.058 |
| 392.8 | A | -0.092 | -0.728 | -0.169 | 0.011 | -0.033 | -0.034 |
| 397.1 | A | -0.135 | 0.040 | -0.679 | 0.090 | 0.007 | -0.178 |
| 402.4 | A | 0.040 | 0.007 | -0.289 | 0.034 | 0.063 | 0.075 |
| 407.5 | A | 0.047 | -0.076 | -0.186 | -0.205 | -0.029 | -0.024 |
| 410.3 | A | 0.028 | 0.318 | 0.768 | -0.173 | -0.111 | 0.023 |
| 414.7 | A | 0.131 | 0.388 | -0.307 | -0.066 | 0.033 | 0.066 |
| 417.8 | A | 0.050 | 0.078 | 0.312 | 0.005 | 0.025 | -0.033 |
| 422.4 | A | -0.099 | -1.429 | 0.043 | -0.128 | 0.064 | -0.189 |
| 429.5 | A | 0.167 | 0.712 | 0.570 | -0.158 | -0.008 | -0.138 |
| 432.7 | A | -0.081 | -0.756 | -0.531 | 0.102 | -0.029 | -0.011 |
| 433.5 | A | -0.143 | -0.524 | 0.001 | -0.076 | -0.035 | -0.040 |
| 444.2 | A | 0.059 | 0.562 | -0.675 | -0.032 | -0.175 | -0.223 |
| 447.4 | A | 0.270 | 0.275 | -0.395 | 0.161 | 0.003 | 0.035 |
| 450.7 | A | 0.249 | 0.639 | 0.401 | -0.273 | 0.001 | 0.305 |
| 452.5 | A | 0.103 | 0.559 | 0.691 | 0.137 | 0.065 | 0.111 |
| 452.9 | A | 0.032 | -0.306 | -0.212 | 0.230 | 0.164 | 0.213 |
| 458.8 | A | -0.172 | -0.510 | -0.233 | 0.100 | -0.016 | 0.245 |
| 465.5 | A | -0.478 | -1.761 | -0.255 | -0.313 | 0.020 | -0.267 |
| 467.1 | A | 0.313 | 1.738 | 0.542 | 0.216 | 0.002 | 0.216 |
| 471.7 | A | -0.079 | -0.122 | 0.071 | -0.247 | -0.087 | 0.044 |
| 475.5 | A | 0.220 | 1.219 | 0.573 | -0.005 | 0.042 | -0.074 |
| 484.4 | A | -0.246 | 0.172 | -0.164 | -0.263 | 0.065 | -0.051 |
| 487.4 | A | -0.492 | -0.423 | -0.224 | -0.065 | 0.057 | -0.257 |
| 492.8 | A | 0.294 | 0.758 | -0.586 | 0.033 | -0.058 | 0.120 |
| 496.3 | A | -0.006 | 0.450 | 0.309 | 0.005 | 0.133 | -0.206 |
| 499.1 | A | -0.143 | -1.174 | -0.674 | -0.125 | 0.039 | 0.115 |
| 502.8 | A | -0.366 | -1.112 | -0.306 | -0.042 | -0.035 | 0.023 |
| 509.6 | A | 0.025 | -0.739 | -0.160 | 0.037 | -0.181 | 0.140 |
| 519.3 | A | -0.247 | -0.232 | 0.164 | -0.147 | 0.024 | -0.225 |
| 521.9 | A | 0.685 | 3.305 | 0.711 | 0.588 | 0.053 | -0.338 |
| 525.7 | A | -0.076 | -0.958 | -0.168 | -0.208 | -0.116 | -0.085 |
| 529.8 | A | -0.256 | -1.951 | -0.320 | -0.131 | 0.133 | 0.111 |
| 535.0 | A | -0.370 | -1.997 | -0.378 | -0.017 | 0.009 | 0.096 |
| 537.1 | A | -0.155 | -0.958 | -0.510 | -0.037 | 0.006 | 0.241 |
| 539.2 | A | -0.134 | -0.054 | -0.246 | -0.033 | -0.003 | 0.239 |
| 549.0 | A | 0.219 | 0.625 | -0.037 | 0.050 | 0.138 | -0.007 |
| 549.9 | A | 0.184 | -1.130 | -0.265 | -0.146 | -0.006 | 0.124 |
| 554.0 | A | 0.011 | 0.507 | 0.079 | -0.080 | 0.286 | 0.043 |
| 568.8 | A | 0.159 | 0.194 | 0.009 | 0.268 | -0.064 | -0.048 |
| 569.6 | A | 0.019 | 0.014 | 0.057 | 0.022 | 0.032 | -0.088 |
| 573.5 | A | 0.031 | -0.303 | 0.098 | -0.357 | 0.121 | 0.123 |
| 576.7 | A | -0.436 | -0.929 | -0.142 | 0.079 | -0.096 | 0.006 |
| 581.0 | A | -0.015 | 0.067 | -0.354 | 0.107 | -0.199 | -0.178 |
| 590.8 | A | -0.102 | 0.173 | 0.060 | 0.125 | 0.058 | -0.004 |
| 593.8 | A | 0.148 | 0.616 | 0.174 | -0.101 | 0.016 | -0.029 |
| 598.6 | A | -0.498 | -1.228 | -0.058 | -0.113 | -0.031 | -0.116 |
| 605.9 | A | -0.161 | 0.279 | -0.094 | -0.078 | 0.201 | 0.071 |
| 610.3 | A | 0.308 | 0.293 | 0.097 | 0.034 | 0.297 | 0.120 |
| 610.9 | A | -0.152 | 0.404 | 0.282 | 0.171 | -0.134 | -0.128 |
| 619.9 | A | 0.009 | 0.060 | 0.187 | 0.104 | -0.006 | -0.146 |
| 633.5 | A | 0.004 | 0.025 | 0.088 | -0.010 | 0.148 | -0.066 |
| 635.0 | A | -0.177 | -0.238 | -0.553 | 0.137 | -0.054 | 0.300 |
| 645.7 | A | 0.079 | 0.022 | -0.071 | -0.056 | 0.068 | 0.079 |
| 652.9 | A | 0.025 | 1.120 | 0.536 | 0.212 | 0.177 | 0.012 |
| 659.0 | A | 0.093 | -0.133 | -0.013 | -0.097 | -0.209 | -0.037 |
| 663.3 | A | 0.251 | 0.360 | 0.444 | 0.001 | 0.045 | -0.041 |
| 665.7 | A | 0.027 | 0.310 | 0.170 | 0.184 | 0.139 | -0.091 |
| 670.5 | A | 0.199 | 0.088 | 0.034 | -0.106 | 0.150 | -0.087 |
| 678.1 | A | -0.080 | -0.351 | -0.032 | 0.289 | 0.115 | 0.202 |
| 688.1 | A | 0.229 | -0.302 | -0.272 | 0.322 | 0.119 | -0.079 |
| 695.1 | A | -0.051 | -0.382 | 0.047 | -0.163 | 0.000 | 0.122 |
| 700.3 | A | -0.065 | -0.299 | -0.052 | 0.152 | -0.035 | -0.030 |
| 703.3 | A | 0.186 | 0.039 | 0.362 | 0.157 | 0.124 | -0.065 |
| 713.3 | A | -0.232 | 0.097 | -0.152 | -0.143 | -0.059 | -0.087 |
| 716.2 | A | 0.145 | 0.680 | 0.668 | -0.001 | 0.071 | -0.014 |
| 725.0 | A | 0.004 | -0.094 | 0.369 | 0.209 | 0.069 | 0.007 |
| 729.5 | A | -0.037 | -0.093 | -0.255 | -0.092 | 0.053 | 0.054 |
| 734.7 | A | -0.037 | 0.146 | -0.135 | -0.216 | -0.103 | 0.099 |
| 735.3 | A | -0.153 | 0.139 | -0.040 | 0.139 | 0.012 | -0.274 |
| 745.8 | A | 0.085 | 0.747 | 0.474 | -0.022 | -0.124 | 0.081 |
| 750.2 | A | 0.130 | 0.496 | 0.728 | 0.219 | -0.091 | 0.207 |
| 753.3 | A | 0.469 | -0.559 | -0.124 | -0.329 | -0.028 | 0.473 |
| 763.8 | A | -0.311 | 0.033 | -0.126 | 0.202 | -0.026 | -0.222 |
| 769.7 | A | 0.076 | 0.148 | -0.087 | 0.058 | -0.120 | 0.053 |
| 773.2 | A | -0.127 | -0.281 | 0.071 | -0.040 | 0.210 | 0.010 |
| 783.4 | A | -0.052 | -0.370 | -1.150 | -0.046 | -0.162 | -0.081 |
| 791.8 | A | -0.082 | -0.370 | -0.580 | -0.155 | 0.044 | 0.178 |
| 797.2 | A | 0.090 | 0.250 | -0.188 | -0.090 | -0.161 | 0.181 |
| 803.3 | A | -0.178 | 0.206 | 0.073 | 0.106 | -0.073 | -0.061 |
| 822.8 | A | 0.516 | 0.741 | 0.510 | 0.095 | 0.188 | -0.036 |
| 829.9 | A | -0.096 | -0.595 | -0.190 | 0.026 | 0.132 | 0.152 |
| 839.8 | A | 0.029 | 0.312 | 0.267 | -0.115 | 0.332 | 0.019 |
| 847.4 | A | 0.435 | -0.172 | 0.475 | -0.208 | 0.235 | 0.015 |
| 857.8 | A | -0.217 | -0.334 | 1.207 | -0.302 | 0.140 | -0.217 |
| 870.9 | A | 0.394 | -0.316 | 0.173 | -0.121 | 0.224 | -0.013 |
| 922.3 | A | 0.682 | -0.065 | 2.330 | -0.340 | 0.270 | 0.028 |

### The lines of a powder

A powder sees only a tensor's mean a and its anisotropy γ, summed in squares over any partners. The activity, here for each primitive cell, is 45a² + 7γ², and the depolarisation ratio is 3γ²/(45a² + 4γ²), which is 0.75 unless the mode keeps the whole symmetry. For the strongest line, at 28 cm⁻¹ (A), a² = 0.1741 and γ² = 1.1281 Å⁴/amu, so 45a² + 7γ² = 15.73. A line's area is the activity times (ν₀ − ν)⁴ (n + 1)/ν, where ν₀ is the laser's 18,797 cm⁻¹ and n is the mode's occupation, here 7.013 at 300 K. These modes include polar ones. Light that is sent straight back makes a wave along its own path, whose field mixes those modes and moves some of their scattering to other frequencies. So the waves were found for 300 directions, and each one's scattering was shared among the modes that it is made of, with a weight of 1/(1 + (Δ/15 cm⁻¹)⁴) for its distance Δ from each. That usually lowers a polar line's activity, and mixing can raise it. The depolarisation ratios are those of the plain tensors. For this line the activity that is seen becomes 14.63. As the share of the light that is sent straight back, this line's is 610 × 10⁻⁹ per cm and steradian.

| cm⁻¹ | Symmetry | a² | γ² | Activity (Å⁴/amu) | Activity seen | Depolarisation | Area (strongest = 100) | Kinetic energy and motion |
| --- | --- | --- | --- | --- | --- | --- | --- | --- |
| 27.8 | A | 0.174 | 1.13 | 15.7 | 14.6 | 0.27 | 100.0 | Hg 84% |
| 49.0 | A | 0.183 | 0.783 | 13.7 | 14.0 | 0.21 | 32.1 | Hg 94% |
| 59.9 | A | 0.0046 | 0.589 | 4.33 | 4.61 | 0.69 | 7.3 | Hg 80% |
| 62.9 | A | 0.0241 | 0.285 | 3.08 | 2.83 | 0.38 | 4.1 | Hg 75% |
| 83.0 | A | 0.0012 | 0.182 | 1.33 | 1.15 | 0.70 | 1.0 | Hg 64%, O 18%, Al 15% |
| 97.0 | A | 0.0006 | 0.0963 | 0.702 | 0.812 | 0.70 | 0.5 | Y 58%, O 20% |
| 120.4 | A | 0.116 | 0.856 | 11.2 | 10.1 | 0.30 | 4.4 | Y 63% |
| 126.9 | A | 0.0039 | 0.115 | 0.981 | 0.996 | 0.54 | 0.4 | Al 50%, O 28%, Sc 17% |
| 139.0 | A | 0.0707 | 0.671 | 7.88 | 7.83 | 0.34 | 2.7 | Al 49%, O 33% |
| 151.5 | A | 0.206 | 1.17 | 17.4 | 20.1 | 0.25 | 5.9 | O 44%, Al 35% |
| 161.6 | A | 1.20 | 4.90 | 88.2 | 86.5 | 0.20 | 22.9 | Hg 53%, O 23% |
| 170.8 | A | 0.0069 | 0.261 | 2.14 | 3.20 | 0.58 | 0.8 | O 43%, Sc 22%, Al 17% |
| 175.0 | A | 0.282 | 1.31 | 21.9 | 20.5 | 0.22 | 4.7 | O 45%, Y 24%, Al 21% |
| 181.1 | A | 0.0655 | 0.566 | 6.91 | 4.90 | 0.33 | 1.1 | Al 37%, O 34% |
| 197.6 | A | 0.0542 | 0.150 | 3.49 | 3.48 | 0.15 | 0.7 | O 52%, Al 33% |
| 200.2 | A | 0.0133 | 0.184 | 1.88 | 1.90 | 0.41 | 0.4 | O 40%, Al 40% |
| 212.6 | A | 0.0591 | 0.267 | 4.53 | 4.59 | 0.22 | 0.8 | O 44%, Al 39% |
| 219.3 | A | 0.0146 | 0.124 | 1.52 | 1.96 | 0.32 | 0.3 | O 39%, Al 36%, Sc 18% |
| 226.7 | A | 0.0066 | 0.289 | 2.32 | 3.13 | 0.60 | 0.5 | Al 49%, O 36% |
| 232.3 | A | 0.209 | 1.10 | 17.1 | 12.2 | 0.24 | 1.8 | O 48%, Al 41% |
| 237.3 | A | 0.0035 | 0.236 | 1.81 | 5.04 | 0.64 | 0.7 | O 52%, Al 37% |
| 240.6 | A | 0.322 | 1.67 | 26.1 | 21.5 | 0.24 | 3.0 | O 60%, Al 35% |
| 245.4 | A | 0.0309 | 0.499 | 4.88 | 8.40 | 0.44 | 1.1 | Al 59%, O 40% |
| 251.5 | A | 0.0561 | 0.102 | 3.23 | 3.00 | 0.10 | 0.4 | O 52%, Al 43% |
| 255.7 | A | 0.0653 | 0.483 | 6.32 | 5.93 | 0.30 | 0.7 | O 53%, Al 43% |
| 263.4 | A | 0.0536 | 0.237 | 4.07 | 3.35 | 0.21 | 0.4 | O 51%, Al 47% |
| 268.8 | A | 0.0456 | 0.225 | 3.63 | 4.43 | 0.23 | 0.5 | Al 49%, O 48% |
| 273.4 | A | 0.120 | 0.353 | 7.86 | 6.22 | 0.16 | 0.7 | O 55%, Al 38% |
| 274.5 | A | 0.0048 | 0.528 | 3.92 | 5.27 | 0.68 | 0.6 | Al 50%, O 47% |
| 278.3 | A | 0.0599 | 0.0490 | 3.04 | 3.04 | 0.05 | 0.3 | O 48%, Al 45% |
| 282.8 | A | 0.0046 | 0.0585 | 0.616 | 2.80 | 0.40 | 0.3 | Al 49%, O 48% |
| 283.4 | A | 0.170 | 0.709 | 12.6 | 9.09 | 0.20 | 1.0 | O 52%, Al 43% |
| 287.0 | A | 0.0884 | 0.185 | 5.28 | 6.41 | 0.12 | 0.7 | O 56%, Al 42% |
| 289.7 | A | 0.154 | 0.149 | 7.99 | 9.97 | 0.06 | 1.0 | Al 53%, O 45% |
| 298.2 | A | 0.0035 | 0.231 | 1.77 | 2.20 | 0.64 | 0.2 | O 57%, Al 40% |
| 301.8 | A | 0.280 | 0.832 | 18.4 | 16.2 | 0.16 | 1.6 | O 56%, Al 40% |
| 307.6 | A | 0.0355 | 0.180 | 2.86 | 2.69 | 0.23 | 0.3 | O 54%, Al 43% |
| 316.7 | A | 0.0845 | 0.331 | 6.12 | 5.19 | 0.19 | 0.5 | O 52%, Al 44% |
| 318.2 | A | 0.0066 | 0.105 | 1.03 | 1.57 | 0.44 | 0.1 | O 50%, Al 47% |
| 320.9 | A | 0.0097 | 0.0689 | 0.919 | 1.36 | 0.29 | 0.1 | Al 49%, O 43% |
| 326.5 | A | 0.398 | 1.07 | 25.4 | 20.6 | 0.14 | 1.8 | O 60%, Al 38% |
| 328.2 | A | 0.0043 | 0.157 | 1.29 | 8.91 | 0.57 | 0.8 | O 56%, Al 43% |
| 330.0 | A | 0.211 | 0.796 | 15.1 | 14.8 | 0.19 | 1.3 | O 52%, Al 44% |
| 339.3 | A | 0.102 | 0.747 | 9.83 | 6.51 | 0.30 | 0.5 | O 62%, Al 34% |
| 341.4 | A | 0.0005 | 0.153 | 1.09 | 3.31 | 0.72 | 0.3 | O 62%, Al 38% |
| 343.5 | A | 0.0572 | 0.0915 | 3.22 | 5.31 | 0.09 | 0.4 | O 57%, Al 41% |
| 351.8 | A | 0.264 | 0.840 | 17.8 | 12.4 | 0.17 | 1.0 | Al 50%, O 48% |
| 353.5 | A | 0.0695 | 1.15 | 11.1 | 10.6 | 0.45 | 0.8 | O 67%, Al 28% |
| 357.9 | A | 0.0915 | 0.151 | 5.17 | 8.17 | 0.10 | 0.6 | O 54%, Al 45% |
| 365.8 | A | 0.0018 | 0.336 | 2.43 | 2.95 | 0.71 | 0.2 | Al 51%, O 49% |
| 369.6 | A | 0.242 | 0.220 | 12.4 | 11.3 | 0.06 | 0.8 | O 55%, Al 40% |
| 373.3 | A | 0.0148 | 0.766 | 6.03 | 9.52 | 0.62 | 0.7 | O 58%, Al 41% |
| 383.8 | A | 0.115 | 0.349 | 7.62 | 5.67 | 0.16 | 0.4 | O 62%, Al 38% |
| 384.3 | A | 0.0090 | 0.599 | 4.60 | 4.35 | 0.64 | 0.3 | O 51%, Al 46% |
| 385.7 | A | 0.0010 | 0.0586 | 0.456 | 2.45 | 0.63 | 0.2 | O 63%, Al 36% |
| 392.8 | A | 0.109 | 0.369 | 7.48 | 6.50 | 0.17 | 0.4 | O 52%, Al 46% |
| 397.1 | A | 0.0666 | 0.542 | 6.79 | 5.83 | 0.31 | 0.4 | O 61%, Al 38% |
| 402.4 | A | 0.0065 | 0.131 | 1.21 | 2.42 | 0.48 | 0.2 | O 48%, Al 47% |
| 407.5 | A | 0.0051 | 0.171 | 1.43 | 1.46 | 0.56 | 0.1 | O 57%, Al 42% |
| 410.3 | A | 0.138 | 0.545 | 10.0 | 5.83 | 0.19 | 0.4 | O 68%, Al 30% |
| 414.7 | A | 0.0050 | 0.399 | 3.02 | 4.20 | 0.66 | 0.3 | O 57%, Al 41% |
| 417.8 | A | 0.0215 | 0.0671 | 1.44 | 4.81 | 0.16 | 0.3 | O 56%, Al 40% |
| 422.4 | A | 0.245 | 2.15 | 26.1 | 16.4 | 0.33 | 1.0 | O 65%, Al 33% |
| 429.5 | A | 0.233 | 0.372 | 13.1 | 13.6 | 0.09 | 0.8 | O 57%, Al 40% |
| 432.7 | A | 0.208 | 0.388 | 12.1 | 10.3 | 0.11 | 0.6 | O 67%, Al 33% |
| 433.5 | A | 0.0492 | 0.246 | 3.94 | 7.90 | 0.23 | 0.5 | O 65%, Al 32% |
| 444.2 | A | 0.0003 | 1.41 | 9.85 | 10.2 | 0.75 | 0.6 | O 66%, Al 25% |
| 447.4 | A | 0.0025 | 0.527 | 3.80 | 5.51 | 0.71 | 0.3 | O 65%, Al 31% |
| 450.7 | A | 0.185 | 0.618 | 12.6 | 9.47 | 0.17 | 0.5 | O 60%, Al 37% |
| 452.5 | A | 0.203 | 0.392 | 11.9 | 13.0 | 0.11 | 0.7 | O 66%, Al 33% |
| 452.9 | A | 0.0263 | 0.466 | 4.45 | 10.1 | 0.46 | 0.5 | O 60%, Al 38% |
| 458.8 | A | 0.0930 | 0.308 | 6.34 | 11.2 | 0.17 | 0.6 | O 64%, Al 34% |
| 465.5 | A | 0.691 | 2.49 | 48.5 | 41.0 | 0.18 | 2.1 | O 71%, Al 25% |
| 467.1 | A | 0.747 | 2.04 | 47.9 | 31.6 | 0.15 | 1.6 | O 66%, Al 32% |
| 471.7 | A | 0.0019 | 0.241 | 1.77 | 7.89 | 0.69 | 0.4 | O 52%, Al 47% |
| 475.5 | A | 0.450 | 0.792 | 25.8 | 17.2 | 0.10 | 0.9 | O 55%, Al 44% |
| 484.4 | A | 0.0063 | 0.375 | 2.90 | 5.80 | 0.63 | 0.3 | O 57%, Al 39% |
| 487.4 | A | 0.144 | 0.279 | 8.44 | 7.11 | 0.11 | 0.3 | O 59%, Al 40% |
| 492.8 | A | 0.0242 | 1.45 | 11.3 | 9.82 | 0.63 | 0.5 | O 55%, Al 44% |
| 496.3 | A | 0.0629 | 0.344 | 5.24 | 10.6 | 0.25 | 0.5 | O 68%, Al 31%; stretches Al–O |
| 499.1 | A | 0.440 | 0.888 | 26.0 | 21.6 | 0.11 | 1.0 | O 54%, Al 40% |
| 502.8 | A | 0.353 | 0.615 | 20.2 | 16.3 | 0.10 | 0.8 | O 57%, Al 42% |
| 509.6 | A | 0.0848 | 0.638 | 8.28 | 13.1 | 0.30 | 0.6 | O 59%, Al 40% |
| 519.3 | A | 0.0111 | 0.381 | 3.17 | 27.6 | 0.57 | 1.2 | O 61%, Al 37%; stretches Al–O |
| 521.9 | A | 2.46 | 8.18 | 168 | 90.0 | 0.17 | 4.0 | O 78%, Al 20% |
| 525.7 | A | 0.161 | 0.897 | 13.5 | 34.4 | 0.25 | 1.5 | O 54%, Al 45%; stretches Al–O |
| 529.8 | A | 0.709 | 2.91 | 52.3 | 76.7 | 0.20 | 3.3 | O 70%, Al 29% |
| 535.0 | A | 0.837 | 2.66 | 56.3 | 44.7 | 0.17 | 1.9 | O 71%, Al 27% |
| 537.1 | A | 0.293 | 0.665 | 17.8 | 16.5 | 0.13 | 0.7 | O 63%, Al 37%; stretches Al–O |
| 539.2 | A | 0.0209 | 0.203 | 2.36 | 10.5 | 0.35 | 0.4 | O 60%, Al 40%; stretches Al–O |
| 549.0 | A | 0.0722 | 0.399 | 6.04 | 7.70 | 0.25 | 0.3 | O 62%, Al 37%; stretches Al–O |
| 549.9 | A | 0.163 | 1.45 | 17.5 | 9.45 | 0.33 | 0.4 | O 71%, Al 28%; stretches Al–O |
| 554.0 | A | 0.0396 | 0.488 | 5.20 | 5.19 | 0.39 | 0.2 | O 69%, Al 30%; stretches Al–O |
| 568.8 | A | 0.0146 | 0.264 | 2.50 | 2.21 | 0.46 | 0.1 | O 71%, Al 28%; stretches Al–O |
| 569.6 | A | 0.0009 | 0.0293 | 0.246 | 2.17 | 0.56 | 0.1 | O 60%, Al 39%; stretches Al–O |
| 573.5 | A | 0.0034 | 0.610 | 4.42 | 4.60 | 0.71 | 0.2 | O 58%, Al 41%; stretches Al–O |
| 576.7 | A | 0.252 | 0.520 | 15.0 | 9.32 | 0.12 | 0.4 | O 71%, Al 28%; stretches Al–O |
| 581.0 | A | 0.0102 | 0.398 | 3.24 | 5.01 | 0.58 | 0.2 | O 74%, Al 25%; stretches Al–O |
| 590.8 | A | 0.0019 | 0.114 | 0.887 | 3.59 | 0.63 | 0.1 | O 65%, Al 34%; stretches Al–O |
| 593.8 | A | 0.0976 | 0.241 | 6.08 | 6.07 | 0.14 | 0.2 | O 72%, Al 27%; stretches Al–O |
| 598.6 | A | 0.354 | 1.13 | 23.8 | 21.1 | 0.17 | 0.8 | O 67%, Al 31% |
| 605.9 | A | 0.0001 | 0.323 | 2.27 | 2.68 | 0.75 | 0.1 | O 72%, Al 27%; stretches Al–O |
| 610.3 | A | 0.0543 | 0.354 | 4.92 | 3.02 | 0.28 | 0.1 | O 57%, Al 43%; stretches Al–O |
| 610.9 | A | 0.0316 | 0.447 | 4.56 | 3.55 | 0.42 | 0.1 | O 72%, Al 28%; stretches Al–O |
| 619.9 | A | 0.0073 | 0.122 | 1.18 | 2.55 | 0.45 | 0.1 | O 76%, Al 24%; stretches Al–O |
| 633.5 | A | 0.0015 | 0.0844 | 0.659 | 2.16 | 0.62 | 0.1 | O 71%, Al 29%; stretches Al–O |
| 635.0 | A | 0.104 | 0.457 | 7.88 | 4.65 | 0.21 | 0.2 | O 74%, Al 25%; stretches Al–O |
| 645.7 | A | 0.0001 | 0.0589 | 0.417 | 2.73 | 0.74 | 0.1 | O 66%, Al 34%; stretches Al–O |
| 652.9 | A | 0.314 | 1.13 | 22.0 | 14.8 | 0.18 | 0.5 | O 71%, Al 29%; stretches Al–O |
| 659.0 | A | 0.0003 | 0.201 | 1.42 | 3.39 | 0.74 | 0.1 | O 71%, Al 29%; stretches Al–O |
| 663.3 | A | 0.124 | 0.0392 | 5.85 | 4.28 | 0.02 | 0.1 | O 83%, Al 17%; stretches Al–O |
| 665.7 | A | 0.0286 | 0.245 | 3.00 | 4.24 | 0.32 | 0.1 | O 73%, Al 27%; stretches Al–O |
| 670.5 | A | 0.0115 | 0.145 | 1.53 | 2.75 | 0.40 | 0.1 | O 77%, Al 22%; stretches Al–O |
| 678.1 | A | 0.0239 | 0.502 | 4.59 | 5.86 | 0.49 | 0.2 | O 67%, Al 33%; stretches Al–O |
| 688.1 | A | 0.0133 | 0.639 | 5.07 | 4.31 | 0.61 | 0.1 | O 75%, Al 25%; stretches Al–O |
| 695.1 | A | 0.0166 | 0.276 | 2.68 | 3.50 | 0.45 | 0.1 | O 76%, Al 24%; stretches Al–O |
| 700.3 | A | 0.0192 | 0.134 | 1.80 | 3.63 | 0.29 | 0.1 | O 83%, Al 17%; stretches Al–O |
| 703.3 | A | 0.0384 | 0.211 | 3.21 | 3.56 | 0.25 | 0.1 | O 75%, Al 25%; stretches Al–O |
| 713.3 | A | 0.0091 | 0.183 | 1.69 | 3.61 | 0.48 | 0.1 | O 71%, Al 28%; stretches Al–O |
| 716.2 | A | 0.248 | 0.296 | 13.2 | 6.73 | 0.07 | 0.2 | O 60%, Al 40%; stretches Al–O |
| 725.0 | A | 0.0086 | 0.325 | 2.66 | 3.00 | 0.58 | 0.1 | O 73%, Al 27%; stretches Al–O |
| 729.5 | A | 0.0165 | 0.0808 | 1.31 | 2.12 | 0.23 | 0.1 | O 78%, Al 22%; stretches Al–O |
| 734.7 | A | 0.0001 | 0.262 | 1.84 | 2.11 | 0.75 | 0.1 | O 76%, Al 24%; stretches Al–O |
| 735.3 | A | 0.0003 | 0.349 | 2.46 | 3.03 | 0.74 | 0.1 | O 81%, Al 19%; stretches Al–O |
| 745.8 | A | 0.190 | 0.400 | 11.3 | 8.01 | 0.12 | 0.2 | O 80%, Al 19%; stretches Al–O |
| 750.2 | A | 0.204 | 0.570 | 13.2 | 9.68 | 0.15 | 0.3 | O 75%, Al 25%; stretches Al–O |
| 753.3 | A | 0.0051 | 1.80 | 12.8 | 7.72 | 0.73 | 0.2 | O 72%, Al 28%; stretches Al–O |
| 763.8 | A | 0.0182 | 0.361 | 3.34 | 5.17 | 0.48 | 0.1 | O 82%, Al 18%; stretches Al–O |
| 769.7 | A | 0.0020 | 0.105 | 0.829 | 2.24 | 0.62 | 0.1 | O 70%, Al 30%; stretches Al–O |
| 773.2 | A | 0.0126 | 0.231 | 2.18 | 2.91 | 0.46 | 0.1 | O 81%, Al 19%; stretches Al–O |
| 783.4 | A | 0.275 | 1.06 | 19.8 | 16.3 | 0.19 | 0.4 | O 76%, Al 23%; stretches Al–O |
| 791.8 | A | 0.118 | 0.361 | 7.85 | 6.16 | 0.16 | 0.2 | O 74%, Al 25%; stretches Al–O |
| 797.2 | A | 0.0026 | 0.347 | 2.54 | 3.33 | 0.69 | 0.1 | O 71%, Al 29%; stretches Al–O |
| 803.3 | A | 0.0011 | 0.175 | 1.28 | 1.93 | 0.70 | 0.0 | O 80%, Al 20%; stretches Al–O |
| 822.8 | A | 0.347 | 0.189 | 16.9 | 14.8 | 0.03 | 0.4 | O 77%, Al 23%; stretches Al–O |
| 829.9 | A | 0.0864 | 0.335 | 6.23 | 5.25 | 0.19 | 0.1 | O 76%, Al 24%; stretches Al–O |
| 839.8 | A | 0.0411 | 0.441 | 4.94 | 4.04 | 0.37 | 0.1 | O 77%, Al 22%; stretches Al–O |
| 847.4 | A | 0.0604 | 0.691 | 7.56 | 6.63 | 0.38 | 0.2 | O 74%, Al 25%; stretches Al–O |
| 857.8 | A | 0.0477 | 2.68 | 20.9 | 13.8 | 0.62 | 0.3 | O 72%, Al 28%; stretches Al–O |
| 870.9 | A | 0.0070 | 0.591 | 4.46 | 8.27 | 0.66 | 0.2 | O 67%, Al 33%; stretches Al–O |
| 922.3 | A | 0.966 | 5.07 | 79.0 | 62.8 | 0.24 | 1.3 | O 70%, Al 29%; stretches Al–O |

The Raman tensors are static ones, which hold for a laser well below the crystal's electronic transitions. On its k-mesh, r²SCAN+rVV10 gives 3.07 eV for both the gap and the smallest direct gap. The r²SCAN run for the field gives a gap of 3.07 eV on its own mesh. HSE06 gives 3.73 eV, on the mesh of its run in a field. The laser's 2.33 eV is 0.74 eV below the smallest calculated gap, where the approach to resonance can already strengthen some lines more than others.

These gaps are only a guide to where absorption starts, since semilocal functionals tend to make gaps too small, a k-mesh can miss the band edges, and excitons are left out. The modes' frequencies and symmetries don't depend on the laser, but the strengths are those of scattering far from resonance, and a spectrum measured with this laser may have different ones.

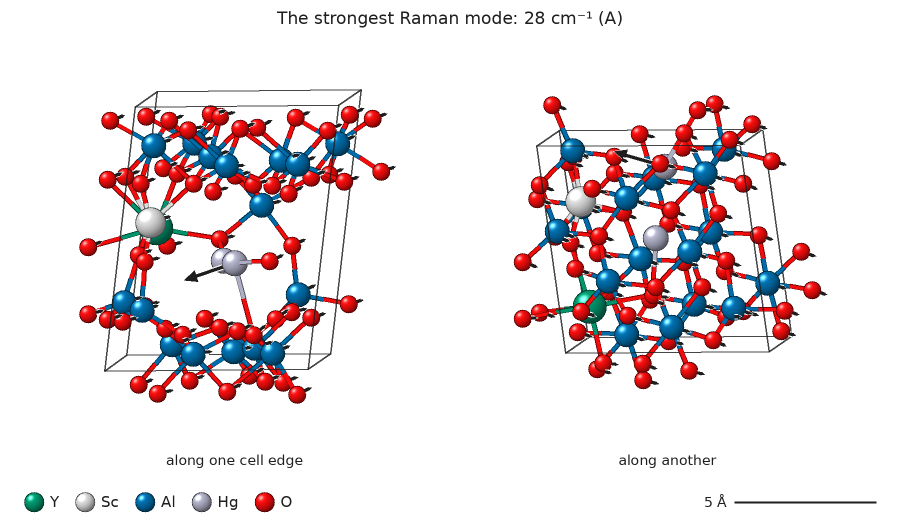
The strongest Raman mode of polymorph F2 of YScAl16Hg2O28, at 28 cm⁻¹ (A). Its kinetic energy and motion: Hg 84%. The arrows give the atoms' displacements, much enlarged and seen along two edges of the cell. Those under 15% of the largest are left out.

With each line a Lorentzian of 6 cm⁻¹, an assumed width, the spectrum's peaks are as follows, in % of the tallest.

| cm⁻¹ | Height |
| --- | --- |
| 28 | 100.0 |
| 49 | 34.6 |
| 60 | 12.5 |
| 83 | 1.9 |
| 97 | 1.1 |
| 120 | 5.0 |
| 139 | 3.7 |
| 152 | 8.2 |
| 162 | 23.7 |
| 175 | 6.5 |
| 198 | 1.3 |
| 213 | 1.2 |
| 219 | 0.9 |
| 233 | 2.7 |
| 240 | 4.0 |
| 255 | 1.4 |
| 264 | 1.0 |
| 274 | 1.9 |
| 284 | 2.1 |
| 288 | 2.1 |
| 302 | 2.0 |
| 318 | 1.1 |
| 328 | 3.3 |
| 340 | 1.4 |
| 353 | 2.0 |
| 370 | 1.4 |
| 384 | 1.1 |
| 393 | 0.8 |
| 396 | 0.8 |
| 411 | 0.8 |
| 422 | 1.4 |
| 432 | 1.7 |
| 452 | 2.2 |
| 466 | 4.0 |
| 487 | 1.0 |
| 499 | 2.0 |
| 510 | 1.4 |
| 522 | 5.9 |
| 530 | 5.2 |
| 534 | 3.9 |
| 549 | 1.1 |
| 576 | 0.7 |
| 598 | 1.0 |
| 610 | 0.4 |
| 620 | 0.2 |
| 635 | 0.3 |
| 653 | 0.6 |
| 664 | 0.4 |
| 678 | 0.3 |
| 688 | 0.2 |
| 695 | 0.2 |
| 701 | 0.2 |
| 716 | 0.3 |
| 725 | 0.2 |
| 730 | 0.2 |
| 735 | 0.2 |
| 750 | 0.5 |
| 764 | 0.2 |
| 773 | 0.2 |
| 784 | 0.5 |
| 792 | 0.3 |
| 823 | 0.4 |
| 830 | 0.2 |
| 840 | 0.2 |
| 848 | 0.2 |
| 858 | 0.4 |
| 871 | 0.2 |
| 922 | 1.3 |

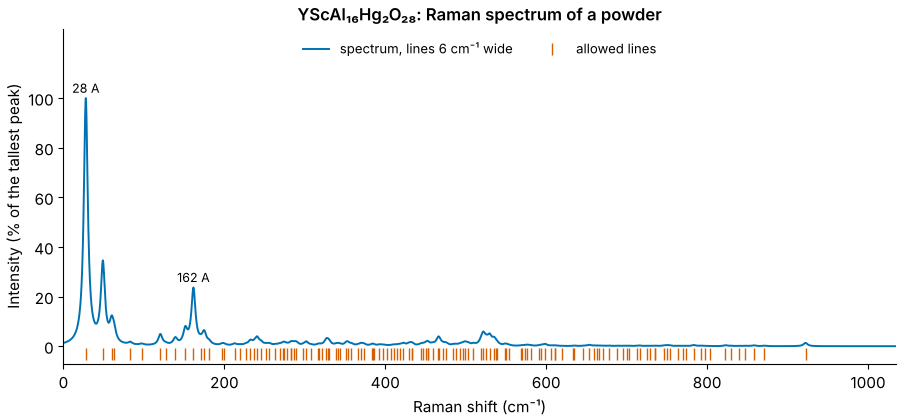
The Stokes Raman spectrum of a powder of polymorph F2 of YScAl16Hg2O28, for a laser at 532 nm and 300 K, with resonance left out, with an assumed width of 6 cm⁻¹. The ticks mark every real line that symmetry allows.

### Error bars

The program's estimate of 0.0653 Å² is 0% of the largest slope, 26.7 Å². An area goes as a slope's square, so the strongest lines' areas are within about 1%, and weak lines' less well.

The error bars are numerical, and rounded up. They leave out the functional's own error, which is usually the larger, and all effects of temperature.

```
Our DFT code, r²SCAN, the Raman tensors by third-order perturbation theory: 48 atoms (P1 at rest), 3×2×2 k-points, 500 eV, 26 s on one NVIDIA H100 GPU
```

### Limits

The polarisability is the static one. Widths are assumed, and overtones and longitudinal lines are left out.

## The vibrations under pressure: polymorph F2 of YScAl16Hg2O28

The state of this polymorph that was run is F2-1.

The modes are from r²SCAN+rVV10, in our DFT code.

Pressure shortens bonds and usually raises their frequencies, and a mode that falls instead may point to a coming distortion. The elastic constants and the atoms' shifts under strain, from strained cells, gave the cell and the atoms for a small pressure of each sign. Each of those cells then had its force constants calculated as the relaxed one had, by displacements of 0.015 Å in r²SCAN+rVV10, in our DFT code.

### The squeezed cell

Its vectors, as rows in Å, are:

```
 7.1849  -0.0004  -0.0084
-0.9451   7.3301   0.0007
-1.1328  -1.2993   9.4018
```

It returned this stress in GPa, positive in tension:

```
-1.9597   0.0010   0.0019
 0.0010  -1.9484  -0.0010
 0.0019  -0.0010  -1.9600
```

So its pressure is +1.9562 GPa from the relaxed cell's -0.0002, at a volume -1.20% from it. The largest force left on an atom is 9.9 meV/Å. Its displaced cells returned these forces in eV/Å, with the shifts in Å:

```
at rest
O1 -0.00074 -0.00011 0.00184
O2 -0.00253 0.00002 0.00013
O3 -0.00072 0.00020 -0.00015
O4 0.00063 -0.00097 -0.00039
O5 -0.00127 -0.00037 -0.00037
O6 0.00047 0.00008 -0.00156
O7 0.00080 -0.00023 -0.00075
O8 0.00033 -0.00011 0.00018
O9 0.00033 0.00034 0.00350
O10 -0.00200 -0.00117 0.00125
O11 -0.00062 -0.00155 -0.00193
O12 0.00095 0.00149 -0.00246
O13 -0.00056 0.00074 -0.00047
O14 -0.00036 0.00040 0.00053
O15 0.00148 -0.00054 -0.00119
O16 -0.00142 0.00267 0.00002
O17 0.00043 0.00120 0.00114
O18 -0.00025 -0.00005 0.00022
O19 0.00011 -0.00014 0.00087
O20 0.00009 -0.00004 0.00026
O21 -0.00031 -0.00028 -0.00006
O22 -0.00016 0.00037 -0.00080
O23 0.00676 -0.00399 0.00600
O24 -0.00003 0.00026 0.00066
O25 -0.00143 -0.00078 -0.00109
O26 0.00006 -0.00074 0.00027
O27 -0.00005 0.00096 -0.00088
O28 -0.00022 0.00065 -0.00111
Al1 -0.00248 0.00020 0.00229
Al2 0.00074 0.00046 0.00034
Al3 -0.00078 -0.00011 0.00041
Al4 0.00014 -0.00003 0.00070
Al5 0.00084 -0.00079 -0.00037
Al6 -0.00217 -0.00011 0.00093
Al7 0.00024 -0.00090 0.00001
Al8 0.00089 0.00072 0.00034
Al9 0.00077 0.00017 -0.00142
Al10 -0.00032 0.00027 -0.00143
Al11 -0.00301 0.00070 -0.00533
Al12 -0.00011 0.00088 0.00059
Al13 -0.00194 -0.00037 -0.00101
Al14 0.00116 0.00047 0.00055
Al15 -0.00048 0.00027 0.00156
Al16 0.00001 -0.00083 0.00380
Sc1 0.00006 -0.00230 0.00026
Y1 0.00230 0.00064 -0.00160
Hg1 0.00003 -0.00082 -0.00070
Hg2 0.00433 0.00315 -0.00353

O1 moved by 0.01500 0.00000 -0.00002
O1 -0.37223 -0.03344 -0.01128
O2 -0.00302 0.00221 0.00312
O3 -0.00008 0.00058 -0.00272
O4 0.00192 -0.00033 0.00017
O5 -0.00745 0.00936 -0.00112
O6 0.00491 0.00364 0.00294
O7 0.00263 0.00389 0.00178
O8 0.02223 -0.02532 -0.00094
O9 -0.00588 0.00667 0.00393
O10 -0.01051 -0.00681 -0.00710
O11 -0.00436 -0.00224 -0.00225
O12 -0.00274 -0.00052 -0.00044
O13 -0.00010 0.00070 -0.00212
O14 0.00809 -0.00076 -0.00449
O15 0.00807 0.00028 -0.00185
O16 0.00110 0.00273 0.00100
O17 0.02840 -0.00181 0.05175
O18 -0.00358 -0.00052 0.00015
O19 0.03853 0.01658 -0.00953
O20 0.00376 -0.00023 -0.00292
O21 0.00658 0.01991 -0.03667
O22 0.02334 -0.02367 0.00256
O23 0.00942 -0.00494 0.00463
O24 0.00480 0.00044 0.00212
O25 -0.00036 -0.00270 0.00129
O26 0.03360 0.00773 0.01016
O27 -0.00158 0.00010 -0.00157
O28 -0.00197 0.00199 -0.00385
Al1 -0.00599 -0.01158 -0.00244
Al2 0.04969 -0.00913 0.01069
Al3 -0.00617 -0.00016 0.00186
Al4 0.00746 -0.00786 -0.00599
Al5 0.01114 0.00455 0.00342
Al6 -0.00651 0.00301 -0.00267
Al7 -0.00012 0.00456 0.00753
Al8 -0.01298 0.00283 -0.00415
Al9 0.08637 0.04679 0.02810
Al10 -0.01648 -0.00488 -0.00451
Al11 -0.00074 0.00115 -0.00405
Al12 -0.00662 -0.00518 0.00492
Al13 -0.03028 0.00829 0.00849
Al14 0.13783 -0.00809 -0.03424
Al15 -0.00060 0.00074 0.00010
Al16 0.00132 0.00021 0.00497
Sc1 0.00010 -0.00381 -0.00134
Y1 0.00068 0.00121 -0.00623
Hg1 0.00092 0.00023 0.00193
Hg2 0.00742 0.00358 -0.00309

O1 moved by -0.01500 0.00000 0.00002
O1 0.38216 0.02658 0.00537
O2 -0.00200 -0.00219 -0.00288
O3 -0.00132 -0.00016 0.00244
O4 -0.00065 -0.00160 -0.00097
O5 0.00509 -0.00990 0.00043
O6 -0.00397 -0.00346 -0.00606
O7 -0.00108 -0.00435 -0.00326
O8 -0.02138 0.02458 0.00134
O9 0.00642 -0.00624 0.00309
O10 0.00666 0.00426 0.00932
O11 0.00313 -0.00086 -0.00154
O12 0.00461 0.00350 -0.00450
O13 -0.00097 0.00078 0.00114
O14 -0.00881 0.00156 0.00564
O15 -0.00511 -0.00135 -0.00052
O16 -0.00391 0.00264 -0.00104
O17 -0.02752 0.00419 -0.04874
O18 0.00305 0.00044 0.00027
O19 -0.03759 -0.01638 0.01108
O20 -0.00354 0.00014 0.00341
O21 -0.00686 -0.02047 0.03667
O22 -0.02390 0.02493 -0.00412
O23 0.00405 -0.00307 0.00730
O24 -0.00486 0.00007 -0.00077
O25 -0.00252 0.00112 -0.00347
O26 -0.03415 -0.00948 -0.00983
O27 0.00145 0.00180 -0.00022
O28 0.00153 -0.00068 0.00163
Al1 0.00088 0.01214 0.00704
Al2 -0.04845 0.00950 -0.00977
Al3 0.00461 -0.00008 -0.00108
Al4 -0.00709 0.00780 0.00745
Al5 -0.00958 -0.00617 -0.00422
Al6 0.00226 -0.00318 0.00449
Al7 0.00050 -0.00636 -0.00746
Al8 0.01479 -0.00139 0.00483
Al9 -0.08096 -0.04121 -0.02810
Al10 0.01585 0.00533 0.00170
Al11 -0.00524 0.00023 -0.00656
Al12 0.00635 0.00687 -0.00370
Al13 0.02634 -0.00890 -0.01037
Al14 -0.15091 0.01085 0.04116
Al15 -0.00033 -0.00018 0.00301
Al16 -0.00134 -0.00180 0.00269
Sc1 0.00001 -0.00081 0.00192
Y1 0.00388 0.00006 0.00313
Hg1 -0.00082 -0.00185 -0.00332
Hg2 0.00122 0.00273 -0.00398

O1 moved by -0.00192 0.01488 0.00000
O1 0.01439 -0.27879 0.01666
O2 -0.00201 0.00141 0.00318
O3 -0.00137 0.00530 -0.00040
O4 0.00085 0.00052 -0.00033
O5 0.00534 0.03994 -0.00002
O6 -0.00030 -0.00182 -0.00293
O7 0.00356 0.00098 0.00245
O8 -0.02118 0.02047 0.00113
O9 0.01002 0.03619 0.00454
O10 -0.00570 0.01068 0.03032
O11 -0.00049 -0.00465 -0.00223
O12 -0.00102 0.00899 -0.00415
O13 -0.00376 0.00099 0.00139
O14 -0.00127 -0.00402 0.00219
O15 0.00181 0.00621 -0.00110
O16 -0.00162 0.00270 -0.00259
O17 -0.00709 -0.01013 -0.01059
O18 -0.00013 -0.00301 -0.00002
O19 0.00629 -0.00511 -0.00121
O20 0.00283 -0.00131 -0.00334
O21 0.01721 0.00623 -0.03268
O22 -0.02829 0.02358 -0.00457
O23 0.00770 -0.00429 0.00799
O24 0.00057 0.00202 -0.00116
O25 -0.00101 -0.00042 -0.00173
O26 0.00890 -0.00546 0.00346
O27 0.00190 0.00379 0.00146
O28 -0.00086 0.00226 -0.00308
Al1 -0.01377 -0.00593 -0.00489
Al2 -0.01239 0.06895 -0.02794
Al3 -0.00031 -0.00012 -0.00125
Al4 -0.00652 0.00539 -0.00182
Al5 0.00860 -0.02428 -0.00101
Al6 -0.00566 -0.01394 0.00012
Al7 0.00239 0.01129 0.00098
Al8 0.00213 0.00181 0.00184
Al9 0.04023 0.07737 0.02166
Al10 0.00417 -0.00280 0.00405
Al11 -0.00392 0.00120 -0.00446
Al12 -0.00265 -0.00633 0.00494
Al13 0.00350 0.00877 -0.00587
Al14 -0.03020 0.03880 0.00800
Al15 -0.00076 -0.00305 0.00263
Al16 0.00215 -0.00851 0.00149
Sc1 0.00088 -0.00416 -0.00016
Y1 0.00285 0.00232 -0.00162
Hg1 0.00042 -0.00356 -0.00477
Hg2 0.00359 0.00354 0.00550

O1 moved by 0.00192 -0.01488 0.00000
O1 -0.02255 0.28383 -0.02068
O2 -0.00306 -0.00135 -0.00294
O3 -0.00008 -0.00489 0.00015
O4 0.00041 -0.00245 -0.00046
O5 -0.00813 -0.04163 -0.00072
O6 0.00122 0.00195 -0.00024
O7 -0.00195 -0.00150 -0.00391
O8 0.02231 -0.02092 -0.00079
O9 -0.00907 -0.03472 0.00250
O10 0.00168 -0.01305 -0.02750
O11 -0.00076 0.00153 -0.00157
O12 0.00293 -0.00600 -0.00068
O13 0.00263 0.00047 -0.00235
O14 0.00056 0.00478 -0.00114
O15 0.00115 -0.00728 -0.00130
O16 -0.00123 0.00261 0.00262
O17 0.00756 0.01267 0.01251
O18 -0.00038 0.00290 0.00044
O19 -0.00620 0.00473 0.00299
O20 -0.00263 0.00124 0.00384
O21 -0.01781 -0.00644 0.03259
O22 0.02739 -0.02264 0.00292
O23 0.00583 -0.00367 0.00400
O24 -0.00061 -0.00146 0.00252
O25 -0.00186 -0.00112 -0.00046
O26 -0.00864 0.00412 -0.00287
O27 -0.00198 -0.00188 -0.00322
O28 0.00040 -0.00093 0.00085
Al1 0.00895 0.00622 0.00955
Al2 0.01675 -0.07544 0.03418
Al3 -0.00124 -0.00005 0.00205
Al4 0.00678 -0.00535 0.00328
Al5 -0.00687 0.02275 0.00012
Al6 0.00124 0.01371 0.00164
Al7 -0.00193 -0.01302 -0.00088
Al8 -0.00028 -0.00043 -0.00112
Al9 -0.03471 -0.07455 -0.02254
Al10 -0.00477 0.00343 -0.00690
Al11 -0.00209 0.00017 -0.00617
Al12 0.00239 0.00800 -0.00373
Al13 -0.00747 -0.00960 0.00387
Al14 0.03276 -0.03850 -0.00701
Al15 -0.00022 0.00359 0.00046
Al16 -0.00213 0.00688 0.00611
Sc1 -0.00074 -0.00042 0.00073
Y1 0.00174 -0.00107 -0.00159
Hg1 -0.00037 0.00191 0.00344
Hg2 0.00507 0.00284 -0.01250

O1 moved by -0.00178 -0.00204 0.01475
O1 0.04002 0.06205 -0.22281
O2 -0.00197 0.00202 0.00237
O3 -0.00201 -0.00105 -0.00126
O4 0.00075 -0.00128 0.00160
O5 -0.00125 -0.00074 -0.00805
O6 0.00250 0.00356 0.00387
O7 0.00147 0.00218 -0.00432
O8 -0.00345 0.00684 -0.00786
O9 -0.00146 -0.01101 -0.00364
O10 -0.00600 0.02088 0.02244
O11 -0.00093 -0.00163 0.01385
O12 0.00280 -0.00053 -0.00575
O13 -0.00266 0.00140 0.00506
O14 -0.00282 0.00362 -0.00018
O15 0.00085 -0.00172 -0.00245
O16 -0.00150 0.00097 0.00294
O17 0.03664 -0.00118 0.03002
O18 -0.00046 -0.00168 0.00853
O19 -0.01664 -0.00723 -0.00066
O20 -0.00363 -0.00009 0.00894
O21 -0.03120 -0.03576 0.04695
O22 0.00484 -0.00578 -0.00811
O23 0.00475 -0.00361 0.00888
O24 -0.00221 -0.00218 -0.00064
O25 -0.00142 -0.00217 0.00332
O26 0.00533 0.00260 -0.00310
O27 0.00151 0.00309 0.00319
O28 0.00090 0.00024 0.00551
Al1 -0.00338 -0.00387 0.00496
Al2 0.00683 -0.04108 0.06609
Al3 -0.00036 -0.00234 -0.00043
Al4 -0.00254 -0.00439 -0.00865
Al5 0.00017 -0.00056 0.01071
Al6 -0.00018 0.00054 0.00944
Al7 0.00531 -0.00609 -0.01332
Al8 -0.00395 0.00414 -0.00486
Al9 0.01744 0.01364 0.04339
Al10 0.00169 0.00402 -0.00289
Al11 0.00087 0.00125 -0.01518
Al12 0.00536 0.01047 -0.00746
Al13 0.00804 -0.00565 -0.00127
Al14 -0.06162 -0.00091 0.05320
Al15 -0.00114 0.00052 -0.00004
Al16 0.00238 -0.00598 -0.00179
Sc1 -0.00100 -0.00282 -0.00774
Y1 -0.00254 0.00011 -0.01015
Hg1 0.00104 -0.00158 -0.00249
Hg2 0.00485 0.00877 -0.01008

O1 moved by 0.00178 0.00204 -0.01475
O1 -0.04048 -0.05802 0.22395
O2 -0.00309 -0.00199 -0.00207
O3 0.00058 0.00142 0.00092
O4 0.00050 -0.00066 -0.00240
O5 -0.00124 0.00016 0.00731
O6 -0.00156 -0.00338 -0.00699
O7 0.00012 -0.00266 0.00278
O8 0.00398 -0.00698 0.00828
O9 0.00208 0.01165 0.01072
O10 0.00196 -0.02283 -0.01967
O11 -0.00031 -0.00152 -0.01808
O12 -0.00089 0.00352 0.00077
O13 0.00154 0.00008 -0.00602
O14 0.00211 -0.00279 0.00120
O15 0.00212 0.00065 0.00009
O16 -0.00136 0.00438 -0.00286
O17 -0.03507 0.00355 -0.02738
O18 -0.00002 0.00161 -0.00811
O19 0.01699 0.00700 0.00249
O20 0.00376 0.00003 -0.00840
O21 0.02972 0.03417 -0.04588
O22 -0.00498 0.00639 0.00659
O23 0.00880 -0.00439 0.00316
O24 0.00211 0.00267 0.00194
O25 -0.00146 0.00059 -0.00550
O26 -0.00517 -0.00407 0.00371
O27 -0.00159 -0.00117 -0.00496
O28 -0.00132 0.00102 -0.00774
Al1 -0.00160 0.00427 -0.00044
Al2 -0.00386 0.03805 -0.06367
Al3 -0.00118 0.00212 0.00127
Al4 0.00280 0.00434 0.01009
Al5 0.00151 -0.00097 -0.01134
Al6 -0.00412 -0.00076 -0.00749
Al7 -0.00483 0.00422 0.01335
Al8 0.00578 -0.00273 0.00558
Al9 -0.01586 -0.01334 -0.04687
Al10 -0.00237 -0.00349 -0.00004
Al11 -0.00695 0.00015 0.00455
Al12 -0.00555 -0.00866 0.00865
Al13 -0.01203 0.00496 -0.00083
Al14 0.06145 0.00215 -0.05243
Al15 0.00018 0.00005 0.00317
Al16 -0.00237 0.00434 0.00942
Sc1 0.00114 -0.00179 0.00826
Y1 0.00721 0.00119 0.00692
Hg1 -0.00098 -0.00005 0.00105
Hg2 0.00379 -0.00251 0.00303

O2 moved by 0.01500 0.00000 -0.00002
O1 -0.00126 0.00034 0.00241
O2 -0.06279 0.02809 0.03848
O3 -0.00256 -0.00038 0.00059
O4 -0.00508 0.00069 0.00225
O5 0.00072 -0.00179 0.01291
O6 -0.00279 -0.00244 -0.00652
O7 0.00225 0.00084 -0.00215
O8 0.00346 0.00077 -0.00009
O9 0.00227 -0.00002 0.00649
O10 -0.00203 -0.00089 0.00176
O11 0.00074 0.00356 -0.00325
O12 0.00289 0.00145 -0.00085
O13 -0.00173 0.00018 -0.00094
O14 -0.00033 -0.00053 -0.00078
O15 0.00680 0.00961 -0.01909
O16 -0.00488 0.00000 0.00181
O17 0.00066 0.00072 0.00046
O18 0.00062 -0.00010 -0.00155
O19 0.00199 -0.00012 0.00048
O20 -0.00252 -0.00061 0.00354
O21 -0.00188 0.00074 0.00052
O22 -0.00255 -0.00102 -0.00105
O23 0.01867 -0.00708 0.00761
O24 0.00055 0.00010 0.00007
O25 0.00000 -0.00180 0.00078
O26 -0.00425 -0.01129 -0.01366
O27 0.00263 0.00179 -0.00015
O28 0.00115 0.00089 -0.00301
Al1 0.02800 -0.00234 -0.01123
Al2 -0.00192 -0.00218 -0.00150
Al3 -0.00044 -0.00145 0.00174
Al4 0.00052 -0.00173 0.00110
Al5 0.00165 0.00319 -0.00258
Al6 -0.00925 -0.00014 0.00369
Al7 0.00178 -0.00015 0.00092
Al8 -0.00023 0.00301 0.00022
Al9 -0.00130 0.00055 -0.00164
Al10 0.00322 -0.00480 -0.00216
Al11 -0.00910 0.00180 -0.00677
Al12 0.00275 0.00046 0.00125
Al13 -0.00910 0.00230 0.00250
Al14 0.00547 0.00219 0.00338
Al15 -0.00188 -0.00015 -0.00139
Al16 -0.00129 0.00028 0.00481
Sc1 0.01764 -0.01702 -0.01159
Y1 0.01937 -0.00445 -0.00228
Hg1 -0.00437 -0.00654 0.00064
Hg2 0.00768 0.00544 -0.00611

O2 moved by -0.01500 0.00000 0.00002
O1 -0.00023 -0.00058 0.00128
O2 0.05741 -0.02852 -0.03713
O3 0.00110 0.00077 -0.00087
O4 0.00637 -0.00263 -0.00287
O5 -0.00331 0.00104 -0.01353
O6 0.00380 0.00263 0.00345
O7 -0.00063 -0.00131 0.00068
O8 -0.00281 -0.00098 0.00048
O9 -0.00161 0.00071 0.00056
O10 -0.00198 -0.00146 0.00074
O11 -0.00204 -0.00663 -0.00063
O12 -0.00099 0.00154 -0.00408
O13 0.00052 0.00130 0.00004
O14 -0.00040 0.00133 0.00185
O15 -0.00373 -0.01080 0.01687
O16 0.00205 0.00539 -0.00181
O17 0.00020 0.00169 0.00183
O18 -0.00113 0.00001 0.00196
O19 -0.00175 -0.00016 0.00128
O20 0.00268 0.00052 -0.00301
O21 0.00125 -0.00130 -0.00064
O22 0.00222 0.00175 -0.00056
O23 -0.00530 -0.00074 0.00437
O24 -0.00060 0.00040 0.00127
O25 -0.00283 0.00024 -0.00296
O26 0.00454 0.00979 0.01418
O27 -0.00272 0.00012 -0.00167
O28 -0.00160 0.00041 0.00075
Al1 -0.03251 0.00264 0.01388
Al2 0.00343 0.00310 0.00216
Al3 -0.00110 0.00122 -0.00097
Al4 -0.00028 0.00169 0.00031
Al5 0.00006 -0.00478 0.00183
Al6 0.00487 -0.00008 -0.00186
Al7 -0.00126 -0.00166 -0.00089
Al8 0.00200 -0.00159 0.00045
Al9 0.00283 -0.00019 -0.00122
Al10 -0.00391 0.00532 -0.00068
Al11 0.00307 -0.00042 -0.00381
Al12 -0.00292 0.00132 -0.00008
Al13 0.00516 -0.00312 -0.00462
Al14 -0.00311 -0.00122 -0.00226
Al15 0.00084 0.00070 0.00452
Al16 0.00134 -0.00191 0.00282
Sc1 -0.01799 0.01302 0.01255
Y1 -0.01457 0.00561 -0.00089
Hg1 0.00452 0.00487 -0.00203
Hg2 0.00106 0.00090 -0.00097

O2 moved by -0.00192 0.01488 0.00000
O1 0.00151 0.00147 0.00426
O2 0.03324 -0.21978 -0.06327
O3 -0.00125 -0.00170 0.00108
O4 0.00266 -0.01469 0.00094
O5 -0.00286 -0.00795 -0.00320
O6 0.01022 0.01028 0.01423
O7 0.00132 -0.00087 0.00007
O8 -0.00138 -0.00311 0.00168
O9 0.00137 0.00110 0.00287
O10 -0.00350 0.00031 0.00385
O11 0.01453 0.01357 -0.00207
O12 0.00049 -0.00011 -0.00281
O13 -0.01421 0.00098 0.01196
O14 -0.00173 0.00479 0.00446
O15 0.01156 -0.00346 -0.01598
O16 -0.00377 0.04281 -0.00103
O17 0.00218 0.00411 0.00401
O18 0.00091 0.00436 -0.00226
O19 -0.00053 0.00453 0.00093
O20 0.00488 0.00345 -0.01274
O21 0.00156 -0.00070 -0.00044
O22 -0.00060 0.00453 -0.00188
O23 -0.00361 -0.00405 0.00569
O24 0.00002 -0.00286 -0.00017
O25 -0.00573 -0.00110 -0.00822
O26 -0.01070 0.01594 0.03081
O27 0.00090 -0.00189 0.00013
O28 -0.00049 -0.00298 -0.00298
Al1 -0.00740 0.03818 0.00326
Al2 0.00019 0.00208 -0.00081
Al3 -0.00061 0.00237 -0.00654
Al4 -0.00551 -0.00166 -0.00127
Al5 0.00150 -0.00043 -0.00005
Al6 -0.00562 0.00390 0.00312
Al7 -0.00012 -0.01053 -0.00098
Al8 0.00435 -0.00743 0.00149
Al9 0.00042 -0.00256 -0.00412
Al10 -0.00347 -0.01206 0.00861
Al11 -0.00303 -0.00020 0.00023
Al12 0.00004 0.00701 0.00286
Al13 0.00869 -0.00283 -0.00432
Al14 -0.00391 -0.00754 -0.00765
Al15 -0.00185 0.00628 0.00345
Al16 0.00252 0.00529 0.00193
Sc1 -0.01390 0.08384 0.04487
Y1 -0.01047 0.04749 -0.00751
Hg1 -0.00227 0.00683 -0.00084
Hg2 0.00349 -0.00506 -0.00560

O2 moved by 0.00192 -0.01488 0.00000
O1 -0.00300 -0.00174 -0.00061
O2 -0.03817 0.21966 0.07321
O3 -0.00018 0.00216 -0.00145
O4 -0.00142 0.01283 -0.00158
O5 0.00011 0.00727 0.00207
O6 -0.00948 -0.01025 -0.01765
O7 0.00028 0.00047 -0.00166
O8 0.00204 0.00285 -0.00133
O9 -0.00070 -0.00037 0.00409
O10 -0.00045 -0.00263 -0.00143
O11 -0.01549 -0.01660 -0.00174
O12 0.00136 0.00310 -0.00222
O13 0.01337 0.00054 -0.01310
O14 0.00103 -0.00398 -0.00349
O15 -0.00847 0.00268 0.01332
O16 0.00080 -0.03774 0.00130
O17 -0.00137 -0.00173 -0.00183
O18 -0.00142 -0.00445 0.00269
O19 0.00072 -0.00478 0.00086
O20 -0.00453 -0.00356 0.01295
O21 -0.00212 0.00009 0.00022
O22 0.00029 -0.00372 0.00030
O23 0.01705 -0.00406 0.00640
O24 -0.00008 0.00330 0.00140
O25 0.00274 -0.00057 0.00591
O26 0.01070 -0.01748 -0.02988
O27 -0.00099 0.00384 -0.00187
O28 0.00003 0.00425 0.00078
Al1 0.00251 -0.03774 0.00005
Al2 0.00138 -0.00102 0.00163
Al3 -0.00093 -0.00273 0.00754
Al4 0.00589 0.00154 0.00274
Al5 0.00021 -0.00131 -0.00057
Al6 0.00118 -0.00408 -0.00108
Al7 0.00049 0.00874 0.00112
Al8 -0.00255 0.00893 -0.00062
Al9 0.00114 0.00286 0.00134
Al10 0.00298 0.01237 -0.01175
Al11 -0.00292 0.00166 -0.01092
Al12 -0.00031 -0.00513 -0.00158
Al13 -0.01260 0.00220 0.00224
Al14 0.00620 0.00851 0.00884
Al15 0.00089 -0.00564 -0.00027
Al16 -0.00256 -0.00703 0.00573
Sc1 0.01509 -0.09391 -0.05000
Y1 0.01368 -0.04045 0.00207
Hg1 0.00243 -0.00842 -0.00061
Hg2 0.00513 0.01124 -0.00149

O2 moved by -0.00178 -0.00204 0.01475
O1 0.00199 0.00303 0.00447
O2 0.03835 -0.03658 -0.44622
O3 -0.00517 -0.00125 0.00978
O4 0.00209 -0.00009 0.03894
O5 0.01459 -0.00291 0.02439
O6 0.00716 0.00584 0.01014
O7 0.00213 -0.00086 0.00982
O8 -0.00151 0.00063 0.00113
O9 -0.00016 -0.00193 0.00457
O10 -0.00278 -0.00052 0.00689
O11 -0.00490 -0.00539 -0.00657
O12 0.00382 -0.00031 0.00516
O13 -0.01005 0.00134 0.00773
O14 -0.00210 0.00219 0.00818
O15 -0.01975 -0.01865 0.02754
O16 0.00425 -0.00123 -0.01955
O17 0.00253 0.00278 0.00677
O18 0.00029 0.00040 0.00081
O19 -0.00252 -0.00053 0.00008
O20 -0.00226 -0.00168 0.00535
O21 -0.00153 0.00119 0.00715
O22 0.00187 -0.00131 0.00066
O23 0.00550 -0.00243 -0.00135
O24 0.00086 -0.00099 0.00975
O25 0.00162 -0.00131 0.00117
O26 -0.01046 0.02377 0.02038
O27 0.00355 0.00118 0.00158
O28 -0.00380 -0.00095 0.00060
Al1 -0.02376 0.00642 0.26529
Al2 -0.00516 -0.00631 -0.01027
Al3 0.00228 -0.00529 -0.01393
Al4 -0.00428 -0.00095 -0.00481
Al5 -0.00292 0.00812 -0.01138
Al6 0.00642 -0.00066 -0.01293
Al7 0.00323 -0.00391 -0.00689
Al8 0.00117 -0.00172 -0.00781
Al9 0.00054 -0.00030 -0.00759
Al10 -0.00226 0.01664 0.00648
Al11 -0.00279 0.00124 -0.00083
Al12 0.00590 0.00747 -0.01202
Al13 0.00993 -0.00443 0.00481
Al14 -0.00343 -0.00552 -0.01171
Al15 -0.01001 0.00306 -0.00913
Al16 0.00321 0.00120 -0.00274
Sc1 -0.01176 0.04680 0.05757
Y1 0.00706 -0.02963 0.03281
Hg1 -0.00119 -0.00072 0.00539
Hg2 0.00420 0.00501 0.00043

O2 moved by 0.00178 0.00204 -0.01475
O1 -0.00345 -0.00324 -0.00080
O2 -0.04160 0.03675 0.42235
O3 0.00378 0.00164 -0.01007
O4 -0.00091 -0.00193 -0.04068
O5 -0.01694 0.00218 -0.02483
O6 -0.00620 -0.00566 -0.01324
O7 -0.00058 0.00035 -0.01134
O8 0.00216 -0.00082 -0.00081
O9 0.00080 0.00259 0.00238
O10 -0.00120 -0.00183 -0.00436
O11 0.00361 0.00223 0.00274
O12 -0.00190 0.00328 -0.01005
O13 0.00893 0.00011 -0.00864
O14 0.00137 -0.00140 -0.00709
O15 0.02230 0.01728 -0.02944
O16 -0.00715 0.00661 0.01965
O17 -0.00168 -0.00039 -0.00448
O18 -0.00080 -0.00050 -0.00031
O19 0.00271 0.00021 0.00163
O20 0.00242 0.00162 -0.00473
O21 0.00091 -0.00172 -0.00723
O22 -0.00216 0.00201 -0.00227
O23 0.00809 -0.00563 0.01334
O24 -0.00094 0.00155 -0.00841
O25 -0.00450 -0.00024 -0.00328
O26 0.01047 -0.02500 -0.01973
O27 -0.00366 0.00073 -0.00328
O28 0.00340 0.00229 -0.00279
Al1 0.01728 -0.00453 -0.23562
Al2 0.00660 0.00717 0.01090
Al3 -0.00387 0.00517 0.01475
Al4 0.00458 0.00092 0.00616
Al5 0.00453 -0.00962 0.01060
Al6 -0.01067 0.00043 0.01476
Al7 -0.00277 0.00212 0.00687
Al8 0.00062 0.00315 0.00845
Al9 0.00102 0.00066 0.00477
Al10 0.00165 -0.01596 -0.00925
Al11 -0.00322 0.00014 -0.00992
Al12 -0.00616 -0.00580 0.01317
Al13 -0.01377 0.00369 -0.00671
Al14 0.00574 0.00646 0.01279
Al15 0.00915 -0.00254 0.01220
Al16 -0.00323 -0.00285 0.01030
Sc1 0.01232 -0.05422 -0.05809
Y1 -0.00274 0.03215 -0.03610
Hg1 0.00122 -0.00090 -0.00675
Hg2 0.00443 0.00129 -0.00741

O3 moved by 0.01500 0.00000 -0.00002
O1 -0.00014 -0.00070 0.00051
O2 -0.00435 -0.00076 -0.00475
O3 -0.32370 -0.01832 0.07885
O4 0.03118 -0.00521 -0.04381
O5 -0.00548 0.00603 -0.01337
O6 0.00259 0.00382 -0.00286
O7 0.02989 0.00925 0.00162
O8 0.00400 0.00142 -0.00242
O9 0.00640 -0.00192 0.00107
O10 0.02659 -0.03212 0.00733
O11 -0.00232 -0.00096 -0.00125
O12 0.05957 0.02204 -0.00598
O13 -0.01240 -0.00037 0.00280
O14 -0.00508 0.00627 0.00141
O15 0.00246 -0.00099 0.00362
O16 -0.00144 0.00419 -0.00213
O17 0.00666 0.00132 0.00194
O18 0.00070 -0.00131 0.00315
O19 0.00100 0.00109 0.00160
O20 -0.00239 -0.00236 -0.00109
O21 -0.00653 0.00120 0.00054
O22 -0.00748 -0.00186 -0.00527
O23 0.00809 -0.00339 0.00596
O24 0.02428 -0.01274 0.00013
O25 0.00406 -0.00126 -0.00099
O26 -0.00084 -0.00129 0.00004
O27 0.00879 0.00078 0.00293
O28 -0.00147 0.01037 0.01805
Al1 0.00365 0.00213 0.00336
Al2 0.00125 -0.00917 0.00455
Al3 0.06359 0.03156 -0.02022
Al4 -0.01251 -0.00245 -0.00234
Al5 0.05518 -0.00345 -0.03050
Al6 -0.02089 0.00431 0.00000
Al7 0.00944 0.00338 -0.00421
Al8 -0.00301 0.00306 0.00177
Al9 -0.00938 -0.00321 -0.00186
Al10 0.00222 -0.00251 -0.00251
Al11 -0.00663 -0.00161 -0.00708
Al12 0.03800 -0.00437 -0.00885
Al13 -0.00323 -0.00112 -0.00102
Al14 0.00746 0.00308 0.00123
Al15 -0.02511 0.00390 -0.00649
Al16 0.04757 -0.00285 0.01911
Sc1 0.00332 -0.01029 0.00825
Y1 0.00289 0.00474 0.00265
Hg1 -0.00084 -0.00058 -0.00071
Hg2 0.00437 0.00321 -0.00268

O3 moved by -0.01500 0.00000 0.00002
O1 -0.00138 0.00044 0.00315
O2 -0.00068 0.00080 0.00503
O3 0.31868 0.02402 -0.08196
O4 -0.03027 0.00338 0.04396
O5 0.00278 -0.00686 0.01272
O6 -0.00160 -0.00367 -0.00021
O7 -0.02884 -0.01000 -0.00314
O8 -0.00335 -0.00160 0.00269
O9 -0.00577 0.00258 0.00583
O10 -0.03016 0.02893 -0.00472
O11 0.00110 -0.00216 -0.00262
O12 -0.05607 -0.01825 0.00092
O13 0.01125 0.00225 -0.00421
O14 0.00445 -0.00536 -0.00035
O15 0.00051 -0.00008 -0.00609
O16 -0.00140 0.00114 0.00218
O17 -0.00580 0.00106 0.00033
O18 -0.00125 0.00117 -0.00267
O19 -0.00076 -0.00138 0.00012
O20 0.00263 0.00231 0.00161
O21 0.00586 -0.00198 -0.00064
O22 0.00711 0.00275 0.00381
O23 0.00540 -0.00460 0.00603
O24 -0.02453 0.01363 0.00125
O25 -0.00696 -0.00028 -0.00112
O26 0.00098 -0.00019 0.00052
O27 -0.00891 0.00113 -0.00462
O28 0.00066 -0.00929 -0.02055
Al1 -0.00869 -0.00175 0.00120
Al2 0.00039 0.01002 -0.00379
Al3 -0.06861 -0.03639 0.02340
Al4 0.01280 0.00247 0.00361
Al5 -0.05035 0.00111 0.02557
Al6 0.01654 -0.00456 0.00205
Al7 -0.00888 -0.00517 0.00417
Al8 0.00470 -0.00169 -0.00114
Al9 0.01094 0.00363 -0.00086
Al10 -0.00293 0.00307 -0.00035
Al11 0.00069 0.00309 -0.00354
Al12 -0.03831 0.00690 0.01045
Al13 -0.00067 0.00038 -0.00096
Al14 -0.00511 -0.00213 -0.00013
Al15 0.02411 -0.00337 0.00943
Al16 -0.04387 0.00019 -0.00772
Sc1 -0.00332 0.00574 -0.00769
Y1 0.00168 -0.00350 -0.00587
Hg1 0.00092 -0.00106 -0.00066
Hg2 0.00429 0.00309 -0.00435

O3 moved by -0.00192 0.01488 0.00000
O1 -0.00044 0.00511 0.00149
O2 -0.00286 -0.00188 -0.00104
O3 0.02234 -0.29747 -0.02180
O4 -0.00993 -0.01064 0.01309
O5 0.00489 0.00415 -0.01839
O6 0.00313 0.00064 -0.00347
O7 0.00406 -0.00594 -0.00111
O8 0.00069 0.00121 -0.00163
O9 -0.00117 -0.00298 0.00499
O10 -0.03672 0.02752 -0.00425
O11 -0.00124 0.00060 -0.00027
O12 0.01603 -0.00289 -0.00343
O13 0.00093 0.01868 -0.03997
O14 0.00369 0.02587 -0.00070
O15 0.00095 -0.00364 -0.00322
O16 -0.00098 0.00310 0.00182
O17 -0.00145 0.00780 0.00164
O18 -0.00099 0.00543 -0.00199
O19 0.00144 0.00082 0.00187
O20 -0.00185 0.00736 0.00200
O21 0.00111 0.03216 -0.00174
O22 -0.00079 0.00989 0.02264
O23 0.00724 -0.00387 0.00761
O24 -0.01561 0.01087 0.00295
O25 -0.00142 0.00143 0.00081
O26 -0.00048 0.00272 0.00031
O27 -0.00225 -0.00423 -0.00299
O28 0.01486 0.00886 0.02961
Al1 0.00165 -0.00062 0.00727
Al2 -0.00687 -0.00628 0.00343
Al3 0.02806 0.06797 -0.01624
Al4 0.00578 -0.00110 0.00692
Al5 -0.00852 0.03237 0.00995
Al6 -0.00034 0.00653 0.00591
Al7 0.00378 -0.02018 -0.00022
Al8 -0.00137 -0.01133 0.00218
Al9 0.00427 -0.00164 -0.00706
Al10 -0.00646 0.00377 -0.00531
Al11 -0.00545 -0.00646 -0.00874
Al12 -0.01561 0.06444 0.02473
Al13 -0.00244 -0.00273 -0.00167
Al14 0.00679 -0.01580 0.00029
Al15 0.00240 0.00622 -0.00135
Al16 -0.00983 0.03761 -0.00065
Sc1 -0.00570 0.00520 0.00522
Y1 0.00265 -0.00192 -0.00416
Hg1 -0.00086 0.00048 -0.00094
Hg2 0.00488 0.00279 -0.00435

O3 moved by 0.00192 -0.01488 0.00000
O1 -0.00102 -0.00532 0.00214
O2 -0.00218 0.00192 0.00131
O3 -0.01780 0.29349 0.01435
O4 0.01129 0.00856 -0.01394
O5 -0.00734 -0.00500 0.01754
O6 -0.00221 -0.00044 0.00037
O7 -0.00238 0.00554 -0.00039
O8 -0.00006 -0.00145 0.00200
O9 0.00180 0.00369 0.00204
O10 0.03353 -0.03025 0.00681
O11 0.00002 -0.00371 -0.00359
O12 -0.01440 0.00560 -0.00148
O13 -0.00202 -0.01726 0.03960
O14 -0.00461 -0.02559 0.00178
O15 0.00202 0.00254 0.00083
O16 -0.00187 0.00224 -0.00178
O17 0.00231 -0.00541 0.00063
O18 0.00049 -0.00552 0.00247
O19 -0.00123 -0.00109 -0.00013
O20 0.00201 -0.00744 -0.00140
O21 -0.00160 -0.03201 0.00157
O22 0.00050 -0.00910 -0.02451
O23 0.00627 -0.00412 0.00440
O24 0.01514 -0.01026 -0.00160
O25 -0.00148 -0.00302 -0.00297
O26 0.00060 -0.00421 0.00021
O27 0.00214 0.00619 0.00121
O28 -0.01523 -0.00774 -0.03166
Al1 -0.00667 0.00104 -0.00268
Al2 0.00826 0.00732 -0.00271
Al3 -0.03310 -0.07031 0.01881
Al4 -0.00549 0.00100 -0.00555
Al5 0.01012 -0.03361 -0.01075
Al6 -0.00389 -0.00671 -0.00405
Al7 -0.00334 0.01829 0.00010
Al8 0.00323 0.01277 -0.00159
Al9 -0.00274 0.00192 0.00425
Al10 0.00580 -0.00325 0.00241
Al11 -0.00054 0.00790 -0.00188
Al12 0.01235 -0.05595 -0.01888
Al13 -0.00143 0.00200 -0.00033
Al14 -0.00449 0.01664 0.00096
Al15 -0.00329 -0.00562 0.00446
Al16 0.01003 -0.03904 0.00859
Sc1 0.00583 -0.00985 -0.00469
Y1 0.00195 0.00322 0.00094
Hg1 0.00093 -0.00212 -0.00045
Hg2 0.00377 0.00350 -0.00272

O3 moved by -0.00178 -0.00204 0.01475
O1 -0.00339 -0.00134 0.00062
O2 -0.00151 0.00174 0.01114
O3 0.11619 0.03725 -0.32945
O4 -0.03951 0.00525 0.03379
O5 -0.01320 -0.02280 0.03032
O6 -0.00299 -0.00382 -0.00438
O7 0.00170 0.00113 -0.00859
O8 -0.00194 -0.00102 0.00162
O9 -0.00436 0.00199 0.00564
O10 -0.00358 0.00191 -0.01202
O11 -0.00152 0.00086 0.00192
O12 -0.01727 -0.00275 -0.01336
O13 0.00307 -0.03769 0.03891
O14 0.00173 0.00037 -0.00771
O15 0.00636 -0.00117 0.00465
O16 -0.00235 0.00050 0.00837
O17 -0.00121 0.00033 -0.00245
O18 0.00101 0.00097 -0.00178
O19 0.00150 0.00118 0.00218
O20 -0.00059 0.00065 -0.00307
O21 0.00071 -0.00769 -0.00733
O22 -0.00202 0.02451 0.02420
O23 0.00797 -0.00369 0.00996
O24 -0.00004 -0.00145 -0.00769
O25 -0.00152 0.00109 -0.00367
O26 0.00240 0.00004 0.00317
O27 -0.00100 -0.00061 -0.00448
O28 0.02142 0.02689 0.03025
Al1 -0.01051 0.00482 -0.01084
Al2 0.00723 0.00874 0.00635
Al3 -0.04263 -0.04010 0.05585
Al4 0.00216 0.00108 0.00770
Al5 -0.02075 -0.00144 0.05331
Al6 -0.00315 0.00030 0.00322
Al7 -0.00519 0.00603 0.01330
Al8 0.00178 0.00221 0.00726
Al9 0.00261 -0.00033 0.00164
Al10 -0.00789 -0.00209 -0.01268
Al11 -0.00694 -0.00529 -0.01146
Al12 -0.01406 0.01727 0.05162
Al13 -0.00312 -0.00038 -0.00541
Al14 0.00060 -0.00602 0.00689
Al15 0.00988 -0.00361 0.01655
Al16 0.00829 -0.00633 0.06020
Sc1 0.00625 0.00355 -0.01920
Y1 0.00333 -0.00295 -0.00977
Hg1 0.00098 -0.00050 -0.00652
Hg2 0.00509 0.00238 -0.00873

O3 moved by 0.00178 0.00204 -0.01475
O1 0.00193 0.00113 0.00312
O2 -0.00355 -0.00168 -0.01090
O3 -0.12315 -0.03408 0.33038
O4 0.03981 -0.00699 -0.03391
O5 0.01108 0.02266 -0.03181
O6 0.00391 0.00397 0.00119
O7 0.00008 -0.00150 0.00712
O8 0.00262 0.00081 -0.00120
O9 0.00507 -0.00131 0.00141
O10 -0.00059 -0.00409 0.01453
O11 0.00029 -0.00397 -0.00579
O12 0.01906 0.00568 0.00861
O13 -0.00401 0.03818 -0.03898
O14 -0.00242 0.00055 0.00877
O15 -0.00350 0.00011 -0.00710
O16 -0.00052 0.00482 -0.00834
O17 0.00206 0.00209 0.00473
O18 -0.00150 -0.00106 0.00218
O19 -0.00131 -0.00147 -0.00040
O20 0.00077 -0.00076 0.00350
O21 -0.00135 0.00705 0.00727
O22 0.00180 -0.02429 -0.02624
O23 0.00555 -0.00429 0.00204
O24 0.00014 0.00183 0.00899
O25 -0.00134 -0.00264 0.00144
O26 -0.00230 -0.00153 -0.00260
O27 0.00089 0.00252 0.00266
O28 -0.02151 -0.02511 -0.03211
Al1 0.00562 -0.00447 0.01546
Al2 -0.00580 -0.00787 -0.00583
Al3 0.03874 0.03741 -0.05474
Al4 -0.00184 -0.00115 -0.00619
Al5 0.02767 -0.00127 -0.05885
Al6 -0.00117 -0.00053 -0.00155
Al7 0.00565 -0.00782 -0.01313
Al8 -0.00002 -0.00073 -0.00648
Al9 -0.00108 0.00065 -0.00462
Al10 0.00731 0.00266 0.00983
Al11 0.00094 0.00671 0.00087
Al12 0.01341 -0.01401 -0.05011
Al13 -0.00075 -0.00037 0.00337
Al14 0.00171 0.00701 -0.00596
Al15 -0.01085 0.00415 -0.01327
Al16 -0.00537 0.00416 -0.05049
Sc1 -0.00610 -0.00815 0.01975
Y1 0.00128 0.00420 0.00662
Hg1 -0.00093 -0.00114 0.00515
Hg2 0.00355 0.00393 0.00167

O4 moved by 0.01500 0.00000 -0.00002
O1 0.00055 0.00027 0.00217
O2 -0.00824 0.00132 0.00102
O3 0.03015 -0.00660 -0.03810
O4 -0.29018 0.02354 -0.03185
O5 -0.00007 0.00125 -0.00240
O6 -0.00644 0.00861 -0.00148
O7 0.00349 0.01138 0.01928
O8 0.00122 -0.00007 0.00160
O9 0.00296 0.00014 0.00558
O10 0.00474 -0.00065 0.00377
O11 -0.00139 -0.00029 -0.00053
O12 0.00917 0.00132 0.00076
O13 0.02444 -0.02769 0.00095
O14 -0.00320 -0.00212 -0.00106
O15 -0.00004 -0.00055 0.00023
O16 -0.00304 -0.00220 0.00310
O17 0.00208 0.00136 0.00262
O18 0.00565 0.00085 0.00051
O19 -0.00076 0.00038 0.00277
O20 -0.00571 0.00383 -0.00010
O21 -0.00001 0.00242 -0.00200
O22 -0.00013 -0.00151 -0.00283
O23 0.00829 -0.00335 0.00471
O24 -0.00633 -0.01191 0.01647
O25 0.01434 -0.01721 -0.00321
O26 -0.00061 -0.00118 0.00044
O27 0.04473 0.01466 0.00210
O28 0.03981 0.01528 0.00569
Al1 -0.00163 -0.00013 0.00267
Al2 -0.00269 -0.00011 -0.00028
Al3 0.03226 0.00666 0.00348
Al4 -0.00335 -0.01071 -0.00272
Al5 -0.00826 -0.00014 0.00506
Al6 -0.00422 0.00119 -0.00468
Al7 -0.00325 0.00270 0.00431
Al8 0.00689 0.00584 -0.00176
Al9 -0.00346 -0.00276 -0.00473
Al10 0.00191 -0.00011 -0.00216
Al11 -0.01385 -0.00556 -0.00729
Al12 0.03287 -0.00098 -0.00201
Al13 -0.00140 -0.00013 -0.00144
Al14 0.00099 0.00110 0.00103
Al15 0.09123 -0.01783 0.02297
Al16 -0.02653 0.00571 0.00142
Sc1 0.02204 -0.00374 -0.00196
Y1 0.01287 0.00560 0.00345
Hg1 -0.00197 -0.00072 -0.00123
Hg2 0.00407 0.00281 -0.00426

O4 moved by -0.01500 0.00000 0.00002
O1 -0.00202 -0.00050 0.00151
O2 0.00321 -0.00131 -0.00092
O3 -0.03132 0.00690 0.03709
O4 0.30021 -0.03009 0.03843
O5 -0.00249 -0.00198 0.00163
O6 0.00756 -0.00819 -0.00161
O7 -0.00171 -0.01185 -0.02082
O8 -0.00054 -0.00014 -0.00121
O9 -0.00227 0.00053 0.00144
O10 -0.00874 -0.00173 -0.00135
O11 0.00014 -0.00281 -0.00332
O12 -0.00726 0.00169 -0.00576
O13 -0.02524 0.02849 -0.00189
O14 0.00243 0.00292 0.00214
O15 0.00301 -0.00052 -0.00261
O16 0.00026 0.00765 -0.00314
O17 -0.00119 0.00106 -0.00034
O18 -0.00615 -0.00095 -0.00006
O19 0.00099 -0.00066 -0.00102
O20 0.00584 -0.00405 0.00062
O21 -0.00063 -0.00297 0.00187
O22 -0.00020 0.00223 0.00119
O23 0.00523 -0.00463 0.00734
O24 0.00653 0.01223 -0.01496
O25 -0.01736 0.01604 0.00101
O26 0.00072 -0.00031 0.00010
O27 -0.04595 -0.01323 -0.00387
O28 -0.03941 -0.01353 -0.00780
Al1 -0.00333 0.00053 0.00194
Al2 0.00416 0.00099 0.00098
Al3 -0.03368 -0.00727 -0.00308
Al4 0.00346 0.01077 0.00419
Al5 0.00995 -0.00142 -0.00580
Al6 -0.00020 -0.00143 0.00650
Al7 0.00381 -0.00446 -0.00426
Al8 -0.00517 -0.00446 0.00249
Al9 0.00496 0.00307 0.00187
Al10 -0.00254 0.00065 -0.00067
Al11 0.00785 0.00689 -0.00345
Al12 -0.03189 0.00455 0.00179
Al13 -0.00250 -0.00062 -0.00061
Al14 0.00136 -0.00016 0.00007
Al15 -0.10253 0.02188 -0.02454
Al16 0.02661 -0.00733 0.00630
Sc1 -0.02229 -0.00073 0.00236
Y1 -0.00838 -0.00434 -0.00669
Hg1 0.00205 -0.00092 -0.00022
Hg2 0.00459 0.00349 -0.00281

O4 moved by -0.00192 0.01488 0.00000
O1 -0.00028 0.00141 0.00178
O2 -0.00018 -0.01365 -0.00086
O3 -0.00916 -0.00898 0.00911
O4 0.06415 -0.22581 0.06453
O5 -0.00164 -0.00170 -0.00079
O6 0.01044 0.04776 0.00580
O7 0.01105 0.00081 0.01802
O8 -0.00257 0.00055 -0.00359
O9 0.00211 -0.00121 0.00480
O10 -0.00291 0.00011 0.00393
O11 0.00162 0.00027 0.00016
O12 -0.00317 -0.00281 -0.00426
O13 -0.03063 0.02573 0.00131
O14 -0.00260 0.00871 0.00267
O15 0.00195 -0.00324 -0.00292
O16 0.00154 0.01812 -0.00909
O17 0.00060 0.00778 0.00314
O18 -0.00111 0.00715 -0.00055
O19 0.00075 0.00162 0.00101
O20 0.00744 0.03945 -0.00201
O21 0.00304 0.00272 -0.00337
O22 -0.00038 0.00065 -0.00137
O23 0.00586 -0.00500 0.00916
O24 -0.01599 0.02146 -0.04641
O25 -0.02375 0.02089 0.00234
O26 0.00049 0.00018 -0.00067
O27 0.01101 -0.00601 -0.00003
O28 0.01030 -0.00450 0.00008
Al1 -0.00345 0.00107 0.00535
Al2 0.00118 -0.00067 0.00197
Al3 0.00332 0.01481 -0.01446
Al4 -0.01110 -0.00450 -0.00269
Al5 0.00230 0.00124 -0.00075
Al6 0.00187 0.01315 0.00707
Al7 -0.00306 -0.01748 -0.00086
Al8 0.00917 -0.02589 -0.00186
Al9 -0.00122 -0.00413 -0.00388
Al10 -0.00131 0.00191 0.00162
Al11 0.00179 -0.00276 -0.01111
Al12 -0.01199 0.03070 0.00260
Al13 -0.00228 -0.00310 -0.00052
Al14 0.00120 -0.00351 0.00103
Al15 -0.02627 0.04584 -0.00915
Al16 0.00530 0.01114 0.00133
Sc1 -0.01143 0.02178 0.00503
Y1 0.00374 -0.01482 -0.02842
Hg1 -0.00005 0.00141 -0.00024
Hg2 0.00428 0.00130 -0.00391

O4 moved by 0.00192 -0.01488 0.00000
O1 -0.00120 -0.00163 0.00191
O2 -0.00493 0.01378 0.00090
O3 0.00721 0.00959 -0.00900
O4 -0.06455 0.22699 -0.06213
O5 -0.00090 0.00093 0.00008
O6 -0.00989 -0.04886 -0.00908
O7 -0.00936 -0.00093 -0.01934
O8 0.00321 -0.00078 0.00397
O9 -0.00143 0.00189 0.00225
O10 -0.00104 -0.00236 -0.00146
O11 -0.00280 -0.00338 -0.00401
O12 0.00506 0.00574 -0.00063
O13 0.03035 -0.02465 -0.00232
O14 0.00190 -0.00790 -0.00171
O15 0.00101 0.00217 0.00057
O16 -0.00447 -0.01296 0.00928
O17 0.00022 -0.00537 -0.00095
O18 0.00060 -0.00724 0.00098
O19 -0.00056 -0.00188 0.00079
O20 -0.00704 -0.03871 0.00244
O21 -0.00363 -0.00333 0.00322
O22 0.00009 0.00013 -0.00018
O23 0.00763 -0.00302 0.00286
O24 0.01577 -0.02097 0.04696
O25 0.02042 -0.02235 -0.00450
O26 -0.00037 -0.00168 0.00124
O27 -0.01077 0.00818 -0.00173
O28 -0.01097 0.00563 -0.00239
Al1 -0.00154 -0.00065 -0.00080
Al2 0.00031 0.00164 -0.00131
Al3 -0.00379 -0.01834 0.01288
Al4 0.01153 0.00422 0.00418
Al5 -0.00056 -0.00285 -0.00013
Al6 -0.00623 -0.01330 -0.00533
Al7 0.00342 0.01569 0.00103
Al8 -0.00737 0.02747 0.00275
Al9 0.00271 0.00437 0.00098
Al10 0.00070 -0.00141 -0.00461
Al11 -0.00777 0.00427 0.00050
Al12 0.01356 -0.02684 -0.00293
Al13 -0.00158 0.00237 -0.00152
Al14 0.00108 0.00442 0.00007
Al15 0.02374 -0.04528 0.01158
Al16 -0.00534 -0.01294 0.00636
Sc1 0.01223 -0.02822 -0.00253
Y1 0.00085 0.01637 0.02518
Hg1 0.00012 -0.00306 -0.00113
Hg2 0.00437 0.00498 -0.00319

O4 moved by -0.00178 -0.00204 0.01475
O1 -0.00041 -0.00024 0.00390
O2 0.00054 0.00337 0.04101
O3 -0.04642 0.01014 0.03317
O4 -0.00419 0.08507 -0.22916
O5 0.00057 -0.00250 0.00756
O6 -0.00179 -0.00935 -0.01624
O7 0.02021 0.02327 0.02489
O8 0.00240 -0.00141 0.00719
O9 0.00319 0.00031 0.00987
O10 -0.00277 0.00115 -0.00416
O11 0.00186 -0.00032 -0.00231
O12 0.00204 0.00083 -0.00376
O13 0.00621 -0.00058 -0.01455
O14 -0.00122 0.00045 -0.00223
O15 -0.00201 -0.00080 0.00791
O16 -0.00691 -0.00844 0.01281
O17 0.00163 0.00097 -0.00175
O18 -0.00148 -0.00022 -0.00299
O19 -0.00198 0.00078 0.00647
O20 0.00106 -0.00437 -0.01067
O21 -0.00279 -0.00389 0.00010
O22 0.00106 0.00255 0.00537
O23 0.00450 -0.00397 0.00722
O24 0.02163 -0.04149 0.04131
O25 -0.00461 0.00312 -0.01120
O26 -0.00095 0.00054 0.00661
O27 -0.01491 -0.00212 -0.01178
O28 -0.00238 0.00000 -0.01161
Al1 -0.00102 0.00023 -0.01352
Al2 -0.00033 0.00205 -0.00362
Al3 -0.00011 -0.02117 0.03074
Al4 0.00037 -0.00056 0.01284
Al5 0.00715 -0.00272 -0.01198
Al6 -0.00847 -0.00230 -0.01545
Al7 0.00085 0.00164 0.00670
Al8 -0.00419 0.01291 0.01547
Al9 -0.00388 -0.00597 -0.00889
Al10 0.00160 -0.00028 -0.01327
Al11 -0.00186 0.00163 -0.00238
Al12 0.00039 0.00218 0.03757
Al13 -0.00004 0.00056 -0.00727
Al14 0.00139 0.00060 -0.00461
Al15 0.01701 -0.01341 0.05072
Al16 0.00800 -0.00583 0.01916
Sc1 0.00411 -0.00388 0.02733
Y1 0.00251 -0.02023 -0.00347
Hg1 0.00020 -0.00134 -0.00271
Hg2 0.00423 0.00302 -0.00631

O4 moved by 0.00178 0.00204 -0.01475
O1 -0.00106 0.00001 -0.00019
O2 -0.00550 -0.00319 -0.03963
O3 0.04595 -0.00992 -0.03405
O4 0.00266 -0.08643 0.23020
O5 -0.00306 0.00176 -0.00822
O6 0.00275 0.00979 0.01298
O7 -0.01892 -0.02406 -0.02661
O8 -0.00177 0.00120 -0.00682
O9 -0.00253 0.00038 -0.00284
O10 -0.00118 -0.00351 0.00672
O11 -0.00306 -0.00278 -0.00159
O12 -0.00008 0.00216 -0.00106
O13 -0.00739 0.00221 0.01343
O14 0.00050 0.00035 0.00336
O15 0.00492 -0.00030 -0.01021
O16 0.00395 0.01354 -0.01257
O17 -0.00078 0.00143 0.00408
O18 0.00099 0.00012 0.00342
O19 0.00216 -0.00107 -0.00468
O20 -0.00095 0.00396 0.01120
O21 0.00217 0.00333 -0.00014
O22 -0.00135 -0.00183 -0.00693
O23 0.00898 -0.00400 0.00472
O24 -0.02224 0.04309 -0.04079
O25 0.00189 -0.00486 0.00892
O26 0.00105 -0.00200 -0.00601
O27 0.01508 0.00416 0.00991
O28 0.00164 0.00122 0.00930
Al1 -0.00393 0.00014 0.01796
Al2 0.00181 -0.00114 0.00422
Al3 -0.00079 0.01931 -0.03128
Al4 -0.00014 0.00042 -0.01154
Al5 -0.00551 0.00115 0.01117
Al6 0.00415 0.00210 0.01722
Al7 -0.00033 -0.00339 -0.00677
Al8 0.00595 -0.01144 -0.01499
Al9 0.00541 0.00629 0.00599
Al10 -0.00220 0.00083 0.01030
Al11 -0.00421 -0.00018 -0.00808
Al12 0.00166 0.00211 -0.03825
Al13 -0.00380 -0.00129 0.00524
Al14 0.00091 0.00033 0.00563
Al15 -0.01893 0.01417 -0.04749
Al16 -0.00804 0.00412 -0.01172
Sc1 -0.00323 -0.00276 -0.02480
Y1 0.00209 0.02146 0.00072
Hg1 -0.00014 -0.00031 0.00136
Hg2 0.00443 0.00329 -0.00073

O5 moved by 0.01500 0.00000 -0.00002
O1 -0.00705 0.00577 0.00192
O2 -0.00047 -0.00121 0.01616
O3 -0.00476 0.00590 -0.01232
O4 0.00186 -0.00118 0.00155
O5 -0.37525 0.04817 -0.18707
O6 0.00210 0.00064 -0.00001
O7 0.00575 -0.00038 -0.00052
O8 0.04816 0.01535 -0.00566
O9 0.01921 -0.02054 0.00418
O10 -0.00455 -0.00321 0.00269
O11 -0.00243 -0.00347 -0.00234
O12 0.02144 -0.00695 0.02988
O13 -0.00261 0.00143 -0.00164
O14 0.00044 0.00042 -0.00102
O15 0.03360 0.01156 0.00293
O16 -0.00235 0.00405 0.00226
O17 0.00116 0.00394 0.00315
O18 -0.00090 -0.00078 -0.00007
O19 0.00590 0.00196 -0.00131
O20 0.00006 0.00005 0.00070
O21 -0.00589 -0.00601 -0.00823
O22 -0.00574 0.00812 -0.00392
O23 0.00975 -0.00266 0.00613
O24 0.00597 0.00038 0.00057
O25 0.00055 0.00061 0.00101
O26 0.01591 -0.01256 0.00449
O27 0.00158 -0.00171 0.00135
O28 -0.00265 0.00080 -0.00128
Al1 0.20219 -0.03220 0.11497
Al2 0.03653 0.00899 0.01536
Al3 -0.00359 -0.00167 0.00127
Al4 -0.00078 0.00083 -0.00034
Al5 0.03986 -0.02733 0.02078
Al6 -0.02552 0.00566 0.00646
Al7 0.00142 0.00067 0.00066
Al8 -0.00209 -0.00028 -0.00078
Al9 -0.00264 0.00279 -0.00301
Al10 -0.00196 -0.01167 -0.00436
Al11 -0.00292 -0.00007 -0.00596
Al12 -0.00007 0.00192 0.00468
Al13 -0.01498 -0.00728 0.00394
Al14 0.00740 0.00628 0.00603
Al15 -0.00960 0.00004 -0.00391
Al16 0.00816 0.00289 0.00124
Sc1 0.00238 -0.00632 -0.00595
Y1 0.00242 0.00438 -0.00649
Hg1 -0.00058 -0.00119 0.00387
Hg2 0.00557 0.00504 -0.00196

O5 moved by -0.01500 0.00000 0.00002
O1 0.00549 -0.00618 0.00176
O2 -0.00451 0.00126 -0.01598
O3 0.00350 -0.00540 0.01186
O4 -0.00057 -0.00076 -0.00236
O5 0.38575 -0.05476 0.19626
O6 -0.00115 -0.00047 -0.00312
O7 -0.00416 -0.00011 -0.00094
O8 -0.04633 -0.01505 0.00602
O9 -0.01842 0.02082 0.00285
O10 0.00053 0.00086 -0.00021
O11 0.00120 0.00038 -0.00152
O12 -0.01944 0.00983 -0.03434
O13 0.00151 0.00006 0.00065
O14 -0.00112 0.00039 0.00208
O15 -0.03135 -0.01299 -0.00553
O16 -0.00047 0.00128 -0.00224
O17 -0.00034 -0.00153 -0.00086
O18 0.00038 0.00069 0.00050
O19 -0.00571 -0.00225 0.00307
O20 0.00016 -0.00012 -0.00021
O21 0.00545 0.00524 0.00791
O22 0.00557 -0.00719 0.00234
O23 0.00373 -0.00534 0.00582
O24 -0.00603 0.00014 0.00083
O25 -0.00343 -0.00218 -0.00318
O26 -0.01591 0.01138 -0.00407
O27 -0.00169 0.00362 -0.00310
O28 0.00219 0.00050 -0.00098
Al1 -0.22186 0.03646 -0.12190
Al2 -0.03389 -0.00601 -0.01283
Al3 0.00196 0.00142 -0.00044
Al4 0.00109 -0.00087 0.00174
Al5 -0.03877 0.02579 -0.02146
Al6 0.02133 -0.00581 -0.00474
Al7 -0.00096 -0.00243 -0.00058
Al8 0.00386 0.00168 0.00143
Al9 0.00428 -0.00243 0.00016
Al10 0.00120 0.01237 0.00148
Al11 -0.00308 0.00145 -0.00467
Al12 -0.00025 -0.00015 -0.00347
Al13 0.01119 0.00647 -0.00588
Al14 -0.00520 -0.00547 -0.00504
Al15 0.00867 0.00052 0.00703
Al16 -0.00809 -0.00455 0.00642
Sc1 -0.00227 0.00171 0.00653
Y1 0.00216 -0.00312 0.00336
Hg1 0.00071 -0.00043 -0.00528
Hg2 0.00308 0.00125 -0.00510

O5 moved by -0.00192 0.01488 0.00000
O1 0.00977 0.04158 0.00839
O2 -0.00415 -0.00763 -0.00565
O3 0.00616 0.00494 -0.01996
O4 0.00207 -0.00204 -0.00274
O5 0.09550 -0.30408 0.09472
O6 0.00066 0.00138 -0.00119
O7 0.00001 0.00145 -0.00357
O8 0.01126 -0.00634 0.00067
O9 -0.01990 0.02140 0.00086
O10 -0.00349 0.00571 0.00078
O11 0.00016 0.00028 -0.00323
O12 -0.00905 -0.00356 -0.01416
O13 -0.00029 0.00308 -0.00203
O14 -0.00148 0.00561 -0.00038
O15 0.01194 -0.00590 -0.00028
O16 -0.00112 0.00419 0.00234
O17 0.00360 0.00281 0.00462
O18 0.00072 0.00155 0.00191
O19 0.00072 0.00624 0.00130
O20 -0.00259 0.00014 0.00256
O21 -0.00709 0.01443 0.02912
O22 0.00461 0.03380 -0.00276
O23 0.00489 -0.00518 0.00352
O24 -0.00187 -0.00277 0.00153
O25 -0.00211 -0.00204 -0.00186
O26 -0.01894 0.01230 -0.00670
O27 -0.00022 0.00193 -0.00147
O28 -0.00007 -0.00230 -0.00192
Al1 -0.06774 0.04335 -0.03606
Al2 0.00443 0.04738 0.00981
Al3 -0.00391 -0.00509 0.00330
Al4 0.00010 -0.00341 0.00030
Al5 -0.02597 0.12968 -0.05235
Al6 0.00147 0.00926 0.00299
Al7 0.00197 -0.00880 -0.00438
Al8 0.00097 0.00080 -0.00081
Al9 -0.00449 -0.01470 -0.00272
Al10 -0.00940 -0.00611 -0.00769
Al11 -0.00334 0.00185 -0.00494
Al12 0.00109 0.01244 -0.00150
Al13 0.00209 -0.00236 0.00234
Al14 0.01274 -0.02471 -0.00189
Al15 0.00202 0.00166 0.00355
Al16 0.00253 -0.00258 0.00840
Sc1 -0.00096 -0.00073 0.00119
Y1 0.00308 -0.00107 0.00212
Hg1 -0.00072 0.00281 0.00084
Hg2 0.00429 -0.00067 -0.00686

O5 moved by 0.00192 -0.01488 0.00000
O1 -0.01097 -0.04092 -0.00460
O2 -0.00082 0.00763 0.00609
O3 -0.00763 -0.00441 0.01975
O4 -0.00082 0.00011 0.00197
O5 -0.10399 0.31506 -0.10597
O6 0.00028 -0.00120 -0.00191
O7 0.00160 -0.00188 0.00211
O8 -0.01085 0.00597 -0.00027
O9 0.02104 -0.02095 0.00620
O10 -0.00049 -0.00804 0.00180
O11 -0.00139 -0.00337 -0.00065
O12 0.01079 0.00669 0.00909
O13 -0.00084 -0.00159 0.00110
O14 0.00074 -0.00482 0.00150
O15 -0.00889 0.00501 -0.00205
O16 -0.00174 0.00118 -0.00235
O17 -0.00273 -0.00045 -0.00232
O18 -0.00122 -0.00165 -0.00145
O19 -0.00051 -0.00652 0.00043
O20 0.00276 -0.00023 -0.00204
O21 0.00643 -0.01498 -0.02887
O22 -0.00510 -0.03375 0.00121
O23 0.00862 -0.00282 0.00848
O24 0.00179 0.00327 -0.00022
O25 -0.00076 0.00046 -0.00032
O26 0.01868 -0.01373 0.00711
O27 0.00013 0.00002 -0.00029
O28 -0.00037 0.00360 -0.00030
Al1 0.06306 -0.04433 0.04067
Al2 -0.00095 -0.04479 -0.00710
Al3 0.00235 0.00484 -0.00251
Al4 0.00017 0.00335 0.00106
Al5 0.03123 -0.14348 0.05932
Al6 -0.00585 -0.00958 -0.00113
Al7 -0.00149 0.00702 0.00439
Al8 0.00081 0.00067 0.00147
Al9 0.00596 0.01505 -0.00019
Al10 0.00895 0.00655 0.00491
Al11 -0.00270 -0.00044 -0.00570
Al12 -0.00132 -0.01066 0.00273
Al13 -0.00593 0.00172 -0.00437
Al14 -0.01037 0.02565 0.00284
Al15 -0.00294 -0.00112 -0.00040
Al16 -0.00254 0.00088 -0.00079
Sc1 0.00110 -0.00395 -0.00069
Y1 0.00153 0.00240 -0.00529
Hg1 0.00079 -0.00444 -0.00226
Hg2 0.00435 0.00695 -0.00010

O5 moved by -0.00178 -0.00204 0.01475
O1 -0.00211 -0.00644 -0.00680
O2 0.01029 0.00031 0.02461
O3 -0.01408 -0.02097 0.03139
O4 -0.00171 -0.00147 0.00721
O5 -0.15098 0.11178 -0.25423
O6 0.00114 0.00097 0.00185
O7 0.00104 -0.00239 -0.00204
O8 -0.00467 0.00031 -0.00929
O9 0.00257 -0.00207 -0.00446
O10 0.00005 -0.00335 0.00153
O11 -0.00111 -0.00054 0.00059
O12 0.03288 -0.00637 0.02650
O13 -0.00188 -0.00188 0.00785
O14 -0.00313 0.00103 0.00017
O15 0.00597 0.00075 -0.00965
O16 -0.00104 0.00366 0.00018
O17 0.00159 0.00306 0.00019
O18 0.00064 0.00001 0.00520
O19 0.00123 -0.00111 -0.00148
O20 -0.00256 -0.00016 0.00632
O21 -0.00827 0.02599 0.02224
O22 -0.00180 -0.00085 -0.00792
O23 0.00753 -0.00536 0.00714
O24 0.00046 0.00182 0.00057
O25 -0.00049 0.00082 0.00379
O26 0.00616 -0.00627 -0.00381
O27 0.00050 -0.00170 0.00581
O28 0.00067 0.00189 0.00676
Al1 0.09448 -0.02198 0.08687
Al2 0.00602 0.00109 0.04035
Al3 0.00541 0.00567 -0.00501
Al4 -0.00139 0.00045 -0.00268
Al5 0.01987 -0.07395 0.06920
Al6 -0.00826 -0.00029 0.01286
Al7 0.00188 -0.00536 -0.00784
Al8 0.00152 -0.00101 -0.00248
Al9 0.00072 0.00189 0.00410
Al10 -0.00115 -0.00315 0.00275
Al11 -0.00215 0.00040 -0.01253
Al12 0.00707 -0.00143 -0.01253
Al13 -0.00367 0.00094 0.00056
Al14 0.00269 -0.00053 0.01282
Al15 -0.00779 0.00144 -0.00783
Al16 -0.00233 0.00477 -0.00969
Sc1 0.00200 -0.00912 -0.01399
Y1 -0.00007 0.00676 -0.01005
Hg1 0.00291 0.00097 -0.00419
Hg2 0.00331 0.00091 -0.00084

O5 moved by 0.00178 0.00204 -0.01475
O1 0.00057 0.00600 0.01048
O2 -0.01568 -0.00024 -0.02472
O3 0.01229 0.02080 -0.03100
O4 0.00296 -0.00045 -0.00802
O5 0.15019 -0.10934 0.25089
O6 -0.00021 -0.00082 -0.00500
O7 0.00055 0.00190 0.00047
O8 0.00513 -0.00058 0.00974
O9 -0.00205 0.00288 0.01142
O10 -0.00402 0.00099 0.00090
O11 -0.00012 -0.00257 -0.00445
O12 -0.03037 0.00923 -0.03098
O13 0.00078 0.00332 -0.00879
O14 0.00240 -0.00024 0.00085
O15 -0.00287 -0.00173 0.00739
O16 -0.00183 0.00166 -0.00008
O17 -0.00075 -0.00066 0.00203
O18 -0.00115 -0.00011 -0.00478
O19 -0.00102 0.00083 0.00325
O20 0.00274 0.00007 -0.00582
O21 0.00751 -0.02608 -0.02209
O22 0.00152 0.00176 0.00630
O23 0.00599 -0.00262 0.00492
O24 -0.00050 -0.00129 0.00070
O25 -0.00238 -0.00238 -0.00597
O26 -0.00601 0.00474 0.00448
O27 -0.00060 0.00361 -0.00760
O28 -0.00110 -0.00058 -0.00897
Al1 -0.10344 0.02285 -0.08274
Al2 -0.00347 0.00091 -0.03904
Al3 -0.00692 -0.00584 0.00587
Al4 0.00167 -0.00048 0.00413
Al5 -0.01658 0.06774 -0.06883
Al6 0.00389 0.00007 -0.01085
Al7 -0.00141 0.00359 0.00791
Al8 0.00026 0.00244 0.00320
Al9 0.00087 -0.00154 -0.00684
Al10 0.00053 0.00367 -0.00574
Al11 -0.00389 0.00099 0.00188
Al12 -0.00728 0.00312 0.01374
Al13 -0.00024 -0.00166 -0.00267
Al14 -0.00042 0.00150 -0.01161
Al15 0.00682 -0.00090 0.01098
Al16 0.00231 -0.00640 0.01728
Sc1 -0.00189 0.00459 0.01455
Y1 0.00471 -0.00555 0.00683
Hg1 -0.00287 -0.00262 0.00275
Hg2 0.00537 0.00540 -0.00631

O6 moved by 0.01500 0.00000 -0.00002
O1 0.00371 -0.00031 0.00441
O2 -0.00581 0.00954 0.00784
O3 0.00135 0.00317 -0.00300
O4 -0.00641 0.00824 -0.00226
O5 0.00035 0.00003 0.00057
O6 -0.39217 -0.01824 -0.06248
O7 -0.00430 -0.01249 0.01287
O8 -0.00113 0.00145 0.00300
O9 0.00160 0.00042 0.00557
O10 0.00794 -0.00241 0.00320
O11 0.00221 -0.00014 -0.00266
O12 0.00300 0.00110 0.00033
O13 0.05829 0.02252 0.00227
O14 0.02327 -0.00899 -0.03582
O15 -0.00035 -0.00124 0.00102
O16 -0.00618 -0.00030 0.00473
O17 0.01067 0.01925 0.03402
O18 0.02792 0.00893 -0.00023
O19 -0.00209 -0.00065 0.00295
O20 0.01643 -0.02141 -0.00128
O21 0.00569 -0.00111 -0.00022
O22 0.00167 0.00208 -0.00223
O23 0.00587 -0.00342 0.00452
O24 -0.00403 -0.00169 -0.00137
O25 -0.00673 0.00792 -0.00234
O26 -0.00044 -0.00098 0.00010
O27 0.02395 -0.02009 0.00109
O28 0.00583 0.00200 -0.00018
Al1 -0.00266 0.00106 -0.00145
Al2 -0.00628 -0.00522 -0.00387
Al3 0.04058 0.00854 -0.00868
Al4 0.16421 -0.01107 0.04212
Al5 -0.00316 -0.00103 -0.00138
Al6 -0.00134 0.00277 -0.00148
Al7 -0.02248 0.00608 -0.00069
Al8 0.03893 -0.00518 -0.00372
Al9 -0.00161 0.00432 -0.00897
Al10 0.00196 0.00012 -0.00283
Al11 -0.00596 -0.00712 0.00001
Al12 -0.00300 0.00266 0.00484
Al13 0.00085 -0.00008 -0.00182
Al14 -0.00710 0.00140 0.00497
Al15 0.00897 0.00626 -0.00079
Al16 -0.01662 -0.00792 0.00659
Sc1 0.03603 0.00688 0.01076
Y1 0.00602 0.00217 -0.00430
Hg1 -0.00087 -0.00125 -0.00033
Hg2 0.00338 0.00341 -0.00333

O6 moved by -0.01500 0.00000 0.00002
O1 -0.00517 0.00008 -0.00072
O2 0.00075 -0.00943 -0.00754
O3 -0.00283 -0.00276 0.00268
O4 0.00759 -0.01043 0.00143
O5 -0.00290 -0.00077 -0.00131
O6 0.40859 0.01408 0.06738
O7 0.00610 0.01183 -0.01417
O8 0.00179 -0.00166 -0.00264
O9 -0.00090 0.00026 0.00146
O10 -0.01195 0.00007 -0.00081
O11 -0.00348 -0.00297 -0.00117
O12 -0.00107 0.00191 -0.00529
O13 -0.05776 -0.02030 -0.00308
O14 -0.02396 0.00967 0.03639
O15 0.00331 0.00016 -0.00339
O16 0.00331 0.00563 -0.00482
O17 -0.00964 -0.01694 -0.03200
O18 -0.02900 -0.00930 0.00071
O19 0.00230 0.00038 -0.00118
O20 -0.01615 0.02096 0.00178
O21 -0.00632 0.00055 0.00007
O22 -0.00199 -0.00133 0.00060
O23 0.00766 -0.00456 0.00749
O24 0.00396 0.00220 0.00272
O25 0.00400 -0.00934 0.00015
O26 0.00055 -0.00051 0.00045
O27 -0.02430 0.02250 -0.00287
O28 -0.00630 -0.00067 -0.00204
Al1 -0.00230 -0.00066 0.00603
Al2 0.00773 0.00609 0.00452
Al3 -0.04107 -0.00696 0.00774
Al4 -0.18141 0.01298 -0.04707
Al5 0.00484 -0.00056 0.00066
Al6 -0.00303 -0.00292 0.00329
Al7 0.02312 -0.00780 0.00084
Al8 -0.03746 0.00649 0.00434
Al9 0.00307 -0.00400 0.00610
Al10 -0.00261 0.00042 -0.00004
Al11 -0.00014 0.00863 -0.01071
Al12 0.00287 -0.00089 -0.00367
Al13 -0.00474 -0.00067 -0.00021
Al14 0.00946 -0.00047 -0.00391
Al15 -0.01006 -0.00578 0.00394
Al16 0.01667 0.00616 0.00113
Sc1 -0.03601 -0.01095 -0.00947
Y1 -0.00136 -0.00094 0.00116
Hg1 0.00093 -0.00040 -0.00110
Hg2 0.00529 0.00289 -0.00377

O6 moved by -0.00192 0.01488 0.00000
O1 0.00223 -0.00152 0.00525
O2 -0.00459 0.00871 0.00601
O3 0.00274 0.00082 -0.00314
O4 0.01002 0.04782 -0.00197
O5 -0.00092 0.00094 0.00067
O6 0.03365 -0.24397 -0.02717
O7 -0.00546 0.01312 -0.02970
O8 -0.00025 0.00259 0.00183
O9 -0.00280 -0.00014 0.00171
O10 -0.00299 -0.00665 -0.00168
O11 -0.00118 -0.00122 -0.00329
O12 0.00083 0.00647 -0.00362
O13 0.01205 -0.00614 -0.00315
O14 -0.01759 -0.00467 0.01802
O15 0.00212 0.00010 -0.00190
O16 -0.00312 -0.00545 -0.00386
O17 0.01942 0.00785 0.03263
O18 0.00979 -0.00305 -0.00042
O19 -0.00028 -0.00245 0.00152
O20 -0.02163 0.02535 0.00101
O21 -0.00101 0.00201 0.00194
O22 -0.00065 -0.00211 0.00018
O23 0.00727 -0.00202 0.00364
O24 -0.00163 0.00947 0.00187
O25 0.00349 0.03477 -0.00411
O26 0.00010 0.00076 0.00215
O27 -0.02631 0.01942 -0.00355
O28 0.00029 0.00723 -0.00092
Al1 -0.00239 -0.00150 -0.00145
Al2 -0.00234 -0.00798 -0.00397
Al3 0.00175 0.04427 -0.00773
Al4 -0.04508 0.03723 -0.00845
Al5 0.00126 0.00000 0.00044
Al6 -0.00060 -0.00823 0.00337
Al7 0.00525 0.00908 0.00031
Al8 0.00211 0.02595 0.00445
Al9 0.00232 0.01333 -0.00253
Al10 -0.00140 0.00204 -0.00180
Al11 -0.00954 -0.00359 -0.00049
Al12 -0.00400 -0.01445 0.00341
Al13 -0.00140 -0.00069 -0.00244
Al14 0.00292 0.00084 -0.00305
Al15 0.00769 -0.02077 0.00258
Al16 0.00303 -0.00342 0.00906
Sc1 0.01446 0.02913 0.01532
Y1 0.00726 -0.01190 0.00796
Hg1 0.00035 -0.00254 -0.00203
Hg2 0.00476 0.00512 -0.00285

O6 moved by 0.00192 -0.01488 0.00000
O1 -0.00369 0.00129 -0.00155
O2 -0.00042 -0.00874 -0.00576
O3 -0.00415 -0.00046 0.00282
O4 -0.00844 -0.04855 0.00120
O5 -0.00162 -0.00168 -0.00141
O6 -0.03648 0.24856 0.02888
O7 0.00701 -0.01364 0.02788
O8 0.00089 -0.00278 -0.00146
O9 0.00346 0.00081 0.00530
O10 -0.00099 0.00428 0.00419
O11 -0.00003 -0.00185 -0.00055
O12 0.00106 -0.00350 -0.00135
O13 -0.01338 0.00746 0.00214
O14 0.01666 0.00569 -0.01680
O15 0.00084 -0.00118 -0.00048
O16 0.00021 0.01085 0.00390
O17 -0.01860 -0.00516 -0.03043
O18 -0.01021 0.00309 0.00087
O19 0.00050 0.00216 0.00025
O20 0.02240 -0.02577 -0.00054
O21 0.00041 -0.00252 -0.00210
O22 0.00034 0.00284 -0.00178
O23 0.00623 -0.00598 0.00841
O24 0.00156 -0.00898 -0.00064
O25 -0.00662 -0.03714 0.00204
O26 0.00002 -0.00224 -0.00159
O27 0.02575 -0.01739 0.00183
O28 -0.00071 -0.00594 -0.00130
Al1 -0.00257 0.00188 0.00603
Al2 0.00379 0.00883 0.00461
Al3 -0.00162 -0.04315 0.00677
Al4 0.04581 -0.03818 0.00991
Al5 0.00041 -0.00154 -0.00118
Al6 -0.00372 0.00807 -0.00150
Al7 -0.00484 -0.01099 -0.00024
Al8 0.00092 -0.03031 -0.00758
Al9 -0.00080 -0.01295 -0.00037
Al10 0.00076 -0.00150 -0.00106
Al11 0.00360 0.00489 -0.01020
Al12 0.00369 0.01622 -0.00210
Al13 -0.00249 -0.00007 0.00040
Al14 -0.00057 0.00007 0.00409
Al15 -0.00859 0.02143 0.00066
Al16 -0.00302 0.00186 -0.00145
Sc1 -0.01367 -0.03341 -0.01370
Y1 -0.00271 0.01320 -0.01138
Hg1 -0.00028 0.00091 0.00062
Hg2 0.00389 0.00117 -0.00421

O6 moved by -0.00178 -0.00204 0.01475
O1 0.00270 -0.00066 0.00690
O2 -0.00671 0.01281 0.01155
O3 -0.00277 -0.00235 -0.00256
O4 0.00032 -0.00155 -0.01354
O5 0.00000 -0.00004 0.00306
O6 -0.01654 -0.00157 -0.24798
O7 0.01210 -0.03415 0.03187
O8 -0.00074 0.00170 0.00517
O9 0.00439 -0.00020 0.00982
O10 -0.00059 -0.00356 -0.00350
O11 0.00038 -0.00158 -0.00148
O12 0.00268 0.00219 -0.00490
O13 0.00010 -0.00144 -0.01618
O14 -0.04390 0.01225 0.03738
O15 -0.00168 -0.00111 0.00560
O16 0.00308 -0.00423 0.02931
O17 0.02695 0.02854 0.03201
O18 -0.01236 -0.00293 -0.00754
O19 -0.00249 -0.00072 0.00833
O20 0.00287 -0.00172 -0.01058
O21 -0.00161 0.00420 -0.00319
O22 0.00103 -0.00253 0.00752
O23 0.00585 -0.00464 0.00790
O24 -0.00114 0.00036 -0.00314
O25 -0.00219 -0.01054 -0.00839
O26 0.00006 0.00119 0.00660
O27 -0.00598 0.00647 -0.01125
O28 -0.00139 0.00006 -0.00416
Al1 -0.00209 -0.00051 -0.00683
Al2 -0.00429 -0.00808 -0.00634
Al3 -0.00614 -0.00674 0.05064
Al4 0.03051 -0.00421 0.04660
Al5 0.00004 0.00053 -0.00344
Al6 -0.00403 0.00813 -0.00777
Al7 0.00760 -0.00292 0.01571
Al8 -0.00148 -0.00253 0.04048
Al9 -0.00578 0.00168 -0.01448
Al10 0.00376 0.00020 -0.01629
Al11 -0.00075 0.00487 -0.00446
Al12 0.00009 0.00040 0.00754
Al13 -0.00059 -0.00051 -0.00795
Al14 0.00640 -0.00108 -0.01072
Al15 -0.00388 0.00439 0.01441
Al16 0.00123 -0.00012 0.01089
Sc1 0.01425 0.00303 0.03763
Y1 -0.00185 0.00742 -0.00066
Hg1 0.00080 -0.00152 -0.00228
Hg2 0.00377 0.00331 -0.00721

O6 moved by 0.00178 0.00204 -0.01475
O1 -0.00414 0.00043 -0.00319
O2 0.00160 -0.01256 -0.01114
O3 0.00135 0.00278 0.00230
O4 0.00085 -0.00057 0.01268
O5 -0.00252 -0.00069 -0.00376
O6 0.01227 -0.00157 0.24782
O7 -0.01079 0.03438 -0.03400
O8 0.00139 -0.00190 -0.00478
O9 -0.00376 0.00087 -0.00281
O10 -0.00333 0.00120 0.00608
O11 -0.00159 -0.00152 -0.00242
O12 -0.00078 0.00080 0.00004
O13 -0.00141 0.00277 0.01511
O14 0.04415 -0.01179 -0.03705
O15 0.00462 0.00006 -0.00794
O16 -0.00578 0.00935 -0.02852
O17 -0.02653 -0.02663 -0.02992
O18 0.01195 0.00286 0.00790
O19 0.00266 0.00041 -0.00654
O20 -0.00287 0.00182 0.01107
O21 0.00102 -0.00480 0.00314
O22 -0.00130 0.00327 -0.00905
O23 0.00765 -0.00334 0.00404
O24 0.00107 0.00021 0.00454
O25 -0.00067 0.00916 0.00610
O26 0.00005 -0.00268 -0.00603
O27 0.00606 -0.00470 0.00945
O28 0.00096 0.00126 0.00194
Al1 -0.00289 0.00089 0.01134
Al2 0.00573 0.00894 0.00694
Al3 0.00770 0.01011 -0.05303
Al4 -0.03001 0.00413 -0.04445
Al5 0.00160 -0.00211 0.00263
Al6 -0.00028 -0.00839 0.00959
Al7 -0.00714 0.00117 -0.01583
Al8 0.00365 0.00244 -0.04056
Al9 0.00735 -0.00126 0.01156
Al10 -0.00433 0.00033 0.01331
Al11 -0.00532 -0.00351 -0.00604
Al12 -0.00027 0.00130 -0.00648
Al13 -0.00325 -0.00020 0.00592
Al14 -0.00412 0.00203 0.01177
Al15 0.00296 -0.00386 -0.01144
Al16 -0.00130 -0.00152 -0.00338
Sc1 -0.01285 -0.00620 -0.03562
Y1 0.00644 -0.00609 -0.00233
Hg1 -0.00073 -0.00014 0.00092
Hg2 0.00487 0.00301 0.00019

O7 moved by 0.01500 0.00000 -0.00002
O1 0.00114 0.00290 0.00316
O2 -0.00109 0.00073 0.00178
O3 0.02896 0.00737 0.00527
O4 0.00316 0.00968 0.02131
O5 0.00369 -0.00053 0.00044
O6 -0.00479 -0.00682 0.00844
O7 -0.29693 0.02711 -0.13756
O8 -0.00248 -0.00201 0.00190
O9 0.03179 -0.00565 0.04975
O10 0.03180 0.01100 -0.00604
O11 0.00052 -0.00076 -0.00103
O12 0.02507 -0.01993 -0.00226
O13 0.00651 -0.00055 0.00123
O14 0.01781 -0.01375 0.00382
O15 0.00214 0.00528 -0.01209
O16 -0.00104 0.00164 0.00091
O17 -0.00540 0.01068 -0.00055
O18 -0.00034 0.00231 -0.00174
O19 -0.00472 -0.00396 -0.00329
O20 0.00162 -0.00024 0.00239
O21 0.00592 -0.00077 -0.00098
O22 0.00669 0.00064 -0.00209
O23 0.00524 -0.00569 0.00551
O24 -0.00721 0.01202 0.00236
O25 -0.00476 -0.00197 -0.00163
O26 0.00053 -0.00060 -0.00031
O27 0.00666 -0.00205 -0.01866
O28 0.00456 0.00125 0.00122
Al1 -0.00680 -0.00246 0.00232
Al2 -0.00256 0.00356 -0.00349
Al3 0.10661 -0.01758 0.04785
Al4 0.00859 -0.01809 0.02151
Al5 -0.01961 0.00151 0.00327
Al6 0.03390 -0.00449 0.00821
Al7 -0.01053 -0.00579 0.00110
Al8 0.00889 0.00434 -0.00040
Al9 0.03301 -0.00036 0.00277
Al10 -0.00196 0.00311 0.00473
Al11 -0.00265 0.00063 -0.00545
Al12 -0.00518 -0.00766 -0.00138
Al13 0.00021 0.00140 -0.00056
Al14 -0.00861 -0.00043 0.00246
Al15 0.02268 0.01145 0.01119
Al16 -0.01634 0.00329 0.00382
Sc1 -0.00177 -0.00014 -0.00621
Y1 0.00261 -0.00118 -0.00432
Hg1 0.00063 0.00011 -0.00011
Hg2 0.00383 0.00138 -0.00850

O7 moved by -0.01500 0.00000 0.00002
O1 -0.00257 -0.00313 0.00051
O2 -0.00397 -0.00068 -0.00149
O3 -0.02977 -0.00670 -0.00541
O4 -0.00204 -0.01152 -0.02196
O5 -0.00621 -0.00021 -0.00121
O6 0.00561 0.00702 -0.01159
O7 0.29136 -0.02431 0.13058
O8 0.00316 0.00178 -0.00151
O9 -0.03124 0.00644 -0.04366
O10 -0.03658 -0.01370 0.00871
O11 -0.00175 -0.00233 -0.00283
O12 -0.02343 0.02344 -0.00268
O13 -0.00764 0.00203 -0.00208
O14 -0.01834 0.01416 -0.00268
O15 0.00069 -0.00634 0.00971
O16 -0.00182 0.00369 -0.00086
O17 0.00634 -0.00807 0.00281
O18 -0.00014 -0.00242 0.00220
O19 0.00485 0.00375 0.00514
O20 -0.00148 0.00011 -0.00187
O21 -0.00652 0.00018 0.00086
O22 -0.00696 0.00010 0.00041
O23 0.00828 -0.00228 0.00651
O24 0.00696 -0.01185 -0.00112
O25 0.00190 0.00040 -0.00058
O26 -0.00044 -0.00090 0.00085
O27 -0.00669 0.00402 0.01705
O28 -0.00498 0.00008 -0.00339
Al1 0.00186 0.00287 0.00227
Al2 0.00396 -0.00268 0.00415
Al3 -0.09909 0.01485 -0.04054
Al4 -0.00856 0.01789 -0.01994
Al5 0.02108 -0.00310 -0.00386
Al6 -0.03806 0.00453 -0.00654
Al7 0.01098 0.00408 -0.00118
Al8 -0.00705 -0.00278 0.00110
Al9 -0.03225 -0.00074 -0.00685
Al10 0.00140 -0.00259 -0.00752
Al11 -0.00340 0.00075 -0.00521
Al12 0.00510 0.00931 0.00251
Al13 -0.00408 -0.00217 -0.00148
Al14 0.01089 0.00144 -0.00126
Al15 -0.02379 -0.01061 -0.00768
Al16 0.01622 -0.00498 0.00367
Sc1 0.00193 -0.00446 0.00671
Y1 0.00201 0.00244 0.00112
Hg1 -0.00057 -0.00175 -0.00130
Hg2 0.00482 0.00492 0.00147

O7 moved by -0.00192 0.01488 0.00000
O1 0.00310 0.00129 0.00483
O2 -0.00164 -0.00060 -0.00064
O3 0.00500 -0.00527 0.00101
O4 0.01187 -0.00009 0.02244
O5 -0.00205 0.00128 -0.00244
O6 -0.01090 0.01282 -0.03697
O7 0.06492 -0.21566 0.04728
O8 -0.00191 0.00699 -0.00218
O9 -0.01118 -0.01128 -0.01052
O10 0.00821 -0.00539 -0.00032
O11 -0.00008 -0.00089 -0.00165
O12 -0.02695 0.02210 -0.00418
O13 -0.00177 -0.00301 -0.00304
O14 -0.01889 0.01590 -0.00242
O15 0.00761 -0.00043 -0.01374
O16 -0.00271 0.00158 -0.00131
O17 0.01173 0.05022 0.00035
O18 0.00220 0.00159 -0.00259
O19 -0.00267 0.00644 0.01874
O20 0.00095 0.00690 0.00230
O21 0.00025 0.00764 -0.00045
O22 -0.00194 -0.00345 0.00047
O23 0.00703 -0.00202 0.00750
O24 0.00730 0.05492 0.01238
O25 -0.00380 0.00557 0.00161
O26 -0.00035 0.00264 0.00077
O27 -0.00347 -0.00723 0.00461
O28 0.00035 0.00202 0.00088
Al1 -0.00470 -0.00430 0.00415
Al2 -0.00334 -0.01680 -0.00238
Al3 -0.02854 0.04341 -0.01630
Al4 -0.02435 -0.00103 0.02728
Al5 0.00484 0.00747 0.00226
Al6 -0.00303 0.03286 -0.00151
Al7 0.00188 -0.00472 0.00554
Al8 0.01263 -0.02477 0.00000
Al9 -0.01087 0.02861 -0.00751
Al10 0.00215 0.01014 -0.00348
Al11 -0.00321 -0.00259 -0.00579
Al12 -0.01062 -0.00402 -0.00375
Al13 -0.00085 -0.00876 -0.00262
Al14 0.00323 -0.00273 -0.00441
Al15 0.01243 -0.01504 -0.03414
Al16 0.00255 0.00789 0.00083
Sc1 0.00244 0.01033 0.00524
Y1 0.00341 -0.00369 -0.00337
Hg1 -0.00027 -0.00108 -0.00053
Hg2 0.00401 0.00422 -0.00218

O7 moved by 0.00192 -0.01488 0.00000
O1 -0.00461 -0.00147 -0.00118
O2 -0.00341 0.00064 0.00089
O3 -0.00658 0.00555 -0.00133
O4 -0.01055 -0.00209 -0.02318
O5 -0.00051 -0.00206 0.00167
O6 0.01197 -0.01261 0.03433
O7 -0.06128 0.21184 -0.04495
O8 0.00255 -0.00720 0.00245
O9 0.01218 0.01173 0.01772
O10 -0.01208 0.00318 0.00278
O11 -0.00115 -0.00220 -0.00220
O12 0.02812 -0.01884 -0.00073
O13 0.00066 0.00451 0.00208
O14 0.01854 -0.01516 0.00354
O15 -0.00463 -0.00077 0.01132
O16 -0.00014 0.00377 0.00136
O17 -0.01126 -0.04901 0.00201
O18 -0.00272 -0.00166 0.00306
O19 0.00290 -0.00666 -0.01716
O20 -0.00075 -0.00696 -0.00169
O21 -0.00087 -0.00819 0.00034
O22 0.00164 0.00422 -0.00207
O23 0.00647 -0.00598 0.00450
O24 -0.00696 -0.05289 -0.01081
O25 0.00091 -0.00714 -0.00368
O26 0.00047 -0.00412 -0.00025
O27 0.00356 0.00903 -0.00654
O28 -0.00081 -0.00076 -0.00308
Al1 -0.00026 0.00472 0.00047
Al2 0.00492 0.01773 0.00318
Al3 0.02741 -0.04307 0.01741
Al4 0.02455 0.00047 -0.02579
Al5 -0.00316 -0.00894 -0.00293
Al6 -0.00243 -0.02895 0.00006
Al7 -0.00143 0.00284 -0.00555
Al8 -0.01089 0.02608 0.00050
Al9 0.01100 -0.02979 0.00318
Al10 -0.00277 -0.00963 0.00053
Al11 -0.00279 0.00399 -0.00488
Al12 0.01029 0.00591 0.00481
Al13 -0.00304 0.00798 0.00066
Al14 -0.00093 0.00359 0.00554
Al15 -0.01350 0.01629 0.03726
Al16 -0.00253 -0.00947 0.00672
Sc1 -0.00230 -0.01498 -0.00467
Y1 0.00118 0.00500 0.00016
Hg1 0.00034 -0.00054 -0.00084
Hg2 0.00465 0.00205 -0.00491

O7 moved by -0.00178 -0.00204 0.01475
O1 0.00096 0.00276 -0.00150
O2 -0.00421 0.00071 0.01052
O3 -0.00325 -0.00008 -0.00865
O4 0.01870 0.01873 0.02478
O5 -0.00162 -0.00336 -0.00178
O6 0.01631 -0.02796 0.03321
O7 -0.09988 0.05343 -0.22480
O8 0.00245 -0.00300 -0.00110
O9 0.05123 -0.00549 0.03911
O10 -0.01204 -0.00359 -0.00805
O11 0.00012 -0.00097 0.00066
O12 0.00033 0.00292 -0.01430
O13 0.00232 0.00028 0.00019
O14 0.00058 0.00069 -0.00795
O15 -0.01194 -0.01502 0.02196
O16 -0.00375 0.00113 0.00977
O17 -0.00272 -0.00996 -0.01057
O18 -0.00311 -0.00300 0.00162
O19 -0.00330 0.01696 0.01980
O20 0.00196 -0.00080 -0.00188
O21 -0.00010 -0.00110 -0.00366
O22 -0.00058 0.00346 -0.00219
O23 0.00605 -0.00348 0.01101
O24 0.00034 -0.00485 -0.01200
O25 -0.00224 -0.00058 -0.00104
O26 -0.00191 -0.00089 0.00112
O27 -0.02497 0.00744 0.02250
O28 0.00042 0.00239 -0.00102
Al1 0.00393 0.00700 -0.00286
Al2 0.00175 0.00234 0.00798
Al3 0.04099 -0.01709 0.06238
Al4 0.02725 0.02971 -0.01016
Al5 -0.00589 0.00117 0.01332
Al6 -0.00795 0.00342 0.03409
Al7 0.00028 0.00172 0.00275
Al8 -0.00296 0.01054 0.00973
Al9 -0.00624 -0.01208 0.03228
Al10 0.01051 -0.00394 -0.01579
Al11 -0.00173 0.00155 -0.01155
Al12 -0.00351 -0.00288 0.01027
Al13 -0.00085 -0.00636 -0.00457
Al14 0.00201 -0.00097 0.00792
Al15 0.00807 -0.03212 0.00484
Al16 0.00827 -0.00502 0.01235
Sc1 -0.00616 -0.00345 -0.02087
Y1 0.00167 -0.00125 -0.01048
Hg1 0.00098 -0.00071 -0.00509
Hg2 0.00339 0.00160 -0.01224

O7 moved by 0.00178 0.00204 -0.01475
O1 -0.00243 -0.00299 0.00523
O2 -0.00082 -0.00063 -0.01026
O3 0.00166 0.00045 0.00829
O4 -0.01703 -0.02025 -0.02516
O5 -0.00089 0.00264 0.00111
O6 -0.01492 0.02730 -0.03549
O7 0.10151 -0.05562 0.22460
O8 -0.00182 0.00280 0.00153
O9 -0.05156 0.00625 -0.03264
O10 0.00815 0.00129 0.01041
O11 -0.00136 -0.00212 -0.00452
O12 0.00175 -0.00008 0.00938
O13 -0.00340 0.00119 -0.00124
O14 -0.00147 0.00023 0.00895
O15 0.01517 0.01432 -0.02485
O16 0.00091 0.00419 -0.00971
O17 0.00367 0.01265 0.01273
O18 0.00258 0.00289 -0.00122
O19 0.00353 -0.01761 -0.01837
O20 -0.00177 0.00071 0.00229
O21 -0.00052 0.00056 0.00355
O22 0.00028 -0.00276 0.00065
O23 0.00746 -0.00451 0.00098
O24 -0.00045 0.00497 0.01322
O25 -0.00063 -0.00099 -0.00121
O26 0.00205 -0.00058 -0.00053
O27 0.02428 -0.00534 -0.02367
O28 -0.00088 -0.00107 -0.00128
Al1 -0.00896 -0.00668 0.00739
Al2 -0.00031 -0.00144 -0.00747
Al3 -0.04027 0.01654 -0.06104
Al4 -0.02694 -0.02976 0.01210
Al5 0.00754 -0.00276 -0.01422
Al6 0.00270 -0.00061 -0.03448
Al7 0.00022 -0.00353 -0.00258
Al8 0.00473 -0.00903 -0.00881
Al9 0.00696 0.01156 -0.03601
Al10 -0.01124 0.00454 0.01296
Al11 -0.00429 -0.00017 0.00094
Al12 0.00332 0.00464 -0.00894
Al13 -0.00303 0.00565 0.00250
Al14 0.00032 0.00191 -0.00697
Al15 -0.00914 0.03282 -0.00110
Al16 -0.00819 0.00334 -0.00453
Sc1 0.00622 -0.00120 0.02137
Y1 0.00293 0.00251 0.00730
Hg1 -0.00089 -0.00094 0.00367
Hg2 0.00526 0.00471 0.00522

O8 moved by 0.01500 0.00000 -0.00002
O1 0.02095 -0.01901 -0.00190
O2 0.00062 -0.00131 -0.00158
O3 0.00297 0.00105 -0.00188
O4 0.00151 -0.00377 0.00144
O5 0.04537 0.01658 0.00277
O6 -0.00100 -0.00068 -0.00294
O7 -0.00203 -0.00285 0.00072
O8 -0.26784 -0.03928 0.09466
O9 -0.00500 0.00544 0.00427
O10 -0.00097 -0.00131 -0.00094
O11 0.00018 -0.00052 -0.00090
O12 0.00135 0.01500 -0.02272
O13 0.00113 0.00120 -0.00078
O14 0.00094 0.00191 0.00200
O15 0.02492 -0.02216 -0.00624
O16 -0.00002 0.00280 -0.00184
O17 -0.00431 -0.00516 -0.00630
O18 -0.00043 0.00069 -0.00081
O19 -0.00602 0.00177 0.00179
O20 0.00236 0.00166 0.00101
O21 0.00521 -0.00062 -0.00340
O22 0.00598 0.00119 0.00149
O23 -0.00009 -0.00197 -0.00155
O24 0.00816 -0.00429 0.02655
O25 -0.00354 -0.00070 -0.00163
O26 0.03120 0.01266 -0.00507
O27 -0.00207 0.00186 -0.00248
O28 0.00070 0.00016 -0.00257
Al1 -0.02658 0.00598 -0.00028
Al2 0.04870 -0.00829 -0.01632
Al3 -0.00182 0.00008 0.00014
Al4 0.00129 0.00091 0.00246
Al5 -0.00179 -0.01059 0.00149
Al6 0.04432 -0.03222 0.01251
Al7 -0.00264 -0.00124 0.00152
Al8 0.00567 -0.00508 -0.00224
Al9 0.00937 0.00632 -0.00104
Al10 -0.00399 0.00432 -0.00019
Al11 -0.00009 0.00027 -0.00290
Al12 -0.00829 0.00111 0.00004
Al13 0.07612 0.07871 -0.06824
Al14 -0.01374 -0.00414 -0.00503
Al15 0.00886 0.00424 0.00138
Al16 -0.00372 -0.00283 0.00726
Sc1 -0.00108 -0.00148 0.00237
Y1 -0.00042 -0.00053 0.00232
Hg1 0.00566 0.00146 -0.00232
Hg2 0.00394 0.00264 -0.00403

O8 moved by -0.01500 0.00000 0.00002
O1 -0.02266 0.01922 0.00566
O2 -0.00565 0.00133 0.00176
O3 -0.00438 -0.00066 0.00164
O4 -0.00025 0.00183 -0.00223
O5 -0.04915 -0.01791 -0.00345
O6 0.00192 0.00084 -0.00020
O7 0.00360 0.00238 -0.00222
O8 0.27486 0.03615 -0.09737
O9 0.00573 -0.00460 0.00269
O10 -0.00299 -0.00101 0.00347
O11 -0.00139 -0.00255 -0.00297
O12 0.00070 -0.01200 0.01781
O13 -0.00223 0.00028 -0.00014
O14 -0.00168 -0.00110 -0.00090
O15 -0.02174 0.02060 0.00375
O16 -0.00283 0.00254 0.00184
O17 0.00525 0.00742 0.00846
O18 -0.00007 -0.00078 0.00126
O19 0.00616 -0.00214 -0.00002
O20 -0.00219 -0.00174 -0.00048
O21 -0.00582 0.00007 0.00335
O22 -0.00627 -0.00045 -0.00308
O23 0.01352 -0.00607 0.01363
O24 -0.00826 0.00474 -0.02490
O25 0.00064 -0.00087 -0.00052
O26 -0.03049 -0.01374 0.00540
O27 0.00196 0.00007 0.00072
O28 -0.00112 0.00113 0.00037
Al1 0.02154 -0.00554 0.00499
Al2 -0.05245 0.01085 0.02145
Al3 0.00029 -0.00029 0.00065
Al4 -0.00102 -0.00093 -0.00104
Al5 0.00331 0.00908 -0.00232
Al6 -0.04885 0.03057 -0.00990
Al7 0.00311 -0.00058 -0.00153
Al8 -0.00384 0.00651 0.00293
Al9 -0.00787 -0.00602 -0.00182
Al10 0.00342 -0.00373 -0.00265
Al11 -0.00596 0.00114 -0.00777
Al12 0.00808 0.00066 0.00110
Al13 -0.08028 -0.07643 0.06391
Al14 0.01603 0.00500 0.00601
Al15 -0.00978 -0.00369 0.00176
Al16 0.00369 0.00115 0.00035
Sc1 0.00117 -0.00311 -0.00181
Y1 0.00505 0.00179 -0.00544
Hg1 -0.00558 -0.00307 0.00090
Hg2 0.00471 0.00361 -0.00301

O8 moved by -0.00192 0.01488 0.00000
O1 -0.02852 0.01992 0.00877
O2 -0.00206 -0.00266 0.00079
O3 0.00031 0.00163 -0.00046
O4 0.00055 0.00008 -0.00186
O5 0.00791 -0.00668 0.00092
O6 0.00221 0.00306 0.00102
O7 -0.00072 0.00696 -0.00310
O8 -0.00727 -0.36890 0.15885
O9 0.00635 0.03576 -0.00001
O10 -0.00266 0.00475 0.00193
O11 -0.00169 0.00032 -0.00333
O12 0.01280 0.01038 -0.02604
O13 0.00018 0.00214 0.00113
O14 0.00096 0.00156 0.00263
O15 -0.01959 0.01719 0.00601
O16 -0.00008 0.00565 -0.00105
O17 -0.00315 0.01530 0.02517
O18 -0.00163 0.00043 0.00172
O19 0.00810 0.02914 -0.00536
O20 -0.00062 -0.00156 -0.00089
O21 -0.00238 -0.00427 0.00319
O22 -0.00029 0.00768 -0.00121
O23 0.00903 -0.00656 -0.00576
O24 -0.00732 -0.00528 -0.01243
O25 -0.00038 -0.00277 -0.00388
O26 0.00751 -0.00592 -0.00247
O27 -0.00099 0.00322 -0.00201
O28 0.00063 -0.00136 -0.00229
Al1 0.00159 0.01216 0.00007
Al2 -0.01129 0.03825 0.00086
Al3 -0.00086 -0.00383 0.00045
Al4 0.00198 -0.00740 -0.00359
Al5 -0.00823 -0.00585 0.00086
Al6 -0.04127 0.09754 -0.03450
Al7 0.00096 -0.00180 -0.00193
Al8 -0.00539 0.00686 -0.00402
Al9 0.00793 -0.02459 -0.00550
Al10 -0.00550 -0.01462 -0.00082
Al11 -0.00060 0.00176 -0.00184
Al12 0.00248 0.00293 0.00165
Al13 0.06955 0.14459 -0.09578
Al14 0.00601 -0.00164 -0.00475
Al15 0.00201 -0.00017 0.00752
Al16 -0.00259 -0.00543 0.00631
Sc1 -0.00147 -0.00461 -0.00050
Y1 -0.00005 0.00112 0.00142
Hg1 0.00249 0.00664 -0.00125
Hg2 0.00503 -0.00117 -0.00457

O8 moved by 0.00192 -0.01488 0.00000
O1 0.02653 -0.01997 -0.00501
O2 -0.00299 0.00273 -0.00052
O3 -0.00174 -0.00119 0.00016
O4 0.00071 -0.00198 0.00105
O5 -0.01015 0.00616 -0.00165
O6 -0.00126 -0.00290 -0.00413
O7 0.00232 -0.00742 0.00169
O8 -0.00219 0.37374 -0.15854
O9 -0.00595 -0.03590 0.00711
O10 -0.00134 -0.00709 0.00062
O11 0.00045 -0.00342 -0.00054
O12 -0.01098 -0.00726 0.02127
O13 -0.00130 -0.00066 -0.00206
O14 -0.00167 -0.00078 -0.00154
O15 0.02302 -0.01843 -0.00846
O16 -0.00274 -0.00032 0.00103
O17 0.00396 -0.01288 -0.02260
O18 0.00112 -0.00053 -0.00126
O19 -0.00767 -0.02889 0.00692
O20 0.00080 0.00146 0.00140
O21 0.00177 0.00367 -0.00330
O22 -0.00001 -0.00694 -0.00039
O23 0.00450 -0.00154 0.01782
O24 0.00711 0.00592 0.01358
O25 -0.00249 0.00119 0.00172
O26 -0.00752 0.00432 0.00304
O27 0.00089 -0.00128 0.00026
O28 -0.00107 0.00267 0.00006
Al1 -0.00667 -0.01186 0.00448
Al2 0.01229 -0.03760 0.00022
Al3 -0.00072 0.00360 0.00033
Al4 -0.00170 0.00736 0.00497
Al5 0.00999 0.00414 -0.00167
Al6 0.04208 -0.10735 0.04208
Al7 -0.00048 0.00003 0.00193
Al8 0.00717 -0.00535 0.00472
Al9 -0.00632 0.02490 0.00249
Al10 0.00475 0.01514 -0.00199
Al11 -0.00546 -0.00036 -0.00882
Al12 -0.00265 -0.00118 -0.00045
Al13 -0.06786 -0.14036 0.08746
Al14 -0.00369 0.00266 0.00585
Al15 -0.00297 0.00066 -0.00439
Al16 0.00258 0.00374 0.00131
Sc1 0.00158 -0.00002 0.00105
Y1 0.00468 0.00017 -0.00461
Hg1 -0.00239 -0.00828 -0.00021
Hg2 0.00364 0.00744 -0.00238

O8 moved by -0.00178 -0.00204 0.01475
O1 -0.00096 0.00047 -0.00670
O2 -0.00329 0.00202 0.00144
O3 -0.00389 -0.00223 0.00092
O4 0.00191 -0.00430 0.00623
O5 -0.01458 -0.00205 -0.01124
O6 0.00322 0.00177 0.00385
O7 0.00307 -0.00294 -0.00205
O8 0.12976 0.22149 -0.29881
O9 0.00003 -0.01044 -0.00550
O10 -0.00476 -0.00367 0.00203
O11 0.00178 0.00035 0.00009
O12 -0.02156 -0.03252 0.04030
O13 -0.00007 0.00097 0.00583
O14 0.00098 0.00197 0.00012
O15 -0.00480 0.00565 -0.00690
O16 -0.00168 0.00060 0.00157
O17 -0.00453 0.02456 0.01950
O18 -0.00120 -0.00138 0.00619
O19 0.00022 -0.00956 -0.00508
O20 0.00106 0.00183 0.00694
O21 -0.00255 0.00226 -0.00012
O22 -0.00299 -0.00129 -0.00441
O23 0.00313 -0.01455 0.03208
O24 0.02396 -0.00348 0.02915
O25 -0.00361 0.00038 0.01100
O26 -0.01517 -0.00585 -0.00526
O27 0.00010 -0.00220 0.00687
O28 -0.00066 0.00172 0.00722
Al1 0.00570 -0.00465 0.00719
Al2 -0.01877 -0.00305 0.04551
Al3 -0.00326 0.00166 -0.00289
Al4 0.00261 -0.00231 -0.00795
Al5 0.00887 0.00814 0.00931
Al6 0.01114 -0.04688 0.05440
Al7 0.00108 -0.00209 -0.00511
Al8 -0.00379 -0.00509 -0.01118
Al9 -0.00126 -0.00067 0.01085
Al10 0.00269 0.00241 0.00047
Al11 -0.00685 0.00289 -0.02030
Al12 -0.00650 0.00093 -0.00691
Al13 -0.08913 -0.13127 0.12584
Al14 0.00460 0.00151 0.01013
Al15 -0.00519 0.00367 -0.01398
Al16 0.00803 0.00625 -0.01018
Sc1 -0.00354 -0.00225 -0.00919
Y1 0.00601 0.00134 -0.01021
Hg1 -0.00072 -0.00051 -0.00301
Hg2 0.00530 0.00039 0.00202

O8 moved by 0.00178 0.00204 -0.01475
O1 -0.00031 -0.00088 0.01034
O2 -0.00176 -0.00199 -0.00110
O3 0.00242 0.00263 -0.00127
O4 -0.00065 0.00236 -0.00703
O5 0.01226 0.00143 0.01044
O6 -0.00227 -0.00160 -0.00699
O7 -0.00146 0.00248 0.00049
O8 -0.13306 -0.22950 0.30066
O9 0.00068 0.01128 0.01242
O10 0.00076 0.00129 0.00040
O11 -0.00306 -0.00345 -0.00394
O12 0.02287 0.03469 -0.04424
O13 -0.00105 0.00050 -0.00682
O14 -0.00170 -0.00118 0.00090
O15 0.00757 -0.00656 0.00469
O16 -0.00119 0.00477 -0.00147
O17 0.00532 -0.02180 -0.01709
O18 0.00068 0.00130 -0.00578
O19 -0.00002 0.00923 0.00696
O20 -0.00087 -0.00190 -0.00645
O21 0.00194 -0.00280 -0.00006
O22 0.00269 0.00203 0.00280
O23 0.01059 0.00697 -0.02073
O24 -0.02351 0.00391 -0.02755
O25 0.00078 -0.00194 -0.01324
O26 0.01525 0.00437 0.00602
O27 -0.00018 0.00408 -0.00862
O28 0.00018 -0.00041 -0.00944
Al1 -0.01068 0.00509 -0.00276
Al2 0.01651 0.00491 -0.04264
Al3 0.00172 -0.00186 0.00376
Al4 -0.00234 0.00228 0.00939
Al5 -0.00716 -0.00970 -0.00990
Al6 -0.01412 0.04371 -0.05196
Al7 -0.00059 0.00030 0.00518
Al8 0.00555 0.00650 0.01193
Al9 0.00283 0.00107 -0.01358
Al10 -0.00329 -0.00195 -0.00342
Al11 0.00091 -0.00153 0.00976
Al12 0.00629 0.00082 0.00814
Al13 0.09131 0.14027 -0.13300
Al14 -0.00232 -0.00056 -0.00894
Al15 0.00415 -0.00311 0.01710
Al16 -0.00797 -0.00785 0.01779
Sc1 0.00370 -0.00235 0.00971
Y1 -0.00149 -0.00007 0.00698
Hg1 0.00075 -0.00119 0.00138
Hg2 0.00334 0.00590 -0.00917

O9 moved by 0.01500 0.00000 -0.00002
O1 -0.00681 0.00881 0.00051
O2 -0.00057 0.00132 0.00003
O3 0.00537 -0.00051 -0.00427
O4 0.00325 0.00116 0.00312
O5 0.01746 -0.01836 0.00177
O6 0.00172 -0.00292 0.00232
O7 0.03240 -0.00800 0.05468
O8 -0.00508 0.00532 -0.00001
O9 -0.34896 0.04165 -0.00594
O10 -0.00275 0.00818 -0.01712
O11 -0.00045 -0.00140 -0.00120
O12 -0.01044 -0.00603 -0.01379
O13 0.00227 0.00056 -0.00225
O14 0.00439 0.00077 -0.00160
O15 0.03360 0.01119 -0.00883
O16 0.00065 0.00199 0.00082
O17 -0.00280 -0.00182 0.00225
O18 -0.00190 0.00160 -0.00085
O19 0.02415 -0.02550 -0.00717
O20 0.00151 0.00061 0.00017
O21 0.00116 -0.00040 -0.00225
O22 0.04080 0.01491 0.00299
O23 0.00532 -0.00671 0.00367
O24 0.00048 0.00420 0.00351
O25 -0.00274 -0.00123 -0.00118
O26 0.00588 0.00002 0.00160
O27 -0.00410 0.00073 0.00025
O28 0.00013 0.00076 -0.00168
Al1 -0.01504 -0.00526 -0.00067
Al2 0.00830 0.00440 0.00317
Al3 -0.01433 0.00165 -0.00272
Al4 0.01079 0.00386 -0.00259
Al5 0.12618 -0.02207 -0.04461
Al6 0.06077 0.02596 0.01846
Al7 -0.00391 -0.00342 0.00232
Al8 0.00008 0.00085 -0.00060
Al9 0.05332 -0.03585 0.01768
Al10 -0.02235 0.00538 -0.00284
Al11 -0.00173 0.00004 -0.00475
Al12 -0.00438 0.00041 0.00175
Al13 -0.00312 0.00495 0.00298
Al14 -0.00337 -0.00909 0.00349
Al15 0.00625 -0.00580 -0.00280
Al16 -0.00064 0.00117 0.00804
Sc1 -0.00136 -0.00238 -0.00043
Y1 0.00149 0.00020 -0.00223
Hg1 0.00141 -0.00087 0.00126
Hg2 0.00768 0.00497 -0.00438

O9 moved by -0.01500 0.00000 0.00002
O1 0.00549 -0.00884 0.00313
O2 -0.00445 -0.00127 0.00017
O3 -0.00679 0.00093 0.00406
O4 -0.00198 -0.00308 -0.00389
O5 -0.02018 0.01805 -0.00245
O6 -0.00078 0.00307 -0.00542
O7 -0.03066 0.00740 -0.05521
O8 0.00565 -0.00570 0.00040
O9 0.35881 -0.04668 0.00283
O10 -0.00107 -0.01051 0.01960
O11 -0.00076 -0.00168 -0.00265
O12 0.01250 0.00880 0.00859
O13 -0.00334 0.00091 0.00132
O14 -0.00511 0.00001 0.00274
O15 -0.03001 -0.01192 0.00629
O16 -0.00347 0.00334 -0.00086
O17 0.00362 0.00422 0.00000
O18 0.00138 -0.00169 0.00130
O19 -0.02373 0.02463 0.00878
O20 -0.00132 -0.00069 0.00036
O21 -0.00174 -0.00014 0.00215
O22 -0.04211 -0.01465 -0.00455
O23 0.00815 -0.00131 0.00831
O24 -0.00058 -0.00367 -0.00216
O25 -0.00015 -0.00034 -0.00101
O26 -0.00576 -0.00152 -0.00107
O27 0.00398 0.00121 -0.00201
O28 -0.00054 0.00055 -0.00053
Al1 0.01006 0.00555 0.00532
Al2 -0.00688 -0.00353 -0.00256
Al3 0.01280 -0.00186 0.00351
Al4 -0.01045 -0.00390 0.00401
Al5 -0.13630 0.02388 0.05054
Al6 -0.06228 -0.02224 -0.01443
Al7 0.00433 0.00159 -0.00230
Al8 0.00173 0.00059 0.00127
Al9 -0.05222 0.03519 -0.02002
Al10 0.02174 -0.00477 0.00011
Al11 -0.00428 0.00136 -0.00589
Al12 0.00414 0.00132 -0.00061
Al13 -0.00067 -0.00565 -0.00499
Al14 0.00554 0.01016 -0.00248
Al15 -0.00712 0.00633 0.00594
Al16 0.00058 -0.00284 -0.00043
Sc1 0.00143 -0.00223 0.00099
Y1 0.00309 0.00106 -0.00094
Hg1 -0.00129 -0.00080 -0.00257
Hg2 0.00097 0.00136 -0.00262

O9 moved by -0.00192 0.01488 0.00000
O1 0.00632 0.03464 -0.00357
O2 -0.00313 0.00053 -0.00210
O3 -0.00373 -0.00335 0.00127
O4 0.00010 -0.00282 -0.00113
O5 -0.02444 0.02059 -0.00305
O6 0.00039 0.00002 -0.00266
O7 -0.00944 -0.01142 -0.01630
O8 0.00610 0.03606 -0.00511
O9 0.08564 -0.32567 0.00594
O10 0.00552 0.00110 -0.01704
O11 -0.00013 -0.00069 0.00098
O12 -0.00475 0.01891 0.04170
O13 0.00121 -0.00118 -0.00227
O14 -0.00001 0.00160 -0.00069
O15 0.00812 -0.00528 -0.00363
O16 -0.00215 0.00121 0.00169
O17 -0.00226 0.00764 -0.00193
O18 -0.00114 0.00157 -0.00093
O19 -0.02410 0.01948 0.00841
O20 0.00074 0.00123 0.00068
O21 0.00018 0.00570 -0.00211
O22 0.01003 -0.00447 0.00035
O23 0.00677 -0.00190 0.00647
O24 0.00346 0.00148 0.00358
O25 -0.00022 0.00153 0.00143
O26 0.00004 0.00524 0.00007
O27 0.00076 -0.00337 -0.00103
O28 -0.00276 0.00215 0.00087
Al1 0.00140 -0.00406 0.00713
Al2 0.00878 -0.02213 0.00127
Al3 0.00149 0.00120 0.00188
Al4 0.00268 0.00013 0.00547
Al5 -0.03771 0.04162 0.01822
Al6 0.01819 0.05820 0.01675
Al7 -0.00208 -0.00477 0.00196
Al8 0.00101 -0.00348 0.00063
Al9 -0.04024 0.12544 -0.04430
Al10 0.00373 0.01077 -0.00463
Al11 -0.00167 -0.00234 -0.00726
Al12 0.00046 -0.00022 -0.00087
Al13 -0.00410 -0.01551 0.00169
Al14 -0.00768 -0.00443 0.00336
Al15 -0.00918 0.00485 -0.00386
Al16 0.00332 0.00979 0.00114
Sc1 -0.00005 0.00038 0.00146
Y1 0.00069 -0.00128 -0.00272
Hg1 -0.00031 -0.00176 0.00306
Hg2 0.00413 0.00702 -0.01025

O9 moved by 0.00192 -0.01488 0.00000
O1 -0.00805 -0.03567 0.00738
O2 -0.00191 -0.00052 0.00234
O3 0.00229 0.00372 -0.00158
O4 0.00115 0.00086 0.00031
O5 0.02140 -0.02112 0.00231
O6 0.00055 0.00019 -0.00048
O7 0.01064 0.01116 0.01443
O8 -0.00523 -0.03547 0.00545
O9 -0.09249 0.33643 -0.00787
O10 -0.00952 -0.00327 0.01953
O11 -0.00111 -0.00246 -0.00488
O12 0.00655 -0.01592 -0.04597
O13 -0.00231 0.00266 0.00131
O14 -0.00071 -0.00076 0.00176
O15 -0.00528 0.00411 0.00129
O16 -0.00069 0.00414 -0.00166
O17 0.00313 -0.00521 0.00430
O18 0.00062 -0.00164 0.00136
O19 0.02492 -0.02002 -0.00679
O20 -0.00057 -0.00130 -0.00016
O21 -0.00083 -0.00627 0.00209
O22 -0.01016 0.00541 -0.00194
O23 0.00671 -0.00615 0.00548
O24 -0.00352 -0.00101 -0.00223
O25 -0.00265 -0.00310 -0.00360
O26 0.00009 -0.00673 0.00045
O27 -0.00084 0.00528 -0.00074
O28 0.00231 -0.00087 -0.00309
Al1 -0.00633 0.00454 -0.00249
Al2 -0.00728 0.02313 -0.00077
Al3 -0.00297 -0.00145 -0.00102
Al4 -0.00239 -0.00026 -0.00405
Al5 0.03870 -0.04383 -0.01858
Al6 -0.01943 -0.05628 -0.01326
Al7 0.00253 0.00291 -0.00193
Al8 0.00074 0.00490 0.00001
Al9 0.04717 -0.13695 0.04787
Al10 -0.00448 -0.01034 0.00174
Al11 -0.00436 0.00373 -0.00337
Al12 -0.00067 0.00202 0.00202
Al13 0.00016 0.01481 -0.00358
Al14 0.01011 0.00523 -0.00234
Al15 0.00820 -0.00423 0.00701
Al16 -0.00332 -0.01141 0.00650
Sc1 0.00017 -0.00500 -0.00091
Y1 0.00393 0.00256 -0.00045
Hg1 0.00041 0.00011 -0.00434
Hg2 0.00455 -0.00071 0.00322

O9 moved by -0.00178 -0.00204 0.01475
O1 -0.00046 -0.00499 -0.00425
O2 0.00019 -0.00045 0.00190
O3 -0.00346 0.00195 0.00219
O4 0.00238 0.00053 0.00602
O5 0.00002 -0.00337 -0.00847
O6 0.00233 -0.00102 0.00439
O7 0.04426 -0.00573 0.03431
O8 0.00103 -0.00924 -0.00834
O9 0.03251 0.04675 -0.23137
O10 -0.01727 -0.02230 0.03520
O11 0.00043 0.00007 0.00107
O12 -0.00575 0.03593 0.03161
O13 -0.00288 0.00164 0.01142
O14 -0.00101 -0.00141 0.00091
O15 -0.01164 -0.00426 -0.00394
O16 -0.00068 0.00228 0.00030
O17 0.00241 -0.00219 0.00025
O18 -0.00060 -0.00378 0.00860
O19 -0.00762 0.00767 -0.00415
O20 0.00055 -0.00019 0.00425
O21 -0.00188 -0.00180 -0.00064
O22 -0.00518 0.00096 -0.00887
O23 0.00176 -0.00998 0.00625
O24 0.00287 0.00376 0.00068
O25 -0.00057 0.00063 0.00493
O26 -0.00241 -0.00173 -0.00225
O27 -0.00109 0.00163 0.00902
O28 -0.00036 0.00040 0.00866
Al1 -0.00107 0.00260 0.00484
Al2 0.00143 -0.00313 0.01225
Al3 -0.00813 0.00257 -0.00695
Al4 -0.00415 0.00531 -0.01184
Al5 -0.05932 0.00868 0.05641
Al6 0.00305 0.00337 0.04304
Al7 0.00645 0.00545 -0.00944
Al8 -0.00115 0.00101 -0.00317
Al9 0.01769 -0.05542 0.05367
Al10 0.00517 -0.00210 0.00199
Al11 -0.00039 0.00374 -0.01432
Al12 -0.00104 -0.00099 -0.00436
Al13 -0.00051 0.00047 0.00234
Al14 0.00598 0.00496 0.00821
Al15 -0.00631 -0.00367 -0.01093
Al16 0.00762 -0.00343 -0.01258
Sc1 -0.00582 -0.00345 -0.01105
Y1 -0.00007 0.00024 -0.00686
Hg1 0.00536 -0.00239 0.00672
Hg2 0.00730 0.00441 0.00239

O9 moved by 0.00178 0.00204 -0.01475
O1 -0.00097 0.00491 0.00787
O2 -0.00529 0.00050 -0.00157
O3 0.00204 -0.00153 -0.00255
O4 -0.00114 -0.00245 -0.00685
O5 -0.00242 0.00252 0.00781
O6 -0.00141 0.00119 -0.00755
O7 -0.04187 0.00523 -0.03554
O8 -0.00041 0.00892 0.00884
O9 -0.03003 -0.04434 0.23735
O10 0.01291 0.01946 -0.03200
O11 -0.00171 -0.00316 -0.00499
O12 0.00754 -0.03222 -0.03619
O13 0.00172 -0.00017 -0.01242
O14 0.00027 0.00220 0.00010
O15 0.01462 0.00317 0.00168
O16 -0.00220 0.00306 -0.00019
O17 -0.00155 0.00461 0.00197
O18 0.00012 0.00367 -0.00813
O19 0.00774 -0.00787 0.00606
O20 -0.00038 0.00010 -0.00377
O21 0.00127 0.00123 0.00046
O22 0.00502 -0.00015 0.00727
O23 0.01186 0.00212 0.00584
O24 -0.00296 -0.00328 0.00058
O25 -0.00229 -0.00220 -0.00713
O26 0.00253 0.00025 0.00284
O27 0.00104 0.00031 -0.01083
O28 -0.00010 0.00092 -0.01099
Al1 -0.00391 -0.00218 -0.00036
Al2 0.00005 0.00408 -0.01146
Al3 0.00668 -0.00280 0.00786
Al4 0.00434 -0.00536 0.01327
Al5 0.05721 -0.00922 -0.05667
Al6 -0.00713 -0.00331 -0.04148
Al7 -0.00594 -0.00719 0.00951
Al8 0.00293 0.00043 0.00389
Al9 -0.01474 0.05264 -0.05628
Al10 -0.00578 0.00265 -0.00498
Al11 -0.00568 -0.00241 0.00372
Al12 0.00086 0.00275 0.00560
Al13 -0.00335 -0.00126 -0.00450
Al14 -0.00369 -0.00405 -0.00701
Al15 0.00535 0.00423 0.01414
Al16 -0.00763 0.00171 0.02027
Sc1 0.00603 -0.00112 0.01159
Y1 0.00471 0.00103 0.00365
Hg1 -0.00543 0.00099 -0.00845
Hg2 0.00115 0.00136 -0.01020

O10 moved by 0.01500 0.00000 -0.00002
O1 -0.00939 -0.00493 -0.00390
O2 -0.00255 -0.00151 -0.00089
O3 0.02750 -0.03121 -0.00262
O4 0.00737 -0.00104 -0.00037
O5 -0.00380 -0.00221 0.00115
O6 0.01043 0.00037 0.00112
O7 0.03546 0.01468 -0.00495
O8 0.00132 -0.00065 -0.00258
O9 -0.00061 0.00784 -0.01094
O10 -0.24322 0.01305 -0.01801
O11 -0.00187 -0.00233 -0.00190
O12 -0.00462 0.00796 -0.00449
O13 0.02955 -0.00539 -0.04258
O14 0.04039 0.01791 -0.00071
O15 0.00498 -0.00036 -0.00301
O16 -0.00032 0.00399 0.00122
O17 0.03237 -0.02986 -0.00100
O18 -0.00564 -0.00731 0.00867
O19 0.00408 -0.00014 -0.00184
O20 0.00169 0.00353 -0.00262
O21 -0.00489 0.00703 0.00051
O22 0.00986 -0.00270 0.01789
O23 0.00722 -0.00382 0.00666
O24 0.00620 0.00198 0.00158
O25 0.00052 -0.00018 0.00043
O26 0.00081 0.00083 0.00201
O27 0.00575 0.02010 0.02640
O28 -0.00422 -0.00161 -0.00458
Al1 -0.00298 0.00022 0.00165
Al2 0.01098 0.00611 0.00368
Al3 -0.02611 0.00539 -0.00121
Al4 0.04344 -0.00541 0.01939
Al5 0.02180 0.01533 -0.01350
Al6 -0.00431 -0.00758 0.00463
Al7 0.02690 -0.01059 0.00683
Al8 -0.01583 -0.00419 -0.00008
Al9 -0.01086 0.00718 0.03195
Al10 -0.00785 0.00113 -0.00279
Al11 -0.00160 0.00284 -0.00618
Al12 -0.00421 0.00517 0.00670
Al13 -0.00486 -0.00072 -0.00035
Al14 0.00226 -0.01919 -0.02192
Al15 -0.00572 -0.00828 0.00108
Al16 0.03436 0.00678 0.00925
Sc1 -0.00658 -0.00049 0.00521
Y1 0.00088 -0.00045 -0.00167
Hg1 0.00062 -0.00067 -0.00102
Hg2 0.00528 0.00337 -0.00225

O10 moved by -0.01500 0.00000 0.00002
O1 0.00777 0.00479 0.00765
O2 -0.00250 0.00157 0.00116
O3 -0.02923 0.03230 0.00232
O4 -0.00611 -0.00089 -0.00037
O5 0.00128 0.00147 -0.00187
O6 -0.00946 -0.00018 -0.00414
O7 -0.03293 -0.01461 0.00327
O8 -0.00069 0.00041 0.00293
O9 0.00106 -0.00715 0.01794
O10 0.23652 -0.01352 0.01557
O11 0.00065 -0.00076 -0.00196
O12 0.00637 -0.00520 -0.00039
O13 -0.03082 0.00696 0.04233
O14 -0.04206 -0.01761 0.00173
O15 -0.00202 -0.00070 0.00059
O16 -0.00253 0.00134 -0.00118
O17 -0.03098 0.03140 0.00317
O18 0.00497 0.00742 -0.00839
O19 -0.00388 -0.00014 0.00353
O20 -0.00147 -0.00363 0.00317
O21 0.00437 -0.00744 -0.00062
O22 -0.01017 0.00350 -0.01970
O23 0.00628 -0.00417 0.00533
O24 -0.00628 -0.00147 -0.00024
O25 -0.00342 -0.00142 -0.00257
O26 -0.00068 -0.00233 -0.00148
O27 -0.00620 -0.01816 -0.02799
O28 0.00380 0.00291 0.00235
Al1 -0.00202 0.00016 0.00293
Al2 -0.00940 -0.00509 -0.00297
Al3 0.02444 -0.00567 0.00188
Al4 -0.03879 0.00387 -0.01407
Al5 -0.02039 -0.01658 0.01237
Al6 0.00011 0.00730 -0.00268
Al7 -0.02731 0.00748 -0.00581
Al8 0.01757 0.00571 0.00061
Al9 0.01305 -0.00695 -0.03491
Al10 0.00719 -0.00060 -0.00006
Al11 -0.00441 -0.00151 -0.00444
Al12 0.00391 -0.00342 -0.00553
Al13 0.00099 0.00000 -0.00163
Al14 -0.00021 0.02009 0.02296
Al15 0.00489 0.00883 0.00193
Al16 -0.03454 -0.00788 -0.00127
Sc1 0.00667 -0.00413 -0.00470
Y1 0.00372 0.00172 -0.00154
Hg1 -0.00055 -0.00097 -0.00037
Hg2 0.00337 0.00293 -0.00480

O10 moved by -0.00192 0.01488 0.00000
O1 -0.00508 0.01170 0.02536
O2 -0.00224 0.00172 0.00116
O3 -0.03509 0.02951 0.00301
O4 0.00028 0.00032 0.00222
O5 -0.00297 0.00649 -0.00212
O6 -0.00204 -0.00557 -0.00523
O7 0.00857 -0.00492 -0.00157
O8 0.00005 0.00587 -0.00120
O9 0.00972 0.00267 -0.01416
O10 0.04244 -0.21263 -0.00356
O11 0.00152 -0.00012 -0.00294
O12 0.01010 0.03891 -0.00915
O13 -0.00881 -0.00910 0.00976
O14 0.00958 -0.00358 -0.00028
O15 0.00215 0.00047 -0.00229
O16 -0.00190 0.00139 -0.00061
O17 -0.03339 0.02672 0.00289
O18 -0.00848 0.01878 -0.03262
O19 -0.00163 -0.00344 0.00234
O20 0.00359 0.00230 -0.00262
O21 0.00948 0.03630 0.00065
O22 -0.00509 -0.00526 -0.00774
O23 0.00663 -0.00227 0.00606
O24 0.00133 0.00754 0.00118
O25 -0.00211 0.00500 -0.00059
O26 0.00200 0.00000 0.00226
O27 0.01718 0.00711 0.02623
O28 -0.00110 0.00830 0.00225
Al1 -0.00290 -0.00368 0.00162
Al2 0.00823 -0.02183 -0.00035
Al3 0.00478 0.01338 -0.00217
Al4 -0.00349 0.04060 -0.00436
Al5 0.01190 -0.01587 0.03311
Al6 -0.00892 -0.00474 0.00422
Al7 -0.01880 0.01960 0.00818
Al8 0.00564 -0.00443 0.00731
Al9 0.00955 0.02705 -0.01231
Al10 0.00138 0.00206 0.00000
Al11 -0.00159 -0.01136 -0.00292
Al12 -0.00195 -0.01725 0.00092
Al13 -0.00079 -0.00145 -0.00280
Al14 -0.01682 0.00393 -0.01784
Al15 -0.00864 -0.00711 -0.00052
Al16 0.00245 0.01379 -0.00576
Sc1 -0.00005 0.00022 -0.00127
Y1 0.00114 -0.00152 -0.00150
Hg1 0.00045 -0.00206 -0.00204
Hg2 0.00369 0.00645 -0.00018

O10 moved by 0.00192 -0.01488 0.00000
O1 0.00366 -0.01185 -0.02195
O2 -0.00281 -0.00169 -0.00091
O3 0.03271 -0.02859 -0.00329
O4 0.00093 -0.00230 -0.00297
O5 0.00042 -0.00721 0.00130
O6 0.00297 0.00575 0.00209
O7 -0.00718 0.00424 0.00010
O8 0.00061 -0.00606 0.00150
O9 -0.00899 -0.00217 0.02109
O10 -0.04519 0.20893 0.00282
O11 -0.00276 -0.00298 -0.00091
O12 -0.00783 -0.03488 0.00409
O13 0.00793 0.01041 -0.01087
O14 -0.01015 0.00451 0.00134
O15 0.00080 -0.00157 -0.00009
O16 -0.00095 0.00396 0.00065
O17 0.03497 -0.02456 -0.00072
O18 0.00805 -0.01887 0.03350
O19 0.00183 0.00317 -0.00058
O20 -0.00344 -0.00235 0.00317
O21 -0.01038 -0.03770 -0.00087
O22 0.00481 0.00590 0.00614
O23 0.00688 -0.00572 0.00595
O24 -0.00140 -0.00703 0.00016
O25 -0.00076 -0.00657 -0.00155
O26 -0.00188 -0.00148 -0.00172
O27 -0.01721 -0.00553 -0.02786
O28 0.00067 -0.00698 -0.00439
Al1 -0.00204 0.00407 0.00301
Al2 -0.00676 0.02259 0.00116
Al3 -0.00621 -0.01348 0.00294
Al4 0.00438 -0.04063 0.00631
Al5 -0.01042 0.01487 -0.03397
Al6 0.00452 0.00465 -0.00229
Al7 0.01806 -0.02287 -0.00689
Al8 -0.00386 0.00577 -0.00664
Al9 -0.00757 -0.02687 0.00902
Al10 -0.00201 -0.00152 -0.00287
Al11 -0.00444 0.01271 -0.00774
Al12 0.00182 0.01898 0.00012
Al13 -0.00309 0.00068 0.00079
Al14 0.01904 -0.00324 0.01886
Al15 0.00762 0.00780 0.00350
Al16 -0.00354 -0.01256 0.01559
Sc1 0.00016 -0.00480 0.00184
Y1 0.00346 0.00279 -0.00171
Hg1 -0.00039 0.00044 0.00066
Hg2 0.00497 -0.00016 -0.00689

O10 moved by -0.00178 -0.00204 0.01475
O1 -0.00695 0.02625 0.02306
O2 -0.00205 0.00269 0.00619
O3 0.00614 -0.00433 -0.01343
O4 0.00228 0.00187 -0.00551
O5 0.00073 -0.00137 0.00014
O6 0.00141 -0.00184 -0.00639
O7 -0.01224 -0.00410 -0.01044
O8 -0.00194 -0.00047 0.00139
O9 -0.01860 -0.02116 0.03605
O10 0.00753 0.02103 -0.21126
O11 -0.00345 -0.00279 0.00417
O12 -0.00240 -0.00964 -0.01163
O13 -0.04791 0.01075 0.03962
O14 -0.00047 0.00084 -0.01054
O15 -0.00014 -0.00287 0.00101
O16 -0.00152 0.00037 0.00812
O17 -0.00595 0.00620 -0.01231
O18 0.01158 -0.03491 0.03611
O19 -0.00258 0.00142 0.00371
O20 -0.00226 -0.00331 -0.00159
O21 0.00104 -0.00212 -0.01083
O22 0.01910 -0.00210 0.01868
O23 0.00676 -0.00477 0.01050
O24 -0.00167 -0.00147 -0.00395
O25 0.00109 -0.00065 -0.00398
O26 0.00198 0.00134 0.00266
O27 0.02637 0.03426 0.02410
O28 -0.00190 0.00137 -0.00247
Al1 -0.00362 0.00054 -0.00338
Al2 0.00108 -0.00439 0.00916
Al3 0.00542 -0.00446 0.01672
Al4 0.00163 -0.00829 0.05246
Al5 -0.01658 0.03431 -0.01016
Al6 0.00507 0.00795 0.00711
Al7 0.01102 0.00763 0.03050
Al8 0.00238 0.00260 0.00848
Al9 0.03738 -0.01159 -0.01119
Al10 -0.00434 0.00114 -0.01006
Al11 -0.00401 0.01190 -0.01351
Al12 0.00009 0.00271 0.00799
Al13 -0.00011 -0.00202 -0.00630
Al14 -0.02046 -0.02123 -0.00093
Al15 -0.00341 -0.00582 0.01828
Al16 0.00275 -0.01883 0.03625
Sc1 0.00307 -0.00394 -0.01362
Y1 0.00192 0.00031 -0.00745
Hg1 0.00163 -0.00096 -0.00587
Hg2 0.00509 0.00192 -0.01562

O10 moved by 0.00178 0.00204 -0.01475
O1 0.00561 -0.02711 -0.01983
O2 -0.00300 -0.00263 -0.00592
O3 -0.00726 0.00443 0.01318
O4 -0.00101 -0.00378 0.00464
O5 -0.00328 0.00065 -0.00080
O6 -0.00050 0.00199 0.00317
O7 0.01375 0.00357 0.00910
O8 0.00259 0.00028 -0.00094
O9 0.01979 0.02247 -0.02991
O10 -0.01229 -0.02261 0.21039
O11 0.00219 -0.00032 -0.00804
O12 0.00428 0.01251 0.00687
O13 0.04570 -0.00903 -0.03984
O14 0.00000 0.00007 0.01161
O15 0.00311 0.00182 -0.00334
O16 -0.00134 0.00496 -0.00811
O17 0.00647 -0.00349 0.01471
O18 -0.01178 0.03406 -0.03495
O19 0.00280 -0.00173 -0.00192
O20 0.00243 0.00322 0.00203
O21 -0.00158 0.00180 0.01074
O22 -0.01986 0.00289 -0.02070
O23 0.00677 -0.00321 0.00151
O24 0.00162 0.00199 0.00526
O25 -0.00393 -0.00093 0.00174
O26 -0.00188 -0.00285 -0.00208
O27 -0.02600 -0.03181 -0.02569
O28 0.00144 -0.00009 0.00016
Al1 -0.00133 -0.00015 0.00793
Al2 0.00035 0.00531 -0.00872
Al3 -0.00701 0.00423 -0.01574
Al4 0.00100 0.00760 -0.04934
Al5 0.01821 -0.03566 0.00863
Al6 -0.00946 -0.00821 -0.00546
Al7 -0.01210 -0.01149 -0.02861
Al8 -0.00056 -0.00121 -0.00763
Al9 -0.03553 0.01195 0.00745
Al10 0.00374 -0.00062 0.00717
Al11 -0.00202 -0.01047 0.00291
Al12 -0.00034 -0.00091 -0.00665
Al13 -0.00378 0.00130 0.00424
Al14 0.02288 0.02231 0.00171
Al15 0.00249 0.00642 -0.01506
Al16 -0.00318 0.01849 -0.02742
Sc1 -0.00293 -0.00069 0.01419
Y1 0.00270 0.00097 0.00430
Hg1 -0.00158 -0.00069 0.00449
Hg2 0.00358 0.00439 0.00861

O11 moved by 0.01500 0.00000 -0.00002
O1 -0.00447 -0.00044 0.00091
O2 -0.00105 0.01516 -0.00186
O3 -0.00241 -0.00065 -0.00140
O4 -0.00012 0.00113 0.00227
O5 -0.00306 0.00018 -0.00103
O6 0.00330 -0.00012 -0.00026
O7 0.00191 0.00044 0.00021
O8 0.00108 -0.00110 0.00258
O9 0.00047 0.00083 0.00463
O10 -0.00325 0.00082 -0.00152
O11 -0.16008 -0.00621 0.02911
O12 0.00184 0.00225 -0.00212
O13 -0.00424 -0.00008 -0.00043
O14 -0.00064 -0.00132 0.00188
O15 0.00325 -0.00025 -0.00307
O16 0.00534 -0.00607 -0.00314
O17 0.00185 0.00072 0.00041
O18 0.00356 0.01479 -0.02413
O19 0.00335 0.00170 0.00293
O20 0.00122 -0.00273 0.01944
O21 -0.00307 -0.00048 -0.00020
O22 -0.00085 -0.00051 -0.00249
O23 0.06229 -0.02227 0.01323
O24 0.00145 0.00170 0.00301
O25 0.01080 -0.00050 0.00428
O26 0.00572 0.00040 -0.00202
O27 0.00171 0.00229 -0.00112
O28 -0.00478 -0.00757 -0.01288
Al1 -0.00337 -0.00267 0.00780
Al2 0.00196 0.00032 0.00037
Al3 0.00012 -0.00010 -0.00068
Al4 -0.00640 -0.00447 0.00388
Al5 0.00272 -0.00095 0.00037
Al6 -0.00477 -0.00031 0.00002
Al7 0.01228 0.00222 0.00127
Al8 -0.00384 0.00277 -0.00376
Al9 0.00111 0.00043 -0.00275
Al10 -0.00412 -0.00126 0.00366
Al11 0.03500 0.00716 -0.01767
Al12 0.00696 -0.00331 -0.00131
Al13 -0.01047 -0.00029 -0.01258
Al14 0.00289 0.00109 0.00369
Al15 -0.00325 -0.00242 0.00028
Al16 -0.00016 0.00119 0.00540
Sc1 0.00477 -0.00233 -0.00458
Y1 0.02875 -0.00064 -0.00084
Hg1 -0.00317 0.00660 -0.00194
Hg2 0.02182 0.00479 -0.00776

O11 moved by -0.01500 0.00000 0.00002
O1 0.00302 0.00025 0.00258
O2 -0.00383 -0.01547 0.00222
O3 0.00101 0.00106 0.00110
O4 0.00141 -0.00312 -0.00313
O5 0.00057 -0.00092 0.00027
O6 -0.00239 0.00030 -0.00290
O7 -0.00036 -0.00092 -0.00175
O8 -0.00049 0.00085 -0.00226
O9 0.00016 -0.00019 0.00228
O10 -0.00072 -0.00317 0.00399
O11 0.15847 0.00615 -0.02735
O12 0.00003 0.00070 -0.00285
O13 0.00319 0.00158 -0.00050
O14 -0.00006 0.00216 -0.00084
O15 -0.00033 -0.00084 0.00072
O16 -0.00828 0.01167 0.00326
O17 -0.00105 0.00169 0.00182
O18 -0.00433 -0.01489 0.02458
O19 -0.00320 -0.00196 -0.00114
O20 -0.00088 0.00273 -0.01927
O21 0.00252 -0.00007 0.00003
O22 0.00060 0.00126 0.00089
O23 -0.04807 0.01354 -0.00096
O24 -0.00152 -0.00122 -0.00175
O25 -0.01389 -0.00107 -0.00674
O26 -0.00562 -0.00190 0.00273
O27 -0.00187 -0.00040 -0.00061
O28 0.00427 0.00901 0.01085
Al1 -0.00170 0.00312 -0.00332
Al2 -0.00046 0.00056 0.00038
Al3 -0.00170 -0.00011 0.00154
Al4 0.00676 0.00443 -0.00248
Al5 -0.00110 -0.00062 -0.00106
Al6 0.00052 0.00011 0.00191
Al7 -0.01193 -0.00405 -0.00130
Al8 0.00564 -0.00141 0.00457
Al9 0.00052 -0.00008 -0.00001
Al10 0.00351 0.00177 -0.00665
Al11 -0.03606 -0.00649 0.00273
Al12 -0.00732 0.00511 0.00251
Al13 0.00674 -0.00043 0.01044
Al14 -0.00071 -0.00019 -0.00262
Al15 0.00234 0.00310 0.00294
Al16 0.00018 -0.00287 0.00217
Sc1 -0.00479 -0.00230 0.00518
Y1 -0.02893 0.00111 -0.00308
Hg1 0.00340 -0.00810 0.00050
Hg2 -0.01330 0.00050 0.00047

O11 moved by -0.00192 0.01488 0.00000
O1 -0.00095 -0.00327 0.00135
O2 0.00224 0.01378 -0.00066
O3 0.00010 0.00254 0.00284
O4 0.00198 0.00077 0.00093
O5 -0.00296 0.00114 0.00075
O6 0.00150 0.00059 -0.00153
O7 0.00144 0.00043 -0.00008
O8 0.00124 0.00203 0.00222
O9 0.00045 0.00121 0.00518
O10 -0.00261 -0.00012 0.00047
O11 0.01280 -0.21085 -0.05059
O12 -0.00057 0.00195 0.00024
O13 -0.00156 0.00268 -0.00132
O14 -0.00029 -0.00005 0.00086
O15 0.00263 0.00066 -0.00164
O16 -0.00554 0.00374 -0.00019
O17 0.00111 0.00097 0.00083
O18 0.00753 0.00290 -0.01471
O19 0.00102 -0.00173 0.00160
O20 -0.00209 -0.00503 -0.00192
O21 -0.00085 -0.00178 0.00076
O22 -0.00097 0.00026 0.00056
O23 -0.01386 0.00463 -0.00039
O24 -0.00007 -0.00025 0.00133
O25 -0.00185 -0.00167 0.00132
O26 0.00020 -0.00165 -0.00226
O27 0.00016 0.00340 -0.00234
O28 -0.00739 0.01789 0.02670
Al1 -0.00336 -0.00299 0.00725
Al2 0.00154 0.00109 -0.00035
Al3 -0.00092 -0.00197 0.00003
Al4 -0.00215 -0.00281 0.00206
Al5 0.00189 -0.00194 -0.00308
Al6 -0.00305 -0.00038 -0.00116
Al7 0.00350 -0.00005 0.00293
Al8 0.00067 0.00186 -0.00101
Al9 0.00070 0.00048 -0.00275
Al10 -0.00049 -0.00050 -0.00288
Al11 -0.00122 0.02752 -0.00555
Al12 -0.00520 0.00329 -0.00532
Al13 -0.00182 0.00039 0.00471
Al14 0.00167 0.00227 0.00075
Al15 -0.00046 -0.00117 0.00011
Al16 0.00275 -0.00839 0.00248
Sc1 0.00317 -0.00891 0.00071
Y1 -0.00464 0.01126 -0.00446
Hg1 0.00405 -0.01702 0.00453
Hg2 0.01046 0.16275 0.03079

O11 moved by 0.00192 -0.01488 0.00000
O1 -0.00053 0.00301 0.00230
O2 -0.00751 -0.01377 0.00093
O3 -0.00154 -0.00214 -0.00312
O4 -0.00072 -0.00266 -0.00172
O5 0.00040 -0.00187 -0.00143
O6 -0.00057 -0.00045 -0.00160
O7 0.00017 -0.00091 -0.00138
O8 -0.00057 -0.00221 -0.00178
O9 0.00021 -0.00046 0.00193
O10 -0.00138 -0.00227 0.00207
O11 -0.01548 0.19573 0.04292
O12 0.00248 0.00105 -0.00512
O13 0.00045 -0.00122 0.00035
O14 -0.00043 0.00081 0.00025
O15 0.00034 -0.00173 -0.00071
O16 0.00262 0.00157 0.00021
O17 -0.00027 0.00143 0.00148
O18 -0.00804 -0.00325 0.01515
O19 -0.00080 0.00142 0.00019
O20 0.00242 0.00488 0.00267
O21 0.00022 0.00124 -0.00082
O22 0.00063 0.00046 -0.00213
O23 0.02772 -0.01216 0.01230
O24 0.00003 0.00080 0.00006
O25 -0.00098 0.00013 -0.00343
O26 -0.00005 0.00017 0.00280
O27 -0.00026 -0.00150 0.00057
O28 0.00697 -0.01648 -0.02935
Al1 -0.00160 0.00332 -0.00268
Al2 -0.00003 -0.00023 0.00096
Al3 -0.00063 0.00177 0.00077
Al4 0.00247 0.00282 -0.00071
Al5 -0.00019 0.00038 0.00227
Al6 -0.00133 0.00014 0.00295
Al7 -0.00304 -0.00163 -0.00302
Al8 0.00105 -0.00039 0.00161
Al9 0.00086 -0.00008 -0.00015
Al10 -0.00017 0.00104 -0.00001
Al11 -0.00429 -0.02627 -0.00530
Al12 0.00500 -0.00162 0.00641
Al13 -0.00206 -0.00117 -0.00672
Al14 0.00063 -0.00130 0.00031
Al15 -0.00051 0.00167 0.00296
Al16 -0.00274 0.00672 0.00512
Sc1 -0.00302 0.00432 -0.00008
Y1 0.00921 -0.01008 0.00137
Hg1 -0.00425 0.01572 -0.00587
Hg2 -0.00092 -0.14477 -0.03372

O11 moved by -0.00178 -0.00204 0.01475
O1 -0.00053 0.00000 0.01806
O2 -0.00467 -0.00424 -0.00435
O3 0.00008 0.00173 0.00379
O4 0.00192 0.00076 -0.00081
O5 -0.00119 -0.00200 0.00185
O6 -0.00078 -0.00140 -0.00155
O7 0.00145 -0.00002 0.00178
O8 0.00113 -0.00153 0.00152
O9 0.00101 0.00317 0.00664
O10 -0.00171 -0.00257 0.00770
O11 0.04457 -0.01509 -0.12494
O12 -0.00001 0.00155 0.00164
O13 0.00100 0.00026 -0.00201
O14 -0.00044 -0.00087 0.00396
O15 0.00131 -0.00031 -0.00032
O16 -0.00419 0.00446 -0.00260
O17 0.00119 0.00120 0.00682
O18 -0.01616 -0.02304 0.02661
O19 0.00177 0.00038 0.00213
O20 0.01433 -0.00086 0.01497
O21 -0.00166 -0.00183 0.00707
O22 -0.00114 0.00171 0.00154
O23 0.00749 -0.00237 -0.00319
O24 0.00116 0.00189 0.00404
O25 -0.00556 0.00044 -0.00331
O26 -0.00328 -0.00188 0.00160
O27 -0.00110 0.00031 -0.00085
O28 -0.00640 0.02213 0.01990
Al1 0.00024 0.00444 0.00075
Al2 -0.00032 0.00422 -0.00722
Al3 -0.00145 -0.00029 -0.00165
Al4 0.00492 0.00523 -0.00527
Al5 0.00151 -0.00128 -0.00565
Al6 -0.00320 -0.00089 -0.00316
Al7 -0.00463 0.00489 -0.01053
Al8 -0.00263 0.00197 -0.00383
Al9 -0.00227 -0.00251 -0.00829
Al10 -0.00014 -0.00096 -0.00166
Al11 -0.01963 -0.00429 0.03499
Al12 -0.00361 -0.00191 -0.00754
Al13 -0.00500 0.00167 0.00038
Al14 0.00560 0.00039 -0.00781
Al15 -0.00017 -0.00056 -0.00037
Al16 0.00194 -0.00541 0.00021
Sc1 -0.00052 -0.00268 0.00815
Y1 -0.00020 -0.00267 0.01887
Hg1 -0.00053 -0.00425 0.00223
Hg2 0.00052 0.02289 0.00979

O11 moved by 0.00178 0.00204 -0.01475
O1 -0.00094 -0.00021 -0.01404
O2 -0.00037 0.00436 0.00459
O3 -0.00152 -0.00132 -0.00409
O4 -0.00066 -0.00268 0.00005
O5 -0.00135 0.00123 -0.00261
O6 0.00175 0.00159 -0.00154
O7 0.00015 -0.00043 -0.00328
O8 -0.00046 0.00130 -0.00120
O9 -0.00035 -0.00246 0.00034
O10 -0.00230 0.00027 -0.00521
O11 -0.05009 0.01301 0.12480
O12 0.00191 0.00144 -0.00656
O13 -0.00215 0.00123 0.00109
O14 -0.00028 0.00168 -0.00290
O15 0.00166 -0.00076 -0.00209
O16 0.00135 0.00084 0.00261
O17 -0.00029 0.00119 -0.00454
O18 0.01615 0.02349 -0.02681
O19 -0.00153 -0.00065 -0.00040
O20 -0.01448 0.00078 -0.01471
O21 0.00103 0.00124 -0.00718
O22 0.00081 -0.00095 -0.00316
O23 0.00589 -0.00551 0.01510
O24 -0.00123 -0.00139 -0.00272
O25 0.00272 -0.00203 0.00120
O26 0.00332 0.00036 -0.00107
O27 0.00102 0.00165 -0.00090
O28 0.00607 -0.02117 -0.02244
Al1 -0.00518 -0.00399 0.00390
Al2 0.00178 -0.00324 0.00789
Al3 -0.00009 0.00006 0.00246
Al4 -0.00468 -0.00532 0.00667
Al5 0.00016 -0.00031 0.00492
Al6 -0.00114 0.00067 0.00505
Al7 0.00520 -0.00671 0.01059
Al8 0.00441 -0.00052 0.00448
Al9 0.00377 0.00280 0.00545
Al10 -0.00049 0.00147 -0.00115
Al11 0.01736 0.00509 -0.04807
Al12 0.00340 0.00369 0.00868
Al13 0.00109 -0.00238 -0.00229
Al14 -0.00322 0.00054 0.00888
Al15 -0.00080 0.00110 0.00347
Al16 -0.00191 0.00371 0.00737
Sc1 0.00065 -0.00196 -0.00772
Y1 0.00510 0.00399 -0.02202
Hg1 0.00060 0.00265 -0.00368
Hg2 0.00813 -0.01747 -0.01715

O12 moved by 0.01500 0.00000 -0.00002
O1 -0.00440 -0.00257 0.00294
O2 -0.00058 -0.00017 0.00324
O3 0.05635 0.02265 -0.00842
O4 0.00884 -0.00407 0.00131
O5 0.01916 -0.00767 0.03296
O6 0.00248 0.00022 0.00048
O7 0.02524 -0.02523 -0.00197
O8 0.00053 0.01194 -0.02073
O9 -0.01125 -0.00670 -0.00548
O10 -0.00745 0.00724 -0.00166
O11 0.00029 -0.00297 -0.00299
O12 -0.22365 0.00778 -0.04164
O13 0.00097 0.00400 -0.00421
O14 0.00655 0.00153 0.00003
O15 0.00692 -0.00080 -0.00413
O16 -0.00078 0.00309 0.00103
O17 -0.00471 0.00456 0.00050
O18 -0.00287 -0.00066 -0.00139
O19 0.00081 0.00023 -0.00085
O20 0.00535 0.00215 0.00257
O21 0.01593 -0.01437 -0.00065
O22 0.00131 0.00394 0.00195
O23 0.00610 -0.00438 0.00556
O24 0.05781 0.01946 0.00854
O25 -0.00020 0.00653 0.01270
O26 0.00391 -0.00103 0.00087
O27 -0.00609 -0.00634 0.00760
O28 0.00774 -0.00387 -0.02366
Al1 -0.01291 0.00149 -0.00100
Al2 0.03568 0.01063 -0.00095
Al3 -0.01735 -0.00739 0.00133
Al4 0.00679 0.00391 -0.00023
Al5 0.01513 -0.02051 -0.01492
Al6 -0.00847 0.00744 0.03119
Al7 -0.00302 -0.00050 0.00512
Al8 -0.00090 -0.01219 -0.00400
Al9 0.00865 0.00424 0.00228
Al10 -0.00406 -0.00034 -0.00214
Al11 0.00523 0.00447 -0.00323
Al12 -0.02566 0.01057 0.00092
Al13 -0.00489 -0.00309 0.00103
Al14 -0.00230 0.00150 -0.00231
Al15 0.02806 0.00491 0.00307
Al16 0.01305 -0.02094 0.02766
Sc1 -0.00216 -0.00358 -0.00106
Y1 -0.00189 0.00171 -0.00477
Hg1 0.00226 -0.00022 0.00040
Hg2 0.00443 0.00338 -0.00283

O12 moved by -0.01500 0.00000 0.00002
O1 0.00295 0.00236 0.00074
O2 -0.00447 0.00021 -0.00297
O3 -0.05928 -0.02296 0.00827
O4 -0.00758 0.00211 -0.00197
O5 -0.02172 0.00704 -0.03417
O6 -0.00158 -0.00007 -0.00357
O7 -0.02326 0.02404 0.00040
O8 -0.00012 -0.01218 0.02111
O9 0.01169 0.00775 0.01287
O10 0.00355 -0.00943 0.00413
O11 -0.00152 -0.00012 -0.00086
O12 0.22299 -0.00346 0.03544
O13 -0.00205 -0.00254 0.00331
O14 -0.00725 -0.00073 0.00105
O15 -0.00396 -0.00028 0.00169
O16 -0.00207 0.00224 -0.00098
O17 0.00548 -0.00231 0.00177
O18 0.00237 0.00058 0.00183
O19 -0.00065 -0.00052 0.00258
O20 -0.00515 -0.00220 -0.00196
O21 -0.01659 0.01412 0.00052
O22 -0.00158 -0.00322 -0.00359
O23 0.00741 -0.00362 0.00645
O24 -0.05626 -0.01819 -0.00709
O25 -0.00282 -0.00809 -0.01484
O26 -0.00382 -0.00046 -0.00034
O27 0.00580 0.00845 -0.00948
O28 -0.00811 0.00522 0.02170
Al1 0.00791 -0.00111 0.00560
Al2 -0.03435 -0.00917 0.00127
Al3 0.01577 0.00727 -0.00063
Al4 -0.00643 -0.00396 0.00158
Al5 -0.01472 0.01792 0.01305
Al6 0.00587 -0.00785 -0.03019
Al7 0.00341 -0.00133 -0.00511
Al8 0.00281 0.01350 0.00459
Al9 -0.00700 -0.00389 -0.00503
Al10 0.00344 0.00090 -0.00069
Al11 -0.01126 -0.00306 -0.00738
Al12 0.02533 -0.00888 0.00007
Al13 0.00105 0.00238 -0.00305
Al14 0.00455 -0.00059 0.00345
Al15 -0.02582 -0.00470 0.00304
Al16 -0.01377 0.01876 -0.01953
Sc1 0.00229 -0.00100 0.00153
Y1 0.00651 -0.00045 0.00154
Hg1 -0.00219 -0.00141 -0.00180
Hg2 0.00421 0.00291 -0.00428

O12 moved by -0.00192 0.01488 0.00000
O1 -0.00227 0.00746 0.00039
O2 -0.00282 -0.00157 -0.00231
O3 0.01197 -0.00430 -0.00117
O4 -0.00061 -0.00486 -0.00191
O5 -0.01220 -0.00570 -0.01440
O6 -0.00018 0.00501 -0.00046
O7 -0.02353 0.02051 0.00074
O8 0.01372 0.00883 -0.02809
O9 -0.00548 0.01776 0.04019
O10 0.00511 0.03505 -0.00348
O11 0.00003 -0.00082 -0.00158
O12 0.03597 -0.20141 0.01347
O13 0.00261 0.00173 -0.00277
O14 -0.00144 0.00720 0.00125
O15 -0.00002 -0.00412 -0.00054
O16 -0.00130 0.00374 -0.00011
O17 0.00261 0.02760 0.00201
O18 -0.00118 0.00542 -0.00065
O19 -0.00073 0.00449 0.00140
O20 0.00004 0.00146 0.00233
O21 -0.01504 0.01603 0.00040
O22 0.00205 0.00141 0.00147
O23 0.00580 -0.00435 0.00441
O24 0.01634 -0.00458 0.00306
O25 0.00541 0.00216 0.01230
O26 0.00059 0.00103 -0.00091
O27 -0.00708 0.01386 -0.02687
O28 -0.00333 -0.00501 0.00487
Al1 0.00011 0.00115 0.00535
Al2 0.00351 0.01353 0.00716
Al3 0.00235 -0.00373 0.00507
Al4 0.00740 -0.01659 -0.00089
Al5 -0.01017 0.02386 -0.00968
Al6 -0.00263 0.03140 -0.00434
Al7 -0.00369 -0.01251 0.00010
Al8 -0.00639 -0.00618 -0.00360
Al9 0.00492 -0.01717 -0.00220
Al10 -0.00013 0.00066 -0.00274
Al11 0.00009 -0.00033 -0.00822
Al12 0.00171 0.00984 -0.00361
Al13 -0.00413 -0.00675 0.00253
Al14 0.00057 -0.00913 0.00007
Al15 -0.00284 0.03594 -0.00449
Al16 -0.02071 0.01021 0.02062
Sc1 0.00108 -0.00228 0.00299
Y1 -0.00007 0.00096 -0.00260
Hg1 0.00035 0.00129 0.00343
Hg2 0.00364 0.00174 -0.00794

O12 moved by 0.00192 -0.01488 0.00000
O1 0.00078 -0.00764 0.00322
O2 -0.00223 0.00161 0.00257
O3 -0.01318 0.00486 0.00085
O4 0.00186 0.00295 0.00108
O5 0.00969 0.00482 0.01365
O6 0.00114 -0.00481 -0.00261
O7 0.02568 -0.02118 -0.00230
O8 -0.01291 -0.00916 0.02819
O9 0.00621 -0.01702 -0.03366
O10 -0.00934 -0.03829 0.00612
O11 -0.00127 -0.00229 -0.00229
O12 -0.03232 0.20219 -0.01490
O13 -0.00374 -0.00022 0.00184
O14 0.00069 -0.00639 -0.00017
O15 0.00297 0.00305 -0.00182
O16 -0.00154 0.00160 0.00015
O17 -0.00161 -0.02467 0.00028
O18 0.00068 -0.00553 0.00117
O19 0.00095 -0.00475 0.00034
O20 0.00010 -0.00158 -0.00181
O21 0.01404 -0.01645 -0.00052
O22 -0.00236 -0.00064 -0.00309
O23 0.00771 -0.00362 0.00757
O24 -0.01668 0.00480 -0.00179
O25 -0.00821 -0.00381 -0.01439
O26 -0.00048 -0.00253 0.00145
O27 0.00705 -0.01185 0.02542
O28 0.00296 0.00622 -0.00715
Al1 -0.00509 -0.00074 -0.00077
Al2 -0.00344 -0.00872 -0.00900
Al3 -0.00393 0.00340 -0.00425
Al4 -0.00715 0.01641 0.00213
Al5 0.01106 -0.02593 0.00815
Al6 -0.00133 -0.03157 0.00578
Al7 0.00425 0.01072 -0.00020
Al8 0.00803 0.00772 0.00421
Al9 -0.00338 0.01735 -0.00050
Al10 -0.00050 -0.00014 -0.00012
Al11 -0.00611 0.00178 -0.00242
Al12 -0.00181 -0.00799 0.00478
Al13 0.00025 0.00602 -0.00454
Al14 0.00181 0.01005 0.00111
Al15 0.00195 -0.03520 0.00777
Al16 0.02028 -0.01247 -0.01248
Sc1 -0.00095 -0.00236 -0.00246
Y1 0.00468 0.00032 -0.00057
Hg1 -0.00028 -0.00292 -0.00482
Hg2 0.00503 0.00454 0.00089

O12 moved by -0.00178 -0.00204 0.01475
O1 0.00195 -0.00228 -0.00130
O2 -0.00116 0.00017 0.00783
O3 -0.01352 -0.00357 -0.01057
O4 0.00291 -0.00139 -0.00163
O5 0.02876 -0.00605 0.02827
O6 0.00306 -0.00139 -0.00427
O7 0.00097 -0.00132 -0.01286
O8 -0.02115 -0.02862 0.04265
O9 -0.00821 0.04062 0.03785
O10 -0.00426 -0.01412 -0.00822
O11 -0.00047 0.00126 0.00268
O12 -0.01202 0.03760 -0.22147
O13 -0.00318 -0.00208 0.00150
O14 -0.00063 -0.00103 -0.00293
O15 -0.00011 0.00178 0.00022
O16 -0.00198 0.00248 0.00402
O17 -0.00014 -0.00399 -0.00658
O18 -0.00210 -0.00126 0.00053
O19 -0.00288 -0.00087 0.00161
O20 0.00043 0.00085 -0.00200
O21 0.00102 -0.00124 -0.00846
O22 0.00179 0.00283 -0.00258
O23 0.00608 -0.00648 0.01511
O24 -0.00666 -0.00043 -0.01298
O25 0.01046 0.01294 0.01446
O26 -0.00125 -0.00307 0.00189
O27 0.01230 -0.03138 0.03018
O28 -0.02121 0.00733 0.02448
Al1 -0.00822 0.00185 -0.00453
Al2 -0.00610 0.00705 0.03239
Al3 0.00005 0.00292 0.00372
Al4 -0.00437 0.01230 0.01165
Al5 -0.01240 -0.01920 0.02713
Al6 0.02889 -0.01262 0.01087
Al7 0.00262 0.00132 0.00279
Al8 -0.00108 -0.00099 0.01011
Al9 0.00315 -0.00371 0.01148
Al10 0.00132 -0.00118 -0.00512
Al11 -0.00253 -0.00518 -0.01851
Al12 0.00731 -0.00449 0.00985
Al13 0.00239 0.00659 -0.00877
Al14 0.00032 0.00270 0.00814
Al15 -0.00986 -0.00809 0.03424
Al16 0.02828 0.02460 -0.00099
Sc1 -0.00269 -0.00150 -0.00867
Y1 -0.00039 0.00038 -0.01049
Hg1 0.00119 -0.00129 -0.01094
Hg2 0.00334 0.00124 -0.01166

O12 moved by 0.00178 0.00204 -0.01475
O1 -0.00345 0.00205 0.00505
O2 -0.00390 -0.00014 -0.00757
O3 0.01247 0.00418 0.01006
O4 -0.00161 -0.00053 0.00072
O5 -0.03191 0.00542 -0.02947
O6 -0.00209 0.00154 0.00106
O7 0.00044 0.00106 0.01133
O8 0.02237 0.02918 -0.04329
O9 0.00899 -0.04069 -0.03129
O10 0.00028 0.01185 0.01055
O11 -0.00077 -0.00434 -0.00654
O12 0.01287 -0.03450 0.21736
O13 0.00205 0.00353 -0.00252
O14 -0.00008 0.00182 0.00398
O15 0.00307 -0.00287 -0.00255
O16 -0.00087 0.00287 -0.00398
O17 0.00098 0.00626 0.00887
O18 0.00157 0.00116 -0.00016
O19 0.00311 0.00062 0.00019
O20 -0.00024 -0.00093 0.00241
O21 -0.00152 0.00051 0.00836
O22 -0.00209 -0.00209 0.00102
O23 0.00745 -0.00147 -0.00314
O24 0.00610 0.00077 0.01424
O25 -0.01310 -0.01425 -0.01645
O26 0.00140 0.00160 -0.00130
O27 -0.01203 0.03248 -0.03115
O28 0.02018 -0.00585 -0.02616
Al1 0.00322 -0.00145 0.00905
Al2 0.00689 -0.00419 -0.03302
Al3 -0.00159 -0.00320 -0.00274
Al4 0.00464 -0.01225 -0.01003
Al5 0.01331 0.01696 -0.02888
Al6 -0.03203 0.01232 -0.01046
Al7 -0.00215 -0.00309 -0.00263
Al8 0.00285 0.00250 -0.00926
Al9 -0.00164 0.00401 -0.01447
Al10 -0.00196 0.00171 0.00220
Al11 -0.00350 0.00650 0.00787
Al12 -0.00748 0.00624 -0.00840
Al13 -0.00628 -0.00735 0.00669
Al14 0.00199 -0.00174 -0.00718
Al15 0.01089 0.00830 -0.02913
Al16 -0.02883 -0.02706 0.01011
Sc1 0.00279 -0.00309 0.00925
Y1 0.00498 0.00087 0.00731
Hg1 -0.00111 -0.00033 0.00954
Hg2 0.00533 0.00506 0.00462

O13 moved by 0.01500 0.00000 -0.00002
O1 -0.00031 -0.00329 -0.00069
O2 -0.00365 -0.01389 -0.01151
O3 -0.01251 0.00002 0.00218
O4 0.02533 -0.02819 0.00566
O5 -0.00333 -0.00037 -0.00195
O6 0.05771 0.02001 0.00889
O7 0.00788 -0.00054 0.00293
O8 0.00201 0.00085 0.00100
O9 0.00313 0.00248 0.00177
O10 0.02830 -0.00577 -0.04378
O11 -0.00433 -0.00304 -0.00098
O12 0.00244 0.00489 -0.00449
O13 -0.29229 -0.01070 0.08660
O14 -0.00662 0.00806 0.01554
O15 0.00315 -0.00021 -0.00323
O16 -0.00055 0.01221 -0.00954
O17 0.00683 0.00090 0.00464
O18 0.02360 -0.02129 0.00567
O19 0.00235 0.00021 -0.00017
O20 -0.00586 0.00473 0.00266
O21 -0.00349 -0.00222 -0.00124
O22 -0.00379 -0.00016 -0.00368
O23 0.00949 -0.00271 0.00644
O24 0.00170 -0.00043 0.00401
O25 0.00530 -0.00030 -0.00116
O26 0.00020 -0.00127 -0.00124
O27 0.02777 0.01150 -0.00330
O28 -0.00459 0.00705 -0.00067
Al1 -0.00156 0.00001 0.00919
Al2 0.00029 0.00073 0.00121
Al3 0.01925 0.00474 -0.01603
Al4 -0.02879 0.00573 -0.00275
Al5 0.00597 -0.00671 0.00532
Al6 -0.00652 -0.00094 0.00014
Al7 0.03838 -0.00728 -0.00757
Al8 -0.00111 -0.00905 -0.00586
Al9 -0.01022 0.00234 0.00432
Al10 -0.00160 0.00040 0.00434
Al11 -0.00647 0.00505 -0.01076
Al12 0.00983 0.00449 -0.00370
Al13 -0.00479 -0.00157 -0.00096
Al14 0.00985 0.00360 0.00339
Al15 -0.01432 -0.00437 0.00000
Al16 0.05362 0.02396 -0.01394
Sc1 0.06274 -0.00379 -0.02045
Y1 0.00334 0.00240 -0.00046
Hg1 0.00040 -0.00182 -0.00144
Hg2 0.00583 0.00353 -0.00429

O13 moved by -0.01500 0.00000 0.00002
O1 -0.00118 0.00305 0.00436
O2 -0.00137 0.01424 0.01197
O3 0.01113 0.00001 -0.00208
O4 -0.02436 0.02690 -0.00657
O5 0.00079 -0.00039 0.00127
O6 -0.05836 -0.02060 -0.01229
O7 -0.00627 0.00008 -0.00450
O8 -0.00136 -0.00107 -0.00065
O9 -0.00248 -0.00179 0.00520
O10 -0.03206 0.00334 0.04547
O11 0.00310 -0.00005 -0.00288
O12 -0.00059 -0.00191 -0.00047
O13 0.29500 0.00853 -0.08596
O14 0.00615 -0.00707 -0.01422
O15 -0.00020 -0.00087 0.00089
O16 -0.00230 -0.00706 0.00971
O17 -0.00598 0.00147 -0.00245
O18 -0.02391 0.02072 -0.00518
O19 -0.00215 -0.00050 0.00193
O20 0.00616 -0.00455 -0.00217
O21 0.00284 0.00166 0.00115
O22 0.00348 0.00090 0.00214
O23 0.00399 -0.00530 0.00558
O24 -0.00172 0.00099 -0.00270
O25 -0.00816 -0.00127 -0.00103
O26 -0.00010 -0.00019 0.00185
O27 -0.02738 -0.00930 0.00146
O28 0.00405 -0.00592 -0.00160
Al1 -0.00342 0.00038 -0.00473
Al2 0.00124 0.00020 -0.00055
Al3 -0.02331 -0.00435 0.01472
Al4 0.02912 -0.00573 0.00430
Al5 -0.00419 0.00511 -0.00615
Al6 0.00219 0.00070 0.00172
Al7 -0.03776 0.00446 0.00702
Al8 0.00268 0.01053 0.00666
Al9 0.01177 -0.00200 -0.00714
Al10 0.00097 0.00014 -0.00732
Al11 0.00053 -0.00360 0.00012
Al12 -0.01015 -0.00274 0.00495
Al13 0.00092 0.00084 -0.00108
Al14 -0.00744 -0.00267 -0.00240
Al15 0.01337 0.00484 0.00322
Al16 -0.05102 -0.02180 0.01948
Sc1 -0.06595 -0.00014 0.02443
Y1 0.00120 -0.00120 -0.00266
Hg1 -0.00035 0.00019 0.00002
Hg2 0.00279 0.00277 -0.00277

O13 moved by -0.00192 0.01488 0.00000
O1 -0.00083 0.00056 0.00287
O2 -0.00295 0.00189 0.00218
O3 -0.00056 0.01803 -0.03667
O4 -0.03076 0.02432 -0.00298
O5 -0.00033 0.00205 -0.00238
O6 0.01441 -0.00644 -0.00304
O7 -0.00139 -0.00414 -0.00237
O8 0.00057 0.00123 0.00056
O9 -0.00020 -0.00188 0.00435
O10 -0.01209 -0.01105 0.01484
O11 -0.00097 0.00048 -0.00236
O12 0.00400 0.00244 -0.00446
O13 0.02430 -0.27491 -0.01671
O14 0.00901 0.00792 0.02630
O15 0.00081 -0.00082 -0.00132
O16 -0.00110 -0.00366 0.00198
O17 0.00073 0.00232 0.00263
O18 -0.02117 0.01660 -0.00339
O19 0.00000 -0.00081 0.00183
O20 0.00621 0.03272 0.00302
O21 -0.00282 0.00658 0.00228
O22 -0.00005 -0.00317 -0.00024
O23 0.00651 -0.00344 0.00634
O24 0.00039 0.00626 0.00092
O25 -0.00133 0.00547 -0.00097
O26 -0.00010 0.00067 0.00220
O27 0.00270 -0.00425 -0.00198
O28 0.00834 0.03219 0.00141
Al1 -0.00176 -0.00171 0.00193
Al2 0.00111 -0.00380 -0.00065
Al3 0.00076 0.03512 0.00493
Al4 0.00539 0.00799 -0.00140
Al5 -0.00666 0.00493 0.00455
Al6 -0.00191 -0.00013 0.00165
Al7 -0.01482 0.06118 0.01786
Al8 -0.00790 -0.00528 -0.00107
Al9 0.00274 0.00162 -0.00360
Al10 0.00028 0.00179 -0.00269
Al11 -0.00586 -0.01285 -0.00734
Al12 0.00727 -0.02062 0.00133
Al13 -0.00229 -0.00152 -0.00201
Al14 0.00529 -0.00029 -0.00609
Al15 0.00400 -0.00292 0.00602
Al16 0.02357 0.06665 -0.01613
Sc1 -0.01483 0.02502 0.00870
Y1 0.00015 -0.00706 0.00275
Hg1 0.00068 -0.00103 -0.00202
Hg2 0.00345 0.00575 -0.00148

O13 moved by 0.00192 -0.01488 0.00000
O1 -0.00064 -0.00076 0.00083
O2 -0.00213 -0.00201 -0.00197
O3 -0.00089 -0.01758 0.03577
O4 0.03132 -0.02593 0.00214
O5 -0.00221 -0.00279 0.00162
O6 -0.01320 0.00688 -0.00007
O7 0.00298 0.00363 0.00089
O8 0.00008 -0.00144 -0.00021
O9 0.00086 0.00255 0.00266
O10 0.00785 0.00887 -0.01213
O11 -0.00027 -0.00359 -0.00145
O12 -0.00210 0.00052 -0.00048
O13 -0.03173 0.28104 0.02371
O14 -0.00983 -0.00693 -0.02537
O15 0.00215 -0.00026 -0.00106
O16 -0.00176 0.00905 -0.00193
O17 0.00013 0.00013 -0.00036
O18 0.02117 -0.01689 0.00384
O19 0.00022 0.00053 -0.00008
O20 -0.00626 -0.03355 -0.00262
O21 0.00222 -0.00713 -0.00248
O22 -0.00025 0.00390 -0.00135
O23 0.00702 -0.00456 0.00570
O24 -0.00047 -0.00577 0.00035
O25 -0.00154 -0.00703 -0.00120
O26 0.00022 -0.00216 -0.00165
O27 -0.00289 0.00608 0.00023
O28 -0.00855 -0.03026 -0.00365
Al1 -0.00321 0.00211 0.00270
Al2 0.00035 0.00470 0.00135
Al3 -0.00270 -0.03527 -0.00457
Al4 -0.00521 -0.00811 0.00286
Al5 0.00832 -0.00646 -0.00533
Al6 -0.00242 -0.00006 0.00023
Al7 0.01870 -0.07055 -0.02232
Al8 0.00977 0.00658 0.00183
Al9 -0.00115 -0.00130 0.00069
Al10 -0.00092 -0.00126 -0.00018
Al11 -0.00023 0.01426 -0.00340
Al12 -0.00748 0.02248 -0.00001
Al13 -0.00159 0.00078 -0.00002
Al14 -0.00296 0.00118 0.00716
Al15 -0.00495 0.00356 -0.00289
Al16 -0.02021 -0.06569 0.02171
Sc1 0.01532 -0.02984 -0.00824
Y1 0.00451 0.00840 -0.00609
Hg1 -0.00064 -0.00058 0.00058
Hg2 0.00518 0.00053 -0.00566

O13 moved by -0.00178 -0.00204 0.01475
O1 -0.00239 0.00187 0.00764
O2 -0.00277 0.01419 0.01138
O3 0.00426 -0.04075 0.03812
O4 0.00302 0.00123 -0.01449
O5 -0.00223 -0.00240 0.00810
O6 -0.00651 -0.00401 -0.01854
O7 0.00177 -0.00198 -0.00041
O8 -0.00024 0.00113 0.00655
O9 -0.00173 -0.00164 0.01508
O10 -0.04598 0.00556 0.04052
O11 -0.00002 -0.00246 -0.00370
O12 -0.00337 -0.00187 -0.00069
O13 0.12086 0.02950 -0.23727
O14 0.01580 0.02705 0.02975
O15 0.00178 -0.00085 0.00445
O16 -0.00314 -0.00686 0.01003
O17 -0.00155 0.00435 -0.00046
O18 0.00146 0.00093 -0.00908
O19 0.00005 -0.00073 0.00634
O20 0.00111 -0.00439 -0.01061
O21 -0.00213 0.00200 -0.00071
O22 0.00123 -0.00004 0.00882
O23 0.00793 -0.00083 0.00542
O24 0.00165 0.00064 -0.00195
O25 -0.00179 -0.00201 -0.00506
O26 0.00072 0.00166 0.00702
O27 -0.00444 -0.00054 -0.00820
O28 -0.00139 -0.00221 -0.01134
Al1 -0.00313 -0.00020 -0.00897
Al2 0.00391 -0.00017 -0.00519
Al3 -0.02982 -0.00034 0.02352
Al4 0.01106 -0.00396 0.01355
Al5 0.00976 0.00323 -0.01853
Al6 -0.00282 0.00136 -0.00645
Al7 -0.00976 0.00515 0.04328
Al8 -0.00409 -0.00277 0.01275
Al9 0.00860 -0.00062 -0.01499
Al10 -0.00169 0.00064 -0.01316
Al11 -0.00320 0.00120 0.00135
Al12 -0.00663 0.01002 0.01434
Al13 -0.00320 -0.00178 -0.00714
Al14 0.00476 -0.00453 -0.01477
Al15 0.00153 0.00208 0.00687
Al16 -0.02221 -0.02612 0.05433
Sc1 -0.04939 -0.00153 0.04183
Y1 0.00356 0.00186 0.00308
Hg1 0.00301 -0.00368 0.00210
Hg2 0.00773 0.00361 -0.00443

O13 moved by 0.00178 0.00204 -0.01475
O1 0.00090 -0.00211 -0.00391
O2 -0.00226 -0.01384 -0.01092
O3 -0.00589 0.04215 -0.03917
O4 -0.00150 -0.00333 0.01358
O5 -0.00029 0.00167 -0.00879
O6 0.00783 0.00425 0.01522
O7 -0.00016 0.00152 -0.00102
O8 0.00089 -0.00133 -0.00612
O9 0.00237 0.00233 -0.00801
O10 0.04293 -0.00811 -0.03866
O11 -0.00119 -0.00066 -0.00025
O12 0.00527 0.00484 -0.00415
O13 -0.12051 -0.03117 0.23886
O14 -0.01682 -0.02667 -0.02892
O15 0.00116 -0.00022 -0.00677
O16 0.00025 0.01197 -0.00982
O17 0.00241 -0.00197 0.00281
O18 -0.00222 -0.00078 0.00940
O19 0.00015 0.00043 -0.00453
O20 -0.00084 0.00454 0.01106
O21 0.00151 -0.00252 0.00069
O22 -0.00152 0.00076 -0.01035
O23 0.00558 -0.00709 0.00652
O24 -0.00171 -0.00010 0.00335
O25 -0.00110 0.00045 0.00285
O26 -0.00061 -0.00313 -0.00642
O27 0.00409 0.00234 0.00648
O28 0.00089 0.00326 0.00906
Al1 -0.00185 0.00058 0.01344
Al2 -0.00241 0.00107 0.00577
Al3 0.02639 0.00061 -0.02452
Al4 -0.01066 0.00392 -0.01234
Al5 -0.00811 -0.00478 0.01770
Al6 -0.00150 -0.00158 0.00822
Al7 0.01074 -0.00850 -0.04364
Al8 0.00580 0.00416 -0.01218
Al9 -0.00705 0.00097 0.01207
Al10 0.00106 -0.00010 0.01015
Al11 -0.00279 0.00013 -0.01175
Al12 0.00639 -0.00828 -0.01333
Al13 -0.00067 0.00104 0.00509
Al14 -0.00244 0.00546 0.01574
Al15 -0.00249 -0.00149 -0.00386
Al16 0.02487 0.02755 -0.04772
Sc1 0.04590 -0.00240 -0.03899
Y1 0.00103 -0.00058 -0.00604
Hg1 -0.00287 0.00205 -0.00336
Hg2 0.00099 0.00267 -0.00248

O14 moved by 0.01500 0.00000 -0.00002
O1 0.00771 0.00006 0.00034
O2 -0.00250 -0.00136 -0.00183
O3 -0.00553 0.00370 0.00188
O4 -0.00217 -0.00359 -0.00197
O5 -0.00050 -0.00141 -0.00324
O6 0.02399 -0.01405 -0.04508
O7 0.01881 -0.01659 0.00019
O8 0.00165 0.00138 0.00189
O9 0.00507 0.00132 0.00352
O10 0.03976 0.01440 0.00820
O11 -0.00092 -0.00152 -0.00205
O12 0.00786 0.00131 -0.00194
O13 -0.00704 0.00930 0.01638
O14 -0.26982 0.05000 0.09370
O15 -0.00060 -0.00092 -0.00025
O16 -0.00318 0.00315 -0.00385
O17 0.03784 0.00871 0.00312
O18 0.00615 -0.00047 0.00345
O19 0.00220 -0.00121 0.00773
O20 -0.01173 -0.00326 0.00654
O21 0.04020 -0.04512 0.00064
O22 -0.00281 0.01059 -0.01828
O23 0.00702 -0.00318 0.00592
O24 -0.00280 0.00662 0.00024
O25 -0.00008 0.00209 -0.00352
O26 -0.00428 -0.00127 -0.00172
O27 0.00607 0.00139 0.00198
O28 0.00086 0.00026 0.00178
Al1 -0.00016 0.00083 0.00507
Al2 -0.01593 -0.00423 0.00169
Al3 0.04012 -0.01267 -0.01107
Al4 -0.02281 0.00593 -0.00254
Al5 -0.00229 -0.00697 0.00227
Al6 -0.00539 0.00208 -0.00460
Al7 0.02190 -0.00073 -0.01271
Al8 0.02789 -0.00644 0.00168
Al9 -0.01675 0.00397 -0.00538
Al10 0.00743 0.00243 -0.00077
Al11 -0.00602 0.00029 -0.00587
Al12 0.01174 0.00764 -0.00635
Al13 -0.00086 -0.00341 -0.00483
Al14 0.06086 -0.00920 -0.03678
Al15 -0.00476 0.00143 0.00466
Al16 -0.00153 -0.00721 -0.00123
Sc1 0.00809 0.00368 0.00703
Y1 0.00413 0.00022 -0.00001
Hg1 -0.00059 -0.00119 -0.00097
Hg2 0.00370 0.00316 -0.00303

O14 moved by -0.01500 0.00000 0.00002
O1 -0.00920 -0.00028 0.00326
O2 -0.00257 0.00142 0.00209
O3 0.00399 -0.00344 -0.00219
O4 0.00346 0.00168 0.00118
O5 -0.00206 0.00063 0.00247
O6 -0.02323 0.01443 0.04277
O7 -0.01733 0.01649 -0.00170
O8 -0.00097 -0.00161 -0.00157
O9 -0.00443 -0.00062 0.00342
O10 -0.04271 -0.01613 -0.00551
O11 -0.00034 -0.00158 -0.00182
O12 -0.00595 0.00168 -0.00299
O13 0.00572 -0.00799 -0.01755
O14 0.26541 -0.04582 -0.09318
O15 0.00357 -0.00015 -0.00214
O16 0.00035 0.00217 0.00389
O17 -0.03779 -0.00658 -0.00083
O18 -0.00667 0.00035 -0.00292
O19 -0.00198 0.00095 -0.00608
O20 0.01179 0.00357 -0.00645
O21 -0.04013 0.04332 -0.00069
O22 0.00225 -0.00993 0.01669
O23 0.00651 -0.00481 0.00609
O24 0.00282 -0.00599 0.00110
O25 -0.00275 -0.00367 0.00137
O26 0.00436 -0.00016 0.00235
O27 -0.00616 0.00057 -0.00367
O28 -0.00134 0.00103 -0.00398
Al1 -0.00478 -0.00046 -0.00046
Al2 0.01741 0.00524 -0.00092
Al3 -0.04154 0.01322 0.01230
Al4 0.02303 -0.00600 0.00377
Al5 0.00408 0.00538 -0.00293
Al6 0.00101 -0.00234 0.00648
Al7 -0.01864 -0.00170 0.01494
Al8 -0.02820 0.00574 0.00075
Al9 0.01827 -0.00369 0.00270
Al10 -0.00813 -0.00188 -0.00213
Al11 0.00001 0.00113 -0.00480
Al12 -0.01186 -0.00588 0.00743
Al13 -0.00308 0.00268 0.00284
Al14 -0.05564 0.00900 0.03360
Al15 0.00373 -0.00092 -0.00158
Al16 0.00169 0.00552 0.00873
Sc1 -0.00805 -0.00831 -0.00648
Y1 0.00042 0.00102 -0.00313
Hg1 0.00066 -0.00045 -0.00042
Hg2 0.00497 0.00314 -0.00401

O14 moved by -0.00192 0.01488 0.00000
O1 -0.00298 -0.00467 0.00450
O2 -0.00345 0.00447 0.00268
O3 0.00578 0.02652 0.00390
O4 -0.00151 0.00736 0.00070
O5 -0.00136 0.00498 0.00134
O6 -0.01177 -0.00455 0.01420
O7 -0.01555 0.01571 -0.00040
O8 0.00165 0.00108 0.00191
O9 0.00008 0.00143 0.00188
O10 0.01025 -0.00501 0.00262
O11 -0.00231 -0.00220 -0.00350
O12 0.00119 0.00845 -0.00288
O13 0.00785 0.00795 0.02659
O14 0.08326 -0.29567 -0.04183
O15 0.00100 0.00308 -0.00137
O16 -0.00143 0.00009 -0.00055
O17 0.00362 -0.00654 -0.00022
O18 -0.00252 -0.00402 -0.00139
O19 -0.00126 -0.00342 -0.00108
O20 -0.00157 0.02068 -0.04003
O21 -0.05137 0.03795 0.00049
O22 0.00884 0.00702 -0.02212
O23 0.00826 -0.00334 0.00624
O24 0.00846 0.02623 -0.00121
O25 0.00168 0.00004 -0.00338
O26 -0.00012 0.00156 0.01166
O27 -0.00055 0.00338 0.00034
O28 -0.00067 0.00651 -0.00095
Al1 -0.00121 -0.00605 -0.00018
Al2 0.00921 -0.00231 -0.00746
Al3 -0.02574 0.08893 0.03075
Al4 0.00392 0.00643 0.00035
Al5 -0.00608 -0.00799 0.00241
Al6 -0.00384 -0.01100 -0.00070
Al7 -0.00162 0.03605 0.00405
Al8 -0.00443 0.03563 0.00145
Al9 0.00374 0.00804 0.00203
Al10 0.00396 0.00008 0.00350
Al11 -0.00294 0.00056 -0.00393
Al12 0.00415 -0.02219 0.00326
Al13 -0.00619 0.00198 -0.00372
Al14 -0.01321 0.03840 0.01324
Al15 -0.00261 -0.00999 0.00349
Al16 -0.00705 -0.00742 0.00166
Sc1 0.00238 -0.00577 -0.00804
Y1 -0.00006 -0.00107 0.00339
Hg1 0.00017 -0.00228 -0.00148
Hg2 0.00395 0.00486 -0.00213

O14 moved by 0.00192 -0.01488 0.00000
O1 0.00146 0.00447 -0.00080
O2 -0.00160 -0.00442 -0.00240
O3 -0.00699 -0.02552 -0.00411
O4 0.00277 -0.00928 -0.00141
O5 -0.00119 -0.00571 -0.00211
O6 0.01274 0.00456 -0.01727
O7 0.01675 -0.01601 -0.00108
O8 -0.00100 -0.00127 -0.00157
O9 0.00054 -0.00078 0.00510
O10 -0.01443 0.00244 -0.00016
O11 0.00108 -0.00089 -0.00036
O12 0.00071 -0.00548 -0.00205
O13 -0.00885 -0.00663 -0.02736
O14 -0.08019 0.28874 0.03588
O15 0.00198 -0.00416 -0.00105
O16 -0.00142 0.00524 0.00060
O17 -0.00265 0.00897 0.00249
O18 0.00199 0.00394 0.00181
O19 0.00148 0.00310 0.00282
O20 0.00180 -0.02075 0.04106
O21 0.05194 -0.03900 -0.00059
O22 -0.00903 -0.00643 0.02034
O23 0.00526 -0.00465 0.00578
O24 -0.00868 -0.02616 0.00259
O25 -0.00455 -0.00159 0.00123
O26 0.00025 -0.00299 -0.01113
O27 0.00042 -0.00150 -0.00211
O28 0.00024 -0.00518 -0.00122
Al1 -0.00376 0.00641 0.00478
Al2 -0.00770 0.00314 0.00815
Al3 0.02043 -0.08022 -0.02489
Al4 -0.00356 -0.00644 0.00104
Al5 0.00770 0.00651 -0.00307
Al6 -0.00045 0.01075 0.00267
Al7 0.00249 -0.03778 -0.00353
Al8 0.00463 -0.03513 0.00035
Al9 -0.00209 -0.00762 -0.00486
Al10 -0.00464 0.00048 -0.00635
Al11 -0.00308 0.00080 -0.00673
Al12 -0.00438 0.02379 -0.00218
Al13 0.00228 -0.00273 0.00169
Al14 0.01566 -0.03706 -0.01250
Al15 0.00170 0.01052 -0.00047
Al16 0.00698 0.00587 0.00588
Sc1 -0.00226 0.00120 0.00856
Y1 0.00465 0.00232 -0.00658
Hg1 -0.00010 0.00064 0.00009
Hg2 0.00471 0.00144 -0.00493

O14 moved by -0.00178 -0.00204 0.01475
O1 -0.00653 0.00149 0.00056
O2 -0.00368 0.00337 0.00804
O3 -0.00011 -0.00505 -0.00927
O4 -0.00027 0.00020 -0.00309
O5 -0.00288 -0.00208 -0.00086
O6 -0.03702 0.01554 0.03737
O7 0.00382 -0.00280 -0.00932
O8 0.00138 0.00177 -0.00018
O9 -0.00240 -0.00143 0.00370
O10 -0.01062 -0.00374 -0.01119
O11 0.00101 -0.00098 0.00196
O12 -0.00053 0.00120 -0.00590
O13 0.01399 0.02629 0.02856
O14 0.11412 0.00884 -0.29689
O15 0.00342 -0.00210 -0.00021
O16 -0.00146 0.00082 0.01134
O17 -0.00411 0.00056 -0.00816
O18 -0.00013 -0.00072 -0.00083
O19 0.00667 -0.00125 0.00764
O20 0.00812 -0.04313 0.04079
O21 -0.00364 0.00731 -0.01580
O22 -0.01726 -0.02948 0.03423
O23 0.00760 -0.00370 0.01059
O24 -0.00064 -0.00258 -0.00694
O25 -0.00488 -0.00410 -0.00059
O26 -0.00108 0.01052 0.01823
O27 -0.00244 0.00268 -0.00450
O28 0.00157 0.00094 -0.00303
Al1 0.00007 -0.00440 -0.00316
Al2 0.00424 -0.00029 0.00413
Al3 -0.01840 0.02265 0.05196
Al4 0.01184 -0.00256 0.01256
Al5 0.00903 0.00868 0.00803
Al6 -0.00244 0.00108 0.00507
Al7 -0.01286 -0.00342 0.03502
Al8 -0.00847 -0.00663 0.04227
Al9 -0.00078 0.00093 0.00415
Al10 -0.00864 0.00552 -0.01606
Al11 -0.00300 0.00219 -0.00977
Al12 -0.00759 0.00689 0.01475
Al13 -0.00910 -0.00491 -0.00899
Al14 -0.02670 0.00188 0.06179
Al15 0.00195 0.00190 0.00766
Al16 -0.00412 -0.00449 0.01474
Sc1 0.00121 -0.00954 -0.01971
Y1 0.00603 0.00484 -0.01824
Hg1 0.00025 -0.00131 -0.00303
Hg2 0.00545 0.00257 -0.00936

O14 moved by 0.00178 0.00204 -0.01475
O1 0.00512 -0.00174 0.00319
O2 -0.00135 -0.00335 -0.00780
O3 -0.00137 0.00529 0.00897
O4 0.00153 -0.00216 0.00220
O5 0.00036 0.00137 0.00020
O6 0.03698 -0.01497 -0.03965
O7 -0.00206 0.00214 0.00787
O8 -0.00075 -0.00200 0.00059
O9 0.00310 0.00212 0.00339
O10 0.00640 0.00131 0.01375
O11 -0.00222 -0.00211 -0.00582
O12 0.00243 0.00177 0.00099
O13 -0.01481 -0.02438 -0.02924
O14 -0.11950 -0.00493 0.29944
O15 -0.00049 0.00103 -0.00212
O16 -0.00140 0.00453 -0.01134
O17 0.00521 0.00193 0.01045
O18 -0.00039 0.00063 0.00121
O19 -0.00661 0.00101 -0.00598
O20 -0.00765 0.04196 -0.03936
O21 0.00274 -0.00757 0.01578
O22 0.01750 0.03102 -0.03669
O23 0.00589 -0.00430 0.00138
O24 0.00060 0.00318 0.00824
O25 0.00199 0.00252 -0.00164
O26 0.00124 -0.01223 -0.01799
O27 0.00233 -0.00075 0.00267
O28 -0.00200 0.00035 0.00074
Al1 -0.00508 0.00485 0.00771
Al2 -0.00272 0.00119 -0.00364
Al3 0.01657 -0.02187 -0.05120
Al4 -0.01152 0.00251 -0.01097
Al5 -0.00740 -0.01030 -0.00899
Al6 -0.00190 -0.00126 -0.00336
Al7 0.01506 0.00118 -0.03352
Al8 0.00800 0.00580 -0.04005
Al9 0.00231 -0.00061 -0.00721
Al10 0.00809 -0.00505 0.01323
Al11 -0.00303 -0.00080 -0.00082
Al12 0.00730 -0.00511 -0.01339
Al13 0.00533 0.00421 0.00700
Al14 0.03444 -0.00273 -0.06603
Al15 -0.00292 -0.00131 -0.00444
Al16 0.00416 0.00288 -0.00701
Sc1 -0.00114 0.00489 0.02030
Y1 -0.00140 -0.00354 0.01506
Hg1 -0.00018 -0.00033 0.00164
Hg2 0.00318 0.00372 0.00233

O15 moved by 0.01500 0.00000 -0.00002
O1 0.00586 0.00108 0.00215
O2 0.00266 0.01087 -0.01919
O3 0.00024 -0.00022 0.00493
O4 -0.00090 -0.00069 -0.00408
O5 0.03152 0.01452 0.01017
O6 -0.00136 0.00050 -0.00494
O7 0.00158 0.00606 -0.01362
O8 0.02352 -0.01839 -0.00579
O9 0.03183 0.01103 -0.00442
O10 0.00151 -0.00004 0.00020
O11 0.00117 -0.00017 -0.00170
O12 0.00641 0.00068 -0.00351
O13 0.00111 0.00028 -0.00003
O14 -0.00246 -0.00037 0.00217
O15 -0.30609 -0.03596 0.12232
O16 -0.00059 -0.00348 -0.00685
O17 0.00142 0.00089 -0.00082
O18 0.00007 0.00024 -0.00009
O19 -0.00431 0.01005 0.00252
O20 -0.00022 -0.00061 -0.00127
O21 -0.00038 0.00128 0.00197
O22 0.01765 -0.02194 0.00699
O23 0.00503 -0.00495 0.00793
O24 -0.00236 -0.00331 -0.00624
O25 -0.00180 -0.00114 -0.00255
O26 -0.00697 0.00061 0.00041
O27 0.00038 0.00093 -0.00211
O28 0.00096 0.00066 0.00009
Al1 0.11019 0.07825 -0.03007
Al2 -0.01250 -0.00534 -0.00223
Al3 0.00490 0.00040 0.00142
Al4 -0.00139 -0.00171 0.00402
Al5 -0.01926 0.00561 -0.00696
Al6 0.05792 -0.00627 -0.02817
Al7 -0.00057 -0.00154 -0.00038
Al8 0.00215 0.00300 0.00279
Al9 -0.00229 -0.00833 0.00157
Al10 0.05527 -0.04443 -0.01984
Al11 -0.00346 0.00134 -0.00586
Al12 0.00262 -0.00045 -0.00020
Al13 0.00502 0.00580 -0.00617
Al14 -0.00006 0.00532 -0.00418
Al15 -0.00094 0.00117 0.00598
Al16 -0.00287 -0.00097 0.00309
Sc1 -0.00322 0.00054 0.00847
Y1 0.00290 -0.00198 0.00160
Hg1 -0.00262 0.00028 -0.00330
Hg2 0.00272 0.00086 -0.00618

O15 moved by -0.01500 0.00000 0.00002
O1 -0.00733 -0.00129 0.00153
O2 -0.00786 -0.01073 0.01938
O3 -0.00171 0.00061 -0.00520
O4 0.00216 -0.00124 0.00329
O5 -0.03345 -0.01486 -0.01073
O6 0.00231 -0.00032 0.00182
O7 0.00014 -0.00650 0.01209
O8 -0.02313 0.01858 0.00626
O9 -0.03177 -0.01069 0.01161
O10 -0.00549 -0.00231 0.00235
O11 -0.00241 -0.00294 -0.00216
O12 -0.00448 0.00229 -0.00136
O13 -0.00225 0.00119 -0.00092
O14 0.00171 0.00116 -0.00109
O15 0.31019 0.02763 -0.12790
O16 -0.00238 0.00882 0.00692
O17 -0.00054 0.00153 0.00312
O18 -0.00057 -0.00034 0.00054
O19 0.00462 -0.01021 -0.00078
O20 0.00038 0.00052 0.00179
O21 -0.00026 -0.00183 -0.00206
O22 -0.01785 0.02226 -0.00850
O23 0.00850 -0.00301 0.00408
O24 0.00236 0.00377 0.00749
O25 -0.00105 -0.00043 0.00037
O26 0.00704 -0.00222 0.00012
O27 -0.00045 0.00098 0.00035
O28 -0.00141 0.00065 -0.00231
Al1 -0.11053 -0.07093 0.03235
Al2 0.01396 0.00619 0.00282
Al3 -0.00641 -0.00063 -0.00057
Al4 0.00164 0.00164 -0.00261
Al5 0.02093 -0.00711 0.00609
Al6 -0.06728 0.00733 0.03542
Al7 0.00106 -0.00025 0.00039
Al8 -0.00039 -0.00154 -0.00211
Al9 0.00371 0.00871 -0.00443
Al10 -0.05635 0.04386 0.01661
Al11 -0.00258 0.00004 -0.00479
Al12 -0.00279 0.00222 0.00139
Al13 -0.00897 -0.00663 0.00417
Al14 0.00244 -0.00437 0.00530
Al15 -0.00008 -0.00062 -0.00286
Al16 0.00290 -0.00068 0.00450
Sc1 0.00339 -0.00514 -0.00796
Y1 0.00172 0.00325 -0.00482
Hg1 0.00267 -0.00194 0.00197
Hg2 0.00593 0.00546 -0.00083

O15 moved by -0.00192 0.01488 0.00000
O1 -0.00077 0.00658 0.00166
O2 0.00689 -0.00319 -0.01450
O3 -0.00132 -0.00288 -0.00195
O4 0.00081 -0.00371 -0.00056
O5 0.00667 -0.00620 0.00046
O6 0.00001 0.00060 -0.00174
O7 0.00647 -0.00004 -0.01311
O8 -0.02408 0.01737 0.00671
O9 0.00780 -0.00419 0.00170
O10 -0.00226 -0.00025 -0.00081
O11 -0.00056 -0.00049 -0.00153
O12 0.00000 -0.00203 -0.00052
O13 -0.00044 0.00056 -0.00085
O14 -0.00048 0.00407 -0.00078
O15 0.00324 -0.37831 -0.02987
O16 -0.01035 0.00956 0.01384
O17 0.00048 0.00533 0.00126
O18 0.00002 0.00083 0.00022
O19 0.00713 0.03600 0.00054
O20 0.00071 0.00188 0.00147
O21 0.00064 0.00155 0.00126
O22 -0.02118 0.02004 -0.00659
O23 0.00451 -0.00098 0.00414
O24 -0.00355 0.00290 0.01446
O25 -0.00264 0.00011 0.00068
O26 0.00545 0.03227 -0.00073
O27 0.00069 -0.00033 -0.00195
O28 -0.00032 0.00024 -0.00119
Al1 0.06494 0.10856 -0.01820
Al2 0.00452 -0.00360 -0.00564
Al3 0.00145 0.00034 0.00528
Al4 -0.00102 -0.00235 0.00239
Al5 0.00517 0.01146 0.00368
Al6 -0.01515 0.03804 0.01197
Al7 0.00018 -0.00312 0.00019
Al8 0.00170 -0.00547 -0.00174
Al9 -0.00770 -0.00454 0.00513
Al10 -0.04977 0.15055 0.03315
Al11 -0.00219 -0.00040 -0.00538
Al12 -0.00360 0.00269 -0.00268
Al13 0.00899 -0.02498 0.00179
Al14 -0.00214 -0.01569 -0.00242
Al15 0.00103 0.00621 0.00024
Al16 0.00030 0.00081 0.00409
Sc1 0.00173 0.00785 -0.00097
Y1 0.00257 -0.00744 0.00156
Hg1 0.00109 0.00068 0.00284
Hg2 0.00433 0.00309 -0.00693

O15 moved by 0.00192 -0.01488 0.00000
O1 -0.00070 -0.00682 0.00204
O2 -0.01197 0.00311 0.01485
O3 -0.00016 0.00331 0.00162
O4 0.00045 0.00178 -0.00025
O5 -0.00938 0.00531 -0.00124
O6 0.00092 -0.00040 -0.00140
O7 -0.00484 -0.00026 0.01154
O8 0.02428 -0.01749 -0.00620
O9 -0.00697 0.00502 0.00526
O10 -0.00170 -0.00206 0.00331
O11 -0.00068 -0.00261 -0.00234
O12 0.00191 0.00500 -0.00442
O13 -0.00067 0.00093 -0.00010
O14 -0.00025 -0.00326 0.00190
O15 -0.01259 0.38936 0.03490
O16 0.00759 -0.00425 -0.01399
O17 0.00037 -0.00292 0.00105
O18 -0.00053 -0.00092 0.00022
O19 -0.00716 -0.03697 0.00123
O20 -0.00053 -0.00197 -0.00097
O21 -0.00125 -0.00214 -0.00136
O22 0.02129 -0.01944 0.00507
O23 0.00897 -0.00704 0.00779
O24 0.00348 -0.00247 -0.01310
O25 -0.00022 -0.00169 -0.00287
O26 -0.00510 -0.03314 0.00123
O27 -0.00077 0.00226 0.00018
O28 -0.00013 0.00105 -0.00103
Al1 -0.06421 -0.10444 0.02080
Al2 -0.00301 0.00460 0.00632
Al3 -0.00296 -0.00062 -0.00445
Al4 0.00128 0.00225 -0.00096
Al5 -0.00354 -0.01313 -0.00444
Al6 0.01062 -0.03852 -0.00996
Al7 0.00029 0.00132 -0.00018
Al8 0.00008 0.00694 0.00241
Al9 0.00934 0.00475 -0.00809
Al10 0.05580 -0.16527 -0.04153
Al11 -0.00382 0.00180 -0.00524
Al12 0.00340 -0.00089 0.00388
Al13 -0.01273 0.02425 -0.00376
Al14 0.00437 0.01662 0.00339
Al15 -0.00201 -0.00564 0.00292
Al16 -0.00029 -0.00248 0.00353
Sc1 -0.00162 -0.01256 0.00154
Y1 0.00199 0.00877 -0.00468
Hg1 -0.00100 -0.00228 -0.00424
Hg2 0.00433 0.00317 -0.00012

O15 moved by -0.00178 -0.00204 0.01475
O1 -0.00229 -0.00118 0.00046
O2 -0.02196 -0.01760 0.02856
O3 0.00406 -0.00072 0.00568
O4 0.00223 -0.00218 0.00915
O5 -0.00276 -0.00022 -0.00976
O6 0.00296 -0.00048 0.00590
O7 -0.01093 -0.01510 0.02315
O8 -0.00441 0.00654 -0.00542
O9 -0.01247 -0.00390 0.00061
O10 -0.00422 -0.00277 0.00343
O11 -0.00273 -0.00258 -0.00144
O12 -0.00254 0.00236 -0.00154
O13 -0.00281 0.00043 0.00483
O14 0.00088 -0.00003 0.00153
O15 0.16715 0.03829 -0.18756
O16 -0.00906 0.01454 0.00817
O17 -0.00045 -0.00014 0.00196
O18 -0.00036 -0.00070 0.00303
O19 0.00178 -0.00561 -0.00721
O20 0.00058 0.00096 0.00611
O21 0.00039 0.00036 0.00012
O22 0.00259 -0.00279 -0.00849
O23 0.00892 -0.00455 0.00594
O24 -0.00414 0.01092 0.01860
O25 -0.00249 0.00032 0.00472
O26 0.00034 -0.00536 -0.00742
O27 -0.00131 0.00106 0.00384
O28 -0.00018 0.00141 0.00273
Al1 -0.05586 -0.04693 0.05475
Al2 0.00391 0.00039 0.00207
Al3 -0.00659 0.00404 -0.01066
Al4 0.00296 0.00449 -0.00769
Al5 0.00157 -0.00201 0.00296
Al6 -0.04303 0.00442 0.06039
Al7 0.00048 -0.00092 -0.00394
Al8 0.00153 -0.00482 -0.00585
Al9 0.00470 0.00786 0.00317
Al10 -0.01923 0.01914 0.04170
Al11 -0.00222 0.00046 -0.00954
Al12 -0.00455 -0.00091 -0.00806
Al13 -0.00724 0.00081 0.00582
Al14 0.00249 0.00214 0.00461
Al15 0.00254 -0.00038 -0.00930
Al16 0.00028 0.00003 -0.00194
Sc1 0.00465 -0.00744 -0.01971
Y1 0.00127 0.00539 -0.00906
Hg1 0.00000 0.00037 0.00059
Hg2 0.00551 0.00258 0.00008

O15 moved by 0.00178 0.00204 -0.01475
O1 0.00080 0.00095 0.00319
O2 0.01738 0.01809 -0.02878
O3 -0.00539 0.00110 -0.00594
O4 -0.00096 0.00024 -0.00993
O5 -0.00001 -0.00063 0.00896
O6 -0.00201 0.00062 -0.00901
O7 0.01222 0.01426 -0.02414
O8 0.00513 -0.00680 0.00567
O9 0.01308 0.00458 0.00629
O10 0.00020 0.00042 -0.00098
O11 0.00151 -0.00050 -0.00240
O12 0.00440 0.00065 -0.00345
O13 0.00171 0.00104 -0.00578
O14 -0.00158 0.00084 -0.00051
O15 -0.16015 -0.04310 0.18021
O16 0.00629 -0.00941 -0.00815
O17 0.00128 0.00251 0.00027
O18 -0.00016 0.00060 -0.00258
O19 -0.00153 0.00544 0.00891
O20 -0.00038 -0.00103 -0.00559
O21 -0.00099 -0.00091 -0.00028
O22 -0.00304 0.00371 0.00678
O23 0.00459 -0.00343 0.00610
O24 0.00400 -0.01018 -0.01700
O25 -0.00041 -0.00188 -0.00686
O26 -0.00024 0.00378 0.00800
O27 0.00118 0.00086 -0.00558
O28 -0.00026 -0.00009 -0.00494
Al1 0.05254 0.04913 -0.04958
Al2 -0.00240 0.00057 -0.00126
Al3 0.00496 -0.00421 0.01145
Al4 -0.00262 -0.00449 0.00906
Al5 0.00017 0.00043 -0.00355
Al6 0.03341 -0.00339 -0.05481
Al7 -0.00001 -0.00087 0.00399
Al8 0.00026 0.00621 0.00654
Al9 -0.00312 -0.00745 -0.00587
Al10 0.01825 -0.01809 -0.04398
Al11 -0.00380 0.00093 -0.00113
Al12 0.00426 0.00264 0.00923
Al13 0.00335 -0.00157 -0.00792
Al14 -0.00018 -0.00125 -0.00339
Al15 -0.00345 0.00091 0.01237
Al16 -0.00028 -0.00168 0.00955
Sc1 -0.00458 0.00289 0.02027
Y1 0.00335 -0.00416 0.00581
Hg1 0.00006 -0.00201 -0.00204
Hg2 0.00314 0.00372 -0.00717

O16 moved by 0.01500 0.00000 -0.00002
O1 0.00175 0.00002 0.00210
O2 -0.00599 -0.00278 0.00514
O3 -0.00074 0.00064 -0.00104
O4 -0.00101 0.00184 -0.00572
O5 -0.00223 -0.00019 -0.00005
O6 -0.00425 -0.00221 0.00209
O7 0.00119 -0.00148 -0.00324
O8 0.00174 0.00141 0.00032
O9 0.00237 -0.00013 0.00446
O10 -0.00090 -0.00150 0.00122
O11 0.00622 -0.00486 -0.00440
O12 0.00160 0.00170 -0.00293
O13 0.00029 0.00120 -0.00203
O14 -0.00212 0.00017 0.00024
O15 0.00242 -0.00946 -0.01012
O16 -0.08924 -0.00178 0.07477
O17 0.00127 0.00200 -0.00062
O18 0.00274 0.00051 -0.00020
O19 0.01281 0.00772 -0.01761
O20 0.00036 -0.00041 -0.00316
O21 0.00019 0.00012 -0.00103
O22 -0.00247 0.00027 0.01112
O23 0.01379 0.00844 0.00807
O24 -0.00077 0.00000 -0.00197
O25 -0.00291 0.00092 -0.00089
O26 -0.00292 -0.00093 0.00125
O27 0.00118 0.00020 -0.00127
O28 0.00079 0.00046 -0.00261
Al1 0.00289 0.00381 -0.00059
Al2 -0.00051 -0.00024 0.00076
Al3 0.00145 0.00210 0.00262
Al4 -0.00182 0.00083 -0.00092
Al5 -0.00068 -0.00245 -0.00075
Al6 -0.00650 0.00080 0.00441
Al7 -0.00156 -0.00108 0.00209
Al8 0.00332 -0.00047 0.00161
Al9 -0.00660 0.00207 0.00308
Al10 0.04517 -0.00788 -0.04120
Al11 -0.01067 -0.00281 -0.00539
Al12 -0.00075 0.00048 0.00337
Al13 -0.00244 -0.01126 -0.00093
Al14 0.00189 0.00284 0.00047
Al15 0.00136 0.00031 0.00293
Al16 -0.00180 -0.00074 0.00517
Sc1 0.02179 0.01633 -0.01717
Y1 0.01710 -0.00454 -0.00647
Hg1 -0.00146 -0.00347 -0.00178
Hg2 0.00464 0.00345 -0.00314

O16 moved by -0.01500 0.00000 0.00002
O1 -0.00326 -0.00024 0.00160
O2 0.00093 0.00273 -0.00490
O3 -0.00071 -0.00025 0.00072
O4 0.00231 -0.00381 0.00497
O5 -0.00034 -0.00057 -0.00069
O6 0.00524 0.00236 -0.00508
O7 0.00042 0.00101 0.00177
O8 -0.00107 -0.00163 0.00006
O9 -0.00174 0.00082 0.00256
O10 -0.00311 -0.00084 0.00126
O11 -0.00740 0.00161 0.00048
O12 0.00030 0.00129 -0.00200
O13 -0.00148 0.00031 0.00111
O14 0.00140 0.00064 0.00082
O15 0.00064 0.00842 0.00777
O16 0.08606 0.00743 -0.07581
O17 -0.00040 0.00041 0.00292
O18 -0.00327 -0.00059 0.00058
O19 -0.01261 -0.00813 0.01965
O20 -0.00021 0.00031 0.00366
O21 -0.00081 -0.00068 0.00090
O22 0.00202 0.00047 -0.01281
O23 -0.00020 -0.01644 0.00395
O24 0.00072 0.00050 0.00331
O25 0.00007 -0.00248 -0.00129
O26 0.00305 -0.00052 -0.00072
O27 -0.00126 0.00172 -0.00052
O28 -0.00125 0.00083 0.00034
Al1 -0.00785 -0.00339 0.00521
Al2 0.00202 0.00116 -0.00009
Al3 -0.00298 -0.00230 -0.00183
Al4 0.00204 -0.00090 0.00235
Al5 0.00241 0.00094 0.00003
Al6 0.00212 -0.00102 -0.00256
Al7 0.00208 -0.00075 -0.00204
Al8 -0.00154 0.00187 -0.00095
Al9 0.00817 -0.00173 -0.00596
Al10 -0.04537 0.00858 0.03922
Al11 0.00461 0.00426 -0.00516
Al12 0.00057 0.00130 -0.00218
Al13 -0.00153 0.01055 -0.00111
Al14 0.00046 -0.00197 0.00066
Al15 -0.00237 0.00023 0.00019
Al16 0.00184 -0.00089 0.00246
Sc1 -0.02207 -0.02093 0.01763
Y1 -0.01247 0.00557 0.00316
Hg1 0.00157 0.00183 0.00037
Hg2 0.00424 0.00291 -0.00391

O16 moved by -0.00192 0.01488 0.00000
O1 -0.00101 -0.00006 0.00009
O2 -0.00473 0.04039 0.00082
O3 0.00081 0.00075 -0.00200
O4 -0.00407 0.01360 -0.00941
O5 0.00024 0.00126 0.00101
O6 -0.00191 -0.00822 -0.01035
O7 -0.00027 -0.00132 -0.00229
O8 0.00027 0.00271 -0.00151
O9 -0.00061 -0.00117 0.00268
O10 -0.00083 -0.00224 -0.00110
O11 -0.01017 -0.00113 -0.00083
O12 0.00129 0.00258 -0.00242
O13 0.00896 -0.00449 -0.00940
O14 0.00035 -0.00205 -0.00164
O15 -0.00474 0.00666 0.01217
O16 0.00397 -0.14374 0.00468
O17 -0.00050 -0.00026 -0.00071
O18 -0.00008 -0.00320 0.00246
O19 0.00706 -0.00424 -0.00788
O20 -0.00240 -0.00165 0.00869
O21 -0.00098 0.00016 0.00027
O22 -0.00110 -0.01038 -0.00530
O23 0.01634 0.01018 0.00568
O24 -0.00113 0.00378 0.00106
O25 0.00058 0.00184 0.00577
O26 -0.00220 0.01014 -0.00630
O27 -0.00168 0.00265 -0.00182
O28 0.00127 0.00403 0.00088
Al1 -0.00336 -0.01413 -0.00561
Al2 0.00078 -0.00118 0.00066
Al3 -0.00079 0.00059 0.00655
Al4 0.00347 0.00256 0.00234
Al5 0.00015 0.00065 0.00023
Al6 0.00361 -0.00151 -0.00177
Al7 0.00011 0.00615 0.00005
Al8 -0.00024 0.00529 -0.00250
Al9 -0.00070 0.00252 0.00275
Al10 -0.01714 0.04612 0.03595
Al11 -0.00575 0.00020 -0.01206
Al12 -0.00224 -0.00528 -0.00016
Al13 -0.00824 -0.00874 0.00732
Al14 0.00282 0.00268 0.00674
Al15 0.00376 -0.00502 0.00121
Al16 -0.00219 -0.00491 0.00537
Sc1 0.00970 0.05952 -0.02484
Y1 0.00691 -0.00477 -0.00254
Hg1 -0.00150 -0.00547 -0.00020
Hg2 0.00811 0.00811 -0.00271

O16 moved by 0.00192 -0.01488 0.00000
O1 -0.00046 -0.00012 0.00357
O2 -0.00027 -0.04017 -0.00039
O3 -0.00222 -0.00038 0.00160
O4 0.00530 -0.01550 0.00844
O5 -0.00276 -0.00205 -0.00173
O6 0.00278 0.00825 0.00733
O7 0.00186 0.00081 0.00074
O8 0.00038 -0.00291 0.00186
O9 0.00126 0.00182 0.00431
O10 -0.00317 -0.00010 0.00351
O11 0.00917 -0.00186 -0.00297
O12 0.00061 0.00039 -0.00255
O13 -0.00990 0.00587 0.00830
O14 -0.00107 0.00291 0.00261
O15 0.00766 -0.00786 -0.01449
O16 -0.00930 0.14867 0.00066
O17 0.00136 0.00269 0.00293
O18 -0.00038 0.00313 -0.00199
O19 -0.00669 0.00414 0.00942
O20 0.00266 0.00165 -0.00836
O21 0.00040 -0.00070 -0.00043
O22 0.00058 0.01117 0.00318
O23 -0.00305 -0.01830 0.00638
O24 0.00105 -0.00328 0.00020
O25 -0.00356 -0.00340 -0.00804
O26 0.00230 -0.01167 0.00705
O27 0.00156 -0.00076 0.00005
O28 -0.00169 -0.00273 -0.00310
Al1 -0.00158 0.01460 0.01000
Al2 0.00070 0.00207 0.00005
Al3 -0.00073 -0.00073 -0.00557
Al4 -0.00319 -0.00260 -0.00094
Al5 0.00161 -0.00206 -0.00085
Al6 -0.00796 0.00133 0.00372
Al7 0.00030 -0.00797 0.00005
Al8 0.00205 -0.00393 0.00327
Al9 0.00216 -0.00216 -0.00547
Al10 0.01651 -0.04628 -0.03867
Al11 -0.00028 0.00111 0.00136
Al12 0.00195 0.00705 0.00145
Al13 0.00448 0.00786 -0.00944
Al14 -0.00050 -0.00197 -0.00558
Al15 -0.00466 0.00563 0.00201
Al16 0.00216 0.00324 0.00230
Sc1 -0.00805 -0.06022 0.02163
Y1 -0.00148 0.00334 -0.00167
Hg1 0.00156 0.00390 -0.00121
Hg2 0.00054 -0.00190 -0.00445

O16 moved by -0.00178 -0.00204 0.01475
O1 -0.00004 -0.00260 0.00471
O2 -0.00001 -0.00601 -0.02006
O3 -0.00303 0.00159 0.00852
O4 0.00455 -0.01198 0.01335
O5 0.00087 0.00199 0.00014
O6 0.00608 -0.00169 0.02792
O7 0.00176 -0.00111 0.00946
O8 -0.00167 -0.00197 0.00150
O9 0.00101 0.00239 0.00405
O10 -0.00109 -0.00146 0.00977
O11 -0.00341 -0.00174 -0.00479
O12 0.00181 0.00132 0.00171
O13 -0.01137 0.00211 0.00979
O14 -0.00401 -0.00030 0.01160
O15 -0.00457 0.01263 0.00731
O16 0.08590 0.03053 -0.35243
O17 0.00249 0.00204 0.00945
O18 0.00095 0.00075 0.00099
O19 -0.02116 -0.00932 0.02156
O20 -0.00257 0.00276 0.00516
O21 -0.00141 -0.00076 0.00489
O22 0.01888 0.00228 0.03909
O23 0.00411 -0.00873 -0.00090
O24 0.00071 -0.00013 0.00793
O25 0.00072 0.00180 0.00033
O26 0.00308 -0.01071 0.00127
O27 0.00273 -0.00002 0.00143
O28 -0.00151 -0.00009 -0.00075
Al1 -0.00878 -0.00397 0.01296
Al2 0.00011 0.00126 -0.00549
Al3 0.00370 0.00217 -0.01638
Al4 -0.00923 0.00025 -0.00794
Al5 -0.00697 -0.01056 -0.01127
Al6 0.00248 -0.00110 -0.00891
Al7 0.00408 -0.00324 -0.00856
Al8 0.00133 -0.00488 -0.01122
Al9 0.00670 -0.00228 -0.01397
Al10 -0.05556 0.02229 0.19199
Al11 -0.00376 -0.00108 -0.00050
Al12 0.00463 0.00229 -0.00727
Al13 0.00389 0.01528 0.00210
Al14 -0.00236 0.01142 -0.01292
Al15 -0.00540 0.00105 -0.00514
Al16 0.00244 0.00211 -0.00262
Sc1 -0.01681 -0.04479 0.05270
Y1 -0.00310 0.00656 0.02388
Hg1 0.00071 0.00021 0.00190
Hg2 0.00207 0.00338 0.00374

O16 moved by 0.00178 0.00204 -0.01475
O1 -0.00144 0.00235 -0.00106
O2 -0.00508 0.00615 0.02051
O3 0.00160 -0.00115 -0.00882
O4 -0.00335 0.01020 -0.01426
O5 -0.00340 -0.00272 -0.00090
O6 -0.00531 0.00191 -0.03159
O7 -0.00019 0.00068 -0.01099
O8 0.00232 0.00174 -0.00119
O9 -0.00034 -0.00169 0.00291
O10 -0.00286 -0.00089 -0.00725
O11 0.00209 -0.00132 0.00098
O12 0.00010 0.00168 -0.00663
O13 0.01038 -0.00063 -0.01083
O14 0.00330 0.00107 -0.01054
O15 0.00749 -0.01366 -0.00972
O16 -0.08365 -0.03373 0.33679
O17 -0.00167 0.00032 -0.00719
O18 -0.00144 -0.00088 -0.00046
O19 0.02108 0.00896 -0.01960
O20 0.00276 -0.00292 -0.00459
O21 0.00080 0.00019 -0.00499
O22 -0.01888 -0.00146 -0.04008
O23 0.00944 0.00082 0.01286
O24 -0.00079 0.00066 -0.00662
O25 -0.00360 -0.00337 -0.00243
O26 -0.00295 0.00914 -0.00073
O27 -0.00285 0.00196 -0.00315
O28 0.00110 0.00143 -0.00141
Al1 0.00380 0.00436 -0.00833
Al2 0.00138 -0.00033 0.00618
Al3 -0.00527 -0.00242 0.01726
Al4 0.00961 -0.00028 0.00929
Al5 0.00860 0.00893 0.01053
Al6 -0.00680 0.00085 0.01081
Al7 -0.00367 0.00151 0.00856
Al8 0.00045 0.00641 0.01189
Al9 -0.00513 0.00262 0.01115
Al10 0.04867 -0.01758 -0.17701
Al11 -0.00227 0.00243 -0.01028
Al12 -0.00488 -0.00057 0.00844
Al13 -0.00771 -0.01591 -0.00399
Al14 0.00464 -0.01041 0.01401
Al15 0.00449 -0.00055 0.00823
Al16 -0.00248 -0.00383 0.01021
Sc1 0.01818 0.04443 -0.05469
Y1 0.00780 -0.00562 -0.02715
Hg1 -0.00066 -0.00186 -0.00327
Hg2 0.00661 0.00292 -0.01077

O17 moved by 0.01500 0.00000 -0.00002
O1 0.02716 -0.00386 0.04072
O2 -0.00229 0.00183 0.00255
O3 0.00550 -0.00089 -0.00121
O4 0.00225 -0.00059 0.00108
O5 -0.00051 0.00291 0.00136
O6 0.01056 0.02061 0.02979
O7 -0.00516 0.01045 -0.00319
O8 -0.00450 -0.00430 -0.00598
O9 -0.00286 -0.00280 0.00471
O10 0.02948 -0.03120 -0.00538
O11 0.00084 -0.00066 -0.00089
O12 -0.00413 0.00299 -0.00344
O13 0.00584 0.00187 -0.00153
O14 0.03790 0.00860 0.00150
O15 0.00245 -0.00036 -0.00192
O16 -0.00059 0.00184 0.00212
O17 -0.29112 0.03015 -0.10856
O18 0.00426 0.00030 -0.01649
O19 -0.00129 0.00284 -0.00686
O20 0.00654 -0.00160 0.00168
O21 0.02866 0.00782 -0.00261
O22 0.00476 -0.00027 -0.00070
O23 0.00562 -0.00452 0.00669
O24 0.01099 -0.01254 0.00150
O25 -0.00447 -0.00585 0.00611
O26 0.00494 -0.00042 0.00076
O27 -0.00409 -0.00093 -0.00286
O28 -0.00011 0.00189 -0.00212
Al1 -0.00601 -0.00172 0.00002
Al2 0.03311 -0.00389 0.00430
Al3 -0.00725 -0.01097 -0.00005
Al4 0.03556 0.00179 0.00496
Al5 -0.00135 0.00281 -0.00392
Al6 0.00319 0.00264 0.00586
Al7 -0.01806 0.00124 0.00251
Al8 0.08537 -0.01843 0.04048
Al9 0.03661 -0.00140 0.00840
Al10 -0.00326 -0.00100 -0.00197
Al11 0.00190 -0.00370 -0.00412
Al12 -0.01042 -0.00329 0.00388
Al13 -0.00098 0.00109 0.00304
Al14 -0.02049 0.00465 0.00617
Al15 0.00568 0.00409 -0.00007
Al16 -0.00210 0.00402 0.01034
Sc1 -0.00271 -0.00634 -0.00603
Y1 -0.00076 0.00099 -0.00544
Hg1 0.00104 -0.00067 -0.00042
Hg2 0.00427 0.00476 -0.00466

O17 moved by -0.01500 0.00000 0.00002
O1 -0.02873 0.00369 -0.03780
O2 -0.00276 -0.00179 -0.00228
O3 -0.00695 0.00130 0.00091
O4 -0.00101 -0.00138 -0.00187
O5 -0.00201 -0.00365 -0.00211
O6 -0.00974 -0.02026 -0.03260
O7 0.00658 -0.01121 0.00169
O8 0.00505 0.00415 0.00639
O9 0.00356 0.00346 0.00232
O10 -0.03385 0.02956 0.00798
O11 -0.00207 -0.00243 -0.00297
O12 0.00606 0.00005 -0.00150
O13 -0.00696 -0.00038 0.00063
O14 -0.03773 -0.00748 -0.00038
O15 0.00049 -0.00073 -0.00045
O16 -0.00227 0.00349 -0.00206
O17 0.28640 -0.02401 0.10630
O18 -0.00473 -0.00036 0.01709
O19 0.00140 -0.00313 0.00867
O20 -0.00635 0.00150 -0.00109
O21 -0.02985 -0.00869 0.00248
O22 -0.00506 0.00102 -0.00094
O23 0.00789 -0.00346 0.00533
O24 -0.01095 0.01271 -0.00016
O25 0.00154 0.00429 -0.00826
O26 -0.00484 -0.00106 -0.00024
O27 0.00402 0.00284 0.00109
O28 -0.00031 -0.00059 -0.00008
Al1 0.00104 0.00213 0.00458
Al2 -0.03256 0.00311 -0.00479
Al3 0.00583 0.01064 0.00084
Al4 -0.03522 -0.00155 -0.00310
Al5 0.00297 -0.00440 0.00321
Al6 -0.00750 -0.00277 -0.00398
Al7 0.01844 -0.00307 -0.00262
Al8 -0.07671 0.01693 -0.03434
Al9 -0.03496 0.00189 -0.01146
Al10 0.00268 0.00155 -0.00090
Al11 -0.00793 0.00508 -0.00653
Al12 0.01018 0.00513 -0.00277
Al13 -0.00285 -0.00185 -0.00505
Al14 0.02267 -0.00374 -0.00491
Al15 -0.00661 -0.00345 0.00319
Al16 0.00206 -0.00568 -0.00274
Sc1 0.00285 0.00174 0.00656
Y1 0.00538 0.00029 0.00222
Hg1 -0.00098 -0.00097 -0.00098
Hg2 0.00438 0.00153 -0.00240

O17 moved by -0.00192 0.01488 0.00000
O1 -0.00711 -0.01150 -0.00743
O2 -0.00303 0.00265 0.00176
O3 -0.00139 0.00697 0.00004
O4 0.00058 0.00556 0.00015
O5 0.00134 0.00121 0.00187
O6 0.01714 0.00608 0.02564
O7 0.01107 0.04984 -0.00375
O8 -0.00524 0.01368 0.02521
O9 -0.00228 0.00677 0.00035
O10 -0.03688 0.02460 0.00641
O11 -0.00128 -0.00195 -0.00215
O12 0.00494 0.02765 -0.00343
O13 -0.00168 0.00163 0.00298
O14 0.00224 -0.00747 -0.00030
O15 0.00105 0.00352 -0.00193
O16 -0.00075 0.00140 0.00052
O17 0.06537 -0.23914 0.02392
O18 -0.00073 -0.00724 0.00408
O19 0.00337 -0.00241 -0.00687
O20 -0.00160 -0.00303 -0.00164
O21 0.00912 -0.00436 0.00069
O22 -0.00093 0.00100 -0.00258
O23 0.00732 -0.00482 0.00483
O24 -0.01590 0.02212 -0.00090
O25 -0.00695 0.00906 -0.02109
O26 -0.00185 -0.00272 0.00080
O27 -0.00137 0.00796 0.00195
O28 0.00139 0.00241 -0.00178
Al1 -0.00237 -0.00030 0.00038
Al2 -0.01077 0.02438 -0.00585
Al3 -0.01146 -0.00308 -0.00359
Al4 -0.00133 0.02495 -0.00537
Al5 -0.00060 -0.01178 0.00115
Al6 0.00420 -0.02096 0.00384
Al7 0.00393 0.00981 -0.00272
Al8 -0.02214 0.04331 -0.01267
Al9 -0.00625 0.04612 -0.01421
Al10 -0.00166 -0.00191 0.00025
Al11 -0.00876 0.00349 -0.00227
Al12 0.00306 -0.00343 0.00475
Al13 0.00115 0.00952 -0.00558
Al14 0.00469 0.00750 0.00169
Al15 0.00462 -0.01889 0.00115
Al16 -0.00114 -0.01329 0.00190
Sc1 -0.00133 -0.00707 -0.00542
Y1 0.00616 0.00148 0.00128
Hg1 -0.00066 -0.00219 -0.00380
Hg2 0.00465 0.00284 -0.00219

O17 moved by 0.00192 -0.01488 0.00000
O1 0.00600 0.01110 0.01136
O2 -0.00201 -0.00261 -0.00150
O3 -0.00006 -0.00656 -0.00032
O4 0.00070 -0.00753 -0.00086
O5 -0.00390 -0.00191 -0.00264
O6 -0.01622 -0.00633 -0.02877
O7 -0.00902 -0.04902 0.00215
O8 0.00595 -0.01397 -0.02528
O9 0.00290 -0.00611 0.00657
O10 0.03196 -0.02661 -0.00377
O11 0.00005 -0.00114 -0.00170
O12 -0.00318 -0.02513 -0.00150
O13 0.00051 -0.00019 -0.00390
O14 -0.00324 0.00814 0.00136
O15 0.00194 -0.00460 -0.00051
O16 -0.00211 0.00393 -0.00048
O17 -0.06214 0.23731 -0.01948
O18 0.00039 0.00710 -0.00383
O19 -0.00320 0.00200 0.00870
O20 0.00180 0.00299 0.00215
O21 -0.00962 0.00393 -0.00083
O22 0.00061 -0.00033 0.00095
O23 0.00619 -0.00314 0.00717
O24 0.01624 -0.02178 0.00229
O25 0.00415 -0.01063 0.01922
O26 0.00200 0.00126 -0.00024
O27 0.00128 -0.00605 -0.00364
O28 -0.00184 -0.00108 -0.00041
Al1 -0.00261 0.00065 0.00422
Al2 0.01065 -0.02539 0.00505
Al3 0.00983 0.00306 0.00429
Al4 0.00064 -0.02271 0.00906
Al5 0.00235 0.01023 -0.00179
Al6 -0.00852 0.02068 -0.00181
Al7 -0.00344 -0.01153 0.00273
Al8 0.02512 -0.04184 0.01412
Al9 0.00655 -0.04216 0.00762
Al10 0.00103 0.00250 -0.00310
Al11 0.00275 -0.00218 -0.00837
Al12 -0.00334 0.00510 -0.00361
Al13 -0.00502 -0.01034 0.00352
Al14 -0.00242 -0.00653 -0.00056
Al15 -0.00561 0.01941 0.00178
Al16 0.00121 0.01165 0.00558
Sc1 0.00148 0.00253 0.00599
Y1 -0.00158 -0.00024 -0.00449
Hg1 0.00074 0.00055 0.00243
Hg2 0.00400 0.00349 -0.00485

O17 moved by -0.00178 -0.00204 0.01475
O1 0.04534 -0.00311 0.03147
O2 -0.00316 0.00223 0.00552
O3 -0.00067 0.00002 -0.00345
O4 0.00187 0.00031 -0.00314
O5 0.00025 0.00267 -0.00106
O6 0.02959 0.03219 0.03045
O7 -0.00146 -0.00960 -0.01197
O8 -0.00546 0.02110 0.01802
O9 0.00222 -0.00305 0.00267
O10 -0.00354 0.00087 -0.01211
O11 -0.00141 -0.00204 0.00350
O12 0.00048 -0.00147 -0.00990
O13 0.00222 0.00239 -0.00179
O14 -0.00402 -0.00075 -0.00870
O15 -0.00053 -0.00126 -0.00038
O16 -0.00335 0.00094 0.00748
O17 -0.07467 0.03553 -0.26250
O18 -0.02059 0.00155 0.02299
O19 -0.01079 -0.01133 0.02183
O20 0.00270 -0.00129 -0.00123
O21 -0.00364 0.00061 -0.01001
O22 0.00077 -0.00293 -0.00162
O23 0.00602 -0.00464 0.01475
O24 0.00078 -0.00229 -0.00686
O25 0.00691 -0.01925 0.01897
O26 0.00096 0.00151 0.00274
O27 -0.00216 0.00295 -0.00276
O28 -0.00176 -0.00130 -0.00101
Al1 -0.00234 -0.00211 -0.00214
Al2 -0.00089 -0.00896 0.03571
Al3 -0.00374 -0.00434 0.01320
Al4 0.00443 -0.01421 0.03114
Al5 0.00048 0.00006 0.00635
Al6 0.00025 -0.00261 0.00896
Al7 0.00700 -0.00314 0.00955
Al8 0.02902 -0.01240 0.05489
Al9 0.00255 -0.00757 0.04423
Al10 0.00619 0.00566 -0.00714
Al11 0.00197 0.00853 -0.01745
Al12 -0.00098 0.00179 0.00486
Al13 0.00427 -0.00449 -0.01512
Al14 -0.00857 0.00091 0.01220
Al15 -0.00283 0.00792 0.01135
Al16 0.00105 -0.00079 0.00730
Sc1 -0.00331 -0.00798 -0.01257
Y1 -0.00215 0.00114 -0.01131
Hg1 0.00000 -0.00111 -0.00567
Hg2 0.00468 0.00310 -0.01018

O17 moved by 0.00178 0.00204 -0.01475
O1 -0.04776 0.00292 -0.02833
O2 -0.00190 -0.00218 -0.00525
O3 -0.00074 0.00037 0.00313
O4 -0.00060 -0.00221 0.00227
O5 -0.00278 -0.00341 0.00038
O6 -0.02810 -0.03145 -0.03316
O7 0.00303 0.00897 0.01054
O8 0.00617 -0.02176 -0.01787
O9 -0.00158 0.00376 0.00440
O10 -0.00023 -0.00343 0.01456
O11 0.00017 -0.00109 -0.00736
O12 0.00146 0.00460 0.00496
O13 -0.00331 -0.00091 0.00076
O14 0.00315 0.00149 0.00977
O15 0.00350 0.00020 -0.00196
O16 0.00053 0.00442 -0.00747
O17 0.07609 -0.03822 0.26567
O18 0.01960 -0.00156 -0.02205
O19 0.01123 0.01136 -0.02059
O20 -0.00251 0.00120 0.00166
O21 0.00318 -0.00111 0.00988
O22 -0.00107 0.00369 0.00007
O23 0.00749 -0.00336 -0.00275
O24 -0.00098 0.00294 0.00813
O25 -0.00959 0.01725 -0.02076
O26 -0.00085 -0.00302 -0.00216
O27 0.00205 -0.00102 0.00094
O28 0.00130 0.00259 -0.00126
Al1 -0.00264 0.00252 0.00669
Al2 0.00188 0.00940 -0.03550
Al3 0.00218 0.00413 -0.01226
Al4 -0.00479 0.01613 -0.02771
Al5 0.00117 -0.00164 -0.00723
Al6 -0.00461 0.00238 -0.00729
Al7 -0.00651 0.00133 -0.00933
Al8 -0.02491 0.01333 -0.05343
Al9 -0.00237 0.01188 -0.05046
Al10 -0.00691 -0.00520 0.00424
Al11 -0.00797 -0.00708 0.00682
Al12 0.00079 -0.00006 -0.00356
Al13 -0.00821 0.00387 0.01316
Al14 0.01089 0.00003 -0.01129
Al15 0.00185 -0.00737 -0.00806
Al16 -0.00106 -0.00085 0.00044
Sc1 0.00343 0.00333 0.01312
Y1 0.00673 0.00014 0.00813
Hg1 0.00008 -0.00052 0.00429
Hg2 0.00399 0.00318 0.00311

O18 moved by 0.01500 0.00000 -0.00002
O1 -0.00406 -0.00041 0.00116
O2 -0.00164 0.00133 0.00099
O3 0.00028 -0.00041 0.00115
O4 0.00653 -0.00105 -0.00095
O5 -0.00191 0.00053 0.00058
O6 0.02918 0.01399 -0.00866
O7 0.00068 0.00224 -0.00333
O8 0.00014 -0.00151 -0.00101
O9 -0.00132 -0.00076 0.00277
O10 -0.00724 -0.01019 0.01122
O11 0.00344 0.00681 -0.01672
O12 -0.00168 0.00021 -0.00482
O13 0.02305 -0.01731 0.00172
O14 0.00606 -0.00105 0.00120
O15 0.00180 -0.00022 -0.00121
O16 0.00160 0.00320 0.00170
O17 0.00488 0.00120 -0.01885
O18 -0.28649 -0.03621 -0.00077
O19 0.00024 0.00052 0.00001
O20 0.02849 0.01046 0.00338
O21 0.00122 0.00452 0.01319
O22 0.00082 0.00040 0.00044
O23 0.00560 -0.00827 0.01015
O24 0.00440 0.00128 0.00010
O25 0.02597 -0.02499 -0.00523
O26 0.00139 -0.00076 0.00129
O27 -0.00489 0.00798 -0.00400
O28 -0.00517 0.00674 -0.00169
Al1 -0.00378 -0.00048 0.00132
Al2 0.00900 0.00287 0.00208
Al3 -0.01097 -0.00383 0.00192
Al4 0.08187 0.05842 -0.04181
Al5 0.00107 0.00101 -0.00154
Al6 -0.00166 0.00003 0.00218
Al7 0.08970 -0.00669 0.04396
Al8 -0.01792 0.00492 0.00440
Al9 0.00605 -0.00417 0.00195
Al10 -0.00122 -0.00025 -0.00329
Al11 0.03017 -0.00997 0.00562
Al12 -0.00364 -0.00734 -0.00140
Al13 -0.00254 -0.00017 -0.00171
Al14 -0.00050 0.00259 -0.00316
Al15 -0.00297 0.00416 0.00786
Al16 0.00803 0.00380 0.00346
Sc1 -0.01056 -0.00735 -0.00051
Y1 -0.01007 -0.00114 -0.00111
Hg1 0.00246 -0.00019 -0.00078
Hg2 0.00611 0.00551 -0.00319

O18 moved by -0.01500 0.00000 0.00002
O1 0.00258 0.00019 0.00251
O2 -0.00340 -0.00125 -0.00069
O3 -0.00167 0.00083 -0.00147
O4 -0.00527 -0.00085 0.00015
O5 -0.00063 -0.00126 -0.00132
O6 -0.02773 -0.01352 0.00538
O7 0.00089 -0.00270 0.00181
O8 0.00050 0.00130 0.00136
O9 0.00196 0.00144 0.00423
O10 0.00336 0.00777 -0.00868
O11 -0.00447 -0.00994 0.01291
O12 0.00356 0.00276 -0.00010
O13 -0.02445 0.01925 -0.00272
O14 -0.00676 0.00185 -0.00021
O15 0.00116 -0.00085 -0.00117
O16 -0.00442 0.00213 -0.00161
O17 -0.00409 0.00118 0.02097
O18 0.29281 0.03025 0.01179
O19 -0.00004 -0.00081 0.00173
O20 -0.02889 -0.01085 -0.00297
O21 -0.00172 -0.00510 -0.01333
O22 -0.00111 0.00035 -0.00205
O23 0.00788 0.00026 0.00184
O24 -0.00448 -0.00079 0.00118
O25 -0.02859 0.02296 0.00302
O26 -0.00127 -0.00073 -0.00074
O27 0.00471 -0.00616 0.00226
O28 0.00482 -0.00528 -0.00050
Al1 -0.00120 0.00087 0.00326
Al2 -0.00751 -0.00196 -0.00144
Al3 0.00942 0.00356 -0.00100
Al4 -0.08003 -0.05449 0.03999
Al5 0.00057 -0.00255 0.00078
Al6 -0.00265 -0.00024 -0.00030
Al7 -0.09725 0.00638 -0.05061
Al8 0.01975 -0.00343 -0.00360
Al9 -0.00447 0.00452 -0.00479
Al10 0.00059 0.00078 0.00041
Al11 -0.03674 0.01182 -0.01642
Al12 0.00331 0.00916 0.00262
Al13 -0.00133 -0.00056 -0.00029
Al14 0.00277 -0.00165 0.00427
Al15 0.00209 -0.00360 -0.00475
Al16 -0.00809 -0.00553 0.00416
Sc1 0.01067 0.00266 0.00086
Y1 0.01462 0.00245 -0.00222
Hg1 -0.00237 -0.00145 -0.00060
Hg2 0.00255 0.00083 -0.00382

O18 moved by -0.00192 0.01488 0.00000
O1 -0.00078 -0.00310 -0.00019
O2 -0.00268 0.00426 0.00109
O3 -0.00207 0.00559 0.00127
O4 0.00078 0.00635 0.00061
O5 -0.00192 0.00104 -0.00030
O6 0.00580 -0.00364 -0.00276
O7 0.00316 0.00136 -0.00285
O8 0.00107 0.00066 -0.00084
O9 0.00216 0.00229 0.00028
O10 -0.00869 0.01788 -0.03345
O11 0.01352 0.00239 -0.02095
O12 0.00067 0.00706 -0.00274
O13 -0.02464 0.01718 -0.00048
O14 -0.00159 -0.00346 -0.00084
O15 0.00173 0.00033 -0.00168
O16 -0.00126 -0.00050 0.00027
O17 0.00010 -0.00591 0.00442
O18 0.00082 -0.33343 0.16440
O19 0.00002 -0.00138 -0.00039
O20 0.00642 -0.00361 0.00333
O21 0.00400 -0.00268 0.01079
O22 -0.00243 0.00031 -0.00343
O23 0.00509 0.00032 -0.00002
O24 -0.00042 0.00257 0.00361
O25 -0.02661 0.01915 0.00301
O26 -0.00003 -0.00112 -0.00070
O27 0.00738 0.03529 -0.00633
O28 0.00458 0.03251 0.00183
Al1 -0.00233 -0.00136 0.00256
Al2 0.00268 0.00006 -0.00232
Al3 0.00150 -0.00251 0.00418
Al4 0.04390 0.08836 -0.05352
Al5 0.00365 -0.00873 0.00506
Al6 -0.00316 -0.00325 0.00111
Al7 -0.01538 0.03761 -0.01826
Al8 0.00315 0.01003 -0.00601
Al9 -0.00469 0.00392 0.00432
Al10 0.00065 0.00063 -0.00014
Al11 -0.02197 0.11101 -0.04878
Al12 -0.00630 -0.00464 -0.00556
Al13 -0.00182 0.00019 0.00250
Al14 0.00290 0.00762 0.00356
Al15 -0.00397 -0.01506 0.00034
Al16 0.00999 -0.02224 0.00137
Sc1 0.00151 -0.00493 -0.00800
Y1 0.00190 -0.00023 0.00208
Hg1 -0.00017 -0.00433 -0.00070
Hg2 0.00377 0.01011 -0.00070

O18 moved by 0.00192 -0.01488 0.00000
O1 -0.00068 0.00285 0.00390
O2 -0.00236 -0.00422 -0.00081
O3 0.00063 -0.00521 -0.00162
O4 0.00050 -0.00830 -0.00142
O5 -0.00063 -0.00175 -0.00042
O6 -0.00500 0.00369 -0.00036
O7 -0.00156 -0.00187 0.00133
O8 -0.00043 -0.00085 0.00123
O9 -0.00151 -0.00162 0.00671
O10 0.00465 -0.02019 0.03547
O11 -0.01486 -0.00541 0.01725
O12 0.00123 -0.00406 -0.00225
O13 0.02310 -0.01561 -0.00051
O14 0.00087 0.00423 0.00191
O15 0.00124 -0.00141 -0.00069
O16 -0.00158 0.00584 -0.00023
O17 0.00060 0.00835 -0.00191
O18 -0.00769 0.34190 -0.16740
O19 0.00018 0.00109 0.00216
O20 -0.00612 0.00366 -0.00283
O21 -0.00456 0.00227 -0.01079
O22 0.00212 0.00041 0.00181
O23 0.00845 -0.00835 0.01212
O24 0.00039 -0.00203 -0.00231
O25 0.02433 -0.02092 -0.00522
O26 0.00017 -0.00036 0.00128
O27 -0.00723 -0.03272 0.00443
O28 -0.00523 -0.03188 -0.00406
Al1 -0.00265 0.00174 0.00200
Al2 -0.00117 0.00075 0.00294
Al3 -0.00304 0.00237 -0.00335
Al4 -0.03972 -0.08583 0.05141
Al5 -0.00198 0.00718 -0.00581
Al6 -0.00118 0.00303 0.00076
Al7 0.01588 -0.03981 0.01831
Al8 -0.00136 -0.00869 0.00675
Al9 0.00622 -0.00350 -0.00720
Al10 -0.00128 -0.00009 -0.00274
Al11 0.01835 -0.12041 0.04508
Al12 0.00615 0.00628 0.00685
Al13 -0.00206 -0.00095 -0.00458
Al14 -0.00060 -0.00663 -0.00252
Al15 0.00295 0.01562 0.00288
Al16 -0.00992 0.02063 0.00638
Sc1 -0.00138 0.00039 0.00853
Y1 0.00262 0.00146 -0.00530
Hg1 0.00026 0.00271 -0.00074
Hg2 0.00489 -0.00382 -0.00634

O18 moved by -0.00178 -0.00204 0.01475
O1 -0.00034 0.00009 0.01050
O2 -0.00436 -0.00343 -0.00015
O3 0.00217 -0.00229 -0.00238
O4 0.00009 -0.00268 -0.00372
O5 -0.00137 0.00095 0.00468
O6 -0.00466 -0.00202 -0.00827
O7 -0.00143 -0.00383 0.00068
O8 -0.00076 0.00131 0.00653
O9 -0.00073 -0.00104 0.01210
O10 0.00793 -0.03385 0.03639
O11 -0.02735 -0.02145 0.02434
O12 -0.00023 -0.00019 -0.00208
O13 0.00492 -0.00202 -0.00975
O14 0.00206 -0.00006 -0.00014
O15 0.00110 -0.00074 0.00165
O16 -0.00224 0.00520 0.00072
O17 -0.01641 0.00393 0.02395
O18 0.03061 0.21346 -0.27549
O19 -0.00095 -0.00055 0.00652
O20 -0.00181 0.00107 -0.00883
O21 0.01071 0.01045 0.01579
O22 0.00178 -0.00046 0.00559
O23 0.01154 -0.00690 0.01101
O24 0.00062 0.00070 -0.00159
O25 0.00116 -0.00335 -0.01194
O26 0.00147 -0.00042 0.00518
O27 -0.00221 -0.00812 -0.00694
O28 -0.00171 -0.00607 -0.01017
Al1 -0.00244 0.00045 -0.00336
Al2 0.00211 -0.00680 -0.01106
Al3 -0.00087 0.00246 0.00313
Al4 -0.05214 -0.07323 0.09026
Al5 -0.00224 0.00702 -0.01185
Al6 -0.00156 0.00121 -0.00387
Al7 0.02813 -0.01727 0.06062
Al8 0.00744 -0.00530 0.00972
Al9 0.00478 0.00479 -0.01625
Al10 -0.00052 0.00027 -0.00704
Al11 0.00788 -0.06353 0.05338
Al12 -0.00175 -0.00209 0.01025
Al13 -0.00298 -0.00137 -0.01028
Al14 -0.00371 0.00081 -0.01160
Al15 0.00125 0.00456 0.00553
Al16 -0.00535 0.01060 0.01404
Sc1 0.00093 -0.00163 0.01128
Y1 0.01007 0.00284 0.00370
Hg1 -0.00215 0.00078 -0.00171
Hg2 0.00350 -0.00232 -0.00906

O18 moved by 0.00178 0.00204 -0.01475
O1 -0.00115 -0.00034 -0.00681
O2 -0.00071 0.00343 0.00037
O3 -0.00365 0.00271 0.00215
O4 0.00118 0.00075 0.00294
O5 -0.00117 -0.00169 -0.00540
O6 0.00550 0.00212 0.00523
O7 0.00306 0.00338 -0.00213
O8 0.00142 -0.00155 -0.00616
O9 0.00142 0.00175 -0.00511
O10 -0.01219 0.03233 -0.03467
O11 0.02548 0.01769 -0.02763
O12 0.00215 0.00320 -0.00278
O13 -0.00582 0.00329 0.00886
O14 -0.00279 0.00086 0.00129
O15 0.00186 -0.00033 -0.00402
O16 -0.00061 0.00016 -0.00073
O17 0.01772 -0.00161 -0.02215
O18 -0.03427 -0.21547 0.27943
O19 0.00117 0.00029 -0.00478
O20 0.00221 -0.00106 0.00937
O21 -0.01152 -0.01121 -0.01601
O22 -0.00212 0.00120 -0.00720
O23 0.00203 -0.00114 0.00100
O24 -0.00067 -0.00018 0.00299
O25 -0.00424 0.00195 0.00973
O26 -0.00135 -0.00108 -0.00463
O27 0.00209 0.00992 0.00529
O28 0.00129 0.00759 0.00790
Al1 -0.00252 -0.00005 0.00794
Al2 -0.00059 0.00777 0.01169
Al3 -0.00070 -0.00266 -0.00245
Al4 0.05759 0.07939 -0.09226
Al5 0.00394 -0.00867 0.01110
Al6 -0.00279 -0.00143 0.00569
Al7 -0.03042 0.01591 -0.06174
Al8 -0.00571 0.00677 -0.00924
Al9 -0.00328 -0.00449 0.01344
Al10 -0.00011 0.00025 0.00418
Al11 -0.01262 0.06025 -0.06252
Al12 0.00151 0.00379 -0.00921
Al13 -0.00092 0.00063 0.00824
Al14 0.00606 0.00016 0.01267
Al15 -0.00221 -0.00406 -0.00253
Al16 0.00540 -0.01231 -0.00662
Sc1 -0.00084 -0.00296 -0.01055
Y1 -0.00539 -0.00157 -0.00670
Hg1 0.00219 -0.00238 0.00037
Hg2 0.00510 0.00868 0.00221

O19 moved by 0.01500 0.00000 -0.00002
O1 0.03699 0.01092 -0.00899
O2 -0.00066 -0.00037 -0.00236
O3 0.00016 0.00166 0.00160
O4 -0.00026 -0.00042 -0.00255
O5 0.00455 0.00099 0.00167
O6 -0.00174 -0.00059 -0.00455
O7 -0.00396 -0.00373 -0.00537
O8 -0.00573 0.00711 0.00055
O9 0.02416 -0.02104 -0.00431
O10 0.00200 -0.00241 -0.00116
O11 0.00266 -0.00022 0.00031
O12 0.00169 0.00075 -0.00551
O13 0.00169 0.00092 -0.00023
O14 0.00171 -0.00072 0.00740
O15 -0.00304 0.00603 0.00088
O16 0.01129 0.01131 -0.01885
O17 -0.00088 0.00435 -0.00982
O18 -0.00011 -0.00011 -0.00086
O19 -0.32737 -0.05239 0.14943
O20 0.00130 -0.00091 -0.00016
O21 0.00376 0.00184 -0.00341
O22 0.02994 0.01196 0.00745
O23 -0.00119 -0.00582 0.00520
O24 -0.00188 -0.00017 0.00072
O25 -0.00258 -0.00074 -0.00257
O26 0.02491 -0.02808 -0.00037
O27 -0.00061 0.00107 -0.00178
O28 0.00025 0.00118 -0.00088
Al1 -0.00904 0.00406 0.00308
Al2 -0.00104 -0.00872 0.00375
Al3 0.00211 -0.00218 -0.00113
Al4 0.00058 0.00196 0.00491
Al5 -0.01245 -0.00635 -0.00318
Al6 0.00802 0.00350 0.00081
Al7 -0.00377 -0.00027 -0.00010
Al8 0.00646 0.00171 0.00168
Al9 0.07601 -0.00397 -0.04605
Al10 0.12889 0.09026 -0.04535
Al11 -0.00139 0.00029 -0.00527
Al12 -0.00124 -0.00012 0.00087
Al13 0.03578 -0.03002 -0.01605
Al14 -0.02170 0.00711 -0.00761
Al15 0.00111 0.00102 0.00357
Al16 -0.00205 -0.00111 0.00466
Sc1 -0.00294 -0.00658 0.00619
Y1 -0.00163 0.00338 0.00439
Hg1 0.00127 -0.00049 -0.00188
Hg2 -0.00004 0.00409 -0.00870

O19 moved by -0.01500 0.00000 0.00002
O1 -0.03913 -0.01150 0.01294
O2 -0.00440 0.00041 0.00261
O3 -0.00161 -0.00125 -0.00187
O4 0.00150 -0.00152 0.00174
O5 -0.00707 -0.00174 -0.00240
O6 0.00266 0.00076 0.00142
O7 0.00561 0.00315 0.00373
O8 0.00646 -0.00723 -0.00022
O9 -0.02373 0.02223 0.01150
O10 -0.00596 0.00006 0.00371
O11 -0.00389 -0.00290 -0.00420
O12 0.00024 0.00226 0.00061
O13 -0.00281 0.00056 -0.00071
O14 -0.00247 0.00150 -0.00628
O15 0.00589 -0.00722 -0.00326
O16 -0.01412 -0.00586 0.01870
O17 0.00183 -0.00194 0.01206
O18 -0.00038 0.00001 0.00130
O19 0.32732 0.04138 -0.15121
O20 -0.00113 0.00082 0.00068
O21 -0.00438 -0.00243 0.00337
O22 -0.02970 -0.01091 -0.00895
O23 0.01470 -0.00198 0.00697
O24 0.00180 0.00067 0.00060
O25 -0.00030 -0.00084 0.00042
O26 -0.02449 0.02602 0.00090
O27 0.00053 0.00086 0.00001
O28 -0.00068 0.00012 -0.00132
Al1 0.00413 -0.00363 0.00152
Al2 0.00242 0.00968 -0.00313
Al3 -0.00359 0.00196 0.00196
Al4 -0.00034 -0.00200 -0.00350
Al5 0.01409 0.00470 0.00236
Al6 -0.01240 -0.00375 0.00104
Al7 0.00425 -0.00152 0.00010
Al8 -0.00464 -0.00028 -0.00098
Al9 -0.07967 0.00550 0.04939
Al10 -0.12306 -0.08169 0.03903
Al11 -0.00469 0.00112 -0.00543
Al12 0.00104 0.00188 0.00029
Al13 -0.04058 0.03067 0.01448
Al14 0.02399 -0.00610 0.00858
Al15 -0.00209 -0.00045 -0.00044
Al16 0.00204 -0.00056 0.00292
Sc1 0.00308 0.00196 -0.00565
Y1 0.00628 -0.00208 -0.00754
Hg1 -0.00124 -0.00119 0.00049
Hg2 0.00867 0.00220 0.00171

O19 moved by -0.00192 0.01488 0.00000
O1 0.01079 -0.00428 -0.00237
O2 -0.00273 0.00471 0.00069
O3 0.00040 0.00112 0.00127
O4 0.00126 0.00077 0.00112
O5 0.00008 0.00610 -0.00043
O6 0.00024 -0.00220 -0.00214
O7 -0.00240 0.00623 0.01769
O8 0.00297 0.02801 -0.00503
O9 -0.02785 0.01974 0.01172
O10 -0.00250 -0.00432 0.00268
O11 0.00078 -0.00305 -0.00166
O12 0.00123 0.00624 -0.00211
O13 -0.00050 0.00008 -0.00114
O14 -0.00172 -0.00284 -0.00211
O15 0.01225 0.03675 -0.00059
O16 0.00476 -0.00164 -0.00625
O17 0.00355 -0.00097 -0.00883
O18 0.00039 -0.00118 -0.00015
O19 -0.00901 -0.44535 -0.06959
O20 0.00019 -0.00031 0.00024
O21 0.00007 0.00108 -0.00216
O22 0.00727 -0.00522 0.00074
O23 0.00855 0.00719 0.02354
O24 -0.00109 0.00425 0.00046
O25 -0.00264 -0.00059 0.00098
O26 -0.02490 0.02072 0.00293
O27 -0.00137 0.00160 0.00075
O28 0.00061 0.00180 -0.00034
Al1 -0.00663 -0.01710 0.00348
Al2 -0.00594 -0.00485 0.00551
Al3 -0.00513 0.00295 -0.00358
Al4 0.00121 0.00587 0.00021
Al5 0.00394 -0.00416 -0.00494
Al6 0.00643 -0.02057 -0.00278
Al7 0.00038 0.00085 0.00091
Al8 0.00331 0.00063 0.00366
Al9 -0.01717 0.03681 0.01496
Al10 0.07325 0.09849 -0.02903
Al11 -0.00661 0.00267 -0.00967
Al12 -0.00070 -0.00168 0.00055
Al13 -0.03900 0.22300 0.05741
Al14 0.00448 0.01034 0.00605
Al15 0.00099 -0.00514 -0.00178
Al16 -0.00007 -0.00152 0.00294
Sc1 -0.00076 -0.00463 0.00234
Y1 0.00601 0.00338 -0.00548
Hg1 -0.00288 -0.00596 -0.00221
Hg2 0.00620 0.00615 0.00159

O19 moved by 0.00192 -0.01488 0.00000
O1 -0.01215 0.00421 0.00602
O2 -0.00229 -0.00470 -0.00049
O3 -0.00183 -0.00074 -0.00156
O4 0.00000 -0.00272 -0.00191
O5 -0.00260 -0.00685 -0.00029
O6 0.00070 0.00236 -0.00099
O7 0.00398 -0.00677 -0.01908
O8 -0.00245 -0.02870 0.00546
O9 0.02798 -0.01888 -0.00456
O10 -0.00149 0.00196 -0.00020
O11 -0.00201 -0.00003 -0.00219
O12 0.00067 -0.00328 -0.00277
O13 -0.00062 0.00138 0.00018
O14 0.00096 0.00368 0.00313
O15 -0.00900 -0.03711 -0.00179
O16 -0.00769 0.00692 0.00638
O17 -0.00268 0.00349 0.01105
O18 -0.00090 0.00110 0.00058
O19 0.00029 0.46466 0.08101
O20 -0.00001 0.00025 0.00026
O21 -0.00066 -0.00160 0.00204
O22 -0.00776 0.00582 -0.00238
O23 0.00494 -0.01521 -0.01172
O24 0.00103 -0.00373 0.00091
O25 -0.00023 -0.00096 -0.00317
O26 0.02554 -0.02243 -0.00244
O27 0.00128 0.00030 -0.00252
O28 -0.00106 -0.00049 -0.00188
Al1 0.00157 0.01751 0.00115
Al2 0.00752 0.00566 -0.00494
Al3 0.00360 -0.00313 0.00444
Al4 -0.00094 -0.00589 0.00122
Al5 -0.00226 0.00269 0.00421
Al6 -0.01072 0.02045 0.00450
Al7 0.00011 -0.00266 -0.00086
Al8 -0.00151 0.00074 -0.00297
Al9 0.01880 -0.03703 -0.01787
Al10 -0.06901 -0.09584 0.02427
Al11 0.00060 -0.00131 -0.00096
Al12 0.00047 0.00344 0.00062
Al13 0.03906 -0.24514 -0.06711
Al14 -0.00222 -0.00953 -0.00500
Al15 -0.00196 0.00572 0.00490
Al16 0.00008 -0.00011 0.00467
Sc1 0.00088 0.00009 -0.00180
Y1 -0.00143 -0.00217 0.00234
Hg1 0.00298 0.00435 0.00087
Hg2 0.00245 0.00016 -0.00868

O19 moved by -0.00178 -0.00204 0.01475
O1 -0.01765 -0.00444 0.00058
O2 -0.00315 -0.00057 -0.00039
O3 -0.00025 0.00096 0.00093
O4 0.00254 -0.00092 0.00554
O5 -0.00440 -0.00129 -0.00325
O6 0.00285 0.00139 0.00673
O7 -0.00227 0.01679 0.01847
O8 0.00167 -0.01094 -0.00593
O9 -0.00689 0.00710 -0.00175
O10 -0.00512 0.00055 0.00401
O11 0.00075 -0.00058 -0.00063
O12 -0.00088 0.00125 -0.00158
O13 -0.00189 0.00162 0.00500
O14 0.00640 -0.00007 0.00747
O15 0.00223 -0.00668 -0.00941
O16 -0.02210 -0.00876 0.02015
O17 -0.00755 -0.00775 0.02330
O18 -0.00121 -0.00126 0.00579
O19 0.19510 0.01069 -0.20980
O20 -0.00027 -0.00101 0.00546
O21 -0.00188 -0.00268 0.00184
O22 -0.00233 0.00181 -0.00885
O23 0.00889 0.01438 0.01898
O24 0.00163 0.00088 0.00225
O25 -0.00156 -0.00185 0.00533
O26 -0.00448 0.00338 -0.00941
O27 -0.00133 0.00177 0.00356
O28 0.00046 0.00128 0.00254
Al1 0.00048 0.00174 0.00518
Al2 0.00619 0.00907 0.00288
Al3 -0.00688 -0.00260 -0.00855
Al4 0.00336 -0.00261 -0.01088
Al5 0.00456 -0.00120 0.00177
Al6 -0.00579 -0.00412 0.00715
Al7 -0.00029 -0.00017 -0.00667
Al8 -0.00474 0.00497 -0.01054
Al9 -0.05761 0.00300 0.07338
Al10 -0.06576 -0.05395 0.05536
Al11 -0.00523 0.00218 -0.01545
Al12 -0.00085 0.00136 -0.00333
Al13 -0.01870 0.03276 0.04342
Al14 0.00306 0.00074 0.00601
Al15 0.00069 -0.00443 -0.00623
Al16 0.00179 -0.00192 -0.00059
Sc1 0.00091 0.00476 -0.01301
Y1 0.00602 -0.00476 -0.00822
Hg1 -0.00229 -0.00254 0.00208
Hg2 0.00375 0.00266 -0.00067

O19 moved by 0.00178 0.00204 -0.01475
O1 0.01613 0.00422 0.00298
O2 -0.00192 0.00065 0.00074
O3 -0.00117 -0.00056 -0.00127
O4 -0.00126 -0.00099 -0.00633
O5 0.00185 0.00055 0.00250
O6 -0.00189 -0.00121 -0.00984
O7 0.00380 -0.01691 -0.01967
O8 -0.00100 0.01073 0.00621
O9 0.00768 -0.00654 0.00862
O10 0.00110 -0.00287 -0.00156
O11 -0.00199 -0.00254 -0.00322
O12 0.00276 0.00173 -0.00341
O13 0.00079 -0.00014 -0.00596
O14 -0.00700 0.00086 -0.00635
O15 0.00070 0.00551 0.00708
O16 0.01967 0.01429 -0.02040
O17 0.00817 0.00990 -0.02056
O18 0.00068 0.00116 -0.00532
O19 -0.19039 -0.01566 0.20492
O20 0.00045 0.00092 -0.00495
O21 0.00127 0.00212 -0.00201
O22 0.00183 -0.00118 0.00720
O23 0.00459 -0.02265 -0.00707
O24 -0.00169 -0.00036 -0.00096
O25 -0.00131 0.00026 -0.00749
O26 0.00437 -0.00465 0.01004
O27 0.00122 0.00016 -0.00532
O28 -0.00091 0.00002 -0.00477
Al1 -0.00539 -0.00141 -0.00066
Al2 -0.00465 -0.00810 -0.00209
Al3 0.00527 0.00236 0.00938
Al4 -0.00303 0.00251 0.01223
Al5 -0.00288 -0.00033 -0.00241
Al6 0.00148 0.00387 -0.00516
Al7 0.00076 -0.00161 0.00671
Al8 0.00644 -0.00349 0.01118
Al9 0.05265 -0.00130 -0.07146
Al10 0.06766 0.05682 -0.05781
Al11 -0.00079 -0.00077 0.00479
Al12 0.00061 0.00040 0.00453
Al13 0.01439 -0.03238 -0.04435
Al14 -0.00070 0.00018 -0.00476
Al15 -0.00163 0.00495 0.00934
Al16 -0.00178 0.00025 0.00821
Sc1 -0.00080 -0.00944 0.01354
Y1 -0.00143 0.00609 0.00498
Hg1 0.00236 0.00091 -0.00351
Hg2 0.00491 0.00365 -0.00645

O20 moved by 0.01500 0.00000 -0.00002
O1 0.00291 0.00312 -0.00105
O2 -0.00513 0.00444 -0.00196
O3 -0.00325 -0.00208 -0.00145
O4 -0.00509 0.00571 0.00085
O5 -0.00133 -0.00308 -0.00346
O6 0.01668 -0.01978 0.00054
O7 0.00237 0.00084 0.00148
O8 0.00261 -0.00053 0.00138
O9 0.00175 0.00118 0.00426
O10 -0.00044 0.00259 -0.00044
O11 0.00042 -0.00370 0.01261
O12 0.00622 0.00213 -0.00142
O13 -0.00661 0.00617 0.00057
O14 -0.01209 -0.00291 0.00681
O15 0.00118 0.00005 -0.00066
O16 -0.00113 0.00014 -0.00300
O17 0.00688 0.00033 0.00441
O18 0.02874 0.01015 0.00307
O19 0.00133 0.00012 0.00069
O20 -0.30981 -0.04890 0.05407
O21 0.02276 -0.00143 -0.04534
O22 -0.00171 0.00000 -0.00140
O23 0.01099 -0.00240 0.00314
O24 0.00379 0.01655 0.02400
O25 0.05243 0.01761 -0.01040
O26 -0.00156 -0.00059 -0.00369
O27 0.00570 0.00252 -0.00097
O28 0.02384 -0.01999 0.00226
Al1 0.00031 0.00065 0.00572
Al2 -0.01164 0.00312 0.00364
Al3 0.00645 0.00216 -0.00292
Al4 -0.01265 -0.00466 0.00300
Al5 0.00044 -0.00057 0.00037
Al6 -0.00679 -0.00299 -0.00330
Al7 0.07407 0.04196 -0.03035
Al8 0.05706 -0.00198 0.01610
Al9 -0.00313 -0.00090 -0.00302
Al10 -0.00044 -0.00014 0.00062
Al11 -0.02464 0.00629 -0.00720
Al12 0.04022 -0.00362 -0.00981
Al13 -0.00366 0.00008 -0.00062
Al14 0.00836 -0.00639 0.00666
Al15 -0.00459 -0.01150 -0.00294
Al16 -0.00331 0.00196 0.00723
Sc1 0.00594 0.00103 0.00225
Y1 0.03225 0.00807 -0.02266
Hg1 -0.00186 -0.00125 -0.00187
Hg2 0.00513 0.00042 -0.00570

O20 moved by -0.01500 0.00000 0.00002
O1 -0.00438 -0.00333 0.00472
O2 0.00008 -0.00441 0.00221
O3 0.00177 0.00247 0.00115
O4 0.00646 -0.00740 -0.00165
O5 -0.00122 0.00233 0.00271
O6 -0.01591 0.02042 -0.00371
O7 -0.00073 -0.00127 -0.00298
O8 -0.00194 0.00031 -0.00100
O9 -0.00109 -0.00050 0.00274
O10 -0.00359 -0.00491 0.00290
O11 -0.00167 0.00057 -0.01631
O12 -0.00429 0.00085 -0.00355
O13 0.00541 -0.00483 -0.00152
O14 0.01143 0.00343 -0.00542
O15 0.00178 -0.00112 -0.00171
O16 -0.00171 0.00519 0.00305
O17 -0.00601 0.00209 -0.00219
O18 -0.02864 -0.00989 -0.00255
O19 -0.00110 -0.00039 0.00107
O20 0.31308 0.04408 -0.04598
O21 -0.02327 0.00085 0.04446
O22 0.00138 0.00072 -0.00017
O23 0.00256 -0.00559 0.00894
O24 -0.00361 -0.01599 -0.02268
O25 -0.05678 -0.01981 0.00847
O26 0.00166 -0.00089 0.00425
O27 -0.00578 -0.00060 -0.00082
O28 -0.02406 0.02079 -0.00443
Al1 -0.00527 -0.00025 -0.00113
Al2 0.01314 -0.00219 -0.00296
Al3 -0.00806 -0.00237 0.00378
Al4 0.01291 0.00453 -0.00150
Al5 0.00127 -0.00100 -0.00112
Al6 0.00241 0.00273 0.00510
Al7 -0.07051 -0.03911 0.02768
Al8 -0.06119 0.00499 -0.02001
Al9 0.00465 0.00123 0.00019
Al10 -0.00020 0.00068 -0.00351
Al11 0.01864 -0.00484 -0.00362
Al12 -0.04037 0.00458 0.01034
Al13 -0.00023 -0.00082 -0.00142
Al14 -0.00595 0.00728 -0.00562
Al15 0.00347 0.01211 0.00616
Al16 0.00340 -0.00358 0.00041
Sc1 -0.00585 -0.00570 -0.00170
Y1 -0.02756 -0.00691 0.01986
Hg1 0.00194 -0.00038 0.00046
Hg2 0.00354 0.00589 -0.00136

O20 moved by -0.00192 0.01488 0.00000
O1 -0.00140 -0.00185 0.00197
O2 -0.00277 0.00294 -0.00083
O3 -0.00270 0.00760 0.00140
O4 0.00517 0.03733 0.00117
O5 -0.00118 0.00019 -0.00004
O6 -0.02291 0.02566 -0.00302
O7 0.00042 0.00655 -0.00088
O8 0.00172 -0.00134 0.00193
O9 0.00079 0.00158 0.00352
O10 0.00136 0.00111 -0.00103
O11 -0.00349 -0.00656 -0.00569
O12 0.00245 0.00323 -0.00120
O13 0.00492 0.03412 0.00010
O14 -0.00231 0.02110 -0.04110
O15 0.00096 0.00125 -0.00006
O16 -0.00183 0.00128 0.00302
O17 -0.00194 -0.00192 -0.00117
O18 0.00659 -0.00365 0.00190
O19 -0.00091 -0.00057 -0.00023
O20 -0.00920 -0.28036 0.04475
O21 -0.00489 -0.01149 0.00958
O22 0.00148 0.00325 -0.00371
O23 0.00811 -0.00347 0.00465
O24 0.01629 0.01142 0.02644
O25 0.01044 -0.00767 -0.00363
O26 0.00019 -0.00220 -0.00296
O27 -0.00049 0.00738 -0.00045
O28 -0.02091 0.01804 -0.00319
Al1 -0.00210 -0.00023 0.00190
Al2 0.00183 0.00219 -0.00014
Al3 0.00585 -0.02138 -0.00114
Al4 0.00434 -0.00237 0.00387
Al5 0.00014 -0.00450 -0.00123
Al6 -0.00458 -0.00565 -0.00363
Al7 0.03667 0.07302 -0.02634
Al8 -0.00680 0.03861 -0.00505
Al9 0.00123 -0.00038 0.00041
Al10 0.00091 -0.00128 -0.00078
Al11 -0.00148 0.00963 -0.00210
Al12 -0.01589 0.05905 0.02123
Al13 -0.00182 0.00161 0.00053
Al14 -0.00711 0.00695 0.00754
Al15 -0.00952 -0.00528 0.00068
Al16 -0.00318 -0.01412 0.00363
Sc1 0.00447 -0.02053 -0.00654
Y1 0.00901 0.02024 -0.01908
Hg1 0.00011 -0.00233 0.00004
Hg2 0.00396 0.00377 -0.00493

O20 moved by 0.00192 -0.01488 0.00000
O1 -0.00010 0.00157 0.00175
O2 -0.00231 -0.00280 0.00116
O3 0.00129 -0.00719 -0.00177
O4 -0.00413 -0.04016 -0.00201
O5 -0.00136 -0.00089 -0.00067
O6 0.02329 -0.02518 -0.00016
O7 0.00116 -0.00700 -0.00067
O8 -0.00107 0.00114 -0.00157
O9 -0.00014 -0.00090 0.00348
O10 -0.00533 -0.00350 0.00350
O11 0.00219 0.00351 0.00178
O12 -0.00052 -0.00020 -0.00374
O13 -0.00583 -0.03194 -0.00106
O14 0.00155 -0.02025 0.04147
O15 0.00200 -0.00231 -0.00231
O16 -0.00105 0.00402 -0.00292
O17 0.00279 0.00428 0.00344
O18 -0.00721 0.00345 -0.00145
O19 0.00111 0.00027 0.00198
O20 0.00325 0.28298 -0.03612
O21 0.00393 0.01104 -0.00930
O22 -0.00178 -0.00252 0.00210
O23 0.00542 -0.00451 0.00734
O24 -0.01644 -0.01070 -0.02526
O25 -0.01302 0.00637 0.00141
O26 -0.00006 0.00071 0.00352
O27 0.00038 -0.00545 -0.00131
O28 0.02099 -0.01693 0.00104
Al1 -0.00288 0.00060 0.00266
Al2 -0.00024 -0.00131 0.00077
Al3 -0.00740 0.02123 0.00212
Al4 -0.00401 0.00241 -0.00246
Al5 0.00151 0.00291 0.00051
Al6 0.00022 0.00539 0.00545
Al7 -0.03224 -0.07207 0.02411
Al8 0.00805 -0.03731 0.00533
Al9 0.00033 0.00076 -0.00324
Al10 -0.00154 0.00181 -0.00210
Al11 -0.00463 -0.00830 -0.00854
Al12 0.01871 -0.06342 -0.02475
Al13 -0.00206 -0.00234 -0.00254
Al14 0.00938 -0.00592 -0.00649
Al15 0.00866 0.00568 0.00249
Al16 0.00310 0.01245 0.00406
Sc1 -0.00429 0.01591 0.00683
Y1 -0.00434 -0.01867 0.01581
Hg1 -0.00004 0.00068 -0.00146
Hg2 0.00469 0.00257 -0.00213

O20 moved by -0.00178 -0.00204 0.01475
O1 -0.00424 -0.00427 0.00999
O2 0.00115 -0.01348 0.00427
O3 -0.00144 0.00103 -0.00338
O4 0.00045 -0.00933 -0.01215
O5 -0.00081 0.00225 0.00648
O6 -0.00001 -0.00020 -0.01261
O7 0.00273 0.00094 -0.00252
O8 0.00057 -0.00093 0.00646
O9 -0.00002 0.00046 0.00748
O10 -0.00553 -0.00524 -0.00078
O11 0.01896 -0.00039 0.01392
O12 0.00226 0.00350 -0.00437
O13 0.00188 -0.00158 -0.01084
O14 0.00779 -0.04089 0.04038
O15 0.00008 0.00016 0.00443
O16 -0.00479 0.01134 0.00562
O17 0.00125 0.00004 -0.00047
O18 -0.00213 0.00248 -0.00867
O19 -0.00034 -0.00018 0.00623
O20 0.09243 0.09161 -0.33003
O21 -0.04415 0.00499 0.04673
O22 -0.00094 -0.00252 0.00680
O23 0.00216 -0.00644 0.00872
O24 0.02467 0.02993 0.02519
O25 -0.01899 -0.00631 -0.01311
O26 0.00120 -0.00041 0.01290
O27 -0.00077 -0.00087 -0.00456
O28 0.00056 -0.00241 -0.01023
Al1 -0.00338 0.00116 -0.00906
Al2 0.01205 -0.00344 -0.00863
Al3 -0.00661 0.01133 0.01426
Al4 0.00158 0.00076 0.00758
Al5 0.00274 -0.00058 -0.00450
Al6 -0.00606 -0.00492 -0.00983
Al7 -0.03849 -0.03999 0.06094
Al8 0.00332 -0.00753 0.04937
Al9 0.00126 0.00223 -0.00660
Al10 -0.00046 0.00027 -0.01133
Al11 -0.00365 -0.00034 0.00202
Al12 -0.01212 0.00507 0.05171
Al13 -0.00113 -0.00038 -0.01086
Al14 0.00489 0.00454 -0.02029
Al15 -0.00330 0.00030 0.01724
Al16 0.00068 0.00114 0.01097
Sc1 -0.00101 -0.00344 0.00983
Y1 -0.02770 -0.01794 0.07625
Hg1 -0.00011 0.00119 -0.00235
Hg2 0.00351 -0.00276 -0.00851

O20 moved by 0.00178 0.00204 -0.01475
O1 0.00277 0.00406 -0.00626
O2 -0.00608 0.01315 -0.00402
O3 -0.00001 -0.00059 0.00317
O4 0.00088 0.00757 0.01121
O5 -0.00171 -0.00301 -0.00717
O6 0.00113 0.00015 0.00943
O7 -0.00113 -0.00141 0.00110
O8 0.00009 0.00069 -0.00602
O9 0.00068 0.00023 -0.00042
O10 0.00152 0.00288 0.00335
O11 -0.01965 -0.00270 -0.01748
O12 -0.00036 -0.00053 -0.00050
O13 -0.00301 0.00277 0.00983
O14 -0.00879 0.04268 -0.04008
O15 0.00285 -0.00123 -0.00674
O16 0.00187 -0.00577 -0.00555
O17 -0.00036 0.00237 0.00283
O18 0.00133 -0.00268 0.00904
O19 0.00053 -0.00009 -0.00442
O20 -0.09182 -0.09126 0.32860
O21 0.04458 -0.00573 -0.04766
O22 0.00066 0.00327 -0.00835
O23 0.01116 -0.00161 0.00324
O24 -0.02495 -0.02968 -0.02388
O25 0.01617 0.00481 0.01058
O26 -0.00108 -0.00109 -0.01216
O27 0.00068 0.00277 0.00280
O28 -0.00126 0.00392 0.00789
Al1 -0.00161 -0.00071 0.01351
Al2 -0.01055 0.00434 0.00920
Al3 0.00506 -0.01151 -0.01361
Al4 -0.00133 -0.00077 -0.00629
Al5 -0.00107 -0.00098 0.00366
Al6 0.00168 0.00465 0.01155
Al7 0.04226 0.04172 -0.06179
Al8 -0.00399 0.00937 -0.04966
Al9 0.00029 -0.00190 0.00366
Al10 -0.00016 0.00024 0.00838
Al11 -0.00231 0.00170 -0.01232
Al12 0.01276 -0.00558 -0.05141
Al13 -0.00268 -0.00034 0.00872
Al14 -0.00261 -0.00363 0.02125
Al15 0.00225 0.00021 -0.01414
Al16 -0.00061 -0.00282 -0.00346
Sc1 0.00109 -0.00117 -0.00886
Y1 0.02952 0.01701 -0.07313
Hg1 0.00018 -0.00278 0.00099
Hg2 0.00513 0.00898 0.00148

O21 moved by 0.01500 0.00000 -0.00002
O1 0.00589 0.01851 -0.02592
O2 -0.00409 0.00168 -0.00108
O3 -0.00691 0.00080 0.00024
O4 0.00096 0.00244 -0.00240
O5 -0.00699 -0.00793 -0.01015
O6 0.00649 0.00014 -0.00214
O7 0.00701 0.00113 0.00041
O8 0.00585 -0.00149 -0.00166
O9 0.00177 0.00102 0.00217
O10 -0.00670 0.00815 0.00333
O11 -0.00341 -0.00245 -0.00377
O12 0.01729 -0.01125 -0.00094
O13 -0.00371 -0.00223 -0.00312
O14 0.03954 -0.04599 -0.00432
O15 0.00143 0.00040 -0.00037
O16 -0.00092 0.00204 -0.00114
O17 0.03004 0.01463 0.00303
O18 0.00115 0.00445 0.01230
O19 0.00418 0.00075 -0.00013
O20 0.02311 -0.00150 -0.04203
O21 -0.27422 0.00767 0.11480
O22 -0.00352 -0.00163 0.00100
O23 0.00886 -0.00339 0.00614
O24 0.02829 0.01467 -0.00138
O25 0.00471 -0.00076 -0.00140
O26 0.00200 -0.00130 0.00818
O27 0.00192 0.00111 0.00062
O28 -0.00312 -0.00397 0.00457
Al1 0.00363 -0.00343 0.00121
Al2 0.05960 -0.00308 -0.02314
Al3 -0.00378 0.00731 0.00476
Al4 -0.00439 -0.00700 -0.00400
Al5 0.00619 0.00292 0.00021
Al6 -0.01133 -0.00362 -0.00307
Al7 0.03772 -0.00203 -0.00574
Al8 -0.02251 0.00416 -0.00024
Al9 -0.00543 -0.00893 -0.00079
Al10 -0.00112 0.00059 -0.00143
Al11 -0.00464 0.00292 -0.00843
Al12 0.04248 0.01154 -0.01280
Al13 -0.00852 -0.00029 -0.00039
Al14 0.03459 0.00739 -0.00998
Al15 -0.01065 -0.00412 0.00221
Al16 0.00535 0.00190 0.00094
Sc1 0.00014 -0.00165 0.00295
Y1 0.00149 -0.00232 0.00503
Hg1 -0.00071 -0.00104 -0.00019
Hg2 0.00498 0.00304 -0.00190

O21 moved by -0.01500 0.00000 0.00002
O1 -0.00757 -0.01862 0.02935
O2 -0.00096 -0.00163 0.00134
O3 0.00548 -0.00033 -0.00053
O4 0.00033 -0.00438 0.00163
O5 0.00436 0.00723 0.00941
O6 -0.00552 0.00003 -0.00093
O7 -0.00543 -0.00160 -0.00190
O8 -0.00519 0.00128 0.00195
O9 -0.00114 -0.00037 0.00482
O10 0.00257 -0.01067 -0.00084
O11 0.00218 -0.00065 -0.00010
O12 -0.01523 0.01389 -0.00399
O13 0.00263 0.00368 0.00215
O14 -0.04078 0.04781 0.00541
O15 0.00155 -0.00148 -0.00202
O16 -0.00192 0.00330 0.00118
O17 -0.02848 -0.01181 -0.00077
O18 -0.00178 -0.00453 -0.01185
O19 -0.00397 -0.00103 0.00185
O20 -0.02293 0.00147 0.04314
O21 0.26841 -0.00644 -0.11145
O22 0.00322 0.00235 -0.00259
O23 0.00465 -0.00460 0.00586
O24 -0.02889 -0.01447 0.00278
O25 -0.00757 -0.00080 -0.00073
O26 -0.00185 -0.00017 -0.00767
O27 -0.00204 0.00078 -0.00237
O28 0.00260 0.00531 -0.00679
Al1 -0.00862 0.00381 0.00337
Al2 -0.05195 0.00239 0.01926
Al3 0.00215 -0.00750 -0.00396
Al4 0.00479 0.00691 0.00531
Al5 -0.00447 -0.00442 -0.00094
Al6 0.00698 0.00345 0.00503
Al7 -0.03711 0.00042 0.00592
Al8 0.02416 -0.00276 0.00078
Al9 0.00709 0.00924 -0.00196
Al10 0.00046 -0.00005 -0.00143
Al11 -0.00134 -0.00155 -0.00221
Al12 -0.04304 -0.01149 0.01514
Al13 0.00463 -0.00047 -0.00160
Al14 -0.03235 -0.00607 0.01052
Al15 0.00967 0.00470 0.00080
Al16 -0.00531 -0.00349 0.00664
Sc1 -0.00003 -0.00295 -0.00242
Y1 0.00309 0.00358 -0.00820
Hg1 0.00078 -0.00059 -0.00119
Hg2 0.00368 0.00326 -0.00514

O21 moved by -0.00192 0.01488 0.00000
O1 0.01839 0.00623 -0.02630
O2 -0.00132 -0.00044 0.00185
O3 0.00160 0.03208 -0.00295
O4 0.00325 0.00198 -0.00298
O5 -0.00605 0.01457 0.02817
O6 -0.00113 0.00221 0.00328
O7 -0.00048 0.00745 -0.00071
O8 -0.00072 -0.00392 0.00237
O9 0.00002 0.00621 0.00293
O10 0.00597 0.03601 0.00517
O11 -0.00047 -0.00297 -0.00348
O12 -0.01508 0.01747 -0.00327
O13 -0.00209 0.00771 0.00287
O14 -0.05002 0.03952 0.00793
O15 0.00303 0.00140 -0.00019
O16 -0.00109 0.00322 -0.00020
O17 0.00479 -0.00366 0.00231
O18 0.00432 -0.00255 0.00988
O19 0.00169 0.00134 -0.00094
O20 -0.00382 -0.01133 0.00925
O21 0.04350 -0.25621 -0.00883
O22 -0.00091 0.00816 -0.00349
O23 0.00609 -0.00501 0.00471
O24 0.01026 -0.00118 -0.00175
O25 -0.00250 -0.00374 -0.00283
O26 -0.00092 -0.00521 -0.00248
O27 0.00030 0.00656 0.00109
O28 -0.00638 0.00982 -0.02130
Al1 -0.01021 0.00469 -0.00489
Al2 -0.00685 0.03786 0.00232
Al3 -0.00349 -0.01889 -0.00281
Al4 -0.00589 -0.00264 -0.00395
Al5 0.00699 -0.02005 -0.00097
Al6 -0.00060 -0.00370 -0.00386
Al7 -0.00860 0.04199 0.00873
Al8 0.00621 0.01431 -0.00478
Al9 -0.00601 -0.00655 0.00011
Al10 -0.00011 -0.00357 -0.00022
Al11 -0.00070 0.00975 -0.00165
Al12 0.00153 0.04575 -0.00787
Al13 -0.00224 0.00274 0.00062
Al14 0.00310 0.01764 0.01453
Al15 0.00195 -0.00322 0.00693
Al16 0.00714 -0.01869 0.00364
Sc1 -0.00038 -0.00648 -0.00165
Y1 0.00236 0.00283 -0.00106
Hg1 0.00124 -0.00078 -0.00053
Hg2 0.00433 0.00129 -0.00268

O21 moved by 0.00192 -0.01488 0.00000
O1 -0.01987 -0.00686 0.02985
O2 -0.00374 0.00051 -0.00157
O3 -0.00314 -0.03235 0.00271
O4 -0.00201 -0.00388 0.00222
O5 0.00359 -0.01534 -0.02936
O6 0.00204 -0.00208 -0.00635
O7 0.00206 -0.00791 -0.00080
O8 0.00137 0.00374 -0.00201
O9 0.00064 -0.00555 0.00402
O10 -0.00959 -0.03744 -0.00256
O11 -0.00077 -0.00012 -0.00037
O12 0.01733 -0.01458 -0.00168
O13 0.00095 -0.00626 -0.00372
O14 0.04794 -0.03812 -0.00682
O15 -0.00007 -0.00245 -0.00220
O16 -0.00176 0.00210 0.00024
O17 -0.00410 0.00590 -0.00006
O18 -0.00487 0.00232 -0.00951
O19 -0.00150 -0.00165 0.00268
O20 0.00431 0.01111 -0.00902
O21 -0.03981 0.25292 0.00501
O22 0.00060 -0.00743 0.00181
O23 0.00744 -0.00296 0.00732
O24 -0.01023 0.00183 0.00307
O25 -0.00034 0.00220 0.00066
O26 0.00112 0.00368 0.00313
O27 -0.00036 -0.00462 -0.00278
O28 0.00599 -0.00854 0.01936
Al1 0.00524 -0.00439 0.00943
Al2 0.00884 -0.03684 -0.00185
Al3 0.00203 0.01868 0.00354
Al4 0.00611 0.00271 0.00527
Al5 -0.00536 0.01843 0.00041
Al6 -0.00377 0.00343 0.00576
Al7 0.00797 -0.04049 -0.00521
Al8 -0.00442 -0.01277 0.00539
Al9 0.00757 0.00704 -0.00284
Al10 -0.00050 0.00411 -0.00262
Al11 -0.00533 -0.00842 -0.00899
Al12 -0.00402 -0.04675 0.01165
Al13 -0.00167 -0.00348 -0.00264
Al14 -0.00174 -0.01460 -0.01525
Al15 -0.00295 0.00369 -0.00383
Al16 -0.00716 0.01699 0.00381
Sc1 0.00052 0.00189 0.00213
Y1 0.00223 -0.00160 -0.00211
Hg1 -0.00118 -0.00086 -0.00088
Hg2 0.00432 0.00503 -0.00437

O21 moved by -0.00178 -0.00204 0.01475
O1 -0.03978 -0.04001 0.04576
O2 -0.00190 -0.00041 0.00728
O3 0.00039 -0.00577 -0.00729
O4 -0.00168 -0.00536 -0.00039
O5 -0.00764 0.02606 0.02188
O6 -0.00028 0.00177 -0.00510
O7 -0.00078 -0.00199 -0.00469
O8 -0.00360 0.00339 0.00012
O9 -0.00199 -0.00290 0.00267
O10 -0.00192 -0.00679 -0.01016
O11 -0.00036 -0.00046 0.00575
O12 0.00028 0.00147 -0.01098
O13 -0.00109 0.00239 -0.00115
O14 0.00176 0.00186 -0.01550
O15 0.00325 0.00062 -0.00077
O16 -0.00249 0.00291 0.00507
O17 -0.00677 0.00043 -0.00945
O18 0.01209 0.01219 0.01651
O19 -0.00398 -0.00297 0.00246
O20 -0.04725 0.00548 0.04776
O21 0.14204 0.04102 -0.28053
O22 0.00272 -0.00258 -0.00132
O23 0.00829 -0.00444 0.01220
O24 -0.00700 -0.00353 -0.00757
O25 -0.00367 -0.00263 -0.00135
O26 0.01065 -0.00140 0.01399
O27 0.00023 0.00023 -0.00336
O28 0.00845 -0.01743 0.01914
Al1 -0.00992 -0.00552 -0.01004
Al2 -0.02263 -0.00558 0.05227
Al3 0.00040 0.00246 0.00513
Al4 -0.00242 -0.00371 0.01119
Al5 0.00171 -0.00513 0.01125
Al6 -0.00032 0.00018 0.00822
Al7 -0.00799 -0.00566 0.04494
Al8 0.01208 -0.00518 0.01369
Al9 0.01188 0.01240 0.01058
Al10 -0.00111 0.00131 -0.00630
Al11 -0.00768 0.00179 -0.01826
Al12 -0.01833 -0.01966 0.05211
Al13 -0.00367 -0.00146 -0.00680
Al14 -0.01808 0.01615 0.01770
Al15 0.00137 0.00355 0.00563
Al16 -0.00471 0.00691 0.01166
Sc1 0.00114 -0.00291 -0.00682
Y1 0.00507 0.00610 -0.01977
Hg1 0.00041 -0.00042 -0.00636
Hg2 0.00480 0.00320 -0.01092

O21 moved by 0.00178 0.00204 -0.01475
O1 0.03936 0.04087 -0.04335
O2 -0.00315 0.00041 -0.00703
O3 -0.00178 0.00634 0.00692
O4 0.00293 0.00340 -0.00046
O5 0.00530 -0.02737 -0.02298
O6 0.00121 -0.00160 0.00188
O7 0.00238 0.00150 0.00321
O8 0.00425 -0.00362 0.00031
O9 0.00266 0.00363 0.00443
O10 -0.00213 0.00419 0.01268
O11 -0.00087 -0.00264 -0.00961
O12 0.00143 0.00168 0.00607
O13 -0.00002 -0.00091 0.00010
O14 -0.00201 -0.00150 0.01644
O15 -0.00030 -0.00170 -0.00158
O16 -0.00037 0.00245 -0.00502
O17 0.00743 0.00186 0.01177
O18 -0.01239 -0.01203 -0.01591
O19 0.00423 0.00271 -0.00066
O20 0.04612 -0.00534 -0.04609
O21 -0.14221 -0.04181 0.28003
O22 -0.00304 0.00333 -0.00022
O23 0.00522 -0.00355 -0.00019
O24 0.00705 0.00410 0.00879
O25 0.00077 0.00104 -0.00090
O26 -0.01068 -0.00006 -0.01359
O27 -0.00032 0.00169 0.00152
O28 -0.00872 0.01829 -0.02098
Al1 0.00498 0.00598 0.01463
Al2 0.02751 0.00575 -0.05341
Al3 -0.00200 -0.00259 -0.00417
Al4 0.00273 0.00368 -0.00964
Al5 -0.00005 0.00355 -0.01221
Al6 -0.00400 -0.00040 -0.00650
Al7 0.00768 0.00620 -0.04277
Al8 -0.01024 0.00653 -0.01277
Al9 -0.01039 -0.01208 -0.01364
Al10 0.00048 -0.00079 0.00339
Al11 0.00160 -0.00043 0.00763
Al12 0.01552 0.01773 -0.04839
Al13 -0.00019 0.00073 0.00473
Al14 0.01955 -0.01312 -0.01896
Al15 -0.00229 -0.00300 -0.00237
Al16 0.00468 -0.00852 -0.00384
Sc1 -0.00101 -0.00169 0.00742
Y1 -0.00043 -0.00478 0.01653
Hg1 -0.00036 -0.00121 0.00494
Hg2 0.00386 0.00307 0.00388

O22 moved by 0.01500 0.00000 -0.00002
O1 0.02298 -0.02538 0.00624
O2 -0.00491 -0.00073 0.00178
O3 -0.00797 -0.00152 -0.00336
O4 0.00069 -0.00119 0.00079
O5 -0.00694 0.00374 -0.00215
O6 0.00232 -0.00018 -0.00020
O7 0.00763 -0.00116 -0.00043
O8 0.00644 0.00055 -0.00187
O9 0.04223 0.01610 0.00550
O10 0.00803 -0.00489 0.02184
O11 -0.00135 -0.00246 -0.00314
O12 0.00237 0.00390 0.00003
O13 -0.00420 0.00038 0.00040
O14 -0.00277 0.00915 -0.01633
O15 0.01912 -0.01945 0.00111
O16 -0.00358 0.00153 0.01875
O17 0.00534 0.00106 0.00266
O18 0.00071 -0.00221 0.00201
O19 0.02962 0.01114 0.00385
O20 -0.00145 0.00141 -0.00056
O21 -0.00369 -0.00147 0.00230
O22 -0.34588 -0.01756 -0.17246
O23 0.00922 -0.00117 0.00845
O24 0.00119 0.00040 -0.00025
O25 -0.00025 -0.00028 -0.00021
O26 -0.00462 0.00931 0.00132
O27 0.00238 0.00267 0.00108
O28 -0.00102 0.00037 -0.00150
Al1 0.00901 0.00514 0.00241
Al2 -0.00195 0.00476 -0.00357
Al3 -0.00083 0.00289 0.00675
Al4 -0.00732 0.00084 -0.00250
Al5 0.06587 0.04800 0.03387
Al6 -0.01640 -0.00498 0.00313
Al7 0.00845 0.00223 -0.00176
Al8 -0.00298 -0.00120 0.00099
Al9 -0.02165 0.00440 0.00102
Al10 0.15873 -0.02171 0.08708
Al11 -0.00491 0.00137 -0.00643
Al12 0.00188 0.00114 -0.00002
Al13 -0.00722 -0.00983 -0.00372
Al14 0.03814 -0.01251 0.01154
Al15 -0.00350 -0.00050 0.00117
Al16 0.00351 -0.00461 0.00005
Sc1 0.00284 0.00186 -0.00483
Y1 0.00504 -0.00159 -0.00401
Hg1 -0.00154 -0.00218 -0.00056
Hg2 0.00317 0.00438 0.00382

O22 moved by -0.01500 0.00000 0.00002
O1 -0.02426 0.02466 -0.00254
O2 -0.00014 0.00079 -0.00153
O3 0.00661 0.00172 0.00278
O4 0.00061 -0.00073 -0.00159
O5 0.00436 -0.00460 0.00142
O6 -0.00135 0.00033 -0.00292
O7 -0.00603 0.00069 -0.00095
O8 -0.00580 -0.00075 0.00224
O9 -0.04067 -0.01496 0.00157
O10 -0.01200 0.00250 -0.01910
O11 0.00010 -0.00066 -0.00073
O12 -0.00052 -0.00091 -0.00493
O13 0.00307 0.00111 -0.00139
O14 0.00229 -0.00826 0.01728
O15 -0.01636 0.01878 -0.00362
O16 0.00089 0.00380 -0.01868
O17 -0.00448 0.00134 -0.00035
O18 -0.00122 0.00211 -0.00157
O19 -0.03000 -0.01170 -0.00229
O20 0.00163 -0.00147 0.00105
O21 0.00305 0.00091 -0.00242
O22 0.35564 0.01146 0.17877
O23 0.00431 -0.00683 0.00353
O24 -0.00123 0.00014 0.00160
O25 -0.00261 -0.00129 -0.00196
O26 0.00490 -0.01070 -0.00072
O27 -0.00248 -0.00075 -0.00283
O28 0.00055 0.00092 -0.00076
Al1 -0.01407 -0.00487 0.00216
Al2 0.00351 -0.00384 0.00423
Al3 -0.00085 -0.00309 -0.00594
Al4 0.00761 -0.00088 0.00388
Al5 -0.06270 -0.04582 -0.03222
Al6 0.01209 0.00467 -0.00137
Al7 -0.00791 -0.00403 0.00184
Al8 0.00469 0.00258 -0.00030
Al9 0.02329 -0.00398 -0.00398
Al10 -0.17137 0.02493 -0.09975
Al11 -0.00111 0.00002 -0.00419
Al12 -0.00214 0.00066 0.00123
Al13 0.00326 0.00923 0.00174
Al14 -0.03630 0.01388 -0.01064
Al15 0.00253 0.00103 0.00192
Al16 -0.00342 0.00294 0.00760
Sc1 -0.00270 -0.00644 0.00539
Y1 -0.00045 0.00284 0.00080
Hg1 0.00162 0.00054 -0.00082
Hg2 0.00554 0.00194 -0.01085

O22 moved by -0.00192 0.01488 0.00000
O1 -0.02757 0.02297 -0.00495
O2 -0.00359 0.00404 -0.00142
O3 -0.00203 0.00958 0.02597
O4 -0.00123 -0.00092 0.00144
O5 0.00718 0.03418 0.00432
O6 0.00192 -0.00214 -0.00475
O7 0.00020 -0.00393 0.00185
O8 0.00036 0.00722 -0.00011
O9 0.00959 -0.00477 0.00514
O10 -0.00639 -0.00664 -0.00511
O11 -0.00140 -0.00164 -0.00057
O12 0.00433 0.00264 0.00034
O13 -0.00062 -0.00282 -0.00155
O14 0.01008 0.00741 -0.02542
O15 -0.02297 0.01887 -0.00511
O16 -0.00120 -0.00799 -0.00183
O17 -0.00083 0.00182 -0.00236
O18 -0.00035 0.00019 -0.00085
O19 0.00769 -0.00558 0.00281
O20 -0.00007 0.00262 -0.00221
O21 -0.00185 0.00741 -0.00249
O22 0.02683 -0.33373 0.03194
O23 0.00833 -0.00265 0.00819
O24 -0.00010 0.00403 0.00184
O25 -0.00118 0.00028 -0.00087
O26 0.00837 0.03526 0.00938
O27 -0.00049 -0.00075 -0.00163
O28 0.00092 0.00329 0.00157
Al1 0.00637 -0.02512 0.00850
Al2 -0.00240 -0.01595 -0.00135
Al3 0.00095 0.01257 -0.00140
Al4 0.00110 0.00176 0.00213
Al5 0.03816 0.08938 0.03187
Al6 0.00252 -0.00410 -0.00607
Al7 0.00393 -0.00133 0.00587
Al8 -0.00277 -0.00519 0.00403
Al9 0.00527 0.01245 0.00151
Al10 -0.04339 0.04323 -0.02977
Al11 -0.00298 -0.00052 -0.00596
Al12 0.00194 -0.00787 -0.00203
Al13 -0.00981 -0.00473 -0.00480
Al14 -0.01288 0.11017 -0.03102
Al15 -0.00078 -0.00019 0.00025
Al16 -0.00499 0.00371 0.00031
Sc1 0.00001 -0.00067 0.00343
Y1 0.00184 -0.00041 -0.00609
Hg1 -0.00087 -0.00241 0.00080
Hg2 0.00483 0.00693 -0.00372

O22 moved by 0.00192 -0.01488 0.00000
O1 0.02668 -0.02344 0.00872
O2 -0.00145 -0.00404 0.00159
O3 0.00061 -0.00923 -0.02601
O4 0.00249 -0.00103 -0.00223
O5 -0.00947 -0.03426 -0.00495
O6 -0.00098 0.00231 0.00166
O7 0.00140 0.00344 -0.00337
O8 0.00030 -0.00745 0.00047
O9 -0.00913 0.00530 0.00184
O10 0.00233 0.00437 0.00755
O11 0.00017 -0.00144 -0.00329
O12 -0.00241 0.00030 -0.00524
O13 -0.00049 0.00429 0.00061
O14 -0.01086 -0.00644 0.02661
O15 0.02542 -0.01984 0.00266
O16 -0.00157 0.01330 0.00219
O17 0.00171 0.00061 0.00469
O18 -0.00015 -0.00027 0.00130
O19 -0.00737 0.00546 -0.00104
O20 0.00025 -0.00268 0.00272
O21 0.00123 -0.00797 0.00246
O22 -0.03404 0.34477 -0.04392
O23 0.00515 -0.00532 0.00379
O24 0.00003 -0.00352 -0.00048
O25 -0.00169 -0.00184 -0.00129
O26 -0.00855 -0.03749 -0.00904
O27 0.00040 0.00266 -0.00014
O28 -0.00136 -0.00200 -0.00377
Al1 -0.01128 0.02549 -0.00382
Al2 0.00380 0.01685 0.00192
Al3 -0.00252 -0.01277 0.00230
Al4 -0.00080 -0.00183 -0.00074
Al5 -0.03230 -0.08734 -0.02923
Al6 -0.00682 0.00398 0.00790
Al7 -0.00345 -0.00052 -0.00587
Al8 0.00452 0.00659 -0.00337
Al9 -0.00379 -0.01222 -0.00434
Al10 0.04316 -0.04373 0.02705
Al11 -0.00305 0.00190 -0.00469
Al12 -0.00215 0.00967 0.00317
Al13 0.00606 0.00387 0.00283
Al14 0.01746 -0.12189 0.03820
Al15 -0.00019 0.00076 0.00285
Al16 0.00500 -0.00533 0.00730
Sc1 0.00013 -0.00383 -0.00292
Y1 0.00278 0.00160 0.00296
Hg1 0.00093 0.00079 -0.00216
Hg2 0.00384 -0.00066 -0.00337

O22 moved by -0.00178 -0.00204 0.01475
O1 0.00296 -0.00310 -0.00529
O2 -0.00230 -0.00153 0.00144
O3 -0.00401 0.02218 0.02472
O4 -0.00110 -0.00179 0.00498
O5 -0.00474 -0.00802 -0.00855
O6 -0.00137 0.00123 0.00691
O7 -0.00128 0.00151 -0.00259
O8 0.00173 -0.00131 -0.00286
O9 -0.00298 0.00050 -0.00440
O10 0.01592 -0.00444 0.02079
O11 -0.00206 -0.00030 0.00035
O12 0.00302 0.00362 -0.00432
O13 -0.00290 0.00146 0.00882
O14 -0.01887 -0.02536 0.03696
O15 0.01001 -0.00545 -0.00829
O16 0.01046 0.00157 0.03799
O17 0.00003 -0.00061 0.00030
O18 0.00086 -0.00223 0.00633
O19 0.00314 0.00168 -0.00646
O20 -0.00027 -0.00358 0.00781
O21 0.00214 -0.00358 -0.00074
O22 -0.12782 0.06540 -0.23750
O23 0.00696 -0.00384 0.00663
O24 -0.00137 -0.00114 0.00019
O25 -0.00139 -0.00015 0.00197
O26 0.00029 0.00269 -0.00536
O27 0.00136 0.00305 0.00364
O28 0.00200 0.00285 0.00512
Al1 -0.00253 0.00645 0.00410
Al2 0.00031 0.00340 0.00599
Al3 0.00925 -0.00396 -0.01337
Al4 -0.00566 0.00207 -0.00595
Al5 0.02081 0.01983 0.04704
Al6 -0.00385 -0.00031 0.00921
Al7 -0.00351 0.00408 -0.01179
Al8 0.00804 0.00677 -0.00686
Al9 -0.00394 -0.00070 0.00741
Al10 0.07607 -0.01963 0.07687
Al11 -0.00326 -0.00017 -0.01112
Al12 0.00304 -0.00352 -0.00459
Al13 -0.00366 -0.00128 0.00229
Al14 0.00890 -0.05180 0.05211
Al15 -0.00062 -0.00104 -0.00091
Al16 -0.00357 -0.00436 -0.00583
Sc1 0.00370 0.00627 -0.01586
Y1 0.00389 -0.00567 -0.00938
Hg1 0.00009 0.00053 -0.00118
Hg2 0.00808 0.00170 -0.00670

O22 moved by 0.00178 0.00204 -0.01475
O1 -0.00460 0.00303 0.00885
O2 -0.00277 0.00160 -0.00109
O3 0.00251 -0.02129 -0.02466
O4 0.00235 -0.00014 -0.00578
O5 0.00218 0.00722 0.00785
O6 0.00229 -0.00105 -0.01005
O7 0.00288 -0.00196 0.00102
O8 -0.00108 0.00111 0.00321
O9 0.00347 0.00011 0.01139
O10 -0.01956 0.00205 -0.01797
O11 0.00084 -0.00281 -0.00421
O12 -0.00112 -0.00063 -0.00066
O13 0.00180 0.00002 -0.00976
O14 0.01764 0.02545 -0.03510
O15 -0.00701 0.00425 0.00605
O16 -0.01374 0.00371 -0.03873
O17 0.00079 0.00299 0.00190
O18 -0.00137 0.00212 -0.00589
O19 -0.00279 -0.00189 0.00829
O20 0.00046 0.00346 -0.00727
O21 -0.00272 0.00301 0.00056
O22 0.13090 -0.06214 0.23575
O23 0.00657 -0.00413 0.00543
O24 0.00130 0.00163 0.00109
O25 -0.00149 -0.00143 -0.00415
O26 -0.00014 -0.00404 0.00600
O27 -0.00144 -0.00111 -0.00541
O28 -0.00243 -0.00154 -0.00733
Al1 -0.00238 -0.00612 0.00038
Al2 0.00120 -0.00251 -0.00520
Al3 -0.01076 0.00369 0.01421
Al4 0.00593 -0.00212 0.00739
Al5 -0.01856 -0.02078 -0.04816
Al6 -0.00050 0.00013 -0.00724
Al7 0.00395 -0.00584 0.01180
Al8 -0.00622 -0.00529 0.00756
Al9 0.00547 0.00106 -0.01009
Al10 -0.08059 0.02060 -0.08060
Al11 -0.00278 0.00158 0.00047
Al12 -0.00326 0.00527 0.00580
Al13 -0.00024 0.00050 -0.00439
Al14 -0.00585 0.04946 -0.05060
Al15 -0.00034 0.00159 0.00406
Al16 0.00357 0.00267 0.01344
Sc1 -0.00361 -0.01098 0.01641
Y1 0.00071 0.00701 0.00614
Hg1 -0.00001 -0.00218 -0.00026
Hg2 0.00056 0.00461 -0.00041

O23 moved by 0.01500 0.00000 -0.00002
O1 0.00198 0.00117 0.00027
O2 0.00956 -0.00898 -0.00094
O3 0.00063 0.00086 0.00132
O4 0.00215 -0.00168 -0.00261
O5 0.00177 -0.00187 0.00058
O6 -0.00044 0.00049 -0.00254
O7 -0.00073 -0.00016 -0.00166
O8 -0.00645 0.00137 -0.00438
O9 -0.00108 0.00019 -0.00183
O10 -0.00151 -0.00124 0.00128
O11 0.05418 -0.01513 0.00361
O12 0.00031 0.00046 -0.00342
O13 0.00221 0.00084 0.00107
O14 -0.00011 0.00196 0.00163
O15 -0.00027 -0.00303 0.00048
O16 0.00555 0.01342 -0.00033
O17 -0.00070 0.00162 0.00028
O18 -0.00137 -0.00188 0.00467
O19 -0.00786 0.00054 0.00209
O20 0.00431 0.00189 -0.00366
O21 0.00182 -0.00068 0.00169
O22 0.00230 0.00229 -0.00004
O23 -0.12614 0.00208 -0.04777
O24 -0.00044 -0.00046 -0.00080
O25 -0.00494 0.00119 -0.01768
O26 0.01616 0.00083 0.02256
O27 -0.00222 -0.00001 -0.00091
O28 0.00389 0.00255 0.00653
Al1 -0.00995 0.00824 -0.00171
Al2 -0.00098 0.00040 0.00149
Al3 -0.00201 -0.00052 0.00071
Al4 0.00296 0.00079 -0.00031
Al5 -0.00207 -0.00001 0.00013
Al6 0.00244 0.00047 0.00143
Al7 -0.00332 -0.00198 -0.00275
Al8 0.00052 -0.00092 0.00228
Al9 0.00334 -0.00144 -0.00003
Al10 0.00071 -0.00169 -0.00460
Al11 0.04024 -0.00797 0.01521
Al12 -0.00521 0.00244 -0.00134
Al13 0.03249 0.00075 0.01608
Al14 -0.00504 -0.00551 -0.00499
Al15 0.00113 0.00348 0.00443
Al16 0.00130 -0.00340 0.00161
Sc1 -0.00611 0.00081 0.00461
Y1 -0.01918 -0.00729 0.00386
Hg1 0.00974 0.01371 0.00071
Hg2 0.00645 0.00100 0.00377

O23 moved by -0.01500 0.00000 0.00002
O1 -0.00339 -0.00139 0.00340
O2 -0.01439 0.00877 0.00124
O3 -0.00206 -0.00047 -0.00163
O4 -0.00091 -0.00028 0.00177
O5 -0.00426 0.00111 -0.00130
O6 0.00135 -0.00033 -0.00061
O7 0.00231 -0.00033 0.00012
O8 0.00715 -0.00147 0.00451
O9 0.00175 0.00050 0.00882
O10 -0.00246 -0.00110 0.00121
O11 -0.05618 0.01256 -0.00752
O12 0.00162 0.00255 -0.00155
O13 -0.00329 0.00064 -0.00201
O14 -0.00062 -0.00113 -0.00058
O15 0.00319 0.00192 -0.00282
O16 -0.00843 -0.00793 0.00043
O17 0.00157 0.00076 0.00195
O18 0.00090 0.00179 -0.00421
O19 0.00802 -0.00100 -0.00055
O20 -0.00411 -0.00192 0.00395
O21 -0.00239 0.00013 -0.00182
O22 -0.00261 -0.00154 -0.00155
O23 0.14069 -0.01095 0.06464
O24 0.00032 0.00097 0.00210
O25 0.00178 -0.00278 0.01567
O26 -0.01584 -0.00230 -0.02155
O27 0.00212 0.00194 -0.00086
O28 -0.00434 -0.00125 -0.00883
Al1 0.00494 -0.00776 0.00619
Al2 0.00234 0.00053 -0.00076
Al3 0.00046 0.00031 0.00014
Al4 -0.00267 -0.00083 0.00172
Al5 0.00370 -0.00156 -0.00087
Al6 -0.00671 -0.00075 0.00047
Al7 0.00373 0.00013 0.00280
Al8 0.00134 0.00239 -0.00157
Al9 -0.00188 0.00179 -0.00274
Al10 -0.00123 0.00229 0.00165
Al11 -0.04769 0.01036 -0.02891
Al12 0.00499 -0.00064 0.00258
Al13 -0.03654 -0.00169 -0.01945
Al14 0.00732 0.00640 0.00606
Al15 -0.00206 -0.00296 -0.00129
Al16 -0.00132 0.00175 0.00601
Sc1 0.00618 -0.00536 -0.00403
Y1 0.02548 0.00889 -0.00742
Hg1 -0.01012 -0.01604 -0.00212
Hg2 0.00219 0.00524 -0.01085

O23 moved by -0.00192 0.01488 0.00000
O1 -0.00201 -0.00072 0.00226
O2 -0.00718 0.00078 0.00146
O3 -0.00029 0.00033 0.00007
O4 0.00107 -0.00176 -0.00016
O5 -0.00032 -0.00117 -0.00184
O6 0.00115 0.00207 -0.00175
O7 -0.00070 0.00152 -0.00007
O8 0.00321 -0.00247 -0.01014
O9 -0.00217 0.00216 -0.00199
O10 -0.00188 0.00059 0.00071
O11 -0.02547 0.00619 -0.00238
O12 0.00066 0.00122 -0.00498
O13 0.00038 0.00146 0.00272
O14 0.00041 0.00095 0.00089
O15 0.00074 0.00269 -0.00166
O16 0.01007 0.01717 -0.00107
O17 0.00005 0.00022 0.00041
O18 -0.00437 0.00397 -0.00328
O19 -0.00075 0.01073 0.02080
O20 0.00112 0.00043 -0.00138
O21 0.00002 -0.00118 -0.00080
O22 0.00234 0.00181 -0.00017
O23 0.03122 -0.09572 0.01628
O24 0.00035 -0.00065 -0.00244
O25 0.00362 -0.01060 -0.01419
O26 -0.00047 -0.00722 -0.00128
O27 -0.00047 0.00218 0.00118
O28 -0.00009 -0.00173 0.00022
Al1 -0.00177 0.00115 0.00587
Al2 -0.00196 0.00332 0.00294
Al3 -0.00214 -0.00089 -0.00023
Al4 0.00009 -0.00366 0.00193
Al5 -0.00101 -0.00198 0.00151
Al6 0.00090 -0.00242 0.00410
Al7 0.00164 -0.00287 0.00096
Al8 -0.00042 -0.00142 0.00331
Al9 0.00757 -0.00293 -0.00505
Al10 -0.00579 -0.00875 -0.00444
Al11 -0.00414 0.02966 -0.01050
Al12 -0.00154 0.00240 0.00093
Al13 -0.00471 0.03026 0.00248
Al14 0.00046 0.00061 0.00066
Al15 0.00040 0.00515 0.00188
Al16 -0.00035 -0.00083 0.00271
Sc1 -0.00542 -0.00929 -0.00305
Y1 -0.00748 0.01246 -0.00249
Hg1 0.00318 0.03103 -0.00066
Hg2 0.01222 -0.01428 -0.00020

O23 moved by 0.00192 -0.01488 0.00000
O1 0.00052 0.00047 0.00142
O2 0.00217 -0.00068 -0.00118
O3 -0.00114 0.00009 -0.00036
O4 0.00019 -0.00013 -0.00065
O5 -0.00221 0.00046 0.00112
O6 -0.00020 -0.00193 -0.00139
O7 0.00229 -0.00198 -0.00142
O8 -0.00257 0.00239 0.01055
O9 0.00284 -0.00144 0.00900
O10 -0.00211 -0.00293 0.00177
O11 0.02414 -0.00957 -0.00154
O12 0.00125 0.00178 0.00005
O13 -0.00150 0.00003 -0.00371
O14 -0.00113 -0.00017 0.00017
O15 0.00222 -0.00376 -0.00069
O16 -0.01282 -0.01176 0.00112
O17 0.00081 0.00215 0.00187
O18 0.00381 -0.00407 0.00364
O19 0.00098 -0.01097 -0.01878
O20 -0.00096 -0.00054 0.00194
O21 -0.00064 0.00061 0.00067
O22 -0.00265 -0.00110 -0.00141
O23 -0.01578 0.08982 -0.00223
O24 -0.00044 0.00119 0.00378
O25 -0.00657 0.00889 0.01231
O26 0.00047 0.00576 0.00170
O27 0.00038 -0.00026 -0.00300
O28 -0.00034 0.00305 -0.00245
Al1 -0.00319 -0.00086 -0.00134
Al2 0.00342 -0.00240 -0.00226
Al3 0.00059 0.00067 0.00106
Al4 0.00017 0.00361 -0.00049
Al5 0.00268 0.00039 -0.00228
Al6 -0.00522 0.00215 -0.00225
Al7 -0.00112 0.00110 -0.00091
Al8 0.00222 0.00293 -0.00267
Al9 -0.00603 0.00329 0.00222
Al10 0.00515 0.00929 0.00152
Al11 -0.00256 -0.02817 -0.00114
Al12 0.00134 -0.00066 0.00025
Al13 0.00066 -0.03145 -0.00601
Al14 0.00188 0.00040 0.00048
Al15 -0.00136 -0.00470 0.00122
Al16 0.00036 -0.00086 0.00491
Sc1 0.00558 0.00465 0.00366
Y1 0.01220 -0.01115 -0.00074
Hg1 -0.00411 -0.03432 -0.00061
Hg2 -0.00368 0.02063 -0.00683

O23 moved by -0.00178 -0.00204 0.01475
O1 -0.00226 0.00163 0.00495
O2 -0.00197 0.00102 -0.00709
O3 -0.00099 0.00168 0.00380
O4 -0.00092 0.00219 0.00140
O5 -0.00167 -0.00251 0.00048
O6 -0.00095 -0.00278 0.00002
O7 0.00072 0.00094 0.00443
O8 -0.00665 -0.01275 0.02631
O9 -0.00143 0.00029 0.00489
O10 -0.00142 -0.00126 0.00592
O11 0.00243 -0.00619 -0.01166
O12 0.00063 0.00002 0.00688
O13 -0.00065 0.00099 -0.00155
O14 -0.00057 0.00034 0.00497
O15 0.00373 -0.00223 -0.00144
O16 -0.00192 -0.00088 -0.00643
O17 0.00130 0.00023 0.01004
O18 0.00453 -0.00582 0.00485
O19 0.00048 0.01574 0.01332
O20 -0.00346 -0.00206 0.00322
O21 -0.00050 -0.00138 0.00585
O22 0.00160 0.00241 0.00022
O23 -0.03435 0.00733 -0.39938
O24 -0.00206 0.00251 0.01200
O25 -0.02752 -0.00999 0.06152
O26 0.01912 0.00134 0.01426
O27 0.00066 0.00504 0.00242
O28 0.00854 0.00428 0.00663
Al1 -0.00925 0.00734 0.00595
Al2 0.00831 -0.00032 -0.01119
Al3 -0.00014 -0.00158 -0.00411
Al4 0.00126 0.00167 -0.00565
Al5 0.00119 -0.00032 -0.00545
Al6 -0.00551 0.00773 -0.00911
Al7 -0.00192 0.00130 -0.00535
Al8 0.00686 0.01032 -0.01339
Al9 0.00569 -0.00216 -0.01092
Al10 -0.00684 -0.00499 0.00488
Al11 0.00789 -0.01104 0.04168
Al12 -0.00136 0.00133 -0.00620
Al13 0.02212 0.01515 0.22894
Al14 -0.00195 -0.00381 -0.00889
Al15 0.00222 -0.01205 -0.01139
Al16 -0.00074 -0.00510 -0.00137
Sc1 0.00332 -0.00173 0.00588
Y1 0.01222 -0.00146 0.02184
Hg1 -0.00139 -0.00892 0.01519
Hg2 0.00352 0.00847 -0.00212

O23 moved by 0.00178 0.00204 -0.01475
O1 0.00074 -0.00181 -0.00127
O2 -0.00316 -0.00091 0.00732
O3 -0.00045 -0.00129 -0.00409
O4 0.00220 -0.00414 -0.00214
O5 -0.00090 0.00174 -0.00126
O6 0.00191 0.00299 -0.00309
O7 0.00087 -0.00141 -0.00593
O8 0.00717 0.01228 -0.02525
O9 0.00206 0.00035 0.00202
O10 -0.00258 -0.00108 -0.00341
O11 -0.00328 0.00299 0.00783
O12 0.00123 0.00290 -0.01176
O13 -0.00048 0.00047 0.00065
O14 -0.00014 0.00048 -0.00388
O15 -0.00073 0.00111 -0.00099
O16 -0.00091 0.00616 0.00645
O17 -0.00047 0.00223 -0.00775
O18 -0.00509 0.00576 -0.00437
O19 -0.00021 -0.01582 -0.01154
O20 0.00367 0.00198 -0.00259
O21 -0.00012 0.00082 -0.00594
O22 -0.00189 -0.00165 -0.00186
O23 0.04747 -0.02031 0.39658
O24 0.00208 -0.00203 -0.01066
O25 0.02538 0.00875 -0.06544
O26 -0.01876 -0.00275 -0.01363
O27 -0.00075 -0.00315 -0.00416
O28 -0.00909 -0.00298 -0.00889
Al1 0.00419 -0.00691 -0.00124
Al2 -0.00667 0.00122 0.01179
Al3 -0.00142 0.00137 0.00489
Al4 -0.00097 -0.00175 0.00700
Al5 0.00048 -0.00122 0.00474
Al6 0.00114 -0.00777 0.01093
Al7 0.00241 -0.00310 0.00532
Al8 -0.00515 -0.00895 0.01402
Al9 -0.00412 0.00242 0.00809
Al10 0.00616 0.00552 -0.00763
Al11 -0.01779 0.01422 -0.05663
Al12 0.00113 0.00042 0.00733
Al13 -0.02305 -0.01331 -0.21086
Al14 0.00426 0.00471 0.00997
Al15 -0.00321 0.01268 0.01447
Al16 0.00078 0.00348 0.00894
Sc1 -0.00322 -0.00288 -0.00550
Y1 -0.00740 0.00284 -0.02525
Hg1 0.00146 0.00752 -0.01640
Hg2 0.00520 -0.00222 -0.00485

O24 moved by 0.01500 0.00000 -0.00002
O1 0.00411 0.00112 0.00037
O2 -0.00195 0.00014 0.00111
O3 0.02380 -0.01235 0.00103
O4 -0.00594 -0.01764 0.01864
O5 0.00473 -0.00144 0.00066
O6 -0.00353 -0.00204 -0.00346
O7 -0.00625 0.00614 -0.00031
O8 0.00859 -0.00629 0.02430
O9 0.00089 0.00392 0.00701
O10 0.00426 0.00099 0.00065
O11 0.00086 -0.00141 -0.00052
O12 0.05723 0.02515 0.00122
O13 0.00113 0.00138 0.00155
O14 -0.00324 0.00865 0.00072
O15 -0.00091 -0.00439 -0.00616
O16 -0.00216 0.00148 0.00051
O17 0.01139 -0.01346 0.00132
O18 0.00420 0.00011 0.00146
O19 -0.00173 -0.00145 0.00216
O20 0.00372 0.01696 0.02836
O21 0.02860 0.01396 -0.00181
O22 0.00105 0.00045 -0.00201
O23 0.00638 -0.00363 0.00388
O24 -0.24025 -0.01702 -0.03034
O25 0.00696 -0.00848 -0.03029
O26 -0.00174 0.00060 -0.00366
O27 -0.00039 0.00475 -0.00371
O28 0.00697 -0.00001 0.00106
Al1 -0.00497 0.00062 0.00742
Al2 -0.01868 0.00947 -0.00133
Al3 0.00635 0.00492 0.00077
Al4 -0.00131 0.00082 0.00444
Al5 -0.01189 -0.00686 -0.00394
Al6 0.03378 0.00283 0.00393
Al7 -0.00563 -0.00990 -0.00235
Al8 0.04076 -0.00202 -0.00212
Al9 -0.00154 0.00081 -0.00521
Al10 0.00076 0.00209 -0.00146
Al11 -0.01209 0.00132 -0.00389
Al12 0.02194 0.00382 -0.00142
Al13 0.00482 0.00385 -0.00279
Al14 -0.00142 -0.00653 0.00683
Al15 0.04087 0.00241 -0.00577
Al16 -0.01208 -0.00658 0.00782
Sc1 0.00060 0.00029 -0.00280
Y1 0.00973 0.00210 -0.00445
Hg1 -0.00085 -0.00185 -0.00295
Hg2 0.00405 0.00216 -0.00439

O24 moved by -0.01500 0.00000 0.00002
O1 -0.00555 -0.00133 0.00327
O2 -0.00311 -0.00011 -0.00087
O3 -0.02502 0.01237 -0.00127
O4 0.00692 0.01594 -0.01967
O5 -0.00727 0.00070 -0.00147
O6 0.00447 0.00221 0.00033
O7 0.00793 -0.00637 -0.00116
O8 -0.00783 0.00612 -0.02416
O9 -0.00018 -0.00325 -0.00003
O10 -0.00822 -0.00338 0.00187
O11 -0.00210 -0.00169 -0.00333
O12 -0.05683 -0.02285 -0.00622
O13 -0.00229 0.00008 -0.00246
O14 0.00239 -0.00790 0.00035
O15 0.00380 0.00333 0.00380
O16 -0.00069 0.00387 -0.00049
O17 -0.01054 0.01611 0.00095
O18 -0.00468 -0.00021 -0.00098
O19 0.00194 0.00117 -0.00041
O20 -0.00369 -0.01693 -0.02760
O21 -0.02858 -0.01408 0.00170
O22 -0.00138 0.00027 0.00038
O23 0.00714 -0.00434 0.00811
O24 0.23715 0.02021 0.02734
O25 -0.00968 0.00698 0.02834
O26 0.00182 -0.00207 0.00417
O27 0.00034 -0.00284 0.00197
O28 -0.00740 0.00132 -0.00319
Al1 0.00004 -0.00021 -0.00274
Al2 0.02005 -0.00862 0.00214
Al3 -0.00778 -0.00508 -0.00001
Al4 0.00151 -0.00088 -0.00305
Al5 0.01354 0.00538 0.00334
Al6 -0.03843 -0.00400 -0.00316
Al7 0.00619 0.00806 0.00228
Al8 -0.03872 0.00370 0.00299
Al9 0.00300 -0.00050 0.00235
Al10 -0.00136 -0.00157 -0.00139
Al11 0.00599 0.00006 -0.00677
Al12 -0.01696 -0.00258 0.00565
Al13 -0.00869 -0.00456 0.00072
Al14 0.00380 0.00738 -0.00567
Al15 -0.04310 -0.00353 0.01093
Al16 0.01208 0.00500 -0.00037
Sc1 -0.00046 -0.00495 0.00338
Y1 -0.00511 -0.00081 0.00129
Hg1 0.00091 0.00021 0.00155
Hg2 0.00460 0.00414 -0.00266

O24 moved by -0.00192 0.01488 0.00000
O1 -0.00119 0.00148 -0.00017
O2 -0.00275 -0.00309 -0.00172
O3 -0.01677 0.01066 -0.00228
O4 -0.01050 0.02090 -0.04394
O5 -0.00191 -0.00324 0.00068
O6 -0.00094 0.00935 -0.00018
O7 0.01338 0.05370 0.00326
O8 -0.00517 -0.00556 -0.00800
O9 0.00415 0.00165 0.00730
O10 -0.00110 0.00607 0.00084
O11 0.00065 -0.00191 -0.00033
O12 0.01245 -0.00378 -0.00159
O13 -0.00148 0.00659 0.00040
O14 0.00640 0.02662 0.00212
O15 -0.00172 0.00222 0.00995
O16 -0.00158 0.00632 0.00001
O17 -0.01368 0.02352 -0.00022
O18 0.00020 0.00235 0.00098
O19 -0.00007 0.00396 0.00180
O20 0.01589 0.01088 0.03068
O21 0.01046 -0.00181 -0.00188
O22 -0.00018 0.00416 -0.00152
O23 0.00610 -0.00505 0.00832
O24 0.01375 -0.25376 -0.01863
O25 -0.01320 -0.00545 0.01666
O26 0.00085 -0.00136 -0.00344
O27 0.00334 0.00217 -0.00369
O28 -0.00193 -0.00364 -0.00343
Al1 -0.00095 0.00673 0.00191
Al2 0.00318 0.00902 0.00309
Al3 0.01102 -0.02074 0.00290
Al4 -0.00283 -0.01219 0.00309
Al5 0.00180 -0.00360 -0.00508
Al6 -0.00734 0.03348 0.00092
Al7 -0.00757 -0.00904 -0.00089
Al8 -0.00528 0.03840 0.01051
Al9 -0.00479 -0.01348 -0.00436
Al10 0.00180 -0.00506 -0.00312
Al11 0.00101 0.00218 -0.00710
Al12 -0.00812 0.03892 0.00221
Al13 -0.00132 -0.00207 0.00177
Al14 -0.00450 -0.00420 0.00681
Al15 0.00179 0.04258 -0.00488
Al16 0.00124 -0.00284 0.00886
Sc1 0.00112 -0.01116 0.00424
Y1 0.00187 0.00700 -0.00748
Hg1 0.00030 0.00039 0.00014
Hg2 0.00414 0.00166 -0.00542

O24 moved by 0.00192 -0.01488 0.00000
O1 -0.00031 -0.00174 0.00382
O2 -0.00230 0.00314 0.00199
O3 0.01562 -0.01026 0.00202
O4 0.01189 -0.02273 0.04370
O5 -0.00062 0.00250 -0.00139
O6 0.00189 -0.00914 -0.00284
O7 -0.01214 -0.05557 -0.00490
O8 0.00590 0.00520 0.00844
O9 -0.00352 -0.00093 -0.00032
O10 -0.00293 -0.00838 0.00168
O11 -0.00188 -0.00120 -0.00353
O12 -0.01030 0.00693 -0.00331
O13 0.00036 -0.00508 -0.00130
O14 -0.00684 -0.02526 -0.00100
O15 0.00467 -0.00322 -0.01236
O16 -0.00127 -0.00098 0.00003
O17 0.01417 -0.02093 0.00250
O18 -0.00071 -0.00247 -0.00051
O19 0.00029 -0.00425 -0.00011
O20 -0.01551 -0.01105 -0.02980
O21 -0.01111 0.00107 0.00178
O22 -0.00012 -0.00339 -0.00012
O23 0.00742 -0.00293 0.00366
O24 -0.01032 0.25012 0.01554
O25 0.01045 0.00369 -0.01893
O26 -0.00072 -0.00015 0.00395
O27 -0.00344 -0.00020 0.00195
O28 0.00148 0.00495 0.00119
Al1 -0.00400 -0.00632 0.00262
Al2 -0.00164 -0.00798 -0.00239
Al3 -0.01262 0.02039 -0.00223
Al4 0.00320 0.01213 -0.00184
Al5 -0.00015 0.00193 0.00430
Al6 0.00196 -0.03462 -0.00061
Al7 0.00798 0.00732 0.00084
Al8 0.00518 -0.03072 -0.00609
Al9 0.00642 0.01381 0.00166
Al10 -0.00243 0.00556 0.00029
Al11 -0.00710 -0.00077 -0.00352
Al12 0.00812 -0.03689 -0.00090
Al13 -0.00252 0.00140 -0.00375
Al14 0.00671 0.00518 -0.00564
Al15 -0.00401 -0.04266 0.00931
Al16 -0.00125 0.00110 -0.00124
Sc1 -0.00100 0.00650 -0.00371
Y1 0.00277 -0.00571 0.00431
Hg1 -0.00023 -0.00204 -0.00154
Hg2 0.00451 0.00464 -0.00162

O24 moved by -0.00178 -0.00204 0.01475
O1 0.00009 -0.00214 0.00100
O2 -0.00314 -0.00042 0.00913
O3 -0.00241 0.00267 -0.00812
O4 0.01878 -0.04651 0.04021
O5 -0.00211 0.00101 -0.00058
O6 -0.00081 0.00007 -0.00547
O7 0.00174 0.00325 -0.01212
O8 0.02502 -0.00810 0.02786
O9 0.00251 0.00291 0.00336
O10 -0.00208 -0.00184 -0.00303
O11 0.00136 -0.00059 0.00144
O12 -0.00055 0.00242 -0.01527
O13 0.00265 0.00055 -0.00306
O14 -0.00134 -0.00630 -0.00761
O15 -0.00445 0.01227 0.01656
O16 -0.00389 0.00241 0.00693
O17 0.00169 -0.00136 -0.00629
O18 -0.00146 0.00248 -0.00202
O19 0.00042 -0.00074 0.00217
O20 0.02062 0.02498 0.02366
O21 -0.00781 -0.00468 -0.00832
O22 -0.00122 0.00087 -0.00093
O23 0.00549 -0.00717 0.01668
O24 0.00432 0.01902 -0.26567
O25 -0.03074 0.01049 0.03435
O26 -0.00259 -0.00524 0.00872
O27 -0.00374 -0.00267 -0.00254
O28 0.00075 -0.00073 -0.00225
Al1 0.00593 0.00200 -0.01092
Al2 -0.00401 0.00101 0.00761
Al3 -0.00383 0.00543 0.01461
Al4 0.00127 0.00013 0.00837
Al5 0.00223 -0.00188 0.00335
Al6 -0.01052 -0.00796 0.02821
Al7 -0.00438 -0.00462 0.01229
Al8 -0.00538 0.00685 0.04698
Al9 0.00022 0.00114 0.00104
Al10 0.00322 -0.00608 -0.00684
Al11 0.00652 0.00057 -0.01299
Al12 0.00104 -0.00138 0.04265
Al13 -0.00132 0.00753 -0.01316
Al14 0.00484 0.00605 0.00225
Al15 -0.01673 -0.01197 0.06225
Al16 0.00025 -0.00003 0.01005
Sc1 -0.00060 0.00449 -0.01200
Y1 -0.00026 0.00103 -0.01917
Hg1 0.00012 -0.00075 -0.00674
Hg2 0.00429 0.00145 -0.00656

O24 moved by 0.00178 0.00204 -0.01475
O1 -0.00157 0.00192 0.00275
O2 -0.00189 0.00047 -0.00888
O3 0.00092 -0.00218 0.00782
O4 -0.01703 0.04351 -0.04017
O5 -0.00040 -0.00176 -0.00008
O6 0.00174 0.00006 0.00227
O7 -0.00010 -0.00351 0.01069
O8 -0.02495 0.00800 -0.02793
O9 -0.00187 -0.00224 0.00370
O10 -0.00191 -0.00051 0.00551
O11 -0.00259 -0.00251 -0.00531
O12 0.00274 0.00069 0.01040
O13 -0.00373 0.00092 0.00204
O14 0.00058 0.00695 0.00870
O15 0.00749 -0.01362 -0.01925
O16 0.00104 0.00290 -0.00689
O17 -0.00076 0.00366 0.00859
O18 0.00094 -0.00255 0.00242
O19 -0.00024 0.00046 -0.00037
O20 -0.02005 -0.02460 -0.02294
O21 0.00704 0.00404 0.00829
O22 0.00093 -0.00014 -0.00062
O23 0.00802 -0.00083 -0.00468
O24 -0.00009 -0.01403 0.26289
O25 0.02719 -0.01177 -0.03581
O26 0.00277 0.00387 -0.00830
O27 0.00363 0.00458 0.00073
O28 -0.00122 0.00203 -0.00004
Al1 -0.01103 -0.00162 0.01560
Al2 0.00553 -0.00011 -0.00712
Al3 0.00228 -0.00564 -0.01365
Al4 -0.00100 -0.00018 -0.00686
Al5 -0.00057 0.00028 -0.00425
Al6 0.00492 0.00603 -0.02820
Al7 0.00489 0.00288 -0.01214
Al8 0.00682 -0.00433 -0.04590
Al9 0.00129 -0.00079 -0.00402
Al10 -0.00388 0.00668 0.00394
Al11 -0.01249 0.00083 0.00237
Al12 -0.00017 0.00301 -0.04099
Al13 -0.00252 -0.00833 0.01116
Al14 -0.00257 -0.00515 -0.00131
Al15 0.01220 0.00914 -0.05524
Al16 -0.00024 -0.00166 -0.00231
Sc1 0.00074 -0.00906 0.01256
Y1 0.00482 0.00022 0.01601
Hg1 -0.00004 -0.00088 0.00539
Hg2 0.00436 0.00485 -0.00051

O25 moved by 0.01500 0.00000 -0.00002
O1 0.00036 0.00046 0.00208
O2 -0.00111 -0.00409 0.00285
O3 0.00479 0.00094 0.00050
O4 0.01650 -0.02135 -0.00462
O5 0.00073 -0.00080 0.00078
O6 -0.00494 0.00439 -0.00237
O7 -0.00254 -0.00304 -0.00235
O8 -0.00177 0.00069 -0.00218
O9 -0.00096 0.00140 0.00438
O10 -0.00001 -0.00159 0.00397
O11 0.01171 -0.00039 -0.00447
O12 0.00234 0.00852 0.01064
O13 0.00616 0.00172 0.00011
O14 0.00095 0.00371 -0.00235
O15 0.00110 -0.00181 -0.00246
O16 -0.00293 0.00458 0.00230
O17 -0.00251 -0.00484 0.00840
O18 0.02688 -0.02194 0.00321
O19 -0.00104 -0.00150 0.00043
O20 0.05541 0.01913 -0.00854
O21 0.00584 -0.00058 -0.00166
O22 0.00102 0.00078 -0.00055
O23 0.00346 0.00072 -0.02071
O24 0.00817 -0.01062 -0.02941
O25 -0.21586 0.00739 0.05818
O26 -0.00142 -0.00061 0.00020
O27 -0.00476 0.00868 0.00109
O28 0.03265 0.01244 0.00341
Al1 -0.00368 0.00010 0.00141
Al2 -0.00178 0.00211 -0.00410
Al3 -0.00317 0.00242 0.00447
Al4 0.00865 0.00666 -0.00452
Al5 -0.00305 -0.00210 -0.00257
Al6 0.00715 0.00385 0.00501
Al7 -0.01594 -0.00897 -0.00023
Al8 0.04335 0.00277 -0.00851
Al9 0.00173 0.00144 -0.00181
Al10 0.00061 0.00151 -0.00268
Al11 -0.00213 0.00465 0.01263
Al12 -0.02114 0.00891 0.00002
Al13 0.00077 0.00048 0.00330
Al14 -0.00179 -0.00059 0.00126
Al15 0.04240 -0.01723 -0.01516
Al16 -0.00427 -0.01041 -0.00060
Sc1 -0.00230 -0.00020 -0.00332
Y1 0.01453 0.00342 -0.00463
Hg1 -0.00174 -0.00303 0.00174
Hg2 0.00354 0.00179 -0.00251

O25 moved by -0.01500 0.00000 0.00002
O1 -0.00179 -0.00068 0.00163
O2 -0.00395 0.00407 -0.00258
O3 -0.00623 -0.00054 -0.00085
O4 -0.01519 0.01911 0.00374
O5 -0.00325 0.00005 -0.00149
O6 0.00579 -0.00442 -0.00078
O7 0.00412 0.00258 0.00087
O8 0.00242 -0.00090 0.00259
O9 0.00162 -0.00071 0.00266
O10 -0.00395 -0.00073 -0.00149
O11 -0.01296 -0.00268 0.00066
O12 -0.00029 -0.00551 -0.01553
O13 -0.00730 -0.00022 -0.00108
O14 -0.00172 -0.00291 0.00340
O15 0.00185 0.00074 0.00011
O16 0.00006 0.00080 -0.00226
O17 0.00350 0.00708 -0.00596
O18 -0.02769 0.02240 -0.00276
O19 0.00124 0.00122 0.00135
O20 -0.05379 -0.01862 0.00882
O21 -0.00644 0.00001 0.00146
O22 -0.00133 -0.00004 -0.00105
O23 0.01021 -0.00873 0.03272
O24 -0.00847 0.01112 0.03055
O25 0.21504 -0.01134 -0.06233
O26 0.00152 -0.00089 0.00040
O27 0.00477 -0.00664 -0.00286
O28 -0.03376 -0.01152 -0.00568
Al1 -0.00129 0.00031 0.00313
Al2 0.00317 -0.00120 0.00472
Al3 0.00169 -0.00262 -0.00364
Al4 -0.00848 -0.00675 0.00600
Al5 0.00468 0.00049 0.00177
Al6 -0.01150 -0.00412 -0.00326
Al7 0.01644 0.00709 0.00037
Al8 -0.04059 0.00022 0.00762
Al9 -0.00022 -0.00105 -0.00110
Al10 -0.00123 -0.00098 -0.00022
Al11 -0.00810 -0.00286 -0.02094
Al12 0.02106 -0.00708 0.00136
Al13 -0.00462 -0.00121 -0.00533
Al14 0.00410 0.00151 -0.00018
Al15 -0.04393 0.01779 0.01846
Al16 0.00416 0.00883 0.00830
Sc1 0.00248 -0.00437 0.00390
Y1 -0.00879 -0.00201 0.00260
Hg1 0.00179 0.00140 -0.00317
Hg2 0.00511 0.00447 -0.00459

O25 moved by -0.00192 0.01488 0.00000
O1 -0.00277 -0.00008 0.00020
O2 -0.00372 0.00018 -0.00090
O3 -0.00190 0.00228 0.00187
O4 -0.01766 0.02100 0.00481
O5 -0.00014 -0.00138 0.00112
O6 0.00985 0.03695 -0.00529
O7 0.00005 0.00634 0.00034
O8 0.00069 -0.00217 0.00137
O9 0.00005 0.00247 0.00507
O10 -0.00164 0.00473 0.00189
O11 -0.00194 -0.00258 -0.00044
O12 0.00805 0.00457 0.01095
O13 -0.00092 0.00692 -0.00086
O14 0.00233 0.00114 -0.00194
O15 0.00117 0.00049 0.00016
O16 0.00047 0.00525 0.00296
O17 -0.00425 0.01115 -0.01762
O18 -0.02780 0.01983 -0.00335
O19 0.00030 0.00022 -0.00010
O20 0.01153 -0.00716 -0.00262
O21 -0.00108 -0.00322 -0.00211
O22 0.00020 0.00144 0.00003
O23 0.00917 -0.01400 -0.00129
O24 -0.00880 -0.00381 0.01406
O25 0.03371 -0.25672 -0.04050
O26 -0.00026 -0.00163 0.00035
O27 0.00497 0.03143 0.00372
O28 0.00824 -0.00348 -0.00089
Al1 -0.00252 0.00077 0.00157
Al2 0.00180 0.00920 0.00182
Al3 -0.00342 -0.01231 0.00149
Al4 0.00787 -0.02267 0.00322
Al5 -0.00114 -0.00479 -0.00360
Al6 -0.00165 -0.00230 -0.00419
Al7 0.00395 -0.00382 0.00598
Al8 -0.00094 0.03869 -0.00233
Al9 0.00179 -0.00615 0.00131
Al10 0.00029 -0.00096 -0.00350
Al11 0.00061 0.03537 -0.00847
Al12 0.00419 0.00990 -0.00013
Al13 -0.00185 0.00035 -0.00077
Al14 0.00129 0.00063 0.00115
Al15 -0.02259 0.10191 0.04236
Al16 -0.00838 -0.00661 0.00164
Sc1 -0.00130 -0.01610 -0.00050
Y1 0.00026 0.01792 -0.00384
Hg1 -0.00088 -0.00114 0.00134
Hg2 0.00475 0.00194 -0.00550

O25 moved by 0.00192 -0.01488 0.00000
O1 0.00129 -0.00016 0.00347
O2 -0.00133 -0.00007 0.00122
O3 0.00048 -0.00185 -0.00219
O4 0.01936 -0.02316 -0.00572
O5 -0.00240 0.00065 -0.00186
O6 -0.00864 -0.03604 0.00206
O7 0.00154 -0.00679 -0.00192
O8 -0.00002 0.00197 -0.00104
O9 0.00060 -0.00178 0.00192
O10 -0.00238 -0.00710 0.00054
O11 0.00065 -0.00056 -0.00341
O12 -0.00616 -0.00149 -0.01595
O13 -0.00016 -0.00545 -0.00009
O14 -0.00304 -0.00038 0.00299
O15 0.00178 -0.00154 -0.00253
O16 -0.00329 0.00006 -0.00287
O17 0.00508 -0.00876 0.01969
O18 0.02674 -0.01977 0.00380
O19 -0.00009 -0.00052 0.00183
O20 -0.01161 0.00692 0.00319
O21 0.00045 0.00264 0.00201
O22 -0.00051 -0.00071 -0.00164
O23 0.00440 0.00620 0.01292
O24 0.00863 0.00453 -0.01266
O25 -0.03990 0.26344 0.04759
O26 0.00037 0.00014 0.00018
O27 -0.00525 -0.03015 -0.00559
O28 -0.00857 0.00495 -0.00130
Al1 -0.00243 -0.00040 0.00300
Al2 -0.00032 -0.00828 -0.00116
Al3 0.00180 0.01211 -0.00057
Al4 -0.00752 0.02267 -0.00172
Al5 0.00281 0.00320 0.00286
Al6 -0.00271 0.00201 0.00605
Al7 -0.00345 0.00214 -0.00597
Al8 0.00398 -0.03621 0.00136
Al9 -0.00024 0.00652 -0.00412
Al10 -0.00091 0.00149 0.00062
Al11 -0.00688 -0.03397 -0.00201
Al12 -0.00444 -0.00825 0.00132
Al13 -0.00202 -0.00105 -0.00119
Al14 0.00103 0.00034 -0.00004
Al15 0.02423 -0.11109 -0.04601
Al16 0.00853 0.00486 0.00602
Sc1 0.00134 0.01149 0.00084
Y1 0.00429 -0.01666 0.00045
Hg1 0.00094 -0.00054 -0.00276
Hg2 0.00391 0.00438 -0.00155

O25 moved by -0.00178 -0.00204 0.01475
O1 0.00172 -0.00052 0.00668
O2 -0.00071 -0.00623 0.00139
O3 -0.00125 0.00170 -0.00276
O4 -0.00117 0.00199 -0.01036
O5 0.00037 -0.00068 0.00433
O6 -0.00133 -0.00878 -0.00874
O7 0.00084 0.00180 -0.00026
O8 0.00002 -0.00280 0.01203
O9 0.00046 0.00239 0.00953
O10 -0.00084 -0.00125 -0.00175
O11 0.00334 0.00150 -0.00299
O12 0.01327 0.01498 0.01302
O13 -0.00149 -0.00012 -0.00445
O14 -0.00330 -0.00274 0.00116
O15 0.00015 0.00106 0.00462
O16 -0.00127 0.00895 0.00165
O17 0.00848 -0.01820 0.02062
O18 -0.00421 0.00373 -0.01053
O19 -0.00122 0.00189 0.00757
O20 -0.01830 -0.00537 -0.01155
O21 -0.00137 -0.00161 -0.00003
O22 0.00050 0.00049 0.00226
O23 -0.00974 -0.01871 0.07091
O24 -0.02834 0.01603 0.03600
O25 0.08061 -0.00312 -0.23941
O26 0.00238 -0.00119 0.00694
O27 0.00022 -0.00538 -0.00883
O28 -0.00902 -0.00170 -0.01113
Al1 -0.00263 0.00193 -0.00504
Al2 -0.00430 0.00010 -0.01100
Al3 0.00185 0.00063 0.00334
Al4 -0.00602 0.00510 0.01053
Al5 -0.00243 -0.00469 -0.00713
Al6 -0.00663 -0.00643 -0.01414
Al7 0.00371 0.00202 0.00445
Al8 -0.00632 0.00055 0.04001
Al9 -0.00087 0.00465 -0.01082
Al10 0.00011 -0.00159 -0.00698
Al11 0.00300 -0.00517 0.02108
Al12 0.01254 -0.00294 0.01145
Al13 -0.00379 -0.00192 -0.01691
Al14 0.00088 0.00135 -0.00536
Al15 -0.01805 0.02654 0.06152
Al16 -0.00146 -0.00146 0.01332
Sc1 0.00002 -0.00151 0.01103
Y1 -0.00698 -0.00236 0.02471
Hg1 0.00490 0.00523 -0.00290
Hg2 0.00365 0.00183 -0.00702

O25 moved by 0.00178 0.00204 -0.01475
O1 -0.00323 0.00030 -0.00300
O2 -0.00433 0.00623 -0.00118
O3 -0.00020 -0.00130 0.00255
O4 0.00224 -0.00370 0.00970
O5 -0.00291 -0.00007 -0.00506
O6 0.00222 0.00885 0.00571
O7 0.00076 -0.00227 -0.00115
O8 0.00061 0.00255 -0.01161
O9 0.00019 -0.00171 -0.00253
O10 -0.00315 -0.00108 0.00435
O11 -0.00449 -0.00458 -0.00092
O12 -0.01156 -0.01225 -0.01805
O13 0.00037 0.00162 0.00350
O14 0.00261 0.00357 -0.00004
O15 0.00282 -0.00216 -0.00703
O16 -0.00157 -0.00356 -0.00164
O17 -0.00779 0.02105 -0.01870
O18 0.00388 -0.00398 0.01097
O19 0.00144 -0.00213 -0.00581
O20 0.01831 0.00522 0.01224
O21 0.00076 0.00106 0.00000
O22 -0.00080 0.00025 -0.00386
O23 0.02267 0.01032 -0.05710
O24 0.02912 -0.01594 -0.03556
O25 -0.08591 0.00003 0.23881
O26 -0.00223 -0.00029 -0.00639
O27 -0.00026 0.00756 0.00711
O28 0.00881 0.00311 0.00889
Al1 -0.00237 -0.00153 0.00966
Al2 0.00587 0.00086 0.01166
Al3 -0.00338 -0.00089 -0.00267
Al4 0.00635 -0.00522 -0.00934
Al5 0.00411 0.00313 0.00635
Al6 0.00235 0.00630 0.01603
Al7 -0.00327 -0.00378 -0.00456
Al8 0.01107 0.00421 -0.04318
Al9 0.00244 -0.00437 0.00797
Al10 -0.00076 0.00211 0.00413
Al11 -0.01108 0.00687 -0.03055
Al12 -0.01284 0.00474 -0.01051
Al13 -0.00013 0.00115 0.01491
Al14 0.00142 -0.00043 0.00641
Al15 0.01755 -0.02783 -0.05907
Al16 0.00141 -0.00026 -0.00586
Sc1 0.00013 -0.00315 -0.01031
Y1 0.01253 0.00372 -0.02672
Hg1 -0.00478 -0.00679 0.00158
Hg2 0.00499 0.00446 -0.00002

O26 moved by 0.01500 0.00000 -0.00002
O1 0.03340 0.01322 0.01321
O2 -0.00700 -0.01131 -0.01256
O3 -0.00163 -0.00047 0.00203
O4 -0.00003 -0.00062 -0.00144
O5 0.01468 -0.01743 0.00544
O6 -0.00001 0.00006 -0.00162
O7 0.00129 -0.00058 -0.00274
O8 0.03090 0.01130 -0.00989
O9 0.00613 0.00107 0.00179
O10 -0.00126 0.00088 0.00359
O11 0.00504 -0.00069 -0.00450
O12 0.00481 0.00252 -0.00318
O13 -0.00042 0.00059 0.00018
O14 -0.00466 -0.00039 -0.00136
O15 -0.00549 0.00395 -0.00110
O16 -0.00439 0.00002 0.00236
O17 0.00533 -0.00011 0.00250
O18 0.00108 0.00003 0.00182
O19 0.02463 -0.02215 -0.00371
O20 -0.00152 -0.00012 0.00120
O21 0.00159 -0.00106 0.01091
O22 -0.00497 0.00817 -0.00008
O23 0.02266 -0.00241 0.02724
O24 -0.00178 0.00083 -0.00221
O25 -0.00288 -0.00129 0.00099
O26 -0.32831 0.06059 -0.05594
O27 0.00030 0.00172 -0.00035
O28 0.00145 0.00008 0.00118
Al1 0.05971 -0.05701 -0.00336
Al2 -0.01786 0.00661 -0.00057
Al3 0.00067 0.00050 0.00073
Al4 -0.00118 -0.00055 0.00010
Al5 -0.00357 0.00261 -0.00442
Al6 -0.00179 -0.00824 0.00686
Al7 0.00222 -0.00384 -0.00343
Al8 0.00142 0.00221 0.00204
Al9 -0.01372 -0.00563 0.00332
Al10 0.01177 0.00933 -0.00222
Al11 -0.00857 0.00397 -0.01193
Al12 0.00340 0.00345 -0.00239
Al13 0.11783 -0.00610 0.01631
Al14 0.05032 0.01328 0.02157
Al15 -0.00082 -0.00056 0.00195
Al16 -0.00081 -0.00174 0.00227
Sc1 -0.00094 0.00116 0.00124
Y1 0.01462 -0.00204 0.00231
Hg1 -0.00477 -0.00441 -0.00184
Hg2 0.00311 0.00054 -0.00224

O26 moved by -0.01500 0.00000 0.00002
O1 -0.03435 -0.01319 -0.00929
O2 0.00179 0.01148 0.01297
O3 0.00018 0.00086 -0.00234
O4 0.00130 -0.00131 0.00067
O5 -0.01714 0.01639 -0.00611
O6 0.00098 0.00011 -0.00149
O7 0.00033 0.00013 0.00127
O8 -0.03078 -0.01182 0.01041
O9 -0.00550 -0.00038 0.00522
O10 -0.00276 -0.00322 -0.00108
O11 -0.00630 -0.00241 0.00061
O12 -0.00292 0.00044 -0.00170
O13 -0.00072 0.00087 -0.00115
O14 0.00397 0.00111 0.00229
O15 0.00853 -0.00488 -0.00125
O16 0.00157 0.00531 -0.00231
O17 -0.00445 0.00252 -0.00015
O18 -0.00159 -0.00012 -0.00138
O19 -0.02475 0.02236 0.00547
O20 0.00169 0.00003 -0.00068
O21 -0.00227 0.00050 -0.01099
O22 0.00455 -0.00763 -0.00157
O23 -0.00933 -0.00558 -0.01553
O24 0.00178 -0.00030 0.00353
O25 0.00005 -0.00028 -0.00319
O26 0.34373 -0.06289 0.05803
O27 -0.00039 0.00019 -0.00142
O28 -0.00191 0.00122 -0.00343
Al1 -0.06498 0.05522 0.00758
Al2 0.01942 -0.00568 0.00111
Al3 -0.00225 -0.00067 0.00009
Al4 0.00145 0.00049 0.00128
Al5 0.00532 -0.00413 0.00369
Al6 -0.00267 0.00809 -0.00504
Al7 -0.00169 0.00205 0.00348
Al8 0.00028 -0.00080 -0.00137
Al9 0.01529 0.00592 -0.00623
Al10 -0.01252 -0.00890 -0.00066
Al11 0.00256 -0.00260 0.00133
Al12 -0.00361 -0.00171 0.00359
Al13 -0.13693 0.00651 -0.02175
Al14 -0.04711 -0.01067 -0.01828
Al15 -0.00018 0.00111 0.00116
Al16 0.00084 0.00010 0.00533
Sc1 0.00108 -0.00580 -0.00075
Y1 -0.01003 0.00337 -0.00561
Hg1 0.00487 0.00282 0.00049
Hg2 0.00556 0.00575 -0.00480

O26 moved by -0.00192 0.01488 0.00000
O1 0.00340 -0.00553 0.00426
O2 -0.01231 0.01680 0.02706
O3 -0.00114 0.00369 0.00079
O4 0.00028 -0.00013 0.00108
O5 -0.01505 0.01325 -0.00647
O6 0.00030 0.00154 0.00056
O7 0.00088 0.00321 -0.00014
O8 0.00954 -0.00493 -0.00258
O9 0.00035 0.00633 0.00366
O10 -0.00052 -0.00051 0.00339
O11 -0.00020 -0.00243 -0.00270
O12 0.00018 0.00311 -0.00451
O13 -0.00110 0.00209 0.00197
O14 -0.00034 0.00266 0.01248
O15 0.00373 0.03148 -0.00109
O16 -0.00125 0.01392 -0.00888
O17 0.00012 -0.00059 0.00301
O18 -0.00044 -0.00045 0.00029
O19 -0.03021 0.02092 0.00483
O20 0.00044 -0.00147 0.00031
O21 -0.00114 -0.00468 -0.00284
O22 0.01056 0.03737 0.00903
O23 0.00635 -0.01047 0.00473
O24 0.00151 -0.00023 -0.00346
O25 -0.00111 -0.00158 -0.00190
O26 0.09919 -0.33186 -0.08037
O27 0.00029 0.00181 -0.00036
O28 -0.00038 0.00045 -0.00127
Al1 -0.06250 0.16130 0.02635
Al2 0.00303 0.00883 0.00453
Al3 0.00090 -0.00499 -0.00276
Al4 -0.00012 -0.00069 -0.00037
Al5 -0.00290 -0.01505 -0.00157
Al6 -0.00986 -0.00566 0.00718
Al7 -0.00259 0.00117 -0.00212
Al8 0.00241 0.00532 -0.00141
Al9 0.00583 -0.00254 -0.00921
Al10 0.00861 -0.03041 0.00216
Al11 -0.00304 0.00100 -0.00452
Al12 0.00098 0.00094 0.00274
Al13 -0.02565 0.03895 -0.00180
Al14 0.01051 0.04914 0.02112
Al15 -0.00124 -0.00085 0.00223
Al16 -0.00037 -0.00233 0.00344
Sc1 0.00084 -0.01318 -0.00476
Y1 -0.00086 0.01420 0.00176
Hg1 0.00069 -0.00050 -0.00299
Hg2 0.00342 0.00154 -0.00083

O26 moved by 0.00192 -0.01488 0.00000
O1 -0.00501 0.00522 -0.00062
O2 0.00741 -0.01683 -0.02712
O3 -0.00029 -0.00327 -0.00104
O4 0.00097 -0.00179 -0.00188
O5 0.01277 -0.01404 0.00579
O6 0.00064 -0.00140 -0.00370
O7 0.00071 -0.00369 -0.00132
O8 -0.00874 0.00488 0.00291
O9 0.00030 -0.00565 0.00335
O10 -0.00347 -0.00186 -0.00088
O11 -0.00103 -0.00068 -0.00115
O12 0.00174 -0.00011 -0.00041
O13 0.00000 -0.00063 -0.00293
O14 -0.00037 -0.00194 -0.01141
O15 -0.00088 -0.03317 -0.00128
O16 -0.00159 -0.00852 0.00878
O17 0.00073 0.00297 -0.00075
O18 -0.00007 0.00034 0.00015
O19 0.02975 -0.02100 -0.00299
O20 -0.00027 0.00138 0.00023
O21 0.00048 0.00416 0.00269
O22 -0.01054 -0.03591 -0.01037
O23 0.00733 0.00251 0.00745
O24 -0.00159 0.00079 0.00480
O25 -0.00176 0.00002 -0.00025
O26 -0.10911 0.34624 0.08246
O27 -0.00039 0.00012 -0.00140
O28 -0.00005 0.00088 -0.00094
Al1 0.06556 -0.17712 -0.02501
Al2 -0.00160 -0.00799 -0.00386
Al3 -0.00246 0.00483 0.00356
Al4 0.00041 0.00066 0.00176
Al5 0.00450 0.01349 0.00075
Al6 0.00567 0.00535 -0.00540
Al7 0.00308 -0.00293 0.00216
Al8 -0.00065 -0.00389 0.00211
Al9 -0.00425 0.00296 0.00635
Al10 -0.00918 0.03087 -0.00496
Al11 -0.00301 0.00041 -0.00618
Al12 -0.00121 0.00076 -0.00158
Al13 0.02219 -0.04014 -0.00020
Al14 -0.00680 -0.04760 -0.01830
Al15 0.00028 0.00137 0.00087
Al16 0.00037 0.00066 0.00415
Sc1 -0.00074 0.00859 0.00536
Y1 0.00553 -0.01291 -0.00509
Hg1 -0.00065 -0.00118 0.00160
Hg2 0.00524 0.00478 -0.00619

O26 moved by -0.00178 -0.00204 0.01475
O1 0.00387 0.00321 -0.00168
O2 -0.01414 0.02737 0.02038
O3 -0.00076 -0.00017 0.00226
O4 0.00095 -0.00206 0.00574
O5 0.00267 -0.00623 -0.00486
O6 0.00038 0.00172 0.00470
O7 0.00015 -0.00023 0.00023
O8 -0.01024 -0.00440 -0.00485
O9 0.00085 -0.00059 0.00132
O10 -0.00057 0.00065 0.00350
O11 -0.00375 -0.00434 -0.00080
O12 0.00112 0.00004 -0.00060
O13 -0.00201 0.00230 0.00588
O14 -0.00176 0.01134 0.01866
O15 0.00225 -0.00645 -0.00905
O16 -0.00009 -0.00494 0.00115
O17 0.00029 0.00220 0.00325
O18 0.00060 -0.00085 0.00490
O19 0.00028 0.00254 -0.00849
O20 -0.00360 -0.00352 0.01161
O21 0.00744 -0.00136 0.01338
O22 0.00002 0.00348 -0.00655
O23 0.02621 -0.00202 0.01997
O24 -0.00388 -0.00395 0.00912
O25 -0.00139 -0.00054 0.00539
O26 -0.02595 -0.05218 -0.14105
O27 0.00052 0.00151 0.00170
O28 0.00092 0.00077 0.00354
Al1 -0.00758 0.01115 0.04291
Al2 -0.00341 0.00081 0.00052
Al3 0.00198 -0.00559 -0.00591
Al4 -0.00049 -0.00064 -0.00361
Al5 -0.00036 0.00119 -0.00086
Al6 0.00038 0.00598 0.00203
Al7 -0.00149 -0.00290 -0.01082
Al8 0.00509 0.00208 -0.01089
Al9 0.00029 -0.00223 -0.00026
Al10 -0.00289 0.00423 0.00870
Al11 -0.00504 0.00294 -0.01398
Al12 0.00088 0.00520 -0.00978
Al13 0.00201 -0.00277 0.03734
Al14 0.01496 0.01242 0.05244
Al15 0.00038 0.00111 -0.00526
Al16 -0.00001 -0.00129 -0.00052
Sc1 0.00204 -0.00685 -0.01189
Y1 0.00920 0.01047 -0.03046
Hg1 -0.00174 -0.00359 0.00230
Hg2 0.00541 0.00490 -0.00068

O26 moved by 0.00178 0.00204 -0.01475
O1 -0.00542 -0.00348 0.00526
O2 0.00928 -0.02777 -0.02030
O3 -0.00066 0.00057 -0.00261
O4 0.00032 0.00011 -0.00654
O5 -0.00522 0.00553 0.00405
O6 0.00053 -0.00155 -0.00783
O7 0.00144 -0.00025 -0.00178
O8 0.01097 0.00419 0.00509
O9 -0.00018 0.00127 0.00567
O10 -0.00340 -0.00298 -0.00104
O11 0.00258 0.00127 -0.00304
O12 0.00077 0.00295 -0.00439
O13 0.00091 -0.00080 -0.00681
O14 0.00102 -0.01031 -0.01735
O15 0.00070 0.00552 0.00665
O16 -0.00280 0.01039 -0.00108
O17 0.00054 0.00020 -0.00105
O18 -0.00110 0.00077 -0.00446
O19 0.00005 -0.00292 0.01021
O20 0.00384 0.00349 -0.01120
O21 -0.00787 0.00077 -0.01336
O22 -0.00038 -0.00285 0.00487
O23 -0.01298 -0.00601 -0.00807
O24 0.00374 0.00438 -0.00774
O25 -0.00152 -0.00104 -0.00759
O26 0.02355 0.04755 0.13967
O27 -0.00062 0.00041 -0.00347
O28 -0.00136 0.00052 -0.00576
Al1 0.00213 -0.00957 -0.03792
Al2 0.00483 0.00012 0.00030
Al3 -0.00352 0.00533 0.00676
Al4 0.00078 0.00058 0.00504
Al5 0.00206 -0.00278 0.00021
Al6 -0.00471 -0.00621 -0.00002
Al7 0.00191 0.00106 0.01083
Al8 -0.00324 -0.00065 0.01158
Al9 0.00124 0.00260 -0.00246
Al10 0.00232 -0.00372 -0.01170
Al11 -0.00099 -0.00155 0.00331
Al12 -0.00112 -0.00338 0.01096
Al13 -0.00512 0.00204 -0.03921
Al14 -0.01055 -0.00926 -0.04931
Al15 -0.00131 -0.00052 0.00840
Al16 0.00000 -0.00037 0.00815
Sc1 -0.00191 0.00223 0.01240
Y1 -0.00463 -0.00922 0.02691
Hg1 0.00181 0.00196 -0.00374
Hg2 0.00324 0.00137 -0.00642

O27 moved by 0.01500 0.00000 -0.00002
O1 -0.00225 0.00165 0.00348
O2 0.00016 0.00133 0.00433
O3 0.00815 -0.00088 -0.00024
O4 0.04649 0.01612 -0.00793
O5 0.00038 -0.00034 0.00040
O6 0.02471 -0.02331 -0.00802
O7 0.00743 -0.00294 -0.02546
O8 -0.00170 -0.00131 -0.00007
O9 -0.00372 0.00064 0.00199
O10 0.00414 0.01689 0.03100
O11 0.00118 -0.00110 -0.00273
O12 -0.00491 -0.00647 0.00818
O13 0.02676 0.00700 -0.00063
O14 0.00576 0.00070 -0.00114
O15 0.00189 0.00025 -0.00230
O16 -0.00021 0.00118 0.00282
O17 -0.00364 -0.00066 -0.00174
O18 -0.00500 0.00677 -0.00161
O19 -0.00047 -0.00156 -0.00069
O20 0.00583 0.00027 0.00025
O21 0.00169 0.00032 0.00054
O22 0.00228 0.00023 0.00090
O23 0.00459 -0.00470 0.00635
O24 -0.00043 0.00363 -0.00267
O25 -0.00623 0.00367 -0.00078
O26 0.00040 -0.00036 0.00095
O27 -0.33043 -0.01997 -0.01924
O28 0.02142 -0.01579 0.00148
Al1 -0.00421 -0.00044 -0.00003
Al2 0.00143 0.00275 0.00020
Al3 -0.01914 0.00427 0.00405
Al4 0.04110 -0.01363 -0.00393
Al5 -0.00173 0.00145 -0.00454
Al6 0.00466 -0.00533 0.00543
Al7 -0.00565 -0.00831 0.00013
Al8 -0.00062 0.00493 0.00564
Al9 0.01107 0.00341 0.00043
Al10 -0.00160 0.00082 -0.00199
Al11 0.00420 0.00485 -0.00194
Al12 -0.01391 -0.00528 0.00230
Al13 -0.00074 0.00081 -0.00083
Al14 -0.00387 -0.00213 -0.00239
Al15 0.06707 0.04965 -0.02884
Al16 0.13322 -0.02203 0.05533
Sc1 -0.02120 0.00407 -0.00869
Y1 -0.00137 -0.00345 -0.00584
Hg1 0.00212 0.00038 0.00101
Hg2 0.00486 0.00193 -0.00286

O27 moved by -0.01500 0.00000 0.00002
O1 0.00077 -0.00187 0.00022
O2 -0.00520 -0.00126 -0.00400
O3 -0.00954 0.00127 -0.00016
O4 -0.04417 -0.01755 0.00696
O5 -0.00288 -0.00040 -0.00110
O6 -0.02353 0.02295 0.00478
O7 -0.00591 0.00244 0.02379
O8 0.00233 0.00110 0.00048
O9 0.00437 0.00006 0.00507
O10 -0.00782 -0.01925 -0.02862
O11 -0.00240 -0.00198 -0.00112
O12 0.00698 0.00926 -0.01287
O13 -0.02839 -0.00576 -0.00038
O14 -0.00646 0.00010 0.00215
O15 0.00106 -0.00133 -0.00007
O16 -0.00265 0.00413 -0.00274
O17 0.00447 0.00307 0.00403
O18 0.00461 -0.00673 0.00204
O19 0.00067 0.00127 0.00245
O20 -0.00566 -0.00033 0.00025
O21 -0.00227 -0.00085 -0.00067
O22 -0.00257 0.00050 -0.00249
O23 0.00893 -0.00328 0.00565
O24 0.00031 -0.00311 0.00397
O25 0.00330 -0.00538 -0.00139
O26 -0.00029 -0.00113 -0.00039
O27 0.34228 0.01552 0.02698
O28 -0.02212 0.01751 -0.00374
Al1 -0.00076 0.00083 0.00459
Al2 0.00002 -0.00177 0.00042
Al3 0.01767 -0.00444 -0.00308
Al4 -0.04129 0.01368 0.00548
Al5 0.00331 -0.00303 0.00375
Al6 -0.00894 0.00513 -0.00363
Al7 0.00601 0.00655 -0.00002
Al8 0.00247 -0.00346 -0.00494
Al9 -0.00951 -0.00308 -0.00334
Al10 0.00097 -0.00028 -0.00091
Al11 -0.01030 -0.00355 -0.00871
Al12 0.01371 0.00695 -0.00101
Al13 -0.00313 -0.00155 -0.00120
Al14 0.00614 0.00304 0.00345
Al15 -0.06720 -0.04579 0.02995
Al16 -0.14642 0.02336 -0.05482
Sc1 0.02127 -0.00861 0.00903
Y1 0.00603 0.00470 0.00262
Hg1 -0.00207 -0.00202 -0.00244
Hg2 0.00378 0.00437 -0.00420

O27 moved by -0.00192 0.01488 0.00000
O1 -0.00139 0.00240 0.00406
O2 -0.00204 -0.00291 -0.00045
O3 -0.00202 -0.00491 -0.00246
O4 0.00855 -0.00849 -0.00167
O5 -0.00412 0.00024 -0.00338
O6 -0.02347 0.01863 0.00445
O7 -0.00312 -0.00836 0.00737
O8 0.00146 0.00240 -0.00252
O9 0.00061 -0.00406 0.00373
O10 0.01625 0.00545 0.03421
O11 0.00048 0.00102 -0.00196
O12 -0.00567 0.01437 -0.03542
O13 0.00629 -0.00385 -0.00120
O14 -0.00071 0.00287 0.00285
O15 0.00140 -0.00194 -0.00112
O16 -0.00233 0.00447 -0.00119
O17 -0.00093 0.00821 0.00417
O18 0.00725 0.03365 -0.00298
O19 0.00028 0.00071 0.00200
O20 0.00091 0.00653 -0.00048
O21 -0.00039 0.00526 -0.00010
O22 0.00124 -0.00110 0.00109
O23 0.00608 -0.00281 0.01015
O24 0.00379 0.00148 -0.00190
O25 0.00690 0.03071 -0.00236
O26 0.00078 0.00015 0.00097
O27 0.02199 -0.33383 0.02051
O28 -0.02515 0.01776 -0.00311
Al1 -0.00181 0.00020 0.00296
Al2 0.00339 -0.01074 0.00308
Al3 0.00315 0.00932 -0.00247
Al4 -0.01628 0.09728 0.03079
Al5 0.00389 0.01106 0.00112
Al6 -0.00855 0.00519 0.00494
Al7 -0.00896 -0.00840 -0.00181
Al8 -0.00158 -0.01436 0.00294
Al9 0.00381 0.00001 -0.00747
Al10 -0.00100 0.00070 -0.00125
Al11 0.00410 -0.01883 -0.00820
Al12 0.00337 -0.00219 0.00630
Al13 -0.00245 -0.00202 -0.00297
Al14 -0.00141 -0.00455 -0.00384
Al15 0.03539 0.09884 -0.04139
Al16 -0.03677 0.04602 -0.01244
Sc1 0.00675 0.00677 0.00696
Y1 -0.00259 -0.00318 -0.00625
Hg1 0.00104 0.00121 -0.00267
Hg2 0.00359 0.00358 -0.00154

O27 moved by 0.00192 -0.01488 0.00000
O1 -0.00010 -0.00260 -0.00037
O2 -0.00301 0.00294 0.00072
O3 0.00059 0.00529 0.00217
O4 -0.00750 0.00643 0.00089
O5 0.00159 -0.00099 0.00263
O6 0.02492 -0.01865 -0.00770
O7 0.00459 0.00799 -0.00873
O8 -0.00082 -0.00263 0.00287
O9 0.00005 0.00473 0.00327
O10 -0.02025 -0.00747 -0.03177
O11 -0.00173 -0.00411 -0.00185
O12 0.00754 -0.01145 0.03014
O13 -0.00727 0.00544 0.00024
O14 0.00003 -0.00204 -0.00181
O15 0.00156 0.00086 -0.00124
O16 -0.00050 0.00088 0.00126
O17 0.00176 -0.00579 -0.00198
O18 -0.00800 -0.03444 0.00341
O19 -0.00007 -0.00097 -0.00023
O20 -0.00071 -0.00662 0.00098
O21 -0.00022 -0.00581 -0.00006
O22 -0.00154 0.00184 -0.00268
O23 0.00744 -0.00518 0.00192
O24 -0.00384 -0.00101 0.00320
O25 -0.00953 -0.03167 0.00016
O26 -0.00066 -0.00164 -0.00041
O27 -0.02872 0.34284 -0.01167
O28 0.02420 -0.01634 0.00086
Al1 -0.00317 0.00020 0.00161
Al2 -0.00190 0.01170 -0.00240
Al3 -0.00472 -0.00963 0.00335
Al4 0.01926 -0.10838 -0.03535
Al5 -0.00224 -0.01261 -0.00191
Al6 0.00422 -0.00535 -0.00311
Al7 0.00950 0.00649 0.00195
Al8 0.00328 0.01579 -0.00214
Al9 -0.00225 0.00025 0.00460
Al10 0.00037 -0.00017 -0.00165
Al11 -0.01004 0.02026 -0.00257
Al12 -0.00357 0.00404 -0.00510
Al13 -0.00143 0.00128 0.00093
Al14 0.00368 0.00544 0.00490
Al15 -0.03189 -0.09374 0.04051
Al16 0.03654 -0.04833 0.01993
Sc1 -0.00674 -0.01147 -0.00645
Y1 0.00714 0.00449 0.00299
Hg1 -0.00096 -0.00281 0.00129
Hg2 0.00509 0.00268 -0.00556

O27 moved by -0.00178 -0.00204 0.01475
O1 -0.00110 0.00155 0.00564
O2 -0.00220 0.00134 0.00230
O3 0.00197 -0.00056 -0.00313
O4 -0.00378 -0.00104 -0.00950
O5 0.00108 -0.00075 0.00687
O6 0.00237 -0.00168 -0.01196
O7 -0.01688 0.00445 0.02265
O8 -0.00111 -0.00161 0.00795
O9 0.00195 0.00089 0.01375
O10 0.02128 0.02553 0.02491
O11 -0.00126 -0.00345 -0.00205
O12 0.01096 -0.02373 0.02851
O13 -0.00754 -0.00087 -0.00820
O14 0.00163 0.00159 -0.00257
O15 0.00024 -0.00166 0.00334
O16 -0.00183 0.00165 0.00190
O17 -0.00078 0.00303 -0.00060
O18 -0.00373 -0.01134 -0.00641
O19 -0.00071 0.00144 0.00547
O20 -0.00088 -0.00056 -0.00327
O21 0.00090 0.00099 -0.00209
O22 0.00126 0.00009 0.00341
O23 0.00713 -0.00196 0.00896
O24 -0.00329 -0.00352 -0.00092
O25 0.00001 -0.00085 -0.00801
O26 0.00045 -0.00033 0.00282
O27 0.01834 0.06072 -0.22039
O28 -0.00562 0.00336 -0.00929
Al1 -0.00174 0.00053 -0.00298
Al2 -0.00240 0.00766 -0.00629
Al3 0.00645 -0.00391 0.01143
Al4 -0.00949 0.02712 0.05290
Al5 -0.00502 -0.00151 -0.01142
Al6 0.00118 0.00502 -0.01111
Al7 -0.00060 -0.00361 0.01282
Al8 0.00165 0.00268 0.00630
Al9 0.00031 -0.00524 -0.01156
Al10 0.00027 0.00024 -0.00776
Al11 -0.00420 0.00074 -0.00353
Al12 0.00188 0.00252 0.00673
Al13 -0.00217 -0.00124 -0.00668
Al14 -0.00271 -0.00335 -0.00596
Al15 -0.04331 -0.06557 0.07583
Al16 0.04200 -0.01470 0.06022
Sc1 -0.00642 -0.00183 0.00424
Y1 0.00228 -0.00053 0.00043
Hg1 0.00036 -0.00405 -0.00593
Hg2 0.00283 0.00633 -0.00773

O27 moved by 0.00178 0.00204 -0.01475
O1 -0.00038 -0.00176 -0.00193
O2 -0.00284 -0.00129 -0.00207
O3 -0.00340 0.00096 0.00291
O4 0.00490 -0.00096 0.00877
O5 -0.00365 0.00002 -0.00760
O6 -0.00157 0.00197 0.00886
O7 0.01895 -0.00507 -0.02469
O8 0.00179 0.00141 -0.00760
O9 -0.00131 -0.00023 -0.00672
O10 -0.02566 -0.02833 -0.02253
O11 0.00004 0.00032 -0.00186
O12 -0.00934 0.02736 -0.03409
O13 0.00652 0.00238 0.00720
O14 -0.00236 -0.00080 0.00369
O15 0.00273 0.00059 -0.00573
O16 -0.00102 0.00369 -0.00189
O17 0.00163 -0.00060 0.00293
O18 0.00323 0.01129 0.00677
O19 0.00093 -0.00173 -0.00373
O20 0.00106 0.00049 0.00379
O21 -0.00152 -0.00155 0.00202
O22 -0.00156 0.00063 -0.00499
O23 0.00639 -0.00597 0.00304
O24 0.00325 0.00405 0.00229
O25 -0.00291 -0.00080 0.00585
O26 -0.00032 -0.00115 -0.00227
O27 -0.02046 -0.06306 0.22093
O28 0.00529 -0.00218 0.00704
Al1 -0.00322 -0.00016 0.00756
Al2 0.00390 -0.00682 0.00694
Al3 -0.00804 0.00371 -0.01078
Al4 0.00995 -0.02828 -0.05123
Al5 0.00673 0.00002 0.01062
Al6 -0.00554 -0.00528 0.01299
Al7 0.00104 0.00176 -0.01286
Al8 0.00014 -0.00129 -0.00572
Al9 0.00131 0.00564 0.00868
Al10 -0.00092 0.00031 0.00490
Al11 -0.00181 0.00065 -0.00698
Al12 -0.00213 -0.00072 -0.00566
Al13 -0.00173 0.00049 0.00464
Al14 0.00502 0.00428 0.00702
Al15 0.04581 0.07137 -0.07452
Al16 -0.04319 0.01318 -0.05218
Sc1 0.00647 -0.00276 -0.00350
Y1 0.00233 0.00179 -0.00354
Hg1 -0.00032 0.00238 0.00457
Hg2 0.00578 0.00000 0.00073

O28 moved by 0.01500 0.00000 -0.00002
O1 -0.00249 -0.00097 0.00263
O2 -0.00115 -0.00007 -0.00334
O3 -0.00167 0.01521 0.02354
O4 0.03979 0.01460 0.00445
O5 -0.00369 -0.00053 0.00022
O6 0.00654 0.00136 -0.00185
O7 0.00556 0.00096 0.00062
O8 0.00123 0.00087 -0.00002
O9 0.00066 -0.00217 0.00304
O10 -0.00602 -0.00258 -0.00113
O11 -0.00506 -0.00946 -0.00998
O12 0.00885 -0.00068 -0.02298
O13 -0.00482 0.00875 -0.00103
O14 0.00076 0.00009 0.00242
O15 0.00266 -0.00049 -0.00100
O16 -0.00040 0.00429 -0.00094
O17 0.00051 0.00285 -0.00019
O18 -0.00528 0.00419 -0.00129
O19 0.00056 0.00077 0.00175
O20 0.02390 -0.01784 0.00155
O21 -0.00312 -0.00691 0.00743
O22 -0.00093 0.00142 0.00150
O23 0.01089 -0.00333 0.01560
O24 0.00715 -0.00054 0.00238
O25 0.03208 0.01215 -0.00439
O26 0.00174 -0.00070 0.00165
O27 0.02183 -0.02137 -0.00688
O28 -0.23396 -0.00444 -0.06184
Al1 -0.00279 0.00062 0.00256
Al2 0.00638 -0.00360 0.00200
Al3 -0.00532 -0.00877 -0.00195
Al4 -0.00252 0.00387 0.00620
Al5 0.01073 0.00117 -0.00234
Al6 -0.00852 0.00041 0.00157
Al7 0.00857 0.00448 -0.00038
Al8 -0.01032 -0.00376 0.00313
Al9 0.00063 0.00068 -0.00165
Al10 -0.00174 -0.00034 -0.00230
Al11 0.05772 0.04788 0.03541
Al12 0.03779 0.00009 0.01383
Al13 -0.00306 -0.00122 -0.00506
Al14 0.00150 0.00161 -0.00214
Al15 -0.02477 0.00609 0.00650
Al16 0.04806 -0.04345 -0.01116
Sc1 -0.00361 -0.01127 0.00780
Y1 -0.01162 0.00383 0.00496
Hg1 0.00237 0.00022 -0.00473
Hg2 0.00435 0.00596 -0.00407

O28 moved by -0.01500 0.00000 0.00002
O1 0.00100 0.00074 0.00105
O2 -0.00390 0.00009 0.00367
O3 0.00045 -0.01478 -0.02392
O4 -0.03943 -0.01707 -0.00541
O5 0.00115 -0.00021 -0.00094
O6 -0.00558 -0.00120 -0.00128
O7 -0.00397 -0.00144 -0.00219
O8 -0.00059 -0.00109 0.00037
O9 -0.00001 0.00286 0.00393
O10 0.00200 0.00024 0.00362
O11 0.00398 0.00624 0.00601
O12 -0.00701 0.00363 0.01785
O13 0.00382 -0.00715 0.00010
O14 -0.00144 0.00073 -0.00139
O15 0.00030 -0.00059 -0.00138
O16 -0.00244 0.00105 0.00101
O17 0.00031 -0.00044 0.00244
O18 0.00471 -0.00439 0.00175
O19 -0.00036 -0.00104 0.00000
O20 -0.02400 0.01823 -0.00111
O21 0.00260 0.00625 -0.00746
O22 0.00063 -0.00067 -0.00310
O23 0.00265 -0.00463 -0.00347
O24 -0.00722 0.00104 -0.00113
O25 -0.03431 -0.01337 0.00220
O26 -0.00162 -0.00079 -0.00108
O27 -0.02169 0.02279 0.00505
O28 0.23797 0.00247 0.06237
Al1 -0.00220 -0.00023 0.00200
Al2 -0.00486 0.00453 -0.00135
Al3 0.00364 0.00858 0.00286
Al4 0.00288 -0.00388 -0.00478
Al5 -0.00903 -0.00275 0.00155
Al6 0.00423 -0.00062 0.00032
Al7 -0.00817 -0.00633 0.00043
Al8 0.01211 0.00513 -0.00235
Al9 0.00095 -0.00034 -0.00116
Al10 0.00110 0.00087 -0.00058
Al11 -0.06304 -0.04358 -0.04375
Al12 -0.04242 0.00282 -0.01687
Al13 -0.00081 0.00048 0.00303
Al14 0.00078 -0.00066 0.00322
Al15 0.02379 -0.00551 -0.00322
Al16 -0.04887 0.04129 0.01853
Sc1 0.00365 0.00675 -0.00733
Y1 0.01620 -0.00264 -0.00836
Hg1 -0.00226 -0.00180 0.00332
Hg2 0.00431 0.00035 -0.00297

O28 moved by -0.00192 0.01488 0.00000
O1 0.00081 0.00175 0.00175
O2 -0.00246 -0.00353 -0.00152
O3 0.00918 0.00794 0.02545
O4 0.00996 -0.00611 -0.00035
O5 -0.00081 -0.00328 0.00042
O6 0.00102 0.00668 -0.00104
O7 0.00078 0.00110 0.00109
O8 -0.00027 -0.00231 0.00094
O9 0.00039 0.00220 0.00354
O10 -0.00372 0.00637 0.00300
O11 -0.00826 0.01556 0.02230
O12 -0.00464 -0.00439 0.00547
O13 0.00631 0.03144 0.00199
O14 -0.00088 0.00623 0.00132
O15 0.00134 -0.00094 -0.00051
O16 -0.00174 0.00581 -0.00017
O17 0.00165 0.00288 -0.00025
O18 0.00646 0.03270 -0.00118
O19 0.00058 0.00095 0.00163
O20 -0.02343 0.01721 -0.00352
O21 -0.00458 0.00912 -0.01847
O22 -0.00033 0.00285 0.00145
O23 0.00811 -0.00622 0.00836
O24 -0.00161 -0.00403 -0.00163
O25 0.00613 -0.00515 -0.00202
O26 -0.00073 -0.00104 0.00011
O27 -0.01912 0.01863 0.00270
O28 0.02216 -0.36427 -0.15974
Al1 -0.00249 0.00250 0.00236
Al2 -0.00441 0.00570 0.00371
Al3 -0.00818 -0.00646 -0.00149
Al4 -0.00362 -0.01497 0.00354
Al5 0.00421 -0.00182 -0.00658
Al6 -0.00024 0.00156 -0.00025
Al7 0.00851 -0.02262 0.00354
Al8 0.00411 -0.00250 0.00639
Al9 0.00072 -0.00380 -0.00322
Al10 -0.00068 -0.00096 -0.00288
Al11 0.03884 0.09146 0.03976
Al12 -0.00855 0.03980 0.00011
Al13 -0.00188 0.00027 -0.00259
Al14 0.00339 -0.00567 0.00254
Al15 0.00426 0.01160 0.00010
Al16 -0.04215 0.14132 0.06585
Sc1 -0.00584 -0.00653 0.00856
Y1 0.00836 0.00472 -0.00747
Hg1 -0.00050 0.00351 0.00214
Hg2 0.00383 -0.00532 -0.00518

O28 moved by 0.00192 -0.01488 0.00000
O1 -0.00228 -0.00199 0.00194
O2 -0.00258 0.00361 0.00178
O3 -0.01066 -0.00733 -0.02591
O4 -0.00848 0.00439 -0.00041
O5 -0.00172 0.00254 -0.00114
O6 -0.00008 -0.00651 -0.00209
O7 0.00084 -0.00152 -0.00259
O8 0.00092 0.00209 -0.00057
O9 0.00027 -0.00149 0.00350
O10 -0.00027 -0.00869 -0.00058
O11 0.00697 -0.01871 -0.02589
O12 0.00639 0.00746 -0.01024
O13 -0.00767 -0.03064 -0.00305
O14 0.00016 -0.00544 -0.00030
O15 0.00162 -0.00012 -0.00186
O16 -0.00111 -0.00048 0.00022
O17 -0.00078 -0.00051 0.00251
O18 -0.00674 -0.03213 0.00167
O19 -0.00036 -0.00124 0.00012
O20 0.02314 -0.01716 0.00397
O21 0.00393 -0.00973 0.01820
O22 0.00001 -0.00210 -0.00305
O23 0.00540 -0.00176 0.00361
O24 0.00155 0.00452 0.00297
O25 -0.00914 0.00347 -0.00014
O26 0.00084 -0.00046 0.00043
O27 0.01946 -0.01686 -0.00456
O28 -0.03098 0.37497 0.16207
Al1 -0.00248 -0.00211 0.00222
Al2 0.00590 -0.00473 -0.00308
Al3 0.00667 0.00612 0.00238
Al4 0.00383 0.01492 -0.00204
Al5 -0.00251 0.00019 0.00578
Al6 -0.00407 -0.00180 0.00206
Al7 -0.00798 0.02085 -0.00338
Al8 -0.00232 0.00402 -0.00572
Al9 0.00080 0.00414 0.00039
Al10 0.00004 0.00148 0.00000
Al11 -0.04104 -0.08683 -0.04656
Al12 0.00803 -0.03829 0.00078
Al13 -0.00201 -0.00100 0.00059
Al14 -0.00107 0.00663 -0.00144
Al15 -0.00526 -0.01114 0.00304
Al16 0.04712 -0.15554 -0.06632
Sc1 0.00604 0.00182 -0.00811
Y1 -0.00377 -0.00337 0.00429
Hg1 0.00058 -0.00518 -0.00358
Hg2 0.00483 0.01163 -0.00187

O28 moved by -0.00178 -0.00204 0.01475
O1 -0.00339 -0.00254 0.00774
O2 -0.00459 -0.00159 0.00201
O3 0.01688 0.02964 0.03084
O4 0.00071 -0.00028 -0.01042
O5 -0.00114 -0.00077 0.00718
O6 0.00048 -0.00069 -0.00448
O7 0.00243 0.00167 -0.00044
O8 -0.00115 -0.00128 0.00808
O9 -0.00028 0.00231 0.01361
O10 -0.00461 0.00084 0.00004
O11 -0.01069 0.02369 0.01941
O12 -0.02141 0.00562 0.02208
O13 -0.00046 -0.00196 -0.01053
O14 0.00238 0.00013 -0.00128
O15 0.00252 -0.00042 0.00269
O16 -0.00298 0.00381 0.00056
O17 -0.00075 -0.00006 0.00143
O18 -0.00109 -0.00231 -0.00809
O19 0.00020 0.00038 0.00446
O20 0.00339 -0.00169 -0.00828
O21 0.00619 -0.01992 0.01933
O22 -0.00038 0.00248 0.00512
O23 0.01366 -0.00142 0.01341
O24 0.00130 -0.00106 -0.00035
O25 -0.00263 -0.00119 -0.00988
O26 0.00221 -0.00058 0.00505
O27 0.00213 -0.00002 -0.00863
O28 -0.03252 -0.11571 -0.21793
Al1 -0.00377 0.00062 -0.00453
Al2 0.00618 0.00593 -0.01182
Al3 -0.00789 -0.00735 0.00941
Al4 0.00119 0.00024 0.00471
Al5 0.00741 -0.00602 -0.01560
Al6 0.00140 -0.00181 -0.00950
Al7 -0.00160 0.00521 0.00924
Al8 -0.00039 0.00195 0.00385
Al9 0.00154 0.00114 -0.00688
Al10 -0.00215 -0.00039 -0.00657
Al11 0.02598 0.03662 0.05133
Al12 0.00202 0.00026 0.04210
Al13 -0.00328 -0.00073 -0.00922
Al14 -0.00108 0.00442 -0.00861
Al15 0.00479 -0.00168 0.01027
Al16 -0.01252 0.04521 0.06206
Sc1 0.00448 0.00091 0.00749
Y1 0.00937 -0.00114 0.00355
Hg1 -0.00163 -0.00235 -0.00736
Hg2 0.00354 0.00181 -0.00658

O28 moved by 0.00178 0.00204 -0.01475
O1 0.00193 0.00232 -0.00404
O2 -0.00051 0.00162 -0.00176
O3 -0.01875 -0.02985 -0.03167
O4 0.00076 -0.00156 0.00967
O5 -0.00140 0.00003 -0.00792
O6 0.00046 0.00086 0.00138
O7 -0.00083 -0.00215 -0.00098
O8 0.00181 0.00109 -0.00770
O9 0.00094 -0.00165 -0.00655
O10 0.00064 -0.00318 0.00255
O11 0.00927 -0.02632 -0.02295
O12 0.02381 -0.00276 -0.02744
O13 -0.00062 0.00358 0.00958
O14 -0.00313 0.00066 0.00242
O15 0.00045 -0.00066 -0.00505
O16 0.00012 0.00154 -0.00057
O17 0.00162 0.00247 0.00091
O18 0.00055 0.00206 0.00853
O19 0.00002 -0.00066 -0.00268
O20 -0.00304 0.00146 0.00884
O21 -0.00697 0.01975 -0.01976
O22 0.00007 -0.00176 -0.00672
O23 0.00002 -0.00645 -0.00132
O24 -0.00135 0.00160 0.00176
O25 -0.00042 -0.00046 0.00769
O26 -0.00209 -0.00091 -0.00450
O27 -0.00235 0.00212 0.00690
O28 0.03323 0.11666 0.21794
Al1 -0.00120 -0.00023 0.00912
Al2 -0.00472 -0.00505 0.01246
Al3 0.00636 0.00712 -0.00873
Al4 -0.00089 -0.00032 -0.00344
Al5 -0.00572 0.00447 0.01483
Al6 -0.00579 0.00159 0.01131
Al7 0.00209 -0.00699 -0.00937
Al8 0.00215 -0.00049 -0.00332
Al9 -0.00001 -0.00079 0.00398
Al10 0.00150 0.00093 0.00371
Al11 -0.03075 -0.03364 -0.06165
Al12 -0.00491 0.00192 -0.04276
Al13 -0.00060 -0.00002 0.00715
Al14 0.00340 -0.00351 0.00968
Al15 -0.00571 0.00224 -0.00734
Al16 0.01285 -0.04880 -0.05430
Sc1 -0.00432 -0.00551 -0.00676
Y1 -0.00473 0.00239 -0.00656
Hg1 0.00165 0.00068 0.00592
Hg2 0.00511 0.00452 -0.00042

Al1 moved by 0.01500 0.00000 -0.00002
O1 -0.00416 -0.01207 -0.00117
O2 0.02750 -0.00109 -0.01645
O3 0.00546 0.00519 -0.00691
O4 0.00148 -0.00182 0.00105
O5 0.21833 -0.04103 0.12643
O6 0.00028 0.00015 -0.00117
O7 -0.00354 -0.00304 0.00491
O8 -0.02366 0.00094 0.00569
O9 -0.01223 0.00262 0.00372
O10 -0.00246 -0.00167 -0.00004
O11 -0.00143 -0.00255 0.00061
O12 -0.00941 0.00277 -0.00930
O13 0.00039 0.00159 -0.00088
O14 0.00195 0.00199 0.00367
O15 0.10937 0.07528 -0.03091
O16 0.00395 0.00245 -0.00578
O17 -0.00310 0.00086 0.00080
O18 -0.00155 -0.00005 0.00013
O19 -0.00653 -0.00516 0.00237
O20 0.00289 0.00071 -0.00019
O21 0.00584 -0.00727 -0.00785
O22 0.01143 0.01078 0.00195
O23 -0.00070 -0.00429 -0.00173
O24 -0.00255 0.00148 0.00913
O25 -0.00264 -0.00098 -0.00138
O26 0.06239 -0.05611 -0.00484
O27 -0.00178 0.00142 -0.00025
O28 -0.00050 0.00061 -0.00242
Al1 -0.46044 0.03776 -0.08210
Al2 0.03128 0.01784 0.02190
Al3 -0.00455 -0.00170 -0.00207
Al4 0.00301 0.00066 -0.00031
Al5 0.01215 -0.03259 0.01959
Al6 0.03476 0.00767 -0.02264
Al7 -0.00261 0.00059 0.00116
Al8 0.00222 -0.00169 -0.00222
Al9 0.01097 0.00340 -0.00182
Al10 -0.01898 0.02080 0.00425
Al11 0.00135 -0.00024 -0.00292
Al12 -0.00733 0.00113 0.00220
Al13 0.03246 -0.02311 0.00190
Al14 -0.02011 0.00120 -0.00784
Al15 0.00426 0.00194 0.00007
Al16 0.00019 -0.00195 0.00619
Sc1 -0.00261 -0.00712 -0.00088
Y1 -0.00835 0.00035 0.00598
Hg1 0.01373 0.00084 -0.00640
Hg2 0.00356 0.00248 -0.00314

Al1 moved by -0.01500 0.00000 0.00002
O1 0.00270 0.01170 0.00475
O2 -0.03299 0.00111 0.01883
O3 -0.00686 -0.00477 0.00659
O4 -0.00022 -0.00010 -0.00191
O5 -0.20572 0.03629 -0.11527
O6 0.00063 0.00000 -0.00198
O7 0.00510 0.00256 -0.00639
O8 0.02445 -0.00119 -0.00547
O9 0.01285 -0.00193 0.00323
O10 -0.00151 -0.00069 0.00252
O11 0.00026 -0.00054 -0.00442
O12 0.01143 0.00021 0.00446
O13 -0.00145 -0.00011 -0.00006
O14 -0.00267 -0.00118 -0.00257
O15 -0.11135 -0.08347 0.03095
O16 -0.00679 0.00284 0.00580
O17 0.00394 0.00151 0.00143
O18 0.00104 -0.00005 0.00035
O19 0.00663 0.00480 -0.00062
O20 -0.00269 -0.00079 0.00070
O21 -0.00639 0.00671 0.00772
O22 -0.01166 -0.00997 -0.00354
O23 0.01421 -0.00379 0.01381
O24 0.00246 -0.00095 -0.00786
O25 -0.00025 -0.00059 -0.00078
O26 -0.06230 0.05678 0.00572
O27 0.00166 0.00050 -0.00148
O28 0.00009 0.00070 0.00025
Al1 0.44573 -0.02840 0.06923
Al2 -0.02979 -0.01698 -0.02087
Al3 0.00299 0.00149 0.00289
Al4 -0.00270 -0.00070 0.00171
Al5 -0.01048 0.03101 -0.02017
Al6 -0.03921 -0.00823 0.02480
Al7 0.00305 -0.00239 -0.00116
Al8 -0.00042 0.00315 0.00292
Al9 -0.00934 -0.00299 -0.00098
Al10 0.01846 -0.02000 -0.00710
Al11 -0.00738 0.00165 -0.00782
Al12 0.00711 0.00062 -0.00107
Al13 -0.03650 0.02308 -0.00390
Al14 0.02221 -0.00049 0.00882
Al15 -0.00521 -0.00141 0.00304
Al16 -0.00020 0.00029 0.00138
Sc1 0.00264 0.00262 0.00157
Y1 0.01299 0.00077 -0.00898
Hg1 -0.01363 -0.00249 0.00491
Hg2 0.00509 0.00377 -0.00388

Al1 moved by -0.00192 0.01488 0.00000
O1 -0.01218 -0.00621 -0.00441
O2 -0.00898 0.03799 0.01390
O3 0.00042 -0.00105 0.00555
O4 0.00019 -0.00004 -0.00049
O5 -0.06242 0.04467 -0.03699
O6 0.00134 -0.00152 -0.00244
O7 -0.00129 -0.00475 0.00445
O8 0.00916 0.01254 -0.00301
O9 -0.00347 -0.00499 0.00455
O10 -0.00191 -0.00500 0.00120
O11 -0.00340 -0.00495 0.00120
O12 0.00361 0.00242 0.00043
O13 -0.00085 -0.00131 -0.00111
O14 -0.00001 -0.00595 -0.00533
O15 0.05854 0.10334 -0.01982
O16 0.00145 -0.01118 -0.00484
O17 -0.00105 0.00053 -0.00151
O18 -0.00076 -0.00169 0.00019
O19 0.00472 -0.01631 0.00040
O20 0.00018 -0.00049 0.00127
O21 -0.00470 0.00474 -0.00474
O22 0.00332 -0.02552 0.00230
O23 0.01567 -0.00192 0.01544
O24 0.00070 0.00670 0.00238
O25 -0.00138 -0.00017 0.00078
O26 -0.06777 0.17685 0.02869
O27 -0.00046 0.00081 -0.00070
O28 0.00024 0.00303 -0.00013
Al1 0.09589 -0.44382 0.03169
Al2 0.00135 -0.01433 -0.00027
Al3 -0.00160 0.00558 -0.00231
Al4 0.00102 0.00326 0.00049
Al5 -0.01660 0.01266 -0.01734
Al6 0.01656 -0.01131 -0.01605
Al7 0.00111 0.00232 0.00266
Al8 -0.00057 -0.00028 0.00290
Al9 0.00335 0.01070 0.00138
Al10 0.00861 0.07144 0.00134
Al11 -0.00345 0.00071 -0.00871
Al12 -0.00050 -0.00582 -0.00050
Al13 -0.04997 0.00857 -0.00693
Al14 0.01586 0.04648 0.03656
Al15 -0.00066 -0.00231 -0.00027
Al16 -0.00105 -0.00005 0.00183
Sc1 -0.00264 0.00045 0.01314
Y1 0.00230 0.01242 -0.03682
Hg1 -0.00236 -0.00639 0.00202
Hg2 0.00442 0.00914 -0.00195

Al1 moved by 0.00192 -0.01488 0.00000
O1 0.01048 0.00594 0.00797
O2 0.00366 -0.03758 -0.01137
O3 -0.00187 0.00139 -0.00585
O4 0.00107 -0.00189 -0.00035
O5 0.05979 -0.04411 0.03637
O6 -0.00041 0.00166 -0.00069
O7 0.00288 0.00424 -0.00592
O8 -0.00841 -0.01268 0.00334
O9 0.00404 0.00558 0.00246
O10 -0.00210 0.00263 0.00125
O11 0.00212 0.00185 -0.00500
O12 -0.00165 0.00053 -0.00528
O13 -0.00025 0.00277 0.00014
O14 -0.00068 0.00676 0.00634
O15 -0.06113 -0.10844 0.01930
O16 -0.00430 0.01658 0.00506
O17 0.00187 0.00189 0.00374
O18 0.00025 0.00159 0.00027
O19 -0.00458 0.01605 0.00135
O20 0.00000 0.00042 -0.00074
O21 0.00406 -0.00521 0.00461
O22 -0.00367 0.02647 -0.00405
O23 -0.00212 -0.00604 -0.00339
O24 -0.00077 -0.00615 -0.00102
O25 -0.00149 -0.00137 -0.00292
O26 0.05965 -0.16166 -0.02499
O27 0.00035 0.00109 -0.00107
O28 -0.00068 -0.00171 -0.00208
Al1 -0.08571 0.43002 -0.03467
Al2 0.00006 0.01497 0.00089
Al3 0.00002 -0.00574 0.00316
Al4 -0.00072 -0.00328 0.00091
Al5 0.01853 -0.01399 0.01683
Al6 -0.02080 0.01110 0.01783
Al7 -0.00063 -0.00411 -0.00262
Al8 0.00234 0.00167 -0.00222
Al9 -0.00172 -0.01024 -0.00418
Al10 -0.00994 -0.07197 -0.00419
Al11 -0.00257 0.00066 -0.00198
Al12 0.00026 0.00755 0.00162
Al13 0.04585 -0.00924 0.00494
Al14 -0.01357 -0.04525 -0.03497
Al15 -0.00029 0.00286 0.00336
Al16 0.00107 -0.00158 0.00578
Sc1 0.00274 -0.00477 -0.01263
Y1 0.00230 -0.01121 0.03318
Hg1 0.00238 0.00475 -0.00335
Hg2 0.00428 -0.00279 -0.00513

Al1 moved by -0.00178 -0.00204 0.01475
O1 -0.00335 -0.00540 0.00421
O2 -0.01713 -0.00569 0.23706
O3 -0.00071 0.00481 -0.01236
O4 0.00092 0.00214 -0.01593
O5 0.09660 -0.02452 0.08393
O6 -0.00331 -0.00389 -0.01161
O7 0.00170 0.00261 -0.00708
O8 -0.00019 -0.00450 0.00420
O9 -0.00040 0.00512 0.00620
O10 -0.00259 -0.00135 -0.00438
O11 0.00531 0.00464 -0.00284
O12 -0.00123 0.00381 -0.00869
O13 0.00620 0.00141 -0.01067
O14 0.00200 -0.00107 -0.00446
O15 -0.05312 -0.04994 0.05064
O16 -0.00538 -0.00352 0.01063
O17 -0.00114 -0.00087 -0.00342
O18 -0.00098 0.00032 -0.00551
O19 0.00109 0.00400 0.00393
O20 0.00306 -0.00004 -0.01071
O21 -0.00167 -0.00732 -0.01185
O22 -0.00206 0.00865 0.00115
O23 0.00267 -0.00118 0.00928
O24 0.00528 -0.00049 -0.01343
O25 -0.00211 -0.00166 -0.00888
O26 -0.00468 0.00778 0.04017
O27 -0.00203 0.00130 -0.00648
O28 0.00001 0.00044 -0.00787
Al1 -0.03039 0.08127 -0.45143
Al2 0.01682 0.01084 0.01143
Al3 -0.00358 -0.00265 0.01377
Al4 0.00256 0.00029 0.00872
Al5 0.01838 -0.01966 0.01229
Al6 -0.02477 -0.00891 0.01291
Al7 -0.00238 0.00390 0.01115
Al8 -0.00077 0.00630 0.01133
Al9 0.00097 -0.00031 0.00045
Al10 0.00538 -0.01312 -0.02544
Al11 -0.00404 0.00081 0.00046
Al12 -0.00214 -0.00155 0.02340
Al13 -0.00319 0.00057 -0.01730
Al14 0.00017 0.01849 0.00301
Al15 0.00078 -0.00310 0.01498
Al16 0.00089 -0.00343 0.01465
Sc1 -0.00855 0.03026 0.04039
Y1 0.01039 -0.03723 0.02642
Hg1 -0.00403 -0.00014 -0.00608
Hg2 0.00471 0.00173 -0.01030

Al1 moved by 0.00178 0.00204 -0.01475
O1 0.00192 0.00522 -0.00043
O2 0.01353 0.00427 -0.26222
O3 -0.00081 -0.00432 0.01201
O4 0.00034 -0.00403 0.01499
O5 -0.09541 0.02325 -0.08455
O6 0.00425 0.00406 0.00848
O7 -0.00008 -0.00304 0.00562
O8 0.00086 0.00429 -0.00378
O9 0.00105 -0.00449 0.00084
O10 -0.00142 -0.00100 0.00693
O11 -0.00661 -0.00782 -0.00103
O12 0.00316 -0.00082 0.00387
O13 -0.00731 0.00008 0.00967
O14 -0.00271 0.00184 0.00558
O15 0.05453 0.04721 -0.05363
O16 0.00255 0.00883 -0.01066
O17 0.00200 0.00324 0.00575
O18 0.00045 -0.00044 0.00593
O19 -0.00096 -0.00430 -0.00216
O20 -0.00287 -0.00007 0.01119
O21 0.00095 0.00662 0.01168
O22 0.00178 -0.00790 -0.00267
O23 0.01085 -0.00683 0.00264
O24 -0.00516 0.00102 0.01459
O25 -0.00072 0.00008 0.00667
O26 0.00550 -0.01068 -0.04029
O27 0.00194 0.00063 0.00473
O28 -0.00048 0.00087 0.00560
Al1 0.02089 -0.07606 0.48378
Al2 -0.01523 -0.00996 -0.01104
Al3 0.00198 0.00238 -0.01292
Al4 -0.00226 -0.00033 -0.00734
Al5 -0.01651 0.01805 -0.01331
Al6 0.02014 0.00853 -0.01131
Al7 0.00283 -0.00561 -0.01109
Al8 0.00250 -0.00475 -0.01063
Al9 0.00057 0.00065 -0.00341
Al10 -0.00598 0.01392 0.02257
Al11 -0.00198 0.00057 -0.01107
Al12 0.00195 0.00327 -0.02195
Al13 -0.00044 -0.00142 0.01536
Al14 0.00214 -0.01744 -0.00229
Al15 -0.00180 0.00355 -0.01181
Al16 -0.00082 0.00175 -0.00700
Sc1 0.00871 -0.03493 -0.04000
Y1 -0.00590 0.03894 -0.02996
Hg1 0.00407 -0.00151 0.00478
Hg2 0.00394 0.00460 0.00333

Al2 moved by 0.01500 0.00000 -0.00002
O1 0.04837 -0.00841 0.01193
O2 -0.00522 -0.00091 -0.00630
O3 -0.00031 -0.00733 0.00546
O4 -0.00279 -0.00095 -0.00192
O5 0.03333 0.00610 0.00890
O6 -0.00651 -0.00389 -0.00801
O7 -0.00243 -0.00479 -0.00074
O8 0.05349 -0.00620 -0.01452
O9 0.00794 0.00944 0.00634
O10 0.00817 0.00766 0.00408
O11 0.00059 -0.00061 -0.00273
O12 0.03609 0.00943 -0.00373
O13 -0.00104 0.00106 0.00272
O14 -0.01702 0.00676 0.00292
O15 -0.01176 0.00156 0.00074
O16 -0.00270 0.00254 -0.00079
O17 0.03387 -0.00469 0.00325
O18 0.00799 0.00295 0.00301
O19 -0.00162 -0.00719 0.00521
O20 -0.01231 -0.00061 0.01019
O21 0.05234 -0.00033 -0.01694
O22 -0.00291 -0.00312 -0.00206
O23 0.00511 -0.00691 0.01303
O24 -0.01944 0.00024 -0.00661
O25 -0.00388 -0.00004 -0.00645
O26 -0.01858 -0.00082 -0.00612
O27 0.00067 0.00370 -0.00359
O28 0.00538 -0.00382 0.00448
Al1 0.02802 0.00467 0.02275
Al2 -0.31976 0.02442 0.02049
Al3 0.00823 0.00119 -0.00156
Al4 -0.01074 0.00864 0.01263
Al5 -0.02056 0.01840 -0.01279
Al6 0.02611 -0.03958 0.00180
Al7 0.00546 -0.02393 -0.02047
Al8 0.03121 0.00595 0.01893
Al9 -0.02068 0.01883 -0.01748
Al10 0.00780 0.00284 -0.00013
Al11 -0.00977 0.00145 -0.00838
Al12 0.02581 0.02186 -0.02061
Al13 0.02200 0.01995 -0.02440
Al14 0.03951 -0.04393 0.01846
Al15 0.00638 -0.00586 0.01107
Al16 -0.01058 -0.00321 0.00641
Sc1 0.00045 0.00003 0.00275
Y1 0.00736 0.00062 -0.00078
Hg1 -0.00541 -0.00403 -0.00897
Hg2 0.00431 0.00078 -0.00141

Al2 moved by -0.01500 0.00000 0.00002
O1 -0.04977 0.00818 -0.00828
O2 0.00014 0.00098 0.00654
O3 -0.00117 0.00782 -0.00578
O4 0.00406 -0.00094 0.00107
O5 -0.03708 -0.00837 -0.01115
O6 0.00750 0.00409 0.00495
O7 0.00409 0.00437 -0.00077
O8 -0.04767 0.00459 0.01080
O9 -0.00724 -0.00871 0.00063
O10 -0.01220 -0.01008 -0.00155
O11 -0.00183 -0.00250 -0.00116
O12 -0.03394 -0.00664 -0.00109
O13 -0.00009 0.00042 -0.00370
O14 0.01632 -0.00601 -0.00190
O15 0.01469 -0.00264 -0.00307
O16 -0.00016 0.00279 0.00083
O17 -0.03181 0.00845 0.00005
O18 -0.00853 -0.00307 -0.00260
O19 0.00185 0.00684 -0.00344
O20 0.01246 0.00050 -0.00967
O21 -0.05922 0.00118 0.02101
O22 0.00255 0.00382 0.00047
O23 0.00842 -0.00105 -0.00101
O24 0.01930 0.00038 0.00779
O25 0.00106 -0.00153 0.00425
O26 0.01872 -0.00067 0.00677
O27 -0.00075 -0.00181 0.00188
O28 -0.00587 0.00514 -0.00674
Al1 -0.03305 -0.00450 -0.01844
Al2 0.32247 -0.02357 -0.01923
Al3 -0.00984 -0.00143 0.00240
Al4 0.01105 -0.00870 -0.01127
Al5 0.02246 -0.01974 0.01203
Al6 -0.03024 0.03871 -0.00008
Al7 -0.00503 0.02224 0.02061
Al8 -0.02937 -0.00428 -0.01796
Al9 0.02197 -0.01866 0.01468
Al10 -0.00839 -0.00226 -0.00274
Al11 0.00374 -0.00006 -0.00227
Al12 -0.02610 -0.02019 0.02211
Al13 -0.02580 -0.02067 0.02205
Al14 -0.03764 0.04579 -0.01763
Al15 -0.00751 0.00628 -0.00790
Al16 0.01070 0.00159 0.00117
Sc1 -0.00033 -0.00465 -0.00219
Y1 -0.00274 0.00065 -0.00241
Hg1 0.00546 0.00239 0.00762
Hg2 0.00434 0.00550 -0.00561

Al2 moved by -0.00192 0.01488 0.00000
O1 -0.01761 0.07558 -0.03320
O2 -0.00482 0.00135 -0.00601
O3 -0.01022 -0.00685 0.00523
O4 0.00053 -0.00220 0.00116
O5 0.00091 0.04483 0.00503
O6 -0.00425 -0.00853 -0.01124
O7 0.00430 -0.01650 -0.00082
O8 -0.01550 0.03730 0.00163
O9 0.00325 -0.02289 -0.00303
O10 0.00227 -0.02383 -0.00637
O11 -0.00089 -0.00104 0.00200
O12 0.00690 0.01085 0.00735
O13 -0.00022 -0.00351 -0.00208
O14 -0.00293 -0.00371 -0.00155
O15 -0.00256 -0.00568 -0.00287
O16 -0.00195 0.00097 0.00061
O17 -0.00669 0.02743 -0.00484
O18 0.00108 -0.00045 -0.00721
O19 -0.00883 -0.00567 0.00702
O20 0.00428 0.00212 -0.00430
O21 -0.01013 0.03683 0.00138
O22 0.00447 -0.01504 0.00070
O23 0.00690 -0.00075 0.00469
O24 0.01138 0.00989 0.00458
O25 0.00051 0.00806 0.00063
O26 0.00858 0.00849 0.00345
O27 0.00210 -0.01033 0.00552
O28 -0.00495 0.00590 0.00385
Al1 0.01092 -0.01282 0.01055
Al2 0.06634 -0.35139 0.00615
Al3 0.00228 0.01084 -0.00061
Al4 -0.00229 0.02328 0.01832
Al5 0.01888 0.07283 0.00956
Al6 -0.04106 0.02081 0.01310
Al7 -0.00814 0.00666 0.01227
Al8 0.01512 -0.01484 0.01119
Al9 0.02395 0.07678 -0.00778
Al10 0.00105 0.00939 -0.00237
Al11 -0.00118 -0.00601 -0.00551
Al12 0.00172 -0.01423 -0.00079
Al13 0.00463 -0.01503 -0.00581
Al14 -0.05013 0.01885 -0.00154
Al15 -0.02332 0.00219 -0.01735
Al16 0.01151 0.02088 -0.01173
Sc1 0.00028 0.00358 0.00431
Y1 0.00005 -0.00318 -0.00218
Hg1 -0.00130 -0.00107 0.00570
Hg2 0.00477 0.00983 -0.00672

Al2 moved by 0.00192 -0.01488 0.00000
O1 0.01356 -0.06855 0.03189
O2 -0.00024 -0.00131 0.00624
O3 0.00890 0.00727 -0.00557
O4 0.00074 0.00025 -0.00197
O5 -0.00498 -0.04740 -0.00740
O6 0.00520 0.00871 0.00815
O7 -0.00273 0.01606 -0.00072
O8 0.01635 -0.03749 -0.00141
O9 -0.00265 0.02367 0.01015
O10 -0.00622 0.02143 0.00874
O11 -0.00034 -0.00208 -0.00587
O12 -0.00377 -0.01188 -0.01006
O13 -0.00087 0.00500 0.00109
O14 0.00220 0.00458 0.00261
O15 0.00549 0.00454 0.00051
O16 -0.00090 0.00437 -0.00056
O17 0.00866 -0.02312 0.00816
O18 -0.00158 0.00040 0.00763
O19 0.00896 0.00540 -0.00522
O20 -0.00415 -0.00220 0.00487
O21 0.00948 -0.03737 -0.00158
O22 -0.00476 0.01577 -0.00224
O23 0.00661 -0.00721 0.00727
O24 -0.01152 -0.00944 -0.00323
O25 -0.00340 -0.00966 -0.00284
O26 -0.00839 -0.00992 -0.00291
O27 -0.00221 0.01224 -0.00729
O28 0.00454 -0.00464 -0.00611
Al1 -0.01582 0.01320 -0.00589
Al2 -0.06331 0.34925 -0.00161
Al3 -0.00386 -0.01111 0.00146
Al4 0.00269 -0.02330 -0.01680
Al5 -0.01780 -0.07566 -0.01062
Al6 0.03739 -0.02109 -0.01144
Al7 0.00852 -0.00860 -0.01219
Al8 -0.01337 0.01624 -0.01056
Al9 -0.02186 -0.07522 0.00474
Al10 -0.00165 -0.00881 -0.00052
Al11 -0.00484 0.00741 -0.00513
Al12 -0.00190 0.01614 0.00192
Al13 -0.00859 0.01409 0.00389
Al14 0.05179 -0.01789 0.00253
Al15 0.02249 -0.00167 0.02059
Al16 -0.01154 -0.02261 0.01953
Sc1 -0.00016 -0.00818 -0.00375
Y1 0.00456 0.00445 -0.00101
Hg1 0.00137 -0.00054 -0.00704
Hg2 0.00387 -0.00354 -0.00035

Al2 moved by -0.00178 -0.00204 0.01475
O1 0.00420 -0.03646 0.06597
O2 -0.00366 -0.00145 -0.00917
O3 0.00465 0.00580 0.00545
O4 0.00050 0.00076 -0.00418
O5 0.00707 0.00210 0.03985
O6 -0.00204 -0.00296 -0.00710
O7 -0.00297 -0.00060 0.00608
O8 -0.02121 -0.00692 0.04208
O9 0.00174 0.00370 0.01639
O10 -0.00070 0.00038 0.01121
O11 -0.00075 -0.00242 -0.01001
O12 -0.00530 0.00585 0.03086
O13 0.00033 0.00041 -0.00618
O14 0.00355 -0.00746 0.00349
O15 0.00133 -0.00640 -0.00072
O16 -0.00077 0.00326 -0.00569
O17 0.00169 -0.00600 0.03749
O18 0.00016 -0.00283 -0.01064
O19 0.00493 0.00717 0.00310
O20 0.00442 -0.00030 -0.00894
O21 -0.02889 -0.00552 0.05348
O22 -0.00427 0.00083 0.00401
O23 0.00804 -0.00130 -0.00578
O24 -0.00068 0.00143 0.00862
O25 -0.00577 -0.00118 -0.01234
O26 0.00061 0.00207 0.00127
O27 -0.00056 0.00483 -0.00759
O28 0.00132 0.00416 -0.01404
Al1 0.01254 0.00343 0.01248
Al2 0.05515 0.05072 -0.24443
Al3 0.00027 0.00087 0.00251
Al4 0.00097 0.00996 0.00927
Al5 -0.00998 -0.00375 -0.04128
Al6 -0.00090 0.01766 -0.04044
Al7 -0.00953 0.01565 0.01598
Al8 0.01347 0.00366 0.00732
Al9 -0.01556 -0.02030 -0.03783
Al10 -0.00095 0.00179 0.00186
Al11 -0.00421 -0.00033 0.01592
Al12 -0.01915 -0.01275 0.01592
Al13 -0.02586 -0.01624 0.01918
Al14 0.01956 0.00694 -0.04156
Al15 0.01597 -0.00661 0.01569
Al16 -0.00738 -0.01492 0.01761
Sc1 0.00129 -0.00087 0.01450
Y1 0.00490 -0.00108 0.01329
Hg1 -0.00117 0.00210 0.01583
Hg2 0.00358 0.00311 0.00129

Al2 moved by 0.00178 0.00204 -0.01475
O1 -0.00701 0.03992 -0.06424
O2 -0.00139 0.00153 0.00940
O3 -0.00607 -0.00535 -0.00570
O4 0.00078 -0.00267 0.00341
O5 -0.01036 -0.00362 -0.04125
O6 0.00302 0.00316 0.00408
O7 0.00460 0.00017 -0.00759
O8 0.02518 0.00598 -0.04405
O9 -0.00106 -0.00297 -0.00940
O10 -0.00332 -0.00275 -0.00868
O11 -0.00046 -0.00072 0.00615
O12 0.00778 -0.00465 -0.03444
O13 -0.00143 0.00108 0.00525
O14 -0.00426 0.00829 -0.00241
O15 0.00159 0.00528 -0.00167
O16 -0.00208 0.00206 0.00572
O17 -0.00050 0.00881 -0.03481
O18 -0.00067 0.00265 0.01108
O19 -0.00475 -0.00750 -0.00138
O20 -0.00427 0.00020 0.00957
O21 0.02508 0.00565 -0.05177
O22 0.00391 -0.00011 -0.00561
O23 0.00544 -0.00665 0.01775
O24 0.00059 -0.00093 -0.00728
O25 0.00280 -0.00039 0.01014
O26 -0.00049 -0.00352 -0.00076
O27 0.00045 -0.00292 0.00592
O28 -0.00172 -0.00277 0.01175
Al1 -0.01758 -0.00315 -0.00779
Al2 -0.05279 -0.05130 0.24633
Al3 -0.00186 -0.00113 -0.00174
Al4 -0.00058 -0.00995 -0.00800
Al5 0.01171 0.00250 0.04046
Al6 -0.00357 -0.01777 0.04237
Al7 0.00984 -0.01738 -0.01602
Al8 -0.01165 -0.00211 -0.00681
Al9 0.01702 0.02046 0.03522
Al10 0.00036 -0.00121 -0.00469
Al11 -0.00181 0.00173 -0.02641
Al12 0.01864 0.01452 -0.01478
Al13 0.02240 0.01553 -0.02129
Al14 -0.01702 -0.00617 0.04273
Al15 -0.01687 0.00700 -0.01265
Al16 0.00747 0.01310 -0.01006
Sc1 -0.00119 -0.00375 -0.01397
Y1 -0.00030 0.00236 -0.01646
Hg1 0.00127 -0.00378 -0.01727
Hg2 0.00506 0.00319 -0.00829

Al3 moved by 0.01500 0.00000 -0.00002
O1 -0.00612 -0.00032 0.00160
O2 -0.00219 0.00024 0.00337
O3 0.06713 0.04172 -0.02926
O4 0.03349 0.00693 0.00501
O5 -0.00403 -0.00389 0.00509
O6 0.04070 0.00643 -0.00209
O7 0.09900 -0.01405 0.04775
O8 -0.00074 -0.00031 -0.00249
O9 -0.01327 0.00083 -0.00561
O10 -0.02733 0.00115 0.00485
O11 0.00030 -0.00157 -0.00251
O12 -0.01558 0.00250 -0.00346
O13 0.02185 0.00504 -0.02511
O14 0.04042 -0.01785 -0.01498
O15 0.00711 0.00240 -0.00595
O16 0.00079 0.00290 0.00493
O17 -0.00613 -0.01030 -0.00427
O18 -0.01047 0.00094 -0.00099
O19 0.00293 -0.00416 -0.00548
O20 0.00736 0.00759 -0.00375
O21 -0.00323 -0.00343 0.00037
O22 -0.00010 0.00213 0.00965
O23 0.00552 -0.00552 0.00630
O24 0.00701 0.01305 0.00014
O25 -0.00390 -0.00374 0.00085
O26 0.00152 0.00114 0.00351
O27 -0.01843 0.00252 0.00443
O28 -0.00470 -0.00744 -0.01003
Al1 -0.00626 -0.00110 -0.00119
Al2 0.00975 0.00470 0.00307
Al3 -0.38653 -0.02669 0.00300
Al4 0.05864 0.02262 -0.01307
Al5 0.02841 0.00389 -0.01996
Al6 0.00711 -0.02367 0.01928
Al7 0.02721 -0.03898 0.00623
Al8 -0.01871 0.01673 0.01068
Al9 0.02698 0.01579 0.01688
Al10 -0.00908 0.00110 -0.00258
Al11 0.00270 0.00270 -0.00482
Al12 -0.02296 0.01891 0.01603
Al13 -0.00392 0.00168 -0.00040
Al14 0.00939 -0.00850 -0.01102
Al15 0.02373 -0.03452 -0.01253
Al16 0.06508 0.02283 0.02108
Sc1 -0.03522 -0.00381 -0.00547
Y1 -0.00104 -0.00171 -0.00610
Hg1 0.00103 0.00027 -0.00017
Hg2 0.00478 0.00280 -0.00074

Al3 moved by -0.01500 0.00000 0.00002
O1 0.00467 0.00012 0.00213
O2 -0.00286 -0.00018 -0.00305
O3 -0.06505 -0.03705 0.02682
O4 -0.03245 -0.00880 -0.00574
O5 0.00151 0.00315 -0.00583
O6 -0.04098 -0.00750 0.00029
O7 -0.10672 0.01592 -0.05552
O8 0.00138 0.00011 0.00288
O9 0.01387 -0.00016 0.01256
O10 0.02321 -0.00341 -0.00229
O11 -0.00152 -0.00152 -0.00135
O12 0.01754 0.00044 -0.00142
O13 -0.02068 -0.00390 0.02572
O14 -0.04123 0.01814 0.01584
O15 -0.00419 -0.00349 0.00360
O16 -0.00364 0.00241 -0.00484
O17 0.00696 0.01285 0.00656
O18 0.00993 -0.00100 0.00137
O19 -0.00276 0.00390 0.00728
O20 -0.00715 -0.00764 0.00430
O21 0.00271 0.00289 -0.00047
O22 -0.00013 -0.00137 -0.01121
O23 0.00799 -0.00246 0.00571
O24 -0.00712 -0.01261 0.00114
O25 0.00097 0.00216 -0.00305
O26 -0.00140 -0.00264 -0.00298
O27 0.01838 -0.00067 -0.00628
O28 0.00428 0.00868 0.00779
Al1 0.00129 0.00150 0.00576
Al2 -0.00833 -0.00383 -0.00244
Al3 0.39004 0.02176 0.00341
Al4 -0.05907 -0.02327 0.01496
Al5 -0.02669 -0.00526 0.01900
Al6 -0.01148 0.02355 -0.01752
Al7 -0.02660 0.03647 -0.00605
Al8 0.02073 -0.01511 -0.01000
Al9 -0.02552 -0.01548 -0.02001
Al10 0.00845 -0.00057 -0.00026
Al11 -0.00870 -0.00130 -0.00580
Al12 0.02254 -0.01738 -0.01487
Al13 0.00007 -0.00243 -0.00162
Al14 -0.00725 0.00932 0.01207
Al15 -0.02479 0.03566 0.01585
Al16 -0.06413 -0.02380 -0.01309
Sc1 0.03535 -0.00076 0.00543
Y1 0.00564 0.00294 0.00286
Hg1 -0.00096 -0.00191 -0.00122
Hg2 0.00387 0.00350 -0.00631

Al3 moved by -0.00192 0.01488 0.00000
O1 -0.00009 -0.00014 -0.00037
O2 -0.00390 0.00239 -0.00538
O3 0.02605 0.06986 -0.02221
O4 0.00286 0.01702 -0.01721
O5 -0.00245 -0.00506 0.00383
O6 0.00237 0.04318 -0.00208
O7 -0.02852 0.04265 -0.02058
O8 0.00066 -0.00376 0.00183
O9 0.00378 0.00183 0.00776
O10 0.00667 0.01264 -0.00099
O11 -0.00073 -0.00342 -0.00230
O12 -0.00415 -0.00310 -0.00074
O13 0.00128 0.03582 0.00783
O14 -0.01667 0.08107 0.03251
O15 0.00127 -0.00035 0.00372
O16 0.00048 0.00357 0.00212
O17 -0.00939 -0.00179 -0.00434
O18 -0.00262 -0.00311 0.00210
O19 -0.00231 0.00313 -0.00067
O20 0.00140 -0.02200 0.00958
O21 0.00742 -0.01772 0.00088
O22 0.00281 0.01316 -0.00382
O23 0.00651 -0.00463 0.00431
O24 0.00410 -0.02136 0.00417
O25 0.00139 -0.01230 -0.00195
O26 0.00044 -0.00582 -0.00624
O27 0.00665 0.01081 -0.00349
O28 -0.00830 -0.00571 -0.00934
Al1 -0.00358 0.00581 0.00074
Al2 0.00087 0.01102 0.00266
Al3 0.02243 -0.35843 0.02648
Al4 0.01756 -0.01501 0.00782
Al5 0.01262 -0.01094 -0.01590
Al6 -0.01253 0.00698 -0.01201
Al7 -0.04409 0.02145 -0.02064
Al8 0.02279 0.07052 -0.01018
Al9 0.00122 -0.01372 -0.00200
Al10 0.00200 -0.00645 -0.00175
Al11 -0.00243 0.00759 -0.00373
Al12 0.01804 0.07212 0.00479
Al13 0.00042 0.00265 0.00267
Al14 -0.02181 0.00733 0.02410
Al15 -0.03863 0.02057 0.00407
Al16 0.01862 -0.01873 0.02052
Sc1 0.00291 -0.04644 -0.00497
Y1 0.00167 0.01559 0.00329
Hg1 0.00060 -0.00154 -0.00018
Hg2 0.00429 0.00273 -0.00469

Al3 moved by 0.00192 -0.01488 0.00000
O1 -0.00138 -0.00011 0.00408
O2 -0.00116 -0.00230 0.00566
O3 -0.02436 -0.06704 0.02038
O4 -0.00247 -0.01589 0.01847
O5 -0.00009 0.00435 -0.00458
O6 -0.00256 -0.04444 0.00035
O7 0.02988 -0.04352 0.01900
O8 0.00002 0.00356 -0.00143
O9 -0.00319 -0.00114 -0.00082
O10 -0.01076 -0.01505 0.00345
O11 -0.00051 0.00032 -0.00158
O12 0.00614 0.00616 -0.00417
O13 -0.00234 -0.03460 -0.00870
O14 0.01947 -0.08938 -0.03628
O15 0.00169 -0.00068 -0.00609
O16 -0.00333 0.00175 -0.00205
O17 0.01038 0.00416 0.00663
O18 0.00209 0.00297 -0.00168
O19 0.00253 -0.00346 0.00242
O20 -0.00125 0.02199 -0.00921
O21 -0.00803 0.01715 -0.00094
O22 -0.00311 -0.01250 0.00224
O23 0.00701 -0.00335 0.00769
O24 -0.00401 0.02177 -0.00281
O25 -0.00423 0.01073 -0.00030
O26 -0.00033 0.00433 0.00680
O27 -0.00670 -0.00885 0.00176
O28 0.00779 0.00703 0.00710
Al1 -0.00138 -0.00544 0.00381
Al2 0.00059 -0.01017 -0.00204
Al3 -0.02888 0.36426 -0.02265
Al4 -0.01708 0.01516 -0.00645
Al5 -0.01099 0.00935 0.01520
Al6 0.00805 -0.00738 0.01373
Al7 0.04531 -0.02341 0.02095
Al8 -0.02153 -0.07013 0.01113
Al9 0.00038 0.01424 -0.00081
Al10 -0.00263 0.00698 -0.00107
Al11 -0.00359 -0.00617 -0.00688
Al12 -0.01765 -0.06924 -0.00345
Al13 -0.00431 -0.00337 -0.00473
Al14 0.02423 -0.00646 -0.02316
Al15 0.03708 -0.01993 -0.00081
Al16 -0.01881 0.01684 -0.01297
Sc1 -0.00274 0.04176 0.00490
Y1 0.00291 -0.01435 -0.00643
Hg1 -0.00053 -0.00011 -0.00122
Hg2 0.00437 0.00358 -0.00236

Al3 moved by -0.00178 -0.00204 0.01475
O1 0.00134 -0.00152 0.00128
O2 -0.00107 -0.00719 -0.01467
O3 -0.03335 -0.03347 0.05624
O4 -0.00119 -0.01690 0.03162
O5 0.00008 0.00373 -0.00665
O6 -0.01488 -0.01672 0.05021
O7 0.03328 -0.01507 0.06013
O8 0.00018 0.00045 -0.00305
O9 -0.00141 0.00111 -0.00354
O10 -0.00126 -0.00611 0.01673
O11 -0.00182 -0.00180 -0.00405
O12 0.00490 0.00675 0.00143
O13 -0.01823 -0.00212 0.02533
O14 -0.01476 0.01680 0.05174
O15 0.00173 0.00394 -0.01144
O16 0.00019 0.00883 -0.01660
O17 0.00224 -0.00079 0.01476
O18 0.00289 0.00415 0.00364
O19 -0.00144 -0.00418 -0.00776
O20 -0.00436 -0.00009 0.01280
O21 0.00337 -0.00007 0.00456
O22 0.00555 -0.00261 -0.01491
O23 0.00724 -0.00429 0.00166
O24 -0.00114 0.00405 0.01479
O25 0.00250 0.00274 0.00247
O26 0.00011 -0.00339 -0.00602
O27 0.00508 -0.00305 0.00996
O28 -0.00086 0.00040 0.00973
Al1 -0.00422 -0.00338 0.01561
Al2 -0.00246 -0.00286 0.00141
Al3 0.04900 0.07747 -0.29053
Al4 -0.02729 0.00444 -0.03146
Al5 -0.02159 -0.00685 0.01358
Al6 0.00898 -0.01496 0.01296
Al7 0.00698 -0.01505 -0.03445
Al8 0.01123 -0.01850 -0.03659
Al9 0.01390 0.01098 0.00759
Al10 0.00053 0.00128 0.02540
Al11 -0.00545 -0.00290 -0.00155
Al12 0.01508 -0.00693 -0.03737
Al13 -0.00122 0.00323 0.00678
Al14 -0.01021 0.01413 0.01081
Al15 -0.01502 0.00156 -0.03142
Al16 0.00157 0.01576 -0.03455
Sc1 -0.00115 0.00256 0.10660
Y1 0.00318 0.00294 0.00938
Hg1 -0.00059 0.00021 0.00315
Hg2 0.00383 0.00327 0.00431

Al3 moved by 0.00178 0.00204 -0.01475
O1 -0.00284 0.00132 0.00235
O2 -0.00398 0.00714 0.01494
O3 0.03430 0.03627 -0.05707
O4 0.00200 0.01607 -0.03098
O5 -0.00266 -0.00450 0.00584
O6 0.01300 0.01369 -0.04990
O7 -0.03369 0.01492 -0.06208
O8 0.00049 -0.00066 0.00337
O9 0.00200 -0.00044 0.01043
O10 -0.00275 0.00377 -0.01424
O11 0.00058 -0.00129 0.00021
O12 -0.00296 -0.00373 -0.00639
O13 0.01825 0.00324 -0.02448
O14 0.01427 -0.01683 -0.05063
O15 0.00128 -0.00511 0.00911
O16 -0.00303 -0.00343 0.01668
O17 -0.00140 0.00318 -0.01247
O18 -0.00341 -0.00425 -0.00317
O19 0.00173 0.00397 0.00952
O20 0.00453 0.00004 -0.01222
O21 -0.00391 -0.00052 -0.00470
O22 -0.00608 0.00343 0.01345
O23 0.00628 -0.00368 0.01037
O24 0.00109 -0.00356 -0.01346
O25 -0.00539 -0.00429 -0.00462
O26 0.00000 0.00192 0.00652
O27 -0.00514 0.00494 -0.01168
O28 0.00043 0.00090 -0.01190
Al1 -0.00070 0.00385 -0.01102
Al2 0.00393 0.00376 -0.00062
Al3 -0.04874 -0.07706 0.28373
Al4 0.02764 -0.00448 0.03269
Al5 0.02354 0.00551 -0.01415
Al6 -0.01351 0.01478 -0.01094
Al7 -0.00668 0.01339 0.03425
Al8 -0.00935 0.02013 0.03704
Al9 -0.01242 -0.01060 -0.01026
Al10 -0.00126 -0.00077 -0.02858
Al11 -0.00057 0.00430 -0.00915
Al12 -0.01532 0.00839 0.03847
Al13 -0.00267 -0.00403 -0.00880
Al14 0.01256 -0.01346 -0.00949
Al15 0.01421 -0.00112 0.03439
Al16 -0.00185 -0.01748 0.04196
Sc1 0.00128 -0.00710 -0.10362
Y1 0.00142 -0.00173 -0.01269
Hg1 0.00065 -0.00184 -0.00456
Hg2 0.00484 0.00303 -0.01140

Al4 moved by 0.01500 0.00000 -0.00002
O1 0.00652 -0.00587 -0.00077
O2 -0.00213 -0.00567 -0.00511
O3 -0.01339 0.00424 0.00093
O4 -0.00276 -0.01288 -0.00221
O5 -0.00221 -0.00052 -0.00205
O6 0.18206 -0.02451 0.04999
O7 0.00961 -0.02388 0.02466
O8 0.00149 0.00188 0.00310
O9 0.01095 0.00425 0.00105
O10 0.03689 0.00073 0.00489
O11 -0.00722 -0.00475 0.00175
O12 0.00755 0.00967 -0.00515
O13 -0.02939 0.00234 0.00724
O14 -0.02331 0.00124 0.00982
O15 -0.00004 -0.00189 0.00129
O16 -0.00336 0.00578 -0.00938
O17 0.03593 0.00479 0.01057
O18 0.07978 0.05082 -0.03719
O19 0.00057 0.00102 0.00434
O20 -0.01269 0.00253 0.00053
O21 -0.00491 -0.00689 -0.00415
O22 -0.00765 0.00036 -0.00760
O23 0.00958 -0.00367 0.00754
O24 -0.00142 -0.00297 0.00120
O25 0.00717 0.00813 -0.00513
O26 -0.00126 -0.00118 -0.00058
O27 0.04132 -0.01194 -0.00775
O28 -0.00297 -0.00347 -0.00096
Al1 0.00038 0.00144 0.00524
Al2 -0.01011 -0.00347 -0.00072
Al3 0.05848 0.02518 -0.01711
Al4 -0.51059 0.00467 -0.02584
Al5 0.00713 -0.01759 0.01461
Al6 -0.01140 0.00814 -0.00703
Al7 0.08901 0.03465 -0.00027
Al8 0.03460 -0.04978 -0.01739
Al9 -0.03548 0.00278 -0.00519
Al10 0.00241 -0.00007 0.00056
Al11 -0.01163 0.01714 -0.01342
Al12 0.01108 0.00387 -0.00345
Al13 -0.00280 -0.00183 -0.00389
Al14 0.01560 0.00860 0.01052
Al15 -0.01652 0.00881 0.00837
Al16 0.03027 -0.04704 -0.00592
Sc1 0.02230 0.01802 0.02837
Y1 0.00695 -0.00188 0.00313
Hg1 -0.00080 -0.00141 -0.00281
Hg2 0.00640 0.00204 -0.00860

Al4 moved by -0.01500 0.00000 0.00002
O1 -0.00804 0.00566 0.00448
O2 -0.00292 0.00572 0.00537
O3 0.01192 -0.00384 -0.00118
O4 0.00405 0.01081 0.00140
O5 -0.00034 -0.00021 0.00132
O6 -0.16357 0.02271 -0.04672
O7 -0.00756 0.02329 -0.02602
O8 -0.00082 -0.00213 -0.00278
O9 -0.01029 -0.00360 0.00600
O10 -0.04532 -0.00190 -0.00596
O11 0.00594 0.00161 -0.00556
O12 -0.00568 -0.00672 0.00017
O13 0.02850 -0.00089 -0.00828
O14 0.02250 -0.00040 -0.00862
O15 0.00300 0.00082 -0.00367
O16 0.00052 -0.00043 0.00937
O17 -0.03486 -0.00239 -0.00828
O18 -0.08212 -0.05448 0.04046
O19 -0.00035 -0.00128 -0.00261
O20 0.01287 -0.00259 -0.00005
O21 0.00427 0.00639 0.00405
O22 0.00730 0.00038 0.00596
O23 0.00394 -0.00431 0.00448
O24 0.00140 0.00348 0.00015
O25 -0.00997 -0.00959 0.00296
O26 0.00138 -0.00030 0.00114
O27 -0.04106 0.01328 0.00571
O28 0.00245 0.00474 -0.00128
Al1 -0.00535 -0.00105 -0.00067
Al2 0.01171 0.00442 0.00144
Al3 -0.05923 -0.02491 0.01757
Al4 0.49958 0.00105 0.02176
Al5 -0.00550 0.01603 -0.01539
Al6 0.00706 -0.00831 0.00888
Al7 -0.09036 -0.03756 0.00026
Al8 -0.03256 0.05038 0.01782
Al9 0.03705 -0.00254 0.00282
Al10 -0.00306 0.00061 -0.00343
Al11 0.00559 -0.01570 0.00274
Al12 -0.01128 -0.00211 0.00462
Al13 -0.00110 0.00108 0.00188
Al14 -0.01327 -0.00764 -0.00952
Al15 0.01534 -0.00843 -0.00524
Al16 -0.03046 0.04629 0.01356
Sc1 -0.02214 -0.02264 -0.02765
Y1 -0.00235 0.00315 -0.00629
Hg1 0.00088 -0.00023 0.00139
Hg2 0.00227 0.00425 0.00152

Al4 moved by -0.00192 0.01488 0.00000
O1 -0.00943 0.00498 -0.00255
O2 -0.00429 -0.00104 -0.00059
O3 -0.00155 -0.00164 0.00037
O4 -0.00966 -0.00517 -0.00274
O5 -0.00030 -0.00362 -0.00002
O6 -0.03391 0.03962 -0.00850
O7 -0.01819 -0.00003 0.02347
O8 0.00109 -0.00765 -0.00341
O9 0.00284 0.00055 0.00976
O10 -0.01190 0.03876 -0.00255
O11 -0.00421 -0.00456 0.00195
O12 0.00405 -0.01557 0.00858
O13 0.00887 0.00936 -0.00353
O14 0.00848 0.00746 -0.00152
O15 0.00002 -0.00288 0.00248
O16 -0.00031 0.00494 0.00197
O17 -0.00204 0.02359 -0.01288
O18 0.04349 0.08622 -0.05027
O19 0.00200 0.00585 -0.00105
O20 -0.00286 -0.00339 0.00002
O21 -0.00659 -0.00301 -0.00458
O22 0.00165 0.00228 0.00253
O23 0.00721 -0.00755 0.00713
O24 0.00097 -0.01138 -0.00078
O25 0.00405 -0.02361 0.00236
O26 -0.00029 -0.00143 -0.00039
O27 -0.02019 0.10919 0.04313
O28 0.00396 -0.01327 -0.00241
Al1 -0.00218 0.00339 0.00276
Al2 0.01076 0.02536 0.01482
Al3 0.01442 -0.01559 0.00823
Al4 0.06976 -0.34471 0.01095
Al5 -0.00396 0.00275 -0.00740
Al6 -0.00323 0.01565 -0.00837
Al7 0.02847 -0.02058 0.01382
Al8 -0.05401 0.02822 0.00366
Al9 0.00694 -0.04027 -0.00212
Al10 -0.00034 -0.00291 -0.00522
Al11 0.00180 0.03208 -0.02032
Al12 0.00139 0.01241 -0.00131
Al13 -0.00347 0.00019 0.00254
Al14 -0.00016 -0.00864 -0.00261
Al15 0.01609 0.06330 -0.00460
Al16 -0.05603 0.02944 -0.00386
Sc1 0.00574 -0.01452 0.00059
Y1 0.00103 0.00675 -0.00376
Hg1 -0.00246 0.00211 0.00569
Hg2 0.00646 -0.00145 -0.00941

Al4 moved by 0.00192 -0.01488 0.00000
O1 0.00798 -0.00523 0.00626
O2 -0.00079 0.00113 0.00086
O3 0.00009 0.00212 -0.00065
O4 0.01078 0.00327 0.00194
O5 -0.00222 0.00288 -0.00068
O6 0.03401 -0.03876 0.00512
O7 0.01963 0.00004 -0.02489
O8 -0.00043 0.00739 0.00375
O9 -0.00215 0.00017 -0.00275
O10 0.00776 -0.04095 0.00488
O11 0.00292 0.00139 -0.00575
O12 -0.00209 0.01852 -0.01337
O13 -0.00990 -0.00780 0.00261
O14 -0.00920 -0.00671 0.00254
O15 0.00294 0.00181 -0.00485
O16 -0.00253 0.00036 -0.00190
O17 0.00375 -0.02359 0.01307
O18 -0.04768 -0.08895 0.05410
O19 -0.00180 -0.00613 0.00283
O20 0.00298 0.00323 0.00047
O21 0.00604 0.00242 0.00448
O22 -0.00198 -0.00153 -0.00417
O23 0.00633 -0.00041 0.00484
O24 -0.00107 0.01189 0.00216
O25 -0.00706 0.02229 -0.00465
O26 0.00040 -0.00006 0.00094
O27 0.01741 -0.09621 -0.03927
O28 -0.00441 0.01458 0.00014
Al1 -0.00280 -0.00300 0.00180
Al2 -0.00926 -0.02445 -0.01435
Al3 -0.01605 0.01511 -0.00733
Al4 -0.06292 0.33629 -0.01645
Al5 0.00558 -0.00446 0.00663
Al6 -0.00105 -0.01585 0.01012
Al7 -0.02768 0.01916 -0.01370
Al8 0.05682 -0.02695 -0.00329
Al9 -0.00552 0.04062 -0.00025
Al10 -0.00027 0.00345 0.00233
Al11 -0.00809 -0.03074 0.00995
Al12 -0.00159 -0.01064 0.00249
Al13 -0.00041 -0.00093 -0.00455
Al14 0.00247 0.00966 0.00372
Al15 -0.01683 -0.06196 0.00769
Al16 0.05515 -0.03074 0.01151
Sc1 -0.00568 0.00970 -0.00015
Y1 0.00368 -0.00543 0.00066
Hg1 0.00253 -0.00377 -0.00710
Hg2 0.00222 0.00774 0.00230

Al4 moved by -0.00178 -0.00204 0.01475
O1 -0.00714 -0.00340 -0.00784
O2 -0.00196 -0.00099 -0.00474
O3 -0.00184 0.00573 0.00702
O4 -0.00088 -0.00259 0.01139
O5 -0.00230 -0.00042 -0.00379
O6 0.02509 -0.00545 0.04276
O7 0.02251 0.03183 -0.01242
O8 0.00178 -0.00340 -0.00878
O9 -0.00468 0.00407 -0.00935
O10 0.00917 -0.00971 0.05255
O11 0.00388 0.00106 -0.00826
O12 -0.00122 0.00110 0.00688
O13 -0.00132 -0.00322 0.01107
O14 -0.00157 -0.00142 0.01082
O15 0.00513 0.00204 -0.00971
O16 -0.00296 0.00335 -0.00758
O17 0.00028 -0.01002 0.02950
O18 -0.06027 -0.07957 0.09299
O19 0.00390 -0.00107 -0.01036
O20 0.00445 0.00346 0.00792
O21 -0.00338 -0.00417 0.01026
O22 -0.00255 0.00113 -0.00729
O23 0.00531 -0.00247 -0.00065
O24 0.00371 0.00516 0.00923
O25 -0.00853 0.00297 0.00855
O26 -0.00031 -0.00172 -0.00407
O27 -0.00769 0.02109 0.05029
O28 0.00496 0.00658 0.00425
Al1 -0.00389 -0.00074 0.00968
Al2 0.01264 0.01650 0.01115
Al3 -0.02463 0.00384 -0.03112
Al4 0.03990 0.06058 -0.26547
Al5 0.00648 -0.00996 0.00939
Al6 0.00266 -0.01580 0.01427
Al7 -0.01782 0.00960 -0.04734
Al8 -0.01551 0.00543 -0.03780
Al9 0.00313 0.00018 0.08526
Al10 -0.00364 0.00031 0.01167
Al11 -0.00373 -0.02896 0.01087
Al12 -0.00384 -0.00279 -0.01447
Al13 -0.00358 0.00188 0.01070
Al14 0.00837 0.00691 0.00831
Al15 0.00953 -0.00929 -0.03218
Al16 -0.00609 -0.00644 -0.03220
Sc1 0.01412 0.00666 0.00928
Y1 0.00320 -0.00264 0.00307
Hg1 -0.00067 0.00039 0.00572
Hg2 0.00179 0.00433 0.01063

Al4 moved by 0.00178 0.00204 -0.01475
O1 0.00569 0.00319 0.01151
O2 -0.00310 0.00104 0.00505
O3 0.00033 -0.00530 -0.00735
O4 0.00216 0.00071 -0.01224
O5 -0.00024 -0.00033 0.00304
O6 -0.02488 0.00581 -0.04662
O7 -0.02109 -0.03247 0.01045
O8 -0.00112 0.00314 0.00908
O9 0.00541 -0.00342 0.01639
O10 -0.01531 0.00793 -0.05189
O11 -0.00513 -0.00417 0.00448
O12 0.00317 0.00188 -0.01186
O13 0.00028 0.00470 -0.01201
O14 0.00080 0.00223 -0.00981
O15 -0.00219 -0.00313 0.00735
O16 0.00004 0.00198 0.00764
O17 0.00114 0.01072 -0.02946
O18 0.05457 0.07324 -0.08890
O19 -0.00371 0.00082 0.01215
O20 -0.00427 -0.00359 -0.00742
O21 0.00278 0.00360 -0.01040
O22 0.00220 -0.00038 0.00561
O23 0.00821 -0.00550 0.01268
O24 -0.00378 -0.00474 -0.00795
O25 0.00565 -0.00448 -0.01070
O26 0.00041 0.00023 0.00462
O27 0.00749 -0.01844 -0.05217
O28 -0.00544 -0.00528 -0.00646
Al1 -0.00107 0.00114 -0.00511
Al2 -0.01112 -0.01559 -0.01047
Al3 0.02320 -0.00415 0.03230
Al4 -0.03220 -0.05366 0.27036
Al5 -0.00488 0.00833 -0.01006
Al6 -0.00703 0.01576 -0.01252
Al7 0.01877 -0.01122 0.04730
Al8 0.01701 -0.00372 0.03873
Al9 -0.00166 -0.00002 -0.09033
Al10 0.00305 0.00023 -0.01453
Al11 -0.00243 0.03013 -0.02158
Al12 0.00365 0.00456 0.01571
Al13 -0.00030 -0.00266 -0.01271
Al14 -0.00604 -0.00592 -0.00715
Al15 -0.01060 0.00972 0.03557
Al16 0.00642 0.00452 0.03986
Sc1 -0.01391 -0.01127 -0.00898
Y1 0.00142 0.00389 -0.00633
Hg1 0.00075 -0.00201 -0.00712
Hg2 0.00685 0.00194 -0.01768

Al5 moved by 0.01500 0.00000 -0.00002
O1 0.00965 0.00907 0.00365
O2 -0.00176 0.00076 -0.00345
O3 0.05038 -0.00209 -0.01686
O4 -0.00851 -0.00070 0.00501
O5 0.03834 -0.02423 0.01963
O6 -0.00353 0.00001 -0.00286
O7 -0.01959 0.00120 -0.00993
O8 -0.00221 -0.00969 0.00672
O9 0.13742 -0.02290 -0.04625
O10 0.01927 0.01275 -0.01194
O11 0.00129 -0.00026 -0.00084
O12 0.01651 -0.00696 -0.01459
O13 0.00452 -0.00616 0.00827
O14 -0.00356 -0.00694 0.00747
O15 -0.01856 0.00123 -0.00259
O16 -0.00299 0.00174 -0.00821
O17 -0.00171 -0.00056 0.00027
O18 0.00000 0.00280 -0.00246
O19 -0.01316 0.00128 0.00327
O20 -0.00033 -0.00078 0.00204
O21 0.00501 0.00663 0.00245
O22 0.06336 0.04248 0.03187
O23 0.00388 -0.00622 0.00572
O24 -0.01273 -0.00042 0.00042
O25 -0.00530 -0.00326 -0.00521
O26 -0.00442 -0.00508 -0.00209
O27 -0.00256 0.00373 -0.00677
O28 0.00967 0.00531 0.00739
Al1 0.00893 -0.01590 0.01905
Al2 -0.02090 0.01605 -0.01109
Al3 0.02675 0.01534 -0.01693
Al4 0.00639 -0.00405 0.00669
Al5 -0.37713 0.00286 0.04146
Al6 0.06148 0.02115 -0.00067
Al7 -0.01003 -0.00408 -0.00042
Al8 0.00847 0.00428 -0.00044
Al9 0.02869 -0.03821 0.00282
Al10 0.03189 0.00934 0.01971
Al11 -0.00455 0.00033 -0.00520
Al12 0.00895 -0.02071 -0.01562
Al13 0.00550 0.00174 -0.00152
Al14 -0.01221 0.02025 -0.00870
Al15 0.01893 0.00145 0.01442
Al16 -0.04141 -0.00064 0.00465
Sc1 -0.00115 -0.00225 0.00022
Y1 0.00287 0.00060 0.00073
Hg1 0.00056 0.00099 -0.00220
Hg2 -0.00044 -0.00130 -0.01704

Al5 moved by -0.01500 0.00000 0.00002
O1 -0.01106 -0.00919 0.00002
O2 -0.00334 -0.00074 0.00370
O3 -0.05518 0.00315 0.02048
O4 0.00970 -0.00123 -0.00577
O5 -0.04029 0.02309 -0.02018
O6 0.00447 0.00018 -0.00030
O7 0.02113 -0.00161 0.00828
O8 0.00289 0.00934 -0.00632
O9 -0.12506 0.02048 0.04689
O10 -0.02291 -0.01513 0.01449
O11 -0.00253 -0.00285 -0.00304
O12 -0.01334 0.01057 0.01044
O13 -0.00564 0.00765 -0.00925
O14 0.00280 0.00778 -0.00641
O15 0.02162 -0.00236 0.00035
O16 0.00011 0.00362 0.00823
O17 0.00261 0.00297 0.00199
O18 -0.00050 -0.00292 0.00294
O19 0.01337 -0.00157 -0.00148
O20 0.00050 0.00070 -0.00154
O21 -0.00565 -0.00720 -0.00252
O22 -0.06521 -0.04502 -0.03565
O23 0.00964 -0.00176 0.00630
O24 0.01270 0.00089 0.00083
O25 0.00244 0.00171 0.00304
O26 0.00447 0.00352 0.00263
O27 0.00249 -0.00179 0.00499
O28 -0.01012 -0.00404 -0.00967
Al1 -0.01368 0.01657 -0.01463
Al2 0.02212 -0.01534 0.01171
Al3 -0.02835 -0.01561 0.01806
Al4 -0.00622 0.00393 -0.00525
Al5 0.36882 0.00145 -0.03801
Al6 -0.06493 -0.02093 0.00253
Al7 0.01058 0.00230 0.00042
Al8 -0.00672 -0.00285 0.00115
Al9 -0.02690 0.03799 -0.00572
Al10 -0.03258 -0.00914 -0.02289
Al11 -0.00148 0.00108 -0.00544
Al12 -0.00918 0.02251 0.01691
Al13 -0.00933 -0.00244 -0.00054
Al14 0.01464 -0.01918 0.00975
Al15 -0.01989 -0.00081 -0.01119
Al16 0.04141 -0.00108 0.00246
Sc1 0.00127 -0.00234 0.00034
Y1 0.00174 0.00066 -0.00390
Hg1 -0.00054 -0.00263 0.00081
Hg2 0.00908 0.00759 0.01000

Al5 moved by -0.00192 0.01488 0.00000
O1 0.00320 -0.02404 -0.00067
O2 0.00133 0.00087 0.01015
O3 -0.00958 0.03318 0.00624
O4 0.00239 0.00113 -0.00263
O5 -0.03455 0.14200 -0.06299
O6 0.00075 0.00082 0.00000
O7 0.00567 0.00806 0.00388
O8 -0.00915 -0.00513 0.00632
O9 -0.03892 0.04313 0.02103
O10 0.01119 -0.01663 0.03829
O11 -0.00102 -0.00289 -0.00274
O12 -0.01984 0.02548 -0.01807
O13 -0.00703 0.00653 0.00241
O14 -0.00602 -0.00671 0.00735
O15 0.01040 0.01238 0.00034
O16 -0.00292 0.00393 -0.00882
O17 0.00425 -0.00910 0.00105
O18 0.00148 -0.00813 0.00760
O19 -0.00370 -0.00449 -0.00109
O20 0.00037 -0.00362 -0.00027
O21 0.00268 -0.01996 -0.00697
O22 0.03622 0.08722 0.03239
O23 0.00790 -0.00479 0.00645
O24 -0.00446 -0.00318 -0.00163
O25 -0.00223 -0.00461 -0.00522
O26 0.00397 -0.01405 0.00109
O27 0.00247 0.01269 0.00101
O28 0.00046 -0.00067 -0.00734
Al1 -0.03556 0.01158 -0.02151
Al2 0.02271 0.07571 0.01163
Al3 0.00026 -0.01155 -0.00440
Al4 -0.01728 0.00192 -0.01105
Al5 0.05214 -0.38140 -0.02007
Al6 0.00950 -0.01811 -0.01025
Al7 0.01017 0.01768 -0.00931
Al8 0.00222 0.00946 -0.00110
Al9 -0.03703 0.02122 0.00350
Al10 0.01720 -0.01137 0.01075
Al11 -0.00393 0.00552 -0.00340
Al12 -0.00791 0.00686 0.01422
Al13 -0.00177 0.00847 -0.00232
Al14 0.01131 0.06010 0.00185
Al15 0.01003 -0.00653 0.01259
Al16 0.00449 -0.03625 0.00394
Sc1 0.00069 -0.00977 -0.00161
Y1 0.00258 0.00608 -0.00060
Hg1 0.00344 -0.00190 -0.00791
Hg2 0.00142 0.00281 0.00796

Al5 moved by 0.00192 -0.01488 0.00000
O1 -0.00477 0.02395 0.00441
O2 -0.00639 -0.00084 -0.00986
O3 0.00840 -0.03289 -0.00680
O4 -0.00120 -0.00306 0.00191
O5 0.02841 -0.13042 0.05473
O6 0.00019 -0.00068 -0.00314
O7 -0.00412 -0.00858 -0.00531
O8 0.00968 0.00494 -0.00593
O9 0.04004 -0.04199 -0.01440
O10 -0.01515 0.01359 -0.03579
O11 -0.00021 -0.00021 -0.00111
O12 0.02214 -0.02165 0.01359
O13 0.00598 -0.00512 -0.00339
O14 0.00539 0.00748 -0.00631
O15 -0.00735 -0.01338 -0.00271
O16 0.00007 0.00141 0.00882
O17 -0.00346 0.01152 0.00118
O18 -0.00200 0.00806 -0.00720
O19 0.00386 0.00413 0.00286
O20 -0.00016 0.00356 0.00074
O21 -0.00322 0.01936 0.00673
O22 -0.04052 -0.09031 -0.03728
O23 0.00563 -0.00319 0.00557
O24 0.00443 0.00375 0.00294
O25 -0.00063 0.00307 0.00307
O26 -0.00386 0.01252 -0.00050
O27 -0.00262 -0.01084 -0.00284
O28 -0.00088 0.00203 0.00516
Al1 0.03046 -0.01109 0.02586
Al2 -0.02066 -0.07364 -0.01074
Al3 -0.00175 0.01153 0.00514
Al4 0.01770 -0.00200 0.01254
Al5 -0.04447 0.37034 0.03073
Al6 -0.01402 0.01767 0.01211
Al7 -0.00976 -0.01953 0.00953
Al8 -0.00046 -0.00808 0.00182
Al9 0.03935 -0.02092 -0.00645
Al10 -0.01773 0.01190 -0.01354
Al11 -0.00209 -0.00416 -0.00723
Al12 0.00761 -0.00531 -0.01293
Al13 -0.00207 -0.00916 0.00025
Al14 -0.00951 -0.05986 -0.00098
Al15 -0.01098 0.00713 -0.00950
Al16 -0.00464 0.03478 0.00317
Sc1 -0.00056 0.00518 0.00216
Y1 0.00202 -0.00481 -0.00259
Hg1 -0.00340 0.00025 0.00652
Hg2 0.00724 0.00354 -0.01493

Al5 moved by -0.00178 -0.00204 0.01475
O1 0.00110 0.00186 0.01344
O2 -0.00533 -0.00024 -0.01202
O3 -0.03660 0.00328 0.05761
O4 0.00692 -0.00091 -0.01165
O5 0.01781 -0.06620 0.06859
O6 -0.00003 0.00067 -0.00466
O7 0.00642 0.00145 0.01450
O8 0.00385 0.00337 0.00848
O9 -0.05703 0.00922 0.05969
O10 -0.01945 0.03059 -0.00823
O11 -0.00011 -0.00409 -0.00753
O12 -0.01167 -0.01096 0.02682
O13 0.00529 0.00652 -0.01876
O14 0.00344 0.00544 0.00792
O15 -0.00342 0.00067 0.00170
O16 -0.00139 0.00312 -0.00857
O17 -0.00332 0.00389 0.00779
O18 -0.00168 0.00592 -0.01129
O19 -0.00031 -0.00466 0.00189
O20 0.00085 -0.00021 -0.00401
O21 -0.00086 0.00087 0.01228
O22 0.01824 0.01655 0.04630
O23 0.00747 -0.00166 0.00120
O24 -0.00125 -0.00429 0.00367
O25 -0.00294 -0.00338 -0.00741
O26 -0.00389 -0.00002 -0.00078
O27 -0.00418 -0.00007 -0.01172
O28 -0.00360 -0.00620 -0.01775
Al1 0.02001 -0.01349 0.01648
Al2 -0.01161 -0.00365 -0.04085
Al3 -0.02392 -0.01852 0.01255
Al4 0.01650 -0.00482 0.01234
Al5 0.08531 0.02805 -0.31353
Al6 -0.01044 -0.01136 -0.03599
Al7 -0.00965 -0.01553 0.01168
Al8 0.00161 0.00242 0.00315
Al9 0.00432 0.00954 -0.03799
Al10 0.01446 0.00602 0.00842
Al11 -0.00329 0.00098 0.00778
Al12 -0.01071 0.02461 0.01574
Al13 -0.00075 0.00017 0.00072
Al14 -0.00429 -0.00143 -0.03196
Al15 0.00797 0.00122 0.01071
Al16 0.00967 0.00194 0.09647
Sc1 -0.00065 -0.00312 0.02147
Y1 0.00374 0.00125 0.01077
Hg1 -0.00462 -0.00521 0.01005
Hg2 0.00199 0.01036 0.01456

Al5 moved by 0.00178 0.00204 -0.01475
O1 -0.00253 -0.00208 -0.00970
O2 0.00031 0.00025 0.01225
O3 0.03034 -0.00184 -0.05305
O4 -0.00572 -0.00103 0.01095
O5 -0.02183 0.06986 -0.07060
O6 0.00097 -0.00050 0.00154
O7 -0.00483 -0.00194 -0.01594
O8 -0.00320 -0.00359 -0.00814
O9 0.06112 -0.00947 -0.05331
O10 0.01535 -0.03300 0.01144
O11 -0.00110 0.00102 0.00365
O12 0.01409 0.01434 -0.03069
O13 -0.00635 -0.00501 0.01774
O14 -0.00413 -0.00459 -0.00679
O15 0.00637 -0.00170 -0.00414
O16 -0.00144 0.00224 0.00854
O17 0.00414 -0.00143 -0.00547
O18 0.00117 -0.00601 0.01177
O19 0.00050 0.00431 -0.00017
O20 -0.00065 0.00014 0.00453
O21 0.00024 -0.00141 -0.01235
O22 -0.01887 -0.01613 -0.04753
O23 0.00602 -0.00637 0.01078
O24 0.00123 0.00481 -0.00233
O25 0.00007 0.00184 0.00529
O26 0.00394 -0.00151 0.00128
O27 0.00402 0.00195 0.00996
O28 0.00314 0.00745 0.01551
Al1 -0.02509 0.01404 -0.01175
Al2 0.01299 0.00423 0.04147
Al3 0.02215 0.01830 -0.01168
Al4 -0.01611 0.00473 -0.01088
Al5 -0.08021 -0.03424 0.30535
Al6 0.00592 0.01102 0.03786
Al7 0.01010 0.01361 -0.01160
Al8 0.00015 -0.00102 -0.00248
Al9 -0.00294 -0.00900 0.03497
Al10 -0.01513 -0.00555 -0.01109
Al11 -0.00269 0.00042 -0.01842
Al12 0.01036 -0.02281 -0.01453
Al13 -0.00308 -0.00086 -0.00268
Al14 0.00663 0.00255 0.03283
Al15 -0.00895 -0.00060 -0.00766
Al16 -0.00947 -0.00344 -0.08666
Sc1 0.00072 -0.00147 -0.02093
Y1 0.00084 0.00001 -0.01394
Hg1 0.00472 0.00366 -0.01150
Hg2 0.00668 -0.00418 -0.02166

Al6 moved by 0.01500 0.00000 -0.00002
O1 -0.00515 -0.00417 0.00276
O2 -0.00957 -0.00429 0.00740
O3 -0.01947 -0.00041 -0.00358
O4 -0.00135 0.00285 -0.00649
O5 -0.02468 0.00025 -0.00923
O6 0.00132 0.00175 -0.00309
O7 0.03675 0.00415 -0.00131
O8 0.04692 -0.03543 0.01331
O9 0.06032 0.02544 0.01875
O10 -0.00422 -0.00819 0.00737
O11 -0.00327 -0.00276 -0.00346
O12 -0.00707 -0.00003 0.02773
O13 -0.00490 0.00045 -0.00172
O14 -0.00352 -0.00171 -0.00043
O15 0.06664 -0.00607 -0.03578
O16 -0.00573 0.00793 0.00496
O17 0.00574 0.00827 0.00523
O18 0.00023 -0.00098 0.00078
O19 0.01032 0.00986 -0.00023
O20 -0.00448 -0.00302 -0.00460
O21 -0.00944 0.00012 0.00074
O22 -0.01443 0.00327 -0.00381
O23 0.01134 -0.00031 0.00367
O24 0.03637 0.00060 -0.00241
O25 0.00786 0.00094 -0.00428
O26 0.00053 -0.00856 0.00186
O27 0.00672 -0.00458 0.00258
O28 -0.00660 0.00175 0.00192
Al1 0.03460 0.02387 -0.01307
Al2 0.02883 -0.03512 0.00020
Al3 0.00842 -0.00935 0.01174
Al4 -0.00902 -0.00230 0.00416
Al5 0.06359 0.01892 0.00172
Al6 -0.28345 0.00962 -0.00709
Al7 0.00634 0.00168 -0.00087
Al8 -0.00774 0.01225 0.00595
Al9 -0.02034 0.01445 -0.01359
Al10 0.01304 -0.03295 -0.01328
Al11 -0.00526 -0.00167 -0.00557
Al12 0.02178 0.00356 0.01354
Al13 -0.01639 -0.00340 0.00015
Al14 0.01112 0.00276 0.00221
Al15 -0.04104 -0.00420 -0.00649
Al16 0.01552 0.01132 -0.00786
Sc1 0.00497 -0.00372 -0.00238
Y1 0.00332 0.00190 -0.00148
Hg1 -0.00176 -0.00109 0.00636
Hg2 0.00625 0.00632 0.00707

Al6 moved by -0.01500 0.00000 0.00002
O1 0.00360 0.00391 0.00094
O2 0.00453 0.00438 -0.00711
O3 0.01797 0.00086 0.00312
O4 0.00267 -0.00479 0.00573
O5 0.02221 -0.00108 0.00862
O6 -0.00036 -0.00161 0.00004
O7 -0.03519 -0.00455 -0.00025
O8 -0.04625 0.03638 -0.01353
O9 -0.06274 -0.02832 -0.01380
O10 0.00020 0.00593 -0.00490
O11 0.00203 -0.00035 -0.00041
O12 0.00726 0.00313 -0.03202
O13 0.00381 0.00105 0.00073
O14 0.00286 0.00253 0.00148
O15 -0.05856 0.00385 0.02836
O16 0.00289 -0.00262 -0.00492
O17 -0.00494 -0.00593 -0.00294
O18 -0.00075 0.00089 -0.00035
O19 -0.01009 -0.01007 0.00196
O20 0.00472 0.00299 0.00518
O21 0.00886 -0.00073 -0.00090
O22 0.01407 -0.00248 0.00225
O23 0.00220 -0.00766 0.00829
O24 -0.03584 0.00069 0.00469
O25 -0.01077 -0.00254 0.00208
O26 -0.00035 0.00700 -0.00126
O27 -0.00687 0.00655 -0.00438
O28 0.00615 -0.00047 -0.00419
Al1 -0.03940 -0.02339 0.01718
Al2 -0.02752 0.03675 0.00053
Al3 -0.01015 0.00897 -0.01081
Al4 0.00941 0.00226 -0.00280
Al5 -0.06282 -0.02113 -0.00249
Al6 0.27874 -0.00727 0.01563
Al7 -0.00591 -0.00350 0.00094
Al8 0.00956 -0.01087 -0.00533
Al9 0.02211 -0.01390 0.01076
Al10 -0.01363 0.03338 0.01020
Al11 -0.00076 0.00306 -0.00503
Al12 -0.02209 -0.00166 -0.01216
Al13 0.01237 0.00252 -0.00209
Al14 -0.00881 -0.00180 -0.00110
Al15 0.04039 0.00469 0.00913
Al16 -0.01555 -0.01303 0.01565
Sc1 -0.00485 -0.00090 0.00292
Y1 0.00129 -0.00061 -0.00175
Hg1 0.00188 -0.00053 -0.00773
Hg2 0.00240 -0.00004 -0.01409

Al6 moved by -0.00192 0.01488 0.00000
O1 0.00290 -0.01303 0.00091
O2 -0.00165 0.00458 -0.00082
O3 0.00605 0.00744 0.00222
O4 0.00217 0.01192 0.00014
O5 0.00747 0.00972 0.00268
O6 0.00320 -0.00793 0.00624
O7 -0.00778 0.02748 0.00647
O8 -0.03926 0.10772 -0.04021
O9 0.01511 0.05609 0.01528
O10 -0.00905 -0.00592 0.00693
O11 -0.00049 -0.00168 -0.00259
O12 0.00940 0.03426 -0.01346
O13 -0.00081 0.00063 0.00104
O14 0.00222 -0.00992 0.00061
O15 -0.01331 0.03760 0.01120
O16 0.00003 0.00067 -0.00167
O17 0.00244 -0.02021 -0.00447
O18 -0.00018 -0.00304 0.00105
O19 0.00237 -0.02140 -0.00528
O20 -0.00215 -0.00552 -0.00507
O21 -0.00264 -0.00433 -0.00086
O22 -0.00314 -0.00470 -0.00185
O23 0.00681 -0.00665 0.01391
O24 -0.00090 0.03529 -0.00015
O25 0.00131 -0.00264 -0.00684
O26 -0.00816 -0.00630 0.00437
O27 -0.00608 0.00626 0.00387
O28 0.00109 0.00226 -0.00290
Al1 0.00062 -0.01314 -0.00501
Al2 -0.04198 0.02105 0.01580
Al3 -0.02535 0.00520 -0.01820
Al4 0.00946 0.01706 -0.01230
Al5 0.01369 -0.01845 -0.01150
Al6 0.04554 -0.34656 0.02395
Al7 0.00166 0.00585 -0.00137
Al8 0.00005 0.02455 0.01400
Al9 0.02046 0.07102 0.00281
Al10 -0.01479 0.01179 0.01425
Al11 -0.00642 0.00184 -0.00594
Al12 0.01300 -0.00656 0.00910
Al13 0.00736 0.03783 -0.02381
Al14 0.00324 0.01237 0.00306
Al15 0.00203 -0.03855 0.00512
Al16 -0.00132 -0.00941 0.00664
Sc1 -0.00193 -0.00387 -0.00154
Y1 0.00469 0.00074 -0.00129
Hg1 -0.00323 -0.00692 -0.01371
Hg2 0.00623 0.00549 0.00926

Al6 moved by 0.00192 -0.01488 0.00000
O1 -0.00436 0.01280 0.00281
O2 -0.00339 -0.00449 0.00104
O3 -0.00753 -0.00709 -0.00252
O4 -0.00094 -0.01389 -0.00101
O5 -0.00990 -0.01040 -0.00341
O6 -0.00225 0.00807 -0.00934
O7 0.01037 -0.03207 -0.00500
O8 0.03513 -0.09833 0.03504
O9 -0.01697 -0.05767 -0.00974
O10 0.00512 0.00356 -0.00446
O11 -0.00075 -0.00142 -0.00127
O12 -0.00760 -0.03108 0.00854
O13 -0.00030 0.00083 -0.00201
O14 -0.00298 0.01073 0.00041
O15 0.01613 -0.03849 -0.01353
O16 -0.00288 0.00462 0.00171
O17 -0.00154 0.02255 0.00663
O18 -0.00032 0.00296 -0.00063
O19 -0.00219 0.02124 0.00717
O20 0.00236 0.00549 0.00564
O21 0.00204 0.00382 0.00072
O22 0.00279 0.00535 0.00027
O23 0.00676 -0.00130 -0.00185
O24 0.00155 -0.03370 0.00271
O25 -0.00419 0.00110 0.00469
O26 0.00815 0.00482 -0.00376
O27 0.00602 -0.00437 -0.00566
O28 -0.00156 -0.00095 0.00070
Al1 -0.00566 0.01327 0.00963
Al2 0.04282 -0.02004 -0.01502
Al3 0.02390 -0.00546 0.01917
Al4 -0.00918 -0.01713 0.01380
Al5 -0.01185 0.01706 0.01077
Al6 -0.04323 0.34236 -0.01900
Al7 -0.00119 -0.00768 0.00143
Al8 0.00183 -0.02313 -0.01311
Al9 -0.01955 -0.07191 -0.00564
Al10 0.01440 -0.01105 -0.01734
Al11 0.00038 -0.00048 -0.00471
Al12 -0.01324 0.00834 -0.00796
Al13 -0.01134 -0.03836 0.02139
Al14 -0.00088 -0.01140 -0.00194
Al15 -0.00303 0.03917 -0.00252
Al16 0.00134 0.00785 0.00095
Sc1 0.00205 -0.00073 0.00212
Y1 -0.00007 0.00054 -0.00194
Hg1 0.00331 0.00526 0.01236
Hg2 0.00241 0.00081 -0.01626

Al6 moved by -0.00178 -0.00204 0.01475
O1 -0.00418 0.00099 0.00973
O2 0.00103 0.00244 -0.01392
O3 -0.00010 0.00410 0.00292
O4 -0.00484 0.00218 -0.01590
O5 0.00624 0.00093 0.01334
O6 -0.00236 0.00306 -0.01104
O7 0.00483 -0.00604 0.03488
O8 0.00957 -0.04453 0.05265
O9 0.00607 0.00594 0.04631
O10 0.00288 0.00414 0.00689
O11 -0.00121 -0.00352 -0.00615
O12 0.03056 -0.00392 0.00986
O13 -0.00071 0.00140 -0.00785
O14 -0.00572 -0.00027 0.00389
O15 -0.03368 0.00124 0.05430
O16 0.00239 -0.00007 -0.01020
O17 0.00428 0.00658 0.01053
O18 0.00089 0.00082 -0.00455
O19 -0.00168 -0.00218 0.00750
O20 -0.00311 -0.00389 -0.01019
O21 -0.00272 -0.00507 0.00610
O22 0.00438 -0.00599 0.00733
O23 0.00661 -0.00092 -0.00430
O24 -0.00078 -0.00264 0.03100
O25 0.00097 -0.00534 -0.01510
O26 0.00696 0.00805 0.00218
O27 0.00431 0.00557 -0.01290
O28 0.00106 -0.00079 -0.01173
Al1 -0.03115 -0.02102 0.01192
Al2 0.00369 0.01479 -0.04144
Al3 0.01947 -0.01007 0.01413
Al4 -0.00767 -0.01226 0.01305
Al5 -0.01104 -0.01237 -0.03792
Al6 0.01572 0.06529 -0.30278
Al7 0.00172 0.00044 0.00458
Al8 -0.00135 0.01671 0.01030
Al9 -0.01140 -0.01280 -0.03943
Al10 -0.01507 0.02966 0.00520
Al11 -0.00548 0.00095 0.00875
Al12 0.01568 0.00328 0.01233
Al13 -0.00504 -0.02422 0.01287
Al14 0.00138 0.00204 -0.01898
Al15 -0.00479 0.00671 0.09668
Al16 -0.01091 -0.01111 0.01998
Sc1 0.00169 -0.00302 0.02308
Y1 0.00333 -0.00004 0.01456
Hg1 0.00461 -0.00303 0.01688
Hg2 0.00464 0.00779 0.00068

Al6 moved by 0.00178 0.00204 -0.01475
O1 0.00264 -0.00124 -0.00602
O2 -0.00608 -0.00237 0.01415
O3 -0.00132 -0.00369 -0.00319
O4 0.00607 -0.00412 0.01509
O5 -0.00880 -0.00165 -0.01405
O6 0.00332 -0.00291 0.00801
O7 -0.00248 0.00294 -0.03405
O8 -0.01010 0.04687 -0.05293
O9 -0.00521 -0.00507 -0.03893
O10 -0.00686 -0.00646 -0.00434
O11 -0.00003 0.00043 0.00229
O12 -0.02947 0.00684 -0.01333
O13 -0.00040 0.00009 0.00692
O14 0.00500 0.00107 -0.00281
O15 0.04172 -0.00342 -0.06058
O16 -0.00523 0.00539 0.01021
O17 -0.00343 -0.00420 -0.00824
O18 -0.00139 -0.00092 0.00501
O19 0.00194 0.00194 -0.00579
O20 0.00332 0.00384 0.01078
O21 0.00211 0.00450 -0.00619
O22 -0.00475 0.00671 -0.00893
O23 0.00693 -0.00707 0.01627
O24 0.00166 0.00437 -0.02793
O25 -0.00385 0.00373 0.01291
O26 -0.00686 -0.00958 -0.00167
O27 -0.00438 -0.00361 0.01112
O28 -0.00152 0.00209 0.00956
Al1 0.02642 0.02141 -0.00732
Al2 -0.00203 -0.01392 0.04192
Al3 -0.02098 0.00975 -0.01331
Al4 0.00800 0.01215 -0.01167
Al5 0.01290 0.01080 0.03695
Al6 -0.02552 -0.06625 0.30119
Al7 -0.00126 -0.00225 -0.00457
Al8 0.00317 -0.01524 -0.00963
Al9 0.01296 0.01340 0.03639
Al10 0.01455 -0.02919 -0.00803
Al11 -0.00056 0.00045 -0.01939
Al12 -0.01589 -0.00147 -0.01117
Al13 0.00105 0.02371 -0.01482
Al14 0.00095 -0.00109 0.02006
Al15 0.00371 -0.00588 -0.09114
Al16 0.01085 0.00947 -0.01237
Sc1 -0.00158 -0.00163 -0.02255
Y1 0.00128 0.00134 -0.01776
Hg1 -0.00460 0.00145 -0.01836
Hg2 0.00402 -0.00154 -0.00766

Al7 moved by 0.01500 0.00000 -0.00002
O1 -0.00101 0.00204 0.00726
O2 -0.00100 -0.00009 0.00336
O3 0.00844 0.00495 -0.00392
O4 -0.00294 -0.00471 -0.00075
O5 -0.00007 0.00151 0.00170
O6 -0.02228 0.00215 0.00342
O7 -0.00994 0.00002 -0.00195
O8 -0.00255 0.00026 0.00075
O9 -0.00378 -0.00251 0.00891
O10 0.02565 -0.01588 0.01384
O11 0.01150 0.00331 -0.00480
O12 -0.00225 -0.00292 -0.00103
O13 0.03747 -0.01096 -0.00784
O14 0.01850 0.00117 -0.01213
O15 0.00066 -0.00070 -0.00105
O16 -0.00324 0.00233 0.00370
O17 -0.01786 0.00257 0.00607
O18 0.09727 -0.00438 0.04386
O19 -0.00392 -0.00053 -0.00018
O20 0.07077 0.04185 -0.02479
O21 0.03708 -0.00375 -0.00400
O22 0.00802 0.00512 -0.00291
O23 0.00323 -0.00306 0.00351
O24 -0.00596 -0.00831 -0.00596
O25 -0.01764 0.00087 0.00070
O26 0.00201 -0.00334 -0.00156
O27 -0.00586 -0.00914 -0.00381
O28 0.00817 0.01008 -0.00068
Al1 -0.00531 0.00071 -0.00063
Al2 0.00591 -0.00734 -0.01003
Al3 0.02604 -0.04135 0.00480
Al4 0.09071 0.04039 -0.00147
Al5 -0.00948 0.00797 -0.01047
Al6 0.00395 0.00211 0.00347
Al7 -0.38539 -0.04438 -0.02347
Al8 0.06906 0.02400 0.00638
Al9 0.01679 0.00199 -0.01160
Al10 0.00094 -0.00100 -0.00027
Al11 0.00551 -0.03122 0.01401
Al12 -0.02302 0.01756 0.01518
Al13 0.00221 0.00106 0.00152
Al14 -0.03615 0.00415 0.01181
Al15 0.01105 0.00409 -0.00012
Al16 -0.02087 0.01115 0.01617
Sc1 0.00919 -0.01034 -0.01552
Y1 0.00878 0.00921 -0.02045
Hg1 0.00078 -0.00115 -0.00031
Hg2 0.00080 0.00438 0.00135

Al7 moved by -0.01500 0.00000 0.00002
O1 -0.00039 -0.00223 -0.00359
O2 -0.00405 0.00012 -0.00309
O3 -0.00988 -0.00460 0.00360
O4 0.00414 0.00274 -0.00006
O5 -0.00245 -0.00230 -0.00248
O6 0.02332 -0.00213 -0.00663
O7 0.01156 -0.00053 0.00050
O8 0.00320 -0.00045 -0.00036
O9 0.00446 0.00320 -0.00192
O10 -0.02858 0.01433 -0.01198
O11 -0.01271 -0.00640 0.00091
O12 0.00420 0.00592 -0.00387
O13 -0.03867 0.01298 0.00724
O14 -0.02205 0.00012 0.01128
O15 0.00229 -0.00038 -0.00132
O16 0.00039 0.00300 -0.00367
O17 0.01863 -0.00015 -0.00363
O18 -0.08966 0.00307 -0.03714
O19 0.00412 0.00024 0.00194
O20 -0.07382 -0.04634 0.02785
O21 -0.03775 0.00330 0.00398
O22 -0.00834 -0.00442 0.00135
O23 0.01029 -0.00493 0.00849
O24 0.00587 0.00889 0.00730
O25 0.01473 -0.00240 -0.00293
O26 -0.00191 0.00186 0.00212
O27 0.00581 0.01097 0.00206
O28 -0.00858 -0.00870 -0.00152
Al1 0.00036 -0.00031 0.00523
Al2 -0.00460 0.00813 0.01058
Al3 -0.02776 0.04181 -0.00417
Al4 -0.08865 -0.03934 0.00299
Al5 0.01116 -0.00949 0.00971
Al6 -0.00831 -0.00234 -0.00165
Al7 0.38187 0.04522 0.01659
Al8 -0.06829 -0.02323 -0.00589
Al9 -0.01530 -0.00153 0.00865
Al10 -0.00158 0.00153 -0.00261
Al11 -0.01149 0.03251 -0.02444
Al12 0.02305 -0.01547 -0.01400
Al13 -0.00608 -0.00180 -0.00357
Al14 0.03868 -0.00330 -0.01029
Al15 -0.01199 -0.00353 0.00322
Al16 0.02069 -0.01302 -0.00856
Sc1 -0.00895 0.00589 0.01615
Y1 -0.00415 -0.00797 0.01725
Hg1 -0.00073 -0.00050 -0.00109
Hg2 0.00787 0.00191 -0.00846

Al7 moved by -0.00192 0.01488 0.00000
O1 0.00470 0.01245 -0.00159
O2 -0.00198 -0.00951 -0.00455
O3 0.00237 -0.01912 0.00530
O4 0.00465 -0.01662 0.00036
O5 0.00012 -0.00835 -0.00604
O6 0.01033 0.01077 -0.00192
O7 -0.00272 -0.00466 0.00087
O8 0.00037 -0.00111 -0.00127
O9 -0.00162 -0.00345 0.00829
O10 -0.01401 0.02164 0.01045
O11 0.00095 -0.00101 0.00482
O12 0.00176 -0.00949 -0.00195
O13 -0.01285 0.07120 0.01786
O14 -0.00249 0.03741 0.00488
O15 0.00095 -0.00282 -0.00162
O16 -0.00136 0.00975 -0.00188
O17 0.00487 0.01197 0.00002
O18 -0.01882 0.03847 -0.01727
O19 0.00123 0.00174 0.00206
O20 0.02928 0.07065 -0.02100
O21 -0.00585 0.03952 -0.00155
O22 0.00192 -0.00023 0.00485
O23 0.00615 -0.00625 0.00813
O24 -0.00817 -0.00798 -0.00463
O25 -0.00735 -0.00504 0.00008
O26 -0.00311 0.00126 -0.00160
O27 -0.00673 -0.00614 -0.00526
O28 0.00402 -0.02150 0.00267
Al1 -0.00064 0.00354 0.00811
Al2 -0.02278 0.00611 0.01614
Al3 -0.04203 0.02289 -0.01672
Al4 0.02435 -0.02059 0.01370
Al5 -0.00098 0.01629 -0.01169
Al6 -0.00038 0.00670 0.00323
Al7 0.00797 -0.35703 0.00072
Al8 0.01785 -0.01845 0.01501
Al9 0.01000 -0.00918 -0.01368
Al10 -0.00193 0.00080 -0.00262
Al11 -0.01630 0.01074 -0.02180
Al12 0.01890 0.08292 0.00594
Al13 -0.00121 -0.00165 -0.00248
Al14 0.01064 -0.03692 0.00193
Al15 0.00064 0.01291 -0.00044
Al16 0.01484 0.06438 0.00507
Sc1 -0.01902 0.00348 0.02564
Y1 0.00944 0.00909 -0.01944
Hg1 -0.00093 0.00271 0.00030
Hg2 0.00492 -0.00233 -0.00535

Al7 moved by 0.00192 -0.01488 0.00000
O1 -0.00621 -0.01271 0.00533
O2 -0.00307 0.00953 0.00481
O3 -0.00378 0.01948 -0.00549
O4 -0.00336 0.01468 -0.00119
O5 -0.00264 0.00756 0.00528
O6 -0.00928 -0.01053 -0.00118
O7 0.00431 0.00424 -0.00235
O8 0.00028 0.00089 0.00163
O9 0.00229 0.00415 -0.00132
O10 0.01082 -0.02239 -0.00894
O11 -0.00219 -0.00215 -0.00869
O12 0.00011 0.01250 -0.00293
O13 0.00858 -0.06209 -0.01453
O14 0.00169 -0.03642 -0.00383
O15 0.00201 0.00175 -0.00075
O16 -0.00149 -0.00441 0.00194
O17 -0.00407 -0.00958 0.00222
O18 0.01801 -0.03823 0.01761
O19 -0.00104 -0.00202 -0.00032
O20 -0.03256 -0.07354 0.02351
O21 0.00617 -0.04355 -0.00169
O22 -0.00221 0.00101 -0.00645
O23 0.00735 -0.00177 0.00388
O24 0.00815 0.00847 0.00596
O25 0.00443 0.00340 -0.00227
O26 0.00323 -0.00276 0.00215
O27 0.00653 0.00808 0.00351
O28 -0.00457 0.02299 -0.00500
Al1 -0.00433 -0.00314 -0.00353
Al2 0.02432 -0.00522 -0.01558
Al3 0.03972 -0.02296 0.01726
Al4 -0.02434 0.02012 -0.01228
Al5 0.00274 -0.01788 0.01085
Al6 -0.00395 -0.00693 -0.00140
Al7 -0.00128 0.35193 -0.00263
Al8 -0.01586 0.02009 -0.01432
Al9 -0.00842 0.00953 0.01084
Al10 0.00129 -0.00028 -0.00026
Al11 0.01050 -0.00914 0.01140
Al12 -0.01982 -0.08267 -0.00503
Al13 -0.00266 0.00093 0.00047
Al14 -0.00837 0.03795 -0.00039
Al15 -0.00158 -0.01231 0.00354
Al16 -0.01445 -0.06506 0.00250
Sc1 0.01910 -0.00807 -0.02501
Y1 -0.00486 -0.00775 0.01619
Hg1 0.00099 -0.00434 -0.00167
Hg2 0.00374 0.00860 -0.00178

Al7 moved by -0.00178 -0.00204 0.01475
O1 0.00589 -0.00024 -0.01061
O2 -0.00192 0.00043 -0.00655
O3 -0.00648 0.00150 0.01223
O4 0.00477 0.00128 0.00673
O5 -0.00101 -0.00382 -0.00830
O6 0.00150 -0.00149 0.01349
O7 0.00387 0.00598 0.00276
O8 0.00220 -0.00173 -0.00491
O9 0.00342 0.00347 -0.00684
O10 0.00298 0.00708 0.02859
O11 -0.00124 0.00085 -0.01249
O12 0.00631 0.00441 0.00069
O13 -0.01159 0.01264 0.04369
O14 -0.01701 -0.00257 0.03362
O15 0.00128 -0.00008 -0.00514
O16 0.00085 0.00198 -0.00848
O17 0.00480 -0.00283 0.01001
O18 0.03742 -0.01713 0.06278
O19 0.00038 0.00052 -0.00574
O20 -0.04394 -0.04617 0.06134
O21 -0.00993 -0.00036 0.04338
O22 -0.00331 0.00538 -0.01251
O23 0.00457 -0.00325 0.00048
O24 -0.00037 0.00140 0.01405
O25 0.00127 0.00543 0.00380
O26 -0.00318 -0.00322 -0.01080
O27 0.00174 0.00145 0.01269
O28 -0.00233 0.00582 0.00805
Al1 -0.00120 0.00243 0.01353
Al2 -0.01691 0.01018 0.01446
Al3 0.00723 -0.01751 -0.03414
Al4 -0.01592 0.01083 -0.04615
Al5 0.00212 -0.01367 0.01284
Al6 -0.00412 -0.00285 0.00455
Al7 0.03193 0.05431 -0.27821
Al8 -0.00282 0.01583 -0.04106
Al9 -0.01263 -0.00227 0.01398
Al10 0.00203 -0.00116 0.01074
Al11 0.01138 -0.01949 0.00658
Al12 0.01532 -0.00276 -0.04320
Al13 0.00031 0.00140 0.00932
Al14 0.01253 0.00314 0.08421
Al15 -0.00550 -0.00580 -0.01262
Al16 0.01297 -0.01149 -0.03191
Sc1 -0.01263 0.00603 0.01301
Y1 -0.00965 -0.01181 0.02029
Hg1 0.00079 -0.00046 0.00327
Hg2 0.00383 0.00835 0.01456

Al7 moved by 0.00178 0.00204 -0.01475
O1 -0.00742 0.00004 0.01430
O2 -0.00312 -0.00035 0.00685
O3 0.00507 -0.00112 -0.01256
O4 -0.00354 -0.00323 -0.00753
O5 -0.00151 0.00305 0.00750
O6 -0.00054 0.00166 -0.01665
O7 -0.00228 -0.00644 -0.00429
O8 -0.00156 0.00153 0.00525
O9 -0.00276 -0.00280 0.01374
O10 -0.00554 -0.00753 -0.02814
O11 -0.00002 -0.00390 0.00855
O12 -0.00441 -0.00141 -0.00564
O13 0.01009 -0.01024 -0.04436
O14 0.01507 0.00370 -0.03420
O15 0.00168 -0.00101 0.00276
O16 -0.00367 0.00332 0.00855
O17 -0.00400 0.00525 -0.00779
O18 -0.03523 0.01667 -0.06119
O19 -0.00019 -0.00080 0.00746
O20 0.04113 0.04296 -0.05986
O21 0.00999 -0.00226 -0.04572
O22 0.00304 -0.00467 0.01093
O23 0.00891 -0.00476 0.01155
O24 0.00031 -0.00088 -0.01276
O25 -0.00417 -0.00705 -0.00596
O26 0.00331 0.00175 0.01136
O27 -0.00185 0.00047 -0.01449
O28 0.00190 -0.00448 -0.01024
Al1 -0.00377 -0.00205 -0.00895
Al2 0.01843 -0.00941 -0.01377
Al3 -0.00865 0.01714 0.03515
Al4 0.01577 -0.01111 0.04775
Al5 -0.00040 0.01217 -0.01357
Al6 -0.00020 0.00263 -0.00265
Al7 -0.03130 -0.05345 0.28351
Al8 0.00487 -0.01435 0.04186
Al9 0.01427 0.00271 -0.01679
Al10 -0.00269 0.00170 -0.01362
Al11 -0.01714 0.02086 -0.01737
Al12 -0.01550 0.00491 0.04447
Al13 -0.00417 -0.00214 -0.01133
Al14 -0.01070 -0.00240 -0.08511
Al15 0.00456 0.00638 0.01577
Al16 -0.01304 0.00961 0.03963
Sc1 0.01273 -0.01052 -0.01263
Y1 0.01407 0.01295 -0.02357
Hg1 -0.00070 -0.00117 -0.00467
Hg2 0.00485 -0.00194 -0.02147

Al8 moved by 0.01500 0.00000 -0.00002
O1 -0.01466 -0.00071 -0.00487
O2 -0.00364 0.00337 0.00076
O3 -0.00455 -0.00260 -0.00009
O4 0.00669 0.00818 -0.00356
O5 -0.00424 -0.00066 -0.00010
O6 0.03869 0.00548 0.00107
O7 0.00874 0.01261 -0.00195
O8 0.00505 -0.00581 -0.00476
O9 -0.00051 0.00037 0.00134
O10 -0.01869 0.00144 0.00111
O11 -0.00533 -0.00234 -0.00618
O12 -0.00092 -0.00596 -0.00573
O13 -0.00243 -0.00845 -0.00702
O14 0.02872 0.00031 -0.00534
O15 0.00275 0.00044 -0.00026
O16 0.00101 0.00183 0.00068
O17 0.07791 -0.01078 0.03384
O18 -0.01904 -0.00021 0.00455
O19 0.00564 0.00300 -0.00368
O20 0.06214 -0.00058 0.01308
O21 -0.02368 0.00209 0.00886
O22 -0.00398 -0.00379 0.00541
O23 0.00634 -0.00538 0.01192
O24 0.03973 0.00013 -0.00081
O25 0.04004 0.00159 -0.00382
O26 0.00064 0.00087 0.00483
O27 -0.00163 -0.00171 -0.00069
O28 -0.01145 0.00245 -0.00353
Al1 -0.00118 -0.00111 0.00058
Al2 0.03099 0.01866 0.01908
Al3 -0.02062 0.01960 0.01130
Al4 0.03357 -0.05106 -0.01876
Al5 0.00842 0.00153 0.00158
Al6 -0.01076 -0.00211 -0.00268
Al7 0.06941 0.02522 0.00810
Al8 -0.35889 0.04009 -0.05327
Al9 0.00790 -0.02183 0.01719
Al10 -0.00417 -0.00037 -0.00389
Al11 0.01750 0.00529 -0.01611
Al12 0.03146 -0.04335 -0.00470
Al13 -0.00860 -0.00057 0.00063
Al14 0.02426 0.00213 -0.01984
Al15 -0.02004 0.02131 0.01073
Al16 0.00962 0.00126 0.00162
Sc1 -0.00586 -0.00419 -0.00078
Y1 -0.01913 -0.01032 0.01677
Hg1 0.00149 0.00008 0.00010
Hg2 0.00527 0.00455 -0.00263

Al8 moved by -0.01500 0.00000 0.00002
O1 0.01312 0.00045 0.00852
O2 -0.00141 -0.00330 -0.00047
O3 0.00317 0.00303 -0.00020
O4 -0.00536 -0.01005 0.00281
O5 0.00171 -0.00006 -0.00059
O6 -0.03772 -0.00560 -0.00436
O7 -0.00720 -0.01317 0.00041
O8 -0.00446 0.00562 0.00515
O9 0.00114 0.00031 0.00568
O10 0.01472 -0.00382 0.00144
O11 0.00414 -0.00074 0.00233
O12 0.00279 0.00905 0.00081
O13 0.00137 0.00984 0.00604
O14 -0.02736 0.00220 0.00500
O15 0.00021 -0.00153 -0.00215
O16 -0.00385 0.00350 -0.00060
O17 -0.08417 0.01605 -0.03679
O18 0.01862 0.00008 -0.00422
O19 -0.00545 -0.00329 0.00546
O20 -0.05609 -0.00080 -0.00860
O21 0.02297 -0.00262 -0.00884
O22 0.00368 0.00455 -0.00703
O23 0.00715 -0.00261 0.00016
O24 -0.03976 0.00039 0.00216
O25 -0.04391 -0.00427 0.00298
O26 -0.00050 -0.00236 -0.00426
O27 0.00147 0.00360 -0.00110
O28 0.01099 -0.00112 0.00126
Al1 -0.00382 0.00149 0.00398
Al2 -0.02960 -0.01784 -0.01879
Al3 0.01882 -0.02001 -0.01043
Al4 -0.03358 0.05203 0.02037
Al5 -0.00678 -0.00313 -0.00238
Al6 0.00656 0.00196 0.00459
Al7 -0.06795 -0.02645 -0.00786
Al8 0.36006 -0.04142 0.05535
Al9 -0.00641 0.02223 -0.02010
Al10 0.00354 0.00092 0.00100
Al11 -0.02348 -0.00406 0.00563
Al12 -0.03140 0.04430 0.00595
Al13 0.00473 -0.00018 -0.00262
Al14 -0.02193 -0.00104 0.02076
Al15 0.01938 -0.02044 -0.00761
Al16 -0.00960 -0.00292 0.00602
Sc1 0.00587 -0.00049 0.00123
Y1 0.02359 0.01163 -0.02011
Hg1 -0.00140 -0.00171 -0.00149
Hg2 0.00338 0.00175 -0.00441

Al8 moved by -0.00192 0.01488 0.00000
O1 0.00311 0.00135 0.00658
O2 -0.00010 -0.00831 -0.00323
O3 0.00212 -0.01118 0.00000
O4 0.00495 -0.02811 0.00925
O5 -0.00186 -0.00040 -0.00226
O6 -0.01080 0.02958 0.00040
O7 0.00334 -0.02690 0.00631
O8 -0.00602 0.00596 -0.00496
O9 0.00058 -0.00383 0.00353
O10 -0.00476 -0.00720 0.00182
O11 0.00208 -0.00005 0.00033
O12 -0.01149 -0.00613 -0.00651
O13 -0.01008 -0.00527 -0.00530
O14 -0.00946 0.03575 -0.00141
O15 0.00355 -0.00658 -0.00741
O16 -0.00291 0.00725 -0.00529
O17 -0.02783 0.04324 -0.01311
O18 0.00632 0.00990 -0.00455
O19 0.00039 -0.00045 0.00585
O20 -0.01086 0.03746 -0.00483
O21 0.00608 0.01338 -0.00477
O22 -0.00153 -0.00521 0.00339
O23 0.00517 -0.00620 0.01446
O24 -0.00712 0.03134 0.00922
O25 -0.00593 0.03588 0.00343
O26 0.00148 0.00384 0.00191
O27 0.00433 -0.01325 -0.00043
O28 -0.00320 -0.00344 -0.00065
Al1 -0.00504 -0.00091 0.00761
Al2 0.00196 -0.01669 -0.00060
Al3 0.01782 0.07028 -0.00865
Al4 -0.05426 0.02784 0.00482
Al5 0.00339 0.00812 0.00278
Al6 0.01042 0.02541 0.02228
Al7 0.01478 -0.02057 0.01477
Al8 0.08742 -0.35053 0.02752
Al9 -0.00698 0.01077 -0.01340
Al10 -0.00241 0.00518 -0.00228
Al11 0.01155 -0.00639 -0.01240
Al12 -0.04885 0.02218 -0.01038
Al13 -0.00266 -0.00737 -0.00374
Al14 0.01015 -0.01007 -0.01099
Al15 0.02187 0.08345 -0.01678
Al16 0.00192 0.01158 0.00034
Sc1 0.00977 0.02268 0.02459
Y1 -0.00524 -0.00123 -0.02272
Hg1 0.00067 0.00178 0.00015
Hg2 0.00414 0.00203 -0.00461

Al8 moved by 0.00192 -0.01488 0.00000
O1 -0.00464 -0.00157 -0.00296
O2 -0.00495 0.00832 0.00347
O3 -0.00358 0.01160 -0.00027
O4 -0.00374 0.02626 -0.01016
O5 -0.00067 -0.00036 0.00154
O6 0.01057 -0.02376 -0.00014
O7 -0.00170 0.02633 -0.00768
O8 0.00671 -0.00624 0.00537
O9 0.00011 0.00453 0.00352
O10 0.00078 0.00494 0.00070
O11 -0.00328 -0.00304 -0.00416
O12 0.01353 0.00914 0.00162
O13 0.00887 0.00676 0.00434
O14 0.00982 -0.03370 0.00168
O15 -0.00060 0.00551 0.00504
O16 0.00004 -0.00189 0.00530
O17 0.02789 -0.04083 0.01493
O18 -0.00676 -0.00994 0.00502
O19 -0.00017 0.00021 -0.00410
O20 0.01111 -0.03755 0.00543
O21 -0.00674 -0.01398 0.00462
O22 0.00123 0.00599 -0.00503
O23 0.00833 -0.00179 -0.00242
O24 0.00875 -0.03708 -0.01129
O25 0.00226 -0.03861 -0.00451
O26 -0.00136 -0.00535 -0.00136
O27 -0.00439 0.01515 -0.00136
O28 0.00275 0.00468 -0.00160
Al1 0.00008 0.00132 -0.00303
Al2 -0.00042 0.01776 0.00132
Al3 -0.01879 -0.06938 0.00929
Al4 0.05365 -0.02770 -0.00331
Al5 -0.00175 -0.00974 -0.00358
Al6 -0.01477 -0.02574 -0.02063
Al7 -0.01452 0.01854 -0.01478
Al8 -0.08531 0.35302 -0.02711
Al9 0.00843 -0.01058 0.01050
Al10 0.00178 -0.00467 -0.00059
Al11 -0.01757 0.00776 0.00175
Al12 0.04938 -0.02051 0.01168
Al13 -0.00121 0.00665 0.00176
Al14 -0.00788 0.01101 0.01212
Al15 -0.02350 -0.08453 0.02034
Al16 -0.00192 -0.01324 0.00728
Sc1 -0.00964 -0.02724 -0.02390
Y1 0.00984 0.00266 0.01944
Hg1 -0.00060 -0.00341 -0.00154
Hg2 0.00451 0.00425 -0.00245

Al8 moved by -0.00178 -0.00204 0.01475
O1 -0.00382 0.00065 -0.00358
O2 -0.00284 0.00177 -0.00748
O3 0.00087 0.00420 0.00715
O4 -0.00287 -0.00100 0.01335
O5 -0.00187 -0.00159 -0.00330
O6 -0.00726 0.00162 0.03920
O7 -0.00135 0.00128 0.00758
O8 -0.00198 -0.00478 -0.01093
O9 -0.00051 0.00110 0.00017
O10 0.00032 0.00619 0.01017
O11 -0.00445 -0.00348 -0.00654
O12 -0.00131 -0.00086 0.00710
O13 -0.00514 0.00057 0.01248
O14 -0.00126 -0.00262 0.04183
O15 0.00343 -0.00159 -0.00663
O16 -0.00031 -0.00059 -0.01112
O17 0.02898 -0.01099 0.05527
O18 0.00540 -0.00722 0.00946
O19 0.00062 0.00291 -0.00940
O20 0.01212 -0.00824 0.05128
O21 0.00148 -0.00757 0.01184
O22 0.00117 0.00545 -0.00888
O23 0.00892 -0.00028 -0.00896
O24 -0.00669 0.00298 0.04646
O25 -0.01591 -0.01079 0.04106
O26 0.00142 -0.00311 -0.01178
O27 0.00476 0.00647 0.00611
O28 0.00443 0.00731 0.00395
Al1 -0.00481 0.00271 0.01277
Al2 0.01458 0.01348 0.00903
Al3 0.00949 -0.02171 -0.03665
Al4 -0.01424 0.00430 -0.03748
Al5 -0.00133 -0.00389 0.00146
Al6 0.00288 0.01077 0.01115
Al7 -0.00526 0.01353 -0.04172
Al8 -0.01509 0.06430 -0.24762
Al9 0.01107 -0.01425 0.01302
Al10 -0.00240 -0.00219 0.01149
Al11 -0.02562 0.00009 0.01069
Al12 -0.00301 -0.00494 -0.03593
Al13 -0.00058 0.00046 0.02037
Al14 -0.01834 -0.00016 0.02067
Al15 0.00689 -0.03010 -0.04074
Al16 -0.00249 -0.00662 -0.01083
Sc1 0.00740 0.00853 0.01237
Y1 0.02096 -0.01508 0.04477
Hg1 -0.00115 -0.00231 0.00473
Hg2 0.00469 0.00522 0.00267

Al8 moved by 0.00178 0.00204 -0.01475
O1 0.00231 -0.00089 0.00716
O2 -0.00223 -0.00166 0.00778
O3 -0.00228 -0.00380 -0.00745
O4 0.00411 -0.00087 -0.01411
O5 -0.00066 0.00087 0.00254
O6 0.00804 -0.00039 -0.04157
O7 0.00295 -0.00182 -0.00910
O8 0.00269 0.00466 0.01132
O9 0.00118 -0.00041 0.00681
O10 -0.00433 -0.00851 -0.00765
O11 0.00321 0.00038 0.00272
O12 0.00318 0.00384 -0.01203
O13 0.00403 0.00090 -0.01344
O14 0.00272 0.00545 -0.04259
O15 -0.00047 0.00052 0.00421
O16 -0.00256 0.00584 0.01115
O17 -0.03023 0.01399 -0.05380
O18 -0.00583 0.00709 -0.00896
O19 -0.00038 -0.00324 0.01117
O20 -0.01035 0.00781 -0.04970
O21 -0.00214 0.00703 -0.01197
O22 -0.00150 -0.00471 0.00720
O23 0.00462 -0.00768 0.02102
O24 0.00688 -0.00341 -0.04560
O25 0.01021 0.00598 -0.03926
O26 -0.00136 0.00164 0.01239
O27 -0.00489 -0.00452 -0.00786
O28 -0.00484 -0.00601 -0.00615
Al1 -0.00012 -0.00238 -0.00819
Al2 -0.01315 -0.01252 -0.00821
Al3 -0.01111 0.02133 0.03759
Al4 0.01481 -0.00452 0.03868
Al5 0.00300 0.00230 -0.00215
Al6 -0.00715 -0.01108 -0.00914
Al7 0.00546 -0.01543 0.04174
Al8 0.01792 -0.06174 0.24529
Al9 -0.00969 0.01463 -0.01575
Al10 0.00180 0.00278 -0.01434
Al11 0.01943 0.00119 -0.02128
Al12 0.00250 0.00688 0.03706
Al13 -0.00334 -0.00120 -0.02258
Al14 0.02090 0.00125 -0.01958
Al15 -0.00777 0.03083 0.04355
Al16 0.00250 0.00495 0.01841
Sc1 -0.00730 -0.01311 -0.01199
Y1 -0.01598 0.01601 -0.04737
Hg1 0.00121 0.00066 -0.00615
Hg2 0.00397 0.00108 -0.00972

Al9 moved by 0.01500 0.00000 -0.00002
O1 0.08094 0.04595 0.03416
O2 -0.00460 -0.00061 -0.00043
O3 -0.01085 0.00241 0.00078
O4 -0.00356 -0.00347 -0.00593
O5 -0.00476 -0.00611 -0.00165
O6 -0.00184 0.00137 -0.00831
O7 0.03395 -0.00650 -0.00398
O8 0.00897 0.00822 0.00026
O9 0.05323 -0.03640 0.02090
O10 -0.01432 0.00591 0.03786
O11 -0.00033 -0.00159 -0.00497
O12 0.00876 0.00665 0.00164
O13 -0.01154 0.00127 0.00621
O14 -0.01790 0.00112 -0.00314
O15 -0.00150 -0.00957 0.00119
O16 -0.00879 0.00029 0.00483
O17 0.03617 -0.00058 0.00761
O18 0.00498 -0.00485 0.00428
O19 0.08060 -0.00878 -0.04992
O20 -0.00379 -0.00007 0.00026
O21 -0.00657 -0.00789 0.00944
O22 -0.02260 0.00199 -0.00801
O23 0.00937 0.00321 0.01232
O24 -0.00228 -0.00567 -0.00098
O25 -0.00045 0.00035 -0.00246
O26 -0.01448 0.00249 -0.00149
O27 0.01022 0.00532 0.00044
O28 -0.00039 0.00059 -0.00036
Al1 0.00771 0.00408 0.00425
Al2 -0.02046 0.02093 -0.01596
Al3 0.02546 0.00381 0.01760
Al4 -0.03599 0.00154 -0.00136
Al5 0.02854 -0.03531 0.00186
Al6 -0.02351 0.01721 -0.01155
Al7 0.01627 0.01043 -0.01008
Al8 0.00794 -0.00618 0.01083
Al9 -0.30171 -0.00705 -0.01653
Al10 0.03626 0.01911 -0.01507
Al11 -0.00767 0.00184 -0.00715
Al12 0.00749 0.00375 -0.00161
Al13 0.00232 -0.03517 -0.01779
Al14 0.05651 0.01455 0.00079
Al15 -0.01018 0.00890 0.01156
Al16 0.00406 -0.01647 -0.00697
Sc1 0.00406 -0.00012 0.00034
Y1 0.00702 0.00010 -0.00098
Hg1 -0.00275 -0.00270 0.00008
Hg2 0.00199 0.00169 0.00727

Al9 moved by -0.01500 0.00000 0.00002
O1 -0.08641 -0.05115 -0.03321
O2 -0.00047 0.00065 0.00071
O3 0.00946 -0.00206 -0.00113
O4 0.00486 0.00156 0.00520
O5 0.00217 0.00530 0.00093
O6 0.00284 -0.00117 0.00521
O7 -0.03129 0.00714 0.00354
O8 -0.00828 -0.00838 0.00007
O9 -0.05230 0.03789 -0.01437
O10 0.00958 -0.00828 -0.03538
O11 -0.00091 -0.00151 0.00109
O12 -0.00689 -0.00373 -0.00652
O13 0.01045 0.00018 -0.00723
O14 0.01711 -0.00024 0.00404
O15 0.00450 0.00840 -0.00355
O16 0.00598 0.00509 -0.00478
O17 -0.03539 0.00305 -0.00536
O18 -0.00554 0.00481 -0.00388
O19 -0.07509 0.00748 0.04583
O20 0.00398 0.00003 0.00021
O21 0.00592 0.00742 -0.00955
O22 0.02237 -0.00134 0.00654
O23 0.00414 -0.01119 -0.00031
O24 0.00227 0.00622 0.00230
O25 -0.00240 -0.00195 0.00033
O26 0.01455 -0.00395 0.00209
O27 -0.01037 -0.00346 -0.00226
O28 -0.00007 0.00071 -0.00189
Al1 -0.01261 -0.00363 0.00033
Al2 0.02220 -0.01976 0.01659
Al3 -0.02703 -0.00381 -0.01651
Al4 0.03653 -0.00168 0.00227
Al5 -0.02705 0.03454 -0.00265
Al6 0.01895 -0.01762 0.01342
Al7 -0.01582 -0.01232 0.01030
Al8 -0.00636 0.00749 -0.01007
Al9 0.30191 0.01114 0.02239
Al10 -0.03680 -0.01854 0.01177
Al11 0.00166 -0.00047 -0.00348
Al12 -0.00775 -0.00202 0.00282
Al13 -0.00629 0.03434 0.01560
Al14 -0.05468 -0.01420 0.00013
Al15 0.00925 -0.00833 -0.00847
Al16 -0.00408 0.01495 0.01467
Sc1 -0.00393 -0.00447 0.00020
Y1 -0.00242 0.00117 -0.00221
Hg1 0.00280 0.00106 -0.00146
Hg2 0.00674 0.00460 -0.01425

Al9 moved by -0.00192 0.01488 0.00000
O1 0.03051 0.07403 0.02681
O2 -0.00190 -0.00257 -0.00059
O3 -0.00281 -0.00228 -0.00149
O4 -0.00172 -0.00525 -0.00684
O5 0.00178 -0.01418 -0.00015
O6 0.00488 0.01359 0.00313
O7 -0.00275 0.03064 -0.00758
O8 0.00529 -0.02502 -0.00323
O9 -0.04427 0.13761 -0.04312
O10 0.00648 0.02594 -0.01059
O11 -0.00040 -0.00124 -0.00416
O12 0.00400 -0.01593 -0.00878
O13 0.00298 0.00240 -0.00161
O14 0.00566 0.00862 0.00338
O15 -0.00664 -0.00511 0.00445
O16 0.00142 0.00558 -0.00250
O17 -0.00525 0.04351 -0.00189
O18 -0.00522 0.00372 0.00430
O19 -0.01470 0.03739 0.01371
O20 -0.00047 -0.00074 0.00210
O21 -0.00848 -0.00727 0.00889
O22 0.00693 0.01306 0.00152
O23 0.00481 -0.00826 0.00224
O24 0.00089 -0.01253 0.00002
O25 -0.00032 -0.00713 0.00295
O26 -0.00384 -0.00468 -0.00310
O27 0.00186 0.00071 -0.00611
O28 0.00031 -0.00324 -0.00073
Al1 -0.00060 0.01062 0.00343
Al2 0.02171 0.07564 -0.00494
Al3 0.01137 -0.01258 0.00930
Al4 0.00738 -0.04029 -0.00443
Al5 -0.04078 0.01996 0.00637
Al6 0.01485 0.07150 0.00118
Al7 -0.00006 -0.01145 -0.00226
Al8 -0.02188 0.00943 -0.01705
Al9 0.03413 -0.42453 0.03022
Al10 -0.00050 -0.01260 -0.00644
Al11 -0.00120 0.00423 -0.00629
Al12 0.00141 0.00958 -0.00161
Al13 -0.02156 0.01678 0.02381
Al14 0.01818 -0.01131 -0.00784
Al15 -0.00135 0.01749 0.01207
Al16 -0.00417 0.00199 0.00855
Sc1 -0.00164 -0.00641 0.00112
Y1 0.00114 0.00261 0.00049
Hg1 0.00203 0.00350 0.00113
Hg2 0.00248 -0.00555 -0.01776

Al9 moved by 0.00192 -0.01488 0.00000
O1 -0.03540 -0.07674 -0.02488
O2 -0.00316 0.00260 0.00088
O3 0.00138 0.00272 0.00117
O4 0.00300 0.00334 0.00607
O5 -0.00429 0.01344 -0.00054
O6 -0.00398 -0.01344 -0.00633
O7 0.00523 -0.02955 0.00716
O8 -0.00472 0.02502 0.00369
O9 0.03991 -0.12520 0.04405
O10 -0.01058 -0.02797 0.01313
O11 -0.00084 -0.00187 0.00028
O12 -0.00204 0.01887 0.00371
O13 -0.00413 -0.00092 0.00071
O14 -0.00642 -0.00785 -0.00231
O15 0.00948 0.00406 -0.00677
O16 -0.00423 -0.00020 0.00250
O17 0.00719 -0.04482 0.00764
O18 0.00472 -0.00382 -0.00386
O19 0.01452 -0.03732 -0.01170
O20 0.00065 0.00065 -0.00161
O21 0.00792 0.00668 -0.00900
O22 -0.00713 -0.01226 -0.00312
O23 0.00870 0.00022 0.00977
O24 -0.00099 0.01307 0.00124
O25 -0.00254 0.00552 -0.00510
O26 0.00391 0.00311 0.00365
O27 -0.00194 0.00124 0.00435
O28 -0.00075 0.00455 -0.00152
Al1 -0.00434 -0.01015 0.00113
Al2 -0.02093 -0.07595 0.00586
Al3 -0.01295 0.01235 -0.00852
Al4 -0.00715 0.04033 0.00536
Al5 0.04188 -0.02138 -0.00713
Al6 -0.01871 -0.07061 0.00076
Al7 0.00055 0.00972 0.00226
Al8 0.02369 -0.00804 0.01785
Al9 -0.02519 0.41698 -0.02969
Al10 -0.00024 0.01291 0.00359
Al11 -0.00483 -0.00284 -0.00433
Al12 -0.00163 -0.00784 0.00283
Al13 0.01803 -0.01736 -0.02626
Al14 -0.01577 0.01233 0.00893
Al15 0.00048 -0.01695 -0.00886
Al16 0.00413 -0.00376 -0.00090
Sc1 0.00177 0.00180 -0.00058
Y1 0.00347 -0.00133 -0.00367
Hg1 -0.00198 -0.00514 -0.00258
Hg2 0.00622 0.01177 0.01076

Al9 moved by -0.00178 -0.00204 0.01475
O1 0.01124 0.00859 0.04602
O2 -0.00255 -0.00228 -0.00628
O3 0.00050 -0.00545 0.00220
O4 -0.00171 -0.00285 -0.00694
O5 -0.00279 0.00083 0.00486
O6 -0.00726 -0.00398 -0.01548
O7 0.00197 -0.00782 0.03528
O8 -0.00111 -0.00171 0.01236
O9 0.01692 -0.05445 0.05813
O10 0.03128 -0.01223 -0.00792
O11 -0.00203 -0.00304 -0.00845
O12 0.00307 0.00277 0.01121
O13 0.00608 -0.00097 -0.01426
O14 -0.00275 0.00208 0.00626
O15 0.00595 0.00823 0.00353
O16 0.00365 0.00726 -0.01170
O17 0.00691 -0.01598 0.04989
O18 0.00302 0.00625 -0.01451
O19 -0.05222 0.00551 0.07137
O20 -0.00088 0.00167 -0.00508
O21 0.00226 0.00326 0.00987
O22 0.00438 0.00164 0.00936
O23 0.00797 -0.00782 -0.00416
O24 -0.00355 -0.00062 0.00258
O25 -0.00208 0.00257 -0.01049
O26 0.00723 -0.00778 0.00165
O27 0.00012 -0.00537 -0.01104
O28 -0.00052 -0.00062 -0.00697
Al1 -0.00451 0.00097 0.00415
Al2 -0.01512 -0.02085 -0.03644
Al3 0.01212 0.00287 0.00817
Al4 0.00026 0.00387 0.08983
Al5 0.00699 0.00655 -0.03692
Al6 -0.01366 -0.00971 -0.03636
Al7 -0.01191 -0.01447 0.01407
Al8 0.02140 -0.00910 0.01660
Al9 0.01441 0.08694 -0.30811
Al10 -0.02974 -0.01954 0.00922
Al11 -0.00532 -0.00353 0.01014
Al12 0.00245 0.00241 0.00470
Al13 -0.01535 0.03594 0.00822
Al14 -0.00390 -0.00492 -0.02995
Al15 -0.00169 0.00802 0.00923
Al16 -0.00659 0.01603 0.01758
Sc1 0.00260 -0.00231 0.02034
Y1 0.00402 0.00265 0.01123
Hg1 -0.00070 -0.00143 0.00281
Hg2 0.01115 0.00188 0.02029

Al9 moved by 0.00178 0.00204 -0.01475
O1 -0.01230 -0.00846 -0.04169
O2 -0.00250 0.00231 0.00653
O3 -0.00186 0.00582 -0.00247
O4 0.00300 0.00094 0.00622
O5 0.00020 -0.00160 -0.00560
O6 0.00817 0.00412 0.01236
O7 0.00021 0.00797 -0.03589
O8 0.00181 0.00151 -0.01200
O9 -0.01745 0.05788 -0.05147
O10 -0.03537 0.00977 0.01126
O11 0.00082 -0.00004 0.00458
O12 -0.00119 0.00017 -0.01610
O13 -0.00718 0.00243 0.01334
O14 0.00207 -0.00128 -0.00515
O15 -0.00300 -0.00935 -0.00595
O16 -0.00646 -0.00189 0.01169
O17 -0.00474 0.01475 -0.04405
O18 -0.00352 -0.00630 0.01491
O19 0.05865 -0.00698 -0.07453
O20 0.00108 -0.00174 0.00562
O21 -0.00286 -0.00381 -0.00988
O22 -0.00475 -0.00087 -0.01097
O23 0.00551 -0.00016 0.01616
O24 0.00351 0.00118 -0.00124
O25 -0.00079 -0.00416 0.00838
O26 -0.00717 0.00626 -0.00113
O27 -0.00025 0.00724 0.00927
O28 0.00008 0.00194 0.00477
Al1 -0.00042 -0.00053 0.00049
Al2 0.01663 0.02196 0.03679
Al3 -0.01372 -0.00301 -0.00745
Al4 0.00007 -0.00388 -0.08625
Al5 -0.00510 -0.00823 0.03598
Al6 0.00921 0.00922 0.03828
Al7 0.01225 0.01261 -0.01398
Al8 -0.01960 0.01041 -0.01590
Al9 -0.02062 -0.08508 0.30286
Al10 0.02935 0.02005 -0.01209
Al11 -0.00067 0.00487 -0.02080
Al12 -0.00270 -0.00067 -0.00354
Al13 0.01161 -0.03680 -0.01013
Al14 0.00639 0.00587 0.03087
Al15 0.00079 -0.00747 -0.00620
Al16 0.00654 -0.01759 -0.00990
Sc1 -0.00249 -0.00226 -0.01980
Y1 0.00054 -0.00140 -0.01442
Hg1 0.00077 -0.00019 -0.00418
Hg2 -0.00259 0.00444 -0.02751

Al10 moved by 0.01500 0.00000 -0.00002
O1 -0.01693 0.00231 0.00227
O2 0.00108 -0.00275 -0.00184
O3 0.00187 -0.00565 -0.00837
O4 0.00286 -0.00169 0.00171
O5 -0.00283 -0.00988 -0.00275
O6 0.00276 -0.00071 0.00272
O7 -0.00091 0.00202 0.01042
O8 -0.00341 -0.00579 0.00199
O9 -0.02166 0.00163 0.00653
O10 -0.00949 -0.00043 -0.00362
O11 -0.00442 -0.00219 -0.00229
O12 -0.00280 0.00119 -0.00130
O13 -0.00183 0.00117 -0.00194
O14 0.00743 0.00575 -0.00630
O15 0.05746 -0.04593 -0.01969
O16 0.04357 -0.00859 -0.04941
O17 -0.00255 -0.00055 0.00722
O18 -0.00117 0.00080 0.00005
O19 0.12271 0.08383 -0.03789
O20 -0.00002 0.00117 0.00027
O21 -0.00108 -0.00019 -0.00095
O22 0.17108 -0.02337 0.10060
O23 0.00768 -0.00940 -0.00125
O24 0.00102 0.00253 0.00475
O25 -0.00052 -0.00007 -0.00042
O26 0.01224 0.00983 0.00054
O27 -0.00134 0.00011 -0.00053
O28 -0.00164 0.00011 -0.00319
Al1 -0.02137 0.00701 0.00680
Al2 0.00887 0.00289 0.00099
Al3 -0.00954 0.00109 0.00037
Al4 0.00288 0.00029 -0.00236
Al5 0.03312 0.02098 0.02173
Al6 0.01126 -0.01301 -0.01427
Al7 0.00149 -0.00236 0.00233
Al8 -0.00296 -0.00189 -0.00264
Al9 0.03724 0.00461 -0.02631
Al10 -0.44079 -0.01728 0.00751
Al11 -0.00127 -0.00002 -0.00168
Al12 -0.00251 0.00249 0.00084
Al13 -0.01306 0.03108 0.00671
Al14 0.00951 -0.03456 0.01928
Al15 0.00013 -0.00128 -0.00187
Al16 0.00302 0.00081 0.00638
Sc1 0.00163 0.00683 -0.01019
Y1 0.00261 -0.00686 -0.00671
Hg1 0.00221 0.00006 0.00069
Hg2 0.01834 0.00379 -0.00486

Al10 moved by -0.01500 0.00000 0.00002
O1 0.01540 -0.00253 0.00137
O2 -0.00605 0.00285 0.00208
O3 -0.00327 0.00603 0.00805
O4 -0.00160 -0.00024 -0.00252
O5 0.00033 0.00902 0.00196
O6 -0.00183 0.00088 -0.00587
O7 0.00244 -0.00251 -0.01196
O8 0.00399 0.00550 -0.00163
O9 0.02243 -0.00098 0.00036
O10 0.00556 -0.00191 0.00617
O11 0.00322 -0.00089 -0.00154
O12 0.00469 0.00177 -0.00366
O13 0.00076 0.00030 0.00102
O14 -0.00811 -0.00492 0.00734
O15 -0.05416 0.04604 0.01778
O16 -0.04695 0.01375 0.04898
O17 0.00338 0.00294 -0.00492
O18 0.00064 -0.00090 0.00044
O19 -0.12925 -0.09225 0.04328
O20 0.00022 -0.00126 0.00025
O21 0.00049 -0.00038 0.00083
O22 -0.15902 0.02142 -0.09228
O23 0.00576 0.00138 0.01324
O24 -0.00111 -0.00201 -0.00337
O25 -0.00237 -0.00151 -0.00174
O26 -0.01205 -0.01123 0.00003
O27 0.00123 0.00182 -0.00121
O28 0.00120 0.00120 0.00100
Al1 0.01608 -0.00685 -0.00222
Al2 -0.00732 -0.00192 -0.00029
Al3 0.00798 -0.00131 0.00039
Al4 -0.00258 -0.00035 0.00373
Al5 -0.03135 -0.02252 -0.02211
Al6 -0.01541 0.01302 0.01625
Al7 -0.00104 0.00057 -0.00234
Al8 0.00474 0.00332 0.00331
Al9 -0.03579 -0.00457 0.02372
Al10 0.43467 0.02794 -0.02459
Al11 -0.00472 0.00141 -0.00901
Al12 0.00225 -0.00074 0.00032
Al13 0.00933 -0.03166 -0.00862
Al14 -0.00724 0.03541 -0.01804
Al15 -0.00106 0.00185 0.00498
Al16 -0.00301 -0.00249 0.00120
Sc1 -0.00166 -0.01151 0.01079
Y1 0.00189 0.00816 0.00351
Hg1 -0.00210 -0.00163 -0.00207
Hg2 -0.00967 0.00244 -0.00229

Al10 moved by -0.00192 0.01488 0.00000
O1 -0.00380 -0.00424 0.00444
O2 -0.00804 -0.01252 0.01460
O3 -0.00382 0.00413 -0.00138
O4 -0.00003 0.00075 -0.00104
O5 -0.01309 -0.00702 -0.00609
O6 0.00003 0.00194 -0.00197
O7 0.00384 0.00975 -0.00469
O8 0.00478 -0.01374 0.00063
O9 0.00822 0.01142 0.00285
O10 -0.00016 0.00063 0.00316
O11 -0.00164 -0.00246 -0.00342
O12 0.00081 0.00186 -0.00411
O13 -0.00026 0.00222 0.00031
O14 0.00078 -0.00025 0.00700
O15 -0.05276 0.16553 0.03864
O16 -0.01544 0.04958 0.03179
O17 -0.00046 -0.00096 0.00537
O18 -0.00066 0.00013 0.00023
O19 0.06677 0.09558 -0.02368
O20 -0.00030 -0.00181 0.00001
O21 0.00011 -0.00411 0.00061
O22 -0.04451 0.04422 -0.03063
O23 0.00471 -0.01257 0.00015
O24 0.00165 -0.00510 -0.00677
O25 -0.00032 -0.00195 -0.00302
O26 0.00746 -0.03130 0.00119
O27 0.00067 0.00158 -0.00082
O28 -0.00064 -0.00057 -0.00176
Al1 0.02028 0.07402 0.00086
Al2 0.00228 0.00962 0.00341
Al3 0.00117 -0.00687 0.00059
Al4 -0.00055 -0.00329 0.00064
Al5 0.00584 -0.01416 0.00229
Al6 -0.03679 0.00879 0.02965
Al7 -0.00118 -0.00031 -0.00183
Al8 0.00073 0.00591 -0.00119
Al9 0.01481 -0.01077 -0.01742
Al10 0.03953 -0.42880 -0.02239
Al11 -0.00163 0.00179 -0.00187
Al12 0.00186 0.00337 0.00379
Al13 0.01474 0.05697 0.00044
Al14 -0.01867 0.01397 -0.01928
Al15 -0.00165 0.00025 0.00401
Al16 0.00025 -0.00254 0.00441
Sc1 0.00525 -0.01458 -0.01176
Y1 -0.00367 0.01432 0.00896
Hg1 0.00009 0.00273 -0.00400
Hg2 0.00339 -0.00117 -0.00085

Al10 moved by 0.00192 -0.01488 0.00000
O1 0.00219 0.00391 -0.00076
O2 0.00288 0.01248 -0.01402
O3 0.00238 -0.00367 0.00111
O4 0.00129 -0.00265 0.00027
O5 0.01037 0.00630 0.00524
O6 0.00092 -0.00176 -0.00119
O7 -0.00224 -0.01016 0.00320
O8 -0.00415 0.01356 -0.00028
O9 -0.00748 -0.01066 0.00412
O10 -0.00379 -0.00298 -0.00060
O11 0.00039 -0.00070 -0.00044
O12 0.00108 0.00115 -0.00084
O13 -0.00085 -0.00075 -0.00126
O14 -0.00152 0.00096 -0.00594
O15 0.04917 -0.15076 -0.03536
O16 0.01240 -0.04357 -0.03134
O17 0.00130 0.00333 -0.00307
O18 0.00014 -0.00024 0.00021
O19 -0.07141 -0.09823 0.02724
O20 0.00048 0.00170 0.00052
O21 -0.00074 0.00352 -0.00077
O22 0.04389 -0.04250 0.02894
O23 0.00892 0.00461 0.01194
O24 -0.00170 0.00563 0.00810
O25 -0.00255 0.00037 0.00087
O26 -0.00751 0.03035 -0.00079
O27 -0.00076 0.00036 -0.00093
O28 0.00020 0.00188 -0.00045
Al1 -0.02498 -0.07285 0.00386
Al2 -0.00073 -0.00862 -0.00268
Al3 -0.00272 0.00665 0.00015
Al4 0.00083 0.00324 0.00075
Al5 -0.00425 0.01230 -0.00309
Al6 0.03234 -0.00891 -0.02766
Al7 0.00166 -0.00144 0.00186
Al8 0.00103 -0.00444 0.00188
Al9 -0.01315 0.01110 0.01446
Al10 -0.02764 0.41365 0.01125
Al11 -0.00441 -0.00035 -0.00881
Al12 -0.00208 -0.00163 -0.00260
Al13 -0.01947 -0.05834 -0.00238
Al14 0.02137 -0.01280 0.02081
Al15 0.00068 0.00027 -0.00091
Al16 -0.00024 0.00085 0.00318
Sc1 -0.00512 0.00963 0.01226
Y1 0.00833 -0.01289 -0.01246
Hg1 -0.00002 -0.00440 0.00259
Hg2 0.00526 0.00748 -0.00613

Al10 moved by -0.00178 -0.00204 0.01475
O1 -0.00120 0.00513 0.00036
O2 -0.00299 0.01202 0.00758
O3 -0.00176 -0.00352 -0.01080
O4 -0.00034 0.00187 -0.01207
O5 -0.00228 -0.00476 0.00374
O6 -0.00118 -0.00059 -0.01715
O7 0.00672 -0.00315 -0.01562
O8 0.00141 0.00326 0.00209
O9 0.00083 -0.00468 0.00605
O10 -0.00256 -0.00026 -0.00691
O11 0.00511 -0.00213 -0.00144
O12 0.00077 0.00007 -0.00631
O13 0.00529 -0.00002 -0.01144
O14 -0.00097 0.00478 -0.01334
O15 -0.01687 0.01840 0.04143
O16 -0.04189 0.02774 0.17749
O17 0.00044 0.00335 -0.00577
O18 -0.00189 0.00087 -0.00544
O19 -0.06914 -0.05826 0.05687
O20 0.00218 0.00096 -0.00922
O21 -0.00028 0.00143 -0.00468
O22 0.07709 -0.01908 0.07800
O23 0.00386 -0.00542 0.01318
O24 -0.00045 -0.00102 -0.00447
O25 -0.00293 -0.00292 -0.00692
O26 -0.00336 0.00548 0.01070
O27 -0.00049 0.00112 -0.00732
O28 -0.00083 -0.00065 -0.00621
Al1 0.00246 -0.00750 -0.02087
Al2 0.00072 -0.00187 0.00309
Al3 -0.00093 0.00019 0.02734
Al4 0.00181 -0.00315 0.01398
Al5 0.01676 0.01281 0.01047
Al6 -0.01080 0.01472 0.00611
Al7 0.00146 -0.00181 0.01215
Al8 -0.00098 -0.00082 0.01344
Al9 -0.01944 -0.00571 0.01219
Al10 0.06604 0.05020 -0.39200
Al11 -0.00134 0.00394 -0.00071
Al12 -0.00268 0.00288 0.01038
Al13 -0.00018 -0.01510 -0.02180
Al14 0.01677 -0.02271 0.01183
Al15 0.00039 0.00442 0.01245
Al16 0.00024 -0.00163 0.01346
Sc1 -0.01679 -0.03154 0.04638
Y1 -0.00475 0.02084 0.00714
Hg1 0.00051 -0.00215 -0.00416
Hg2 -0.00155 0.00398 -0.01317

Al10 moved by 0.00178 0.00204 -0.01475
O1 -0.00030 -0.00540 0.00339
O2 -0.00208 -0.01216 -0.00735
O3 0.00025 0.00388 0.01049
O4 0.00159 -0.00384 0.01125
O5 -0.00018 0.00407 -0.00441
O6 0.00210 0.00079 0.01398
O7 -0.00491 0.00261 0.01397
O8 -0.00080 -0.00349 -0.00168
O9 -0.00013 0.00538 0.00103
O10 -0.00141 -0.00207 0.00948
O11 -0.00634 -0.00101 -0.00245
O12 0.00115 0.00288 0.00145
O13 -0.00642 0.00151 0.01044
O14 0.00015 -0.00388 0.01433
O15 0.02011 -0.02006 -0.04447
O16 0.04547 -0.02650 -0.19553
O17 0.00045 -0.00090 0.00810
O18 0.00140 -0.00095 0.00588
O19 0.06687 0.05576 -0.05554
O20 -0.00200 -0.00102 0.00968
O21 -0.00037 -0.00197 0.00462
O22 -0.07388 0.01942 -0.07903
O23 0.00968 -0.00254 -0.00125
O24 0.00038 0.00151 0.00585
O25 0.00006 0.00135 0.00473
O26 0.00351 -0.00697 -0.01013
O27 0.00044 0.00079 0.00554
O28 0.00037 0.00194 0.00396
Al1 -0.00754 0.00760 0.02566
Al2 0.00076 0.00279 -0.00255
Al3 -0.00056 -0.00038 -0.02618
Al4 -0.00159 0.00302 -0.01256
Al5 -0.01502 -0.01440 -0.01146
Al6 0.00642 -0.01474 -0.00455
Al7 -0.00091 -0.00001 -0.01208
Al8 0.00271 0.00218 -0.01272
Al9 0.02070 0.00589 -0.01527
Al10 -0.07482 -0.04210 0.40848
Al11 -0.00470 -0.00257 -0.00989
Al12 0.00247 -0.00106 -0.00920
Al13 -0.00363 0.01459 0.01979
Al14 -0.01420 0.02355 -0.01098
Al15 -0.00138 -0.00377 -0.00930
Al16 -0.00021 -0.00002 -0.00584
Sc1 0.01721 0.02700 -0.04630
Y1 0.00939 -0.01955 -0.01034
Hg1 -0.00043 0.00052 0.00282
Hg2 0.01018 0.00230 0.00623

Al11 moved by 0.01500 0.00000 -0.00002
O1 0.00152 -0.00075 0.00601
O2 -0.00860 -0.00082 -0.00052
O3 -0.00441 -0.00276 -0.00503
O4 -0.01024 0.00248 -0.00002
O5 -0.00119 -0.00068 0.00049
O6 -0.00243 -0.00696 -0.00054
O7 0.00118 -0.00040 0.00060
O8 0.00325 0.00272 -0.00299
O9 0.00162 0.00187 0.00657
O10 -0.00060 0.00047 0.00061
O11 0.03254 0.00486 -0.01385
O12 0.00923 0.00570 -0.00036
O13 -0.00409 -0.00256 -0.00156
O14 -0.00339 0.00007 0.00017
O15 0.00105 0.00022 -0.00033
O16 -0.00910 -0.00110 -0.00222
O17 0.00538 -0.00399 0.00610
O18 0.03344 -0.01634 0.01260
O19 0.00175 -0.00356 -0.00165
O20 -0.02148 -0.00126 -0.00315
O21 -0.00198 0.00183 -0.00467
O22 -0.00207 0.00016 -0.00130
O23 0.05143 0.00044 0.02608
O24 -0.00906 0.00320 0.00967
O25 0.00369 0.00319 0.00589
O26 -0.00549 -0.00147 -0.00253
O27 0.00723 0.00908 -0.00011
O28 0.05974 0.04728 0.04053
Al1 0.00187 0.00033 0.00180
Al2 -0.00601 0.00143 -0.00158
Al3 0.00495 0.00122 -0.00123
Al4 -0.00856 0.00381 -0.00044
Al5 -0.00070 -0.00192 -0.00103
Al6 -0.00443 -0.00383 -0.00239
Al7 0.00884 -0.01319 0.01373
Al8 0.02141 0.01809 -0.01783
Al9 -0.00391 0.00141 -0.00419
Al10 0.00140 0.00189 0.00072
Al11 -0.22982 -0.01712 -0.08020
Al12 0.02360 0.00511 0.01766
Al13 -0.00124 0.00187 0.01182
Al14 0.00470 0.00052 0.00112
Al15 0.00655 -0.02864 -0.01853
Al16 -0.01084 0.00806 0.01169
Sc1 0.00773 0.00183 0.00149
Y1 0.06709 0.00420 0.01202
Hg1 -0.01702 -0.00658 -0.00462
Hg2 0.00546 -0.01943 -0.01440

Al11 moved by -0.01500 0.00000 0.00002
O1 -0.00298 0.00052 -0.00233
O2 0.00356 0.00088 0.00075
O3 0.00293 0.00313 0.00467
O4 0.01146 -0.00438 -0.00074
O5 -0.00136 -0.00006 -0.00123
O6 0.00340 0.00705 -0.00255
O7 0.00043 -0.00007 -0.00207
O8 -0.00261 -0.00292 0.00338
O9 -0.00095 -0.00119 0.00044
O10 -0.00341 -0.00276 0.00182
O11 -0.03853 -0.00736 0.01363
O12 -0.00727 -0.00269 -0.00453
O13 0.00290 0.00401 0.00062
O14 0.00264 0.00070 0.00094
O15 0.00193 -0.00130 -0.00206
O16 0.00619 0.00636 0.00218
O17 -0.00447 0.00635 -0.00379
O18 -0.03347 0.01552 -0.01174
O19 -0.00154 0.00328 0.00339
O20 0.02181 0.00116 0.00379
O21 0.00131 -0.00240 0.00454
O22 0.00174 0.00057 -0.00031
O23 -0.03650 -0.00930 -0.01180
O24 0.00900 -0.00266 -0.00830
O25 -0.00226 -0.00511 -0.01017
O26 0.00563 -0.00001 0.00311
O27 -0.00726 -0.00705 -0.00165
O28 -0.06103 -0.04868 -0.04484
Al1 -0.00685 0.00008 0.00282
Al2 0.00749 -0.00052 0.00227
Al3 -0.00645 -0.00141 0.00201
Al4 0.00865 -0.00396 0.00191
Al5 0.00237 0.00033 0.00029
Al6 0.00008 0.00361 0.00422
Al7 -0.00815 0.01160 -0.01385
Al8 -0.01956 -0.01658 0.01827
Al9 0.00542 -0.00106 0.00136
Al10 -0.00205 -0.00135 -0.00354
Al11 0.22255 0.02250 0.06762
Al12 -0.02376 -0.00353 -0.01671
Al13 -0.00261 -0.00266 -0.01382
Al14 -0.00237 0.00042 -0.00004
Al15 -0.00746 0.02901 0.02146
Al16 0.01081 -0.00962 -0.00401
Sc1 -0.00756 -0.00641 -0.00096
Y1 -0.06222 -0.00303 -0.01487
Hg1 0.01716 0.00510 0.00309
Hg2 0.00322 0.02585 0.00741

Al11 moved by -0.00192 0.01488 0.00000
O1 -0.00057 0.00055 0.00201
O2 -0.00063 -0.00070 0.00079
O3 -0.00260 -0.00694 -0.00695
O4 -0.00418 -0.00576 -0.00086
O5 -0.00202 0.00071 -0.00073
O6 -0.00701 -0.00426 0.00090
O7 0.00067 -0.00352 -0.00051
O8 -0.00049 0.00052 0.00292
O9 -0.00050 -0.00296 0.00565
O10 0.00000 -0.01309 0.01121
O11 0.00161 0.02543 -0.00031
O12 0.00362 0.00036 -0.00826
O13 0.00418 -0.01186 -0.00105
O14 -0.00039 0.00028 0.00203
O15 0.00217 -0.00166 -0.00161
O16 -0.00397 0.00227 -0.00202
O17 -0.00456 0.00416 0.00819
O18 -0.01666 0.12188 -0.05286
O19 -0.00052 0.00225 0.00291
O20 0.00842 0.00983 0.00167
O21 0.00214 0.00883 0.00323
O22 0.00077 -0.00072 -0.00171
O23 -0.00760 0.02307 -0.00590
O24 0.00176 0.00142 -0.00036
O25 0.00196 0.03379 -0.00291
O26 0.00405 0.00007 0.00343
O27 0.00317 -0.01903 -0.00299
O28 0.03556 0.08778 0.04550
Al1 -0.00400 0.00011 0.00235
Al2 0.00236 -0.00628 -0.00127
Al3 0.00049 0.00689 -0.00180
Al4 0.01749 0.03305 -0.02251
Al5 0.00064 0.00416 0.00065
Al6 -0.00421 0.00126 0.00146
Al7 -0.03254 0.00658 -0.02519
Al8 0.00289 -0.00805 0.00178
Al9 0.00251 0.00367 -0.00465
Al10 -0.00125 0.00103 0.00164
Al11 0.00924 -0.36252 0.01838
Al12 0.01512 -0.00982 0.01353
Al13 -0.00172 -0.00331 -0.00962
Al14 -0.00087 -0.00076 -0.00192
Al15 -0.01264 0.00677 0.01242
Al16 -0.00162 0.03313 0.02120
Sc1 0.00278 0.00796 0.00101
Y1 -0.01274 -0.01033 -0.00448
Hg1 0.00703 0.01933 -0.02079
Hg2 -0.00736 0.02443 0.01650

Al11 moved by 0.00192 -0.01488 0.00000
O1 -0.00090 -0.00076 0.00169
O2 -0.00439 0.00066 -0.00053
O3 0.00114 0.00727 0.00655
O4 0.00540 0.00374 0.00008
O5 -0.00050 -0.00147 -0.00003
O6 0.00787 0.00444 -0.00397
O7 0.00089 0.00304 -0.00098
O8 0.00112 -0.00078 -0.00253
O9 0.00114 0.00367 0.00125
O10 -0.00398 0.01083 -0.00878
O11 -0.00288 -0.02853 -0.00363
O12 -0.00172 0.00257 0.00332
O13 -0.00528 0.01330 0.00015
O14 -0.00034 0.00055 -0.00095
O15 0.00078 0.00057 -0.00079
O16 0.00110 0.00313 0.00205
O17 0.00539 -0.00172 -0.00587
O18 0.01368 -0.11084 0.04626
O19 0.00073 -0.00249 -0.00114
O20 -0.00815 -0.00983 -0.00117
O21 -0.00272 -0.00936 -0.00332
O22 -0.00106 0.00147 0.00007
O23 0.02184 -0.03117 0.01890
O24 -0.00180 -0.00094 0.00161
O25 -0.00476 -0.03545 0.00069
O26 -0.00389 -0.00155 -0.00281
O27 -0.00330 0.02105 0.00137
O28 -0.03987 -0.08994 -0.05170
Al1 -0.00101 0.00034 0.00223
Al2 -0.00086 0.00720 0.00197
Al3 -0.00201 -0.00705 0.00259
Al4 -0.01723 -0.03297 0.02359
Al5 0.00098 -0.00572 -0.00133
Al6 -0.00009 -0.00141 0.00044
Al7 0.03290 -0.00832 0.02502
Al8 -0.00114 0.00933 -0.00105
Al9 -0.00096 -0.00338 0.00182
Al10 0.00061 -0.00052 -0.00448
Al11 -0.00925 0.35624 -0.01856
Al12 -0.01526 0.01154 -0.01227
Al13 -0.00215 0.00254 0.00750
Al14 0.00317 0.00166 0.00300
Al15 0.01184 -0.00601 -0.00942
Al16 0.00139 -0.03488 -0.01388
Sc1 -0.00265 -0.01250 -0.00051
Y1 0.01723 0.01160 0.00124
Hg1 -0.00698 -0.02096 0.01972
Hg2 0.01593 -0.01822 -0.02333

Al11 moved by -0.00178 -0.00204 0.01475
O1 0.00017 0.00089 -0.00831
O2 -0.00340 0.00557 0.00525
O3 -0.00170 -0.00205 -0.00548
O4 0.00085 -0.00679 0.00140
O5 -0.00181 -0.00018 -0.00766
O6 0.00715 0.00711 0.00013
O7 0.00063 -0.00024 -0.00731
O8 0.00240 0.00320 -0.01396
O9 0.00081 -0.00127 -0.00642
O10 -0.00332 0.00253 -0.00808
O11 -0.01748 -0.00720 0.04112
O12 0.00149 -0.00150 -0.01526
O13 -0.00609 0.00025 0.00528
O14 -0.00047 0.00177 -0.00399
O15 0.00091 -0.00063 -0.00553
O16 -0.00015 -0.00343 0.00457
O17 0.00159 0.00464 -0.01203
O18 0.00765 -0.05684 0.05771
O19 0.00001 -0.00432 -0.00978
O20 0.00017 0.00177 0.00788
O21 -0.00344 0.00142 -0.01272
O22 -0.00113 -0.00022 -0.00664
O23 0.02625 -0.01106 0.05878
O24 0.00236 -0.00190 -0.00819
O25 0.01499 -0.00720 0.02516
O26 -0.00624 -0.00077 -0.00916
O27 0.00187 0.00025 0.00108
O28 0.02495 0.02917 0.05419
Al1 -0.00047 -0.00282 0.00797
Al2 -0.00154 0.00066 0.02145
Al3 -0.00122 0.00040 0.00504
Al4 -0.00902 -0.02098 0.01711
Al5 0.00118 0.00059 0.01295
Al6 -0.00180 -0.00043 0.01525
Al7 0.02241 -0.01416 0.01395
Al8 -0.01275 -0.00885 0.01616
Al9 -0.00063 -0.00166 0.01449
Al10 0.00321 0.00386 0.00340
Al11 -0.04631 0.06067 -0.28179
Al12 0.01276 0.00533 0.01180
Al13 0.00632 -0.00052 0.03093
Al14 0.00289 -0.00096 0.01525
Al15 -0.01175 0.01865 0.01497
Al16 0.00179 0.01306 0.01125
Sc1 -0.00255 -0.00134 -0.02444
Y1 -0.00777 0.00021 -0.03494
Hg1 -0.00742 -0.02505 0.00368
Hg2 0.00366 0.02035 0.00356

Al11 moved by 0.00178 0.00204 -0.01475
O1 -0.00162 -0.00113 0.01201
O2 -0.00165 -0.00554 -0.00496
O3 0.00028 0.00245 0.00510
O4 0.00037 0.00484 -0.00222
O5 -0.00071 -0.00055 0.00696
O6 -0.00623 -0.00698 -0.00330
O7 0.00095 -0.00025 0.00578
O8 -0.00179 -0.00339 0.01436
O9 -0.00016 0.00196 0.01343
O10 -0.00066 -0.00487 0.01048
O11 0.01273 0.00466 -0.04241
O12 0.00041 0.00456 0.01034
O13 0.00494 0.00119 -0.00626
O14 -0.00024 -0.00099 0.00503
O15 0.00204 -0.00046 0.00317
O16 -0.00270 0.00878 -0.00449
O17 -0.00078 -0.00231 0.01435
O18 -0.00922 0.06082 -0.05860
O19 0.00016 0.00402 0.01151
O20 0.00006 -0.00181 -0.00741
O21 0.00293 -0.00200 0.01266
O22 0.00082 0.00096 0.00505
O23 -0.00938 0.00143 -0.04249
O24 -0.00242 0.00241 0.00944
O25 -0.01642 0.00555 -0.02847
O26 0.00639 -0.00070 0.00979
O27 -0.00193 0.00168 -0.00290
O28 -0.02629 -0.02900 -0.05646
Al1 -0.00453 0.00323 -0.00343
Al2 0.00303 0.00022 -0.02095
Al3 -0.00031 -0.00059 -0.00416
Al4 0.00927 0.02120 -0.01563
Al5 0.00044 -0.00219 -0.01371
Al6 -0.00248 0.00021 -0.01341
Al7 -0.02209 0.01256 -0.01381
Al8 0.01473 0.01027 -0.01544
Al9 0.00215 0.00205 -0.01732
Al10 -0.00380 -0.00330 -0.00631
Al11 0.04087 -0.06097 0.26667
Al12 -0.01310 -0.00370 -0.01049
Al13 -0.00994 -0.00034 -0.03277
Al14 -0.00063 0.00194 -0.01421
Al15 0.01093 -0.01819 -0.01176
Al16 -0.00183 -0.01477 -0.00348
Sc1 0.00268 -0.00324 0.02496
Y1 0.01228 0.00106 0.03166
Hg1 0.00748 0.02318 -0.00513
Hg2 0.00492 -0.01398 -0.01066

Al12 moved by 0.01500 0.00000 -0.00002
O1 -0.00719 -0.00348 0.00612
O2 0.00032 0.00056 0.00670
O3 0.03747 -0.00917 -0.01093
O4 0.03233 -0.01035 0.00216
O5 -0.00114 0.00086 0.00713
O6 -0.00250 -0.00419 -0.00235
O7 -0.00436 -0.01137 -0.00639
O8 -0.00786 0.00141 -0.00707
O9 -0.00392 0.00039 0.00207
O10 -0.00602 -0.00358 0.00064
O11 0.00654 -0.00577 -0.00522
O12 -0.02462 0.00002 0.00184
O13 0.00945 0.00948 -0.00469
O14 0.01142 0.00620 -0.00484
O15 0.00416 -0.00371 -0.00575
O16 -0.00209 0.00047 0.00449
O17 -0.00987 0.00307 -0.00074
O18 -0.00372 -0.00681 -0.00279
O19 -0.00104 -0.00088 -0.00009
O20 0.04031 -0.01203 -0.00907
O21 0.04280 0.00875 -0.01156
O22 0.00186 0.00268 0.00295
O23 0.00167 -0.00609 0.00384
O24 0.01688 -0.00522 0.00150
O25 -0.02250 0.00081 0.00941
O26 0.00356 0.00081 0.00194
O27 -0.01387 0.00269 -0.00030
O28 0.04206 -0.00307 0.00869
Al1 -0.00970 -0.00111 -0.00085
Al2 0.02670 0.00575 -0.01519
Al3 -0.02340 0.01503 0.01525
Al4 0.01133 0.00293 -0.00134
Al5 0.00982 -0.00752 -0.01097
Al6 0.01975 0.01590 0.02170
Al7 -0.02292 0.01549 0.01521
Al8 0.03217 -0.04434 -0.00489
Al9 0.00837 0.00267 0.00243
Al10 -0.00268 0.00194 -0.00412
Al11 0.02071 0.01906 0.01337
Al12 -0.30214 0.04065 0.02414
Al13 -0.00123 -0.00224 0.00307
Al14 -0.01036 0.00804 -0.00841
Al15 0.06610 0.02334 -0.00974
Al16 0.03548 -0.05380 0.00670
Sc1 -0.00674 0.00756 -0.01240
Y1 0.00178 -0.00305 -0.02413
Hg1 0.00282 -0.00162 0.00640
Hg2 0.00402 0.00282 -0.00384

Al12 moved by -0.01500 0.00000 0.00002
O1 0.00578 0.00329 -0.00250
O2 -0.00537 -0.00052 -0.00642
O3 -0.03884 0.00915 0.01046
O4 -0.03244 0.00708 -0.00187
O5 -0.00133 -0.00160 -0.00785
O6 0.00338 0.00433 -0.00081
O7 0.00593 0.01103 0.00491
O8 0.00852 -0.00165 0.00747
O9 0.00460 0.00034 0.00500
O10 0.00212 0.00127 0.00188
O11 -0.00774 0.00265 0.00133
O12 0.02637 0.00305 -0.00661
O13 -0.01054 -0.00796 0.00376
O14 -0.01219 -0.00545 0.00588
O15 -0.00124 0.00265 0.00341
O16 -0.00078 0.00486 -0.00443
O17 0.01075 -0.00072 0.00304
O18 0.00324 0.00663 0.00323
O19 0.00124 0.00060 0.00186
O20 -0.04029 0.01245 0.01001
O21 -0.04272 -0.00786 0.01033
O22 -0.00217 -0.00196 -0.00460
O23 0.01187 -0.00187 0.00817
O24 -0.02203 0.00619 -0.00282
O25 0.01967 -0.00245 -0.01174
O26 -0.00346 -0.00230 -0.00139
O27 0.01376 -0.00073 -0.00151
O28 -0.03813 0.00335 -0.00708
Al1 0.00475 0.00151 0.00546
Al2 -0.02522 -0.00461 0.01558
Al3 0.02211 -0.01506 -0.01442
Al4 -0.01104 -0.00296 0.00273
Al5 -0.00832 0.00582 0.01015
Al6 -0.02415 -0.01619 -0.02009
Al7 0.02315 -0.01757 -0.01525
Al8 -0.03069 0.04658 0.00562
Al9 -0.00688 -0.00236 -0.00532
Al10 0.00208 -0.00142 0.00125
Al11 -0.02667 -0.01765 -0.02367
Al12 0.30436 -0.03782 -0.02453
Al13 -0.00264 0.00152 -0.00512
Al14 0.01272 -0.00714 0.00955
Al15 -0.06803 -0.02337 0.01312
Al16 -0.03520 0.05114 0.00111
Sc1 0.00687 -0.01214 0.01290
Y1 0.00298 0.00438 0.02094
Hg1 -0.00277 -0.00001 -0.00783
Hg2 0.00463 0.00348 -0.00322

Al12 moved by -0.00192 0.01488 0.00000
O1 -0.00586 -0.00760 0.00909
O2 -0.00330 0.00597 0.00676
O3 -0.00979 0.05745 0.02248
O4 -0.00686 0.02762 0.00358
O5 -0.00026 0.01115 -0.00185
O6 0.00261 -0.01449 -0.00383
O7 -0.00692 -0.00486 -0.00566
O8 0.00159 0.00179 0.00146
O9 0.00042 -0.00085 0.00160
O10 0.00278 -0.01844 0.00126
O11 -0.00572 0.00092 -0.00458
O12 0.01380 0.01181 -0.00586
O13 0.00176 -0.02143 0.00674
O14 0.00485 -0.02251 0.00505
O15 -0.00019 0.00147 -0.00233
O16 -0.00176 -0.00326 -0.00001
O17 -0.00243 -0.00382 0.00115
O18 -0.00804 -0.00570 -0.00426
O19 -0.00074 -0.00273 0.00100
O20 -0.01048 0.06531 0.01692
O21 0.00656 0.04777 -0.01059
O22 -0.00019 -0.00867 -0.00689
O23 0.00895 -0.00199 0.00717
O24 0.00075 0.03933 0.00394
O25 0.00923 0.00914 -0.00395
O26 0.00218 -0.00051 0.00477
O27 -0.00435 -0.00318 -0.00061
O28 -0.00670 0.03991 0.00224
Al1 -0.00132 -0.00629 -0.00060
Al2 0.01826 -0.01272 -0.01065
Al3 0.01991 0.07042 0.00301
Al4 0.00169 0.01151 -0.00074
Al5 -0.02167 0.00337 0.02271
Al6 -0.00236 -0.00921 0.00000
Al7 0.01984 0.08265 0.00801
Al8 -0.04699 0.02232 -0.00802
Al9 0.00265 0.00891 0.00121
Al10 0.00159 0.00276 0.00145
Al11 -0.00178 -0.01186 -0.00404
Al12 0.07680 -0.40281 -0.03340
Al13 -0.00331 -0.00017 -0.00270
Al14 -0.00163 0.02384 -0.01643
Al15 0.01323 -0.01841 0.01123
Al16 -0.05549 0.03086 -0.01519
Sc1 0.00052 0.01920 -0.01498
Y1 -0.00571 -0.01908 0.01943
Hg1 -0.00032 -0.00159 -0.00356
Hg2 0.00422 0.00672 -0.00148

Al12 moved by 0.00192 -0.01488 0.00000
O1 0.00441 0.00740 -0.00546
O2 -0.00175 -0.00593 -0.00650
O3 0.01116 -0.06384 -0.02700
O4 0.00690 -0.03145 -0.00318
O5 -0.00229 -0.01191 0.00116
O6 -0.00166 0.01464 0.00064
O7 0.00861 0.00437 0.00418
O8 -0.00096 -0.00198 -0.00114
O9 0.00024 0.00151 0.00543
O10 -0.00678 0.01608 0.00129
O11 0.00447 -0.00399 0.00070
O12 -0.01201 -0.00890 0.00092
O13 -0.00287 0.02298 -0.00783
O14 -0.00555 0.02323 -0.00392
O15 0.00316 -0.00258 -0.00006
O16 -0.00111 0.00860 0.00006
O17 0.00329 0.00627 0.00114
O18 0.00744 0.00561 0.00467
O19 0.00096 0.00246 0.00077
O20 0.00798 -0.05924 -0.01215
O21 -0.00535 -0.04555 0.00835
O22 -0.00013 0.00940 0.00529
O23 0.00459 -0.00599 0.00486
O24 -0.00068 -0.03876 -0.00245
O25 -0.01202 -0.01065 0.00180
O26 -0.00206 -0.00095 -0.00420
O27 0.00425 0.00505 -0.00118
O28 0.00621 -0.03866 -0.00452
Al1 -0.00366 0.00668 0.00522
Al2 -0.01678 0.01360 0.01135
Al3 -0.02192 -0.07172 -0.00228
Al4 -0.00138 -0.01154 0.00214
Al5 0.02346 -0.00498 -0.02357
Al6 -0.00193 0.00912 0.00190
Al7 -0.01885 -0.08294 -0.00778
Al8 0.04800 -0.02079 0.00867
Al9 -0.00113 -0.00860 -0.00410
Al10 -0.00223 -0.00222 -0.00435
Al11 -0.00429 0.01309 -0.00665
Al12 -0.07851 0.40413 0.03546
Al13 -0.00059 -0.00059 0.00067
Al14 0.00407 -0.02288 0.01738
Al15 -0.01400 0.01917 -0.00818
Al16 0.05658 -0.03282 0.02304
Sc1 -0.00047 -0.02380 0.01561
Y1 0.01036 0.02029 -0.02271
Hg1 0.00039 -0.00003 0.00213
Hg2 0.00443 -0.00042 -0.00557

Al12 moved by -0.00178 -0.00204 0.01475
O1 0.00509 0.00622 -0.00667
O2 -0.00216 0.00144 -0.01386
O3 -0.01367 0.01282 0.05022
O4 -0.00559 -0.00243 0.03788
O5 0.00251 -0.00367 -0.01401
O6 0.00476 0.00594 0.00681
O7 0.00066 -0.00257 0.00945
O8 0.00072 0.00040 -0.00649
O9 0.00205 -0.00077 -0.00106
O10 0.00395 0.00269 0.00955
O11 -0.00280 -0.00741 -0.01031
O12 0.00304 -0.00382 0.00601
O13 -0.00648 0.00273 0.01245
O14 -0.00943 0.00453 0.01414
O15 0.00057 -0.00371 -0.00961
O16 0.00142 0.00333 -0.00815
O17 0.00549 0.00621 0.00662
O18 -0.00068 -0.00477 0.00986
O19 0.00066 0.00032 -0.00291
O20 -0.01433 0.01535 0.05337
O21 -0.01940 -0.01737 0.04839
O22 -0.00105 -0.00137 -0.00615
O23 0.00523 -0.00389 -0.00082
O24 -0.00665 -0.00321 0.04118
O25 -0.00066 -0.00317 0.00867
O26 -0.00365 0.00075 -0.01103
O27 0.00406 0.00715 0.00620
O28 0.01148 -0.00289 0.04276
Al1 -0.00005 0.00043 0.02577
Al2 -0.02605 -0.00241 0.01620
Al3 0.01467 -0.00572 -0.03726
Al4 -0.00558 -0.00440 -0.01473
Al5 -0.01326 0.01084 0.01274
Al6 0.00749 0.00906 0.01294
Al7 0.01498 -0.00740 -0.04423
Al8 -0.00204 -0.00778 -0.03652
Al9 -0.00271 -0.00386 0.00123
Al10 0.00002 0.00288 0.00879
Al11 0.01057 0.01487 0.00721
Al12 0.05330 0.01900 -0.24348
Al13 0.00024 -0.00161 0.00896
Al14 0.00665 -0.01943 0.01927
Al15 -0.01923 0.00902 -0.03561
Al16 0.00608 -0.01618 -0.03739
Sc1 0.00024 -0.02018 0.01805
Y1 -0.01544 0.01054 0.03567
Hg1 0.00049 -0.00207 0.00778
Hg2 0.00443 0.00555 0.00220

Al12 moved by 0.00178 0.00204 -0.01475
O1 -0.00655 -0.00645 0.01024
O2 -0.00287 -0.00135 0.01414
O3 0.01271 -0.01375 -0.05099
O4 0.00500 -0.00170 -0.03671
O5 -0.00517 0.00298 0.01336
O6 -0.00384 -0.00576 -0.00994
O7 0.00093 0.00210 -0.01094
O8 -0.00010 -0.00061 0.00679
O9 -0.00140 0.00148 0.00804
O10 -0.00789 -0.00505 -0.00704
O11 0.00153 0.00424 0.00642
O12 -0.00121 0.00682 -0.01098
O13 0.00535 -0.00121 -0.01338
O14 0.00873 -0.00380 -0.01309
O15 0.00243 0.00269 0.00725
O16 -0.00428 0.00199 0.00822
O17 -0.00465 -0.00380 -0.00436
O18 0.00018 0.00466 -0.00940
O19 -0.00044 -0.00059 0.00465
O20 0.01381 -0.01386 -0.05193
O21 0.02128 0.02061 -0.05120
O22 0.00073 0.00211 0.00448
O23 0.00831 -0.00408 0.01287
O24 0.00576 0.00376 -0.04047
O25 -0.00219 0.00159 -0.01082
O26 0.00380 -0.00229 0.01162
O27 -0.00415 -0.00524 -0.00797
O28 -0.00962 0.00379 -0.04311
Al1 -0.00497 -0.00002 -0.02140
Al2 0.02779 0.00350 -0.01551
Al3 -0.01610 0.00578 0.03801
Al4 0.00586 0.00436 0.01612
Al5 0.01499 -0.01263 -0.01335
Al6 -0.01191 -0.00926 -0.01097
Al7 -0.01459 0.00522 0.04428
Al8 0.00406 0.00900 0.03722
Al9 0.00423 0.00419 -0.00401
Al10 -0.00064 -0.00239 -0.01167
Al11 -0.01648 -0.01350 -0.01790
Al12 -0.05542 -0.01907 0.24380
Al13 -0.00416 0.00088 -0.01099
Al14 -0.00424 0.02056 -0.01817
Al15 0.01839 -0.00840 0.03858
Al16 -0.00633 0.01477 0.04479
Sc1 -0.00016 0.01544 -0.01759
Y1 0.01967 -0.00893 -0.03847
Hg1 -0.00041 0.00044 -0.00921
Hg2 0.00421 0.00077 -0.00924

Al13 moved by 0.01500 0.00000 -0.00002
O1 -0.02883 0.00171 0.00872
O2 -0.00967 0.00989 0.01273
O3 -0.00199 -0.00047 -0.00160
O4 0.00119 -0.00125 0.00156
O5 -0.01437 0.00200 -0.00338
O6 0.00328 0.00100 0.00027
O7 0.00294 0.00116 0.00084
O8 0.07863 0.07761 -0.06994
O9 -0.00094 -0.00202 0.00448
O10 -0.00493 -0.00042 0.00284
O11 -0.00919 -0.00258 -0.00612
O12 -0.00205 -0.00113 0.00128
O13 -0.00342 0.00002 -0.00220
O14 0.00078 -0.00374 -0.00725
O15 0.00853 0.01138 -0.00411
O16 -0.00183 -0.00384 0.00496
O17 0.00131 0.00445 0.00806
O18 -0.00088 -0.00001 -0.00088
O19 0.03884 -0.03524 -0.01636
O20 -0.00161 -0.00014 0.00085
O21 -0.00687 -0.00139 -0.00281
O22 -0.00536 -0.00836 -0.00438
O23 0.04162 -0.00224 0.03379
O24 0.00676 0.00174 0.00233
O25 0.00128 -0.00034 -0.00257
O26 0.13534 -0.00910 0.01990
O27 0.00114 0.00059 -0.00100
O28 -0.00136 0.00058 -0.00262
Al1 0.03216 -0.04385 -0.00095
Al2 0.02472 0.01006 -0.01982
Al3 -0.00279 0.00202 0.00118
Al4 -0.00069 -0.00168 -0.00132
Al5 0.00829 0.00035 0.00187
Al6 -0.01660 0.00758 -0.00292
Al7 0.00438 0.00038 0.00296
Al8 -0.00580 -0.00089 0.00067
Al9 0.00527 -0.01912 -0.01723
Al10 -0.01171 0.01602 0.00120
Al11 -0.00224 0.00098 0.00304
Al12 0.00057 -0.00042 0.00273
Al13 -0.33491 -0.05064 0.04756
Al14 0.03943 0.02254 0.02920
Al15 -0.00344 0.00009 0.00053
Al16 0.00242 -0.00004 0.00413
Sc1 0.00395 -0.00424 -0.00542
Y1 0.01645 0.00678 -0.03595
Hg1 0.00440 0.01301 0.01451
Hg2 0.00777 0.00118 -0.00330

Al13 moved by -0.01500 0.00000 0.00002
O1 0.02781 -0.00206 -0.00538
O2 0.00457 -0.00974 -0.01235
O3 0.00056 0.00087 0.00129
O4 0.00009 -0.00069 -0.00233
O5 0.01182 -0.00270 0.00262
O6 -0.00232 -0.00083 -0.00338
O7 -0.00135 -0.00160 -0.00227
O8 -0.07775 -0.08123 0.07290
O9 0.00151 0.00260 0.00253
O10 0.00092 -0.00199 -0.00041
O11 0.00800 -0.00059 0.00242
O12 0.00388 0.00406 -0.00612
O13 0.00230 0.00145 0.00125
O14 -0.00144 0.00451 0.00828
O15 -0.00546 -0.01232 0.00171
O16 -0.00093 0.00912 -0.00492
O17 -0.00056 -0.00203 -0.00578
O18 0.00033 -0.00009 0.00133
O19 -0.03751 0.03366 0.01772
O20 0.00182 0.00006 -0.00030
O21 0.00628 0.00089 0.00261
O22 0.00513 0.00898 0.00276
O23 -0.02742 -0.00571 -0.02029
O24 -0.00676 -0.00121 -0.00096
O25 -0.00410 -0.00121 0.00034
O26 -0.11943 0.00641 -0.01588
O27 -0.00125 0.00130 -0.00076
O28 0.00088 0.00074 0.00038
Al1 -0.03679 0.04387 0.00562
Al2 -0.02309 -0.00945 0.02083
Al3 0.00120 -0.00222 -0.00038
Al4 0.00101 0.00163 0.00271
Al5 -0.00654 -0.00187 -0.00258
Al6 0.01217 -0.00761 0.00467
Al7 -0.00391 -0.00215 -0.00291
Al8 0.00753 0.00228 -0.00005
Al9 -0.00333 0.01974 0.01454
Al10 0.01069 -0.01557 -0.00403
Al11 -0.00360 0.00036 -0.01367
Al12 -0.00083 0.00214 -0.00154
Al13 0.31177 0.05603 -0.05683
Al14 -0.03706 -0.02154 -0.02784
Al15 0.00245 0.00047 0.00256
Al16 -0.00238 -0.00157 0.00347
Sc1 -0.00382 -0.00040 0.00590
Y1 -0.01186 -0.00547 0.03233
Hg1 -0.00411 -0.01461 -0.01593
Hg2 0.00088 0.00525 -0.00377

Al13 moved by -0.00192 0.01488 0.00000
O1 0.01146 0.00998 -0.00197
O2 0.00105 -0.00345 -0.00553
O3 -0.00131 -0.00218 -0.00040
O4 0.00081 -0.00365 -0.00004
O5 -0.00645 -0.00364 0.00008
O6 0.00041 -0.00029 -0.00193
O7 0.00229 -0.00855 -0.00792
O8 0.06435 0.13950 -0.09392
O9 0.00574 -0.01385 0.00287
O10 -0.00198 -0.00238 -0.00083
O11 0.00053 -0.00060 0.00078
O12 -0.00140 -0.00496 0.00289
O13 -0.00139 -0.00046 -0.00198
O14 -0.00353 0.00292 -0.00315
O15 0.00668 -0.02575 -0.00221
O16 -0.01225 -0.00622 0.01255
O17 0.00177 0.01093 -0.00239
O18 0.00001 0.00056 -0.00054
O19 -0.03666 0.24544 0.06803
O20 0.00076 0.00201 0.00050
O21 0.00063 0.00299 -0.00036
O22 -0.00899 -0.00401 -0.00318
O23 0.00362 0.02710 0.02211
O24 0.00330 -0.00115 0.00878
O25 -0.00093 -0.00003 -0.00226
O26 -0.02269 0.03920 0.00017
O27 0.00097 -0.00051 -0.00179
O28 -0.00094 0.00118 -0.00130
Al1 -0.02954 0.01188 0.00182
Al2 0.01789 -0.01276 -0.01237
Al3 0.00152 0.00289 0.00466
Al4 -0.00120 0.00055 0.00312
Al5 0.00199 0.00819 0.00139
Al6 -0.00341 0.03658 -0.01770
Al7 0.00113 -0.00218 0.00142
Al8 0.00155 -0.00613 0.00011
Al9 -0.03429 0.01533 0.03501
Al10 0.03240 0.06020 -0.00440
Al11 -0.00083 -0.00201 -0.00654
Al12 -0.00206 0.00103 -0.00117
Al13 -0.00860 -0.52763 -0.00347
Al14 0.00283 -0.01020 -0.00181
Al15 -0.00131 0.00462 0.00043
Al16 0.00091 0.00169 0.00409
Sc1 0.00211 0.00740 -0.00044
Y1 0.00143 -0.01133 -0.00036
Hg1 0.01266 0.01220 0.02028
Hg2 -0.00106 0.00953 -0.01104

Al13 moved by 0.00192 -0.01488 0.00000
O1 -0.01282 -0.01010 0.00564
O2 -0.00613 0.00339 0.00581
O3 -0.00015 0.00257 0.00010
O4 0.00046 0.00169 -0.00072
O5 0.00384 0.00281 -0.00085
O6 0.00054 0.00048 -0.00115
O7 -0.00068 0.00809 0.00641
O8 -0.06939 -0.14498 0.10093
O9 -0.00508 0.01452 0.00410
O10 -0.00201 0.00005 0.00333
O11 -0.00182 -0.00244 -0.00464
O12 0.00326 0.00784 -0.00771
O13 0.00027 0.00195 0.00108
O14 0.00280 -0.00206 0.00424
O15 -0.00385 0.02493 -0.00027
O16 0.00924 0.01151 -0.01234
O17 -0.00090 -0.00847 0.00466
O18 -0.00052 -0.00063 0.00098
O19 0.03325 -0.22376 -0.05859
O20 -0.00057 -0.00208 0.00001
O21 -0.00123 -0.00355 0.00027
O22 0.00858 0.00480 0.00151
O23 0.00999 -0.03448 -0.00840
O24 -0.00333 0.00163 -0.00746
O25 -0.00191 -0.00153 0.00003
O26 0.02228 -0.04026 0.00037
O27 -0.00106 0.00240 0.00006
O28 0.00046 0.00010 -0.00091
Al1 0.02508 -0.01124 0.00284
Al2 -0.01624 0.01365 0.01292
Al3 -0.00307 -0.00312 -0.00385
Al4 0.00147 -0.00062 -0.00173
Al5 -0.00027 -0.00968 -0.00209
Al6 -0.00118 -0.03691 0.01995
Al7 -0.00065 0.00035 -0.00143
Al8 0.00022 0.00754 0.00051
Al9 0.03566 -0.01489 -0.03759
Al10 -0.03271 -0.05909 0.00166
Al11 -0.00514 0.00334 -0.00404
Al12 0.00185 0.00076 0.00234
Al13 0.01460 0.50831 -0.01527
Al14 -0.00062 0.01092 0.00282
Al15 0.00031 -0.00403 0.00268
Al16 -0.00087 -0.00331 0.00348
Sc1 -0.00200 -0.01197 0.00084
Y1 0.00299 0.01253 -0.00265
Hg1 -0.01268 -0.01371 -0.02179
Hg2 0.00972 -0.00329 0.00398

Al13 moved by -0.00178 -0.00204 0.01475
O1 0.01077 -0.00539 0.00186
O2 0.00144 -0.00365 0.00494
O3 -0.00051 -0.00005 -0.00439
O4 0.00011 -0.00010 -0.00696
O5 0.00606 0.00369 0.00274
O6 -0.00071 -0.00152 -0.00901
O7 0.00075 -0.00086 -0.00364
O8 -0.08739 -0.13454 0.13356
O9 0.00365 0.00571 0.00780
O10 -0.00096 -0.00283 -0.00410
O11 -0.01090 0.00264 -0.00119
O12 0.00368 0.00650 -0.01062
O13 -0.00002 0.00001 -0.00629
O14 -0.00391 -0.00258 -0.00680
O15 -0.00526 0.00342 0.00590
O16 0.00017 0.01302 0.00182
O17 0.00415 -0.00464 -0.01362
O18 -0.00090 0.00328 -0.00841
O19 -0.01516 0.03151 0.04430
O20 0.00060 0.00126 -0.00938
O21 0.00105 0.00113 -0.00507
O22 -0.00089 -0.00195 0.00247
O23 0.01870 -0.00322 0.21292
O24 -0.00316 0.00282 -0.01274
O25 0.00240 -0.00015 -0.01607
O26 0.00403 -0.00351 0.03844
O27 -0.00017 -0.00071 -0.00665
O28 -0.00398 -0.00149 -0.00986
Al1 -0.00071 -0.00085 -0.01391
Al2 -0.02786 -0.00693 0.02121
Al3 -0.00020 0.00297 0.00810
Al4 -0.00241 0.00333 0.01248
Al5 -0.00081 -0.00349 0.00048
Al6 0.00101 -0.02858 0.01484
Al7 0.00208 -0.00204 0.00990
Al8 0.00336 -0.00066 0.02176
Al9 -0.01149 0.02360 0.00595
Al10 0.00418 -0.00780 -0.02083
Al11 0.00921 -0.00592 0.02604
Al12 0.00415 -0.00013 0.01085
Al13 0.09958 0.09743 -0.45160
Al14 0.00800 0.00326 0.00315
Al15 -0.00246 0.00060 0.01480
Al16 -0.00113 0.00080 0.01248
Sc1 0.00006 -0.00319 0.01002
Y1 -0.02803 -0.00217 0.01896
Hg1 0.01714 0.01980 -0.01490
Hg2 0.00264 0.00213 -0.01167

Al13 moved by 0.00178 0.00204 -0.01475
O1 -0.01215 0.00514 0.00194
O2 -0.00652 0.00369 -0.00479
O3 -0.00094 0.00045 0.00412
O4 0.00114 -0.00180 0.00615
O5 -0.00858 -0.00446 -0.00344
O6 0.00163 0.00164 0.00585
O7 0.00085 0.00037 0.00221
O8 0.08203 0.12458 -0.12833
O9 -0.00304 -0.00504 -0.00075
O10 -0.00301 0.00045 0.00663
O11 0.00972 -0.00579 -0.00272
O12 -0.00176 -0.00349 0.00578
O13 -0.00112 0.00144 0.00531
O14 0.00309 0.00331 0.00785
O15 0.00824 -0.00449 -0.00825
O16 -0.00309 -0.00782 -0.00184
O17 -0.00315 0.00691 0.01573
O18 0.00043 -0.00338 0.00882
O19 0.01557 -0.03298 -0.04367
O20 -0.00044 -0.00135 0.00989
O21 -0.00167 -0.00167 0.00502
O22 0.00064 0.00273 -0.00403
O23 -0.00836 -0.00737 -0.22134
O24 0.00307 -0.00220 0.01398
O25 -0.00519 -0.00134 0.01380
O26 -0.00494 0.00205 -0.03822
O27 0.00009 0.00262 0.00487
O28 0.00350 0.00281 0.00759
Al1 -0.00447 0.00142 0.01855
Al2 0.02896 0.00761 -0.02061
Al3 -0.00134 -0.00313 -0.00729
Al4 0.00264 -0.00326 -0.01101
Al5 0.00248 0.00194 -0.00134
Al6 -0.00544 0.02810 -0.01315
Al7 -0.00157 0.00024 -0.00985
Al8 -0.00151 0.00208 -0.02084
Al9 0.01291 -0.02296 -0.00909
Al10 -0.00498 0.00810 0.01817
Al11 -0.01531 0.00714 -0.03687
Al12 -0.00428 0.00186 -0.00965
Al13 -0.09324 -0.08412 0.46712
Al14 -0.00566 -0.00234 -0.00233
Al15 0.00143 -0.00011 -0.01165
Al16 0.00114 -0.00243 -0.00485
Sc1 0.00010 -0.00137 -0.00945
Y1 0.03316 0.00343 -0.02241
Hg1 -0.01711 -0.02141 0.01374
Hg2 0.00604 0.00416 0.00470

Al14 moved by 0.01500 0.00000 -0.00002
O1 0.15131 -0.01419 -0.04817
O2 0.00177 -0.00453 -0.00465
O3 0.00557 0.00670 0.00095
O4 0.00044 -0.00093 -0.00018
O5 0.00508 0.01215 0.00369
O6 -0.00786 0.00079 0.00293
O7 -0.00896 0.00059 -0.00098
O8 -0.01455 0.00288 0.00233
O9 -0.00411 -0.00927 0.00656
O10 -0.00061 -0.01919 -0.02323
O11 0.00119 -0.00079 0.00289
O12 -0.00245 0.00042 -0.00389
O13 0.00811 0.00601 0.00497
O14 0.05633 -0.00614 -0.02247
O15 0.00020 -0.00399 -0.00045
O16 -0.00074 0.00442 -0.00322
O17 -0.02122 0.00201 -0.01134
O18 -0.00188 0.00152 -0.00472
O19 -0.02264 0.00027 0.00016
O20 0.00724 -0.00744 0.00392
O21 0.03334 0.00643 -0.01422
O22 0.03728 -0.01048 0.00984
O23 0.00055 -0.00549 0.00189
O24 -0.00266 -0.00571 0.00327
O25 -0.00438 -0.00103 -0.00175
O26 0.04824 0.01349 0.02009
O27 -0.00506 -0.00225 -0.00586
O28 0.00015 0.00293 -0.00300
Al1 -0.02365 0.01237 0.00046
Al2 0.03952 -0.04634 0.01730
Al3 0.00756 -0.02228 -0.01319
Al4 0.01460 0.00053 0.00990
Al5 -0.01272 0.00792 -0.00633
Al6 0.00782 0.00325 0.00283
Al7 -0.03724 0.00381 0.00765
Al8 0.02400 0.01281 -0.01506
Al9 0.05666 0.02460 0.00345
Al10 0.00818 -0.01868 0.01258
Al11 0.00052 -0.00089 -0.00334
Al12 -0.01159 -0.00344 0.00409
Al13 0.03624 0.00617 0.01128
Al14 -0.36986 0.04120 0.04791
Al15 0.00581 0.00252 0.00049
Al16 -0.00817 0.00519 0.01058
Sc1 -0.00101 -0.00364 0.00015
Y1 -0.00247 -0.00114 0.00536
Hg1 0.00199 -0.00048 -0.00171
Hg2 0.00410 0.00727 -0.00968

Al14 moved by -0.01500 0.00000 0.00002
O1 -0.13741 0.01220 0.04615
O2 -0.00679 0.00454 0.00487
O3 -0.00700 -0.00630 -0.00120
O4 0.00081 -0.00099 -0.00064
O5 -0.00751 -0.01278 -0.00441
O6 0.00870 -0.00061 -0.00599
O7 0.01054 -0.00110 -0.00056
O8 0.01520 -0.00308 -0.00191
O9 0.00479 0.00983 0.00046
O10 -0.00308 0.01661 0.02549
O11 -0.00241 -0.00230 -0.00673
O12 0.00440 0.00255 -0.00105
O13 -0.00919 -0.00455 -0.00594
O14 -0.06020 0.00802 0.02771
O15 0.00268 0.00288 -0.00191
O16 -0.00215 0.00091 0.00321
O17 0.02199 0.00042 0.01347
O18 0.00139 -0.00158 0.00515
O19 0.02304 -0.00059 0.00174
O20 -0.00707 0.00736 -0.00342
O21 -0.03359 -0.00707 0.01418
O22 -0.03716 0.01037 -0.01111
O23 0.01291 -0.00247 0.01009
O24 0.00257 0.00627 -0.00198
O25 0.00151 -0.00054 -0.00045
O26 -0.04920 -0.01648 -0.02160
O27 0.00495 0.00416 0.00407
O28 -0.00057 -0.00165 0.00081
Al1 0.01865 -0.01177 0.00424
Al2 -0.03762 0.04648 -0.01646
Al3 -0.00908 0.02205 0.01410
Al4 -0.01427 -0.00054 -0.00837
Al5 0.01413 -0.00960 0.00552
Al6 -0.01211 -0.00346 -0.00098
Al7 0.03759 -0.00570 -0.00806
Al8 -0.02220 -0.01135 0.01597
Al9 -0.05453 -0.02399 -0.00627
Al10 -0.00855 0.01949 -0.01562
Al11 -0.00655 0.00226 -0.00730
Al12 0.01146 0.00525 -0.00296
Al13 -0.04021 -0.00718 -0.01366
Al14 0.35902 -0.03657 -0.04314
Al15 -0.00678 -0.00197 0.00267
Al16 0.00811 -0.00676 -0.00294
Sc1 0.00111 -0.00098 0.00040
Y1 0.00706 0.00240 -0.00846
Hg1 -0.00192 -0.00116 0.00030
Hg2 0.00451 -0.00096 0.00261

Al14 moved by -0.00192 0.01488 0.00000
O1 -0.02885 0.03928 0.01045
O2 -0.00137 -0.00723 -0.00617
O3 0.00106 -0.01655 -0.00882
O4 0.00129 -0.00485 -0.00077
O5 0.00366 -0.02625 -0.00455
O6 0.00243 0.00051 -0.00348
O7 0.00111 -0.00359 -0.00275
O8 -0.00232 -0.00326 0.00005
O9 -0.00871 -0.00448 0.00568
O10 -0.02177 0.00235 -0.01987
O11 -0.00020 0.00023 -0.00230
O12 0.00241 -0.00784 -0.00126
O13 0.00145 -0.00024 -0.00587
O14 -0.01676 0.03780 0.00998
O15 0.00644 -0.01564 -0.00111
O16 0.00089 0.00508 0.01212
O17 0.00734 0.00864 0.00475
O18 0.00206 0.00716 0.00245
O19 0.00963 0.01064 0.00354
O20 -0.00759 0.00645 0.00385
O21 0.00254 0.01471 0.02061
O22 -0.01921 0.12246 -0.04207
O23 0.00161 -0.00446 0.00140
O24 -0.00656 -0.00456 0.00434
O25 -0.00209 -0.00075 -0.00024
O26 0.00515 0.04685 0.01606
O27 -0.00198 -0.00396 -0.00514
O28 0.00086 -0.00568 0.00244
Al1 0.00093 0.04445 0.02678
Al2 -0.04829 0.01906 0.00128
Al3 -0.01071 0.00840 0.01587
Al4 0.00639 -0.00823 0.00586
Al5 0.02228 0.06093 0.00941
Al6 -0.00118 0.01165 0.00422
Al7 0.00864 -0.03846 -0.00311
Al8 -0.00047 -0.01109 0.00034
Al9 0.00787 -0.01304 -0.00715
Al10 -0.03620 0.01168 -0.02966
Al11 -0.00342 -0.00032 -0.00720
Al12 0.00891 0.02578 -0.01565
Al13 0.01509 -0.00896 0.00180
Al14 0.08774 -0.31471 -0.00253
Al15 0.00065 0.00696 -0.00064
Al16 -0.00054 0.01139 0.01075
Sc1 0.00027 0.00361 0.00125
Y1 0.00133 -0.00464 0.00459
Hg1 -0.00016 0.00188 0.00086
Hg2 0.00835 0.00078 -0.01030

Al14 moved by 0.00192 -0.01488 0.00000
O1 0.02672 -0.03897 -0.00658
O2 -0.00364 0.00723 0.00644
O3 -0.00247 0.01690 0.00837
O4 -0.00001 0.00293 -0.00006
O5 -0.00636 0.02580 0.00388
O6 -0.00154 -0.00031 0.00044
O7 0.00048 0.00318 0.00123
O8 0.00293 0.00297 0.00035
O9 0.00924 0.00520 0.00134
O10 0.01756 -0.00437 0.02221
O11 -0.00102 -0.00332 -0.00159
O12 -0.00054 0.01080 -0.00373
O13 -0.00254 0.00177 0.00494
O14 0.01614 -0.03715 -0.00895
O15 -0.00349 0.01456 -0.00121
O16 -0.00373 0.00026 -0.01203
O17 -0.00650 -0.00626 -0.00240
O18 -0.00258 -0.00723 -0.00203
O19 -0.00932 -0.01080 -0.00179
O20 0.00778 -0.00657 -0.00336
O21 -0.00227 -0.01753 -0.01885
O22 0.01663 -0.10890 0.03448
O23 0.01186 -0.00353 0.01056
O24 0.00656 0.00507 -0.00308
O25 -0.00077 -0.00084 -0.00196
O26 -0.00618 -0.04912 -0.01711
O27 0.00188 0.00588 0.00337
O28 -0.00130 0.00693 -0.00465
Al1 -0.00621 -0.04440 -0.02286
Al2 0.05054 -0.01807 -0.00040
Al3 0.00905 -0.00878 -0.01490
Al4 -0.00604 0.00813 -0.00445
Al5 -0.02029 -0.06184 -0.01009
Al6 -0.00316 -0.01184 -0.00236
Al7 -0.00831 0.03667 0.00265
Al8 0.00229 0.01268 0.00027
Al9 -0.00641 0.01313 0.00429
Al10 0.03539 -0.01103 0.02650
Al11 -0.00261 0.00170 -0.00343
Al12 -0.00907 -0.02399 0.01703
Al13 -0.01885 0.00823 -0.00378
Al14 -0.08249 0.30467 0.01008
Al15 -0.00162 -0.00642 0.00381
Al16 0.00060 -0.01304 -0.00304
Sc1 -0.00015 -0.00824 -0.00074
Y1 0.00327 0.00590 -0.00770
Hg1 0.00025 -0.00350 -0.00228
Hg2 0.00028 0.00546 0.00325

Al14 moved by -0.00178 -0.00204 0.01475
O1 -0.05246 -0.00116 0.05588
O2 -0.00049 -0.00619 -0.01138
O3 -0.00114 0.00135 0.00737
O4 0.00103 0.00010 -0.00537
O5 0.00266 -0.00014 0.01232
O6 0.00566 -0.00303 -0.01298
O7 0.00392 -0.00459 0.00659
O8 -0.00270 -0.00607 0.00798
O9 0.00512 0.00552 0.01120
O10 -0.02164 -0.02034 0.00068
O11 0.00214 -0.00128 -0.01041
O12 -0.00160 0.00203 0.00477
O13 0.00082 -0.00607 -0.01627
O14 -0.04312 0.00531 0.06619
O15 -0.00371 -0.00148 0.00166
O16 -0.00193 0.00816 -0.01383
O17 0.00789 0.00189 0.01502
O18 -0.00404 0.00130 -0.01164
O19 -0.00603 0.00281 0.00563
O20 0.00620 0.00783 -0.01975
O21 -0.01495 0.00919 0.01933
O22 0.00788 -0.04545 0.05087
O23 0.00283 -0.00433 -0.00302
O24 0.00740 0.00873 0.00329
O25 -0.00023 -0.00007 -0.00682
O26 0.01138 0.01175 0.05038
O27 -0.00198 -0.00264 -0.00710
O28 -0.00307 0.00283 -0.01055
Al1 -0.00831 0.02685 0.00565
Al2 0.01986 0.00460 -0.04218
Al3 -0.01194 0.02372 0.01200
Al4 0.00722 -0.00084 0.00742
Al5 -0.00941 -0.01025 -0.03442
Al6 -0.00205 0.00051 -0.01878
Al7 0.01530 0.00622 0.08662
Al8 -0.02211 -0.01332 0.01827
Al9 -0.00755 -0.00967 -0.03285
Al10 0.02175 -0.01612 0.01178
Al11 -0.00284 -0.00134 0.00914
Al12 -0.00856 -0.01991 0.01757
Al13 0.01860 0.00121 0.00327
Al14 0.08618 0.03684 -0.30867
Al15 -0.00123 0.00046 0.00532
Al16 -0.00071 0.00698 0.01109
Sc1 -0.00215 -0.00114 0.02151
Y1 0.00222 -0.00045 0.02744
Hg1 0.00009 0.00005 0.00319
Hg2 -0.00020 -0.00042 0.00667

Al14 moved by 0.00178 0.00204 -0.01475
O1 0.05302 0.00063 -0.05204
O2 -0.00453 0.00623 0.01159
O3 -0.00030 -0.00097 -0.00764
O4 0.00023 -0.00202 0.00458
O5 -0.00516 -0.00059 -0.01302
O6 -0.00477 0.00322 0.00996
O7 -0.00232 0.00411 -0.00805
O8 0.00338 0.00580 -0.00760
O9 -0.00444 -0.00482 -0.00419
O10 0.01747 0.01780 0.00206
O11 -0.00344 -0.00182 0.00658
O12 0.00351 0.00094 -0.00966
O13 -0.00193 0.00750 0.01528
O14 0.03733 -0.00301 -0.05980
O15 0.00662 0.00041 -0.00404
O16 -0.00089 -0.00289 0.01387
O17 -0.00702 0.00051 -0.01268
O18 0.00349 -0.00140 0.01208
O19 0.00626 -0.00304 -0.00394
O20 -0.00599 -0.00787 0.02019
O21 0.01491 -0.01150 -0.01708
O22 -0.00884 0.04904 -0.05301
O23 0.01064 -0.00364 0.01496
O24 -0.00741 -0.00815 -0.00194
O25 -0.00262 -0.00149 0.00464
O26 -0.01314 -0.01518 -0.05198
O27 0.00188 0.00456 0.00534
O28 0.00263 -0.00154 0.00838
Al1 0.00328 -0.02650 -0.00089
Al2 -0.01858 -0.00347 0.04258
Al3 0.01029 -0.02388 -0.01114
Al4 -0.00688 0.00080 -0.00600
Al5 0.01099 0.00850 0.03356
Al6 -0.00228 -0.00072 0.02055
Al7 -0.01450 -0.00790 -0.08467
Al8 0.02369 0.01477 -0.01750
Al9 0.00896 0.00990 0.02993
Al10 -0.02251 0.01682 -0.01448
Al11 -0.00315 0.00269 -0.01978
Al12 0.00840 0.02153 -0.01632
Al13 -0.02246 -0.00197 -0.00519
Al14 -0.07826 -0.03618 0.30227
Al15 0.00026 0.00008 -0.00220
Al16 0.00073 -0.00860 -0.00347
Sc1 0.00226 -0.00345 -0.02098
Y1 0.00230 0.00164 -0.03072
Hg1 -0.00001 -0.00168 -0.00456
Hg2 0.00890 0.00679 -0.01374

Al15 moved by 0.01500 0.00000 -0.00002
O1 -0.00088 -0.00040 0.00112
O2 -0.00389 -0.00153 -0.01000
O3 -0.02534 -0.00006 0.00743
O4 0.10270 -0.01537 0.03008
O5 -0.01043 0.00096 -0.00873
O6 0.01002 0.00958 -0.00259
O7 0.02420 0.01585 0.01301
O8 0.00963 0.00358 -0.00288
O9 0.00700 -0.00754 -0.00269
O10 -0.00733 -0.01003 -0.00365
O11 -0.00340 -0.00190 -0.00201
O12 0.02624 0.00265 -0.01104
O13 -0.01439 0.00346 0.00025
O14 -0.00459 -0.00232 0.00213
O15 0.00105 0.00094 0.00201
O16 0.00044 0.00716 -0.00415
O17 0.00656 0.00714 0.00029
O18 -0.00283 -0.00390 0.00114
O19 0.00170 0.00155 0.00248
O20 -0.00392 -0.00980 -0.00441
O21 -0.01046 0.00085 0.00076
O22 -0.00316 -0.00031 -0.00139
O23 0.00833 -0.00292 0.00915
O24 0.04267 0.00924 -0.00869
O25 0.04197 -0.01900 -0.01664
O26 -0.00026 -0.00155 0.00098
O27 0.06660 0.04218 -0.03144
O28 -0.02438 0.00229 0.00146
Al1 0.00225 0.00062 0.00422
Al2 0.00767 -0.02169 0.01472
Al3 0.02355 -0.03542 -0.01642
Al4 -0.01574 0.01462 0.01107
Al5 0.02024 0.01231 0.01229
Al6 -0.04288 -0.00284 -0.00852
Al7 0.01178 0.00174 -0.00334
Al8 -0.01899 0.02089 0.00830
Al9 -0.00892 -0.00201 -0.00415
Al10 0.00027 -0.00084 -0.00063
Al11 0.00410 -0.01063 -0.01751
Al12 0.06742 0.02350 -0.00750
Al13 -0.00488 -0.00156 -0.00353
Al14 0.00744 0.00242 0.00080
Al15 -0.37407 -0.06292 0.02307
Al16 0.08140 0.03864 -0.00283
Sc1 0.00225 -0.02515 0.02190
Y1 -0.00284 0.01398 0.01327
Hg1 0.00153 -0.00098 -0.00457
Hg2 0.00453 0.00450 -0.00258

Al15 moved by -0.01500 0.00000 0.00002
O1 -0.00062 0.00017 0.00257
O2 -0.00115 0.00158 0.01021
O3 0.02384 0.00054 -0.00760
O4 -0.09107 0.01020 -0.02628
O5 0.00785 -0.00169 0.00794
O6 -0.00901 -0.00930 -0.00051
O7 -0.02228 -0.01638 -0.01455
O8 -0.00901 -0.00383 0.00331
O9 -0.00636 0.00825 0.00971
O10 0.00329 0.00772 0.00612
O11 0.00218 -0.00123 -0.00189
O12 -0.02762 0.00054 0.00332
O13 0.01330 -0.00198 -0.00124
O14 0.00391 0.00312 -0.00103
O15 0.00192 -0.00201 -0.00441
O16 -0.00328 -0.00182 0.00420
O17 -0.00574 -0.00476 0.00195
O18 0.00224 0.00373 -0.00071
O19 -0.00149 -0.00185 -0.00075
O20 0.00415 0.00957 0.00492
O21 0.00987 -0.00145 -0.00081
O22 0.00286 0.00105 -0.00020
O23 0.00514 -0.00510 0.00291
O24 -0.04130 -0.00745 0.00837
O25 -0.04435 0.01711 0.01429
O26 0.00039 0.00007 -0.00044
O27 -0.06766 -0.04300 0.03135
O28 0.02418 -0.00105 -0.00381
Al1 -0.00723 -0.00023 0.00037
Al2 -0.00622 0.02267 -0.01417
Al3 -0.02497 0.03466 0.01705
Al4 0.01611 -0.01447 -0.00966
Al5 -0.01858 -0.01385 -0.01317
Al6 0.03855 0.00257 0.01089
Al7 -0.01126 -0.00348 0.00335
Al8 0.02044 -0.01978 -0.00758
Al9 0.01054 0.00237 0.00134
Al10 -0.00093 0.00137 -0.00224
Al11 -0.00994 0.01227 0.00705
Al12 -0.06672 -0.02124 0.00832
Al13 0.00101 0.00084 0.00150
Al14 -0.00515 -0.00149 0.00027
Al15 0.36534 0.06963 -0.02180
Al16 -0.08294 -0.04155 0.01055
Sc1 -0.00214 0.02049 -0.02131
Y1 0.00720 -0.01267 -0.01640
Hg1 -0.00143 -0.00067 0.00319
Hg2 0.00412 0.00181 -0.00447

Al15 moved by -0.00192 0.01488 0.00000
O1 -0.00025 -0.00333 0.00179
O2 -0.00277 0.00612 0.00503
O3 0.00600 0.00659 -0.00372
O4 -0.03087 0.04369 -0.01405
O5 -0.00036 0.00083 0.00200
O6 0.00518 -0.02144 0.00059
O7 0.00875 -0.01688 -0.03584
O8 0.00308 -0.00046 0.00447
O9 -0.00650 0.00508 0.00012
O10 -0.00976 -0.00859 -0.00651
O11 -0.00300 -0.00328 -0.00334
O12 0.00235 0.03755 -0.00419
O13 -0.00336 -0.00348 0.00013
O14 0.00132 -0.00934 0.00071
O15 0.00241 0.00529 -0.00129
O16 -0.00163 -0.00323 0.00064
O17 0.00341 -0.01824 0.00688
O18 0.00392 -0.01442 0.00284
O19 0.00061 -0.00569 -0.00469
O20 -0.01117 -0.00578 -0.00148
O21 -0.00337 -0.00441 0.00207
O22 -0.00053 -0.00012 -0.00222
O23 0.00974 0.00121 -0.00578
O24 -0.00207 0.04263 -0.00301
O25 -0.02551 0.11074 0.04397
O26 -0.00073 -0.00184 0.00074
O27 0.03659 0.09557 -0.04414
O28 0.00867 0.01259 -0.00104
Al1 -0.00143 -0.00223 -0.00143
Al2 -0.00621 0.00435 -0.00898
Al3 -0.03835 0.02009 0.00187
Al4 0.01051 0.06143 -0.00027
Al5 -0.00052 -0.00907 -0.00185
Al6 -0.00146 -0.03907 0.00278
Al7 0.00255 0.01187 -0.00343
Al8 0.02446 0.08558 -0.01712
Al9 0.01053 0.01874 0.01021
Al10 -0.00193 0.00020 0.00236
Al11 -0.03254 0.00489 0.01184
Al12 0.01438 -0.01788 0.01100
Al13 -0.00175 0.00406 0.00024
Al14 0.00257 0.00717 0.00192
Al15 -0.01698 -0.38453 0.03985
Al16 0.02838 -0.01774 0.01490
Sc1 -0.00975 0.00813 -0.01520
Y1 0.02290 -0.00396 0.01768
Hg1 0.00012 -0.00542 -0.00531
Hg2 0.00434 0.00603 -0.00168

Al15 moved by 0.00192 -0.01488 0.00000
O1 -0.00120 0.00312 0.00192
O2 -0.00228 -0.00609 -0.00473
O3 -0.00749 -0.00625 0.00339
O4 0.03318 -0.04563 0.01380
O5 -0.00223 -0.00155 -0.00281
O6 -0.00434 0.02164 -0.00381
O7 -0.00711 0.01575 0.03448
O8 -0.00242 0.00030 -0.00414
O9 0.00724 -0.00447 0.00692
O10 0.00587 0.00623 0.00900
O11 0.00176 0.00018 -0.00053
O12 -0.00031 -0.03454 -0.00066
O13 0.00223 0.00487 -0.00112
O14 -0.00210 0.01017 0.00039
O15 0.00053 -0.00641 -0.00106
O16 -0.00123 0.00856 -0.00059
O17 -0.00251 0.02061 -0.00449
O18 -0.00442 0.01429 -0.00245
O19 -0.00042 0.00542 0.00648
O20 0.01123 0.00572 0.00200
O21 0.00278 0.00392 -0.00217
O22 0.00022 0.00085 0.00062
O23 0.00378 -0.00919 0.01771
O24 0.00279 -0.04124 0.00343
O25 0.02024 -0.10241 -0.03960
O26 0.00084 0.00038 -0.00019
O27 -0.04086 -0.09834 0.04622
O28 -0.00905 -0.01121 -0.00114
Al1 -0.00352 0.00262 0.00602
Al2 0.00762 -0.00363 0.00957
Al3 0.03746 -0.02039 -0.00109
Al4 -0.01068 -0.06232 0.00187
Al5 0.00222 0.00765 0.00115
Al6 -0.00305 0.03910 -0.00042
Al7 -0.00206 -0.01365 0.00346
Al8 -0.02196 -0.08254 0.01741
Al9 -0.00908 -0.01847 -0.01324
Al10 0.00132 0.00034 -0.00526
Al11 0.02639 -0.00346 -0.02232
Al12 -0.01481 0.01944 -0.00981
Al13 -0.00212 -0.00484 -0.00226
Al14 -0.00027 -0.00628 -0.00086
Al15 0.01996 0.37874 -0.04726
Al16 -0.02807 0.01644 -0.00728
Sc1 0.00998 -0.01257 0.01582
Y1 -0.01829 0.00509 -0.02084
Hg1 -0.00004 0.00377 0.00388
Hg2 0.00431 0.00028 -0.00538

Al15 moved by -0.00178 -0.00204 0.01475
O1 -0.00221 0.00126 0.00029
O2 -0.00526 0.00088 -0.00998
O3 -0.00611 -0.00452 0.01273
O4 0.01533 -0.01266 0.04850
O5 -0.00556 0.00056 -0.00948
O6 -0.00379 0.00241 0.01100
O7 0.00583 -0.03434 0.00126
O8 -0.00151 0.00531 -0.01472
O9 -0.00394 -0.00517 -0.00906
O10 -0.00059 -0.00098 0.01931
O11 -0.00121 -0.00285 -0.00402
O12 -0.00371 -0.00953 0.02862
O13 0.00014 0.00513 0.00510
O14 0.00305 0.00447 0.00703
O15 0.00573 -0.00231 -0.01202
O16 -0.00032 0.00263 -0.00604
O17 -0.00239 0.00253 0.00989
O18 0.00570 0.00196 0.00445
O19 0.00178 -0.00268 -0.00656
O20 -0.00228 0.00059 0.01605
O21 0.00221 0.00556 0.00437
O22 -0.00007 -0.00080 -0.00324
O23 0.00895 -0.00419 -0.00532
O24 -0.01192 -0.01314 0.05682
O25 -0.02081 0.02955 0.05962
O26 0.00058 0.00024 -0.00658
O27 -0.04504 -0.06502 0.07619
O28 0.00669 -0.00205 0.00781
Al1 -0.00471 -0.00151 0.01550
Al2 0.01003 -0.01468 0.01250
Al3 -0.01292 0.00256 -0.03191
Al4 0.00751 -0.01564 -0.03432
Al5 0.01098 0.01118 0.01054
Al6 -0.00425 0.00832 0.09420
Al7 -0.00330 -0.00519 -0.01373
Al8 0.00933 -0.03089 -0.04166
Al9 0.01060 0.00955 0.00785
Al10 -0.00353 0.00242 0.00867
Al11 -0.01960 0.01006 0.00609
Al12 -0.02258 0.00854 -0.03698
Al13 -0.00254 -0.00205 0.01211
Al14 -0.00097 -0.00307 0.00364
Al15 0.07493 0.10753 -0.30010
Al16 -0.02137 0.00489 -0.03836
Sc1 0.01218 -0.01419 0.01178
Y1 0.01998 0.01722 0.01970
Hg1 -0.00386 -0.00118 0.00943
Hg2 0.00483 0.00328 0.00310

Al15 moved by 0.00178 0.00204 -0.01475
O1 0.00075 -0.00149 0.00338
O2 0.00014 -0.00081 0.01024
O3 0.00467 0.00494 -0.01305
O4 -0.01381 0.01066 -0.04949
O5 0.00298 -0.00129 0.00866
O6 0.00473 -0.00223 -0.01415
O7 -0.00422 0.03399 -0.00336
O8 0.00219 -0.00555 0.01512
O9 0.00463 0.00587 0.01607
O10 -0.00337 -0.00133 -0.01683
O11 -0.00001 -0.00025 0.00017
O12 0.00392 0.01281 -0.03551
O13 -0.00125 -0.00370 -0.00604
O14 -0.00379 -0.00366 -0.00598
O15 -0.00280 0.00124 0.00967
O16 -0.00254 0.00269 0.00611
O17 0.00327 -0.00013 -0.00765
O18 -0.00626 -0.00209 -0.00400
O19 -0.00157 0.00238 0.00829
O20 0.00247 -0.00068 -0.01559
O21 -0.00280 -0.00612 -0.00450
O22 -0.00024 0.00155 0.00163
O23 0.00460 -0.00385 0.01730
O24 0.01518 0.01687 -0.05967
O25 0.01759 -0.02937 -0.06127
O26 -0.00048 -0.00173 0.00710
O27 0.04155 0.06181 -0.07587
O28 -0.00708 0.00335 -0.00999
Al1 -0.00024 0.00192 -0.01088
Al2 -0.00866 0.01559 -0.01183
Al3 0.01128 -0.00267 0.03295
Al4 -0.00723 0.01574 0.03579
Al5 -0.00934 -0.01271 -0.01129
Al6 0.00004 -0.00873 -0.09475
Al7 0.00378 0.00340 0.01380
Al8 -0.00761 0.03216 0.04265
Al9 -0.00908 -0.00924 -0.01071
Al10 0.00291 -0.00191 -0.01155
Al11 0.01352 -0.00850 -0.01685
Al12 0.02224 -0.00684 0.03836
Al13 -0.00131 0.00134 -0.01410
Al14 0.00327 0.00399 -0.00252
Al15 -0.07441 -0.10742 0.30950
Al16 0.02175 -0.00644 0.04591
Sc1 -0.01193 0.00954 -0.01140
Y1 -0.01519 -0.01566 -0.02283
Hg1 0.00388 -0.00048 -0.01081
Hg2 0.00383 0.00300 -0.01016

Al16 moved by 0.01500 0.00000 -0.00002
O1 0.00060 0.00220 0.00473
O2 -0.00383 0.00242 0.00358
O3 0.04315 -0.00355 0.01000
O4 -0.02584 0.00096 0.00477
O5 0.00686 0.00322 -0.00121
O6 -0.01618 0.00098 -0.00220
O7 -0.01549 0.00025 0.00577
O8 -0.00337 -0.00319 0.00745
O9 -0.00026 0.00362 0.01166
O10 0.03259 0.00632 0.00944
O11 -0.00080 0.00121 0.00040
O12 0.01477 -0.01741 0.02550
O13 0.05050 0.02791 -0.01324
O14 -0.00198 -0.00685 -0.00488
O15 -0.00141 -0.00062 -0.00126
O16 -0.00324 0.00024 0.00197
O17 -0.00163 -0.00026 0.00177
O18 0.00783 0.01107 -0.00274
O19 -0.00194 -0.00047 0.00241
O20 -0.00329 -0.00367 0.00000
O21 0.00501 0.00761 -0.00312
O22 0.00331 -0.00421 -0.00463
O23 0.00808 -0.00417 0.00537
O24 -0.01211 -0.00007 -0.00056
O25 -0.00564 -0.00991 -0.00433
O26 -0.00076 -0.00122 0.00011
O27 0.14633 -0.01941 0.06006
O28 0.04858 -0.03806 -0.01359
Al1 -0.00230 -0.00084 0.00303
Al2 -0.00991 0.01074 -0.00709
Al3 0.06334 0.02677 0.01350
Al4 0.03062 -0.05254 -0.00917
Al5 -0.04053 -0.00157 0.00440
Al6 0.01336 0.00059 -0.00823
Al7 -0.02046 0.01129 0.01244
Al8 0.01050 0.00391 -0.00060
Al9 0.00479 -0.00353 -0.00813
Al10 0.00270 0.00090 -0.00077
Al11 -0.01392 -0.00229 -0.00522
Al12 0.03510 -0.05056 0.00391
Al13 0.00046 0.00083 -0.00172
Al14 -0.00696 -0.00116 -0.00141
Al15 0.08243 0.03978 -0.00509
Al16 -0.45389 0.05929 -0.06709
Sc1 0.02664 0.00046 -0.01912
Y1 0.00848 0.00102 -0.00242
Hg1 -0.00433 -0.00006 0.00147
Hg2 0.00400 0.00198 -0.00584

Al16 moved by -0.01500 0.00000 0.00002
O1 -0.00207 -0.00246 -0.00108
O2 -0.00122 -0.00236 -0.00333
O3 -0.04828 0.00471 -0.01366
O4 0.02730 -0.00293 -0.00564
O5 -0.00939 -0.00398 0.00052
O6 0.01712 -0.00080 -0.00098
O7 0.01706 -0.00068 -0.00715
O8 0.00403 0.00299 -0.00710
O9 0.00095 -0.00292 -0.00465
O10 -0.03632 -0.00866 -0.00690
O11 -0.00046 -0.00430 -0.00424
O12 -0.01206 0.02052 -0.03059
O13 -0.05414 -0.02976 0.01418
O14 0.00123 0.00770 0.00596
O15 0.00436 -0.00046 -0.00112
O16 0.00039 0.00510 -0.00193
O17 0.00254 0.00265 0.00053
O18 -0.00829 -0.01108 0.00321
O19 0.00215 0.00020 -0.00064
O20 0.00342 0.00354 0.00050
O21 -0.00565 -0.00819 0.00298
O22 -0.00363 0.00496 0.00304
O23 0.00546 -0.00380 0.00663
O24 0.01206 0.00055 0.00196
O25 0.00279 0.00822 0.00213
O26 0.00088 -0.00026 0.00044
O27 -0.13331 0.01857 -0.05504
O28 -0.04835 0.03948 0.01137
Al1 -0.00268 0.00123 0.00156
Al2 0.01139 -0.00978 0.00777
Al3 -0.06586 -0.02759 -0.01315
Al4 -0.03010 0.05172 0.01055
Al5 0.04229 -0.00010 -0.00466
Al6 -0.01772 -0.00074 0.01001
Al7 0.02110 -0.01288 -0.01242
Al8 -0.00871 -0.00245 0.00124
Al9 -0.00336 0.00381 0.00528
Al10 -0.00333 -0.00036 -0.00211
Al11 0.00776 0.00359 -0.00546
Al12 -0.03559 0.05328 -0.00298
Al13 -0.00435 -0.00158 -0.00030
Al14 0.00934 0.00211 0.00250
Al15 -0.08190 -0.03832 0.00806
Al16 0.44455 -0.05628 0.06985
Sc1 -0.02661 -0.00527 0.01983
Y1 -0.00384 0.00031 -0.00070
Hg1 0.00438 -0.00159 -0.00297
Hg2 0.00464 0.00433 -0.00124

Al16 moved by -0.00192 0.01488 0.00000
O1 0.00008 -0.00798 -0.00466
O2 -0.00127 0.00603 0.00275
O3 -0.00800 0.03887 -0.00179
O4 0.01053 0.01169 -0.00351
O5 0.00139 -0.00207 0.00565
O6 -0.00441 -0.00361 -0.00213
O7 0.00695 0.00889 -0.00404
O8 -0.00116 -0.00454 0.00543
O9 0.00238 0.01076 0.00164
O10 0.00129 0.01050 -0.01670
O11 0.00142 -0.00920 -0.00759
O12 -0.02038 0.01309 0.01871
O13 0.01394 0.06475 -0.01259
O14 -0.00644 -0.00614 -0.00428
O15 0.00170 0.00110 -0.00012
O16 -0.00112 -0.00110 0.00222
O17 0.00549 -0.01046 0.00005
O18 0.00332 -0.02224 0.00977
O19 0.00009 -0.00084 -0.00055
O20 0.00328 -0.01252 0.00081
O21 0.00171 -0.01881 0.00607
O22 -0.00434 0.00497 -0.00374
O23 0.00403 -0.00427 0.00139
O24 -0.00423 -0.00239 0.00059
O25 -0.01051 -0.00659 -0.00340
O26 -0.00074 -0.00229 -0.00049
O27 -0.04040 0.04791 -0.01886
O28 -0.05085 0.15491 0.06659
Al1 -0.00362 0.00094 -0.00047
Al2 -0.00023 0.02057 -0.01025
Al3 0.01418 -0.01825 0.01623
Al4 -0.04949 0.03060 -0.00582
Al5 0.00631 -0.03614 -0.00289
Al6 0.00792 -0.00726 -0.00781
Al7 0.01464 0.06330 -0.00162
Al8 0.00174 0.01300 -0.00338
Al9 -0.01528 0.00150 0.01459
Al10 0.00093 -0.00129 -0.00234
Al11 0.00714 0.03629 0.01479
Al12 -0.05723 0.03279 -0.01836
Al13 -0.00149 0.00207 0.00116
Al14 0.00813 0.01365 0.01110
Al15 0.02871 -0.01689 0.01124
Al16 0.11826 -0.38200 -0.03790
Sc1 0.00833 -0.01342 -0.01619
Y1 0.00004 0.00332 0.00270
Hg1 0.00260 -0.00601 0.00349
Hg2 0.00463 0.00476 -0.00545

Al16 moved by 0.00192 -0.01488 0.00000
O1 -0.00156 0.00774 0.00834
O2 -0.00379 -0.00595 -0.00245
O3 0.00667 -0.03844 0.00162
O4 -0.00918 -0.01355 0.00274
O5 -0.00392 0.00136 -0.00638
O6 0.00530 0.00370 -0.00103
O7 -0.00541 -0.00941 0.00251
O8 0.00183 0.00436 -0.00511
O9 -0.00175 -0.01011 0.00543
O10 -0.00437 -0.01582 0.01734
O11 -0.00263 0.00611 0.00373
O12 0.02237 -0.00936 -0.02392
O13 -0.01803 -0.06607 0.01348
O14 0.00579 0.00692 0.00535
O15 0.00125 -0.00218 -0.00227
O16 -0.00174 0.00641 -0.00217
O17 -0.00466 0.01286 0.00227
O18 -0.00389 0.02227 -0.00946
O19 0.00011 0.00056 0.00231
O20 -0.00307 0.01243 -0.00034
O21 -0.00228 0.01820 -0.00608
O22 0.00406 -0.00427 0.00216
O23 0.00949 -0.00368 0.01058
O24 0.00417 0.00295 0.00076
O25 0.00750 0.00502 0.00121
O26 0.00087 0.00081 0.00106
O27 0.04026 -0.04550 0.01712
O28 0.04557 -0.14104 -0.06099
Al1 -0.00134 -0.00057 0.00504
Al2 0.00183 -0.01968 0.01077
Al3 -0.01556 0.01831 -0.01537
Al4 0.05086 -0.03098 0.00719
Al5 -0.00470 0.03465 0.00262
Al6 -0.01223 0.00706 0.00966
Al7 -0.01465 -0.06613 0.00162
Al8 0.00006 -0.01155 0.00404
Al9 0.01690 -0.00118 -0.01751
Al10 -0.00157 0.00184 -0.00053
Al11 -0.01321 -0.03474 -0.02507
Al12 0.05593 -0.03075 0.01932
Al13 -0.00240 -0.00282 -0.00318
Al14 -0.00583 -0.01272 -0.01012
Al15 -0.02981 0.01703 -0.00814
Al16 -0.11114 0.37319 0.03770
Sc1 -0.00815 0.00883 0.01664
Y1 0.00459 -0.00207 -0.00585
Hg1 -0.00254 0.00435 -0.00498
Hg2 0.00401 0.00156 -0.00158

Al16 moved by -0.00178 -0.00204 0.01475
O1 0.00009 -0.00152 -0.00347
O2 -0.00154 -0.00287 -0.00730
O3 0.00605 -0.00719 0.05379
O4 0.00054 -0.00575 0.01406
O5 -0.00526 0.00358 -0.01427
O6 0.00609 0.00599 0.00681
O7 0.00222 -0.00444 0.00682
O8 0.00441 0.00382 -0.01475
O9 0.00425 -0.00362 -0.01359
O10 -0.00169 -0.01445 0.03287
O11 0.00071 -0.00194 -0.00498
O12 0.02551 0.02227 -0.01007
O13 -0.02750 -0.03438 0.04986
O14 -0.00418 -0.00044 0.01182
O15 0.00113 -0.00056 -0.00714
O16 0.00011 0.00520 -0.00654
O17 0.00646 0.00197 0.00525
O18 -0.00218 -0.00102 0.00926
O19 0.00123 -0.00074 -0.00354
O20 0.00346 0.00237 0.00786
O21 -0.00408 0.00072 0.00685
O22 -0.00377 -0.00357 -0.01051
O23 0.00478 -0.00530 0.00114
O24 0.00618 0.00619 0.00825
O25 -0.00398 -0.00147 0.00835
O26 -0.00123 -0.00102 -0.00419
O27 0.04113 -0.01198 0.05498
O28 -0.01490 0.05002 0.05695
Al1 0.00000 -0.00141 0.01344
Al2 0.00492 -0.01877 0.01481
Al3 0.00531 0.01753 -0.03712
Al4 -0.00686 -0.00583 -0.03543
Al5 0.00672 0.00462 0.09004
Al6 -0.01713 0.00213 0.01833
Al7 0.01318 -0.00845 -0.03536
Al8 -0.00271 -0.00510 -0.01438
Al9 -0.00821 0.00375 0.01025
Al10 0.00167 0.00133 0.00869
Al11 0.00479 0.01461 0.00267
Al12 0.00567 -0.01516 -0.04049
Al13 -0.00198 -0.00050 0.00754
Al14 0.00799 0.00659 0.00854
Al15 -0.02243 0.00732 -0.04019
Al16 -0.02027 -0.00252 -0.25010
Sc1 -0.01821 -0.00391 0.01843
Y1 -0.00087 0.00124 0.00157
Hg1 -0.00006 0.00271 0.01841
Hg2 0.00442 -0.00006 0.00584

Al16 moved by 0.00178 0.00204 -0.01475
O1 -0.00155 0.00126 0.00707
O2 -0.00349 0.00294 0.00764
O3 -0.01000 0.00806 -0.05654
O4 0.00078 0.00384 -0.01490
O5 0.00280 -0.00436 0.01356
O6 -0.00516 -0.00588 -0.00997
O7 -0.00068 0.00401 -0.00841
O8 -0.00377 -0.00407 0.01502
O9 -0.00364 0.00437 0.02055
O10 -0.00194 0.01107 -0.03175
O11 -0.00195 -0.00108 0.00118
O12 -0.02309 -0.01861 0.00355
O13 0.02388 0.03314 -0.04977
O14 0.00347 0.00124 -0.01079
O15 0.00180 -0.00051 0.00474
O16 -0.00295 0.00012 0.00663
O17 -0.00559 0.00037 -0.00302
O18 0.00167 0.00096 -0.00879
O19 -0.00103 0.00047 0.00528
O20 -0.00331 -0.00247 -0.00736
O21 0.00350 -0.00132 -0.00702
O22 0.00349 0.00434 0.00889
O23 0.00873 -0.00269 0.01092
O24 -0.00633 -0.00569 -0.00697
O25 0.00114 -0.00006 -0.01054
O26 0.00134 -0.00048 0.00474
O27 -0.04019 0.01383 -0.05723
O28 0.01413 -0.04708 -0.05939
Al1 -0.00502 0.00182 -0.00888
Al2 -0.00344 0.01988 -0.01419
Al3 -0.00657 -0.01763 0.03810
Al4 0.00689 0.00614 0.03692
Al5 -0.00541 -0.00633 -0.09302
Al6 0.01295 -0.00231 -0.01648
Al7 -0.01270 0.00690 0.03541
Al8 0.00450 0.00658 0.01514
Al9 0.00974 -0.00351 -0.01300
Al10 -0.00230 -0.00080 -0.01156
Al11 -0.01083 -0.01323 -0.01351
Al12 -0.00561 0.01663 0.04194
Al13 -0.00187 -0.00020 -0.00956
Al14 -0.00564 -0.00564 -0.00738
Al15 0.02119 -0.00700 0.04372
Al16 0.02402 0.00175 0.26460
Sc1 0.01817 -0.00081 -0.01810
Y1 0.00546 0.00003 -0.00486
Hg1 0.00014 -0.00425 -0.01969
Hg2 0.00423 0.00623 -0.01287

Sc1 moved by 0.01500 0.00000 -0.00002
O1 -0.00069 0.00072 0.00089
O2 0.01558 -0.01232 -0.01180
O3 0.00265 -0.00523 0.00583
O4 0.02306 -0.01001 0.00463
O5 0.00111 -0.00112 0.00185
O6 0.03651 0.01841 0.01847
O7 -0.00110 0.00191 -0.00696
O8 -0.00082 -0.00180 -0.00388
O9 -0.00109 0.00004 -0.00274
O10 -0.00861 -0.00211 0.00344
O11 0.00423 0.00224 -0.00144
O12 -0.00128 0.00219 -0.00536
O13 0.06551 -0.00656 -0.04401
O14 0.00775 0.00382 0.00323
O15 -0.00188 0.00071 0.00334
O16 0.02080 0.01440 -0.01358
O17 -0.00238 -0.00059 -0.00288
O18 -0.01088 0.00009 -0.00015
O19 -0.00294 -0.00136 0.00124
O20 0.00604 0.00519 0.00057
O21 -0.00020 -0.00072 0.00101
O22 0.00266 0.00067 0.00336
O23 0.00056 -0.01035 0.00769
O24 0.00047 0.00141 0.00019
O25 -0.00388 -0.00245 -0.00168
O26 -0.00098 -0.00005 0.00234
O27 -0.02118 0.00494 -0.00929
O28 -0.00383 -0.00589 0.00205
Al1 -0.00509 -0.00287 -0.00747
Al2 0.00112 0.00073 0.00165
Al3 -0.03624 -0.00175 -0.00523
Al4 0.02240 0.00848 0.01863
Al5 -0.00042 -0.00030 -0.00121
Al6 0.00280 -0.00147 0.00297
Al7 0.00931 -0.01912 -0.01441
Al8 -0.00498 0.00976 0.00836
Al9 0.00480 -0.00105 0.00146
Al10 0.00142 0.00573 -0.01790
Al11 0.00468 0.00442 -0.00649
Al12 -0.00701 0.00048 -0.00007
Al13 0.00202 0.00222 -0.00020
Al14 0.00006 0.00053 -0.00189
Al15 0.00184 -0.00929 0.01268
Al16 0.02667 0.01104 -0.01006
Sc1 -0.15319 -0.00136 0.05597
Y1 -0.00708 -0.00534 0.00088
Hg1 0.00599 0.00881 0.00250
Hg2 0.00572 -0.00587 0.00358

Sc1 moved by -0.01500 0.00000 0.00002
O1 -0.00078 -0.00092 0.00280
O2 -0.02004 0.01240 0.01194
O3 -0.00399 0.00556 -0.00608
O4 -0.02129 0.00812 -0.00557
O5 -0.00356 0.00035 -0.00250
O6 -0.03554 -0.01920 -0.02285
O7 0.00261 -0.00238 0.00543
O8 0.00144 0.00156 0.00420
O9 0.00172 0.00064 0.00969
O10 0.00465 -0.00019 -0.00083
O11 -0.00534 -0.00523 -0.00242
O12 0.00318 0.00073 0.00052
O13 -0.06313 0.00729 0.03938
O14 -0.00838 -0.00296 -0.00210
O15 0.00473 -0.00181 -0.00564
O16 -0.02306 -0.00916 0.01354
O17 0.00317 0.00295 0.00510
O18 0.01035 -0.00011 0.00061
O19 0.00309 0.00107 0.00053
O20 -0.00575 -0.00517 -0.00011
O21 -0.00038 0.00016 -0.00109
O22 -0.00290 0.00008 -0.00486
O23 0.01285 0.00232 0.00429
O24 -0.00059 -0.00086 0.00108
O25 0.00090 0.00083 -0.00051
O26 0.00103 -0.00139 -0.00165
O27 0.02129 -0.00318 0.00782
O28 0.00343 0.00704 -0.00421
Al1 0.00018 0.00327 0.01167
Al2 0.00034 0.00020 -0.00101
Al3 0.03435 0.00164 0.00646
Al4 -0.02201 -0.00876 -0.01757
Al5 0.00201 -0.00125 0.00039
Al6 -0.00704 0.00127 -0.00111
Al7 -0.00883 0.01704 0.01421
Al8 0.00673 -0.00824 -0.00763
Al9 -0.00319 0.00136 -0.00430
Al10 -0.00186 -0.00518 0.01486
Al11 -0.01061 -0.00302 -0.00410
Al12 0.00657 0.00120 0.00130
Al13 -0.00577 -0.00292 -0.00179
Al14 0.00219 0.00038 0.00288
Al15 -0.00253 0.01001 -0.00966
Al16 -0.02660 -0.01249 0.01730
Sc1 0.14722 -0.00121 -0.05022
Y1 0.01169 0.00651 -0.00393
Hg1 -0.00568 -0.01028 -0.00371
Hg2 0.00312 0.01193 -0.01046

Sc1 moved by -0.00192 0.01488 0.00000
O1 -0.00225 -0.00230 0.00095
O2 -0.02013 0.09121 0.06559
O3 -0.00912 0.00747 0.00489
O4 -0.00394 0.02611 0.00077
O5 -0.00559 0.00083 -0.00794
O6 0.00429 0.02967 0.00531
O7 0.00320 0.01248 0.00095
O8 0.00129 -0.00208 0.00054
O9 0.00044 0.00306 0.00346
O10 0.00074 0.00169 -0.00017
O11 -0.00130 -0.00871 -0.00328
O12 -0.00004 0.00129 -0.00146
O13 -0.01021 0.02880 0.00846
O14 0.00455 -0.00282 -0.00683
O15 0.00476 0.00989 -0.00524
O16 0.01357 0.06131 -0.03054
O17 -0.00326 -0.00394 -0.00533
O18 -0.00384 -0.00344 -0.00007
O19 -0.00374 -0.00288 0.00706
O20 0.00262 -0.01848 -0.00287
O21 0.00031 -0.00435 -0.00129
O22 0.00361 0.00246 0.00812
O23 0.01065 -0.00974 0.00581
O24 0.00251 -0.00837 0.00670
O25 0.00097 -0.01414 -0.00177
O26 0.00363 -0.01130 -0.00562
O27 0.00902 0.01046 0.00282
O28 -0.00875 -0.00381 -0.00004
Al1 -0.00695 0.00260 0.03635
Al2 0.00304 0.00663 0.00278
Al3 0.00236 -0.04438 0.00014
Al4 0.01753 -0.01064 0.00859
Al5 0.00104 -0.00835 -0.00208
Al6 -0.00423 -0.00169 -0.00042
Al7 -0.00895 0.00642 0.00990
Al8 -0.00025 0.02441 0.01336
Al9 0.00239 -0.00351 -0.00203
Al10 0.00852 -0.01138 -0.02922
Al11 0.00011 0.01102 -0.00226
Al12 0.01057 0.02370 -0.01309
Al13 -0.00436 0.00875 -0.00092
Al14 -0.00003 0.00624 0.00271
Al15 -0.02352 0.00893 -0.01363
Al16 -0.00069 -0.01334 0.00292
Sc1 0.02072 -0.27905 -0.05232
Y1 -0.01108 0.08215 -0.00394
Hg1 0.00469 -0.00174 0.00084
Hg2 -0.00492 0.00286 -0.00659

Sc1 moved by 0.00192 -0.01488 0.00000
O1 0.00075 0.00204 0.00268
O2 0.01409 -0.08586 -0.05984
O3 0.00761 -0.00690 -0.00526
O4 0.00472 -0.02583 -0.00329
O5 0.00299 -0.00156 0.00710
O6 -0.00421 -0.03034 -0.00979
O7 -0.00157 -0.01283 -0.00246
O8 -0.00062 0.00187 -0.00018
O9 0.00024 -0.00237 0.00351
O10 -0.00456 -0.00404 0.00245
O11 -0.00005 0.00549 -0.00059
O12 0.00194 0.00173 -0.00348
O13 0.00984 -0.02736 -0.01014
O14 -0.00526 0.00348 0.00773
O15 -0.00171 -0.01092 0.00273
O16 -0.01775 -0.06020 0.03431
O17 0.00406 0.00624 0.00748
O18 0.00337 0.00318 0.00059
O19 0.00394 0.00261 -0.00534
O20 -0.00254 0.01842 0.00363
O21 -0.00095 0.00374 0.00119
O22 -0.00394 -0.00169 -0.00980
O23 0.00296 0.00180 0.00617
O24 -0.00256 0.00891 -0.00536
O25 -0.00377 0.01250 -0.00033
O26 -0.00351 0.00975 0.00610
O27 -0.00899 -0.00836 -0.00457
O28 0.00818 0.00519 -0.00209
Al1 0.00196 -0.00215 -0.03122
Al2 -0.00151 -0.00566 -0.00206
Al3 -0.00363 0.04378 0.00153
Al4 -0.01713 0.01059 -0.00709
Al5 0.00065 0.00671 0.00143
Al6 -0.00016 0.00146 0.00233
Al7 0.00944 -0.00767 -0.00982
Al8 0.00188 -0.02273 -0.01281
Al9 -0.00090 0.00383 -0.00069
Al10 -0.00918 0.01188 0.02647
Al11 -0.00612 -0.00954 -0.00845
Al12 -0.01067 -0.02190 0.01401
Al13 0.00045 -0.00947 -0.00104
Al14 0.00234 -0.00525 -0.00150
Al15 0.02233 -0.00840 0.01656
Al16 0.00045 0.01119 0.00485
Sc1 -0.01741 0.27169 0.04626
Y1 0.01554 -0.08061 0.00090
Hg1 -0.00464 0.00001 -0.00226
Hg2 0.01361 0.00353 -0.00045

Sc1 moved by -0.00178 -0.00204 0.01475
O1 -0.00215 -0.00058 -0.00618
O2 -0.01460 0.03653 0.05671
O3 0.00776 0.00585 -0.01932
O4 -0.00404 0.00117 0.02385
O5 -0.00716 -0.00032 -0.01459
O6 0.00454 0.00832 0.03371
O7 -0.00561 0.00184 -0.02140
O8 0.00239 -0.00011 -0.00856
O9 -0.00019 0.00109 -0.00686
O10 0.00340 -0.00234 -0.01233
O11 -0.00595 -0.00131 0.00550
O12 0.00010 0.00395 -0.01096
O13 -0.02828 0.00301 0.04108
O14 0.00449 -0.00696 -0.01902
O15 0.00956 -0.00238 -0.02031
O16 -0.02427 -0.03475 0.05604
O17 -0.00491 -0.00431 -0.01193
O18 0.00102 -0.00788 0.00999
O19 0.00684 0.00322 -0.01219
O20 0.00089 -0.00460 0.00930
O21 0.00223 -0.00121 -0.00704
O22 -0.00611 0.00258 -0.01897
O23 0.01131 -0.00511 0.01160
O24 -0.00350 0.00483 -0.01228
O25 -0.00496 0.00013 0.00915
O26 0.00066 -0.00427 -0.01183
O27 -0.00710 0.00466 0.00331
O28 0.00884 0.01133 0.00757
Al1 -0.00267 0.01308 0.04074
Al2 0.00283 0.00389 0.01492
Al3 -0.00161 0.00052 0.10369
Al4 0.02223 0.00417 0.01018
Al5 0.00098 -0.00169 0.02088
Al6 -0.00518 -0.00183 0.02302
Al7 -0.01521 0.02361 0.01471
Al8 0.00084 0.02012 0.01280
Al9 0.00007 0.00167 0.01844
Al10 -0.01213 -0.01233 0.04810
Al11 -0.00331 -0.00031 -0.02994
Al12 -0.01303 -0.01885 0.01649
Al13 -0.00768 -0.00333 0.00771
Al14 0.00138 0.00061 0.02190
Al15 0.02350 -0.01218 0.01449
Al16 -0.02252 -0.01943 0.01913
Sc1 0.06956 -0.00565 -0.35472
Y1 0.00631 -0.00614 -0.04602
Hg1 0.00036 0.00335 -0.00574
Hg2 0.01006 -0.00171 -0.00474

Sc1 moved by 0.00178 0.00204 -0.01475
O1 0.00067 0.00035 0.00989
O2 0.00916 -0.03352 -0.05472
O3 -0.00927 -0.00550 0.01911
O4 0.00498 -0.00113 -0.02679
O5 0.00461 -0.00047 0.01392
O6 -0.00450 -0.00970 -0.03860
O7 0.00730 -0.00230 0.02002
O8 -0.00174 -0.00011 0.00898
O9 0.00088 -0.00041 0.01395
O10 -0.00739 0.00001 0.01478
O11 0.00476 -0.00178 -0.00939
O12 0.00179 -0.00098 0.00605
O13 0.03051 -0.00231 -0.04477
O14 -0.00522 0.00785 0.02016
O15 -0.00657 0.00122 0.01791
O16 0.02013 0.03561 -0.05283
O17 0.00575 0.00672 0.01419
O18 -0.00154 0.00781 -0.00958
O19 -0.00664 -0.00346 0.01399
O20 -0.00070 0.00451 -0.00888
O21 -0.00285 0.00064 0.00694
O22 0.00578 -0.00178 0.01739
O23 0.00217 -0.00286 0.00038
O24 0.00344 -0.00433 0.01356
O25 0.00211 -0.00172 -0.01138
O26 -0.00057 0.00281 0.01251
O27 0.00700 -0.00271 -0.00518
O28 -0.00937 -0.01011 -0.00989
Al1 -0.00230 -0.01235 -0.03618
Al2 -0.00133 -0.00297 -0.01430
Al3 0.00009 -0.00087 -0.10548
Al4 -0.02210 -0.00424 -0.00873
Al5 0.00077 0.00013 -0.02168
Al6 0.00076 0.00167 -0.02121
Al7 0.01584 -0.02559 -0.01475
Al8 0.00089 -0.01880 -0.01216
Al9 0.00143 -0.00137 -0.02135
Al10 0.01128 0.01245 -0.05052
Al11 -0.00273 0.00170 0.01944
Al12 0.01288 0.02085 -0.01542
Al13 0.00383 0.00258 -0.00981
Al14 0.00096 0.00026 -0.02090
Al15 -0.02472 0.01285 -0.01142
Al16 0.02284 0.01789 -0.01159
Sc1 -0.06968 0.00313 0.35955
Y1 -0.00167 0.00732 0.04296
Hg1 -0.00035 -0.00501 0.00429
Hg2 -0.00142 0.00801 -0.00241

Y1 moved by 0.01500 0.00000 -0.00002
O1 -0.00232 0.00025 -0.00330
O2 0.01443 -0.01008 0.00574
O3 -0.00008 0.00065 0.00104
O4 0.01128 0.00181 0.00139
O5 -0.00110 0.00042 -0.00265
O6 0.00410 0.00555 -0.00460
O7 0.00107 0.00092 -0.00121
O8 -0.00242 -0.00283 0.00325
O9 -0.00048 -0.00140 0.00071
O10 -0.00339 -0.00253 0.00051
O11 0.03079 -0.00442 -0.00125
O12 -0.00326 -0.00145 -0.00610
O13 0.00058 -0.00130 0.00066
O14 0.00149 -0.00170 0.00422
O15 0.00202 -0.00019 -0.00208
O16 0.01333 0.00890 -0.00288
O17 -0.00267 0.00470 -0.00326
O18 -0.01260 -0.00206 0.00641
O19 -0.00388 0.00307 0.00460
O20 0.03002 0.01070 -0.02426
O21 -0.00105 -0.00032 0.00264
O22 0.00262 0.00026 0.00116
O23 -0.01651 -0.01694 0.01160
O24 0.00734 0.00076 -0.00095
O25 0.00942 -0.00137 -0.01024
O26 0.01228 -0.00239 0.00866
O27 -0.00378 -0.00440 -0.00207
O28 -0.01415 0.00506 0.00512
Al1 -0.01320 -0.00108 0.00892
Al2 0.00577 -0.00118 0.00337
Al3 -0.00413 -0.00115 0.00078
Al4 0.00484 -0.00073 0.00203
Al5 0.00137 -0.00043 0.00121
Al6 -0.00110 0.00242 0.00245
Al7 0.00658 0.00714 -0.01022
Al8 -0.02034 -0.00961 0.01512
Al9 0.00551 -0.00039 0.00087
Al10 0.00011 -0.00571 -0.00947
Al11 0.06160 -0.00606 -0.00888
Al12 -0.00087 -0.00728 -0.01852
Al13 0.01227 0.00065 -0.02995
Al14 -0.00368 -0.00115 -0.00034
Al15 -0.00538 0.02036 0.02157
Al16 0.00615 -0.00239 0.00107
Sc1 -0.00941 -0.01689 0.00130
Y1 -0.14353 -0.00465 0.02014
Hg1 0.01699 0.00650 -0.00100
Hg2 0.00735 0.03195 0.00681

Y1 moved by -0.01500 0.00000 0.00002
O1 0.00088 -0.00046 0.00688
O2 -0.01951 0.00986 -0.00549
O3 -0.00128 -0.00022 -0.00133
O4 -0.00996 -0.00390 -0.00239
O5 -0.00136 -0.00116 0.00194
O6 -0.00328 -0.00543 0.00143
O7 0.00047 -0.00142 -0.00034
O8 0.00305 0.00265 -0.00299
O9 0.00113 0.00207 0.00623
O10 -0.00056 0.00017 0.00200
O11 -0.02691 0.00209 -0.00186
O12 0.00514 0.00442 0.00117
O13 -0.00156 0.00282 -0.00160
O14 -0.00222 0.00257 -0.00322
O15 0.00085 -0.00092 -0.00023
O16 -0.01625 -0.00339 0.00299
O17 0.00348 -0.00231 0.00551
O18 0.01208 0.00186 -0.00578
O19 0.00403 -0.00342 -0.00293
O20 -0.02979 -0.01051 0.02389
O21 0.00055 -0.00025 -0.00280
O22 -0.00288 0.00049 -0.00273
O23 0.02815 0.00865 0.00064
O24 -0.00750 -0.00026 0.00224
O25 -0.01391 -0.00032 0.00698
O26 -0.01238 0.00089 -0.00799
O27 0.00361 0.00636 0.00036
O28 0.01367 -0.00360 -0.00705
Al1 0.00815 0.00159 -0.00465
Al2 -0.00433 0.00207 -0.00265
Al3 0.00254 0.00097 0.00012
Al4 -0.00445 0.00073 -0.00069
Al5 0.00024 -0.00113 -0.00195
Al6 -0.00314 -0.00264 -0.00054
Al7 -0.00637 -0.00899 0.01016
Al8 0.02239 0.01106 -0.01431
Al9 -0.00394 0.00075 -0.00362
Al10 -0.00060 0.00632 0.00650
Al11 -0.06768 0.00748 -0.00229
Al12 0.00033 0.00912 0.01967
Al13 -0.01605 -0.00143 0.02861
Al14 0.00586 0.00205 0.00140
Al15 0.00465 -0.01983 -0.01848
Al16 -0.00617 0.00061 0.00644
Sc1 0.00936 0.01237 -0.00061
Y1 0.14699 0.00502 -0.02264
Hg1 -0.01698 -0.00825 -0.00032
Hg2 0.00141 -0.02524 -0.01362

Y1 moved by -0.00192 0.01488 0.00000
O1 0.00004 0.00162 0.00227
O2 -0.00908 0.04167 -0.02526
O3 0.00327 -0.00191 -0.00369
O4 0.00419 -0.01647 -0.02300
O5 0.00241 -0.00173 0.00635
O6 0.00158 -0.01296 0.00425
O7 -0.00103 -0.00497 -0.00342
O8 -0.00048 0.00056 0.00040
O9 0.00001 -0.00142 0.00312
O10 -0.00289 -0.00327 0.00057
O11 -0.00530 0.00942 -0.00391
O12 0.00253 0.00229 -0.00208
O13 0.00104 -0.00648 -0.00016
O14 -0.00101 -0.00101 0.00397
O15 -0.00117 -0.00901 0.00221
O16 -0.00881 -0.00131 0.00578
O17 0.00117 0.00170 0.00236
O18 -0.00043 -0.00080 0.00129
O19 0.00335 0.00261 -0.00435
O20 0.00381 0.01892 -0.01081
O21 -0.00307 0.00156 0.00491
O22 -0.00274 -0.00089 -0.00795
O23 0.00164 0.00837 0.00370
O24 0.00046 0.00666 0.00230
O25 -0.00029 0.01686 -0.00033
O26 -0.00416 0.01259 0.01063
O27 -0.00358 -0.00274 -0.00296
O28 0.00473 0.00449 -0.00266
Al1 -0.00137 0.01215 -0.03504
Al2 0.00008 -0.00313 -0.00228
Al3 -0.00262 0.01468 0.00442
Al4 -0.00301 0.00578 -0.00229
Al5 0.00076 0.00462 0.00083
Al6 -0.00108 -0.00013 0.00027
Al7 0.00787 0.00743 -0.00879
Al8 -0.00721 -0.00149 -0.01890
Al9 -0.00038 0.00212 0.00054
Al10 -0.00784 0.01373 0.02098
Al11 -0.00764 -0.00896 -0.00637
Al12 -0.00375 -0.01802 0.00969
Al13 0.00236 -0.01166 -0.00099
Al14 0.00002 -0.00488 -0.00135
Al15 0.01333 -0.00492 0.01678
Al16 -0.00041 0.00214 0.00516
Sc1 -0.00450 0.08014 0.00363
Y1 0.01583 -0.16638 0.05156
Hg1 -0.00233 0.00094 -0.00129
Hg2 0.01567 0.01146 -0.00002

Y1 moved by 0.00192 -0.01488 0.00000
O1 -0.00150 -0.00182 0.00142
O2 0.00532 -0.04755 0.02777
O3 -0.00474 0.00228 0.00341
O4 -0.00289 0.01418 0.02248
O5 -0.00501 0.00098 -0.00720
O6 -0.00057 0.01314 -0.00710
O7 0.00265 0.00448 0.00196
O8 0.00112 -0.00080 -0.00003
O9 0.00066 0.00210 0.00386
O10 -0.00110 0.00097 0.00194
O11 0.00382 -0.01254 0.00017
O12 -0.00068 0.00063 -0.00290
O13 -0.00225 0.00799 -0.00069
O14 0.00025 0.00193 -0.00295
O15 0.00417 0.00795 -0.00470
O16 0.00501 0.00966 -0.00476
O17 -0.00031 0.00078 -0.00011
O18 -0.00003 0.00084 -0.00087
O19 -0.00306 -0.00281 0.00604
O20 -0.00337 -0.01919 0.01080
O21 0.00256 -0.00213 -0.00517
O22 0.00238 0.00165 0.00623
O23 0.01199 -0.01644 0.00839
O24 -0.00053 -0.00629 -0.00108
O25 -0.00270 -0.01855 -0.00193
O26 0.00433 -0.01425 -0.01011
O27 0.00356 0.00460 0.00125
O28 -0.00525 -0.00333 0.00045
Al1 -0.00359 -0.01176 0.04031
Al2 0.00140 0.00409 0.00302
Al3 0.00113 -0.01494 -0.00371
Al4 0.00317 -0.00593 0.00365
Al5 0.00096 -0.00617 -0.00152
Al6 -0.00330 0.00000 0.00168
Al7 -0.00750 -0.00954 0.00888
Al8 0.00914 0.00256 0.01976
Al9 0.00188 -0.00183 -0.00336
Al10 0.00710 -0.01310 -0.02350
Al11 0.00172 0.01031 -0.00431
Al12 0.00346 0.02021 -0.00836
Al13 -0.00616 0.01089 -0.00122
Al14 0.00232 0.00571 0.00248
Al15 -0.01443 0.00586 -0.01365
Al16 0.00045 -0.00372 0.00242
Sc1 0.00484 -0.08486 -0.00343
Y1 -0.01191 0.17151 -0.05844
Hg1 0.00242 -0.00246 -0.00010
Hg2 -0.00695 -0.00536 -0.00707

Y1 moved by -0.00178 -0.00204 0.01475
O1 -0.00529 -0.00103 -0.00668
O2 -0.00434 -0.01015 0.03687
O3 0.00282 -0.00155 -0.00779
O4 0.00368 -0.02509 -0.00277
O5 -0.00667 0.00279 -0.00955
O6 -0.00281 0.01028 -0.00018
O7 -0.00166 -0.00184 -0.00980
O8 0.00465 0.00366 -0.00788
O9 -0.00016 -0.00039 -0.00153
O10 -0.00176 -0.00062 -0.00443
O11 -0.00273 -0.00529 0.01845
O12 -0.00181 0.00038 -0.01150
O13 0.00016 0.00647 0.00459
O14 0.00098 0.00598 -0.01617
O15 0.00490 0.00412 -0.00804
O16 -0.00727 0.00178 0.02457
O17 -0.00302 0.00304 -0.00828
O18 0.00196 0.00406 0.00495
O19 0.00609 -0.00410 -0.00520
O20 -0.02393 -0.02288 0.07107
O21 0.00663 0.00083 -0.01826
O22 -0.00255 -0.00429 -0.00877
O23 0.01589 -0.00420 0.02993
O24 -0.00390 -0.00684 -0.01806
O25 -0.00716 -0.00573 0.02423
O26 0.00281 0.00149 -0.02981
O27 -0.00320 -0.00292 0.00032
O28 0.00746 -0.00542 0.00336
Al1 0.00629 -0.03542 0.03104
Al2 0.00100 0.00067 0.01516
Al3 -0.00445 0.00229 0.01089
Al4 0.00454 -0.00231 0.00598
Al5 0.00309 -0.00029 0.01202
Al6 -0.00234 -0.00014 0.01698
Al7 -0.02003 -0.02302 0.01941
Al8 0.02281 -0.01602 0.04629
Al9 0.00090 0.00214 0.01117
Al10 -0.00436 0.00931 0.00597
Al11 0.00201 0.00183 -0.03637
Al12 -0.02145 0.02241 0.03855
Al13 -0.03838 -0.00218 0.01918
Al14 0.00886 0.00846 0.03186
Al15 0.01280 0.01915 0.02264
Al16 -0.00160 0.00310 0.00768
Sc1 0.00426 -0.01370 -0.04456
Y1 0.04044 0.08121 -0.24595
Hg1 -0.00193 -0.00436 -0.00387
Hg2 0.00774 0.00429 -0.00764

Y1 moved by 0.00178 0.00204 -0.01475
O1 0.00371 0.00075 0.01040
O2 -0.00040 0.00897 -0.03627
O3 -0.00428 0.00197 0.00749
O4 -0.00241 0.02336 0.00168
O5 0.00410 -0.00346 0.00889
O6 0.00385 -0.01029 -0.00301
O7 0.00329 0.00137 0.00834
O8 -0.00394 -0.00386 0.00834
O9 0.00081 0.00107 0.00861
O10 -0.00225 -0.00175 0.00692
O11 0.00163 0.00233 -0.02241
O12 0.00372 0.00262 0.00657
O13 -0.00128 -0.00512 -0.00566
O14 -0.00172 -0.00528 0.01730
O15 -0.00198 -0.00510 0.00579
O16 0.00428 0.00405 -0.02439
O17 0.00390 -0.00064 0.01056
O18 -0.00256 -0.00416 -0.00466
O19 -0.00582 0.00376 0.00705
O20 0.02693 0.02528 -0.07727
O21 -0.00733 -0.00140 0.01822
O22 0.00224 0.00491 0.00724
O23 -0.00278 -0.00398 -0.01761
O24 0.00395 0.00750 0.01955
O25 0.00340 0.00416 -0.02775
O26 -0.00272 -0.00306 0.03065
O27 0.00312 0.00484 -0.00214
O28 -0.00807 0.00680 -0.00571
Al1 -0.01107 0.03502 -0.02627
Al2 0.00055 0.00020 -0.01455
Al3 0.00291 -0.00244 -0.01009
Al4 -0.00432 0.00228 -0.00454
Al5 -0.00137 -0.00128 -0.01284
Al6 -0.00205 -0.00015 -0.01525
Al7 0.02089 0.02162 -0.01963
Al8 -0.02162 0.01774 -0.04638
Al9 0.00064 -0.00175 -0.01408
Al10 0.00371 -0.00859 -0.00913
Al11 -0.00805 -0.00040 0.02617
Al12 0.02165 -0.02115 -0.03796
Al13 0.03376 0.00140 -0.02114
Al14 -0.00642 -0.00737 -0.03062
Al15 -0.01400 -0.01882 -0.01958
Al16 0.00164 -0.00477 -0.00004
Sc1 -0.00421 0.00912 0.04566
Y1 -0.03689 -0.08092 0.25077
Hg1 0.00197 0.00278 0.00244
Hg2 0.00086 0.00182 0.00043

Hg1 moved by 0.01500 0.00000 -0.00002
O1 0.00011 0.00039 0.00304
O2 -0.00702 -0.00288 -0.00200
O3 -0.00160 -0.00082 0.00057
O4 -0.00137 -0.00131 -0.00048
O5 -0.00196 -0.00121 0.00235
O6 -0.00042 0.00029 -0.00086
O7 0.00141 -0.00046 0.00025
O8 0.00595 0.00310 0.00064
O9 0.00166 0.00014 0.00912
O10 -0.00142 -0.00067 0.00303
O11 -0.00396 0.00210 -0.00240
O12 0.00316 0.00209 -0.00093
O13 -0.00018 0.00146 0.00266
O14 -0.00098 0.00045 0.00068
O15 -0.00112 0.00018 -0.00146
O16 -0.00293 0.00096 0.00029
O17 0.00144 0.00064 0.00116
O18 0.00215 0.00005 -0.00168
O19 0.00137 -0.00291 -0.00172
O20 -0.00181 -0.00021 -0.00013
O21 -0.00106 0.00083 0.00040
O22 -0.00174 -0.00073 -0.00110
O23 0.01701 0.00140 0.00639
O24 -0.00089 0.00041 0.00068
O25 -0.00319 -0.00194 0.00346
O26 -0.00473 -0.00072 -0.00212
O27 0.00207 0.00224 -0.00014
O28 0.00208 0.00039 -0.00252
Al1 0.01112 -0.00040 -0.00014
Al2 -0.00462 -0.00158 -0.00187
Al3 0.00021 0.00058 -0.00001
Al4 -0.00070 -0.00266 -0.00050
Al5 0.00142 0.00271 -0.00457
Al6 -0.00405 -0.00359 0.00488
Al7 0.00100 -0.00178 0.00074
Al8 0.00232 0.00154 -0.00059
Al9 -0.00201 0.00184 -0.00229
Al10 0.00182 0.00056 -0.00064
Al11 -0.02010 0.00550 -0.01423
Al12 0.00269 0.00089 0.00138
Al13 0.00223 0.01295 0.01877
Al14 0.00312 0.00051 0.00084
Al15 0.00098 0.00056 -0.00219
Al16 -0.00434 0.00120 0.00345
Sc1 0.00580 0.00301 0.00196
Y1 0.01923 0.00053 -0.00159
Hg1 -0.02899 -0.05199 -0.01172
Hg2 0.01081 0.02633 -0.00880

Hg1 moved by -0.01500 0.00000 0.00002
O1 -0.00162 -0.00063 0.00064
O2 0.00187 0.00301 0.00234
O3 0.00016 0.00122 -0.00089
O4 0.00264 -0.00062 -0.00026
O5 -0.00066 0.00049 -0.00314
O6 0.00138 -0.00011 -0.00225
O7 0.00021 0.00001 -0.00174
O8 -0.00530 -0.00327 -0.00011
O9 -0.00104 0.00053 -0.00210
O10 -0.00259 -0.00167 -0.00052
O11 0.00261 -0.00541 -0.00150
O12 -0.00129 0.00088 -0.00399
O13 -0.00095 0.00002 -0.00360
O14 0.00027 0.00035 0.00038
O15 0.00417 -0.00123 -0.00095
O16 0.00010 0.00443 -0.00026
O17 -0.00059 0.00178 0.00114
O18 -0.00267 -0.00015 0.00212
O19 -0.00113 0.00266 0.00348
O20 0.00199 0.00013 0.00066
O21 0.00044 -0.00141 -0.00053
O22 0.00141 0.00149 -0.00051
O23 -0.00285 -0.00850 0.00557
O24 0.00085 0.00009 0.00067
O25 0.00034 0.00036 -0.00564
O26 0.00490 -0.00083 0.00264
O27 -0.00212 -0.00033 -0.00171
O28 -0.00257 0.00089 0.00030
Al1 -0.01625 0.00085 0.00496
Al2 0.00623 0.00252 0.00253
Al3 -0.00177 -0.00081 0.00082
Al4 0.00097 0.00260 0.00189
Al5 0.00033 -0.00434 0.00385
Al6 -0.00039 0.00344 -0.00303
Al7 -0.00051 -0.00002 -0.00071
Al8 -0.00056 -0.00011 0.00125
Al9 0.00355 -0.00149 -0.00057
Al10 -0.00249 -0.00011 -0.00222
Al11 0.01410 -0.00426 0.00371
Al12 -0.00289 0.00088 -0.00020
Al13 -0.00629 -0.01365 -0.02078
Al14 -0.00079 0.00043 0.00027
Al15 -0.00197 0.00000 0.00527
Al16 0.00437 -0.00284 0.00419
Sc1 -0.00586 -0.00790 -0.00169
Y1 -0.01474 0.00094 -0.00167
Hg1 0.02849 0.04891 0.01013
Hg2 -0.00152 -0.01925 0.00182

Hg1 moved by -0.00192 0.01488 0.00000
O1 0.00018 -0.00277 0.00067
O2 -0.00766 0.00730 0.00077
O3 -0.00037 0.00165 0.00029
O4 0.00098 0.00133 -0.00058
O5 -0.00157 0.00331 0.00156
O6 0.00016 -0.00172 -0.00264
O7 0.00163 -0.00036 -0.00067
O8 0.00188 0.00725 0.00191
O9 0.00014 -0.00056 0.00100
O10 -0.00192 -0.00247 0.00073
O11 0.00710 -0.01758 -0.00661
O12 0.00126 0.00359 -0.00277
O13 -0.00160 0.00029 -0.00394
O14 -0.00065 -0.00111 -0.00023
O15 0.00291 0.00097 0.00039
O16 -0.00387 -0.00214 0.00002
O17 0.00045 -0.00007 0.00068
O18 0.00007 -0.00350 0.00166
O19 0.00028 -0.00489 -0.00120
O20 -0.00010 -0.00158 0.00205
O21 -0.00043 -0.00040 0.00025
O22 -0.00130 -0.00127 0.00020
O23 0.02106 0.03102 0.00411
O24 -0.00094 0.00132 0.00077
O25 -0.00340 -0.00123 0.00406
O26 -0.00291 -0.00087 -0.00267
O27 0.00086 0.00295 -0.00375
O28 0.00046 0.00518 -0.00180
Al1 -0.00256 -0.00509 0.00276
Al2 -0.00172 0.00003 0.00310
Al3 0.00018 -0.00077 0.00155
Al4 -0.00032 0.00317 0.00237
Al5 0.00254 -0.00205 -0.00421
Al6 -0.00223 -0.00575 -0.00272
Al7 -0.00018 0.00269 0.00071
Al8 0.00159 0.00332 -0.00057
Al9 -0.00073 0.00403 -0.00158
Al10 0.00027 0.00389 -0.00227
Al11 -0.00662 0.01960 -0.02670
Al12 -0.00126 -0.00001 -0.00100
Al13 0.01136 0.01269 0.02105
Al14 0.00124 0.00319 0.00181
Al15 -0.00082 -0.00437 0.00102
Al16 0.00132 -0.00615 0.00675
Sc1 0.00880 -0.00263 0.00546
Y1 0.00742 0.00329 -0.00396
Hg1 -0.04663 -0.20561 0.00050
Hg2 0.01564 0.15282 0.00175

Hg1 moved by 0.00192 -0.01488 0.00000
O1 -0.00165 0.00257 0.00298
O2 0.00252 -0.00724 -0.00051
O3 -0.00107 -0.00127 -0.00059
O4 0.00027 -0.00326 -0.00022
O5 -0.00099 -0.00406 -0.00227
O6 0.00078 0.00189 -0.00048
O7 -0.00005 -0.00011 -0.00083
O8 -0.00118 -0.00744 -0.00136
O9 0.00056 0.00126 0.00610
O10 -0.00206 0.00013 0.00176
O11 -0.00831 0.01425 0.00274
O12 0.00065 -0.00063 -0.00215
O13 0.00050 0.00118 0.00298
O14 -0.00007 0.00191 0.00130
O15 0.00002 -0.00208 -0.00279
O16 0.00100 0.00746 0.00003
O17 0.00040 0.00249 0.00161
O18 -0.00057 0.00340 -0.00121
O19 -0.00009 0.00461 0.00294
O20 0.00028 0.00150 -0.00152
O21 -0.00018 -0.00014 -0.00037
O22 0.00100 0.00199 -0.00180
O23 -0.00592 -0.03686 0.00769
O24 0.00088 -0.00081 0.00058
O25 0.00052 -0.00035 -0.00621
O26 0.00303 -0.00061 0.00321
O27 -0.00098 -0.00105 0.00205
O28 -0.00095 -0.00383 -0.00058
Al1 -0.00236 0.00547 0.00181
Al2 0.00324 0.00085 -0.00244
Al3 -0.00173 0.00056 -0.00073
Al4 0.00062 -0.00323 -0.00100
Al5 -0.00090 0.00053 0.00346
Al6 -0.00213 0.00561 0.00458
Al7 0.00065 -0.00450 -0.00071
Al8 0.00019 -0.00189 0.00123
Al9 0.00229 -0.00371 -0.00123
Al10 -0.00086 -0.00337 -0.00060
Al11 0.00064 -0.01795 0.01567
Al12 0.00105 0.00176 0.00218
Al13 -0.01500 -0.01336 -0.02283
Al14 0.00106 -0.00227 -0.00070
Al15 -0.00014 0.00493 0.00209
Al16 -0.00132 0.00454 0.00087
Sc1 -0.00865 -0.00192 -0.00488
Y1 -0.00286 -0.00204 0.00075
Hg1 0.04618 0.21029 -0.00206
Hg2 -0.00833 -0.15524 -0.00845

Hg1 moved by -0.00178 -0.00204 0.01475
O1 0.00161 -0.00358 -0.00012
O2 0.00008 -0.00053 0.00660
O3 -0.00066 -0.00008 -0.00619
O4 0.00036 -0.00085 -0.00243
O5 0.00339 0.00137 -0.00357
O6 0.00099 -0.00096 -0.00327
O7 0.00116 0.00006 -0.00517
O8 -0.00224 -0.00224 -0.00243
O9 0.00207 0.00442 0.01158
O10 -0.00240 -0.00242 -0.00434
O11 -0.00246 0.00507 0.00221
O12 0.00167 0.00536 -0.01218
O13 -0.00119 -0.00068 0.00190
O14 -0.00051 -0.00021 -0.00187
O15 -0.00096 0.00235 0.00012
O16 -0.00194 0.00396 0.00250
O17 0.00055 -0.00162 -0.00420
O18 -0.00071 0.00043 -0.00083
O19 -0.00127 -0.00079 0.00399
O20 -0.00077 0.00078 -0.00171
O21 0.00032 -0.00021 -0.00573
O22 0.00036 0.00225 -0.00111
O23 0.00519 -0.00890 0.02217
O24 -0.00203 0.00063 -0.00565
O25 0.00148 0.00174 -0.00409
O26 -0.00001 -0.00317 0.00361
O27 0.00125 -0.00121 -0.00594
O28 -0.00458 0.00239 -0.00771
Al1 -0.00998 0.00298 -0.00337
Al2 -0.00637 0.00615 0.01665
Al3 -0.00051 0.00045 0.00433
Al4 -0.00173 0.00591 0.00766
Al5 -0.00099 -0.00852 0.01037
Al6 0.00516 -0.01096 0.01780
Al7 0.00057 -0.00025 0.00402
Al8 0.00139 0.00119 0.00629
Al9 0.00215 0.00133 0.00256
Al10 0.00066 -0.00339 -0.00525
Al11 -0.00393 -0.02294 0.00010
Al12 0.00662 -0.00090 0.00977
Al13 0.01067 0.01890 -0.01637
Al14 -0.00013 0.00153 0.00427
Al15 -0.00439 -0.00412 0.01110
Al16 0.00256 0.00404 0.02324
Sc1 0.00118 -0.00106 -0.00494
Y1 -0.00107 -0.00033 -0.00449
Hg1 -0.00080 0.03378 -0.04663
Hg2 0.00016 -0.02715 -0.01319

Hg1 moved by 0.00178 0.00204 -0.01475
O1 -0.00306 0.00330 0.00384
O2 -0.00517 0.00054 -0.00629
O3 -0.00074 0.00054 0.00588
O4 0.00090 -0.00107 0.00157
O5 -0.00586 -0.00209 0.00296
O6 -0.00009 0.00113 0.00009
O7 0.00039 -0.00050 0.00368
O8 0.00287 0.00208 0.00310
O9 -0.00140 -0.00371 -0.00429
O10 -0.00156 0.00013 0.00683
O11 0.00115 -0.00827 -0.00620
O12 0.00022 -0.00236 0.00721
O13 0.00007 0.00216 -0.00309
O14 -0.00021 0.00101 0.00292
O15 0.00390 -0.00339 -0.00239
O16 -0.00092 0.00144 -0.00244
O17 0.00030 0.00398 0.00642
O18 0.00021 -0.00050 0.00115
O19 0.00145 0.00051 -0.00212
O20 0.00097 -0.00088 0.00212
O21 -0.00090 -0.00041 0.00560
O22 -0.00064 -0.00147 -0.00044
O23 0.00877 0.00144 -0.01016
O24 0.00192 -0.00013 0.00689
O25 -0.00437 -0.00338 0.00180
O26 0.00015 0.00166 -0.00293
O27 -0.00130 0.00318 0.00405
O28 0.00417 -0.00109 0.00533
Al1 0.00485 -0.00253 0.00772
Al2 0.00775 -0.00506 -0.01578
Al3 -0.00102 -0.00071 -0.00346
Al4 0.00203 -0.00609 -0.00624
Al5 0.00256 0.00678 -0.01100
Al6 -0.00925 0.01059 -0.01571
Al7 -0.00012 -0.00155 -0.00391
Al8 0.00040 0.00026 -0.00554
Al9 -0.00055 -0.00104 -0.00543
Al10 -0.00131 0.00388 0.00224
Al11 -0.00200 0.02469 -0.01036
Al12 -0.00696 0.00270 -0.00860
Al13 -0.01447 -0.01949 0.01376
Al14 0.00240 -0.00058 -0.00322
Al15 0.00354 0.00477 -0.00798
Al16 -0.00267 -0.00584 -0.01593
Sc1 -0.00093 -0.00354 0.00574
Y1 0.00563 0.00161 0.00144
Hg1 0.00027 -0.03666 0.04554
Hg2 0.00858 0.03392 0.00570

Hg2 moved by 0.01500 0.00000 -0.00002
O1 0.00236 -0.00047 0.00273
O2 0.00076 -0.00040 0.00036
O3 -0.00068 0.00075 0.00070
O4 0.00037 -0.00105 -0.00054
O5 -0.00004 -0.00024 -0.00125
O6 -0.00048 0.00039 -0.00217
O7 0.00032 -0.00063 -0.00180
O8 -0.00005 0.00055 0.00121
O9 0.00368 0.00058 0.00704
O10 -0.00105 -0.00169 0.00207
O11 0.01699 0.00666 -0.00256
O12 0.00106 0.00082 -0.00354
O13 0.00096 0.00006 0.00304
O14 -0.00100 -0.00005 0.00153
O15 -0.00010 -0.00077 -0.00022
O16 -0.00137 0.00646 -0.00170
O17 0.00039 0.00152 0.00153
O18 0.00154 -0.00037 -0.00048
O19 -0.00420 0.00120 -0.00007
O20 0.00087 -0.00030 -0.00052
O21 0.00034 -0.00019 0.00052
O22 -0.00138 0.00071 0.00289
O23 0.00898 0.00436 0.00657
O24 -0.00030 0.00003 0.00056
O25 -0.00222 -0.00046 -0.00182
O26 -0.00118 -0.00180 0.00108
O27 0.00050 0.00027 -0.00241
O28 -0.00020 0.00012 -0.00202
Al1 -0.00323 0.00019 0.00259
Al2 0.00071 0.00092 -0.00036
Al3 -0.00032 -0.00008 -0.00004
Al4 0.00220 0.00238 -0.00131
Al5 -0.00385 -0.00432 -0.00383
Al6 -0.00029 0.00203 0.00178
Al7 -0.00330 -0.00077 -0.00090
Al8 0.00183 0.00064 0.00081
Al9 -0.00168 -0.00198 0.00496
Al10 0.01363 0.00117 -0.00548
Al11 -0.00200 -0.01094 -0.00740
Al12 -0.00040 0.00074 0.00066
Al13 0.00148 -0.00541 -0.00303
Al14 0.00099 0.00447 -0.00353
Al15 -0.00029 0.00032 0.00209
Al16 -0.00031 -0.00054 0.00390
Sc1 0.00130 -0.01130 0.00486
Y1 0.00535 0.01229 0.00384
Hg1 0.00601 0.01180 -0.00247
Hg2 -0.04274 -0.01771 -0.00778

Hg2 moved by -0.01500 0.00000 0.00002
O1 -0.00384 0.00024 0.00099
O2 -0.00586 0.00038 -0.00008
O3 -0.00076 -0.00037 -0.00104
O4 0.00089 -0.00090 -0.00026
O5 -0.00252 -0.00051 0.00051
O6 0.00143 -0.00024 -0.00092
O7 0.00131 0.00015 0.00031
O8 0.00072 -0.00075 -0.00086
O9 -0.00305 0.00012 -0.00007
O10 -0.00296 -0.00064 0.00042
O11 -0.01814 -0.00923 -0.00122
O12 0.00084 0.00218 -0.00138
O13 -0.00208 0.00142 -0.00399
O14 0.00028 0.00088 -0.00051
O15 0.00311 -0.00036 -0.00218
O16 -0.00176 -0.00122 0.00183
O17 0.00049 0.00089 0.00074
O18 -0.00201 0.00031 0.00080
O19 0.00450 -0.00145 0.00179
O20 -0.00073 0.00023 0.00100
O21 -0.00096 -0.00037 -0.00064
O22 0.00100 0.00002 -0.00457
O23 0.00473 -0.01221 0.00548
O24 0.00024 0.00048 0.00075
O25 -0.00065 -0.00110 -0.00037
O26 0.00128 0.00036 -0.00053
O27 -0.00058 0.00165 0.00064
O28 -0.00023 0.00112 -0.00030
Al1 -0.00170 0.00025 0.00198
Al2 0.00075 0.00001 0.00104
Al3 -0.00123 -0.00012 0.00088
Al4 -0.00194 -0.00244 0.00270
Al5 0.00565 0.00280 0.00311
Al6 -0.00412 -0.00229 0.00010
Al7 0.00379 -0.00105 0.00099
Al8 -0.00005 0.00077 -0.00012
Al9 0.00308 0.00237 -0.00779
Al10 -0.01437 -0.00054 0.00281
Al11 -0.00426 0.01231 -0.00316
Al12 0.00021 0.00103 0.00056
Al13 -0.00540 0.00455 0.00095
Al14 0.00140 -0.00363 0.00467
Al15 -0.00069 0.00024 0.00103
Al16 0.00032 -0.00109 0.00373
Sc1 -0.00129 0.00704 -0.00460
Y1 -0.00057 -0.01127 -0.00713
Hg1 -0.00632 -0.01389 0.00102
Hg2 0.05205 0.02386 0.00092

Hg2 moved by -0.00192 0.01488 0.00000
O1 -0.00071 0.00029 0.00754
O2 -0.00074 -0.00776 0.00118
O3 -0.00066 -0.00022 -0.00109
O4 0.00033 -0.00283 -0.00082
O5 0.00044 -0.00396 -0.00277
O6 0.00085 0.00204 -0.00102
O7 -0.00090 0.00068 -0.00229
O8 -0.00011 -0.00454 -0.00336
O9 0.00169 0.00437 0.00527
O10 -0.00190 0.00222 0.00037
O11 -0.00104 0.14563 0.03792
O12 0.00117 0.00020 -0.00443
O13 -0.00038 0.00347 -0.00007
O14 -0.00027 0.00217 0.00006
O15 -0.00060 -0.00085 -0.00221
O16 -0.00116 0.00723 0.00121
O17 0.00203 0.00104 0.00122
O18 0.00181 0.00723 -0.00394
O19 0.00161 0.00280 0.00106
O20 -0.00271 0.00025 -0.00582
O21 -0.00050 -0.00217 -0.00034
O22 0.00122 0.00428 -0.00206
O23 0.00443 -0.02264 0.00862
O24 -0.00098 -0.00133 -0.00138
O25 -0.00266 -0.00222 -0.00267
O26 -0.00235 -0.00255 0.00137
O27 -0.00131 0.00133 0.00238
O28 0.00255 -0.00736 -0.00318
Al1 -0.00304 0.00607 0.00153
Al2 -0.00158 0.00677 0.00099
Al3 -0.00118 -0.00057 0.00049
Al4 -0.00122 -0.00507 0.00138
Al5 -0.00299 -0.00126 0.00677
Al6 0.00076 0.00239 0.00630
Al7 0.00192 -0.00620 0.00472
Al8 0.00215 -0.00020 0.00240
Al9 -0.00036 -0.00840 -0.00492
Al10 -0.00143 -0.00409 -0.00057
Al11 -0.02541 0.02043 0.01192
Al12 -0.00039 0.00441 0.00344
Al13 -0.00436 0.00639 -0.00118
Al14 0.00524 -0.00186 -0.00231
Al15 0.00083 0.00331 0.00222
Al16 -0.00113 0.00059 0.00070
Sc1 -0.00897 -0.00258 -0.00653
Y1 0.03013 0.01113 0.00400
Hg1 0.02250 0.15901 -0.00717
Hg2 -0.01065 -0.31710 -0.05487

Hg2 moved by 0.00192 -0.01488 0.00000
O1 -0.00077 -0.00062 -0.00382
O2 -0.00440 0.00786 -0.00089
O3 -0.00077 0.00062 0.00078
O4 0.00093 0.00091 0.00002
O5 -0.00300 0.00321 0.00206
O6 0.00009 -0.00189 -0.00211
O7 0.00248 -0.00114 0.00076
O8 0.00077 0.00437 0.00379
O9 -0.00104 -0.00377 0.00156
O10 -0.00208 -0.00457 0.00210
O11 -0.00095 -0.16040 -0.04614
O12 0.00074 0.00277 -0.00052
O13 -0.00074 -0.00203 -0.00094
O14 -0.00045 -0.00138 0.00100
O15 0.00355 -0.00023 -0.00016
O16 -0.00165 -0.00186 -0.00116
O17 -0.00118 0.00136 0.00105
O18 -0.00236 -0.00738 0.00442
O19 -0.00138 -0.00309 0.00074
O20 0.00293 -0.00032 0.00640
O21 -0.00012 0.00162 0.00022
O22 -0.00150 -0.00353 0.00045
O23 0.00916 0.01494 0.00338
O24 0.00092 0.00185 0.00271
O25 -0.00019 0.00065 0.00050
O26 0.00251 0.00107 -0.00082
O27 0.00124 0.00057 -0.00419
O28 -0.00301 0.00874 0.00090
Al1 -0.00195 -0.00570 0.00303
Al2 0.00309 -0.00588 -0.00030
Al3 -0.00037 0.00036 0.00034
Al4 0.00151 0.00503 0.00003
Al5 0.00460 -0.00031 -0.00746
Al6 -0.00507 -0.00255 -0.00442
Al7 -0.00145 0.00444 -0.00472
Al8 -0.00039 0.00165 -0.00173
Al9 0.00193 0.00874 0.00209
Al10 0.00081 0.00461 -0.00232
Al11 0.01974 -0.01940 -0.02293
Al12 0.00019 -0.00268 -0.00226
Al13 0.00055 -0.00719 -0.00085
Al14 -0.00297 0.00281 0.00343
Al15 -0.00179 -0.00277 0.00091
Al16 0.00113 -0.00223 0.00695
Sc1 0.00903 -0.00197 0.00702
Y1 -0.02584 -0.00998 -0.00726
Hg1 -0.02117 -0.15159 0.00519
Hg2 0.01869 0.32625 0.05324

Hg2 moved by -0.00178 -0.00204 0.01475
O1 -0.00074 0.00891 -0.00429
O2 -0.00579 -0.00123 0.00327
O3 0.00009 -0.00055 -0.00537
O4 -0.00001 -0.00116 -0.00330
O5 -0.00011 -0.00307 0.00261
O6 0.00075 0.00046 -0.00516
O7 -0.00387 0.00041 -0.00968
O8 -0.00008 -0.00075 0.00596
O9 -0.00115 -0.00695 0.00833
O10 -0.00089 0.00191 -0.01027
O11 -0.00706 0.00817 0.00968
O12 0.00162 -0.00257 -0.01076
O13 -0.00152 0.00239 -0.00193
O14 0.00020 0.00168 -0.00515
O15 -0.00066 -0.00421 0.00166
O16 -0.00111 0.00247 0.00755
O17 -0.00094 0.00237 -0.00555
O18 -0.00044 0.00184 -0.00448
O19 -0.00464 0.00374 0.00396
O20 -0.00176 -0.00167 -0.00434
O21 0.00124 0.00104 -0.00718
O22 0.00710 0.00054 -0.00326
O23 0.01413 0.00182 0.00843
O24 -0.00072 -0.00149 -0.00247
O25 -0.00015 -0.00244 -0.00445
O26 0.00185 0.00249 0.00348
O27 0.00072 0.00304 -0.00506
O28 -0.00116 0.00011 -0.00423
Al1 -0.00195 0.00102 -0.00428
Al2 0.00316 -0.00341 0.00499
Al3 0.00196 -0.00083 0.00856
Al4 -0.00484 -0.00604 0.01352
Al5 -0.01141 0.00952 0.01711
Al6 0.00769 0.01337 0.00747
Al7 0.00525 -0.00138 0.01783
Al8 0.00148 -0.00013 0.00619
Al9 0.01202 -0.01126 0.02178
Al10 -0.00338 0.00321 -0.01062
Al11 -0.01080 0.01768 0.00113
Al12 -0.00031 0.00239 0.00621
Al13 -0.00187 -0.00806 -0.01005
Al14 -0.00549 -0.00734 0.00997
Al15 0.00026 0.00182 0.00846
Al16 -0.00205 -0.00319 0.01307
Sc1 0.00801 -0.00311 0.00007
Y1 0.00820 0.00240 -0.00519
Hg1 -0.00916 -0.01960 -0.00914
Hg2 0.00831 -0.00443 -0.05502

Hg2 moved by 0.00178 0.00204 -0.01475
O1 -0.00075 -0.00902 0.00803
O2 0.00066 0.00124 -0.00297
O3 -0.00151 0.00089 0.00501
O4 0.00127 -0.00080 0.00242
O5 -0.00239 0.00228 -0.00326
O6 0.00016 -0.00032 0.00197
O7 0.00537 -0.00088 0.00806
O8 0.00069 0.00050 -0.00549
O9 0.00185 0.00780 -0.00070
O10 -0.00308 -0.00427 0.01269
O11 0.00576 -0.01058 -0.01364
O12 0.00030 0.00547 0.00571
O13 0.00044 -0.00099 0.00074
O14 -0.00090 -0.00085 0.00618
O15 0.00358 0.00308 -0.00394
O16 -0.00177 0.00293 -0.00747
O17 0.00173 0.00006 0.00781
O18 0.00002 -0.00192 0.00462
O19 0.00482 -0.00396 -0.00203
O20 0.00197 0.00166 0.00474
O21 -0.00181 -0.00154 0.00703
O22 -0.00728 0.00020 0.00175
O23 -0.00032 -0.00951 0.00366
O24 0.00065 0.00199 0.00376
O25 -0.00274 0.00090 0.00217
O26 -0.00168 -0.00394 -0.00282
O27 -0.00080 -0.00120 0.00316
O28 0.00070 0.00119 0.00174
Al1 -0.00302 -0.00061 0.00869
Al2 -0.00163 0.00423 -0.00431
Al3 -0.00353 0.00064 -0.00769
Al4 0.00527 0.00612 -0.01217
Al5 0.01281 -0.01085 -0.01757
Al6 -0.01182 -0.01335 -0.00555
Al7 -0.00496 -0.00050 -0.01801
Al8 0.00032 0.00152 -0.00545
Al9 -0.01016 0.01136 -0.02427
Al10 0.00266 -0.00266 0.00752
Al11 0.00475 -0.01675 -0.01138
Al12 0.00012 -0.00066 -0.00491
Al13 -0.00204 0.00728 0.00773
Al14 0.00765 0.00812 -0.00882
Al15 -0.00120 -0.00124 -0.00524
Al16 0.00205 0.00169 -0.00533
Sc1 -0.00790 -0.00138 0.00076
Y1 -0.00341 -0.00108 0.00217
Hg1 0.00897 0.01766 0.00763
Hg2 0.00010 0.01002 0.04729
```

### The stretched cell

Its vectors, as rows in Å, are:

```
 7.2316   0.0011   0.0072
-0.9497   7.3774  -0.0014
-1.1200  -1.3081   9.5040
```

It returned this stress in GPa, positive in tension:

```
 1.8567   0.0012   0.0022
 0.0012   1.8659  -0.0009
 0.0022  -0.0009   1.8553
```

So its pressure is -1.8591 GPa from the relaxed cell's -0.0002, at a volume +1.20% from it. The largest force left on an atom is 9.4 meV/Å. Its displaced cells returned these forces in eV/Å, with the shifts in Å:

```
at rest
O1 -0.00051 -0.00019 0.00162
O2 -0.00232 0.00015 0.00017
O3 -0.00069 0.00020 -0.00012
O4 0.00061 -0.00094 -0.00058
O5 -0.00122 -0.00042 -0.00046
O6 0.00045 0.00006 -0.00161
O7 0.00078 -0.00022 -0.00070
O8 0.00036 -0.00002 0.00022
O9 0.00033 0.00020 0.00315
O10 -0.00185 -0.00113 0.00122
O11 -0.00044 -0.00154 -0.00189
O12 0.00093 0.00138 -0.00243
O13 -0.00052 0.00073 -0.00079
O14 -0.00031 0.00038 0.00050
O15 0.00138 -0.00048 -0.00110
O16 -0.00143 0.00234 0.00017
O17 0.00040 0.00117 0.00114
O18 -0.00024 0.00002 0.00014
O19 0.00006 -0.00007 0.00096
O20 0.00022 0.00006 0.00002
O21 -0.00033 -0.00024 -0.00001
O22 -0.00018 0.00043 -0.00089
O23 0.00653 -0.00377 0.00558
O24 -0.00012 0.00019 0.00070
O25 -0.00139 -0.00079 -0.00133
O26 0.00009 -0.00067 0.00038
O27 -0.00009 0.00103 -0.00086
O28 -0.00023 0.00072 -0.00100
Al1 -0.00229 0.00016 0.00238
Al2 0.00068 0.00051 0.00032
Al3 -0.00079 -0.00014 0.00037
Al4 0.00001 -0.00015 0.00067
Al5 0.00065 -0.00074 -0.00025
Al6 -0.00199 -0.00010 0.00088
Al7 0.00020 -0.00088 0.00002
Al8 0.00085 0.00071 0.00036
Al9 0.00077 0.00017 -0.00136
Al10 -0.00032 0.00020 -0.00131
Al11 -0.00276 0.00054 -0.00506
Al12 -0.00007 0.00088 0.00064
Al13 -0.00186 -0.00042 -0.00091
Al14 0.00090 0.00041 0.00067
Al15 -0.00041 0.00030 0.00157
Al16 0.00001 -0.00079 0.00364
Sc1 0.00100 -0.00193 0.00060
Y1 0.00206 0.00047 -0.00146
Hg1 -0.00129 -0.00054 -0.00088
Hg2 0.00431 0.00275 -0.00301

O1 moved by 0.01500 0.00000 0.00001
O1 -0.35988 -0.03236 -0.01252
O2 -0.00272 0.00228 0.00312
O3 -0.00005 0.00064 -0.00266
O4 0.00190 -0.00030 0.00000
O5 -0.00716 0.00902 -0.00116
O6 0.00490 0.00370 0.00299
O7 0.00273 0.00392 0.00179
O8 0.02161 -0.02430 -0.00105
O9 -0.00590 0.00657 0.00364
O10 -0.01019 -0.00660 -0.00686
O11 -0.00371 -0.00230 -0.00205
O12 -0.00276 -0.00056 -0.00041
O13 -0.00006 0.00070 -0.00240
O14 0.00812 -0.00077 -0.00451
O15 0.00790 0.00028 -0.00177
O16 0.00104 0.00242 0.00116
O17 0.02862 -0.00201 0.05168
O18 -0.00364 -0.00048 0.00004
O19 0.03675 0.01569 -0.00924
O20 0.00396 -0.00012 -0.00317
O21 0.00676 0.02025 -0.03653
O22 0.02273 -0.02295 0.00265
O23 0.00911 -0.00470 0.00412
O24 0.00470 0.00034 0.00216
O25 -0.00036 -0.00267 0.00100
O26 0.03217 0.00752 0.01029
O27 -0.00164 0.00016 -0.00159
O28 -0.00202 0.00204 -0.00373
Al1 -0.00565 -0.01120 -0.00230
Al2 0.04956 -0.00881 0.01016
Al3 -0.00624 -0.00018 0.00180
Al4 0.00743 -0.00800 -0.00608
Al5 0.01099 0.00453 0.00352
Al6 -0.00629 0.00301 -0.00267
Al7 -0.00017 0.00464 0.00757
Al8 -0.01309 0.00286 -0.00424
Al9 0.08397 0.04374 0.02521
Al10 -0.01632 -0.00494 -0.00455
Al11 -0.00045 0.00099 -0.00382
Al12 -0.00668 -0.00526 0.00501
Al13 -0.02951 0.00803 0.00838
Al14 0.13078 -0.00704 -0.03007
Al15 -0.00053 0.00078 0.00013
Al16 0.00135 0.00020 0.00477
Sc1 0.00093 -0.00347 -0.00106
Y1 0.00043 0.00099 -0.00574
Hg1 -0.00065 0.00047 0.00162
Hg2 0.00716 0.00325 -0.00256

O1 moved by -0.01500 0.00000 -0.00001
O1 0.36982 0.02556 0.00668
O2 -0.00189 -0.00201 -0.00281
O3 -0.00130 -0.00022 0.00244
O4 -0.00068 -0.00158 -0.00117
O5 0.00490 -0.00966 0.00029
O6 -0.00400 -0.00356 -0.00621
O7 -0.00121 -0.00436 -0.00317
O8 -0.02073 0.02377 0.00153
O9 0.00644 -0.00642 0.00268
O10 0.00664 0.00414 0.00904
O11 0.00285 -0.00078 -0.00169
O12 0.00459 0.00331 -0.00446
O13 -0.00093 0.00075 0.00078
O14 -0.00874 0.00153 0.00560
O15 -0.00514 -0.00122 -0.00043
O16 -0.00387 0.00230 -0.00089
O17 -0.02777 0.00433 -0.04867
O18 0.00313 0.00053 0.00022
O19 -0.03597 -0.01539 0.01098
O20 -0.00349 0.00023 0.00318
O21 -0.00709 -0.02073 0.03664
O22 -0.02334 0.02432 -0.00439
O23 0.00391 -0.00286 0.00697
O24 -0.00492 0.00005 -0.00075
O25 -0.00242 0.00109 -0.00366
O26 -0.03260 -0.00911 -0.00973
O27 0.00142 0.00189 -0.00016
O28 0.00157 -0.00060 0.00173
Al1 0.00094 0.01169 0.00707
Al2 -0.04844 0.00927 -0.00927
Al3 0.00465 -0.00013 -0.00109
Al4 -0.00732 0.00768 0.00748
Al5 -0.00980 -0.00606 -0.00407
Al6 0.00241 -0.00317 0.00439
Al7 0.00048 -0.00640 -0.00748
Al8 0.01482 -0.00143 0.00497
Al9 -0.07848 -0.03822 -0.02522
Al10 0.01568 0.00525 0.00199
Al11 -0.00503 0.00008 -0.00627
Al12 0.00649 0.00697 -0.00368
Al13 0.02575 -0.00876 -0.01007
Al14 -0.14402 0.00957 0.03685
Al15 -0.00026 -0.00017 0.00301
Al16 -0.00136 -0.00172 0.00255
Sc1 0.00105 -0.00041 0.00231
Y1 0.00365 -0.00006 0.00290
Hg1 -0.00189 -0.00154 -0.00338
Hg2 0.00145 0.00225 -0.00346

O1 moved by -0.00192 0.01488 0.00000
O1 0.01409 -0.27154 0.01930
O2 -0.00169 0.00149 0.00314
O3 -0.00136 0.00523 -0.00033
O4 0.00084 0.00053 -0.00050
O5 0.00528 0.03809 -0.00001
O6 -0.00030 -0.00182 -0.00295
O7 0.00355 0.00093 0.00258
O8 -0.02038 0.01967 0.00121
O9 0.01002 0.03589 0.00429
O10 -0.00564 0.00999 0.02930
O11 -0.00037 -0.00427 -0.00234
O12 -0.00110 0.00885 -0.00395
O13 -0.00371 0.00099 0.00107
O14 -0.00119 -0.00401 0.00213
O15 0.00180 0.00616 -0.00107
O16 -0.00164 0.00245 -0.00240
O17 -0.00693 -0.01014 -0.01026
O18 -0.00012 -0.00296 -0.00009
O19 0.00586 -0.00499 -0.00108
O20 0.00298 -0.00120 -0.00358
O21 0.01727 0.00646 -0.03232
O22 -0.02751 0.02281 -0.00482
O23 0.00740 -0.00397 0.00757
O24 0.00055 0.00193 -0.00107
O25 -0.00095 -0.00043 -0.00194
O26 0.00851 -0.00526 0.00353
O27 0.00186 0.00388 0.00143
O28 -0.00089 0.00231 -0.00284
Al1 -0.01327 -0.00569 -0.00467
Al2 -0.01197 0.06824 -0.02643
Al3 -0.00035 -0.00013 -0.00131
Al4 -0.00660 0.00517 -0.00183
Al5 0.00852 -0.02399 -0.00092
Al6 -0.00562 -0.01388 0.00001
Al7 0.00236 0.01125 0.00103
Al8 0.00200 0.00176 0.00180
Al9 0.03703 0.07424 0.01860
Al10 0.00411 -0.00289 0.00421
Al11 -0.00361 0.00110 -0.00424
Al12 -0.00266 -0.00635 0.00495
Al13 0.00333 0.00857 -0.00566
Al14 -0.02797 0.03878 0.00693
Al15 -0.00069 -0.00297 0.00262
Al16 0.00215 -0.00838 0.00136
Sc1 0.00176 -0.00378 0.00014
Y1 0.00259 0.00208 -0.00143
Hg1 -0.00101 -0.00317 -0.00452
Hg2 0.00359 0.00296 0.00545

O1 moved by 0.00192 -0.01488 0.00000
O1 -0.02166 0.27652 -0.02348
O2 -0.00297 -0.00118 -0.00283
O3 -0.00004 -0.00483 0.00013
O4 0.00038 -0.00241 -0.00066
O5 -0.00795 -0.03982 -0.00092
O6 0.00118 0.00190 -0.00032
O7 -0.00196 -0.00142 -0.00393
O8 0.02154 -0.01993 -0.00080
O9 -0.00907 -0.03472 0.00204
O10 0.00191 -0.01229 -0.02656
O11 -0.00053 0.00117 -0.00141
O12 0.00297 -0.00609 -0.00081
O13 0.00265 0.00046 -0.00266
O14 0.00058 0.00473 -0.00116
O15 0.00095 -0.00711 -0.00115
O16 -0.00123 0.00222 0.00273
O17 0.00737 0.01262 0.01220
O18 -0.00036 0.00298 0.00034
O19 -0.00585 0.00477 0.00304
O20 -0.00253 0.00132 0.00359
O21 -0.01794 -0.00659 0.03234
O22 0.02659 -0.02176 0.00299
O23 0.00568 -0.00354 0.00358
O24 -0.00075 -0.00150 0.00249
O25 -0.00182 -0.00112 -0.00073
O26 -0.00820 0.00406 -0.00272
O27 -0.00204 -0.00182 -0.00315
O28 0.00042 -0.00085 0.00083
Al1 0.00884 0.00591 0.00950
Al2 0.01618 -0.07467 0.03252
Al3 -0.00122 -0.00010 0.00205
Al4 0.00659 -0.00538 0.00323
Al5 -0.00717 0.02255 0.00029
Al6 0.00157 0.01367 0.00164
Al7 -0.00197 -0.01296 -0.00091
Al8 -0.00023 -0.00039 -0.00103
Al9 -0.03163 -0.07152 -0.01952
Al10 -0.00472 0.00337 -0.00680
Al11 -0.00190 -0.00003 -0.00586
Al12 0.00247 0.00803 -0.00364
Al13 -0.00714 -0.00951 0.00385
Al14 0.03001 -0.03857 -0.00567
Al15 -0.00015 0.00356 0.00049
Al16 -0.00213 0.00682 0.00591
Sc1 0.00025 -0.00006 0.00111
Y1 0.00152 -0.00116 -0.00150
Hg1 -0.00158 0.00208 0.00281
Hg2 0.00503 0.00261 -0.01141

O1 moved by -0.00174 -0.00203 0.01476
O1 0.03682 0.06314 -0.21405
O2 -0.00186 0.00210 0.00254
O3 -0.00194 -0.00107 -0.00130
O4 0.00070 -0.00127 0.00132
O5 -0.00118 -0.00040 -0.00791
O6 0.00240 0.00350 0.00367
O7 0.00132 0.00211 -0.00434
O8 -0.00337 0.00682 -0.00755
O9 -0.00146 -0.01106 -0.00388
O10 -0.00585 0.01996 0.02157
O11 -0.00054 -0.00163 0.01163
O12 0.00275 -0.00074 -0.00582
O13 -0.00260 0.00136 0.00453
O14 -0.00263 0.00356 -0.00026
O15 0.00077 -0.00159 -0.00228
O16 -0.00152 0.00063 0.00319
O17 0.03620 -0.00123 0.02935
O18 -0.00037 -0.00151 0.00816
O19 -0.01588 -0.00679 -0.00039
O20 -0.00351 0.00003 0.00843
O21 -0.03092 -0.03544 0.04561
O22 0.00479 -0.00567 -0.00798
O23 0.00466 -0.00340 0.00857
O24 -0.00228 -0.00225 -0.00062
O25 -0.00141 -0.00214 0.00292
O26 0.00527 0.00263 -0.00271
O27 0.00148 0.00318 0.00313
O28 0.00093 0.00024 0.00520
Al1 -0.00327 -0.00400 0.00465
Al2 0.00639 -0.04023 0.06455
Al3 -0.00035 -0.00236 -0.00032
Al4 -0.00259 -0.00451 -0.00836
Al5 -0.00006 -0.00033 0.01068
Al6 0.00001 0.00049 0.00932
Al7 0.00520 -0.00596 -0.01286
Al8 -0.00384 0.00412 -0.00473
Al9 0.01621 0.01222 0.04226
Al10 0.00163 0.00398 -0.00288
Al11 0.00069 0.00106 -0.01465
Al12 0.00537 0.01036 -0.00714
Al13 0.00783 -0.00562 -0.00132
Al14 -0.05744 -0.00162 0.05121
Al15 -0.00100 0.00058 0.00013
Al16 0.00224 -0.00580 -0.00161
Sc1 0.00015 -0.00241 -0.00727
Y1 -0.00243 0.00000 -0.00991
Hg1 -0.00036 -0.00115 -0.00266
Hg2 0.00479 0.00812 -0.00972

O1 moved by 0.00174 0.00203 -0.01476
O1 -0.03698 -0.05930 0.21487
O2 -0.00279 -0.00182 -0.00217
O3 0.00055 0.00144 0.00102
O4 0.00051 -0.00063 -0.00249
O5 -0.00121 -0.00030 0.00700
O6 -0.00150 -0.00336 -0.00691
O7 0.00023 -0.00257 0.00291
O8 0.00397 -0.00679 0.00805
O9 0.00208 0.01141 0.01025
O10 0.00211 -0.02186 -0.01888
O11 -0.00035 -0.00149 -0.01570
O12 -0.00088 0.00350 0.00092
O13 0.00155 0.00010 -0.00613
O14 0.00202 -0.00277 0.00122
O15 0.00199 0.00064 0.00009
O16 -0.00135 0.00406 -0.00280
O17 -0.03470 0.00355 -0.02671
O18 -0.00009 0.00157 -0.00790
O19 0.01613 0.00671 0.00239
O20 0.00390 0.00011 -0.00838
O21 0.02942 0.03397 -0.04448
O22 -0.00500 0.00642 0.00628
O23 0.00845 -0.00413 0.00261
O24 0.00201 0.00261 0.00198
O25 -0.00137 0.00056 -0.00559
O26 -0.00505 -0.00396 0.00353
O27 -0.00166 -0.00111 -0.00485
O28 -0.00136 0.00115 -0.00720
Al1 -0.00132 0.00434 0.00004
Al2 -0.00362 0.03742 -0.06230
Al3 -0.00122 0.00208 0.00109
Al4 0.00259 0.00421 0.00975
Al5 0.00136 -0.00110 -0.01107
Al6 -0.00395 -0.00070 -0.00748
Al7 -0.00479 0.00413 0.01291
Al8 0.00559 -0.00271 0.00548
Al9 -0.01466 -0.01195 -0.04560
Al10 -0.00231 -0.00359 0.00019
Al11 -0.00626 0.00003 0.00454
Al12 -0.00549 -0.00854 0.00843
Al13 -0.01165 0.00481 -0.00058
Al14 0.05700 0.00270 -0.05022
Al15 0.00018 0.00003 0.00303
Al16 -0.00223 0.00423 0.00891
Sc1 0.00187 -0.00145 0.00847
Y1 0.00661 0.00095 0.00696
Hg1 -0.00223 0.00007 0.00085
Hg2 0.00383 -0.00268 0.00373

O2 moved by 0.01500 0.00000 0.00001
O1 -0.00093 0.00041 0.00214
O2 -0.06250 0.02140 0.03142
O3 -0.00244 -0.00043 0.00065
O4 -0.00474 0.00065 0.00201
O5 0.00076 -0.00186 0.01265
O6 -0.00246 -0.00246 -0.00636
O7 0.00207 0.00080 -0.00210
O8 0.00333 0.00074 -0.00017
O9 0.00209 -0.00017 0.00530
O10 -0.00184 -0.00083 0.00164
O11 0.00073 0.00409 -0.00317
O12 0.00289 0.00127 -0.00095
O13 -0.00160 -0.00008 -0.00106
O14 -0.00027 -0.00047 -0.00072
O15 0.00585 0.00898 -0.01760
O16 -0.00474 -0.00032 0.00176
O17 0.00060 0.00072 0.00047
O18 0.00052 0.00002 -0.00138
O19 0.00171 -0.00003 0.00058
O20 -0.00221 -0.00042 0.00318
O21 -0.00183 0.00083 0.00061
O22 -0.00235 -0.00094 -0.00114
O23 0.01760 -0.00652 0.00711
O24 0.00042 0.00007 0.00019
O25 -0.00006 -0.00176 0.00047
O26 -0.00448 -0.01035 -0.01273
O27 0.00229 0.00175 -0.00024
O28 0.00124 0.00110 -0.00295
Al1 0.02974 -0.00227 -0.00907
Al2 -0.00208 -0.00218 -0.00156
Al3 -0.00045 -0.00142 0.00161
Al4 0.00046 -0.00170 0.00108
Al5 0.00106 0.00341 -0.00239
Al6 -0.00843 0.00001 0.00355
Al7 0.00158 -0.00022 0.00075
Al8 -0.00020 0.00292 0.00024
Al9 -0.00113 0.00031 -0.00146
Al10 0.00325 -0.00430 -0.00218
Al11 -0.00846 0.00139 -0.00669
Al12 0.00272 0.00044 0.00128
Al13 -0.00844 0.00222 0.00264
Al14 0.00493 0.00195 0.00332
Al15 -0.00175 -0.00010 -0.00116
Al16 -0.00128 0.00041 0.00464
Sc1 0.01832 -0.01142 -0.00744
Y1 0.01967 -0.00423 -0.00208
Hg1 -0.00676 -0.00559 0.00028
Hg2 0.00754 0.00418 -0.00490

O2 moved by -0.01500 0.00000 -0.00001
O1 -0.00011 -0.00079 0.00111
O2 0.05758 -0.02162 -0.03008
O3 0.00103 0.00083 -0.00088
O4 0.00599 -0.00254 -0.00303
O5 -0.00324 0.00101 -0.01344
O6 0.00343 0.00260 0.00318
O7 -0.00048 -0.00125 0.00073
O8 -0.00262 -0.00077 0.00064
O9 -0.00143 0.00057 0.00105
O10 -0.00187 -0.00144 0.00080
O11 -0.00167 -0.00713 -0.00064
O12 -0.00103 0.00149 -0.00391
O13 0.00047 0.00153 -0.00048
O14 -0.00035 0.00123 0.00172
O15 -0.00299 -0.01003 0.01554
O16 0.00189 0.00506 -0.00146
O17 0.00021 0.00163 0.00182
O18 -0.00101 0.00001 0.00162
O19 -0.00157 -0.00010 0.00136
O20 0.00262 0.00054 -0.00314
O21 0.00115 -0.00130 -0.00063
O22 0.00196 0.00179 -0.00064
O23 -0.00466 -0.00086 0.00403
O24 -0.00064 0.00031 0.00122
O25 -0.00268 0.00020 -0.00313
O26 0.00482 0.00899 0.01347
O27 -0.00247 0.00032 -0.00153
O28 -0.00170 0.00033 0.00090
Al1 -0.03393 0.00250 0.01204
Al2 0.00346 0.00320 0.00219
Al3 -0.00111 0.00113 -0.00091
Al4 -0.00049 0.00141 0.00028
Al5 0.00027 -0.00489 0.00188
Al6 0.00443 -0.00021 -0.00182
Al7 -0.00115 -0.00155 -0.00071
Al8 0.00189 -0.00151 0.00047
Al9 0.00267 0.00003 -0.00129
Al10 -0.00393 0.00468 -0.00040
Al11 0.00294 -0.00032 -0.00337
Al12 -0.00281 0.00134 0.00000
Al13 0.00466 -0.00314 -0.00457
Al14 -0.00309 -0.00110 -0.00195
Al15 0.00086 0.00069 0.00432
Al16 0.00133 -0.00197 0.00265
Sc1 -0.01668 0.00816 0.00909
Y1 -0.01539 0.00508 -0.00083
Hg1 0.00422 0.00450 -0.00205
Hg2 0.00115 0.00134 -0.00113

O2 moved by -0.00192 0.01488 0.00000
O1 0.00166 0.00133 0.00399
O2 0.02693 -0.20219 -0.05630
O3 -0.00128 -0.00163 0.00107
O4 0.00256 -0.01415 0.00117
O5 -0.00279 -0.00767 -0.00338
O6 0.00974 0.01022 0.01392
O7 0.00137 -0.00080 0.00015
O8 -0.00133 -0.00288 0.00185
O9 0.00138 0.00088 0.00283
O10 -0.00337 0.00030 0.00374
O11 0.01450 0.01296 -0.00203
O12 0.00045 -0.00013 -0.00274
O13 -0.01391 0.00128 0.01113
O14 -0.00169 0.00468 0.00430
O15 0.01118 -0.00326 -0.01543
O16 -0.00365 0.04142 -0.00120
O17 0.00215 0.00404 0.00403
O18 0.00096 0.00432 -0.00238
O19 -0.00049 0.00454 0.00095
O20 0.00480 0.00340 -0.01289
O21 0.00151 -0.00067 -0.00044
O22 -0.00068 0.00450 -0.00201
O23 -0.00303 -0.00367 0.00527
O24 -0.00006 -0.00289 -0.00009
O25 -0.00543 -0.00109 -0.00814
O26 -0.00997 0.01517 0.02996
O27 0.00091 -0.00171 -0.00001
O28 -0.00050 -0.00292 -0.00292
Al1 -0.00744 0.03932 0.00248
Al2 0.00023 0.00209 -0.00079
Al3 -0.00053 0.00223 -0.00642
Al4 -0.00565 -0.00172 -0.00118
Al5 0.00142 -0.00047 0.00005
Al6 -0.00555 0.00382 0.00297
Al7 -0.00012 -0.01036 -0.00089
Al8 0.00434 -0.00729 0.00146
Al9 0.00035 -0.00240 -0.00404
Al10 -0.00341 -0.01156 0.00868
Al11 -0.00303 -0.00027 0.00058
Al12 0.00015 0.00702 0.00284
Al13 0.00846 -0.00304 -0.00422
Al14 -0.00402 -0.00743 -0.00732
Al15 -0.00190 0.00609 0.00331
Al16 0.00256 0.00521 0.00177
Sc1 -0.00895 0.07357 0.03693
Y1 -0.00972 0.04023 -0.00432
Hg1 -0.00273 0.00667 -0.00091
Hg2 0.00357 -0.00510 -0.00529

O2 moved by 0.00192 -0.01488 0.00000
O1 -0.00270 -0.00174 -0.00078
O2 -0.03128 0.20227 0.06548
O3 -0.00010 0.00208 -0.00138
O4 -0.00136 0.01233 -0.00221
O5 0.00016 0.00689 0.00209
O6 -0.00901 -0.01022 -0.01742
O7 0.00020 0.00041 -0.00163
O8 0.00204 0.00280 -0.00142
O9 -0.00071 -0.00043 0.00343
O10 -0.00029 -0.00254 -0.00137
O11 -0.01510 -0.01597 -0.00171
O12 0.00135 0.00289 -0.00221
O13 0.01312 0.00021 -0.01289
O14 0.00109 -0.00392 -0.00339
O15 -0.00830 0.00260 0.01296
O16 0.00068 -0.03702 0.00177
O17 -0.00138 -0.00171 -0.00184
O18 -0.00145 -0.00428 0.00265
O19 0.00059 -0.00464 0.00100
O20 -0.00421 -0.00330 0.01262
O21 -0.00212 0.00015 0.00032
O22 0.00031 -0.00357 0.00025
O23 0.01604 -0.00398 0.00597
O24 -0.00017 0.00321 0.00139
O25 0.00253 -0.00059 0.00536
O26 0.01006 -0.01656 -0.02884
O27 -0.00108 0.00381 -0.00169
O28 0.00003 0.00432 0.00094
Al1 0.00293 -0.03893 0.00117
Al2 0.00120 -0.00094 0.00157
Al3 -0.00104 -0.00264 0.00734
Al4 0.00574 0.00136 0.00260
Al5 -0.00009 -0.00117 -0.00043
Al6 0.00148 -0.00399 -0.00104
Al7 0.00043 0.00860 0.00104
Al8 -0.00262 0.00877 -0.00056
Al9 0.00121 0.00269 0.00137
Al10 0.00291 0.01174 -0.01156
Al11 -0.00243 0.00142 -0.01074
Al12 -0.00034 -0.00514 -0.00146
Al13 -0.01221 0.00229 0.00234
Al14 0.00579 0.00829 0.00876
Al15 0.00108 -0.00540 -0.00011
Al16 -0.00259 -0.00687 0.00556
Sc1 0.01177 -0.08235 -0.04090
Y1 0.01254 -0.03398 -0.00068
Hg1 0.00021 -0.00771 -0.00091
Hg2 0.00501 0.01048 -0.00076

O2 moved by -0.00174 -0.00203 0.01476
O1 0.00217 0.00287 0.00438
O2 0.03318 -0.03157 -0.41745
O3 -0.00507 -0.00123 0.00965
O4 0.00220 -0.00009 0.03629
O5 0.01393 -0.00295 0.02369
O6 0.00706 0.00592 0.01017
O7 0.00206 -0.00092 0.00981
O8 -0.00151 0.00070 0.00130
O9 -0.00005 -0.00202 0.00450
O10 -0.00272 -0.00049 0.00686
O11 -0.00493 -0.00550 -0.00653
O12 0.00375 -0.00037 0.00519
O13 -0.01010 0.00160 0.00756
O14 -0.00206 0.00216 0.00816
O15 -0.01926 -0.01828 0.02671
O16 0.00370 -0.00147 -0.01932
O17 0.00251 0.00275 0.00684
O18 0.00030 0.00040 0.00073
O19 -0.00257 -0.00040 0.00024
O20 -0.00213 -0.00156 0.00520
O21 -0.00159 0.00119 0.00721
O22 0.00180 -0.00120 0.00070
O23 0.00525 -0.00238 -0.00174
O24 0.00080 -0.00101 0.00963
O25 0.00163 -0.00133 0.00091
O26 -0.01017 0.02332 0.02040
O27 0.00341 0.00126 0.00153
O28 -0.00384 -0.00098 0.00094
Al1 -0.02022 0.00482 0.24478
Al2 -0.00511 -0.00617 -0.01030
Al3 0.00219 -0.00513 -0.01388
Al4 -0.00439 -0.00103 -0.00482
Al5 -0.00299 0.00803 -0.01131
Al6 0.00646 -0.00068 -0.01289
Al7 0.00325 -0.00393 -0.00690
Al8 0.00112 -0.00175 -0.00773
Al9 0.00052 -0.00023 -0.00758
Al10 -0.00241 0.01609 0.00650
Al11 -0.00245 0.00121 -0.00049
Al12 0.00578 0.00730 -0.01191
Al13 0.00998 -0.00442 0.00492
Al14 -0.00364 -0.00553 -0.01167
Al15 -0.00971 0.00305 -0.00903
Al16 0.00332 0.00121 -0.00303
Sc1 -0.00812 0.03961 0.05459
Y1 0.00635 -0.02509 0.03164
Hg1 -0.00195 -0.00050 0.00484
Hg2 0.00422 0.00474 0.00079

O2 moved by 0.00174 0.00203 -0.01476
O1 -0.00318 -0.00322 -0.00115
O2 -0.03628 0.03210 0.39517
O3 0.00373 0.00162 -0.00988
O4 -0.00106 -0.00188 -0.03829
O5 -0.01618 0.00213 -0.02432
O6 -0.00615 -0.00578 -0.01339
O7 -0.00054 0.00042 -0.01122
O8 0.00222 -0.00071 -0.00091
O9 0.00069 0.00240 0.00175
O10 -0.00097 -0.00178 -0.00440
O11 0.00401 0.00235 0.00277
O12 -0.00186 0.00312 -0.01001
O13 0.00904 -0.00016 -0.00910
O14 0.00143 -0.00141 -0.00714
O15 0.02162 0.01704 -0.02846
O16 -0.00661 0.00621 0.01971
O17 -0.00170 -0.00041 -0.00454
O18 -0.00078 -0.00038 -0.00041
O19 0.00266 0.00023 0.00165
O20 0.00254 0.00170 -0.00507
O21 0.00092 -0.00164 -0.00719
O22 -0.00214 0.00203 -0.00249
O23 0.00790 -0.00522 0.01288
O24 -0.00105 0.00145 -0.00823
O25 -0.00441 -0.00023 -0.00350
O26 0.01025 -0.02440 -0.01953
O27 -0.00360 0.00080 -0.00320
O28 0.00343 0.00244 -0.00290
Al1 0.01441 -0.00319 -0.21637
Al2 0.00643 0.00713 0.01090
Al3 -0.00380 0.00495 0.01462
Al4 0.00442 0.00075 0.00611
Al5 0.00423 -0.00944 0.01077
Al6 -0.01035 0.00046 0.01461
Al7 -0.00286 0.00219 0.00690
Al8 0.00058 0.00317 0.00841
Al9 0.00104 0.00058 0.00487
Al10 0.00180 -0.01555 -0.00901
Al11 -0.00306 -0.00014 -0.00973
Al12 -0.00596 -0.00562 0.01317
Al13 -0.01366 0.00356 -0.00663
Al14 0.00543 0.00635 0.01300
Al15 0.00898 -0.00248 0.01213
Al16 -0.00333 -0.00277 0.01026
Sc1 0.01050 -0.04618 -0.05452
Y1 -0.00249 0.02724 -0.03472
Hg1 -0.00065 -0.00057 -0.00657
Hg2 0.00439 0.00075 -0.00674

O3 moved by 0.01500 0.00000 0.00001
O1 0.00009 -0.00078 0.00034
O2 -0.00404 -0.00067 -0.00460
O3 -0.30978 -0.01684 0.06663
O4 0.03092 -0.00503 -0.04318
O5 -0.00554 0.00556 -0.01271
O6 0.00262 0.00380 -0.00282
O7 0.02928 0.00914 0.00208
O8 0.00396 0.00154 -0.00243
O9 0.00643 -0.00214 0.00092
O10 0.02595 -0.03189 0.00777
O11 -0.00219 -0.00094 -0.00118
O12 0.05709 0.02145 -0.00615
O13 -0.01220 0.00002 0.00200
O14 -0.00499 0.00618 0.00141
O15 0.00219 -0.00093 0.00335
O16 -0.00145 0.00391 -0.00205
O17 0.00647 0.00145 0.00193
O18 0.00074 -0.00134 0.00319
O19 0.00089 0.00115 0.00168
O20 -0.00222 -0.00217 -0.00126
O21 -0.00650 0.00112 0.00055
O22 -0.00740 -0.00172 -0.00524
O23 0.00781 -0.00315 0.00550
O24 0.02326 -0.01207 0.00034
O25 0.00404 -0.00131 -0.00126
O26 -0.00077 -0.00118 0.00012
O27 0.00874 0.00094 0.00294
O28 -0.00153 0.01045 0.01799
Al1 0.00358 0.00198 0.00365
Al2 0.00131 -0.00898 0.00448
Al3 0.06002 0.02714 -0.01731
Al4 -0.01264 -0.00251 -0.00241
Al5 0.04923 -0.00208 -0.02455
Al6 -0.02027 0.00438 -0.00009
Al7 0.00950 0.00335 -0.00424
Al8 -0.00295 0.00295 0.00168
Al9 -0.00910 -0.00323 -0.00202
Al10 0.00213 -0.00245 -0.00223
Al11 -0.00637 -0.00176 -0.00683
Al12 0.03744 -0.00271 -0.00750
Al13 -0.00310 -0.00122 -0.00088
Al14 0.00702 0.00293 0.00132
Al15 -0.02458 0.00388 -0.00653
Al16 0.04776 -0.00320 0.01956
Sc1 0.00408 -0.00993 0.00863
Y1 0.00275 0.00448 0.00269
Hg1 -0.00215 -0.00032 -0.00091
Hg2 0.00439 0.00277 -0.00221

O3 moved by -0.01500 0.00000 -0.00001
O1 -0.00116 0.00038 0.00288
O2 -0.00059 0.00097 0.00496
O3 0.30520 0.02231 -0.06993
O4 -0.03007 0.00325 0.04295
O5 0.00296 -0.00647 0.01189
O6 -0.00166 -0.00369 -0.00036
O7 -0.02824 -0.00986 -0.00351
O8 -0.00325 -0.00154 0.00278
O9 -0.00579 0.00252 0.00529
O10 -0.02924 0.02879 -0.00522
O11 0.00132 -0.00216 -0.00262
O12 -0.05374 -0.01792 0.00116
O13 0.01113 0.00182 -0.00403
O14 0.00445 -0.00532 -0.00041
O15 0.00058 -0.00001 -0.00564
O16 -0.00141 0.00078 0.00240
O17 -0.00566 0.00088 0.00034
O18 -0.00126 0.00133 -0.00287
O19 -0.00076 -0.00130 0.00022
O20 0.00271 0.00232 0.00130
O21 0.00578 -0.00181 -0.00055
O22 0.00698 0.00273 0.00361
O23 0.00525 -0.00439 0.00564
O24 -0.02367 0.01282 0.00110
O25 -0.00684 -0.00024 -0.00133
O26 0.00097 -0.00015 0.00066
O27 -0.00895 0.00113 -0.00459
O28 0.00072 -0.00924 -0.02026
Al1 -0.00823 -0.00167 0.00108
Al2 0.00020 0.00994 -0.00377
Al3 -0.06505 -0.03184 0.02028
Al4 0.01266 0.00227 0.00364
Al5 -0.04503 -0.00006 0.02021
Al6 0.01629 -0.00462 0.00202
Al7 -0.00900 -0.00510 0.00422
Al8 0.00456 -0.00159 -0.00100
Al9 0.01066 0.00365 -0.00059
Al10 -0.00284 0.00287 -0.00038
Al11 0.00093 0.00293 -0.00326
Al12 -0.03771 0.00524 0.00920
Al13 -0.00063 0.00036 -0.00091
Al14 -0.00519 -0.00209 0.00004
Al15 0.02373 -0.00329 0.00950
Al16 -0.04409 0.00060 -0.00850
Sc1 -0.00220 0.00613 -0.00738
Y1 0.00134 -0.00359 -0.00563
Hg1 -0.00042 -0.00076 -0.00084
Hg2 0.00424 0.00272 -0.00378

O3 moved by -0.00192 0.01488 0.00000
O1 -0.00016 0.00498 0.00124
O2 -0.00272 -0.00169 -0.00100
O3 0.02206 -0.28613 -0.01942
O4 -0.00984 -0.01055 0.01264
O5 0.00436 0.00380 -0.01755
O6 0.00306 0.00058 -0.00345
O7 0.00405 -0.00578 -0.00099
O8 0.00074 0.00129 -0.00151
O9 -0.00112 -0.00310 0.00453
O10 -0.03607 0.02733 -0.00473
O11 -0.00106 0.00068 -0.00027
O12 0.01559 -0.00283 -0.00351
O13 0.00123 0.01769 -0.03900
O14 0.00365 0.02537 -0.00064
O15 0.00088 -0.00350 -0.00300
O16 -0.00097 0.00271 0.00188
O17 -0.00142 0.00759 0.00165
O18 -0.00097 0.00557 -0.00216
O19 0.00138 0.00091 0.00192
O20 -0.00173 0.00736 0.00168
O21 0.00096 0.03147 -0.00172
O22 -0.00048 0.00960 0.02184
O23 0.00703 -0.00366 0.00715
O24 -0.01480 0.01020 0.00291
O25 -0.00132 0.00139 0.00051
O26 -0.00046 0.00272 0.00041
O27 -0.00229 -0.00422 -0.00298
O28 0.01479 0.00901 0.02943
Al1 0.00184 -0.00063 0.00715
Al2 -0.00683 -0.00615 0.00338
Al3 0.02431 0.06386 -0.01347
Al4 0.00573 -0.00119 0.00684
Al5 -0.00691 0.03231 0.00821
Al6 -0.00030 0.00642 0.00577
Al7 0.00356 -0.01989 -0.00015
Al8 -0.00143 -0.01110 0.00225
Al9 0.00409 -0.00162 -0.00681
Al10 -0.00634 0.00367 -0.00510
Al11 -0.00519 -0.00673 -0.00846
Al12 -0.01386 0.06032 0.02136
Al13 -0.00236 -0.00275 -0.00157
Al14 0.00648 -0.01558 0.00043
Al15 0.00236 0.00612 -0.00129
Al16 -0.00994 0.03760 -0.00095
Sc1 -0.00477 0.00557 0.00530
Y1 0.00239 -0.00206 -0.00397
Hg1 -0.00211 0.00075 -0.00112
Hg2 0.00486 0.00231 -0.00363

O3 moved by 0.00192 -0.01488 0.00000
O1 -0.00085 -0.00534 0.00195
O2 -0.00192 0.00198 0.00133
O3 -0.01778 0.28228 0.01244
O4 0.01115 0.00853 -0.01386
O5 -0.00670 -0.00474 0.01654
O6 -0.00217 -0.00042 0.00024
O7 -0.00241 0.00540 -0.00041
O8 -0.00005 -0.00136 0.00196
O9 0.00175 0.00353 0.00180
O10 0.03315 -0.02997 0.00723
O11 0.00020 -0.00377 -0.00352
O12 -0.01400 0.00531 -0.00133
O13 -0.00226 -0.01628 0.03796
O14 -0.00447 -0.02512 0.00165
O15 0.00188 0.00253 0.00078
O16 -0.00189 0.00198 -0.00153
O17 0.00223 -0.00526 0.00062
O18 0.00049 -0.00553 0.00247
O19 -0.00127 -0.00104 0.00000
O20 0.00214 -0.00723 -0.00157
O21 -0.00150 -0.03126 0.00165
O22 0.00013 -0.00867 -0.02387
O23 0.00604 -0.00387 0.00401
O24 0.01419 -0.00973 -0.00150
O25 -0.00148 -0.00299 -0.00315
O26 0.00065 -0.00406 0.00033
O27 0.00209 0.00632 0.00124
O28 -0.01516 -0.00777 -0.03125
Al1 -0.00646 0.00098 -0.00238
Al2 0.00808 0.00729 -0.00269
Al3 -0.02919 -0.06615 0.01582
Al4 -0.00571 0.00083 -0.00551
Al5 0.00816 -0.03350 -0.00879
Al6 -0.00357 -0.00658 -0.00402
Al7 -0.00319 0.01804 0.00005
Al8 0.00321 0.01253 -0.00160
Al9 -0.00255 0.00190 0.00411
Al10 0.00567 -0.00329 0.00245
Al11 -0.00030 0.00786 -0.00164
Al12 0.01077 -0.05203 -0.01566
Al13 -0.00134 0.00190 -0.00025
Al14 -0.00470 0.01631 0.00107
Al15 -0.00310 -0.00547 0.00443
Al16 0.01016 -0.03894 0.00857
Sc1 0.00677 -0.00947 -0.00408
Y1 0.00173 0.00303 0.00103
Hg1 -0.00047 -0.00182 -0.00065
Hg2 0.00376 0.00318 -0.00239

O3 moved by -0.00174 -0.00203 0.01476
O1 -0.00314 -0.00136 0.00034
O2 -0.00130 0.00183 0.01099
O3 0.10242 0.03573 -0.31545
O4 -0.03867 0.00502 0.03221
O5 -0.01206 -0.02190 0.02867
O6 -0.00294 -0.00380 -0.00458
O7 0.00199 0.00127 -0.00843
O8 -0.00187 -0.00093 0.00166
O9 -0.00443 0.00183 0.00506
O10 -0.00302 0.00167 -0.01197
O11 -0.00130 0.00088 0.00187
O12 -0.01691 -0.00288 -0.01308
O13 0.00263 -0.03633 0.03733
O14 0.00177 0.00030 -0.00770
O15 0.00606 -0.00106 0.00453
O16 -0.00234 0.00012 0.00862
O17 -0.00116 0.00028 -0.00246
O18 0.00094 0.00116 -0.00196
O19 0.00145 0.00122 0.00231
O20 -0.00043 0.00076 -0.00338
O21 0.00069 -0.00760 -0.00722
O22 -0.00157 0.02408 0.02343
O23 0.00772 -0.00348 0.00950
O24 -0.00015 -0.00156 -0.00754
O25 -0.00139 0.00110 -0.00391
O26 0.00244 0.00011 0.00329
O27 -0.00101 -0.00054 -0.00450
O28 0.02119 0.02691 0.02982
Al1 -0.01028 0.00453 -0.01069
Al2 0.00707 0.00872 0.00621
Al3 -0.03877 -0.03579 0.05334
Al4 0.00194 0.00093 0.00762
Al5 -0.01479 -0.00283 0.04764
Al6 -0.00282 0.00035 0.00295
Al7 -0.00515 0.00594 0.01318
Al8 0.00167 0.00223 0.00729
Al9 0.00254 -0.00043 0.00168
Al10 -0.00781 -0.00197 -0.01258
Al11 -0.00672 -0.00555 -0.01116
Al12 -0.01305 0.01497 0.05028
Al13 -0.00303 -0.00046 -0.00533
Al14 0.00034 -0.00601 0.00698
Al15 0.00965 -0.00360 0.01658
Al16 0.00880 -0.00645 0.06042
Sc1 0.00730 0.00385 -0.01844
Y1 0.00309 -0.00296 -0.00940
Hg1 -0.00054 -0.00027 -0.00609
Hg2 0.00495 0.00196 -0.00794

O3 moved by 0.00174 0.00203 -0.01476
O1 0.00213 0.00100 0.00296
O2 -0.00336 -0.00152 -0.01067
O3 -0.10921 -0.03280 0.31625
O4 0.03897 -0.00672 -0.03276
O5 0.01001 0.02163 -0.03028
O6 0.00383 0.00391 0.00129
O7 -0.00024 -0.00163 0.00707
O8 0.00261 0.00089 -0.00117
O9 0.00516 -0.00144 0.00129
O10 -0.00085 -0.00378 0.01441
O11 0.00043 -0.00397 -0.00568
O12 0.01869 0.00560 0.00840
O13 -0.00352 0.03685 -0.03807
O14 -0.00237 0.00056 0.00869
O15 -0.00340 0.00012 -0.00679
O16 -0.00053 0.00455 -0.00829
O17 0.00196 0.00208 0.00475
O18 -0.00141 -0.00112 0.00219
O19 -0.00136 -0.00137 -0.00036
O20 0.00086 -0.00067 0.00333
O21 -0.00138 0.00705 0.00726
O22 0.00128 -0.02372 -0.02562
O23 0.00536 -0.00405 0.00165
O24 0.00008 0.00182 0.00890
O25 -0.00138 -0.00267 0.00120
O26 -0.00228 -0.00145 -0.00250
O27 0.00081 0.00260 0.00272
O28 -0.02130 -0.02501 -0.03146
Al1 0.00579 -0.00424 0.01547
Al2 -0.00577 -0.00774 -0.00573
Al3 0.03505 0.03325 -0.05235
Al4 -0.00190 -0.00124 -0.00616
Al5 0.02095 0.00034 -0.05273
Al6 -0.00114 -0.00057 -0.00138
Al7 0.00553 -0.00769 -0.01299
Al8 0.00000 -0.00077 -0.00646
Al9 -0.00100 0.00075 -0.00454
Al10 0.00723 0.00239 0.00998
Al11 0.00123 0.00667 0.00110
Al12 0.01252 -0.01180 -0.04869
Al13 -0.00067 -0.00039 0.00348
Al14 0.00145 0.00688 -0.00580
Al15 -0.01049 0.00419 -0.01328
Al16 -0.00583 0.00433 -0.05099
Sc1 -0.00526 -0.00771 0.01968
Y1 0.00104 0.00387 0.00651
Hg1 -0.00205 -0.00081 0.00434
Hg2 0.00365 0.00354 0.00192

O4 moved by 0.01500 0.00000 0.00001
O1 0.00078 0.00021 0.00192
O2 -0.00768 0.00141 0.00133
O3 0.02994 -0.00651 -0.03721
O4 -0.27443 0.02401 -0.03127
O5 -0.00004 0.00116 -0.00241
O6 -0.00637 0.00859 -0.00151
O7 0.00298 0.01078 0.01838
O8 0.00118 -0.00002 0.00153
O9 0.00290 0.00001 0.00500
O10 0.00487 -0.00057 0.00382
O11 -0.00117 -0.00021 -0.00051
O12 0.00898 0.00123 0.00077
O13 0.02382 -0.02707 0.00080
O14 -0.00309 -0.00210 -0.00110
O15 -0.00013 -0.00051 0.00034
O16 -0.00275 -0.00220 0.00327
O17 0.00202 0.00131 0.00257
O18 0.00557 0.00087 0.00046
O19 -0.00083 0.00044 0.00280
O20 -0.00548 0.00388 -0.00038
O21 -0.00003 0.00243 -0.00192
O22 -0.00018 -0.00142 -0.00288
O23 0.00793 -0.00308 0.00430
O24 -0.00646 -0.01195 0.01627
O25 0.01404 -0.01696 -0.00351
O26 -0.00058 -0.00108 0.00057
O27 0.04417 0.01452 0.00206
O28 0.03790 0.01455 0.00570
Al1 -0.00148 -0.00013 0.00264
Al2 -0.00269 -0.00005 -0.00026
Al3 0.03178 0.00708 0.00398
Al4 -0.00341 -0.01065 -0.00275
Al5 -0.00839 -0.00014 0.00534
Al6 -0.00397 0.00113 -0.00454
Al7 -0.00334 0.00271 0.00437
Al8 0.00678 0.00573 -0.00167
Al9 -0.00332 -0.00269 -0.00456
Al10 0.00190 -0.00016 -0.00205
Al11 -0.01344 -0.00567 -0.00703
Al12 0.03020 -0.00400 0.00066
Al13 -0.00125 -0.00018 -0.00132
Al14 0.00070 0.00103 0.00114
Al15 0.08214 -0.01534 0.01917
Al16 -0.02630 0.00568 0.00125
Sc1 0.02269 -0.00295 -0.00202
Y1 0.01255 0.00506 0.00322
Hg1 -0.00315 -0.00051 -0.00095
Hg2 0.00408 0.00231 -0.00371

O4 moved by -0.01500 0.00000 -0.00001
O1 -0.00180 -0.00059 0.00131
O2 0.00305 -0.00116 -0.00114
O3 -0.03105 0.00680 0.03627
O4 0.28382 -0.03023 0.03700
O5 -0.00241 -0.00198 0.00147
O6 0.00745 -0.00822 -0.00169
O7 -0.00124 -0.01123 -0.01981
O8 -0.00043 -0.00001 -0.00107
O9 -0.00220 0.00038 0.00132
O10 -0.00858 -0.00173 -0.00146
O11 0.00027 -0.00286 -0.00327
O12 -0.00710 0.00154 -0.00570
O13 -0.02457 0.02787 -0.00236
O14 0.00242 0.00285 0.00211
O15 0.00289 -0.00044 -0.00254
O16 -0.00004 0.00701 -0.00302
O17 -0.00118 0.00105 -0.00029
O18 -0.00604 -0.00084 -0.00018
O19 0.00096 -0.00057 -0.00088
O20 0.00586 -0.00390 0.00040
O21 -0.00066 -0.00289 0.00189
O22 -0.00021 0.00227 0.00108
O23 0.00515 -0.00444 0.00691
O24 0.00649 0.01215 -0.01470
O25 -0.01696 0.01577 0.00083
O26 0.00077 -0.00027 0.00020
O27 -0.04545 -0.01293 -0.00379
O28 -0.03757 -0.01270 -0.00759
Al1 -0.00308 0.00046 0.00214
Al2 0.00403 0.00103 0.00092
Al3 -0.03321 -0.00776 -0.00365
Al4 0.00326 0.01046 0.00417
Al5 0.00970 -0.00132 -0.00583
Al6 -0.00008 -0.00136 0.00625
Al7 0.00382 -0.00444 -0.00430
Al8 -0.00514 -0.00435 0.00244
Al9 0.00482 0.00300 0.00181
Al10 -0.00254 0.00056 -0.00053
Al11 0.00795 0.00670 -0.00318
Al12 -0.02917 0.00745 -0.00066
Al13 -0.00248 -0.00067 -0.00053
Al14 0.00113 -0.00020 0.00022
Al15 -0.09265 0.01927 -0.02039
Al16 0.02639 -0.00722 0.00613
Sc1 -0.02105 -0.00078 0.00312
Y1 -0.00853 -0.00413 -0.00618
Hg1 0.00059 -0.00057 -0.00087
Hg2 0.00455 0.00318 -0.00232

O4 moved by -0.00192 0.01488 0.00000
O1 -0.00005 0.00132 0.00155
O2 -0.00008 -0.01301 -0.00080
O3 -0.00893 -0.00891 0.00881
O4 0.06235 -0.21606 0.06102
O5 -0.00160 -0.00171 -0.00087
O6 0.01041 0.04703 0.00577
O7 0.01051 0.00060 0.01742
O8 -0.00241 0.00071 -0.00343
O9 0.00213 -0.00137 0.00442
O10 -0.00284 0.00013 0.00388
O11 0.00179 0.00036 0.00019
O12 -0.00324 -0.00282 -0.00423
O13 -0.03014 0.02503 0.00096
O14 -0.00255 0.00858 0.00261
O15 0.00187 -0.00313 -0.00280
O16 0.00126 0.01739 -0.00930
O17 0.00056 0.00770 0.00322
O18 -0.00106 0.00711 -0.00066
O19 0.00074 0.00169 0.00106
O20 0.00735 0.03843 -0.00213
O21 0.00297 0.00274 -0.00327
O22 -0.00044 0.00070 -0.00150
O23 0.00579 -0.00471 0.00868
O24 -0.01602 0.02135 -0.04585
O25 -0.02334 0.02051 0.00216
O26 0.00052 0.00025 -0.00058
O27 0.01075 -0.00598 0.00002
O28 0.00978 -0.00435 0.00011
Al1 -0.00314 0.00097 0.00531
Al2 0.00110 -0.00067 0.00189
Al3 0.00396 0.01304 -0.01595
Al4 -0.01116 -0.00445 -0.00277
Al5 0.00213 0.00131 -0.00060
Al6 0.00192 0.01297 0.00705
Al7 -0.00297 -0.01726 -0.00098
Al8 0.00904 -0.02569 -0.00192
Al9 -0.00120 -0.00400 -0.00377
Al10 -0.00136 0.00187 0.00185
Al11 0.00208 -0.00290 -0.01068
Al12 -0.01438 0.02735 0.00512
Al13 -0.00229 -0.00316 -0.00046
Al14 0.00098 -0.00349 0.00117
Al15 -0.02267 0.04514 -0.00768
Al16 0.00532 0.01106 0.00112
Sc1 -0.00966 0.02084 0.00675
Y1 0.00306 -0.01502 -0.02812
Hg1 -0.00134 0.00164 -0.00038
Hg2 0.00441 0.00092 -0.00333

O4 moved by 0.00192 -0.01488 0.00000
O1 -0.00098 -0.00169 0.00169
O2 -0.00462 0.01339 0.00093
O3 0.00705 0.00952 -0.00866
O4 -0.06259 0.21715 -0.05916
O5 -0.00083 0.00085 -0.00001
O6 -0.00990 -0.04814 -0.00916
O7 -0.00885 -0.00072 -0.01864
O8 0.00311 -0.00076 0.00388
O9 -0.00145 0.00178 0.00193
O10 -0.00082 -0.00230 -0.00147
O11 -0.00262 -0.00344 -0.00397
O12 0.00508 0.00553 -0.00059
O13 0.02990 -0.02396 -0.00260
O14 0.00195 -0.00782 -0.00172
O15 0.00088 0.00218 0.00063
O16 -0.00420 -0.01287 0.00980
O17 0.00021 -0.00535 -0.00102
O18 0.00058 -0.00708 0.00092
O19 -0.00065 -0.00181 0.00092
O20 -0.00670 -0.03753 0.00207
O21 -0.00360 -0.00326 0.00323
O22 0.00009 0.00021 -0.00022
O23 0.00726 -0.00284 0.00249
O24 0.01562 -0.02099 0.04647
O25 0.02012 -0.02198 -0.00480
O26 -0.00033 -0.00160 0.00137
O27 -0.01060 0.00829 -0.00174
O28 -0.01044 0.00562 -0.00220
Al1 -0.00146 -0.00062 -0.00059
Al2 0.00026 0.00175 -0.00127
Al3 -0.00450 -0.01650 0.01443
Al4 0.01131 0.00393 0.00420
Al5 -0.00076 -0.00281 -0.00002
Al6 -0.00591 -0.01311 -0.00541
Al7 0.00326 0.01551 0.00117
Al8 -0.00732 0.02727 0.00285
Al9 0.00270 0.00424 0.00098
Al10 0.00075 -0.00151 -0.00458
Al11 -0.00754 0.00410 0.00060
Al12 0.01589 -0.02359 -0.00522
Al13 -0.00141 0.00232 -0.00139
Al14 0.00078 0.00430 0.00017
Al15 0.02028 -0.04445 0.01014
Al16 -0.00536 -0.01278 0.00624
Sc1 0.01230 -0.02646 -0.00364
Y1 0.00104 0.01621 0.02514
Hg1 -0.00123 -0.00272 -0.00137
Hg2 0.00420 0.00455 -0.00272

O4 moved by -0.00174 -0.00203 0.01476
O1 -0.00017 -0.00029 0.00360
O2 0.00057 0.00386 0.03849
O3 -0.04562 0.00996 0.03188
O4 -0.00530 0.08064 -0.21752
O5 0.00066 -0.00251 0.00726
O6 -0.00181 -0.00931 -0.01637
O7 0.01942 0.02274 0.02453
O8 0.00227 -0.00138 0.00707
O9 0.00322 0.00013 0.00920
O10 -0.00262 0.00117 -0.00434
O11 0.00213 -0.00026 -0.00232
O12 0.00210 0.00073 -0.00363
O13 0.00684 -0.00102 -0.01512
O14 -0.00118 0.00039 -0.00238
O15 -0.00213 -0.00076 0.00785
O16 -0.00653 -0.00888 0.01348
O17 0.00162 0.00086 -0.00180
O18 -0.00139 -0.00011 -0.00303
O19 -0.00211 0.00085 0.00653
O20 0.00116 -0.00419 -0.01086
O21 -0.00274 -0.00382 0.00010
O22 0.00109 0.00261 0.00519
O23 0.00435 -0.00383 0.00684
O24 0.02140 -0.04146 0.04060
O25 -0.00450 0.00307 -0.01132
O26 -0.00089 0.00063 0.00661
O27 -0.01418 -0.00172 -0.01160
O28 -0.00215 0.00011 -0.01125
Al1 -0.00095 0.00022 -0.01329
Al2 -0.00043 0.00211 -0.00356
Al3 0.00061 -0.02259 0.02954
Al4 0.00033 -0.00071 0.01254
Al5 0.00671 -0.00264 -0.01174
Al6 -0.00804 -0.00216 -0.01530
Al7 0.00065 0.00180 0.00678
Al8 -0.00413 0.01298 0.01545
Al9 -0.00386 -0.00606 -0.00869
Al10 0.00167 -0.00039 -0.01315
Al11 -0.00174 0.00147 -0.00220
Al12 0.00328 0.00554 0.03487
Al13 0.00009 0.00049 -0.00704
Al14 0.00107 0.00055 -0.00433
Al15 0.01407 -0.01271 0.04982
Al16 0.00761 -0.00586 0.01893
Sc1 0.00421 -0.00143 0.02565
Y1 0.00205 -0.02040 -0.00347
Hg1 -0.00087 -0.00098 -0.00285
Hg2 0.00408 0.00254 -0.00557

O4 moved by 0.00174 0.00203 -0.01476
O1 -0.00085 -0.00008 -0.00033
O2 -0.00513 -0.00341 -0.03714
O3 0.04516 -0.00973 -0.03264
O4 0.00397 -0.08190 0.21820
O5 -0.00304 0.00168 -0.00809
O6 0.00272 0.00970 0.01299
O7 -0.01814 -0.02349 -0.02614
O8 -0.00158 0.00134 -0.00662
O9 -0.00255 0.00027 -0.00288
O10 -0.00103 -0.00345 0.00685
O11 -0.00297 -0.00282 -0.00151
O12 -0.00018 0.00203 -0.00113
O13 -0.00794 0.00261 0.01335
O14 0.00055 0.00036 0.00344
O15 0.00484 -0.00021 -0.00998
O16 0.00356 0.01333 -0.01292
O17 -0.00082 0.00148 0.00413
O18 0.00093 0.00012 0.00329
O19 0.00219 -0.00100 -0.00457
O20 -0.00079 0.00399 0.01089
O21 0.00207 0.00334 -0.00005
O22 -0.00144 -0.00176 -0.00692
O23 0.00869 -0.00369 0.00425
O24 -0.02217 0.04292 -0.03999
O25 0.00188 -0.00481 0.00856
O26 0.00106 -0.00193 -0.00579
O27 0.01426 0.00391 0.00978
O28 0.00142 0.00124 0.00917
Al1 -0.00362 0.00008 0.01789
Al2 0.00177 -0.00111 0.00412
Al3 -0.00155 0.02071 -0.03011
Al4 -0.00036 0.00033 -0.01129
Al5 -0.00544 0.00116 0.01118
Al6 0.00409 0.00197 0.01695
Al7 -0.00020 -0.00351 -0.00683
Al8 0.00580 -0.01151 -0.01492
Al9 0.00539 0.00637 0.00590
Al10 -0.00228 0.00080 0.01042
Al11 -0.00383 -0.00033 -0.00773
Al12 -0.00132 -0.00145 -0.03534
Al13 -0.00376 -0.00133 0.00521
Al14 0.00070 0.00027 0.00560
Al15 -0.01589 0.01354 -0.04663
Al16 -0.00763 0.00422 -0.01181
Sc1 -0.00151 -0.00440 -0.02246
Y1 0.00207 0.02127 0.00097
Hg1 -0.00171 -0.00012 0.00113
Hg2 0.00454 0.00296 -0.00043

O5 moved by 0.01500 0.00000 0.00001
O1 -0.00658 0.00563 0.00173
O2 -0.00029 -0.00108 0.01552
O3 -0.00486 0.00526 -0.01119
O4 0.00181 -0.00118 0.00140
O5 -0.35302 0.04793 -0.17653
O6 0.00206 0.00064 -0.00002
O7 0.00573 -0.00035 -0.00044
O8 0.04522 0.01433 -0.00552
O9 0.01867 -0.02002 0.00397
O10 -0.00434 -0.00310 0.00270
O11 -0.00227 -0.00330 -0.00225
O12 0.02129 -0.00673 0.02926
O13 -0.00250 0.00139 -0.00159
O14 0.00042 0.00042 -0.00098
O15 0.03362 0.01182 0.00308
O16 -0.00230 0.00377 0.00243
O17 0.00117 0.00386 0.00311
O18 -0.00089 -0.00071 -0.00004
O19 0.00580 0.00203 -0.00124
O20 0.00017 0.00018 0.00057
O21 -0.00592 -0.00541 -0.00749
O22 -0.00572 0.00784 -0.00407
O23 0.00939 -0.00238 0.00568
O24 0.00581 0.00039 0.00060
O25 0.00053 0.00059 0.00078
O26 0.01591 -0.01258 0.00462
O27 0.00141 -0.00163 0.00141
O28 -0.00257 0.00081 -0.00092
Al1 0.18734 -0.02913 0.10810
Al2 0.03326 0.00476 0.01161
Al3 -0.00348 -0.00153 0.00107
Al4 -0.00091 0.00070 -0.00040
Al5 0.04000 -0.02562 0.02009
Al6 -0.02520 0.00546 0.00653
Al7 0.00141 0.00053 0.00047
Al8 -0.00205 -0.00031 -0.00078
Al9 -0.00282 0.00280 -0.00284
Al10 -0.00177 -0.01167 -0.00410
Al11 -0.00253 -0.00013 -0.00580
Al12 0.00002 0.00188 0.00445
Al13 -0.01481 -0.00717 0.00387
Al14 0.00720 0.00606 0.00624
Al15 -0.00948 0.00012 -0.00408
Al16 0.00792 0.00286 0.00086
Sc1 0.00289 -0.00574 -0.00566
Y1 0.00214 0.00401 -0.00630
Hg1 -0.00251 -0.00076 0.00357
Hg2 0.00556 0.00448 -0.00140

O5 moved by -0.01500 0.00000 -0.00001
O1 0.00548 -0.00617 0.00150
O2 -0.00428 0.00138 -0.01527
O3 0.00364 -0.00476 0.01079
O4 -0.00056 -0.00071 -0.00259
O5 0.36262 -0.05411 0.18505
O6 -0.00115 -0.00052 -0.00321
O7 -0.00417 -0.00012 -0.00092
O8 -0.04345 -0.01391 0.00594
O9 -0.01790 0.02005 0.00236
O10 0.00062 0.00083 -0.00028
O11 0.00140 0.00023 -0.00154
O12 -0.01932 0.00938 -0.03367
O13 0.00146 0.00008 -0.00003
O14 -0.00100 0.00034 0.00197
O15 -0.03156 -0.01312 -0.00549
O16 -0.00054 0.00091 -0.00211
O17 -0.00040 -0.00151 -0.00082
O18 0.00039 0.00074 0.00030
O19 -0.00572 -0.00217 0.00318
O20 0.00030 -0.00005 -0.00057
O21 0.00542 0.00474 0.00727
O22 0.00548 -0.00679 0.00232
O23 0.00365 -0.00516 0.00543
O24 -0.00604 0.00000 0.00086
O25 -0.00331 -0.00216 -0.00343
O26 -0.01585 0.01154 -0.00397
O27 -0.00160 0.00369 -0.00312
O28 0.00210 0.00062 -0.00111
Al1 -0.20550 0.03306 -0.11433
Al2 -0.03075 -0.00182 -0.00922
Al3 0.00183 0.00122 -0.00031
Al4 0.00095 -0.00099 0.00175
Al5 -0.03924 0.02411 -0.02048
Al6 0.02136 -0.00560 -0.00492
Al7 -0.00103 -0.00225 -0.00037
Al8 0.00373 0.00171 0.00149
Al9 0.00446 -0.00245 0.00011
Al10 0.00101 0.01222 0.00147
Al11 -0.00297 0.00121 -0.00430
Al12 -0.00026 -0.00011 -0.00312
Al13 0.01118 0.00625 -0.00562
Al14 -0.00551 -0.00535 -0.00499
Al15 0.00868 0.00049 0.00722
Al16 -0.00784 -0.00444 0.00647
Sc1 -0.00091 0.00187 0.00692
Y1 0.00196 -0.00309 0.00343
Hg1 -0.00002 -0.00030 -0.00534
Hg2 0.00306 0.00100 -0.00462

O5 moved by -0.00192 0.01488 0.00000
O1 0.00965 0.03961 0.00823
O2 -0.00396 -0.00717 -0.00547
O3 0.00582 0.00466 -0.01921
O4 0.00201 -0.00199 -0.00290
O5 0.09220 -0.29026 0.09232
O6 0.00063 0.00133 -0.00128
O7 -0.00007 0.00145 -0.00360
O8 0.01064 -0.00616 0.00079
O9 -0.01933 0.02050 0.00021
O10 -0.00328 0.00553 0.00074
O11 0.00028 0.00023 -0.00309
O12 -0.00873 -0.00373 -0.01372
O13 -0.00026 0.00296 -0.00239
O14 -0.00141 0.00550 -0.00044
O15 0.01196 -0.00582 -0.00017
O16 -0.00112 0.00385 0.00254
O17 0.00351 0.00270 0.00456
O18 0.00073 0.00159 0.00178
O19 0.00063 0.00623 0.00144
O20 -0.00245 0.00023 0.00226
O21 -0.00699 0.01382 0.02830
O22 0.00459 0.03318 -0.00286
O23 0.00479 -0.00493 0.00312
O24 -0.00198 -0.00278 0.00150
O25 -0.00204 -0.00200 -0.00210
O26 -0.01910 0.01238 -0.00659
O27 -0.00022 0.00197 -0.00144
O28 -0.00010 -0.00214 -0.00192
Al1 -0.06179 0.04413 -0.03353
Al2 0.00077 0.04335 0.00560
Al3 -0.00386 -0.00503 0.00327
Al4 -0.00004 -0.00347 0.00031
Al5 -0.02484 0.12319 -0.04816
Al6 0.00160 0.00920 0.00295
Al7 0.00190 -0.00865 -0.00429
Al8 0.00094 0.00080 -0.00073
Al9 -0.00443 -0.01455 -0.00257
Al10 -0.00942 -0.00622 -0.00760
Al11 -0.00309 0.00160 -0.00464
Al12 0.00114 0.01225 -0.00136
Al13 0.00231 -0.00241 0.00237
Al14 0.01230 -0.02459 -0.00179
Al15 0.00204 0.00164 0.00363
Al16 0.00251 -0.00249 0.00820
Sc1 0.00009 -0.00034 0.00155
Y1 0.00282 -0.00120 0.00213
Hg1 -0.00181 0.00289 0.00027
Hg2 0.00434 -0.00084 -0.00616

O5 moved by 0.00192 -0.01488 0.00000
O1 -0.01041 -0.03917 -0.00488
O2 -0.00061 0.00743 0.00598
O3 -0.00724 -0.00414 0.01906
O4 -0.00080 0.00011 0.00176
O5 -0.10028 0.30073 -0.10323
O6 0.00027 -0.00119 -0.00193
O7 0.00166 -0.00186 0.00224
O8 -0.01015 0.00598 -0.00032
O9 0.02045 -0.02030 0.00615
O10 -0.00041 -0.00779 0.00178
O11 -0.00115 -0.00330 -0.00072
O12 0.01045 0.00663 0.00874
O13 -0.00080 -0.00149 0.00082
O14 0.00077 -0.00477 0.00150
O15 -0.00911 0.00505 -0.00198
O16 -0.00176 0.00086 -0.00225
O17 -0.00268 -0.00039 -0.00225
O18 -0.00121 -0.00156 -0.00149
O19 -0.00052 -0.00636 0.00047
O20 0.00287 -0.00012 -0.00222
O21 0.00628 -0.01429 -0.02797
O22 -0.00514 -0.03297 0.00114
O23 0.00829 -0.00262 0.00802
O24 0.00174 0.00316 -0.00013
O25 -0.00074 0.00041 -0.00056
O26 0.01892 -0.01366 0.00722
O27 0.00003 0.00012 -0.00028
O28 -0.00035 0.00356 -0.00008
Al1 0.05746 -0.04506 0.03828
Al2 0.00241 -0.04076 -0.00310
Al3 0.00228 0.00472 -0.00256
Al4 0.00003 0.00316 0.00100
Al5 0.02964 -0.13644 0.05507
Al6 -0.00563 -0.00950 -0.00120
Al7 -0.00150 0.00691 0.00432
Al8 0.00076 0.00066 0.00144
Al9 0.00590 0.01489 -0.00023
Al10 0.00896 0.00652 0.00506
Al11 -0.00244 -0.00050 -0.00548
Al12 -0.00128 -0.01046 0.00270
Al13 -0.00599 0.00165 -0.00421
Al14 -0.01045 0.02542 0.00300
Al15 -0.00282 -0.00105 -0.00045
Al16 -0.00251 0.00086 -0.00092
Sc1 0.00193 -0.00361 -0.00038
Y1 0.00130 0.00218 -0.00503
Hg1 -0.00076 -0.00397 -0.00207
Hg2 0.00427 0.00632 0.00023

O5 moved by -0.00174 -0.00203 0.01476
O1 -0.00181 -0.00609 -0.00679
O2 0.01030 0.00026 0.02410
O3 -0.01331 -0.01981 0.02979
O4 -0.00167 -0.00143 0.00682
O5 -0.14319 0.10868 -0.24673
O6 0.00111 0.00090 0.00167
O7 0.00104 -0.00228 -0.00208
O8 -0.00377 0.00063 -0.00896
O9 0.00272 -0.00221 -0.00439
O10 0.00013 -0.00322 0.00154
O11 -0.00091 -0.00087 0.00069
O12 0.03205 -0.00607 0.02551
O13 -0.00201 -0.00178 0.00710
O14 -0.00303 0.00101 0.00008
O15 0.00650 0.00110 -0.00946
O16 -0.00115 0.00341 0.00052
O17 0.00149 0.00300 0.00015
O18 0.00068 0.00005 0.00491
O19 0.00129 -0.00103 -0.00134
O20 -0.00242 -0.00006 0.00596
O21 -0.00814 0.02519 0.02141
O22 -0.00192 -0.00081 -0.00789
O23 0.00744 -0.00501 0.00682
O24 0.00056 0.00175 0.00062
O25 -0.00045 0.00076 0.00342
O26 0.00661 -0.00649 -0.00358
O27 0.00058 -0.00160 0.00551
O28 0.00057 0.00203 0.00650
Al1 0.08802 -0.02103 0.08656
Al2 0.00390 -0.00170 0.03840
Al3 0.00533 0.00546 -0.00477
Al4 -0.00156 0.00034 -0.00247
Al5 0.01908 -0.06995 0.06786
Al6 -0.00834 -0.00027 0.01285
Al7 0.00187 -0.00525 -0.00756
Al8 0.00148 -0.00099 -0.00233
Al9 0.00069 0.00196 0.00396
Al10 -0.00119 -0.00349 0.00269
Al11 -0.00202 0.00016 -0.01213
Al12 0.00703 -0.00135 -0.01209
Al13 -0.00382 0.00085 0.00053
Al14 0.00247 -0.00039 0.01289
Al15 -0.00767 0.00144 -0.00770
Al16 -0.00228 0.00463 -0.00919
Sc1 0.00300 -0.00868 -0.01367
Y1 -0.00009 0.00654 -0.00997
Hg1 0.00148 0.00093 -0.00462
Hg2 0.00327 0.00079 -0.00102

O5 moved by 0.00174 0.00203 -0.01476
O1 0.00073 0.00552 0.01001
O2 -0.01525 0.00006 -0.02411
O3 0.01160 0.01968 -0.02938
O4 0.00287 -0.00044 -0.00800
O5 0.14276 -0.10648 0.24352
O6 -0.00021 -0.00079 -0.00493
O7 0.00051 0.00182 0.00062
O8 0.00429 -0.00073 0.00948
O9 -0.00219 0.00272 0.01065
O10 -0.00380 0.00095 0.00084
O11 0.00003 -0.00221 -0.00448
O12 -0.02960 0.00871 -0.02993
O13 0.00098 0.00320 -0.00866
O14 0.00240 -0.00026 0.00086
O15 -0.00361 -0.00196 0.00739
O16 -0.00174 0.00126 -0.00012
O17 -0.00070 -0.00066 0.00207
O18 -0.00116 -0.00002 -0.00465
O19 -0.00119 0.00090 0.00329
O20 0.00286 0.00018 -0.00595
O21 0.00735 -0.02521 -0.02118
O22 0.00158 0.00183 0.00610
O23 0.00564 -0.00251 0.00439
O24 -0.00077 -0.00134 0.00072
O25 -0.00233 -0.00233 -0.00608
O26 -0.00641 0.00512 0.00447
O27 -0.00077 0.00366 -0.00725
O28 -0.00102 -0.00059 -0.00849
Al1 -0.09675 0.02189 -0.08254
Al2 -0.00153 0.00373 -0.03711
Al3 -0.00687 -0.00570 0.00556
Al4 0.00157 -0.00062 0.00385
Al5 -0.01621 0.06398 -0.06724
Al6 0.00434 0.00007 -0.01094
Al7 -0.00148 0.00352 0.00765
Al8 0.00022 0.00242 0.00310
Al9 0.00091 -0.00162 -0.00659
Al10 0.00058 0.00388 -0.00543
Al11 -0.00351 0.00092 0.00201
Al12 -0.00715 0.00305 0.01340
Al13 0.00008 -0.00167 -0.00245
Al14 -0.00072 0.00125 -0.01143
Al15 0.00685 -0.00085 0.01088
Al16 0.00227 -0.00620 0.01645
Sc1 -0.00101 0.00489 0.01492
Y1 0.00424 -0.00567 0.00703
Hg1 -0.00411 -0.00203 0.00284
Hg2 0.00538 0.00471 -0.00507

O6 moved by 0.01500 0.00000 0.00001
O1 0.00395 -0.00036 0.00411
O2 -0.00528 0.00926 0.00781
O3 0.00142 0.00312 -0.00292
O4 -0.00634 0.00829 -0.00244
O5 0.00039 -0.00003 0.00046
O6 -0.37379 -0.01797 -0.05991
O7 -0.00445 -0.01166 0.01195
O8 -0.00115 0.00148 0.00291
O9 0.00152 0.00028 0.00497
O10 0.00807 -0.00233 0.00318
O11 0.00249 -0.00012 -0.00268
O12 0.00289 0.00099 0.00032
O13 0.05665 0.02171 0.00224
O14 0.02323 -0.00890 -0.03501
O15 -0.00044 -0.00114 0.00109
O16 -0.00569 -0.00061 0.00497
O17 0.01007 0.01878 0.03343
O18 0.02744 0.00899 -0.00018
O19 -0.00213 -0.00059 0.00299
O20 0.01570 -0.02017 -0.00141
O21 0.00560 -0.00111 -0.00010
O22 0.00159 0.00215 -0.00228
O23 0.00562 -0.00325 0.00418
O24 -0.00405 -0.00165 -0.00135
O25 -0.00662 0.00737 -0.00253
O26 -0.00042 -0.00090 0.00024
O27 0.02354 -0.02000 0.00112
O28 0.00576 0.00212 -0.00009
Al1 -0.00249 0.00102 -0.00135
Al2 -0.00629 -0.00507 -0.00380
Al3 0.03853 0.00642 -0.00653
Al4 0.15248 -0.00906 0.03861
Al5 -0.00333 -0.00100 -0.00121
Al6 -0.00110 0.00263 -0.00135
Al7 -0.02232 0.00606 -0.00076
Al8 0.03856 -0.00387 -0.00272
Al9 -0.00145 0.00429 -0.00868
Al10 0.00198 0.00007 -0.00280
Al11 -0.00562 -0.00721 0.00018
Al12 -0.00298 0.00259 0.00479
Al13 0.00092 -0.00010 -0.00170
Al14 -0.00730 0.00139 0.00522
Al15 0.00904 0.00616 -0.00078
Al16 -0.01655 -0.00782 0.00651
Sc1 0.03546 0.00569 0.00865
Y1 0.00549 0.00204 -0.00421
Hg1 -0.00203 -0.00089 -0.00034
Hg2 0.00335 0.00294 -0.00275

O6 moved by -0.01500 0.00000 -0.00001
O1 -0.00495 -0.00002 -0.00086
O2 0.00064 -0.00891 -0.00744
O3 -0.00286 -0.00270 0.00266
O4 0.00748 -0.01044 0.00125
O5 -0.00282 -0.00081 -0.00137
O6 0.38933 0.01413 0.06440
O7 0.00620 0.01103 -0.01315
O8 0.00187 -0.00151 -0.00246
O9 -0.00081 0.00013 0.00136
O10 -0.01178 0.00007 -0.00085
O11 -0.00340 -0.00298 -0.00108
O12 -0.00100 0.00180 -0.00521
O13 -0.05613 -0.01956 -0.00367
O14 -0.02380 0.00954 0.03551
O15 0.00320 0.00018 -0.00328
O16 0.00281 0.00529 -0.00474
O17 -0.00909 -0.01651 -0.03139
O18 -0.02848 -0.00923 0.00048
O19 0.00225 0.00047 -0.00106
O20 -0.01519 0.01995 0.00142
O21 -0.00628 0.00065 0.00006
O22 -0.00198 -0.00128 0.00049
O23 0.00747 -0.00427 0.00698
O24 0.00382 0.00203 0.00275
O25 0.00398 -0.00880 -0.00015
O26 0.00060 -0.00044 0.00052
O27 -0.02398 0.02256 -0.00286
O28 -0.00624 -0.00066 -0.00191
Al1 -0.00207 -0.00069 0.00610
Al2 0.00761 0.00604 0.00441
Al3 -0.03905 -0.00498 0.00559
Al4 -0.16909 0.01051 -0.04336
Al5 0.00463 -0.00049 0.00074
Al6 -0.00291 -0.00277 0.00305
Al7 0.02288 -0.00775 0.00093
Al8 -0.03715 0.00512 0.00335
Al9 0.00292 -0.00396 0.00592
Al10 -0.00262 0.00033 0.00018
Al11 0.00003 0.00841 -0.01035
Al12 0.00293 -0.00081 -0.00352
Al13 -0.00464 -0.00076 -0.00014
Al14 0.00914 -0.00058 -0.00390
Al15 -0.00998 -0.00562 0.00396
Al16 0.01660 0.00615 0.00087
Sc1 -0.03356 -0.00905 -0.00672
Y1 -0.00131 -0.00114 0.00135
Hg1 -0.00055 -0.00020 -0.00147
Hg2 0.00528 0.00255 -0.00331

O6 moved by -0.00192 0.01488 0.00000
O1 0.00253 -0.00156 0.00500
O2 -0.00444 0.00885 0.00615
O3 0.00276 0.00079 -0.00309
O4 0.00998 0.04710 -0.00224
O5 -0.00084 0.00087 0.00053
O6 0.03148 -0.23157 -0.02523
O7 -0.00502 0.01229 -0.02849
O8 -0.00026 0.00262 0.00179
O9 -0.00279 -0.00025 0.00137
O10 -0.00275 -0.00659 -0.00172
O11 -0.00093 -0.00123 -0.00328
O12 0.00083 0.00628 -0.00364
O13 0.01182 -0.00612 -0.00347
O14 -0.01727 -0.00460 0.01743
O15 0.00199 0.00015 -0.00180
O16 -0.00302 -0.00549 -0.00280
O17 0.01903 0.00762 0.03247
O18 0.00977 -0.00285 -0.00040
O19 -0.00040 -0.00235 0.00161
O20 -0.02031 0.02428 0.00065
O21 -0.00100 0.00205 0.00191
O22 -0.00058 -0.00203 0.00014
O23 0.00692 -0.00192 0.00329
O24 -0.00175 0.00927 0.00178
O25 0.00329 0.03339 -0.00429
O26 0.00013 0.00082 0.00228
O27 -0.02617 0.01936 -0.00349
O28 0.00033 0.00720 -0.00074
Al1 -0.00224 -0.00145 -0.00140
Al2 -0.00242 -0.00789 -0.00392
Al3 -0.00011 0.04191 -0.00552
Al4 -0.04121 0.03713 -0.00749
Al5 0.00101 0.00002 0.00059
Al6 -0.00036 -0.00804 0.00326
Al7 0.00495 0.00889 0.00040
Al8 0.00305 0.02099 0.00119
Al9 0.00234 0.01316 -0.00254
Al10 -0.00134 0.00189 -0.00171
Al11 -0.00925 -0.00374 -0.00042
Al12 -0.00401 -0.01420 0.00354
Al13 -0.00125 -0.00069 -0.00229
Al14 0.00256 0.00073 -0.00293
Al15 0.00764 -0.02039 0.00261
Al16 0.00303 -0.00324 0.00884
Sc1 0.01369 0.02799 0.01294
Y1 0.00695 -0.01182 0.00780
Hg1 -0.00103 -0.00222 -0.00232
Hg2 0.00464 0.00460 -0.00230

O6 moved by 0.00192 -0.01488 0.00000
O1 -0.00354 0.00119 -0.00175
O2 -0.00016 -0.00862 -0.00583
O3 -0.00413 -0.00043 0.00282
O4 -0.00845 -0.04783 0.00110
O5 -0.00159 -0.00170 -0.00144
O6 -0.03417 0.23575 0.02646
O7 0.00655 -0.01280 0.02680
O8 0.00096 -0.00264 -0.00134
O9 0.00345 0.00064 0.00494
O10 -0.00092 0.00430 0.00418
O11 0.00009 -0.00182 -0.00049
O12 0.00102 -0.00353 -0.00125
O13 -0.01307 0.00743 0.00184
O14 0.01646 0.00556 -0.01629
O15 0.00076 -0.00111 -0.00041
O16 0.00010 0.01023 0.00316
O17 -0.01828 -0.00499 -0.03028
O18 -0.01017 0.00302 0.00067
O19 0.00051 0.00221 0.00032
O20 0.02130 -0.02447 -0.00065
O21 0.00036 -0.00247 -0.00197
O22 0.00022 0.00288 -0.00191
O23 0.00613 -0.00562 0.00791
O24 0.00151 -0.00891 -0.00049
O25 -0.00631 -0.03573 0.00174
O26 0.00006 -0.00215 -0.00150
O27 0.02553 -0.01719 0.00181
O28 -0.00076 -0.00578 -0.00126
Al1 -0.00233 0.00177 0.00615
Al2 0.00373 0.00883 0.00453
Al3 0.00013 -0.04090 0.00458
Al4 0.04165 -0.03825 0.00889
Al5 0.00029 -0.00146 -0.00109
Al6 -0.00361 0.00789 -0.00151
Al7 -0.00461 -0.01075 -0.00030
Al8 -0.00016 -0.02504 -0.00399
Al9 -0.00080 -0.01279 -0.00025
Al10 0.00070 -0.00149 -0.00091
Al11 0.00382 0.00474 -0.00974
Al12 0.00378 0.01598 -0.00213
Al13 -0.00247 -0.00017 0.00044
Al14 -0.00073 0.00007 0.00422
Al15 -0.00839 0.02111 0.00064
Al16 -0.00301 0.00176 -0.00156
Sc1 -0.01106 -0.03152 -0.01068
Y1 -0.00289 0.01279 -0.01094
Hg1 -0.00154 0.00115 0.00054
Hg2 0.00398 0.00088 -0.00372

O6 moved by -0.00174 -0.00203 0.01476
O1 0.00302 -0.00070 0.00656
O2 -0.00638 0.01279 0.01170
O3 -0.00265 -0.00225 -0.00268
O4 0.00033 -0.00134 -0.01379
O5 0.00010 -0.00011 0.00286
O6 -0.01638 -0.00090 -0.23540
O7 0.01135 -0.03305 0.03099
O8 -0.00080 0.00176 0.00507
O9 0.00440 -0.00039 0.00909
O10 -0.00045 -0.00350 -0.00374
O11 0.00064 -0.00154 -0.00149
O12 0.00261 0.00217 -0.00484
O13 0.00123 -0.00113 -0.01663
O14 -0.04281 0.01192 0.03559
O15 -0.00183 -0.00110 0.00564
O16 0.00281 -0.00397 0.02714
O17 0.02654 0.02838 0.03191
O18 -0.01198 -0.00279 -0.00760
O19 -0.00256 -0.00060 0.00823
O20 0.00295 -0.00162 -0.01060
O21 -0.00158 0.00421 -0.00319
O22 0.00096 -0.00245 0.00708
O23 0.00565 -0.00449 0.00754
O24 -0.00124 0.00029 -0.00322
O25 -0.00210 -0.01022 -0.00846
O26 0.00008 0.00128 0.00656
O27 -0.00561 0.00622 -0.01110
O28 -0.00130 0.00014 -0.00398
Al1 -0.00192 -0.00048 -0.00676
Al2 -0.00444 -0.00808 -0.00629
Al3 -0.00360 -0.00401 0.04778
Al4 0.02857 -0.00418 0.04695
Al5 -0.00025 0.00057 -0.00304
Al6 -0.00380 0.00816 -0.00754
Al7 0.00727 -0.00271 0.01570
Al8 -0.00093 -0.00478 0.03914
Al9 -0.00561 0.00165 -0.01418
Al10 0.00370 0.00024 -0.01591
Al11 -0.00056 0.00471 -0.00430
Al12 0.00003 0.00036 0.00759
Al13 -0.00048 -0.00059 -0.00769
Al14 0.00595 -0.00119 -0.01039
Al15 -0.00364 0.00429 0.01419
Al16 0.00095 -0.00028 0.01070
Sc1 0.01267 0.00068 0.03440
Y1 -0.00202 0.00702 -0.00060
Hg1 -0.00063 -0.00118 -0.00251
Hg2 0.00368 0.00281 -0.00645

O6 moved by 0.00174 0.00203 -0.01476
O1 -0.00401 0.00032 -0.00330
O2 0.00167 -0.01228 -0.01121
O3 0.00128 0.00267 0.00248
O4 0.00080 -0.00072 0.01256
O5 -0.00251 -0.00071 -0.00374
O6 0.01246 -0.00207 0.23508
O7 -0.01004 0.03327 -0.03299
O8 0.00150 -0.00179 -0.00461
O9 -0.00377 0.00079 -0.00279
O10 -0.00317 0.00122 0.00626
O11 -0.00149 -0.00154 -0.00234
O12 -0.00074 0.00059 0.00004
O13 -0.00246 0.00245 0.01492
O14 0.04310 -0.01149 -0.03526
O15 0.00457 0.00017 -0.00781
O16 -0.00554 0.00847 -0.02615
O17 -0.02616 -0.02653 -0.02982
O18 0.01161 0.00286 0.00779
O19 0.00263 0.00043 -0.00627
O20 -0.00269 0.00191 0.01060
O21 0.00094 -0.00472 0.00324
O22 -0.00129 0.00332 -0.00879
O23 0.00741 -0.00303 0.00356
O24 0.00100 0.00015 0.00468
O25 -0.00066 0.00883 0.00570
O26 0.00010 -0.00262 -0.00577
O27 0.00560 -0.00430 0.00935
O28 0.00087 0.00130 0.00198
Al1 -0.00267 0.00079 0.01144
Al2 0.00575 0.00903 0.00686
Al3 0.00498 0.00710 -0.05009
Al4 -0.02847 0.00386 -0.04493
Al5 0.00152 -0.00205 0.00248
Al6 -0.00014 -0.00840 0.00924
Al7 -0.00688 0.00100 -0.01579
Al8 0.00302 0.00477 -0.03917
Al9 0.00718 -0.00124 0.01138
Al10 -0.00428 0.00015 0.01317
Al11 -0.00500 -0.00365 -0.00568
Al12 -0.00013 0.00136 -0.00642
Al13 -0.00320 -0.00023 0.00585
Al14 -0.00418 0.00202 0.01168
Al15 0.00286 -0.00371 -0.01119
Al16 -0.00102 -0.00129 -0.00351
Sc1 -0.00949 -0.00320 -0.03175
Y1 0.00613 -0.00603 -0.00213
Hg1 -0.00194 0.00009 0.00077
Hg2 0.00492 0.00270 0.00047

O7 moved by 0.01500 0.00000 0.00001
O1 0.00148 0.00285 0.00282
O2 -0.00106 0.00090 0.00177
O3 0.02836 0.00729 0.00543
O4 0.00265 0.00916 0.02023
O5 0.00374 -0.00065 0.00035
O6 -0.00493 -0.00647 0.00774
O7 -0.28448 0.02671 -0.13412
O8 -0.00240 -0.00198 0.00190
O9 0.03279 -0.00615 0.04888
O10 0.02923 0.00993 -0.00614
O11 0.00072 -0.00064 -0.00100
O12 0.02357 -0.01872 -0.00231
O13 0.00633 -0.00057 0.00085
O14 0.01730 -0.01363 0.00394
O15 0.00189 0.00519 -0.01171
O16 -0.00107 0.00131 0.00103
O17 -0.00541 0.01072 -0.00076
O18 -0.00033 0.00233 -0.00174
O19 -0.00479 -0.00372 -0.00298
O20 0.00167 -0.00022 0.00212
O21 0.00577 -0.00077 -0.00097
O22 0.00674 0.00075 -0.00233
O23 0.00507 -0.00552 0.00514
O24 -0.00735 0.01128 0.00231
O25 -0.00462 -0.00190 -0.00185
O26 0.00051 -0.00054 -0.00016
O27 0.00642 -0.00187 -0.01794
O28 0.00444 0.00138 0.00130
Al1 -0.00648 -0.00240 0.00225
Al2 -0.00270 0.00349 -0.00332
Al3 0.10167 -0.01650 0.04566
Al4 0.00754 -0.01803 0.02157
Al5 -0.01996 0.00141 0.00391
Al6 0.03406 -0.00352 0.00777
Al7 -0.01037 -0.00557 0.00085
Al8 0.00882 0.00433 -0.00028
Al9 0.03205 -0.00197 0.00189
Al10 -0.00184 0.00300 0.00484
Al11 -0.00249 0.00040 -0.00525
Al12 -0.00483 -0.00757 -0.00134
Al13 0.00028 0.00132 -0.00052
Al14 -0.00863 -0.00020 0.00284
Al15 0.02163 0.01162 0.01161
Al16 -0.01602 0.00330 0.00349
Sc1 -0.00059 0.00032 -0.00561
Y1 0.00233 -0.00133 -0.00413
Hg1 -0.00062 0.00044 -0.00023
Hg2 0.00383 0.00100 -0.00770

O7 moved by -0.01500 0.00000 -0.00001
O1 -0.00246 -0.00322 0.00041
O2 -0.00359 -0.00060 -0.00141
O3 -0.02915 -0.00663 -0.00551
O4 -0.00157 -0.01095 -0.02126
O5 -0.00616 -0.00018 -0.00129
O6 0.00572 0.00662 -0.01099
O7 0.27928 -0.02406 0.12748
O8 0.00313 0.00192 -0.00144
O9 -0.03227 0.00667 -0.04352
O10 -0.03361 -0.01251 0.00875
O11 -0.00160 -0.00243 -0.00278
O12 -0.02195 0.02195 -0.00256
O13 -0.00739 0.00202 -0.00234
O14 -0.01774 0.01401 -0.00288
O15 0.00073 -0.00614 0.00953
O16 -0.00181 0.00338 -0.00068
O17 0.00631 -0.00817 0.00301
O18 -0.00013 -0.00231 0.00204
O19 0.00482 0.00367 0.00501
O20 -0.00127 0.00030 -0.00209
O21 -0.00642 0.00027 0.00095
O22 -0.00707 0.00011 0.00048
O23 0.00801 -0.00199 0.00603
O24 0.00693 -0.01124 -0.00102
O25 0.00185 0.00032 -0.00084
O26 -0.00035 -0.00081 0.00092
O27 -0.00655 0.00398 0.01636
O28 -0.00488 0.00007 -0.00325
Al1 0.00194 0.00275 0.00251
Al2 0.00396 -0.00251 0.00395
Al3 -0.09461 0.01381 -0.03857
Al4 -0.00777 0.01760 -0.02008
Al5 0.02106 -0.00291 -0.00426
Al6 -0.03790 0.00362 -0.00623
Al7 0.01075 0.00390 -0.00090
Al8 -0.00706 -0.00277 0.00102
Al9 -0.03130 0.00090 -0.00583
Al10 0.00129 -0.00262 -0.00739
Al11 -0.00305 0.00068 -0.00488
Al12 0.00482 0.00922 0.00258
Al13 -0.00398 -0.00219 -0.00133
Al14 0.01039 0.00110 -0.00139
Al15 -0.02260 -0.01074 -0.00808
Al16 0.01591 -0.00491 0.00367
Sc1 0.00263 -0.00418 0.00679
Y1 0.00181 0.00226 0.00121
Hg1 -0.00197 -0.00152 -0.00156
Hg2 0.00478 0.00449 0.00171

O7 moved by -0.00192 0.01488 0.00000
O1 0.00332 0.00115 0.00453
O2 -0.00147 -0.00042 -0.00066
O3 0.00498 -0.00513 0.00113
O4 0.01125 -0.00028 0.02166
O5 -0.00197 0.00123 -0.00243
O6 -0.01003 0.01202 -0.03580
O7 0.06290 -0.20521 0.04608
O8 -0.00182 0.00701 -0.00207
O9 -0.01137 -0.01136 -0.01060
O10 0.00746 -0.00528 -0.00043
O11 0.00010 -0.00093 -0.00166
O12 -0.02529 0.02098 -0.00428
O13 -0.00167 -0.00292 -0.00329
O14 -0.01857 0.01554 -0.00267
O15 0.00759 -0.00030 -0.01362
O16 -0.00265 0.00118 -0.00103
O17 0.01142 0.04913 -0.00007
O18 0.00219 0.00163 -0.00262
O19 -0.00276 0.00643 0.01850
O20 0.00116 0.00690 0.00203
O21 0.00019 0.00752 -0.00039
O22 -0.00206 -0.00338 0.00038
O23 0.00684 -0.00179 0.00706
O24 0.00662 0.05335 0.01275
O25 -0.00374 0.00535 0.00133
O26 -0.00034 0.00268 0.00090
O27 -0.00351 -0.00698 0.00450
O28 0.00032 0.00205 0.00090
Al1 -0.00445 -0.00434 0.00416
Al2 -0.00338 -0.01643 -0.00249
Al3 -0.02691 0.04339 -0.01563
Al4 -0.02419 -0.00141 0.02683
Al5 0.00467 0.00714 0.00227
Al6 -0.00220 0.02978 0.00068
Al7 0.00189 -0.00462 0.00548
Al8 0.01244 -0.02440 0.00025
Al9 -0.01211 0.02726 -0.00868
Al10 0.00215 0.01003 -0.00339
Al11 -0.00294 -0.00265 -0.00546
Al12 -0.01042 -0.00391 -0.00366
Al13 -0.00083 -0.00871 -0.00251
Al14 0.00303 -0.00268 -0.00419
Al15 0.01287 -0.01578 -0.03425
Al16 0.00243 0.00759 0.00080
Sc1 0.00324 0.01039 0.00534
Y1 0.00310 -0.00370 -0.00318
Hg1 -0.00152 -0.00084 -0.00070
Hg2 0.00401 0.00374 -0.00172

O7 moved by 0.00192 -0.01488 0.00000
O1 -0.00438 -0.00148 -0.00132
O2 -0.00318 0.00071 0.00099
O3 -0.00651 0.00540 -0.00140
O4 -0.00998 -0.00185 -0.02277
O5 -0.00048 -0.00211 0.00149
O6 0.01105 -0.01184 0.03302
O7 -0.05938 0.20162 -0.04374
O8 0.00252 -0.00705 0.00241
O9 0.01237 0.01153 0.01709
O10 -0.01105 0.00314 0.00284
O11 -0.00097 -0.00215 -0.00212
O12 0.02647 -0.01797 -0.00056
O13 0.00064 0.00440 0.00169
O14 0.01830 -0.01485 0.00372
O15 -0.00482 -0.00078 0.01138
O16 -0.00021 0.00352 0.00138
O17 -0.01099 -0.04793 0.00243
O18 -0.00268 -0.00157 0.00291
O19 0.00289 -0.00650 -0.01674
O20 -0.00070 -0.00676 -0.00191
O21 -0.00085 -0.00798 0.00038
O22 0.00170 0.00428 -0.00215
O23 0.00622 -0.00575 0.00409
O24 -0.00647 -0.05151 -0.01111
O25 0.00094 -0.00693 -0.00389
O26 0.00053 -0.00402 -0.00016
O27 0.00349 0.00893 -0.00638
O28 -0.00079 -0.00065 -0.00288
Al1 -0.00012 0.00470 0.00063
Al2 0.00482 0.01745 0.00325
Al3 0.02575 -0.04313 0.01668
Al4 0.02413 0.00063 -0.02541
Al5 -0.00338 -0.00851 -0.00270
Al6 -0.00288 -0.02598 -0.00208
Al7 -0.00151 0.00278 -0.00546
Al8 -0.01077 0.02570 0.00029
Al9 0.01230 -0.02842 0.00452
Al10 -0.00276 -0.00966 0.00069
Al11 -0.00255 0.00375 -0.00469
Al12 0.01017 0.00581 0.00483
Al13 -0.00289 0.00783 0.00074
Al14 -0.00126 0.00343 0.00557
Al15 -0.01376 0.01699 0.03731
Al16 -0.00240 -0.00910 0.00642
Sc1 -0.00122 -0.01429 -0.00408
Y1 0.00101 0.00466 0.00024
Hg1 -0.00105 -0.00022 -0.00104
Hg2 0.00461 0.00173 -0.00432

O7 moved by -0.00174 -0.00203 0.01476
O1 0.00115 0.00277 -0.00176
O2 -0.00400 0.00084 0.01052
O3 -0.00263 0.00004 -0.00847
O4 0.01783 0.01812 0.02417
O5 -0.00152 -0.00347 -0.00198
O6 0.01514 -0.02693 0.03213
O7 -0.09850 0.05137 -0.21716
O8 0.00240 -0.00284 -0.00109
O9 0.05109 -0.00588 0.03718
O10 -0.01110 -0.00335 -0.00753
O11 0.00027 -0.00084 0.00063
O12 0.00043 0.00251 -0.01404
O13 0.00240 0.00021 -0.00015
O14 0.00108 0.00037 -0.00783
O15 -0.01200 -0.01478 0.02175
O16 -0.00369 0.00081 0.00987
O17 -0.00285 -0.01000 -0.01044
O18 -0.00302 -0.00275 0.00148
O19 -0.00342 0.01685 0.01946
O20 0.00203 -0.00065 -0.00201
O21 0.00001 -0.00105 -0.00365
O22 -0.00060 0.00355 -0.00231
O23 0.00595 -0.00331 0.01049
O24 0.00029 -0.00412 -0.01162
O25 -0.00223 -0.00061 -0.00123
O26 -0.00186 -0.00079 0.00117
O27 -0.02419 0.00724 0.02143
O28 0.00041 0.00250 -0.00099
Al1 0.00398 0.00690 -0.00286
Al2 0.00174 0.00246 0.00802
Al3 0.03976 -0.01692 0.06241
Al4 0.02713 0.02908 -0.01062
Al5 -0.00637 0.00147 0.01358
Al6 -0.00793 0.00583 0.03239
Al7 0.00006 0.00170 0.00264
Al8 -0.00284 0.01039 0.00933
Al9 -0.00671 -0.01331 0.03149
Al10 0.01045 -0.00392 -0.01558
Al11 -0.00156 0.00133 -0.01121
Al12 -0.00349 -0.00288 0.01003
Al13 -0.00081 -0.00647 -0.00443
Al14 0.00155 -0.00119 0.00817
Al15 0.00872 -0.03205 0.00357
Al16 0.00777 -0.00477 0.01187
Sc1 -0.00489 -0.00282 -0.02025
Y1 0.00143 -0.00143 -0.01020
Hg1 -0.00044 -0.00043 -0.00525
Hg2 0.00351 0.00122 -0.01105

O7 moved by 0.00174 0.00203 -0.01476
O1 -0.00216 -0.00315 0.00505
O2 -0.00063 -0.00051 -0.01018
O3 0.00110 0.00032 0.00817
O4 -0.01623 -0.01960 -0.02493
O5 -0.00088 0.00265 0.00114
O6 -0.01382 0.02626 -0.03454
O7 0.09987 -0.05337 0.21698
O8 -0.00171 0.00282 0.00159
O9 -0.05140 0.00636 -0.03138
O10 0.00749 0.00113 0.00983
O11 -0.00114 -0.00224 -0.00443
O12 0.00160 0.00011 0.00919
O13 -0.00341 0.00123 -0.00153
O14 -0.00187 0.00050 0.00875
O15 0.01503 0.01418 -0.02444
O16 0.00084 0.00387 -0.00951
O17 0.00374 0.01262 0.01259
O18 0.00252 0.00277 -0.00125
O19 0.00356 -0.01734 -0.01784
O20 -0.00158 0.00076 0.00194
O21 -0.00068 0.00059 0.00363
O22 0.00024 -0.00272 0.00059
O23 0.00712 -0.00422 0.00065
O24 -0.00056 0.00414 0.01289
O25 -0.00055 -0.00096 -0.00150
O26 0.00207 -0.00053 -0.00035
O27 0.02344 -0.00501 -0.02260
O28 -0.00088 -0.00105 -0.00107
Al1 -0.00862 -0.00664 0.00757
Al2 -0.00043 -0.00146 -0.00754
Al3 -0.03894 0.01627 -0.06101
Al4 -0.02705 -0.02933 0.01243
Al5 0.00763 -0.00296 -0.01424
Al6 0.00307 -0.00317 -0.03277
Al7 0.00036 -0.00347 -0.00246
Al8 0.00453 -0.00889 -0.00837
Al9 0.00745 0.01280 -0.03511
Al10 -0.01118 0.00438 0.01301
Al11 -0.00396 -0.00025 0.00113
Al12 0.00338 0.00465 -0.00859
Al13 -0.00290 0.00564 0.00255
Al14 0.00027 0.00202 -0.00696
Al15 -0.00962 0.03273 0.00014
Al16 -0.00769 0.00317 -0.00439
Sc1 0.00683 -0.00108 0.02143
Y1 0.00269 0.00235 0.00729
Hg1 -0.00211 -0.00067 0.00344
Hg2 0.00510 0.00429 0.00506

O8 moved by 0.01500 0.00000 0.00001
O1 0.02055 -0.01838 -0.00212
O2 0.00066 -0.00117 -0.00159
O3 0.00292 0.00106 -0.00183
O4 0.00141 -0.00362 0.00111
O5 0.04255 0.01551 0.00292
O6 -0.00106 -0.00075 -0.00307
O7 -0.00200 -0.00277 0.00071
O8 -0.25243 -0.03937 0.08770
O9 -0.00485 0.00518 0.00396
O10 -0.00076 -0.00123 -0.00100
O11 0.00041 -0.00065 -0.00100
O12 0.00136 0.01496 -0.02271
O13 0.00105 0.00112 -0.00136
O14 0.00093 0.00180 0.00188
O15 0.02394 -0.02130 -0.00613
O16 -0.00014 0.00242 -0.00167
O17 -0.00421 -0.00517 -0.00632
O18 -0.00035 0.00075 -0.00098
O19 -0.00605 0.00177 0.00193
O20 0.00240 0.00168 0.00067
O21 0.00512 -0.00053 -0.00331
O22 0.00580 0.00126 0.00146
O23 -0.00021 -0.00207 -0.00145
O24 0.00714 -0.00408 0.02525
O25 -0.00345 -0.00074 -0.00186
O26 0.03108 0.01252 -0.00473
O27 -0.00202 0.00198 -0.00249
O28 0.00069 0.00028 -0.00260
Al1 -0.02577 0.00596 -0.00018
Al2 0.04179 -0.00642 -0.01093
Al3 -0.00171 0.00001 0.00022
Al4 0.00106 0.00076 0.00252
Al5 -0.00214 -0.01041 0.00151
Al6 0.04299 -0.02809 0.01039
Al7 -0.00266 -0.00115 0.00163
Al8 0.00560 -0.00489 -0.00202
Al9 0.00927 0.00629 -0.00106
Al10 -0.00387 0.00422 -0.00023
Al11 -0.00013 0.00012 -0.00256
Al12 -0.00794 0.00111 0.00022
Al13 0.07430 0.07286 -0.06404
Al14 -0.01388 -0.00421 -0.00502
Al15 0.00886 0.00416 0.00163
Al16 -0.00382 -0.00286 0.00733
Sc1 0.00018 -0.00113 0.00280
Y1 -0.00035 -0.00061 0.00239
Hg1 0.00388 0.00148 -0.00223
Hg2 0.00379 0.00239 -0.00368

O8 moved by -0.01500 0.00000 -0.00001
O1 -0.02179 0.01843 0.00543
O2 -0.00529 0.00145 0.00185
O3 -0.00429 -0.00066 0.00164
O4 -0.00020 0.00173 -0.00227
O5 -0.04611 -0.01688 -0.00378
O6 0.00194 0.00087 -0.00017
O7 0.00354 0.00232 -0.00210
O8 0.25904 0.03657 -0.09000
O9 0.00558 -0.00463 0.00229
O10 -0.00290 -0.00101 0.00346
O11 -0.00126 -0.00240 -0.00280
O12 0.00065 -0.01219 0.01788
O13 -0.00208 0.00034 -0.00019
O14 -0.00157 -0.00104 -0.00086
O15 -0.02098 0.01989 0.00382
O16 -0.00272 0.00227 0.00198
O17 0.00510 0.00739 0.00849
O18 -0.00013 -0.00072 0.00126
O19 0.00610 -0.00198 0.00002
O20 -0.00197 -0.00156 -0.00062
O21 -0.00578 0.00007 0.00335
O22 -0.00615 -0.00040 -0.00323
O23 0.01320 -0.00552 0.01269
O24 -0.00741 0.00442 -0.02357
O25 0.00065 -0.00084 -0.00077
O26 -0.03031 -0.01346 0.00529
O27 0.00183 0.00010 0.00078
O28 -0.00112 0.00114 0.00062
Al1 0.02113 -0.00559 0.00506
Al2 -0.04536 0.00893 0.01566
Al3 0.00014 -0.00028 0.00050
Al4 -0.00106 -0.00104 -0.00116
Al5 0.00329 0.00900 -0.00210
Al6 -0.04713 0.02656 -0.00794
Al7 0.00305 -0.00063 -0.00163
Al8 -0.00385 0.00632 0.00275
Al9 -0.00777 -0.00600 -0.00169
Al10 0.00329 -0.00377 -0.00236
Al11 -0.00542 0.00099 -0.00759
Al12 0.00781 0.00067 0.00102
Al13 -0.07825 -0.07084 0.06000
Al14 0.01565 0.00496 0.00626
Al15 -0.00964 -0.00356 0.00153
Al16 0.00380 0.00125 -0.00006
Sc1 0.00179 -0.00272 -0.00156
Y1 0.00449 0.00152 -0.00524
Hg1 -0.00644 -0.00253 0.00044
Hg2 0.00483 0.00306 -0.00231

O8 moved by -0.00192 0.01488 0.00000
O1 -0.02730 0.01897 0.00850
O2 -0.00195 -0.00241 0.00081
O3 0.00038 0.00163 -0.00043
O4 0.00050 0.00015 -0.00208
O5 0.00727 -0.00665 0.00087
O6 0.00213 0.00299 0.00093
O7 -0.00079 0.00689 -0.00298
O8 -0.00951 -0.34956 0.15106
O9 0.00607 0.03404 -0.00056
O10 -0.00247 0.00461 0.00191
O11 -0.00136 0.00032 -0.00313
O12 0.01271 0.00999 -0.02570
O13 0.00022 0.00205 0.00062
O14 0.00097 0.00151 0.00256
O15 -0.01910 0.01671 0.00614
O16 -0.00016 0.00527 -0.00086
O17 -0.00301 0.01472 0.02444
O18 -0.00158 0.00047 0.00162
O19 0.00821 0.02902 -0.00523
O20 -0.00050 -0.00147 -0.00111
O21 -0.00234 -0.00419 0.00322
O22 -0.00021 0.00762 -0.00126
O23 0.00865 -0.00647 -0.00636
O24 -0.00713 -0.00520 -0.01215
O25 -0.00037 -0.00274 -0.00411
O26 0.00761 -0.00589 -0.00234
O27 -0.00109 0.00332 -0.00184
O28 0.00068 -0.00118 -0.00221
Al1 0.00166 0.01196 0.00015
Al2 -0.00858 0.03786 -0.00140
Al3 -0.00084 -0.00381 0.00044
Al4 0.00193 -0.00741 -0.00361
Al5 -0.00841 -0.00569 0.00087
Al6 -0.03648 0.08967 -0.03020
Al7 0.00085 -0.00171 -0.00188
Al8 -0.00529 0.00683 -0.00394
Al9 0.00803 -0.02444 -0.00560
Al10 -0.00558 -0.01463 -0.00066
Al11 -0.00040 0.00160 -0.00167
Al12 0.00251 0.00288 0.00168
Al13 0.06356 0.13734 -0.08936
Al14 0.00570 -0.00164 -0.00452
Al15 0.00210 -0.00016 0.00746
Al16 -0.00268 -0.00537 0.00613
Sc1 -0.00030 -0.00408 0.00001
Y1 -0.00022 0.00090 0.00148
Hg1 0.00089 0.00675 -0.00187
Hg2 0.00496 -0.00135 -0.00378

O8 moved by 0.00192 -0.01488 0.00000
O1 0.02580 -0.01918 -0.00518
O2 -0.00269 0.00273 -0.00047
O3 -0.00175 -0.00120 0.00019
O4 0.00071 -0.00200 0.00090
O5 -0.00942 0.00602 -0.00177
O6 -0.00122 -0.00286 -0.00414
O7 0.00236 -0.00733 0.00167
O8 0.00073 0.35431 -0.15063
O9 -0.00565 -0.03440 0.00695
O10 -0.00123 -0.00687 0.00058
O11 0.00049 -0.00340 -0.00067
O12 -0.01093 -0.00710 0.02100
O13 -0.00127 -0.00058 -0.00220
O14 -0.00158 -0.00077 -0.00155
O15 0.02232 -0.01782 -0.00841
O16 -0.00268 -0.00059 0.00115
O17 0.00377 -0.01236 -0.02189
O18 0.00110 -0.00044 -0.00133
O19 -0.00788 -0.02864 0.00697
O20 0.00093 0.00157 0.00113
O21 0.00168 0.00368 -0.00323
O22 -0.00015 -0.00675 -0.00052
O23 0.00444 -0.00116 0.01757
O24 0.00677 0.00571 0.01338
O25 -0.00241 0.00116 0.00146
O26 -0.00754 0.00445 0.00313
O27 0.00089 -0.00123 0.00013
O28 -0.00113 0.00262 0.00021
Al1 -0.00634 -0.01172 0.00457
Al2 0.00945 -0.03706 0.00244
Al3 -0.00076 0.00352 0.00027
Al4 -0.00191 0.00713 0.00494
Al5 0.00979 0.00408 -0.00143
Al6 0.03731 -0.09903 0.03735
Al7 -0.00045 -0.00003 0.00191
Al8 0.00698 -0.00533 0.00469
Al9 -0.00641 0.02474 0.00269
Al10 0.00484 0.01502 -0.00190
Al11 -0.00515 -0.00050 -0.00847
Al12 -0.00260 -0.00112 -0.00038
Al13 -0.06201 -0.13344 0.08152
Al14 -0.00390 0.00254 0.00587
Al15 -0.00292 0.00070 -0.00430
Al16 0.00268 0.00376 0.00116
Sc1 0.00229 0.00019 0.00122
Y1 0.00436 0.00005 -0.00440
Hg1 -0.00344 -0.00785 0.00004
Hg2 0.00367 0.00682 -0.00214

O8 moved by -0.00174 -0.00203 0.01476
O1 -0.00087 0.00041 -0.00667
O2 -0.00317 0.00224 0.00162
O3 -0.00390 -0.00217 0.00096
O4 0.00179 -0.00420 0.00591
O5 -0.01379 -0.00183 -0.01102
O6 0.00306 0.00166 0.00364
O7 0.00302 -0.00286 -0.00202
O8 0.12089 0.21027 -0.28544
O9 0.00013 -0.01027 -0.00541
O10 -0.00447 -0.00358 0.00216
O11 0.00209 0.00047 0.00030
O12 -0.02129 -0.03215 0.03955
O13 -0.00006 0.00084 0.00505
O14 0.00099 0.00186 0.00007
O15 -0.00452 0.00535 -0.00662
O16 -0.00171 0.00028 0.00179
O17 -0.00440 0.02374 0.01875
O18 -0.00114 -0.00127 0.00600
O19 0.00005 -0.00960 -0.00487
O20 0.00119 0.00189 0.00659
O21 -0.00250 0.00228 -0.00010
O22 -0.00304 -0.00124 -0.00442
O23 0.00337 -0.01356 0.03127
O24 0.02267 -0.00330 0.02831
O25 -0.00357 0.00034 0.01047
O26 -0.01515 -0.00571 -0.00515
O27 -0.00004 -0.00216 0.00711
O28 -0.00061 0.00189 0.00714
Al1 0.00570 -0.00475 0.00700
Al2 -0.01335 -0.00459 0.04165
Al3 -0.00313 0.00158 -0.00281
Al4 0.00252 -0.00245 -0.00783
Al5 0.00864 0.00798 0.00932
Al6 0.00876 -0.04260 0.05241
Al7 0.00095 -0.00194 -0.00494
Al8 -0.00366 -0.00495 -0.01095
Al9 -0.00139 -0.00047 0.01075
Al10 0.00281 0.00237 0.00052
Al11 -0.00646 0.00263 -0.01993
Al12 -0.00637 0.00089 -0.00665
Al13 -0.08344 -0.12297 0.12079
Al14 0.00427 0.00154 0.01018
Al15 -0.00496 0.00372 -0.01378
Al16 0.00771 0.00615 -0.01014
Sc1 -0.00200 -0.00172 -0.00860
Y1 0.00542 0.00112 -0.00997
Hg1 -0.00189 -0.00100 -0.00392
Hg2 0.00479 -0.00015 0.00201

O8 moved by 0.00174 0.00203 -0.01476
O1 0.00005 -0.00096 0.00987
O2 -0.00147 -0.00196 -0.00121
O3 0.00248 0.00256 -0.00125
O4 -0.00058 0.00231 -0.00708
O5 0.01157 0.00111 0.01005
O6 -0.00216 -0.00154 -0.00689
O7 -0.00144 0.00242 0.00057
O8 -0.12408 -0.21765 0.28740
O9 0.00058 0.01082 0.01162
O10 0.00077 0.00128 0.00021
O11 -0.00301 -0.00356 -0.00408
O12 0.02258 0.03412 -0.04346
O13 -0.00100 0.00060 -0.00667
O14 -0.00162 -0.00112 0.00088
O15 0.00709 -0.00615 0.00458
O16 -0.00118 0.00444 -0.00139
O17 0.00515 -0.02106 -0.01636
O18 0.00065 0.00132 -0.00575
O19 0.00005 0.00942 0.00692
O20 -0.00075 -0.00175 -0.00658
O21 0.00185 -0.00273 0.00003
O22 0.00267 0.00211 0.00264
O23 0.00989 0.00642 -0.02076
O24 -0.02241 0.00361 -0.02665
O25 0.00083 -0.00191 -0.01320
O26 0.01531 0.00439 0.00613
O27 -0.00012 0.00419 -0.00881
O28 0.00012 -0.00045 -0.00915
Al1 -0.01029 0.00512 -0.00239
Al2 0.01125 0.00643 -0.03895
Al3 0.00156 -0.00184 0.00360
Al4 -0.00252 0.00216 0.00922
Al5 -0.00732 -0.00944 -0.00966
Al6 -0.01145 0.03952 -0.05004
Al7 -0.00054 0.00018 0.00504
Al8 0.00533 0.00635 0.01175
Al9 0.00298 0.00086 -0.01337
Al10 -0.00341 -0.00205 -0.00322
Al11 0.00103 -0.00158 0.00991
Al12 0.00625 0.00087 0.00798
Al13 0.08557 0.13146 -0.12769
Al14 -0.00251 -0.00071 -0.00874
Al15 0.00406 -0.00311 0.01693
Al16 -0.00765 -0.00768 0.01742
Sc1 0.00403 -0.00214 0.00980
Y1 -0.00138 -0.00019 0.00702
Hg1 -0.00071 -0.00013 0.00196
Hg2 0.00382 0.00564 -0.00811

O9 moved by 0.01500 0.00000 0.00001
O1 -0.00661 0.00874 0.00028
O2 -0.00055 0.00143 0.00015
O3 0.00543 -0.00045 -0.00432
O4 0.00316 0.00119 0.00296
O5 0.01698 -0.01791 0.00178
O6 0.00162 -0.00294 0.00228
O7 0.03339 -0.00809 0.05467
O8 -0.00490 0.00514 0.00010
O9 -0.33800 0.04444 -0.00688
O10 -0.00257 0.00783 -0.01640
O11 -0.00021 -0.00134 -0.00122
O12 -0.01072 -0.00644 -0.01411
O13 0.00221 0.00051 -0.00269
O14 0.00444 0.00065 -0.00169
O15 0.03187 0.01057 -0.00868
O16 0.00064 0.00166 0.00102
O17 -0.00278 -0.00196 0.00221
O18 -0.00183 0.00168 -0.00102
O19 0.02294 -0.02388 -0.00686
O20 0.00161 0.00070 -0.00010
O21 0.00116 -0.00036 -0.00225
O22 0.03958 0.01470 0.00301
O23 0.00534 -0.00636 0.00338
O24 0.00028 0.00408 0.00343
O25 -0.00268 -0.00124 -0.00147
O26 0.00584 0.00007 0.00180
O27 -0.00408 0.00079 0.00015
O28 0.00006 0.00089 -0.00177
Al1 -0.01465 -0.00515 -0.00076
Al2 0.00811 0.00452 0.00319
Al3 -0.01436 0.00164 -0.00288
Al4 0.01056 0.00365 -0.00254
Al5 0.12135 -0.02136 -0.04043
Al6 0.05800 0.02233 0.01627
Al7 -0.00392 -0.00333 0.00237
Al8 0.00005 0.00089 -0.00052
Al9 0.05400 -0.03545 0.01721
Al10 -0.02203 0.00518 -0.00298
Al11 -0.00159 -0.00027 -0.00445
Al12 -0.00424 0.00041 0.00192
Al13 -0.00309 0.00483 0.00288
Al14 -0.00360 -0.00914 0.00368
Al15 0.00637 -0.00575 -0.00256
Al16 -0.00072 0.00119 0.00806
Sc1 -0.00021 -0.00188 -0.00017
Y1 0.00126 -0.00002 -0.00211
Hg1 -0.00026 -0.00038 0.00087
Hg2 0.00729 0.00399 -0.00473

O9 moved by -0.01500 0.00000 -0.00001
O1 0.00573 -0.00892 0.00293
O2 -0.00407 -0.00112 0.00013
O3 -0.00680 0.00087 0.00416
O4 -0.00194 -0.00307 -0.00410
O5 -0.01959 0.01749 -0.00263
O6 -0.00072 0.00305 -0.00549
O7 -0.03165 0.00750 -0.05508
O8 0.00553 -0.00533 0.00037
O9 0.34768 -0.04950 0.00346
O10 -0.00095 -0.01008 0.01882
O11 -0.00064 -0.00173 -0.00256
O12 0.01275 0.00896 0.00897
O13 -0.00322 0.00093 0.00113
O14 -0.00506 0.00008 0.00275
O15 -0.02854 -0.01121 0.00632
O16 -0.00349 0.00302 -0.00076
O17 0.00355 0.00430 0.00005
O18 0.00134 -0.00165 0.00129
O19 -0.02265 0.02320 0.00865
O20 -0.00116 -0.00058 0.00014
O21 -0.00178 -0.00008 0.00224
O22 -0.04089 -0.01430 -0.00475
O23 0.00769 -0.00121 0.00775
O24 -0.00055 -0.00369 -0.00202
O25 -0.00012 -0.00035 -0.00120
O26 -0.00565 -0.00142 -0.00105
O27 0.00386 0.00129 -0.00187
O28 -0.00048 0.00055 -0.00022
Al1 0.01006 0.00538 0.00559
Al2 -0.00682 -0.00355 -0.00262
Al3 0.01281 -0.00191 0.00359
Al4 -0.01049 -0.00394 0.00391
Al5 -0.13167 0.02327 0.04630
Al6 -0.05920 -0.01875 -0.01248
Al7 0.00428 0.00154 -0.00233
Al8 0.00168 0.00055 0.00123
Al9 -0.05282 0.03466 -0.01940
Al10 0.02142 -0.00472 0.00050
Al11 -0.00392 0.00136 -0.00566
Al12 0.00407 0.00133 -0.00067
Al13 -0.00055 -0.00564 -0.00470
Al14 0.00525 0.01010 -0.00242
Al15 -0.00710 0.00633 0.00574
Al16 0.00067 -0.00278 -0.00078
Sc1 0.00217 -0.00198 0.00141
Y1 0.00284 0.00095 -0.00079
Hg1 -0.00227 -0.00073 -0.00256
Hg2 0.00132 0.00152 -0.00125

O9 moved by -0.00192 0.01488 0.00000
O1 0.00659 0.03442 -0.00375
O2 -0.00291 0.00058 -0.00203
O3 -0.00379 -0.00334 0.00129
O4 0.00010 -0.00283 -0.00136
O5 -0.02365 0.01978 -0.00311
O6 0.00037 0.00003 -0.00277
O7 -0.00991 -0.01138 -0.01649
O8 0.00599 0.03453 -0.00504
O9 0.08708 -0.31603 0.00539
O10 0.00540 0.00095 -0.01630
O11 -0.00010 -0.00094 0.00065
O12 -0.00464 0.01959 0.04209
O13 0.00121 -0.00107 -0.00255
O14 0.00004 0.00159 -0.00069
O15 0.00750 -0.00519 -0.00346
O16 -0.00213 0.00091 0.00181
O17 -0.00228 0.00760 -0.00203
O18 -0.00109 0.00168 -0.00107
O19 -0.02282 0.01836 0.00831
O20 0.00086 0.00130 0.00036
O21 0.00016 0.00575 -0.00215
O22 0.00972 -0.00441 0.00031
O23 0.00655 -0.00176 0.00609
O24 0.00341 0.00135 0.00352
O25 -0.00017 0.00150 0.00118
O26 0.00009 0.00522 0.00023
O27 0.00073 -0.00338 -0.00110
O28 -0.00272 0.00206 0.00105
Al1 0.00173 -0.00397 0.00724
Al2 0.00869 -0.02217 0.00144
Al3 0.00158 0.00107 0.00196
Al4 0.00244 -0.00001 0.00551
Al5 -0.03715 0.04226 0.01721
Al6 0.01506 0.05585 0.01467
Al7 -0.00208 -0.00474 0.00200
Al8 0.00098 -0.00349 0.00072
Al9 -0.03935 0.12145 -0.04101
Al10 0.00366 0.01046 -0.00452
Al11 -0.00147 -0.00239 -0.00687
Al12 0.00049 -0.00017 -0.00076
Al13 -0.00403 -0.01528 0.00175
Al14 -0.00804 -0.00449 0.00347
Al15 -0.00924 0.00493 -0.00387
Al16 0.00333 0.00970 0.00098
Sc1 0.00084 0.00055 0.00177
Y1 0.00060 -0.00133 -0.00252
Hg1 -0.00170 -0.00146 0.00283
Hg2 0.00402 0.00634 -0.01032

O9 moved by 0.00192 -0.01488 0.00000
O1 -0.00787 -0.03558 0.00711
O2 -0.00173 -0.00031 0.00234
O3 0.00240 0.00372 -0.00154
O4 0.00111 0.00092 0.00017
O5 0.02075 -0.02043 0.00219
O6 0.00053 0.00013 -0.00048
O7 0.01109 0.01115 0.01474
O8 -0.00507 -0.03383 0.00545
O9 -0.09376 0.32633 -0.00770
O10 -0.00910 -0.00305 0.01873
O11 -0.00079 -0.00219 -0.00447
O12 0.00640 -0.01682 -0.04628
O13 -0.00224 0.00253 0.00096
O14 -0.00066 -0.00079 0.00169
O15 -0.00485 0.00415 0.00130
O16 -0.00072 0.00380 -0.00148
O17 0.00311 -0.00523 0.00441
O18 0.00060 -0.00162 0.00134
O19 0.02349 -0.01872 -0.00651
O20 -0.00043 -0.00118 -0.00032
O21 -0.00085 -0.00624 0.00222
O22 -0.00990 0.00547 -0.00208
O23 0.00649 -0.00583 0.00502
O24 -0.00364 -0.00100 -0.00211
O25 -0.00260 -0.00308 -0.00382
O26 0.00010 -0.00657 0.00051
O27 -0.00091 0.00543 -0.00063
O28 0.00227 -0.00064 -0.00304
Al1 -0.00627 0.00438 -0.00243
Al2 -0.00732 0.02327 -0.00097
Al3 -0.00309 -0.00138 -0.00117
Al4 -0.00242 -0.00037 -0.00414
Al5 0.03769 -0.04433 -0.01730
Al6 -0.01605 -0.05394 -0.01137
Al7 0.00246 0.00292 -0.00196
Al8 0.00069 0.00490 -0.00003
Al9 0.04632 -0.13278 0.04442
Al10 -0.00441 -0.01015 0.00187
Al11 -0.00405 0.00347 -0.00323
Al12 -0.00063 0.00198 0.00202
Al13 0.00025 0.01447 -0.00346
Al14 0.00996 0.00518 -0.00219
Al15 0.00841 -0.00426 0.00705
Al16 -0.00332 -0.01125 0.00632
Sc1 0.00116 -0.00442 -0.00053
Y1 0.00353 0.00227 -0.00037
Hg1 -0.00085 0.00038 -0.00449
Hg2 0.00463 -0.00086 0.00433

O9 moved by -0.00174 -0.00203 0.01476
O1 -0.00017 -0.00490 -0.00434
O2 -0.00041 -0.00011 0.00211
O3 -0.00323 0.00186 0.00200
O4 0.00213 0.00050 0.00549
O5 0.00024 -0.00369 -0.00817
O6 0.00207 -0.00107 0.00394
O7 0.04369 -0.00554 0.03279
O8 0.00111 -0.00905 -0.00790
O9 0.02953 0.04424 -0.21973
O10 -0.01619 -0.02087 0.03304
O11 0.00053 0.00064 0.00099
O12 -0.00545 0.03587 0.03032
O13 -0.00269 0.00147 0.01019
O14 -0.00091 -0.00142 0.00074
O15 -0.01126 -0.00406 -0.00351
O16 -0.00094 0.00190 0.00074
O17 0.00226 -0.00199 0.00020
O18 -0.00047 -0.00349 0.00839
O19 -0.00743 0.00741 -0.00372
O20 0.00063 -0.00011 0.00380
O21 -0.00185 -0.00155 -0.00072
O22 -0.00473 0.00118 -0.00876
O23 0.00181 -0.00995 0.00575
O24 0.00270 0.00357 0.00066
O25 -0.00061 0.00054 0.00450
O26 -0.00238 -0.00159 -0.00200
O27 -0.00110 0.00166 0.00901
O28 -0.00030 0.00078 0.00782
Al1 -0.00081 0.00261 0.00433
Al2 0.00130 -0.00292 0.01222
Al3 -0.00773 0.00249 -0.00675
Al4 -0.00408 0.00490 -0.01134
Al5 -0.05644 0.00817 0.05436
Al6 0.00293 0.00309 0.04284
Al7 0.00603 0.00533 -0.00887
Al8 -0.00105 0.00102 -0.00296
Al9 0.01726 -0.05329 0.05216
Al10 0.00524 -0.00214 0.00184
Al11 -0.00052 0.00315 -0.01396
Al12 -0.00082 -0.00099 -0.00390
Al13 -0.00040 0.00027 0.00224
Al14 0.00546 0.00455 0.00822
Al15 -0.00595 -0.00329 -0.01047
Al16 0.00697 -0.00327 -0.01186
Sc1 -0.00395 -0.00258 -0.01006
Y1 0.00004 0.00001 -0.00667
Hg1 0.00351 -0.00110 0.00552
Hg2 0.00634 0.00179 -0.00046

O9 moved by 0.00174 0.00203 -0.01476
O1 -0.00081 0.00466 0.00751
O2 -0.00428 0.00041 -0.00171
O3 0.00186 -0.00144 -0.00230
O4 -0.00093 -0.00238 -0.00669
O5 -0.00255 0.00276 0.00733
O6 -0.00119 0.00120 -0.00721
O7 -0.04135 0.00506 -0.03394
O8 -0.00043 0.00891 0.00847
O9 -0.02736 -0.04238 0.22509
O10 0.01215 0.01816 -0.02996
O11 -0.00144 -0.00372 -0.00483
O12 0.00721 -0.03240 -0.03486
O13 0.00160 -0.00001 -0.01182
O14 0.00027 0.00217 0.00020
O15 0.01404 0.00309 0.00142
O16 -0.00195 0.00279 -0.00033
O17 -0.00145 0.00435 0.00202
O18 0.00001 0.00351 -0.00810
O19 0.00746 -0.00747 0.00579
O20 -0.00020 0.00023 -0.00380
O21 0.00119 0.00107 0.00064
O22 0.00450 -0.00025 0.00699
O23 0.01137 0.00255 0.00548
O24 -0.00295 -0.00321 0.00067
O25 -0.00215 -0.00211 -0.00719
O26 0.00257 0.00026 0.00280
O27 0.00095 0.00042 -0.01078
O28 -0.00017 0.00067 -0.00991
Al1 -0.00378 -0.00226 0.00032
Al2 0.00006 0.00397 -0.01147
Al3 0.00625 -0.00279 0.00758
Al4 0.00400 -0.00520 0.01272
Al5 0.05424 -0.00867 -0.05448
Al6 -0.00664 -0.00302 -0.04136
Al7 -0.00559 -0.00702 0.00896
Al8 0.00275 0.00041 0.00373
Al9 -0.01437 0.05072 -0.05474
Al10 -0.00586 0.00254 -0.00457
Al11 -0.00503 -0.00212 0.00388
Al12 0.00071 0.00275 0.00524
Al13 -0.00330 -0.00116 -0.00421
Al14 -0.00370 -0.00375 -0.00677
Al15 0.00513 0.00390 0.01372
Al16 -0.00697 0.00162 0.01922
Sc1 0.00603 -0.00126 0.01128
Y1 0.00411 0.00092 0.00373
Hg1 -0.00620 0.00021 -0.00760
Hg2 0.00212 0.00331 -0.00611

O10 moved by 0.01500 0.00000 0.00001
O1 -0.00900 -0.00501 -0.00403
O2 -0.00230 -0.00139 -0.00092
O3 0.02678 -0.03082 -0.00230
O4 0.00734 -0.00109 -0.00060
O5 -0.00368 -0.00218 0.00102
O6 0.01039 0.00043 0.00103
O7 0.03262 0.01340 -0.00470
O8 0.00142 -0.00052 -0.00239
O9 -0.00058 0.00739 -0.01033
O10 -0.23845 0.01241 -0.02241
O11 -0.00178 -0.00239 -0.00181
O12 -0.00440 0.00737 -0.00445
O13 0.02928 -0.00540 -0.04221
O14 0.04008 0.01784 -0.00041
O15 0.00479 -0.00031 -0.00290
O16 -0.00039 0.00364 0.00115
O17 0.03123 -0.02844 -0.00096
O18 -0.00566 -0.00758 0.00880
O19 0.00394 -0.00004 -0.00164
O20 0.00177 0.00365 -0.00285
O21 -0.00491 0.00669 0.00064
O22 0.00908 -0.00243 0.01665
O23 0.00704 -0.00356 0.00622
O24 0.00598 0.00180 0.00163
O25 0.00056 -0.00009 0.00008
O26 0.00084 0.00084 0.00207
O27 0.00634 0.02142 0.02756
O28 -0.00428 -0.00159 -0.00443
Al1 -0.00273 0.00016 0.00188
Al2 0.01064 0.00603 0.00352
Al3 -0.02568 0.00527 -0.00124
Al4 0.04555 -0.00631 0.02087
Al5 0.02076 0.01515 -0.01348
Al6 -0.00420 -0.00727 0.00427
Al7 0.02746 -0.01016 0.00647
Al8 -0.01572 -0.00419 -0.00003
Al9 -0.01271 0.00719 0.03266
Al10 -0.00754 0.00104 -0.00260
Al11 -0.00135 0.00276 -0.00592
Al12 -0.00408 0.00520 0.00663
Al13 -0.00473 -0.00081 -0.00029
Al14 0.00218 -0.01853 -0.02140
Al15 -0.00586 -0.00811 0.00144
Al16 0.03464 0.00672 0.00900
Sc1 -0.00579 -0.00018 0.00547
Y1 0.00067 -0.00056 -0.00144
Hg1 -0.00077 -0.00045 -0.00143
Hg2 0.00517 0.00299 -0.00184

O10 moved by -0.01500 0.00000 -0.00001
O1 0.00783 0.00471 0.00732
O2 -0.00233 0.00170 0.00127
O3 -0.02843 0.03188 0.00206
O4 -0.00612 -0.00079 -0.00052
O5 0.00127 0.00134 -0.00190
O6 -0.00946 -0.00028 -0.00416
O7 -0.03022 -0.01336 0.00313
O8 -0.00073 0.00045 0.00281
O9 0.00105 -0.00698 0.01662
O10 0.23207 -0.01273 0.01958
O11 0.00092 -0.00068 -0.00198
O12 0.00612 -0.00482 -0.00036
O13 -0.03047 0.00695 0.04130
O14 -0.04162 -0.01758 0.00135
O15 -0.00203 -0.00063 0.00066
O16 -0.00247 0.00104 -0.00080
O17 -0.02991 0.02997 0.00314
O18 0.00501 0.00783 -0.00870
O19 -0.00382 -0.00010 0.00351
O20 -0.00129 -0.00355 0.00291
O21 0.00433 -0.00701 -0.00065
O22 -0.00944 0.00335 -0.01860
O23 0.00602 -0.00397 0.00493
O24 -0.00622 -0.00142 -0.00022
O25 -0.00338 -0.00151 -0.00270
O26 -0.00064 -0.00219 -0.00131
O27 -0.00687 -0.01932 -0.02909
O28 0.00386 0.00301 0.00242
Al1 -0.00187 0.00016 0.00287
Al2 -0.00920 -0.00491 -0.00285
Al3 0.02398 -0.00562 0.00185
Al4 -0.04096 0.00444 -0.01549
Al5 -0.01972 -0.01631 0.01260
Al6 0.00036 0.00700 -0.00244
Al7 -0.02796 0.00703 -0.00542
Al8 0.01738 0.00569 0.00062
Al9 0.01475 -0.00692 -0.03535
Al10 0.00688 -0.00065 0.00000
Al11 -0.00414 -0.00173 -0.00417
Al12 0.00386 -0.00344 -0.00536
Al13 0.00103 -0.00002 -0.00150
Al14 -0.00064 0.01931 0.02269
Al15 0.00517 0.00871 0.00161
Al16 -0.03480 -0.00773 -0.00134
Sc1 0.00776 -0.00370 -0.00426
Y1 0.00344 0.00149 -0.00149
Hg1 -0.00180 -0.00063 -0.00033
Hg2 0.00344 0.00251 -0.00417

O10 moved by -0.00192 0.01488 0.00000
O1 -0.00476 0.01093 0.02410
O2 -0.00203 0.00179 0.00118
O3 -0.03479 0.02924 0.00278
O4 0.00030 0.00034 0.00202
O5 -0.00285 0.00623 -0.00213
O6 -0.00201 -0.00557 -0.00524
O7 0.00781 -0.00480 -0.00151
O8 0.00012 0.00578 -0.00116
O9 0.00938 0.00234 -0.01335
O10 0.04133 -0.20700 -0.00430
O11 0.00185 -0.00018 -0.00317
O12 0.00945 0.03613 -0.00908
O13 -0.00862 -0.00908 0.00921
O14 0.00961 -0.00359 -0.00024
O15 0.00203 0.00052 -0.00218
O16 -0.00185 0.00109 -0.00041
O17 -0.03174 0.02503 0.00300
O18 -0.00883 0.01967 -0.03346
O19 -0.00163 -0.00324 0.00235
O20 0.00371 0.00243 -0.00281
O21 0.00912 0.03513 0.00098
O22 -0.00490 -0.00504 -0.00751
O23 0.00640 -0.00208 0.00561
O24 0.00125 0.00730 0.00123
O25 -0.00214 0.00498 -0.00082
O26 0.00195 0.00007 0.00232
O27 0.01804 0.00790 0.02737
O28 -0.00105 0.00843 0.00237
Al1 -0.00266 -0.00353 0.00175
Al2 0.00807 -0.02111 -0.00056
Al3 0.00480 0.01326 -0.00213
Al4 -0.00424 0.04085 -0.00504
Al5 0.01174 -0.01698 0.03378
Al6 -0.00857 -0.00464 0.00401
Al7 -0.01860 0.02022 0.00755
Al8 0.00539 -0.00435 0.00716
Al9 0.00961 0.02571 -0.01225
Al10 0.00132 0.00189 0.00012
Al11 -0.00141 -0.01167 -0.00252
Al12 -0.00185 -0.01715 0.00095
Al13 -0.00081 -0.00143 -0.00261
Al14 -0.01640 0.00380 -0.01740
Al15 -0.00834 -0.00728 -0.00024
Al16 0.00220 0.01462 -0.00528
Sc1 0.00084 0.00059 -0.00096
Y1 0.00091 -0.00169 -0.00131
Hg1 -0.00086 -0.00176 -0.00234
Hg2 0.00364 0.00592 0.00023

O10 moved by 0.00192 -0.01488 0.00000
O1 0.00379 -0.01123 -0.02111
O2 -0.00262 -0.00151 -0.00086
O3 0.03247 -0.02833 -0.00300
O4 0.00087 -0.00227 -0.00314
O5 0.00041 -0.00704 0.00114
O6 0.00290 0.00572 0.00200
O7 -0.00643 0.00416 0.00014
O8 0.00061 -0.00580 0.00153
O9 -0.00864 -0.00211 0.01958
O10 -0.04373 0.20344 0.00322
O11 -0.00274 -0.00290 -0.00060
O12 -0.00724 -0.03243 0.00410
O13 0.00782 0.01037 -0.01095
O14 -0.01008 0.00447 0.00123
O15 0.00071 -0.00149 -0.00002
O16 -0.00102 0.00361 0.00075
O17 0.03321 -0.02289 -0.00082
O18 0.00843 -0.01964 0.03419
O19 0.00173 0.00311 -0.00041
O20 -0.00331 -0.00228 0.00287
O21 -0.01005 -0.03639 -0.00110
O22 0.00456 0.00581 0.00574
O23 0.00667 -0.00545 0.00555
O24 -0.00148 -0.00692 0.00017
O25 -0.00063 -0.00655 -0.00180
O26 -0.00178 -0.00139 -0.00157
O27 -0.01816 -0.00618 -0.02894
O28 0.00062 -0.00698 -0.00428
Al1 -0.00189 0.00385 0.00304
Al2 -0.00674 0.02197 0.00133
Al3 -0.00625 -0.01342 0.00283
Al4 0.00488 -0.04112 0.00694
Al5 -0.01058 0.01595 -0.03427
Al6 0.00453 0.00455 -0.00219
Al7 0.01773 -0.02351 -0.00621
Al8 -0.00370 0.00568 -0.00644
Al9 -0.00763 -0.02554 0.00908
Al10 -0.00195 -0.00149 -0.00274
Al11 -0.00411 0.01272 -0.00761
Al12 0.00178 0.01888 0.00020
Al13 -0.00291 0.00056 0.00079
Al14 0.01810 -0.00322 0.01869
Al15 0.00747 0.00801 0.00325
Al16 -0.00332 -0.01321 0.01484
Sc1 0.00114 -0.00442 0.00222
Y1 0.00322 0.00262 -0.00163
Hg1 -0.00172 0.00068 0.00058
Hg2 0.00498 -0.00044 -0.00624

O10 moved by -0.00174 -0.00203 0.01476
O1 -0.00659 0.02535 0.02205
O2 -0.00195 0.00273 0.00621
O3 0.00676 -0.00480 -0.01333
O4 0.00235 0.00190 -0.00584
O5 0.00079 -0.00141 0.00009
O6 0.00143 -0.00189 -0.00665
O7 -0.01172 -0.00399 -0.00988
O8 -0.00194 -0.00036 0.00155
O9 -0.01789 -0.02038 0.03355
O10 0.00296 0.01928 -0.20575
O11 -0.00335 -0.00264 0.00400
O12 -0.00235 -0.00941 -0.01113
O13 -0.04692 0.01057 0.03771
O14 0.00003 0.00097 -0.01055
O15 -0.00017 -0.00273 0.00123
O16 -0.00162 0.00007 0.00821
O17 -0.00634 0.00657 -0.01196
O18 0.01189 -0.03549 0.03598
O19 -0.00253 0.00143 0.00382
O20 -0.00207 -0.00312 -0.00202
O21 0.00117 -0.00158 -0.01059
O22 0.01809 -0.00182 0.01758
O23 0.00660 -0.00457 0.01000
O24 -0.00174 -0.00148 -0.00396
O25 0.00122 -0.00066 -0.00426
O26 0.00194 0.00136 0.00281
O27 0.02691 0.03517 0.02384
O28 -0.00194 0.00138 -0.00268
Al1 -0.00340 0.00049 -0.00343
Al2 0.00097 -0.00433 0.00873
Al3 0.00503 -0.00440 0.01672
Al4 0.00315 -0.00904 0.05369
Al5 -0.01678 0.03491 -0.01199
Al6 0.00515 0.00785 0.00671
Al7 0.01024 0.00656 0.03164
Al8 0.00235 0.00247 0.00875
Al9 0.03801 -0.01143 -0.01351
Al10 -0.00417 0.00110 -0.00996
Al11 -0.00380 0.01169 -0.01320
Al12 0.00006 0.00275 0.00830
Al13 -0.00012 -0.00204 -0.00621
Al14 -0.02037 -0.02089 -0.00151
Al15 -0.00322 -0.00569 0.01828
Al16 0.00248 -0.01795 0.03696
Sc1 0.00420 -0.00350 -0.01280
Y1 0.00185 0.00025 -0.00705
Hg1 0.00022 -0.00072 -0.00587
Hg2 0.00505 0.00148 -0.01424

O10 moved by 0.00174 0.00203 -0.01476
O1 0.00570 -0.02634 -0.01925
O2 -0.00269 -0.00241 -0.00587
O3 -0.00786 0.00491 0.01315
O4 -0.00113 -0.00376 0.00461
O5 -0.00324 0.00059 -0.00093
O6 -0.00056 0.00200 0.00333
O7 0.01323 0.00348 0.00864
O8 0.00266 0.00034 -0.00104
O9 0.01906 0.02137 -0.02806
O10 -0.00736 -0.02068 0.20466
O11 0.00245 -0.00045 -0.00780
O12 0.00421 0.01209 0.00644
O13 0.04483 -0.00887 -0.03861
O14 -0.00041 -0.00010 0.01155
O15 0.00294 0.00180 -0.00340
O16 -0.00125 0.00461 -0.00790
O17 0.00684 -0.00395 0.01436
O18 -0.01207 0.03476 -0.03501
O19 0.00265 -0.00159 -0.00187
O20 0.00250 0.00323 0.00198
O21 -0.00176 0.00133 0.01060
O22 -0.01888 0.00273 -0.01975
O23 0.00648 -0.00296 0.00116
O24 0.00152 0.00188 0.00533
O25 -0.00397 -0.00093 0.00154
O26 -0.00177 -0.00271 -0.00202
O27 -0.02663 -0.03258 -0.02543
O28 0.00148 0.00002 0.00061
Al1 -0.00116 -0.00017 0.00815
Al2 0.00034 0.00535 -0.00832
Al3 -0.00665 0.00412 -0.01582
Al4 -0.00076 0.00810 -0.05070
Al5 0.01808 -0.03628 0.01083
Al6 -0.00918 -0.00810 -0.00516
Al7 -0.01142 -0.01041 -0.02978
Al8 -0.00061 -0.00109 -0.00785
Al9 -0.03632 0.01183 0.01005
Al10 0.00357 -0.00071 0.00734
Al11 -0.00172 -0.01057 0.00313
Al12 -0.00024 -0.00094 -0.00686
Al13 -0.00361 0.00121 0.00436
Al14 0.02227 0.02187 0.00257
Al15 0.00244 0.00635 -0.01505
Al16 -0.00291 0.01771 -0.02851
Sc1 -0.00218 -0.00038 0.01406
Y1 0.00228 0.00069 0.00418
Hg1 -0.00281 -0.00038 0.00411
Hg2 0.00358 0.00402 0.00828

O11 moved by 0.01500 0.00000 0.00001
O1 -0.00378 -0.00051 0.00102
O2 -0.00105 0.01505 -0.00211
O3 -0.00243 -0.00065 -0.00132
O4 -0.00010 0.00116 0.00218
O5 -0.00302 0.00007 -0.00109
O6 0.00338 -0.00007 -0.00022
O7 0.00193 0.00046 0.00023
O8 0.00116 -0.00086 0.00278
O9 0.00053 0.00056 0.00418
O10 -0.00318 0.00100 -0.00160
O11 -0.15678 -0.01002 0.02606
O12 0.00182 0.00211 -0.00207
O13 -0.00434 -0.00017 -0.00070
O14 -0.00064 -0.00136 0.00188
O15 0.00321 -0.00027 -0.00301
O16 0.00541 -0.00658 -0.00309
O17 0.00195 0.00074 0.00045
O18 0.00378 0.01507 -0.02475
O19 0.00317 0.00173 0.00272
O20 0.00116 -0.00252 0.01941
O21 -0.00318 -0.00046 -0.00010
O22 -0.00096 -0.00041 -0.00260
O23 0.05877 -0.02085 0.01393
O24 0.00141 0.00166 0.00313
O25 0.01095 -0.00051 0.00402
O26 0.00556 0.00046 -0.00190
O27 0.00177 0.00240 -0.00124
O28 -0.00484 -0.00715 -0.01232
Al1 -0.00295 -0.00254 0.00797
Al2 0.00191 0.00045 0.00026
Al3 0.00012 -0.00015 -0.00076
Al4 -0.00672 -0.00473 0.00392
Al5 0.00250 -0.00088 0.00047
Al6 -0.00464 -0.00020 -0.00014
Al7 0.01254 0.00228 0.00119
Al8 -0.00401 0.00279 -0.00385
Al9 0.00090 0.00031 -0.00261
Al10 -0.00401 -0.00120 0.00398
Al11 0.03326 0.00709 -0.01597
Al12 0.00708 -0.00333 -0.00133
Al13 -0.00990 -0.00077 -0.01197
Al14 0.00277 0.00097 0.00367
Al15 -0.00324 -0.00244 0.00025
Al16 -0.00004 0.00122 0.00527
Sc1 0.00558 -0.00182 -0.00460
Y1 0.02951 -0.00069 -0.00122
Hg1 -0.00552 0.00678 -0.00195
Hg2 0.02312 0.00683 -0.00637

O11 moved by -0.01500 0.00000 -0.00001
O1 0.00278 0.00017 0.00205
O2 -0.00345 -0.01509 0.00256
O3 0.00108 0.00107 0.00108
O4 0.00135 -0.00311 -0.00342
O5 0.00065 -0.00090 0.00016
O6 -0.00251 0.00021 -0.00304
O7 -0.00039 -0.00091 -0.00167
O8 -0.00051 0.00079 -0.00239
O9 0.00010 -0.00019 0.00202
O10 -0.00049 -0.00327 0.00401
O11 0.15581 0.00997 -0.02441
O12 0.00001 0.00062 -0.00283
O13 0.00336 0.00165 -0.00087
O14 0.00003 0.00215 -0.00091
O15 -0.00050 -0.00069 0.00084
O16 -0.00836 0.01152 0.00352
O17 -0.00119 0.00162 0.00177
O18 -0.00452 -0.01503 0.02501
O19 -0.00312 -0.00185 -0.00077
O20 -0.00057 0.00272 -0.01971
O21 0.00258 0.00000 0.00004
O22 0.00065 0.00129 0.00083
O23 -0.04509 0.01260 -0.00248
O24 -0.00165 -0.00129 -0.00181
O25 -0.01395 -0.00107 -0.00695
O26 -0.00539 -0.00181 0.00281
O27 -0.00202 -0.00036 -0.00045
O28 0.00433 0.00871 0.01050
Al1 -0.00172 0.00292 -0.00333
Al2 -0.00055 0.00053 0.00045
Al3 -0.00173 -0.00012 0.00155
Al4 0.00680 0.00445 -0.00258
Al5 -0.00126 -0.00058 -0.00093
Al6 0.00075 0.00002 0.00195
Al7 -0.01226 -0.00407 -0.00120
Al8 0.00573 -0.00144 0.00470
Al9 0.00074 0.00003 -0.00004
Al10 0.00341 0.00158 -0.00672
Al11 -0.03394 -0.00677 0.00166
Al12 -0.00735 0.00515 0.00265
Al13 0.00633 -0.00006 0.01005
Al14 -0.00110 -0.00019 -0.00233
Al15 0.00247 0.00317 0.00299
Al16 0.00006 -0.00282 0.00197
Sc1 -0.00370 -0.00206 0.00590
Y1 -0.03023 0.00075 -0.00243
Hg1 0.00310 -0.00770 0.00014
Hg2 -0.01467 -0.00228 0.00014

O11 moved by -0.00192 0.01488 0.00000
O1 -0.00085 -0.00297 0.00113
O2 0.00300 0.01339 -0.00074
O3 0.00013 0.00262 0.00288
O4 0.00201 0.00087 0.00079
O5 -0.00275 0.00106 0.00033
O6 0.00149 0.00054 -0.00156
O7 0.00153 0.00041 0.00011
O8 0.00113 0.00207 0.00233
O9 0.00050 0.00083 0.00537
O10 -0.00252 -0.00017 0.00057
O11 0.00877 -0.20909 -0.04894
O12 -0.00063 0.00188 0.00029
O13 -0.00160 0.00285 -0.00176
O14 -0.00023 -0.00014 0.00091
O15 0.00269 0.00077 -0.00144
O16 -0.00566 0.00359 -0.00008
O17 0.00105 0.00096 0.00091
O18 0.00732 0.00231 -0.01429
O19 0.00086 -0.00159 0.00171
O20 -0.00152 -0.00503 -0.00162
O21 -0.00087 -0.00176 0.00087
O22 -0.00093 0.00028 0.00048
O23 -0.01207 0.00577 -0.00153
O24 -0.00009 -0.00023 0.00147
O25 -0.00175 -0.00160 0.00097
O26 0.00041 -0.00158 -0.00207
O27 0.00006 0.00347 -0.00247
O28 -0.00721 0.01774 0.02606
Al1 -0.00344 -0.00311 0.00745
Al2 0.00168 0.00111 -0.00044
Al3 -0.00096 -0.00197 -0.00004
Al4 -0.00218 -0.00273 0.00194
Al5 0.00192 -0.00201 -0.00302
Al6 -0.00294 -0.00048 -0.00144
Al7 0.00338 0.00020 0.00281
Al8 0.00047 0.00187 -0.00110
Al9 0.00068 0.00071 -0.00275
Al10 -0.00059 -0.00048 -0.00292
Al11 0.00038 0.02721 -0.00512
Al12 -0.00519 0.00309 -0.00544
Al13 -0.00206 0.00021 0.00409
Al14 0.00137 0.00227 0.00080
Al15 -0.00044 -0.00123 0.00011
Al16 0.00289 -0.00853 0.00217
Sc1 0.00357 -0.00909 0.00097
Y1 -0.00574 0.01145 -0.00417
Hg1 0.00099 -0.01578 0.00465
Hg2 0.01388 0.16005 0.03082

O11 moved by 0.00192 -0.01488 0.00000
O1 -0.00018 0.00257 0.00209
O2 -0.00783 -0.01312 0.00108
O3 -0.00153 -0.00221 -0.00310
O4 -0.00080 -0.00272 -0.00195
O5 0.00029 -0.00189 -0.00119
O6 -0.00060 -0.00045 -0.00167
O7 0.00005 -0.00086 -0.00147
O8 -0.00040 -0.00208 -0.00182
O9 0.00017 -0.00038 0.00103
O10 -0.00117 -0.00213 0.00191
O11 -0.01138 0.19440 0.04139
O12 0.00249 0.00089 -0.00510
O13 0.00057 -0.00141 0.00016
O14 -0.00039 0.00086 0.00013
O15 0.00008 -0.00171 -0.00073
O16 0.00273 0.00107 0.00040
O17 -0.00026 0.00139 0.00141
O18 -0.00781 -0.00253 0.01457
O19 -0.00073 0.00143 0.00025
O20 0.00210 0.00508 0.00188
O21 0.00020 0.00131 -0.00084
O22 0.00055 0.00057 -0.00221
O23 0.02547 -0.01287 0.01260
O24 -0.00012 0.00065 -0.00002
O25 -0.00099 0.00005 -0.00357
O26 -0.00019 0.00025 0.00283
O27 -0.00025 -0.00142 0.00074
O28 0.00678 -0.01622 -0.02846
Al1 -0.00112 0.00338 -0.00270
Al2 -0.00030 -0.00014 0.00102
Al3 -0.00061 0.00171 0.00076
Al4 0.00224 0.00249 -0.00065
Al5 -0.00061 0.00055 0.00245
Al6 -0.00107 0.00026 0.00312
Al7 -0.00300 -0.00185 -0.00289
Al8 0.00117 -0.00041 0.00175
Al9 0.00087 -0.00032 -0.00004
Al10 -0.00007 0.00089 0.00028
Al11 -0.00534 -0.02627 -0.00524
Al12 0.00507 -0.00142 0.00664
Al13 -0.00166 -0.00109 -0.00591
Al14 0.00041 -0.00142 0.00051
Al15 -0.00039 0.00178 0.00299
Al16 -0.00287 0.00693 0.00509
Sc1 -0.00154 0.00524 0.00033
Y1 0.00984 -0.01059 0.00134
Hg1 -0.00378 0.01499 -0.00635
Hg2 -0.00417 -0.14321 -0.03276

O11 moved by -0.00174 -0.00203 0.01476
O1 -0.00021 -0.00024 0.01546
O2 -0.00445 -0.00395 -0.00426
O3 0.00013 0.00169 0.00373
O4 0.00187 0.00077 -0.00106
O5 -0.00111 -0.00192 0.00189
O6 -0.00086 -0.00146 -0.00167
O7 0.00140 -0.00005 0.00175
O8 0.00103 -0.00131 0.00172
O9 0.00094 0.00271 0.00604
O10 -0.00150 -0.00279 0.00741
O11 0.04193 -0.01374 -0.12125
O12 0.00002 0.00143 0.00155
O13 0.00107 0.00017 -0.00242
O14 -0.00039 -0.00089 0.00383
O15 0.00118 -0.00029 -0.00016
O16 -0.00429 0.00431 -0.00247
O17 0.00095 0.00118 0.00665
O18 -0.01661 -0.02307 0.02683
O19 0.00146 0.00039 0.00228
O20 0.01430 -0.00053 0.01439
O21 -0.00157 -0.00161 0.00688
O22 -0.00102 0.00169 0.00152
O23 0.00777 -0.00228 -0.00303
O24 0.00107 0.00186 0.00402
O25 -0.00546 0.00049 -0.00356
O26 -0.00308 -0.00178 0.00192
O27 -0.00112 0.00037 -0.00101
O28 -0.00612 0.02141 0.01873
Al1 0.00032 0.00434 0.00073
Al2 -0.00021 0.00379 -0.00701
Al3 -0.00145 -0.00028 -0.00160
Al4 0.00490 0.00533 -0.00516
Al5 0.00121 -0.00114 -0.00551
Al6 -0.00290 -0.00081 -0.00324
Al7 -0.00479 0.00493 -0.01047
Al8 -0.00259 0.00195 -0.00371
Al9 -0.00195 -0.00218 -0.00804
Al10 -0.00010 -0.00100 -0.00180
Al11 -0.01753 -0.00437 0.03444
Al12 -0.00349 -0.00196 -0.00727
Al13 -0.00445 0.00144 0.00012
Al14 0.00482 0.00040 -0.00758
Al15 -0.00011 -0.00057 -0.00024
Al16 0.00191 -0.00532 0.00027
Sc1 0.00037 -0.00227 0.00872
Y1 -0.00067 -0.00287 0.01938
Hg1 -0.00192 -0.00401 0.00104
Hg2 0.00123 0.02204 0.01130

O11 moved by 0.00174 0.00203 -0.01476
O1 -0.00080 -0.00012 -0.01196
O2 -0.00018 0.00433 0.00456
O3 -0.00152 -0.00128 -0.00396
O4 -0.00065 -0.00264 -0.00007
O5 -0.00132 0.00106 -0.00282
O6 0.00179 0.00161 -0.00153
O7 0.00017 -0.00038 -0.00315
O8 -0.00031 0.00125 -0.00132
O9 -0.00027 -0.00228 0.00023
O10 -0.00220 0.00057 -0.00499
O11 -0.04692 0.01167 0.12110
O12 0.00185 0.00133 -0.00640
O13 -0.00215 0.00129 0.00086
O14 -0.00024 0.00165 -0.00284
O15 0.00158 -0.00066 -0.00207
O16 0.00144 0.00035 0.00277
O17 -0.00011 0.00116 -0.00438
O18 0.01663 0.02364 -0.02720
O19 -0.00132 -0.00051 -0.00037
O20 -0.01419 0.00065 -0.01459
O21 0.00088 0.00111 -0.00689
O22 0.00063 -0.00080 -0.00331
O23 0.00519 -0.00514 0.01408
O24 -0.00131 -0.00148 -0.00263
O25 0.00271 -0.00209 0.00097
O26 0.00319 0.00041 -0.00117
O27 0.00095 0.00173 -0.00070
O28 0.00577 -0.02030 -0.02102
Al1 -0.00488 -0.00396 0.00408
Al2 0.00154 -0.00271 0.00765
Al3 -0.00012 -0.00002 0.00234
Al4 -0.00492 -0.00568 0.00652
Al5 0.00008 -0.00036 0.00503
Al6 -0.00107 0.00060 0.00502
Al7 0.00528 -0.00671 0.01055
Al8 0.00428 -0.00051 0.00441
Al9 0.00345 0.00246 0.00531
Al10 -0.00053 0.00137 -0.00077
Al11 0.01561 0.00482 -0.04688
Al12 0.00335 0.00375 0.00853
Al13 0.00071 -0.00226 -0.00185
Al14 -0.00297 0.00042 0.00891
Al15 -0.00072 0.00116 0.00336
Al16 -0.00187 0.00369 0.00699
Sc1 0.00164 -0.00163 -0.00760
Y1 0.00507 0.00385 -0.02226
Hg1 -0.00066 0.00296 -0.00288
Hg2 0.00735 -0.01738 -0.01759

O12 moved by 0.01500 0.00000 0.00001
O1 -0.00417 -0.00271 0.00268
O2 -0.00036 -0.00005 0.00323
O3 0.05402 0.02191 -0.00858
O4 0.00865 -0.00412 0.00115
O5 0.01907 -0.00742 0.03209
O6 0.00238 0.00021 0.00035
O7 0.02372 -0.02372 -0.00185
O8 0.00058 0.01190 -0.02034
O9 -0.01152 -0.00664 -0.00541
O10 -0.00706 0.00667 -0.00169
O11 0.00047 -0.00299 -0.00290
O12 -0.20983 0.00898 -0.03791
O13 0.00095 0.00389 -0.00441
O14 0.00648 0.00145 -0.00001
O15 0.00683 -0.00067 -0.00402
O16 -0.00082 0.00274 0.00115
O17 -0.00465 0.00449 0.00052
O18 -0.00281 -0.00057 -0.00152
O19 0.00080 0.00034 -0.00072
O20 0.00546 0.00231 0.00241
O21 0.01583 -0.01420 -0.00072
O22 0.00127 0.00397 0.00176
O23 0.00596 -0.00414 0.00512
O24 0.05735 0.01929 0.00914
O25 -0.00040 0.00609 0.01192
O26 0.00398 -0.00101 0.00101
O27 -0.00615 -0.00619 0.00743
O28 0.00725 -0.00372 -0.02257
Al1 -0.01264 0.00144 -0.00103
Al2 0.03547 0.01142 -0.00128
Al3 -0.01701 -0.00721 0.00112
Al4 0.00644 0.00366 -0.00020
Al5 0.01304 -0.02216 -0.01616
Al6 -0.00864 0.00763 0.03134
Al7 -0.00303 -0.00041 0.00513
Al8 -0.00086 -0.01222 -0.00405
Al9 0.00833 0.00414 0.00235
Al10 -0.00400 -0.00042 -0.00200
Al11 0.00529 0.00427 -0.00293
Al12 -0.02554 0.01035 0.00092
Al13 -0.00489 -0.00311 0.00109
Al14 -0.00247 0.00157 -0.00212
Al15 0.02432 0.00554 -0.00061
Al16 0.01100 -0.02206 0.02883
Sc1 -0.00118 -0.00319 -0.00077
Y1 -0.00202 0.00155 -0.00456
Hg1 0.00063 0.00009 0.00013
Hg2 0.00439 0.00304 -0.00243

O12 moved by -0.01500 0.00000 -0.00001
O1 0.00318 0.00235 0.00056
O2 -0.00428 0.00035 -0.00289
O3 -0.05681 -0.02220 0.00850
O4 -0.00744 0.00220 -0.00219
O5 -0.02154 0.00670 -0.03346
O6 -0.00152 -0.00010 -0.00355
O7 -0.02180 0.02261 0.00038
O8 -0.00012 -0.01197 0.02080
O9 0.01196 0.00742 0.01209
O10 0.00345 -0.00879 0.00411
O11 -0.00134 -0.00008 -0.00087
O12 0.20927 -0.00511 0.03202
O13 -0.00196 -0.00245 0.00288
O14 -0.00709 -0.00070 0.00101
O15 -0.00408 -0.00029 0.00177
O16 -0.00205 0.00193 -0.00080
O17 0.00537 -0.00230 0.00175
O18 0.00234 0.00062 0.00179
O19 -0.00073 -0.00048 0.00263
O20 -0.00501 -0.00216 -0.00228
O21 -0.01654 0.01404 0.00069
O22 -0.00161 -0.00312 -0.00357
O23 0.00711 -0.00341 0.00605
O24 -0.05599 -0.01817 -0.00761
O25 -0.00252 -0.00767 -0.01455
O26 -0.00382 -0.00032 -0.00026
O27 0.00578 0.00845 -0.00926
O28 -0.00763 0.00520 0.02081
Al1 0.00804 -0.00112 0.00580
Al2 -0.03431 -0.00985 0.00155
Al3 0.01541 0.00703 -0.00048
Al4 -0.00635 -0.00395 0.00149
Al5 -0.01298 0.01974 0.01461
Al6 0.00639 -0.00804 -0.03043
Al7 0.00334 -0.00139 -0.00510
Al8 0.00269 0.01352 0.00469
Al9 -0.00668 -0.00380 -0.00499
Al10 0.00338 0.00084 -0.00059
Al11 -0.01082 -0.00317 -0.00715
Al12 0.02529 -0.00865 0.00017
Al13 0.00121 0.00230 -0.00293
Al14 0.00419 -0.00077 0.00352
Al15 -0.02215 -0.00526 0.00651
Al16 -0.01166 0.02004 -0.02113
Sc1 0.00319 -0.00065 0.00193
Y1 0.00615 -0.00063 0.00160
Hg1 -0.00321 -0.00117 -0.00190
Hg2 0.00422 0.00244 -0.00363

O12 moved by -0.00192 0.01488 0.00000
O1 -0.00197 0.00738 0.00008
O2 -0.00268 -0.00135 -0.00220
O3 0.01186 -0.00410 -0.00123
O4 -0.00058 -0.00472 -0.00207
O5 -0.01178 -0.00579 -0.01389
O6 -0.00019 0.00491 -0.00042
O7 -0.02204 0.01953 0.00057
O8 0.01388 0.00867 -0.02767
O9 -0.00581 0.01835 0.03989
O10 0.00477 0.03254 -0.00363
O11 0.00018 -0.00077 -0.00155
O12 0.03552 -0.19258 0.01073
O13 0.00255 0.00170 -0.00294
O14 -0.00140 0.00705 0.00124
O15 -0.00020 -0.00403 -0.00043
O16 -0.00130 0.00332 0.00003
O17 0.00264 0.02704 0.00208
O18 -0.00119 0.00541 -0.00068
O19 -0.00081 0.00457 0.00148
O20 0.00009 0.00148 0.00211
O21 -0.01491 0.01550 0.00055
O22 0.00199 0.00153 0.00129
O23 0.00556 -0.00421 0.00392
O24 0.01586 -0.00486 0.00318
O25 0.00491 0.00169 0.01121
O26 0.00064 0.00109 -0.00080
O27 -0.00690 0.01391 -0.02649
O28 -0.00300 -0.00485 0.00442
Al1 0.00031 0.00108 0.00540
Al2 0.00386 0.01242 0.00819
Al3 0.00221 -0.00383 0.00497
Al4 0.00716 -0.01644 -0.00112
Al5 -0.01179 0.02263 -0.01062
Al6 -0.00184 0.03142 -0.00467
Al7 -0.00360 -0.01227 -0.00015
Al8 -0.00635 -0.00592 -0.00369
Al9 0.00481 -0.01727 -0.00161
Al10 -0.00011 0.00062 -0.00261
Al11 0.00024 -0.00042 -0.00788
Al12 0.00176 0.00981 -0.00359
Al13 -0.00402 -0.00678 0.00268
Al14 0.00050 -0.00897 0.00045
Al15 -0.00190 0.03575 -0.00339
Al16 -0.02157 0.00793 0.02203
Sc1 0.00199 -0.00190 0.00327
Y1 -0.00021 0.00074 -0.00240
Hg1 -0.00098 0.00166 0.00324
Hg2 0.00378 0.00135 -0.00718

O12 moved by 0.00192 -0.01488 0.00000
O1 0.00093 -0.00771 0.00309
O2 -0.00197 0.00165 0.00254
O3 -0.01303 0.00465 0.00097
O4 0.00178 0.00287 0.00086
O5 0.00937 0.00482 0.01297
O6 0.00111 -0.00475 -0.00275
O7 0.02412 -0.02015 -0.00202
O8 -0.01301 -0.00884 0.02786
O9 0.00654 -0.01789 -0.03408
O10 -0.00868 -0.03561 0.00622
O11 -0.00106 -0.00232 -0.00225
O12 -0.03205 0.19316 -0.01214
O13 -0.00361 -0.00021 0.00138
O14 0.00074 -0.00629 -0.00023
O15 0.00294 0.00308 -0.00175
O16 -0.00156 0.00137 0.00031
O17 -0.00169 -0.02417 0.00021
O18 0.00072 -0.00539 0.00102
O19 0.00093 -0.00468 0.00043
O20 0.00031 -0.00140 -0.00208
O21 0.01387 -0.01583 -0.00057
O22 -0.00236 -0.00063 -0.00307
O23 0.00752 -0.00331 0.00722
O24 -0.01637 0.00495 -0.00184
O25 -0.00762 -0.00334 -0.01380
O26 -0.00046 -0.00244 0.00156
O27 0.00678 -0.01175 0.02507
O28 0.00261 0.00620 -0.00648
Al1 -0.00489 -0.00073 -0.00065
Al2 -0.00390 -0.00758 -0.00999
Al3 -0.00380 0.00345 -0.00423
Al4 -0.00718 0.01601 0.00231
Al5 0.01234 -0.02459 0.00938
Al6 -0.00174 -0.03159 0.00600
Al7 0.00409 0.01051 0.00007
Al8 0.00791 0.00745 0.00435
Al9 -0.00326 0.01745 -0.00099
Al10 -0.00052 -0.00024 0.00000
Al11 -0.00576 0.00156 -0.00223
Al12 -0.00178 -0.00796 0.00486
Al13 0.00030 0.00594 -0.00451
Al14 0.00135 0.00978 0.00098
Al15 0.00118 -0.03499 0.00674
Al16 0.02122 -0.01007 -0.01431
Sc1 0.00002 -0.00200 -0.00205
Y1 0.00434 0.00020 -0.00049
Hg1 -0.00159 -0.00273 -0.00500
Hg2 0.00485 0.00413 0.00118

O12 moved by -0.00174 -0.00203 0.01476
O1 0.00216 -0.00219 -0.00160
O2 -0.00109 0.00031 0.00784
O3 -0.01318 -0.00359 -0.01031
O4 0.00290 -0.00140 -0.00173
O5 0.02816 -0.00586 0.02718
O6 0.00302 -0.00146 -0.00431
O7 0.00095 -0.00157 -0.01259
O8 -0.02125 -0.02817 0.04188
O9 -0.00860 0.04067 0.03615
O10 -0.00406 -0.01358 -0.00776
O11 -0.00028 0.00128 0.00259
O12 -0.01052 0.03363 -0.20908
O13 -0.00304 -0.00204 0.00100
O14 -0.00054 -0.00100 -0.00297
O15 -0.00007 0.00182 0.00031
O16 -0.00204 0.00213 0.00425
O17 -0.00020 -0.00375 -0.00659
O18 -0.00202 -0.00105 0.00047
O19 -0.00290 -0.00086 0.00170
O20 0.00057 0.00095 -0.00220
O21 0.00108 -0.00106 -0.00844
O22 0.00179 0.00288 -0.00270
O23 0.00600 -0.00627 0.01461
O24 -0.00556 -0.00013 -0.01282
O25 0.00996 0.01232 0.01371
O26 -0.00124 -0.00299 0.00193
O27 0.01178 -0.03090 0.02972
O28 -0.02035 0.00731 0.02321
Al1 -0.00805 0.00180 -0.00467
Al2 -0.00629 0.00794 0.03205
Al3 -0.00003 0.00285 0.00366
Al4 -0.00439 0.01194 0.01133
Al5 -0.01381 -0.02015 0.02590
Al6 0.02924 -0.01251 0.01130
Al7 0.00252 0.00130 0.00278
Al8 -0.00111 -0.00118 0.00984
Al9 0.00350 -0.00387 0.01158
Al10 0.00130 -0.00122 -0.00497
Al11 -0.00232 -0.00534 -0.01813
Al12 0.00710 -0.00437 0.00964
Al13 0.00240 0.00644 -0.00871
Al14 -0.00007 0.00251 0.00830
Al15 -0.01264 -0.00733 0.03091
Al16 0.02986 0.02681 -0.00457
Sc1 -0.00150 -0.00101 -0.00822
Y1 -0.00049 0.00019 -0.01022
Hg1 -0.00015 -0.00111 -0.01060
Hg2 0.00343 0.00087 -0.01054

O12 moved by 0.00174 0.00203 -0.01476
O1 -0.00321 0.00181 0.00491
O2 -0.00357 -0.00002 -0.00751
O3 0.01217 0.00419 0.00986
O4 -0.00164 -0.00048 0.00045
O5 -0.03118 0.00512 -0.02851
O6 -0.00209 0.00156 0.00100
O7 0.00045 0.00132 0.01116
O8 0.02252 0.02888 -0.04241
O9 0.00939 -0.04102 -0.03025
O10 0.00037 0.01137 0.01003
O11 -0.00060 -0.00434 -0.00638
O12 0.01118 -0.03093 0.20522
O13 0.00197 0.00348 -0.00265
O14 -0.00007 0.00174 0.00394
O15 0.00282 -0.00280 -0.00247
O16 -0.00082 0.00257 -0.00390
O17 0.00099 0.00597 0.00888
O18 0.00151 0.00108 -0.00026
O19 0.00303 0.00076 0.00027
O20 -0.00014 -0.00083 0.00213
O21 -0.00163 0.00042 0.00844
O22 -0.00215 -0.00201 0.00097
O23 0.00709 -0.00123 -0.00348
O24 0.00483 0.00035 0.01413
O25 -0.01252 -0.01365 -0.01619
O26 0.00146 0.00167 -0.00113
O27 -0.01161 0.03216 -0.03068
O28 0.01933 -0.00570 -0.02470
Al1 0.00345 -0.00147 0.00936
Al2 0.00695 -0.00502 -0.03269
Al3 -0.00155 -0.00319 -0.00276
Al4 0.00438 -0.01215 -0.00978
Al5 0.01438 0.01804 -0.02738
Al6 -0.03204 0.01222 -0.01095
Al7 -0.00213 -0.00303 -0.00260
Al8 0.00279 0.00267 -0.00895
Al9 -0.00197 0.00415 -0.01446
Al10 -0.00195 0.00162 0.00231
Al11 -0.00321 0.00635 0.00801
Al12 -0.00718 0.00613 -0.00810
Al13 -0.00613 -0.00731 0.00683
Al14 0.00186 -0.00166 -0.00708
Al15 0.01372 0.00760 -0.02579
Al16 -0.03020 -0.02896 0.01310
Sc1 0.00348 -0.00283 0.00948
Y1 0.00460 0.00072 0.00731
Hg1 -0.00241 0.00005 0.00882
Hg2 0.00520 0.00462 0.00454

O13 moved by 0.01500 0.00000 0.00001
O1 -0.00009 -0.00334 -0.00087
O2 -0.00333 -0.01345 -0.01146
O3 -0.01234 0.00024 0.00189
O4 0.02466 -0.02778 0.00597
O5 -0.00320 -0.00041 -0.00216
O6 0.05608 0.01951 0.00947
O7 0.00765 -0.00050 0.00299
O8 0.00192 0.00093 0.00102
O9 0.00304 0.00229 0.00157
O10 0.02813 -0.00562 -0.04284
O11 -0.00428 -0.00313 -0.00094
O12 0.00236 0.00467 -0.00436
O13 -0.27697 -0.01143 0.08225
O14 -0.00675 0.00772 0.01492
O15 0.00312 -0.00016 -0.00313
O16 -0.00070 0.01176 -0.00963
O17 0.00676 0.00088 0.00467
O18 0.02266 -0.02012 0.00521
O19 0.00230 0.00029 -0.00006
O20 -0.00570 0.00449 0.00238
O21 -0.00346 -0.00213 -0.00121
O22 -0.00372 -0.00009 -0.00377
O23 0.00921 -0.00231 0.00594
O24 0.00161 -0.00058 0.00404
O25 0.00524 -0.00036 -0.00142
O26 0.00028 -0.00123 -0.00117
O27 0.02670 0.01111 -0.00336
O28 -0.00453 0.00723 -0.00065
Al1 -0.00147 -0.00002 0.00936
Al2 0.00026 0.00082 0.00120
Al3 0.01561 0.00531 -0.01952
Al4 -0.02860 0.00542 -0.00305
Al5 0.00567 -0.00652 0.00534
Al6 -0.00630 -0.00095 0.00003
Al7 0.03702 -0.00299 -0.00521
Al8 -0.00104 -0.00892 -0.00579
Al9 -0.00994 0.00229 0.00425
Al10 -0.00169 0.00031 0.00455
Al11 -0.00617 0.00475 -0.01041
Al12 0.00983 0.00448 -0.00357
Al13 -0.00468 -0.00161 -0.00093
Al14 0.00934 0.00343 0.00348
Al15 -0.01413 -0.00416 -0.00016
Al16 0.05024 0.01951 -0.01155
Sc1 0.06103 -0.00340 -0.01704
Y1 0.00325 0.00230 -0.00046
Hg1 -0.00098 -0.00185 -0.00175
Hg2 0.00600 0.00334 -0.00396

O13 moved by -0.01500 0.00000 -0.00001
O1 -0.00096 0.00295 0.00410
O2 -0.00128 0.01405 0.01199
O3 0.01099 -0.00020 -0.00174
O4 -0.02372 0.02651 -0.00726
O5 0.00076 -0.00044 0.00132
O6 -0.05669 -0.02010 -0.01299
O7 -0.00607 0.00007 -0.00445
O8 -0.00121 -0.00097 -0.00058
O9 -0.00239 -0.00188 0.00470
O10 -0.03161 0.00327 0.04450
O11 0.00342 0.00006 -0.00286
O12 -0.00055 -0.00191 -0.00052
O13 0.27945 0.00943 -0.08242
O14 0.00637 -0.00677 -0.01366
O15 -0.00038 -0.00079 0.00096
O16 -0.00215 -0.00725 0.01011
O17 -0.00596 0.00144 -0.00247
O18 -0.02297 0.01971 -0.00490
O19 -0.00220 -0.00044 0.00200
O20 0.00626 -0.00411 -0.00237
O21 0.00276 0.00166 0.00122
O22 0.00334 0.00096 0.00206
O23 0.00383 -0.00524 0.00523
O24 -0.00181 0.00102 -0.00267
O25 -0.00802 -0.00122 -0.00124
O26 -0.00010 -0.00008 0.00200
O27 -0.02643 -0.00878 0.00155
O28 0.00397 -0.00597 -0.00139
Al1 -0.00311 0.00034 -0.00474
Al2 0.00114 0.00021 -0.00058
Al3 -0.01947 -0.00505 0.01839
Al4 0.02867 -0.00568 0.00454
Al5 -0.00427 0.00502 -0.00592
Al6 0.00234 0.00073 0.00172
Al7 -0.03639 0.00022 0.00467
Al8 0.00252 0.01039 0.00663
Al9 0.01149 -0.00196 -0.00697
Al10 0.00106 0.00010 -0.00727
Al11 0.00073 -0.00361 0.00031
Al12 -0.01007 -0.00272 0.00492
Al13 0.00097 0.00077 -0.00092
Al14 -0.00746 -0.00262 -0.00225
Al15 0.01332 0.00469 0.00341
Al16 -0.04768 -0.01749 0.01683
Sc1 -0.06233 0.00022 0.02156
Y1 0.00080 -0.00144 -0.00239
Hg1 -0.00160 0.00079 -0.00004
Hg2 0.00259 0.00216 -0.00205

O13 moved by -0.00192 0.01488 0.00000
O1 -0.00059 0.00049 0.00262
O2 -0.00301 0.00226 0.00249
O3 -0.00007 0.01707 -0.03530
O4 -0.03007 0.02366 -0.00361
O5 -0.00031 0.00189 -0.00236
O6 0.01384 -0.00648 -0.00300
O7 -0.00138 -0.00403 -0.00235
O8 0.00054 0.00122 0.00047
O9 -0.00023 -0.00190 0.00382
O10 -0.01191 -0.01100 0.01452
O11 -0.00085 0.00068 -0.00238
O12 0.00389 0.00230 -0.00442
O13 0.02184 -0.25612 -0.01462
O14 0.00857 0.00763 0.02557
O15 0.00072 -0.00080 -0.00116
O16 -0.00075 -0.00378 0.00208
O17 0.00065 0.00226 0.00258
O18 -0.02032 0.01595 -0.00312
O19 -0.00009 -0.00069 0.00185
O20 0.00608 0.03196 0.00279
O21 -0.00280 0.00647 0.00221
O22 -0.00009 -0.00303 -0.00035
O23 0.00624 -0.00329 0.00593
O24 0.00032 0.00610 0.00088
O25 -0.00126 0.00537 -0.00121
O26 -0.00008 0.00075 0.00229
O27 0.00249 -0.00409 -0.00202
O28 0.00821 0.03163 0.00117
Al1 -0.00159 -0.00162 0.00177
Al2 0.00100 -0.00363 -0.00060
Al3 0.00194 0.03409 0.00629
Al4 0.00517 0.00767 -0.00131
Al5 -0.00669 0.00481 0.00462
Al6 -0.00168 -0.00010 0.00162
Al7 -0.01073 0.05066 0.01219
Al8 -0.00776 -0.00511 -0.00102
Al9 0.00274 0.00156 -0.00348
Al10 0.00026 0.00167 -0.00249
Al11 -0.00558 -0.01292 -0.00719
Al12 0.00721 -0.02020 0.00155
Al13 -0.00212 -0.00151 -0.00188
Al14 0.00491 -0.00037 -0.00576
Al15 0.00412 -0.00293 0.00606
Al16 0.01956 0.06244 -0.01357
Sc1 -0.01333 0.02622 0.00796
Y1 -0.00004 -0.00750 0.00290
Hg1 -0.00082 -0.00073 -0.00232
Hg2 0.00376 0.00502 -0.00065

O13 moved by 0.00192 -0.01488 0.00000
O1 -0.00043 -0.00084 0.00064
O2 -0.00167 -0.00212 -0.00221
O3 -0.00132 -0.01662 0.03449
O4 0.03061 -0.02524 0.00239
O5 -0.00212 -0.00273 0.00143
O6 -0.01268 0.00686 -0.00021
O7 0.00294 0.00355 0.00097
O8 0.00017 -0.00126 -0.00004
O9 0.00089 0.00229 0.00249
O10 0.00797 0.00889 -0.01188
O11 -0.00003 -0.00376 -0.00135
O12 -0.00203 0.00043 -0.00046
O13 -0.02864 0.26161 0.02037
O14 -0.00929 -0.00669 -0.02471
O15 0.00204 -0.00016 -0.00105
O16 -0.00213 0.00852 -0.00173
O17 0.00016 0.00014 -0.00030
O18 0.02031 -0.01609 0.00340
O19 0.00020 0.00056 0.00008
O20 -0.00586 -0.03256 -0.00287
O21 0.00215 -0.00693 -0.00231
O22 -0.00028 0.00389 -0.00142
O23 0.00684 -0.00426 0.00526
O24 -0.00057 -0.00574 0.00045
O25 -0.00152 -0.00694 -0.00145
O26 0.00027 -0.00209 -0.00152
O27 -0.00276 0.00607 0.00031
O28 -0.00844 -0.02962 -0.00319
Al1 -0.00299 0.00195 0.00302
Al2 0.00033 0.00463 0.00126
Al3 -0.00390 -0.03428 -0.00601
Al4 -0.00525 -0.00804 0.00271
Al5 0.00797 -0.00624 -0.00515
Al6 -0.00228 -0.00008 0.00014
Al7 0.01421 -0.05925 -0.01620
Al8 0.00955 0.00641 0.00183
Al9 -0.00115 -0.00124 0.00069
Al10 -0.00090 -0.00128 -0.00013
Al11 0.00000 0.01402 -0.00302
Al12 -0.00735 0.02206 -0.00013
Al13 -0.00160 0.00066 0.00003
Al14 -0.00311 0.00115 0.00709
Al15 -0.00493 0.00362 -0.00290
Al16 -0.01640 -0.06157 0.01893
Sc1 0.01567 -0.03030 -0.00679
Y1 0.00422 0.00850 -0.00597
Hg1 -0.00178 -0.00032 0.00052
Hg2 0.00483 0.00045 -0.00544

O13 moved by -0.00174 -0.00203 0.01476
O1 -0.00214 0.00178 0.00721
O2 -0.00238 0.01371 0.01144
O3 0.00364 -0.03945 0.03689
O4 0.00322 0.00122 -0.01489
O5 -0.00184 -0.00242 0.00762
O6 -0.00577 -0.00389 -0.01876
O7 0.00174 -0.00193 -0.00037
O8 -0.00047 0.00101 0.00609
O9 -0.00185 -0.00177 0.01381
O10 -0.04515 0.00544 0.03891
O11 0.00024 -0.00259 -0.00375
O12 -0.00325 -0.00180 -0.00082
O13 0.11496 0.02909 -0.22323
O14 0.01518 0.02650 0.02923
O15 0.00161 -0.00075 0.00456
O16 -0.00314 -0.00696 0.01068
O17 -0.00161 0.00423 -0.00051
O18 0.00120 0.00114 -0.00904
O19 -0.00014 -0.00068 0.00639
O20 0.00132 -0.00383 -0.01071
O21 -0.00210 0.00196 -0.00070
O22 0.00133 0.00006 0.00854
O23 0.00745 -0.00077 0.00509
O24 0.00142 0.00065 -0.00198
O25 -0.00175 -0.00197 -0.00522
O26 0.00077 0.00170 0.00705
O27 -0.00451 -0.00047 -0.00813
O28 -0.00135 -0.00215 -0.01110
Al1 -0.00313 -0.00027 -0.00882
Al2 0.00374 -0.00006 -0.00493
Al3 -0.03257 0.00051 0.01981
Al4 0.01091 -0.00392 0.01350
Al5 0.00922 0.00300 -0.01775
Al6 -0.00228 0.00134 -0.00622
Al7 -0.00821 0.00109 0.04169
Al8 -0.00412 -0.00265 0.01260
Al9 0.00844 -0.00067 -0.01454
Al10 -0.00165 0.00058 -0.01316
Al11 -0.00302 0.00113 0.00159
Al12 -0.00659 0.00975 0.01415
Al13 -0.00292 -0.00160 -0.00699
Al14 0.00445 -0.00439 -0.01431
Al15 0.00162 0.00195 0.00685
Al16 -0.01933 -0.02265 0.05301
Sc1 -0.04366 -0.00175 0.03882
Y1 0.00338 0.00186 0.00329
Hg1 0.00147 -0.00373 0.00132
Hg2 0.00752 0.00342 -0.00413

O13 moved by 0.00174 0.00203 -0.01476
O1 0.00110 -0.00217 -0.00393
O2 -0.00224 -0.01312 -0.01091
O3 -0.00519 0.04081 -0.03786
O4 -0.00175 -0.00327 0.01361
O5 -0.00057 0.00159 -0.00848
O6 0.00705 0.00409 0.01534
O7 -0.00016 0.00149 -0.00096
O8 0.00117 -0.00104 -0.00559
O9 0.00250 0.00218 -0.00745
O10 0.04237 -0.00790 -0.03706
O11 -0.00108 -0.00052 -0.00012
O12 0.00512 0.00454 -0.00396
O13 -0.11484 -0.03057 0.22434
O14 -0.01608 -0.02616 -0.02848
O15 0.00113 -0.00020 -0.00670
O16 0.00024 0.01143 -0.01015
O17 0.00241 -0.00190 0.00286
O18 -0.00193 -0.00088 0.00921
O19 0.00023 0.00053 -0.00441
O20 -0.00080 0.00418 0.01068
O21 0.00143 -0.00239 0.00078
O22 -0.00168 0.00080 -0.01025
O23 0.00561 -0.00671 0.00600
O24 -0.00166 -0.00024 0.00344
O25 -0.00104 0.00039 0.00253
O26 -0.00059 -0.00302 -0.00624
O27 0.00407 0.00242 0.00645
O28 0.00085 0.00334 0.00905
Al1 -0.00145 0.00058 0.01345
Al2 -0.00238 0.00107 0.00548
Al3 0.02928 -0.00034 -0.02083
Al4 -0.01078 0.00363 -0.01233
Al5 -0.00795 -0.00445 0.01718
Al6 -0.00167 -0.00154 0.00788
Al7 0.00913 -0.00436 -0.04211
Al8 0.00575 0.00403 -0.01198
Al9 -0.00689 0.00101 0.01174
Al10 0.00102 -0.00018 0.01040
Al11 -0.00246 -0.00010 -0.01146
Al12 0.00644 -0.00802 -0.01304
Al13 -0.00078 0.00075 0.00513
Al14 -0.00265 0.00521 0.01554
Al15 -0.00243 -0.00130 -0.00381
Al16 0.02190 0.02403 -0.04676
Sc1 0.04230 -0.00147 -0.03545
Y1 0.00073 -0.00093 -0.00598
Hg1 -0.00399 0.00265 -0.00298
Hg2 0.00116 0.00205 -0.00176

O14 moved by 0.01500 0.00000 0.00001
O1 0.00791 0.00001 0.00024
O2 -0.00229 -0.00123 -0.00178
O3 -0.00546 0.00362 0.00190
O4 -0.00213 -0.00355 -0.00215
O5 -0.00051 -0.00145 -0.00329
O6 0.02388 -0.01381 -0.04399
O7 0.01825 -0.01638 0.00060
O8 0.00162 0.00142 0.00188
O9 0.00507 0.00117 0.00322
O10 0.03950 0.01436 0.00844
O11 -0.00079 -0.00150 -0.00201
O12 0.00772 0.00117 -0.00190
O13 -0.00719 0.00883 0.01537
O14 -0.25903 0.04886 0.08274
O15 -0.00068 -0.00083 -0.00016
O16 -0.00311 0.00281 -0.00358
O17 0.03681 0.00834 0.00334
O18 0.00613 -0.00044 0.00341
O19 0.00184 -0.00104 0.00737
O20 -0.01162 -0.00295 0.00606
O21 0.03881 -0.04414 0.00065
O22 -0.00304 0.01037 -0.01789
O23 0.00679 -0.00297 0.00550
O24 -0.00276 0.00633 0.00026
O25 -0.00003 0.00203 -0.00369
O26 -0.00409 -0.00117 -0.00155
O27 0.00605 0.00159 0.00217
O28 0.00084 0.00033 0.00185
Al1 -0.00003 0.00073 0.00511
Al2 -0.01576 -0.00410 0.00166
Al3 0.03977 -0.01109 -0.00992
Al4 -0.02278 0.00581 -0.00265
Al5 -0.00249 -0.00673 0.00235
Al6 -0.00517 0.00213 -0.00461
Al7 0.02245 -0.00078 -0.01223
Al8 0.02535 -0.00868 0.00374
Al9 -0.01624 0.00377 -0.00550
Al10 0.00723 0.00226 -0.00054
Al11 -0.00568 0.00014 -0.00562
Al12 0.01169 0.00755 -0.00631
Al13 -0.00080 -0.00331 -0.00456
Al14 0.05534 -0.00763 -0.03072
Al15 -0.00469 0.00137 0.00459
Al16 -0.00133 -0.00712 -0.00144
Sc1 0.00881 0.00398 0.00732
Y1 0.00382 0.00009 0.00006
Hg1 -0.00183 -0.00092 -0.00113
Hg2 0.00378 0.00275 -0.00256

O14 moved by -0.01500 0.00000 -0.00001
O1 -0.00895 -0.00038 0.00292
O2 -0.00237 0.00156 0.00212
O3 0.00398 -0.00335 -0.00215
O4 0.00338 0.00169 0.00099
O5 -0.00194 0.00057 0.00234
O6 -0.02317 0.01414 0.04155
O7 -0.01679 0.01629 -0.00201
O8 -0.00088 -0.00148 -0.00147
O9 -0.00442 -0.00076 0.00303
O10 -0.04218 -0.01602 -0.00580
O11 -0.00012 -0.00158 -0.00179
O12 -0.00585 0.00158 -0.00296
O13 0.00594 -0.00754 -0.01717
O14 0.25493 -0.04496 -0.08259
O15 0.00346 -0.00012 -0.00205
O16 0.00027 0.00186 0.00393
O17 -0.03679 -0.00625 -0.00106
O18 -0.00663 0.00044 -0.00306
O19 -0.00171 0.00093 -0.00554
O20 0.01194 0.00347 -0.00645
O21 -0.03882 0.04248 -0.00060
O22 0.00243 -0.00959 0.01614
O23 0.00630 -0.00457 0.00566
O24 0.00262 -0.00583 0.00114
O25 -0.00271 -0.00362 0.00106
O26 0.00425 -0.00011 0.00239
O27 -0.00623 0.00052 -0.00382
O28 -0.00133 0.00108 -0.00383
Al1 -0.00452 -0.00043 -0.00033
Al2 0.01711 0.00520 -0.00093
Al3 -0.04128 0.01161 0.01110
Al4 0.02272 -0.00613 0.00384
Al5 0.00389 0.00524 -0.00278
Al6 0.00116 -0.00237 0.00638
Al7 -0.01924 -0.00163 0.01451
Al8 -0.02570 0.00808 -0.00137
Al9 0.01776 -0.00349 0.00292
Al10 -0.00793 -0.00185 -0.00211
Al11 0.00018 0.00097 -0.00453
Al12 -0.01173 -0.00578 0.00749
Al13 -0.00298 0.00247 0.00276
Al14 -0.05087 0.00741 0.02815
Al15 0.00381 -0.00081 -0.00148
Al16 0.00150 0.00551 0.00862
Sc1 -0.00690 -0.00786 -0.00609
Y1 0.00026 0.00082 -0.00293
Hg1 -0.00074 -0.00016 -0.00063
Hg2 0.00486 0.00275 -0.00344

O14 moved by -0.00192 0.01488 0.00000
O1 -0.00275 -0.00472 0.00424
O2 -0.00317 0.00452 0.00270
O3 0.00571 0.02602 0.00378
O4 -0.00150 0.00728 0.00047
O5 -0.00127 0.00486 0.00124
O6 -0.01170 -0.00449 0.01373
O7 -0.01536 0.01537 -0.00069
O8 0.00160 0.00113 0.00184
O9 -0.00001 0.00130 0.00152
O10 0.01040 -0.00496 0.00265
O11 -0.00214 -0.00227 -0.00347
O12 0.00113 0.00821 -0.00281
O13 0.00753 0.00769 0.02571
O14 0.08094 -0.28540 -0.03680
O15 0.00093 0.00305 -0.00131
O16 -0.00144 -0.00011 -0.00037
O17 0.00350 -0.00649 -0.00020
O18 -0.00253 -0.00393 -0.00145
O19 -0.00121 -0.00327 -0.00084
O20 -0.00131 0.02088 -0.04002
O21 -0.05025 0.03737 0.00061
O22 0.00833 0.00683 -0.02160
O23 0.00792 -0.00311 0.00579
O24 0.00818 0.02516 -0.00108
O25 0.00167 0.00003 -0.00357
O26 0.00004 0.00153 0.01115
O27 -0.00062 0.00349 0.00035
O28 -0.00069 0.00653 -0.00082
Al1 -0.00112 -0.00583 0.00000
Al2 0.00918 -0.00215 -0.00741
Al3 -0.02420 0.08335 0.02695
Al4 0.00372 0.00620 0.00039
Al5 -0.00609 -0.00788 0.00252
Al6 -0.00355 -0.01083 -0.00067
Al7 -0.00190 0.03590 0.00388
Al8 -0.00636 0.03373 0.00317
Al9 0.00373 0.00794 0.00208
Al10 0.00390 0.00001 0.00348
Al11 -0.00267 0.00041 -0.00371
Al12 0.00403 -0.02198 0.00328
Al13 -0.00593 0.00186 -0.00350
Al14 -0.01130 0.03804 0.01114
Al15 -0.00248 -0.00972 0.00349
Al16 -0.00696 -0.00728 0.00149
Sc1 0.00337 -0.00543 -0.00754
Y1 -0.00022 -0.00130 0.00366
Hg1 -0.00115 -0.00199 -0.00165
Hg2 0.00396 0.00444 -0.00173

O14 moved by 0.00192 -0.01488 0.00000
O1 0.00168 0.00436 -0.00098
O2 -0.00147 -0.00422 -0.00235
O3 -0.00688 -0.02504 -0.00393
O4 0.00271 -0.00915 -0.00156
O5 -0.00117 -0.00568 -0.00218
O6 0.01262 0.00446 -0.01690
O7 0.01654 -0.01566 -0.00070
O8 -0.00089 -0.00114 -0.00143
O9 0.00064 -0.00092 0.00476
O10 -0.01428 0.00247 -0.00025
O11 0.00126 -0.00080 -0.00032
O12 0.00073 -0.00546 -0.00205
O13 -0.00846 -0.00639 -0.02712
O14 -0.07792 0.27877 0.03118
O15 0.00184 -0.00401 -0.00092
O16 -0.00142 0.00479 0.00073
O17 -0.00259 0.00886 0.00248
O18 0.00203 0.00398 0.00170
O19 0.00133 0.00310 0.00276
O20 0.00179 -0.02075 0.04057
O21 0.05073 -0.03832 -0.00062
O22 -0.00859 -0.00611 0.01966
O23 0.00515 -0.00442 0.00537
O24 -0.00856 -0.02518 0.00252
O25 -0.00445 -0.00159 0.00093
O26 0.00016 -0.00281 -0.01040
O27 0.00040 -0.00146 -0.00207
O28 0.00024 -0.00507 -0.00113
Al1 -0.00346 0.00612 0.00476
Al2 -0.00780 0.00308 0.00806
Al3 0.01893 -0.07503 -0.02147
Al4 -0.00363 -0.00646 0.00096
Al5 0.00732 0.00651 -0.00294
Al6 -0.00038 0.01060 0.00253
Al7 0.00270 -0.03760 -0.00334
Al8 0.00655 -0.03321 -0.00140
Al9 -0.00209 -0.00752 -0.00479
Al10 -0.00458 0.00041 -0.00609
Al11 -0.00284 0.00065 -0.00641
Al12 -0.00418 0.02359 -0.00209
Al13 0.00219 -0.00273 0.00166
Al14 0.01325 -0.03687 -0.01017
Al15 0.00171 0.01031 -0.00044
Al16 0.00689 0.00580 0.00572
Sc1 -0.00138 0.00160 0.00874
Y1 0.00433 0.00221 -0.00657
Hg1 -0.00142 0.00090 -0.00012
Hg2 0.00466 0.00106 -0.00428

O14 moved by -0.00174 -0.00203 0.01476
O1 -0.00627 0.00139 0.00029
O2 -0.00342 0.00339 0.00808
O3 -0.00004 -0.00485 -0.00915
O4 -0.00031 0.00022 -0.00338
O5 -0.00274 -0.00214 -0.00099
O6 -0.03623 0.01500 0.03541
O7 0.00406 -0.00299 -0.00912
O8 0.00135 0.00183 -0.00014
O9 -0.00242 -0.00154 0.00321
O10 -0.00995 -0.00354 -0.01117
O11 0.00122 -0.00088 0.00190
O12 -0.00051 0.00113 -0.00586
O13 0.01343 0.02564 0.02777
O14 0.10255 0.01087 -0.28301
O15 0.00332 -0.00203 -0.00002
O16 -0.00145 0.00050 0.01137
O17 -0.00372 0.00060 -0.00812
O18 -0.00012 -0.00061 -0.00102
O19 0.00624 -0.00109 0.00735
O20 0.00813 -0.04287 0.03983
O21 -0.00365 0.00745 -0.01566
O22 -0.01652 -0.02895 0.03325
O23 0.00737 -0.00347 0.01008
O24 -0.00074 -0.00253 -0.00682
O25 -0.00478 -0.00402 -0.00091
O26 -0.00084 0.01017 0.01751
O27 -0.00251 0.00268 -0.00451
O28 0.00154 0.00105 -0.00304
Al1 0.00017 -0.00429 -0.00320
Al2 0.00412 -0.00027 0.00401
Al3 -0.01760 0.02005 0.05054
Al4 0.01139 -0.00254 0.01246
Al5 0.00871 0.00862 0.00815
Al6 -0.00220 0.00112 0.00488
Al7 -0.01237 -0.00342 0.03524
Al8 -0.00596 -0.00415 0.04014
Al9 -0.00086 0.00094 0.00405
Al10 -0.00860 0.00532 -0.01583
Al11 -0.00277 0.00199 -0.00939
Al12 -0.00751 0.00673 0.01481
Al13 -0.00879 -0.00480 -0.00878
Al14 -0.02084 0.00009 0.05577
Al15 0.00198 0.00190 0.00774
Al16 -0.00414 -0.00438 0.01454
Sc1 0.00242 -0.00897 -0.01882
Y1 0.00560 0.00457 -0.01778
Hg1 -0.00112 -0.00106 -0.00309
Hg2 0.00532 0.00211 -0.00849

O14 moved by 0.00174 0.00203 -0.01476
O1 0.00532 -0.00178 0.00302
O2 -0.00121 -0.00311 -0.00777
O3 -0.00139 0.00509 0.00891
O4 0.00153 -0.00213 0.00213
O5 0.00034 0.00133 0.00016
O6 0.03620 -0.01449 -0.03787
O7 -0.00234 0.00236 0.00778
O8 -0.00067 -0.00189 0.00063
O9 0.00313 0.00195 0.00317
O10 0.00603 0.00119 0.01366
O11 -0.00207 -0.00219 -0.00570
O12 0.00236 0.00161 0.00103
O13 -0.01419 -0.02377 -0.02907
O14 -0.10766 -0.00718 0.28529
O15 -0.00060 0.00108 -0.00214
O16 -0.00142 0.00420 -0.01107
O17 0.00478 0.00183 0.01041
O18 -0.00038 0.00065 0.00123
O19 -0.00627 0.00099 -0.00551
O20 -0.00741 0.04191 -0.03892
O21 0.00272 -0.00764 0.01575
O22 0.01667 0.03059 -0.03585
O23 0.00567 -0.00408 0.00104
O24 0.00054 0.00299 0.00819
O25 0.00199 0.00243 -0.00179
O26 0.00107 -0.01172 -0.01703
O27 0.00231 -0.00060 0.00273
O28 -0.00199 0.00037 0.00098
Al1 -0.00479 0.00467 0.00793
Al2 -0.00274 0.00126 -0.00356
Al3 0.01576 -0.01940 -0.04985
Al4 -0.01134 0.00224 -0.01093
Al5 -0.00746 -0.01014 -0.00887
Al6 -0.00177 -0.00128 -0.00328
Al7 0.01453 0.00120 -0.03371
Al8 0.00557 0.00348 -0.03798
Al9 0.00239 -0.00063 -0.00700
Al10 0.00805 -0.00498 0.01325
Al11 -0.00275 -0.00091 -0.00067
Al12 0.00731 -0.00495 -0.01335
Al13 0.00518 0.00400 0.00699
Al14 0.02767 -0.00093 -0.05950
Al15 -0.00281 -0.00126 -0.00449
Al16 0.00419 0.00285 -0.00714
Sc1 -0.00046 0.00507 0.02010
Y1 -0.00145 -0.00361 0.01487
Hg1 -0.00145 -0.00002 0.00133
Hg2 0.00328 0.00338 0.00251

O15 moved by 0.01500 0.00000 0.00001
O1 0.00601 0.00109 0.00194
O2 0.00202 0.01056 -0.01866
O3 0.00009 -0.00020 0.00475
O4 -0.00090 -0.00064 -0.00425
O5 0.03167 0.01461 0.01065
O6 -0.00136 0.00045 -0.00501
O7 0.00143 0.00610 -0.01348
O8 0.02270 -0.01780 -0.00546
O9 0.03026 0.01015 -0.00467
O10 0.00156 -0.00004 0.00021
O11 0.00140 0.00001 -0.00167
O12 0.00640 0.00049 -0.00334
O13 0.00122 0.00029 -0.00040
O14 -0.00239 -0.00035 0.00215
O15 -0.28633 -0.03383 0.10881
O16 -0.00056 -0.00394 -0.00703
O17 0.00137 0.00090 -0.00077
O18 0.00008 0.00032 -0.00010
O19 -0.00441 0.00975 0.00262
O20 -0.00009 -0.00052 -0.00149
O21 -0.00042 0.00134 0.00208
O22 0.01701 -0.02153 0.00704
O23 0.00478 -0.00475 0.00742
O24 -0.00230 -0.00325 -0.00601
O25 -0.00175 -0.00114 -0.00274
O26 -0.00695 0.00080 0.00047
O27 0.00027 0.00102 -0.00195
O28 0.00100 0.00072 0.00022
Al1 0.10336 0.06970 -0.02765
Al2 -0.01261 -0.00542 -0.00242
Al3 0.00485 0.00031 0.00144
Al4 -0.00149 -0.00182 0.00390
Al5 -0.01932 0.00581 -0.00705
Al6 0.04894 -0.00416 -0.01954
Al7 -0.00064 -0.00154 -0.00043
Al8 0.00213 0.00299 0.00275
Al9 -0.00222 -0.00826 0.00149
Al10 0.05460 -0.03988 -0.01836
Al11 -0.00320 0.00123 -0.00566
Al12 0.00258 -0.00036 -0.00019
Al13 0.00512 0.00557 -0.00596
Al14 -0.00031 0.00524 -0.00399
Al15 -0.00087 0.00116 0.00583
Al16 -0.00282 -0.00095 0.00286
Sc1 -0.00200 0.00079 0.00892
Y1 0.00252 -0.00205 0.00176
Hg1 -0.00341 0.00064 -0.00374
Hg2 0.00291 0.00038 -0.00524

O15 moved by -0.01500 0.00000 -0.00001
O1 -0.00703 -0.00145 0.00130
O2 -0.00682 -0.01018 0.01893
O3 -0.00151 0.00060 -0.00496
O4 0.00211 -0.00124 0.00309
O5 -0.03350 -0.01505 -0.01137
O6 0.00227 -0.00032 0.00179
O7 0.00026 -0.00652 0.01206
O8 -0.02223 0.01816 0.00600
O9 -0.03015 -0.01007 0.01115
O10 -0.00525 -0.00224 0.00227
O11 -0.00229 -0.00310 -0.00212
O12 -0.00451 0.00226 -0.00145
O13 -0.00228 0.00116 -0.00118
O14 0.00175 0.00110 -0.00115
O15 0.28995 0.02616 -0.11375
O16 -0.00243 0.00863 0.00740
O17 -0.00055 0.00148 0.00307
O18 -0.00056 -0.00029 0.00038
O19 0.00462 -0.00976 -0.00071
O20 0.00051 0.00064 0.00152
O21 -0.00027 -0.00180 -0.00207
O22 -0.01728 0.02199 -0.00872
O23 0.00831 -0.00276 0.00374
O24 0.00214 0.00359 0.00734
O25 -0.00100 -0.00044 0.00008
O26 0.00709 -0.00225 0.00027
O27 -0.00044 0.00105 0.00023
O28 -0.00146 0.00071 -0.00222
Al1 -0.10353 -0.06288 0.03018
Al2 0.01394 0.00637 0.00297
Al3 -0.00639 -0.00060 -0.00066
Al4 0.00147 0.00150 -0.00255
Al5 0.02061 -0.00721 0.00643
Al6 -0.05755 0.00510 0.02611
Al7 0.00106 -0.00022 0.00045
Al8 -0.00045 -0.00154 -0.00203
Al9 0.00365 0.00864 -0.00424
Al10 -0.05560 0.03918 0.01538
Al11 -0.00233 -0.00015 -0.00446
Al12 -0.00268 0.00214 0.00147
Al13 -0.00891 -0.00651 0.00415
Al14 0.00217 -0.00440 0.00536
Al15 0.00000 -0.00056 -0.00269
Al16 0.00285 -0.00063 0.00440
Sc1 0.00405 -0.00465 -0.00774
Y1 0.00161 0.00298 -0.00471
Hg1 0.00082 -0.00174 0.00203
Hg2 0.00570 0.00513 -0.00073

O15 moved by -0.00192 0.01488 0.00000
O1 -0.00060 0.00638 0.00148
O2 0.00654 -0.00295 -0.01432
O3 -0.00127 -0.00281 -0.00183
O4 0.00077 -0.00364 -0.00077
O5 0.00690 -0.00623 0.00059
O6 0.00002 0.00057 -0.00183
O7 0.00636 0.00001 -0.01290
O8 -0.02316 0.01695 0.00642
O9 0.00736 -0.00430 0.00136
O10 -0.00210 -0.00023 -0.00077
O11 -0.00047 -0.00047 -0.00154
O12 0.00005 -0.00210 -0.00050
O13 -0.00043 0.00051 -0.00112
O14 -0.00041 0.00396 -0.00082
O15 0.00275 -0.35960 -0.02464
O16 -0.01019 0.00905 0.01421
O17 0.00047 0.00521 0.00127
O18 0.00001 0.00089 0.00012
O19 0.00685 0.03512 0.00060
O20 0.00079 0.00192 0.00117
O21 0.00058 0.00156 0.00131
O22 -0.02084 0.01989 -0.00693
O23 0.00439 -0.00094 0.00380
O24 -0.00342 0.00257 0.01361
O25 -0.00253 0.00006 0.00035
O26 0.00528 0.03215 -0.00041
O27 0.00065 -0.00024 -0.00192
O28 -0.00033 0.00033 -0.00115
Al1 0.05794 0.10222 -0.01628
Al2 0.00441 -0.00350 -0.00566
Al3 0.00141 0.00028 0.00516
Al4 -0.00115 -0.00242 0.00234
Al5 0.00493 0.01148 0.00368
Al6 -0.01178 0.03794 0.00893
Al7 0.00017 -0.00308 0.00018
Al8 0.00161 -0.00524 -0.00163
Al9 -0.00761 -0.00453 0.00506
Al10 -0.04577 0.13996 0.02978
Al11 -0.00199 -0.00053 -0.00505
Al12 -0.00334 0.00265 -0.00251
Al13 0.00891 -0.02453 0.00189
Al14 -0.00235 -0.01564 -0.00236
Al15 0.00098 0.00602 0.00034
Al16 0.00031 0.00085 0.00395
Sc1 0.00254 0.00819 -0.00065
Y1 0.00239 -0.00747 0.00159
Hg1 -0.00019 0.00101 0.00258
Hg2 0.00448 0.00268 -0.00613

O15 moved by 0.00192 -0.01488 0.00000
O1 -0.00042 -0.00676 0.00179
O2 -0.01121 0.00313 0.01473
O3 -0.00016 0.00324 0.00155
O4 0.00045 0.00176 -0.00041
O5 -0.00951 0.00524 -0.00154
O6 0.00087 -0.00042 -0.00142
O7 -0.00476 -0.00030 0.01143
O8 0.02345 -0.01691 -0.00585
O9 -0.00653 0.00484 0.00491
O10 -0.00156 -0.00200 0.00321
O11 -0.00041 -0.00261 -0.00225
O12 0.00182 0.00484 -0.00437
O13 -0.00061 0.00096 -0.00047
O14 -0.00023 -0.00319 0.00186
O15 -0.01162 0.37015 0.02944
O16 0.00742 -0.00439 -0.01406
O17 0.00034 -0.00285 0.00104
O18 -0.00050 -0.00085 0.00015
O19 -0.00697 -0.03591 0.00135
O20 -0.00035 -0.00182 -0.00115
O21 -0.00124 -0.00206 -0.00131
O22 0.02089 -0.01916 0.00525
O23 0.00865 -0.00662 0.00729
O24 0.00318 -0.00226 -0.01220
O25 -0.00024 -0.00165 -0.00303
O26 -0.00487 -0.03287 0.00113
O27 -0.00082 0.00231 0.00019
O28 -0.00012 0.00108 -0.00085
Al1 -0.05716 -0.09833 0.01912
Al2 -0.00303 0.00460 0.00630
Al3 -0.00294 -0.00062 -0.00440
Al4 0.00114 0.00207 -0.00097
Al5 -0.00368 -0.01306 -0.00420
Al6 0.00757 -0.03832 -0.00699
Al7 0.00022 0.00131 -0.00015
Al8 0.00008 0.00670 0.00235
Al9 0.00926 0.00473 -0.00791
Al10 0.05149 -0.15413 -0.03758
Al11 -0.00352 0.00162 -0.00504
Al12 0.00322 -0.00084 0.00382
Al13 -0.01249 0.02370 -0.00368
Al14 0.00406 0.01647 0.00357
Al15 -0.00182 -0.00540 0.00285
Al16 -0.00029 -0.00244 0.00334
Sc1 -0.00054 -0.01215 0.00190
Y1 0.00169 0.00846 -0.00444
Hg1 -0.00237 -0.00206 -0.00435
Hg2 0.00414 0.00278 0.00012

O15 moved by -0.00174 -0.00203 0.01476
O1 -0.00204 -0.00130 0.00031
O2 -0.02024 -0.01679 0.02786
O3 0.00374 -0.00065 0.00548
O4 0.00220 -0.00213 0.00881
O5 -0.00257 -0.00023 -0.00984
O6 0.00290 -0.00048 0.00580
O7 -0.01067 -0.01502 0.02288
O8 -0.00432 0.00663 -0.00518
O9 -0.01205 -0.00384 0.00061
O10 -0.00403 -0.00270 0.00354
O11 -0.00257 -0.00248 -0.00131
O12 -0.00255 0.00226 -0.00150
O13 -0.00278 0.00050 0.00454
O14 0.00092 -0.00009 0.00159
O15 0.15023 0.03888 -0.17738
O16 -0.00894 0.01419 0.00858
O17 -0.00045 -0.00021 0.00202
O18 -0.00038 -0.00067 0.00291
O19 0.00179 -0.00541 -0.00693
O20 0.00071 0.00103 0.00581
O21 0.00032 0.00036 0.00022
O22 0.00277 -0.00300 -0.00827
O23 0.00853 -0.00422 0.00538
O24 -0.00399 0.01025 0.01773
O25 -0.00240 0.00026 0.00431
O26 0.00042 -0.00523 -0.00727
O27 -0.00139 0.00116 0.00372
O28 -0.00022 0.00143 0.00284
Al1 -0.05163 -0.04269 0.05448
Al2 0.00386 0.00051 0.00194
Al3 -0.00665 0.00388 -0.01067
Al4 0.00280 0.00427 -0.00756
Al5 0.00138 -0.00208 0.00283
Al6 -0.03282 0.00206 0.05176
Al7 0.00051 -0.00091 -0.00394
Al8 0.00140 -0.00462 -0.00572
Al9 0.00463 0.00788 0.00313
Al10 -0.01840 0.01619 0.04192
Al11 -0.00181 0.00039 -0.00924
Al12 -0.00437 -0.00085 -0.00786
Al13 -0.00710 0.00067 0.00586
Al14 0.00226 0.00217 0.00454
Al15 0.00253 -0.00036 -0.00898
Al16 0.00044 0.00002 -0.00206
Sc1 0.00503 -0.00684 -0.01929
Y1 0.00100 0.00501 -0.00889
Hg1 -0.00162 0.00070 0.00023
Hg2 0.00557 0.00212 0.00033

O15 moved by 0.00174 0.00203 -0.01476
O1 0.00099 0.00092 0.00289
O2 0.01603 0.01752 -0.02799
O3 -0.00503 0.00103 -0.00568
O4 -0.00097 0.00024 -0.00996
O5 -0.00009 -0.00072 0.00885
O6 -0.00199 0.00058 -0.00901
O7 0.01195 0.01421 -0.02379
O8 0.00509 -0.00671 0.00551
O9 0.01265 0.00423 0.00559
O10 0.00031 0.00043 -0.00114
O11 0.00171 -0.00058 -0.00246
O12 0.00437 0.00051 -0.00342
O13 0.00175 0.00095 -0.00613
O14 -0.00151 0.00085 -0.00065
O15 -0.14398 -0.04331 0.17076
O16 0.00615 -0.00970 -0.00826
O17 0.00123 0.00252 0.00021
O18 -0.00011 0.00070 -0.00264
O19 -0.00164 0.00538 0.00881
O20 -0.00025 -0.00089 -0.00577
O21 -0.00096 -0.00083 -0.00029
O22 -0.00327 0.00404 0.00639
O23 0.00454 -0.00330 0.00582
O24 0.00368 -0.00965 -0.01609
O25 -0.00040 -0.00183 -0.00694
O26 -0.00025 0.00381 0.00808
O27 0.00117 0.00092 -0.00542
O28 -0.00023 0.00001 -0.00483
Al1 0.04870 0.04481 -0.04926
Al2 -0.00248 0.00055 -0.00116
Al3 0.00499 -0.00411 0.01139
Al4 -0.00273 -0.00451 0.00887
Al5 -0.00002 0.00060 -0.00318
Al6 0.02415 -0.00118 -0.04664
Al7 -0.00012 -0.00084 0.00401
Al8 0.00031 0.00600 0.00646
Al9 -0.00305 -0.00748 -0.00572
Al10 0.01745 -0.01532 -0.04401
Al11 -0.00370 0.00070 -0.00091
Al12 0.00417 0.00259 0.00913
Al13 0.00337 -0.00154 -0.00777
Al14 -0.00046 -0.00140 -0.00307
Al15 -0.00330 0.00095 0.01208
Al16 -0.00042 -0.00160 0.00935
Sc1 -0.00308 0.00303 0.02054
Y1 0.00313 -0.00412 0.00592
Hg1 -0.00095 -0.00178 -0.00205
Hg2 0.00304 0.00336 -0.00638

O16 moved by 0.01500 0.00000 0.00001
O1 0.00193 -0.00008 0.00185
O2 -0.00564 -0.00251 0.00462
O3 -0.00072 0.00065 -0.00098
O4 -0.00072 0.00160 -0.00547
O5 -0.00211 -0.00021 -0.00023
O6 -0.00377 -0.00206 0.00192
O7 0.00117 -0.00141 -0.00309
O8 0.00165 0.00141 0.00031
O9 0.00238 -0.00025 0.00385
O10 -0.00082 -0.00141 0.00112
O11 0.00648 -0.00496 -0.00449
O12 0.00155 0.00159 -0.00294
O13 0.00016 0.00154 -0.00229
O14 -0.00200 0.00016 0.00026
O15 0.00236 -0.00920 -0.00984
O16 -0.08631 -0.00142 0.06652
O17 0.00124 0.00195 -0.00055
O18 0.00249 0.00058 -0.00054
O19 0.01210 0.00769 -0.01665
O20 0.00040 -0.00030 -0.00326
O21 0.00013 0.00012 -0.00097
O22 -0.00253 0.00024 0.01033
O23 0.01296 0.00781 0.00767
O24 -0.00082 -0.00008 -0.00182
O25 -0.00270 0.00078 -0.00117
O26 -0.00277 -0.00095 0.00133
O27 0.00107 0.00038 -0.00135
O28 0.00071 0.00038 -0.00240
Al1 0.00294 0.00365 -0.00041
Al2 -0.00056 -0.00012 0.00078
Al3 0.00146 0.00195 0.00240
Al4 -0.00204 0.00059 -0.00063
Al5 -0.00090 -0.00243 -0.00063
Al6 -0.00618 0.00077 0.00428
Al7 -0.00140 -0.00108 0.00215
Al8 0.00318 -0.00045 0.00157
Al9 -0.00638 0.00197 0.00306
Al10 0.04484 -0.00673 -0.03657
Al11 -0.01002 -0.00234 -0.00475
Al12 -0.00065 0.00054 0.00326
Al13 -0.00221 -0.01085 -0.00112
Al14 0.00157 0.00277 0.00054
Al15 0.00122 0.00031 0.00291
Al16 -0.00168 -0.00076 0.00492
Sc1 0.02142 0.01240 -0.01406
Y1 0.01631 -0.00167 -0.00493
Hg1 -0.00234 -0.00338 -0.00181
Hg2 0.00347 0.00284 -0.00262

O16 moved by -0.01500 0.00000 -0.00001
O1 -0.00298 -0.00029 0.00140
O2 0.00100 0.00270 -0.00432
O3 -0.00068 -0.00027 0.00073
O4 0.00198 -0.00354 0.00436
O5 -0.00034 -0.00064 -0.00068
O6 0.00472 0.00218 -0.00503
O7 0.00042 0.00096 0.00172
O8 -0.00093 -0.00146 0.00015
O9 -0.00175 0.00065 0.00246
O10 -0.00290 -0.00084 0.00130
O11 -0.00730 0.00173 0.00064
O12 0.00031 0.00117 -0.00192
O13 -0.00128 -0.00004 0.00073
O14 0.00138 0.00061 0.00073
O15 0.00049 0.00828 0.00767
O16 0.08312 0.00648 -0.06727
O17 -0.00043 0.00041 0.00286
O18 -0.00300 -0.00054 0.00075
O19 -0.01199 -0.00793 0.01884
O20 0.00001 0.00041 0.00328
O21 -0.00081 -0.00059 0.00095
O22 0.00203 0.00063 -0.01219
O23 0.00018 -0.01535 0.00350
O24 0.00060 0.00046 0.00322
O25 -0.00005 -0.00236 -0.00149
O26 0.00296 -0.00036 -0.00058
O27 -0.00124 0.00170 -0.00040
O28 -0.00118 0.00103 0.00036
Al1 -0.00751 -0.00330 0.00521
Al2 0.00193 0.00113 -0.00015
Al3 -0.00302 -0.00222 -0.00169
Al4 0.00199 -0.00090 0.00201
Al5 0.00226 0.00101 0.00015
Al6 0.00217 -0.00097 -0.00254
Al7 0.00184 -0.00070 -0.00208
Al8 -0.00149 0.00184 -0.00086
Al9 0.00795 -0.00164 -0.00583
Al10 -0.04511 0.00728 0.03481
Al11 0.00447 0.00348 -0.00527
Al12 0.00054 0.00125 -0.00198
Al13 -0.00159 0.01003 -0.00074
Al14 0.00025 -0.00201 0.00084
Al15 -0.00209 0.00029 0.00023
Al16 0.00173 -0.00080 0.00237
Sc1 -0.01975 -0.01633 0.01526
Y1 -0.01213 0.00238 0.00190
Hg1 -0.00020 0.00228 0.00003
Hg2 0.00533 0.00271 -0.00339

O16 moved by -0.00192 0.01488 0.00000
O1 -0.00076 -0.00005 -0.00012
O2 -0.00455 0.03946 0.00084
O3 0.00088 0.00069 -0.00203
O4 -0.00379 0.01329 -0.00977
O5 0.00032 0.00121 0.00101
O6 -0.00196 -0.00796 -0.00977
O7 -0.00029 -0.00139 -0.00226
O8 0.00026 0.00275 -0.00148
O9 -0.00061 -0.00129 0.00231
O10 -0.00069 -0.00218 -0.00110
O11 -0.01018 -0.00096 -0.00059
O12 0.00125 0.00237 -0.00242
O13 0.00891 -0.00436 -0.00951
O14 0.00038 -0.00196 -0.00165
O15 -0.00501 0.00650 0.01216
O16 0.00443 -0.13024 0.00856
O17 -0.00051 -0.00019 -0.00076
O18 -0.00010 -0.00301 0.00239
O19 0.00712 -0.00384 -0.00787
O20 -0.00205 -0.00141 0.00811
O21 -0.00095 0.00024 0.00030
O22 -0.00126 -0.00979 -0.00568
O23 0.01504 0.00948 0.00535
O24 -0.00122 0.00366 0.00095
O25 0.00041 0.00175 0.00508
O26 -0.00208 0.00989 -0.00570
O27 -0.00171 0.00257 -0.00167
O28 0.00123 0.00404 0.00097
Al1 -0.00308 -0.01397 -0.00584
Al2 0.00067 -0.00116 0.00065
Al3 -0.00083 0.00073 0.00645
Al4 0.00323 0.00233 0.00214
Al5 0.00002 0.00092 0.00043
Al6 0.00377 -0.00140 -0.00172
Al7 -0.00001 0.00599 0.00011
Al8 -0.00027 0.00498 -0.00226
Al9 -0.00078 0.00251 0.00290
Al10 -0.01576 0.04571 0.03132
Al11 -0.00489 -0.00006 -0.01165
Al12 -0.00231 -0.00518 0.00003
Al13 -0.00789 -0.00884 0.00697
Al14 0.00247 0.00232 0.00677
Al15 0.00393 -0.00470 0.00137
Al16 -0.00222 -0.00475 0.00519
Sc1 0.00712 0.05409 -0.02040
Y1 0.00859 -0.01131 -0.00534
Hg1 -0.00235 -0.00515 -0.00047
Hg2 0.00804 0.00769 -0.00225

O16 moved by 0.00192 -0.01488 0.00000
O1 -0.00026 -0.00028 0.00334
O2 -0.00005 -0.03896 -0.00035
O3 -0.00224 -0.00032 0.00170
O4 0.00498 -0.01514 0.00843
O5 -0.00274 -0.00209 -0.00190
O6 0.00279 0.00797 0.00661
O7 0.00185 0.00091 0.00081
O8 0.00044 -0.00277 0.00191
O9 0.00127 0.00166 0.00397
O10 -0.00301 -0.00008 0.00345
O11 0.00954 -0.00202 -0.00315
O12 0.00061 0.00037 -0.00248
O13 -0.00979 0.00573 0.00779
O14 -0.00100 0.00276 0.00255
O15 0.00773 -0.00757 -0.01431
O16 -0.00936 0.13427 -0.00325
O17 0.00132 0.00256 0.00298
O18 -0.00034 0.00306 -0.00210
O19 -0.00686 0.00388 0.00960
O20 0.00256 0.00161 -0.00826
O21 0.00032 -0.00070 -0.00035
O22 0.00071 0.01071 0.00343
O23 -0.00216 -0.01713 0.00585
O24 0.00097 -0.00328 0.00037
O25 -0.00329 -0.00332 -0.00782
O26 0.00225 -0.01126 0.00666
O27 0.00151 -0.00053 -0.00006
O28 -0.00166 -0.00262 -0.00298
Al1 -0.00147 0.01438 0.01040
Al2 0.00068 0.00215 0.00002
Al3 -0.00073 -0.00095 -0.00555
Al4 -0.00322 -0.00262 -0.00079
Al5 0.00136 -0.00224 -0.00081
Al6 -0.00776 0.00124 0.00355
Al7 0.00035 -0.00776 0.00001
Al8 0.00200 -0.00362 0.00308
Al9 0.00225 -0.00215 -0.00550
Al10 0.01515 -0.04593 -0.03383
Al11 -0.00063 0.00108 0.00149
Al12 0.00211 0.00696 0.00137
Al13 0.00430 0.00786 -0.00890
Al14 -0.00067 -0.00171 -0.00536
Al15 -0.00469 0.00535 0.00187
Al16 0.00220 0.00316 0.00214
Sc1 -0.00387 -0.05436 0.01806
Y1 -0.00383 0.00995 0.00157
Hg1 -0.00023 0.00413 -0.00132
Hg2 0.00059 -0.00230 -0.00386

O16 moved by -0.00174 -0.00203 0.01476
O1 0.00020 -0.00264 0.00460
O2 0.00001 -0.00609 -0.01992
O3 -0.00309 0.00150 0.00864
O4 0.00444 -0.01222 0.01356
O5 0.00094 0.00200 0.00025
O6 0.00602 -0.00089 0.02569
O7 0.00170 -0.00098 0.00945
O8 -0.00160 -0.00182 0.00162
O9 0.00106 0.00221 0.00403
O10 -0.00117 -0.00141 0.00965
O11 -0.00331 -0.00180 -0.00479
O12 0.00176 0.00120 0.00182
O13 -0.01155 0.00195 0.00990
O14 -0.00388 -0.00031 0.01146
O15 -0.00501 0.01287 0.00764
O16 0.07765 0.03127 -0.33120
O17 0.00244 0.00202 0.00943
O18 0.00090 0.00078 0.00094
O19 -0.02081 -0.00937 0.02103
O20 -0.00240 0.00277 0.00491
O21 -0.00148 -0.00071 0.00496
O22 0.01790 0.00184 0.03771
O23 0.00408 -0.00818 -0.00118
O24 0.00072 -0.00025 0.00800
O25 0.00078 0.00166 0.00005
O26 0.00298 -0.01020 0.00119
O27 0.00270 0.00009 0.00140
O28 -0.00153 -0.00009 -0.00060
Al1 -0.00852 -0.00430 0.01320
Al2 0.00005 0.00124 -0.00559
Al3 0.00342 0.00184 -0.01641
Al4 -0.00899 0.00006 -0.00785
Al5 -0.00699 -0.01044 -0.01126
Al6 0.00267 -0.00112 -0.00908
Al7 0.00408 -0.00339 -0.00866
Al8 0.00125 -0.00466 -0.01099
Al9 0.00668 -0.00223 -0.01394
Al10 -0.05051 0.01753 0.17759
Al11 -0.00352 -0.00123 -0.00037
Al12 0.00476 0.00243 -0.00725
Al13 0.00373 0.01486 0.00239
Al14 -0.00246 0.01134 -0.01269
Al15 -0.00549 0.00110 -0.00520
Al16 0.00266 0.00229 -0.00283
Sc1 -0.01250 -0.03821 0.04965
Y1 -0.00228 0.00399 0.02339
Hg1 -0.00077 0.00052 0.00165
Hg2 0.00226 0.00316 0.00410

O16 moved by 0.00174 0.00203 -0.01476
O1 -0.00123 0.00225 -0.00138
O2 -0.00469 0.00647 0.02044
O3 0.00172 -0.00106 -0.00888
O4 -0.00329 0.01050 -0.01486
O5 -0.00335 -0.00282 -0.00118
O6 -0.00527 0.00105 -0.02939
O7 -0.00016 0.00057 -0.01089
O8 0.00231 0.00177 -0.00123
O9 -0.00039 -0.00179 0.00223
O10 -0.00248 -0.00087 -0.00720
O11 0.00234 -0.00124 0.00106
O12 0.00010 0.00156 -0.00667
O13 0.01064 -0.00050 -0.01158
O14 0.00327 0.00103 -0.01047
O15 0.00773 -0.01376 -0.00986
O16 -0.07555 -0.03442 0.31676
O17 -0.00166 0.00029 -0.00716
O18 -0.00137 -0.00078 -0.00058
O19 0.02063 0.00915 -0.01891
O20 0.00285 -0.00272 -0.00483
O21 0.00083 0.00023 -0.00497
O22 -0.01799 -0.00090 -0.03890
O23 0.00902 0.00072 0.01229
O24 -0.00096 0.00066 -0.00662
O25 -0.00356 -0.00323 -0.00263
O26 -0.00278 0.00879 -0.00043
O27 -0.00291 0.00200 -0.00308
O28 0.00111 0.00156 -0.00133
Al1 0.00393 0.00462 -0.00840
Al2 0.00130 -0.00021 0.00624
Al3 -0.00502 -0.00215 0.01723
Al4 0.00910 -0.00034 0.00916
Al5 0.00824 0.00891 0.01077
Al6 -0.00663 0.00089 0.01087
Al7 -0.00374 0.00170 0.00869
Al8 0.00045 0.00619 0.01171
Al9 -0.00510 0.00256 0.01123
Al10 0.04392 -0.01345 -0.16315
Al11 -0.00201 0.00228 -0.00989
Al12 -0.00494 -0.00071 0.00852
Al13 -0.00738 -0.01560 -0.00410
Al14 0.00422 -0.01044 0.01404
Al15 0.00472 -0.00055 0.00832
Al16 -0.00270 -0.00394 0.01009
Sc1 0.01558 0.03844 -0.05105
Y1 0.00651 -0.00341 -0.02643
Hg1 -0.00183 -0.00160 -0.00340
Hg2 0.00640 0.00233 -0.01009

O17 moved by 0.01500 0.00000 0.00001
O1 0.02764 -0.00374 0.04012
O2 -0.00213 0.00195 0.00259
O3 0.00536 -0.00085 -0.00114
O4 0.00220 -0.00057 0.00089
O5 -0.00042 0.00281 0.00119
O6 0.00997 0.02023 0.02924
O7 -0.00517 0.01018 -0.00330
O8 -0.00435 -0.00398 -0.00568
O9 -0.00282 -0.00293 0.00425
O10 0.02855 -0.02961 -0.00580
O11 0.00114 -0.00067 -0.00105
O12 -0.00406 0.00295 -0.00343
O13 0.00584 0.00181 -0.00191
O14 0.03692 0.00834 0.00160
O15 0.00233 -0.00030 -0.00181
O16 -0.00061 0.00152 0.00225
O17 -0.27734 0.02929 -0.09997
O18 0.00425 0.00048 -0.01632
O19 -0.00133 0.00269 -0.00637
O20 0.00653 -0.00149 0.00146
O21 0.02707 0.00737 -0.00261
O22 0.00464 -0.00022 -0.00084
O23 0.00545 -0.00433 0.00625
O24 0.01048 -0.01244 0.00158
O25 -0.00444 -0.00558 0.00553
O26 0.00488 -0.00033 0.00090
O27 -0.00414 -0.00085 -0.00285
O28 -0.00010 0.00193 -0.00200
Al1 -0.00569 -0.00170 0.00010
Al2 0.03001 -0.00736 0.00162
Al3 -0.00717 -0.01091 -0.00009
Al4 0.03532 0.00203 0.00547
Al5 -0.00150 0.00268 -0.00353
Al6 0.00334 0.00259 0.00583
Al7 -0.01787 0.00109 0.00233
Al8 0.07899 -0.01645 0.03627
Al9 0.03612 -0.00010 0.00718
Al10 -0.00317 -0.00100 -0.00190
Al11 0.00198 -0.00382 -0.00384
Al12 -0.01019 -0.00316 0.00381
Al13 -0.00094 0.00101 0.00299
Al14 -0.02054 0.00447 0.00643
Al15 0.00573 0.00407 -0.00002
Al16 -0.00211 0.00406 0.01005
Sc1 -0.00167 -0.00587 -0.00560
Y1 -0.00091 0.00077 -0.00519
Hg1 -0.00039 -0.00031 -0.00061
Hg2 0.00424 0.00424 -0.00402

O17 moved by -0.01500 0.00000 -0.00001
O1 -0.02877 0.00342 -0.03764
O2 -0.00252 -0.00166 -0.00224
O3 -0.00677 0.00127 0.00090
O4 -0.00100 -0.00135 -0.00206
O5 -0.00199 -0.00364 -0.00211
O6 -0.00919 -0.01993 -0.03217
O7 0.00655 -0.01091 0.00190
O8 0.00497 0.00400 0.00617
O9 0.00352 0.00331 0.00208
O10 -0.03260 0.02800 0.00834
O11 -0.00200 -0.00240 -0.00274
O12 0.00595 -0.00013 -0.00144
O13 -0.00689 -0.00034 0.00038
O14 -0.03668 -0.00727 -0.00056
O15 0.00041 -0.00067 -0.00038
O16 -0.00227 0.00316 -0.00189
O17 0.27299 -0.02351 0.09788
O18 -0.00470 -0.00043 0.01674
O19 0.00134 -0.00284 0.00835
O20 -0.00609 0.00160 -0.00135
O21 -0.02826 -0.00812 0.00257
O22 -0.00500 0.00110 -0.00098
O23 0.00762 -0.00320 0.00492
O24 -0.01061 0.01249 -0.00018
O25 0.00160 0.00401 -0.00816
O26 -0.00471 -0.00101 -0.00016
O27 0.00397 0.00290 0.00111
O28 -0.00033 -0.00050 0.00002
Al1 0.00112 0.00204 0.00467
Al2 -0.02957 0.00681 -0.00205
Al3 0.00572 0.01052 0.00082
Al4 -0.03526 -0.00202 -0.00365
Al5 0.00274 -0.00417 0.00305
Al6 -0.00728 -0.00270 -0.00406
Al7 0.01817 -0.00288 -0.00242
Al8 -0.07081 0.01509 -0.03036
Al9 -0.03449 0.00059 -0.01014
Al10 0.00258 0.00141 -0.00072
Al11 -0.00751 0.00489 -0.00628
Al12 0.01003 0.00500 -0.00260
Al13 -0.00272 -0.00188 -0.00482
Al14 0.02220 -0.00366 -0.00492
Al15 -0.00652 -0.00338 0.00317
Al16 0.00208 -0.00565 -0.00278
Sc1 0.00369 0.00202 0.00681
Y1 0.00505 0.00017 0.00223
Hg1 -0.00219 -0.00077 -0.00116
Hg2 0.00438 0.00124 -0.00200

O17 moved by -0.00192 0.01488 0.00000
O1 -0.00707 -0.01160 -0.00763
O2 -0.00280 0.00274 0.00178
O3 -0.00119 0.00680 0.00003
O4 0.00054 0.00553 -0.00013
O5 0.00133 0.00108 0.00174
O6 0.01668 0.00584 0.02537
O7 0.01112 0.04878 -0.00387
O8 -0.00527 0.01319 0.02436
O9 -0.00238 0.00660 0.00023
O10 -0.03516 0.02292 0.00687
O11 -0.00106 -0.00192 -0.00208
O12 0.00487 0.02700 -0.00322
O13 -0.00164 0.00159 0.00257
O14 0.00209 -0.00742 -0.00034
O15 0.00098 0.00349 -0.00190
O16 -0.00078 0.00117 0.00069
O17 0.06278 -0.22480 0.02148
O18 -0.00055 -0.00716 0.00378
O19 0.00322 -0.00239 -0.00644
O20 -0.00144 -0.00286 -0.00188
O21 0.00864 -0.00419 0.00072
O22 -0.00089 0.00105 -0.00255
O23 0.00703 -0.00456 0.00449
O24 -0.01575 0.02183 -0.00086
O25 -0.00637 0.00850 -0.02030
O26 -0.00183 -0.00259 0.00091
O27 -0.00138 0.00799 0.00192
O28 0.00137 0.00247 -0.00161
Al1 -0.00222 -0.00032 0.00052
Al2 -0.01408 0.02041 -0.00910
Al3 -0.01142 -0.00307 -0.00374
Al4 -0.00136 0.02424 -0.00620
Al5 -0.00087 -0.01133 0.00097
Al6 0.00441 -0.02070 0.00364
Al7 0.00379 0.00973 -0.00267
Al8 -0.01923 0.04279 -0.01087
Al9 -0.00452 0.04119 -0.00982
Al10 -0.00162 -0.00192 0.00035
Al11 -0.00839 0.00323 -0.00211
Al12 0.00312 -0.00335 0.00476
Al13 0.00121 0.00924 -0.00539
Al14 0.00438 0.00718 0.00169
Al15 0.00457 -0.01847 0.00141
Al16 -0.00112 -0.01309 0.00180
Sc1 -0.00028 -0.00665 -0.00493
Y1 0.00578 0.00129 0.00132
Hg1 -0.00183 -0.00196 -0.00389
Hg2 0.00452 0.00245 -0.00179

O17 moved by 0.00192 -0.01488 0.00000
O1 0.00641 0.01105 0.01110
O2 -0.00184 -0.00244 -0.00145
O3 -0.00021 -0.00640 -0.00026
O4 0.00070 -0.00745 -0.00095
O5 -0.00379 -0.00188 -0.00267
O6 -0.01580 -0.00614 -0.02860
O7 -0.00911 -0.04799 0.00237
O8 0.00604 -0.01330 -0.02434
O9 0.00301 -0.00623 0.00598
O10 0.03059 -0.02489 -0.00429
O11 0.00020 -0.00115 -0.00171
O12 -0.00314 -0.02469 -0.00164
O13 0.00055 -0.00018 -0.00412
O14 -0.00298 0.00805 0.00132
O15 0.00180 -0.00445 -0.00036
O16 -0.00209 0.00352 -0.00035
O17 -0.05987 0.22320 -0.01743
O18 0.00023 0.00716 -0.00369
O19 -0.00315 0.00214 0.00844
O20 0.00189 0.00303 0.00190
O21 -0.00920 0.00385 -0.00076
O22 0.00051 -0.00024 0.00076
O23 0.00604 -0.00295 0.00667
O24 0.01591 -0.02161 0.00231
O25 0.00365 -0.01008 0.01792
O26 0.00204 0.00128 -0.00012
O27 0.00120 -0.00595 -0.00357
O28 -0.00184 -0.00100 -0.00036
Al1 -0.00237 0.00060 0.00425
Al2 0.01400 -0.02120 0.00843
Al3 0.00976 0.00298 0.00437
Al4 0.00040 -0.02231 0.00976
Al5 0.00225 0.00988 -0.00136
Al6 -0.00837 0.02044 -0.00172
Al7 -0.00337 -0.01142 0.00269
Al8 0.02212 -0.04139 0.01238
Al9 0.00493 -0.03749 0.00363
Al10 0.00099 0.00237 -0.00294
Al11 0.00289 -0.00223 -0.00800
Al12 -0.00331 0.00502 -0.00352
Al13 -0.00492 -0.01017 0.00352
Al14 -0.00262 -0.00632 -0.00031
Al15 -0.00541 0.01905 0.00155
Al16 0.00120 0.01151 0.00536
Sc1 0.00231 0.00285 0.00619
Y1 -0.00168 -0.00038 -0.00426
Hg1 -0.00074 0.00088 0.00214
Hg2 0.00410 0.00307 -0.00421

O17 moved by -0.00174 -0.00203 0.01476
O1 0.04553 -0.00293 0.03064
O2 -0.00295 0.00239 0.00563
O3 -0.00064 0.00005 -0.00344
O4 0.00182 0.00042 -0.00336
O5 0.00027 0.00258 -0.00118
O6 0.02908 0.03209 0.03029
O7 -0.00167 -0.00980 -0.01183
O8 -0.00553 0.02054 0.01731
O9 0.00217 -0.00330 0.00222
O10 -0.00333 0.00098 -0.01180
O11 -0.00122 -0.00195 0.00341
O12 0.00047 -0.00143 -0.00988
O13 0.00231 0.00234 -0.00215
O14 -0.00347 -0.00069 -0.00869
O15 -0.00058 -0.00116 -0.00021
O16 -0.00331 0.00056 0.00763
O17 -0.06806 0.03260 -0.25154
O18 -0.02047 0.00152 0.02226
O19 -0.01071 -0.01077 0.02117
O20 0.00281 -0.00120 -0.00150
O21 -0.00311 0.00076 -0.00983
O22 0.00078 -0.00286 -0.00174
O23 0.00596 -0.00438 0.01419
O24 0.00085 -0.00255 -0.00677
O25 0.00623 -0.01832 0.01758
O26 0.00094 0.00159 0.00287
O27 -0.00223 0.00302 -0.00272
O28 -0.00174 -0.00119 -0.00103
Al1 -0.00216 -0.00213 -0.00218
Al2 -0.00268 -0.01119 0.03386
Al3 -0.00371 -0.00446 0.01323
Al4 0.00463 -0.01500 0.03058
Al5 0.00026 0.00014 0.00646
Al6 0.00040 -0.00247 0.00877
Al7 0.00679 -0.00303 0.00955
Al8 0.02558 -0.01158 0.05353
Al9 0.00107 -0.00314 0.03991
Al10 0.00610 0.00557 -0.00698
Al11 0.00212 0.00829 -0.01701
Al12 -0.00102 0.00170 0.00496
Al13 0.00417 -0.00452 -0.01481
Al14 -0.00900 0.00086 0.01228
Al15 -0.00267 0.00785 0.01129
Al16 0.00093 -0.00081 0.00716
Sc1 -0.00223 -0.00760 -0.01220
Y1 -0.00223 0.00098 -0.01087
Hg1 -0.00124 -0.00085 -0.00564
Hg2 0.00461 0.00250 -0.00935

O17 moved by 0.00174 0.00203 -0.01476
O1 -0.04748 0.00259 -0.02793
O2 -0.00169 -0.00208 -0.00528
O3 -0.00072 0.00034 0.00319
O4 -0.00060 -0.00228 0.00212
O5 -0.00269 -0.00341 0.00032
O6 -0.02764 -0.03139 -0.03310
O7 0.00321 0.00918 0.01051
O8 0.00630 -0.02101 -0.01708
O9 -0.00153 0.00374 0.00414
O10 -0.00015 -0.00345 0.01418
O11 0.00033 -0.00116 -0.00720
O12 0.00143 0.00434 0.00502
O13 -0.00332 -0.00088 0.00049
O14 0.00270 0.00138 0.00968
O15 0.00334 0.00023 -0.00195
O16 0.00047 0.00415 -0.00731
O17 0.06936 -0.03508 0.25457
O18 0.01951 -0.00140 -0.02152
O19 0.01104 0.01093 -0.01973
O20 -0.00237 0.00132 0.00145
O21 0.00260 -0.00118 0.00980
O22 -0.00114 0.00374 0.00002
O23 0.00711 -0.00317 -0.00304
O24 -0.00122 0.00308 0.00810
O25 -0.00883 0.01635 -0.01988
O26 -0.00076 -0.00295 -0.00207
O27 0.00203 -0.00095 0.00094
O28 0.00127 0.00261 -0.00101
Al1 -0.00243 0.00247 0.00689
Al2 0.00355 0.01175 -0.03373
Al3 0.00213 0.00418 -0.01237
Al4 -0.00527 0.01663 -0.02723
Al5 0.00102 -0.00162 -0.00709
Al6 -0.00439 0.00225 -0.00721
Al7 -0.00637 0.00126 -0.00932
Al8 -0.02159 0.01248 -0.05195
Al9 -0.00078 0.00719 -0.04591
Al10 -0.00682 -0.00525 0.00433
Al11 -0.00761 -0.00715 0.00690
Al12 0.00091 0.00004 -0.00356
Al13 -0.00794 0.00379 0.01305
Al14 0.01080 -0.00002 -0.01111
Al15 0.00183 -0.00724 -0.00796
Al16 -0.00093 -0.00075 0.00025
Sc1 0.00423 0.00370 0.01343
Y1 0.00632 -0.00004 0.00797
Hg1 -0.00133 -0.00023 0.00389
Hg2 0.00403 0.00297 0.00332

O18 moved by 0.01500 0.00000 0.00001
O1 -0.00390 -0.00050 0.00104
O2 -0.00156 0.00148 0.00101
O3 0.00033 -0.00039 0.00110
O4 0.00641 -0.00101 -0.00109
O5 -0.00186 0.00048 0.00053
O6 0.02867 0.01387 -0.00851
O7 0.00067 0.00222 -0.00320
O8 0.00024 -0.00138 -0.00089
O9 -0.00126 -0.00086 0.00258
O10 -0.00712 -0.01058 0.01152
O11 0.00381 0.00658 -0.01712
O12 -0.00165 0.00008 -0.00470
O13 0.02216 -0.01660 0.00104
O14 0.00608 -0.00110 0.00114
O15 0.00170 -0.00018 -0.00116
O16 0.00133 0.00281 0.00174
O17 0.00485 0.00134 -0.01868
O18 -0.27502 -0.03544 0.00071
O19 0.00025 0.00059 0.00007
O20 0.02787 0.01029 0.00294
O21 0.00122 0.00459 0.01329
O22 0.00074 0.00045 0.00033
O23 0.00548 -0.00789 0.00958
O24 0.00428 0.00118 0.00013
O25 0.02545 -0.02450 -0.00528
O26 0.00141 -0.00067 0.00136
O27 -0.00482 0.00762 -0.00384
O28 -0.00514 0.00672 -0.00160
Al1 -0.00350 -0.00051 0.00144
Al2 0.00889 0.00288 0.00198
Al3 -0.01081 -0.00384 0.00195
Al4 0.07875 0.05436 -0.03818
Al5 0.00089 0.00111 -0.00153
Al6 -0.00151 0.00004 0.00208
Al7 0.08344 -0.00603 0.03930
Al8 -0.01783 0.00489 0.00439
Al9 0.00596 -0.00414 0.00195
Al10 -0.00119 -0.00029 -0.00300
Al11 0.03076 -0.00799 0.00494
Al12 -0.00360 -0.00726 -0.00124
Al13 -0.00255 -0.00028 -0.00154
Al14 -0.00074 0.00254 -0.00302
Al15 -0.00282 0.00427 0.00789
Al16 0.00772 0.00379 0.00336
Sc1 -0.00936 -0.00681 -0.00029
Y1 -0.01013 -0.00148 -0.00093
Hg1 0.00084 0.00023 -0.00109
Hg2 0.00608 0.00527 -0.00242

O18 moved by -0.01500 0.00000 -0.00001
O1 0.00287 0.00013 0.00219
O2 -0.00308 -0.00115 -0.00063
O3 -0.00168 0.00081 -0.00136
O4 -0.00520 -0.00086 -0.00008
O5 -0.00057 -0.00132 -0.00144
O6 -0.02727 -0.01344 0.00513
O7 0.00087 -0.00266 0.00178
O8 0.00046 0.00135 0.00132
O9 0.00191 0.00126 0.00371
O10 0.00355 0.00824 -0.00904
O11 -0.00447 -0.00970 0.01338
O12 0.00350 0.00267 -0.00015
O13 -0.02348 0.01849 -0.00267
O14 -0.00668 0.00186 -0.00022
O15 0.00106 -0.00077 -0.00104
O16 -0.00416 0.00186 -0.00135
O17 -0.00411 0.00099 0.02080
O18 0.28107 0.02982 0.00961
O19 -0.00015 -0.00073 0.00185
O20 -0.02799 -0.01048 -0.00300
O21 -0.00178 -0.00509 -0.01333
O22 -0.00109 0.00042 -0.00211
O23 0.00755 0.00034 0.00156
O24 -0.00453 -0.00081 0.00120
O25 -0.02798 0.02247 0.00260
O26 -0.00122 -0.00067 -0.00060
O27 0.00455 -0.00565 0.00215
O28 0.00479 -0.00514 -0.00037
Al1 -0.00109 0.00083 0.00330
Al2 -0.00753 -0.00188 -0.00137
Al3 0.00923 0.00350 -0.00111
Al4 -0.07724 -0.05085 0.03647
Al5 0.00038 -0.00255 0.00102
Al6 -0.00243 -0.00025 -0.00030
Al7 -0.09078 0.00574 -0.04560
Al8 0.01957 -0.00341 -0.00355
Al9 -0.00438 0.00448 -0.00468
Al10 0.00056 0.00068 0.00036
Al11 -0.03677 0.00948 -0.01520
Al12 0.00335 0.00909 0.00257
Al13 -0.00115 -0.00056 -0.00027
Al14 0.00249 -0.00172 0.00439
Al15 0.00207 -0.00366 -0.00474
Al16 -0.00776 -0.00545 0.00393
Sc1 0.01135 0.00287 0.00132
Y1 0.01419 0.00245 -0.00213
Hg1 -0.00340 -0.00132 -0.00067
Hg2 0.00255 0.00026 -0.00355

O18 moved by -0.00192 0.01488 0.00000
O1 -0.00058 -0.00319 -0.00032
O2 -0.00241 0.00428 0.00105
O3 -0.00215 0.00565 0.00143
O4 0.00072 0.00626 0.00045
O5 -0.00186 0.00096 -0.00042
O6 0.00585 -0.00351 -0.00277
O7 0.00310 0.00134 -0.00264
O8 0.00110 0.00072 -0.00077
O9 0.00219 0.00219 0.00014
O10 -0.00881 0.01876 -0.03407
O11 0.01393 0.00180 -0.02105
O12 0.00066 0.00687 -0.00258
O13 -0.02338 0.01648 -0.00050
O14 -0.00156 -0.00345 -0.00082
O15 0.00164 0.00039 -0.00162
O16 -0.00123 -0.00068 0.00042
O17 0.00021 -0.00593 0.00432
O18 -0.00023 -0.31977 0.15701
O19 0.00000 -0.00127 -0.00025
O20 0.00630 -0.00351 0.00309
O21 0.00389 -0.00271 0.01076
O22 -0.00244 0.00038 -0.00351
O23 0.00500 0.00038 -0.00033
O24 -0.00051 0.00248 0.00366
O25 -0.02607 0.01854 0.00259
O26 0.00003 -0.00105 -0.00057
O27 0.00688 0.03376 -0.00586
O28 0.00458 0.03221 0.00213
Al1 -0.00215 -0.00134 0.00273
Al2 0.00263 0.00021 -0.00236
Al3 0.00139 -0.00257 0.00398
Al4 0.04051 0.08582 -0.05068
Al5 0.00351 -0.00873 0.00522
Al6 -0.00304 -0.00324 0.00096
Al7 -0.01407 0.03790 -0.01731
Al8 0.00311 0.00997 -0.00603
Al9 -0.00463 0.00384 0.00422
Al10 0.00062 0.00050 0.00001
Al11 -0.01971 0.10240 -0.04425
Al12 -0.00626 -0.00456 -0.00556
Al13 -0.00179 0.00016 0.00248
Al14 0.00265 0.00751 0.00366
Al15 -0.00376 -0.01484 0.00004
Al16 0.00988 -0.02219 0.00079
Sc1 0.00246 -0.00470 -0.00746
Y1 0.00144 -0.00037 0.00211
Hg1 -0.00155 -0.00397 -0.00106
Hg2 0.00385 0.00980 -0.00040

O18 moved by 0.00192 -0.01488 0.00000
O1 -0.00044 0.00280 0.00359
O2 -0.00222 -0.00398 -0.00070
O3 0.00076 -0.00527 -0.00172
O4 0.00051 -0.00816 -0.00163
O5 -0.00058 -0.00178 -0.00047
O6 -0.00509 0.00351 -0.00046
O7 -0.00153 -0.00183 0.00123
O8 -0.00039 -0.00073 0.00123
O9 -0.00152 -0.00180 0.00615
O10 0.00506 -0.02098 0.03601
O11 -0.01491 -0.00480 0.01741
O12 0.00119 -0.00410 -0.00234
O13 0.02195 -0.01496 -0.00112
O14 0.00094 0.00418 0.00182
O15 0.00112 -0.00134 -0.00058
O16 -0.00163 0.00537 -0.00007
O17 0.00044 0.00832 -0.00181
O18 -0.00628 0.32770 -0.15987
O19 0.00010 0.00113 0.00220
O20 -0.00575 0.00377 -0.00308
O21 -0.00449 0.00239 -0.01066
O22 0.00207 0.00048 0.00173
O23 0.00810 -0.00796 0.01157
O24 0.00031 -0.00206 -0.00229
O25 0.02387 -0.02032 -0.00528
O26 0.00017 -0.00029 0.00136
O27 -0.00684 -0.03110 0.00401
O28 -0.00524 -0.03145 -0.00415
Al1 -0.00243 0.00165 0.00200
Al2 -0.00125 0.00071 0.00295
Al3 -0.00295 0.00237 -0.00322
Al4 -0.03668 -0.08349 0.04859
Al5 -0.00221 0.00727 -0.00572
Al6 -0.00094 0.00303 0.00080
Al7 0.01442 -0.04003 0.01732
Al8 -0.00141 -0.00864 0.00682
Al9 0.00616 -0.00342 -0.00700
Al10 -0.00126 -0.00009 -0.00264
Al11 0.01643 -0.11151 0.04076
Al12 0.00618 0.00621 0.00696
Al13 -0.00193 -0.00102 -0.00436
Al14 -0.00087 -0.00664 -0.00236
Al15 0.00288 0.01545 0.00320
Al16 -0.00981 0.02066 0.00662
Sc1 -0.00045 0.00090 0.00867
Y1 0.00260 0.00125 -0.00505
Hg1 -0.00101 0.00292 -0.00075
Hg2 0.00478 -0.00432 -0.00559

O18 moved by -0.00174 -0.00203 0.01476
O1 -0.00016 0.00003 0.00995
O2 -0.00390 -0.00330 -0.00006
O3 0.00233 -0.00237 -0.00245
O4 0.00015 -0.00266 -0.00388
O5 -0.00122 0.00087 0.00440
O6 -0.00439 -0.00188 -0.00832
O7 -0.00137 -0.00374 0.00066
O8 -0.00084 0.00137 0.00643
O9 -0.00084 -0.00125 0.01156
O10 0.00826 -0.03463 0.03630
O11 -0.02779 -0.02087 0.02478
O12 -0.00031 -0.00024 -0.00205
O13 0.00462 -0.00177 -0.00995
O14 0.00219 -0.00006 -0.00028
O15 0.00106 -0.00068 0.00172
O16 -0.00246 0.00485 0.00089
O17 -0.01625 0.00370 0.02332
O18 0.03088 0.20425 -0.26813
O19 -0.00102 -0.00045 0.00649
O20 -0.00144 0.00122 -0.00898
O21 0.01056 0.01038 0.01555
O22 0.00182 -0.00037 0.00528
O23 0.01116 -0.00626 0.01057
O24 0.00056 0.00061 -0.00165
O25 0.00164 -0.00374 -0.01214
O26 0.00149 -0.00033 0.00524
O27 -0.00220 -0.00782 -0.00691
O28 -0.00174 -0.00617 -0.00991
Al1 -0.00233 0.00045 -0.00313
Al2 0.00217 -0.00660 -0.01080
Al3 -0.00096 0.00235 0.00323
Al4 -0.04821 -0.06930 0.08682
Al5 -0.00229 0.00691 -0.01158
Al6 -0.00132 0.00121 -0.00381
Al7 0.02447 -0.01696 0.05829
Al8 0.00715 -0.00529 0.00986
Al9 0.00470 0.00478 -0.01580
Al10 -0.00056 0.00025 -0.00686
Al11 0.00692 -0.05825 0.05185
Al12 -0.00176 -0.00201 0.01029
Al13 -0.00284 -0.00146 -0.01002
Al14 -0.00392 0.00075 -0.01122
Al15 0.00127 0.00465 0.00571
Al16 -0.00529 0.01061 0.01406
Sc1 0.00172 -0.00141 0.01118
Y1 0.01002 0.00281 0.00380
Hg1 -0.00334 0.00076 -0.00162
Hg2 0.00354 -0.00294 -0.00864

O18 moved by 0.00174 0.00203 -0.01476
O1 -0.00088 -0.00042 -0.00671
O2 -0.00077 0.00355 0.00035
O3 -0.00377 0.00279 0.00228
O4 0.00108 0.00078 0.00273
O5 -0.00122 -0.00171 -0.00529
O6 0.00519 0.00195 0.00517
O7 0.00296 0.00331 -0.00201
O8 0.00155 -0.00143 -0.00599
O9 0.00153 0.00168 -0.00527
O10 -0.01223 0.03320 -0.03462
O11 0.02627 0.01714 -0.02799
O12 0.00219 0.00302 -0.00274
O13 -0.00545 0.00304 0.00842
O14 -0.00282 0.00081 0.00136
O15 0.00169 -0.00027 -0.00392
O16 -0.00040 -0.00013 -0.00060
O17 0.01750 -0.00142 -0.02149
O18 -0.03432 -0.20604 0.27169
O19 0.00114 0.00033 -0.00457
O20 0.00209 -0.00102 0.00904
O21 -0.01141 -0.01105 -0.01567
O22 -0.00222 0.00123 -0.00706
O23 0.00196 -0.00132 0.00060
O24 -0.00078 -0.00021 0.00311
O25 -0.00461 0.00232 0.00944
O26 -0.00131 -0.00101 -0.00446
O27 0.00199 0.00977 0.00529
O28 0.00132 0.00781 0.00787
Al1 -0.00223 -0.00011 0.00789
Al2 -0.00078 0.00767 0.01140
Al3 -0.00064 -0.00261 -0.00261
Al4 0.05313 0.07495 -0.08873
Al5 0.00362 -0.00846 0.01107
Al6 -0.00266 -0.00142 0.00552
Al7 -0.02672 0.01564 -0.05939
Al8 -0.00550 0.00676 -0.00932
Al9 -0.00319 -0.00448 0.01310
Al10 -0.00008 0.00014 0.00425
Al11 -0.01121 0.05478 -0.06041
Al12 0.00159 0.00372 -0.00914
Al13 -0.00090 0.00061 0.00818
Al14 0.00576 0.00011 0.01254
Al15 -0.00208 -0.00409 -0.00268
Al16 0.00536 -0.01225 -0.00696
Sc1 0.00024 -0.00244 -0.00977
Y1 -0.00582 -0.00188 -0.00653
Hg1 0.00074 -0.00180 -0.00010
Hg2 0.00503 0.00848 0.00283

O19 moved by 0.01500 0.00000 0.00001
O1 0.03554 0.01023 -0.00878
O2 -0.00069 -0.00019 -0.00235
O3 0.00012 0.00165 0.00162
O4 -0.00029 -0.00036 -0.00279
O5 0.00455 0.00090 0.00166
O6 -0.00174 -0.00068 -0.00461
O7 -0.00400 -0.00373 -0.00533
O8 -0.00568 0.00735 0.00049
O9 0.02302 -0.01997 -0.00446
O10 0.00205 -0.00233 -0.00109
O11 0.00271 -0.00034 0.00005
O12 0.00171 0.00061 -0.00544
O13 0.00172 0.00087 -0.00068
O14 0.00145 -0.00068 0.00695
O15 -0.00319 0.00586 0.00098
O16 0.01062 0.01099 -0.01836
O17 -0.00088 0.00421 -0.00965
O18 -0.00003 -0.00002 -0.00093
O19 -0.31062 -0.04912 0.13712
O20 0.00136 -0.00078 -0.00047
O21 0.00367 0.00192 -0.00327
O22 0.02962 0.01214 0.00779
O23 -0.00130 -0.00538 0.00517
O24 -0.00195 -0.00021 0.00068
O25 -0.00251 -0.00074 -0.00273
O26 0.02424 -0.02761 -0.00016
O27 -0.00063 0.00115 -0.00170
O28 0.00029 0.00124 -0.00085
Al1 -0.00868 0.00417 0.00326
Al2 -0.00123 -0.00855 0.00357
Al3 0.00215 -0.00211 -0.00102
Al4 0.00036 0.00183 0.00481
Al5 -0.01257 -0.00635 -0.00316
Al6 0.00798 0.00340 0.00077
Al7 -0.00369 -0.00024 -0.00001
Al8 0.00633 0.00166 0.00177
Al9 0.07065 -0.00306 -0.04029
Al10 0.12122 0.08241 -0.04099
Al11 -0.00145 0.00013 -0.00500
Al12 -0.00113 -0.00014 0.00097
Al13 0.03654 -0.02757 -0.01514
Al14 -0.02166 0.00704 -0.00768
Al15 0.00117 0.00101 0.00358
Al16 -0.00208 -0.00107 0.00449
Sc1 -0.00164 -0.00614 0.00679
Y1 -0.00150 0.00310 0.00444
Hg1 -0.00004 -0.00017 -0.00196
Hg2 0.00005 0.00367 -0.00797

O19 moved by -0.01500 0.00000 -0.00001
O1 -0.03718 -0.01093 0.01228
O2 -0.00397 0.00048 0.00267
O3 -0.00153 -0.00124 -0.00183
O4 0.00149 -0.00153 0.00161
O5 -0.00697 -0.00174 -0.00257
O6 0.00263 0.00080 0.00137
O7 0.00562 0.00317 0.00381
O8 0.00647 -0.00730 -0.00008
O9 -0.02257 0.02084 0.01093
O10 -0.00571 0.00006 0.00358
O11 -0.00358 -0.00275 -0.00386
O12 0.00018 0.00217 0.00061
O13 -0.00277 0.00058 -0.00089
O14 -0.00210 0.00142 -0.00590
O15 0.00584 -0.00692 -0.00318
O16 -0.01347 -0.00619 0.01851
O17 0.00178 -0.00185 0.01189
O18 -0.00043 0.00004 0.00121
O19 0.31039 0.03880 -0.13859
O20 -0.00094 0.00090 0.00051
O21 -0.00434 -0.00242 0.00333
O22 -0.02944 -0.01096 -0.00945
O23 0.01437 -0.00197 0.00616
O24 0.00170 0.00059 0.00070
O25 -0.00028 -0.00084 0.00009
O26 -0.02376 0.02573 0.00092
O27 0.00046 0.00093 -0.00002
O28 -0.00072 0.00019 -0.00113
Al1 0.00416 -0.00382 0.00151
Al2 0.00248 0.00961 -0.00299
Al3 -0.00366 0.00183 0.00178
Al4 -0.00038 -0.00212 -0.00345
Al5 0.01384 0.00481 0.00258
Al6 -0.01200 -0.00364 0.00098
Al7 0.00410 -0.00151 0.00003
Al8 -0.00460 -0.00023 -0.00102
Al9 -0.07409 0.00454 0.04340
Al10 -0.11568 -0.07440 0.03516
Al11 -0.00412 0.00097 -0.00517
Al12 0.00101 0.00191 0.00030
Al13 -0.04112 0.02806 0.01374
Al14 0.02343 -0.00613 0.00891
Al15 -0.00201 -0.00038 -0.00042
Al16 0.00209 -0.00053 0.00277
Sc1 0.00365 0.00226 -0.00557
Y1 0.00566 -0.00215 -0.00732
Hg1 -0.00257 -0.00095 0.00020
Hg2 0.00855 0.00181 0.00202

O19 moved by -0.00192 0.01488 0.00000
O1 0.01032 -0.00436 -0.00244
O2 -0.00249 0.00477 0.00077
O3 0.00041 0.00114 0.00126
O4 0.00122 0.00079 0.00094
O5 0.00015 0.00597 -0.00054
O6 0.00020 -0.00219 -0.00214
O7 -0.00229 0.00617 0.01756
O8 0.00293 0.02788 -0.00515
O9 -0.02617 0.01841 0.01109
O10 -0.00231 -0.00416 0.00260
O11 0.00094 -0.00297 -0.00165
O12 0.00123 0.00614 -0.00214
O13 -0.00045 0.00012 -0.00145
O14 -0.00154 -0.00278 -0.00196
O15 0.01176 0.03581 -0.00060
O16 0.00475 -0.00164 -0.00624
O17 0.00333 -0.00107 -0.00839
O18 0.00039 -0.00110 -0.00020
O19 -0.00796 -0.42820 -0.06713
O20 0.00033 -0.00020 0.00000
O21 0.00002 0.00108 -0.00207
O22 0.00735 -0.00502 0.00076
O23 0.00859 0.00750 0.02307
O24 -0.00114 0.00411 0.00044
O25 -0.00256 -0.00062 0.00071
O26 -0.02466 0.02063 0.00291
O27 -0.00142 0.00166 0.00074
O28 0.00058 0.00182 -0.00020
Al1 -0.00637 -0.01698 0.00351
Al2 -0.00594 -0.00457 0.00549
Al3 -0.00511 0.00285 -0.00362
Al4 0.00106 0.00558 0.00017
Al5 0.00367 -0.00424 -0.00466
Al6 0.00654 -0.02036 -0.00252
Al7 0.00031 0.00086 0.00088
Al8 0.00319 0.00068 0.00357
Al9 -0.01549 0.03728 0.01346
Al10 0.06653 0.09380 -0.02582
Al11 -0.00620 0.00247 -0.00931
Al12 -0.00067 -0.00163 0.00060
Al13 -0.03602 0.21250 0.05364
Al14 0.00418 0.01023 0.00615
Al15 0.00108 -0.00501 -0.00170
Al16 -0.00009 -0.00152 0.00281
Sc1 0.00026 -0.00429 0.00262
Y1 0.00549 0.00313 -0.00521
Hg1 -0.00390 -0.00590 -0.00224
Hg2 0.00588 0.00541 0.00174

O19 moved by 0.00192 -0.01488 0.00000
O1 -0.01123 0.00414 0.00565
O2 -0.00213 -0.00450 -0.00050
O3 -0.00180 -0.00076 -0.00150
O4 0.00000 -0.00269 -0.00211
O5 -0.00256 -0.00682 -0.00035
O6 0.00069 0.00231 -0.00110
O7 0.00384 -0.00669 -0.01884
O8 -0.00234 -0.02839 0.00566
O9 0.02636 -0.01786 -0.00464
O10 -0.00138 0.00188 -0.00018
O11 -0.00181 -0.00010 -0.00213
O12 0.00062 -0.00341 -0.00267
O13 -0.00060 0.00132 -0.00013
O14 0.00087 0.00357 0.00292
O15 -0.00873 -0.03608 -0.00160
O16 -0.00769 0.00627 0.00667
O17 -0.00251 0.00353 0.01061
O18 -0.00087 0.00113 0.00046
O19 -0.00043 0.44697 0.07828
O20 0.00011 0.00034 0.00002
O21 -0.00066 -0.00152 0.00205
O22 -0.00789 0.00575 -0.00257
O23 0.00446 -0.01506 -0.01210
O24 0.00091 -0.00372 0.00100
O25 -0.00022 -0.00095 -0.00338
O26 0.02535 -0.02218 -0.00219
O27 0.00123 0.00040 -0.00247
O28 -0.00104 -0.00039 -0.00181
Al1 0.00171 0.01732 0.00128
Al2 0.00738 0.00548 -0.00495
Al3 0.00355 -0.00309 0.00440
Al4 -0.00106 -0.00585 0.00121
Al5 -0.00238 0.00287 0.00418
Al6 -0.01046 0.02024 0.00413
Al7 0.00011 -0.00263 -0.00082
Al8 -0.00146 0.00069 -0.00283
Al9 0.01707 -0.03746 -0.01621
Al10 -0.06249 -0.09127 0.02141
Al11 0.00070 -0.00142 -0.00078
Al12 0.00052 0.00339 0.00067
Al13 0.03600 -0.23403 -0.06284
Al14 -0.00244 -0.00953 -0.00485
Al15 -0.00191 0.00564 0.00484
Al16 0.00011 -0.00004 0.00447
Sc1 0.00174 0.00049 -0.00140
Y1 -0.00140 -0.00225 0.00234
Hg1 0.00135 0.00486 0.00053
Hg2 0.00273 0.00010 -0.00779

O19 moved by -0.00174 -0.00203 0.01476
O1 -0.01680 -0.00434 0.00050
O2 -0.00291 -0.00050 -0.00030
O3 -0.00023 0.00092 0.00101
O4 0.00245 -0.00095 0.00531
O5 -0.00435 -0.00127 -0.00327
O6 0.00277 0.00137 0.00647
O7 -0.00214 0.01651 0.01809
O8 0.00176 -0.01077 -0.00572
O9 -0.00669 0.00676 -0.00173
O10 -0.00485 0.00050 0.00401
O11 0.00067 -0.00057 -0.00052
O12 -0.00087 0.00113 -0.00152
O13 -0.00184 0.00154 0.00466
O14 0.00602 -0.00002 0.00704
O15 0.00221 -0.00644 -0.00913
O16 -0.02117 -0.00908 0.01979
O17 -0.00719 -0.00735 0.02254
O18 -0.00125 -0.00116 0.00558
O19 0.17998 0.00872 -0.20091
O20 -0.00011 -0.00087 0.00510
O21 -0.00189 -0.00257 0.00189
O22 -0.00217 0.00188 -0.00878
O23 0.00896 0.01448 0.01836
O24 0.00152 0.00087 0.00235
O25 -0.00156 -0.00180 0.00490
O26 -0.00430 0.00334 -0.00919
O27 -0.00138 0.00182 0.00349
O28 0.00043 0.00134 0.00258
Al1 0.00063 0.00161 0.00516
Al2 0.00598 0.00889 0.00276
Al3 -0.00686 -0.00249 -0.00851
Al4 0.00323 -0.00274 -0.01058
Al5 0.00436 -0.00113 0.00174
Al6 -0.00558 -0.00408 0.00696
Al7 -0.00025 -0.00022 -0.00649
Al8 -0.00466 0.00482 -0.01026
Al9 -0.05159 0.00213 0.06839
Al10 -0.05946 -0.04861 0.05344
Al11 -0.00474 0.00204 -0.01489
Al12 -0.00080 0.00135 -0.00320
Al13 -0.01813 0.03019 0.04337
Al14 0.00273 0.00076 0.00596
Al15 0.00076 -0.00425 -0.00607
Al16 0.00180 -0.00181 -0.00068
Sc1 0.00166 0.00499 -0.01263
Y1 0.00551 -0.00472 -0.00804
Hg1 -0.00347 -0.00244 0.00178
Hg2 0.00369 0.00220 -0.00069

O19 moved by 0.00174 0.00203 -0.01476
O1 0.01573 0.00397 0.00262
O2 -0.00175 0.00083 0.00072
O3 -0.00114 -0.00052 -0.00128
O4 -0.00122 -0.00092 -0.00647
O5 0.00190 0.00043 0.00235
O6 -0.00185 -0.00124 -0.00968
O7 0.00364 -0.01662 -0.01920
O8 -0.00104 0.01073 0.00608
O9 0.00747 -0.00647 0.00791
O10 0.00113 -0.00274 -0.00162
O11 -0.00155 -0.00253 -0.00326
O12 0.00271 0.00161 -0.00339
O13 0.00081 -0.00008 -0.00625
O14 -0.00653 0.00076 -0.00600
O15 0.00052 0.00540 0.00697
O16 0.01870 0.01396 -0.01972
O17 0.00777 0.00946 -0.01982
O18 0.00074 0.00119 -0.00528
O19 -0.17555 -0.01322 0.19658
O20 0.00055 0.00098 -0.00507
O21 0.00123 0.00210 -0.00196
O22 0.00161 -0.00112 0.00696
O23 0.00407 -0.02228 -0.00729
O24 -0.00174 -0.00047 -0.00099
O25 -0.00122 0.00020 -0.00754
O26 0.00426 -0.00447 0.01004
O27 0.00117 0.00026 -0.00521
O28 -0.00088 0.00009 -0.00458
Al1 -0.00516 -0.00135 -0.00047
Al2 -0.00459 -0.00782 -0.00202
Al3 0.00523 0.00219 0.00926
Al4 -0.00318 0.00240 0.01188
Al5 -0.00307 -0.00030 -0.00214
Al6 0.00163 0.00384 -0.00508
Al7 0.00065 -0.00153 0.00655
Al8 0.00629 -0.00335 0.01096
Al9 0.04699 -0.00052 -0.06658
Al10 0.06114 0.05115 -0.05568
Al11 -0.00077 -0.00093 0.00476
Al12 0.00064 0.00041 0.00451
Al13 0.01403 -0.03000 -0.04418
Al14 -0.00090 0.00005 -0.00446
Al15 -0.00156 0.00482 0.00921
Al16 -0.00178 0.00021 0.00797
Sc1 0.00033 -0.00892 0.01385
Y1 -0.00140 0.00571 0.00507
Hg1 0.00090 0.00135 -0.00358
Hg2 0.00494 0.00330 -0.00538

O20 moved by 0.01500 0.00000 0.00001
O1 0.00321 0.00307 -0.00126
O2 -0.00474 0.00437 -0.00191
O3 -0.00318 -0.00207 -0.00138
O4 -0.00501 0.00553 0.00060
O5 -0.00128 -0.00311 -0.00351
O6 0.01582 -0.01869 0.00042
O7 0.00227 0.00092 0.00146
O8 0.00255 -0.00046 0.00142
O9 0.00172 0.00103 0.00385
O10 -0.00033 0.00261 -0.00043
O11 0.00042 -0.00326 0.01254
O12 0.00618 0.00195 -0.00139
O13 -0.00654 0.00592 0.00029
O14 -0.01206 -0.00288 0.00677
O15 0.00108 0.00006 -0.00057
O16 -0.00123 0.00005 -0.00278
O17 0.00672 0.00031 0.00437
O18 0.02798 0.00986 0.00299
O19 0.00121 0.00020 0.00080
O20 -0.29516 -0.04568 0.04855
O21 0.02234 -0.00133 -0.04441
O22 -0.00167 0.00008 -0.00144
O23 0.01045 -0.00213 0.00274
O24 0.00377 0.01655 0.02396
O25 0.05107 0.01724 -0.01062
O26 -0.00152 -0.00057 -0.00328
O27 0.00557 0.00255 -0.00094
O28 0.02316 -0.01914 0.00232
Al1 0.00037 0.00067 0.00574
Al2 -0.01160 0.00315 0.00363
Al3 0.00624 0.00207 -0.00286
Al4 -0.01249 -0.00479 0.00294
Al5 0.00022 -0.00050 0.00047
Al6 -0.00657 -0.00298 -0.00346
Al7 0.06942 0.03658 -0.02667
Al8 0.05287 -0.00134 0.01342
Al9 -0.00304 -0.00091 -0.00299
Al10 -0.00043 -0.00023 0.00068
Al11 -0.02408 0.00600 -0.00696
Al12 0.03949 -0.00197 -0.00837
Al13 -0.00337 0.00000 -0.00056
Al14 0.00795 -0.00645 0.00660
Al15 -0.00453 -0.01134 -0.00289
Al16 -0.00316 0.00209 0.00702
Sc1 0.00661 0.00126 0.00252
Y1 0.03132 0.00696 -0.02035
Hg1 -0.00309 -0.00115 -0.00189
Hg2 0.00502 -0.00005 -0.00509

O20 moved by -0.01500 0.00000 -0.00001
O1 -0.00423 -0.00343 0.00448
O2 0.00009 -0.00407 0.00223
O3 0.00175 0.00246 0.00115
O4 0.00633 -0.00717 -0.00177
O5 -0.00116 0.00226 0.00259
O6 -0.01507 0.01927 -0.00370
O7 -0.00067 -0.00134 -0.00286
O8 -0.00182 0.00042 -0.00097
O9 -0.00105 -0.00063 0.00245
O10 -0.00339 -0.00485 0.00283
O11 -0.00132 0.00016 -0.01617
O12 -0.00429 0.00081 -0.00350
O13 0.00542 -0.00459 -0.00187
O14 0.01150 0.00336 -0.00545
O15 0.00168 -0.00101 -0.00163
O16 -0.00162 0.00464 0.00313
O17 -0.00590 0.00205 -0.00214
O18 -0.02788 -0.00949 -0.00265
O19 -0.00109 -0.00033 0.00113
O20 0.29853 0.04132 -0.04128
O21 -0.02290 0.00084 0.04365
O22 0.00128 0.00077 -0.00031
O23 0.00266 -0.00540 0.00849
O24 -0.00377 -0.01613 -0.02259
O25 -0.05527 -0.01943 0.00821
O26 0.00169 -0.00076 0.00406
O27 -0.00573 -0.00049 -0.00079
O28 -0.02339 0.02009 -0.00427
Al1 -0.00494 -0.00034 -0.00098
Al2 0.01297 -0.00212 -0.00298
Al3 -0.00787 -0.00235 0.00364
Al4 0.01248 0.00441 -0.00150
Al5 0.00111 -0.00096 -0.00097
Al6 0.00256 0.00273 0.00515
Al7 -0.06606 -0.03396 0.02420
Al8 -0.05685 0.00429 -0.01706
Al9 0.00457 0.00123 0.00028
Al10 -0.00021 0.00062 -0.00331
Al11 0.01860 -0.00486 -0.00333
Al12 -0.03953 0.00295 0.00901
Al13 -0.00036 -0.00085 -0.00128
Al14 -0.00606 0.00723 -0.00530
Al15 0.00355 0.01201 0.00614
Al16 0.00325 -0.00364 0.00028
Sc1 -0.00464 -0.00519 -0.00129
Y1 -0.02711 -0.00611 0.01777
Hg1 0.00052 0.00008 0.00010
Hg2 0.00361 0.00555 -0.00093

O20 moved by -0.00192 0.01488 0.00000
O1 -0.00117 -0.00191 0.00176
O2 -0.00250 0.00295 -0.00078
O3 -0.00260 0.00750 0.00142
O4 0.00507 0.03629 0.00087
O5 -0.00110 0.00014 -0.00014
O6 -0.02168 0.02444 -0.00303
O7 0.00033 0.00644 -0.00081
O8 0.00168 -0.00127 0.00191
O9 0.00079 0.00142 0.00315
O10 0.00154 0.00119 -0.00098
O11 -0.00318 -0.00669 -0.00540
O12 0.00249 0.00305 -0.00117
O13 0.00460 0.03319 0.00005
O14 -0.00197 0.02121 -0.04092
O15 0.00084 0.00126 -0.00002
O16 -0.00183 0.00107 0.00309
O17 -0.00194 -0.00188 -0.00116
O18 0.00643 -0.00358 0.00180
O19 -0.00093 -0.00049 -0.00010
O20 -0.00793 -0.26796 0.04164
O21 -0.00471 -0.01140 0.00941
O22 0.00142 0.00334 -0.00381
O23 0.00775 -0.00325 0.00424
O24 0.01607 0.01113 0.02612
O25 0.01010 -0.00764 -0.00384
O26 0.00020 -0.00212 -0.00266
O27 -0.00054 0.00738 -0.00042
O28 -0.02023 0.01747 -0.00299
Al1 -0.00196 -0.00022 0.00204
Al2 0.00173 0.00224 -0.00014
Al3 0.00579 -0.02115 -0.00125
Al4 0.00415 -0.00246 0.00376
Al5 -0.00008 -0.00441 -0.00113
Al6 -0.00432 -0.00560 -0.00371
Al7 0.03162 0.06851 -0.02322
Al8 -0.00530 0.03822 -0.00391
Al9 0.00123 -0.00041 0.00045
Al10 0.00094 -0.00129 -0.00067
Al11 -0.00118 0.00939 -0.00189
Al12 -0.01424 0.05489 0.01820
Al13 -0.00168 0.00151 0.00058
Al14 -0.00736 0.00685 0.00764
Al15 -0.00929 -0.00508 0.00075
Al16 -0.00320 -0.01396 0.00346
Sc1 0.00545 -0.01977 -0.00582
Y1 0.00801 0.02011 -0.01760
Hg1 -0.00120 -0.00201 -0.00026
Hg2 0.00382 0.00339 -0.00446

O20 moved by 0.00192 -0.01488 0.00000
O1 0.00012 0.00149 0.00151
O2 -0.00217 -0.00255 0.00118
O3 0.00124 -0.00709 -0.00174
O4 -0.00408 -0.03904 -0.00208
O5 -0.00133 -0.00094 -0.00075
O6 0.02206 -0.02403 -0.00026
O7 0.00122 -0.00687 -0.00064
O8 -0.00097 0.00124 -0.00147
O9 -0.00013 -0.00102 0.00316
O10 -0.00522 -0.00349 0.00339
O11 0.00224 0.00365 0.00156
O12 -0.00060 -0.00026 -0.00370
O13 -0.00545 -0.03107 -0.00163
O14 0.00131 -0.02039 0.04121
O15 0.00192 -0.00220 -0.00217
O16 -0.00106 0.00359 -0.00269
O17 0.00273 0.00418 0.00344
O18 -0.00703 0.00351 -0.00153
O19 0.00103 0.00034 0.00202
O20 0.00254 0.27059 -0.03385
O21 0.00372 0.01104 -0.00904
O22 -0.00177 -0.00248 0.00203
O23 0.00533 -0.00427 0.00690
O24 -0.01639 -0.01053 -0.02488
O25 -0.01260 0.00632 0.00114
O26 0.00000 0.00078 0.00344
O27 0.00034 -0.00530 -0.00131
O28 0.02028 -0.01621 0.00106
Al1 -0.00263 0.00052 0.00269
Al2 -0.00028 -0.00126 0.00073
Al3 -0.00737 0.02093 0.00216
Al4 -0.00409 0.00224 -0.00240
Al5 0.00136 0.00292 0.00065
Al6 0.00033 0.00535 0.00542
Al7 -0.02747 -0.06759 0.02113
Al8 0.00646 -0.03689 0.00422
Al9 0.00033 0.00078 -0.00317
Al10 -0.00158 0.00168 -0.00196
Al11 -0.00443 -0.00838 -0.00823
Al12 0.01702 -0.05899 -0.02138
Al13 -0.00203 -0.00235 -0.00241
Al14 0.00911 -0.00594 -0.00634
Al15 0.00857 0.00554 0.00244
Al16 0.00313 0.01237 0.00389
Sc1 -0.00340 0.01590 0.00680
Y1 -0.00382 -0.01891 0.01461
Hg1 -0.00138 0.00091 -0.00154
Hg2 0.00480 0.00214 -0.00155

O20 moved by -0.00174 -0.00203 0.01476
O1 -0.00405 -0.00434 0.00950
O2 0.00119 -0.01323 0.00439
O3 -0.00137 0.00097 -0.00343
O4 0.00040 -0.00898 -0.01223
O5 -0.00066 0.00216 0.00628
O6 0.00008 -0.00035 -0.01242
O7 0.00272 0.00094 -0.00237
O8 0.00051 -0.00083 0.00638
O9 -0.00004 0.00025 0.00691
O10 -0.00535 -0.00514 -0.00100
O11 0.01932 0.00015 0.01367
O12 0.00233 0.00345 -0.00428
O13 0.00193 -0.00139 -0.01107
O14 0.00748 -0.04075 0.03962
O15 -0.00001 0.00018 0.00447
O16 -0.00466 0.01064 0.00573
O17 0.00129 0.00001 -0.00049
O18 -0.00210 0.00259 -0.00870
O19 -0.00046 -0.00011 0.00617
O20 0.08531 0.08605 -0.31804
O21 -0.04341 0.00498 0.04556
O22 -0.00088 -0.00246 0.00657
O23 0.00239 -0.00616 0.00845
O24 0.02439 0.02962 0.02477
O25 -0.01856 -0.00625 -0.01312
O26 0.00126 -0.00024 0.01246
O27 -0.00079 -0.00080 -0.00457
O28 0.00061 -0.00245 -0.01002
Al1 -0.00318 0.00104 -0.00886
Al2 0.01195 -0.00333 -0.00854
Al3 -0.00661 0.01122 0.01413
Al4 0.00138 0.00062 0.00750
Al5 0.00246 -0.00058 -0.00421
Al6 -0.00574 -0.00484 -0.00992
Al7 -0.03390 -0.03550 0.05837
Al8 0.00133 -0.00703 0.04781
Al9 0.00130 0.00218 -0.00638
Al10 -0.00047 0.00027 -0.01111
Al11 -0.00369 -0.00035 0.00220
Al12 -0.01106 0.00302 0.05027
Al13 -0.00107 -0.00045 -0.01057
Al14 0.00457 0.00440 -0.01979
Al15 -0.00329 0.00026 0.01721
Al16 0.00057 0.00119 0.01083
Sc1 0.00004 -0.00283 0.01020
Y1 -0.02555 -0.01581 0.07186
Hg1 -0.00137 0.00134 -0.00240
Hg2 0.00341 -0.00329 -0.00778

O20 moved by 0.00174 0.00203 -0.01476
O1 0.00303 0.00398 -0.00621
O2 -0.00572 0.01316 -0.00406
O3 -0.00003 -0.00054 0.00327
O4 0.00088 0.00727 0.01092
O5 -0.00175 -0.00301 -0.00713
O6 0.00099 0.00028 0.00914
O7 -0.00115 -0.00138 0.00104
O8 0.00020 0.00076 -0.00587
O9 0.00071 0.00016 -0.00056
O10 0.00165 0.00286 0.00351
O11 -0.01965 -0.00321 -0.01718
O12 -0.00047 -0.00071 -0.00052
O13 -0.00299 0.00257 0.00943
O14 -0.00837 0.04248 -0.03937
O15 0.00273 -0.00113 -0.00660
O16 0.00174 -0.00572 -0.00537
O17 -0.00044 0.00235 0.00284
O18 0.00133 -0.00266 0.00890
O19 0.00055 -0.00001 -0.00419
O20 -0.08445 -0.08549 0.31618
O21 0.04376 -0.00562 -0.04634
O22 0.00054 0.00334 -0.00830
O23 0.01050 -0.00143 0.00267
O24 -0.02483 -0.02948 -0.02339
O25 0.01582 0.00474 0.01012
O26 -0.00107 -0.00111 -0.01152
O27 0.00060 0.00285 0.00284
O28 -0.00130 0.00408 0.00790
Al1 -0.00141 -0.00066 0.01348
Al2 -0.01057 0.00433 0.00906
Al3 0.00503 -0.01147 -0.01355
Al4 -0.00139 -0.00087 -0.00627
Al5 -0.00117 -0.00088 0.00360
Al6 0.00173 0.00459 0.01154
Al7 0.03739 0.03705 -0.05916
Al8 -0.00202 0.00886 -0.04804
Al9 0.00026 -0.00184 0.00355
Al10 -0.00015 0.00011 0.00840
Al11 -0.00178 0.00141 -0.01197
Al12 0.01175 -0.00345 -0.04986
Al13 -0.00257 -0.00038 0.00862
Al14 -0.00281 -0.00360 0.02100
Al15 0.00239 0.00030 -0.01408
Al16 -0.00049 -0.00280 -0.00366
Sc1 0.00192 -0.00102 -0.00855
Y1 0.02705 0.01464 -0.06865
Hg1 -0.00121 -0.00238 0.00066
Hg2 0.00519 0.00871 0.00179

O21 moved by 0.01500 0.00000 0.00001
O1 0.00630 0.01848 -0.02574
O2 -0.00381 0.00178 -0.00105
O3 -0.00683 0.00069 0.00027
O4 0.00094 0.00240 -0.00252
O5 -0.00693 -0.00779 -0.00998
O6 0.00640 0.00014 -0.00216
O7 0.00687 0.00108 0.00055
O8 0.00581 -0.00134 -0.00157
O9 0.00179 0.00088 0.00186
O10 -0.00653 0.00785 0.00340
O11 -0.00331 -0.00245 -0.00360
O12 0.01719 -0.01121 -0.00086
O13 -0.00362 -0.00218 -0.00336
O14 0.03827 -0.04504 -0.00448
O15 0.00131 0.00043 -0.00034
O16 -0.00096 0.00177 -0.00102
O17 0.02839 0.01393 0.00321
O18 0.00120 0.00445 0.01210
O19 0.00405 0.00079 -0.00004
O20 0.02284 -0.00126 -0.04146
O21 -0.26179 0.00529 0.10708
O22 -0.00347 -0.00153 0.00088
O23 0.00853 -0.00313 0.00565
O24 0.02736 0.01415 -0.00130
O25 0.00468 -0.00071 -0.00168
O26 0.00196 -0.00114 0.00804
O27 0.00188 0.00115 0.00065
O28 -0.00304 -0.00377 0.00456
Al1 0.00370 -0.00336 0.00158
Al2 0.05287 -0.00160 -0.01855
Al3 -0.00383 0.00726 0.00454
Al4 -0.00447 -0.00698 -0.00394
Al5 0.00591 0.00296 0.00026
Al6 -0.01106 -0.00355 -0.00303
Al7 0.03735 -0.00090 -0.00454
Al8 -0.02214 0.00410 -0.00022
Al9 -0.00551 -0.00869 -0.00094
Al10 -0.00110 0.00049 -0.00122
Al11 -0.00431 0.00272 -0.00815
Al12 0.04161 0.00984 -0.01118
Al13 -0.00827 -0.00033 -0.00027
Al14 0.03364 0.00840 -0.01072
Al15 -0.01049 -0.00405 0.00206
Al16 0.00528 0.00189 0.00082
Sc1 0.00099 -0.00136 0.00319
Y1 0.00135 -0.00250 0.00521
Hg1 -0.00201 -0.00079 -0.00043
Hg2 0.00496 0.00271 -0.00146

O21 moved by -0.01500 0.00000 -0.00001
O1 -0.00753 -0.01873 0.02873
O2 -0.00083 -0.00149 0.00139
O3 0.00545 -0.00022 -0.00050
O4 0.00031 -0.00429 0.00138
O5 0.00441 0.00698 0.00907
O6 -0.00548 -0.00001 -0.00101
O7 -0.00531 -0.00153 -0.00194
O8 -0.00508 0.00131 0.00194
O9 -0.00115 -0.00051 0.00442
O10 0.00271 -0.01029 -0.00096
O11 0.00245 -0.00063 -0.00020
O12 -0.01517 0.01363 -0.00399
O13 0.00260 0.00361 0.00176
O14 -0.03938 0.04677 0.00551
O15 0.00146 -0.00139 -0.00188
O16 -0.00190 0.00292 0.00137
O17 -0.02694 -0.01118 -0.00094
O18 -0.00180 -0.00441 -0.01182
O19 -0.00395 -0.00093 0.00194
O20 -0.02240 0.00143 0.04206
O21 0.25635 -0.00413 -0.10392
O22 0.00312 0.00238 -0.00264
O23 0.00454 -0.00440 0.00550
O24 -0.02810 -0.01406 0.00276
O25 -0.00744 -0.00085 -0.00092
O26 -0.00175 -0.00017 -0.00731
O27 -0.00209 0.00088 -0.00237
O28 0.00252 0.00523 -0.00655
Al1 -0.00831 0.00367 0.00317
Al2 -0.04573 0.00113 0.01496
Al3 0.00218 -0.00751 -0.00381
Al4 0.00459 0.00664 0.00520
Al5 -0.00458 -0.00436 -0.00074
Al6 0.00707 0.00339 0.00488
Al7 -0.03684 -0.00065 0.00476
Al8 0.02372 -0.00271 0.00081
Al9 0.00717 0.00900 -0.00171
Al10 0.00045 -0.00009 -0.00140
Al11 -0.00116 -0.00166 -0.00195
Al12 -0.04210 -0.00973 0.01359
Al13 0.00454 -0.00054 -0.00152
Al14 -0.03194 -0.00719 0.01152
Al15 0.00965 0.00469 0.00097
Al16 -0.00523 -0.00340 0.00643
Sc1 0.00100 -0.00250 -0.00198
Y1 0.00275 0.00342 -0.00811
Hg1 -0.00056 -0.00029 -0.00133
Hg2 0.00367 0.00279 -0.00453

O21 moved by -0.00192 0.01488 0.00000
O1 0.01897 0.00638 -0.02630
O2 -0.00109 -0.00031 0.00184
O3 0.00149 0.03137 -0.00301
O4 0.00320 0.00199 -0.00315
O5 -0.00552 0.01392 0.02720
O6 -0.00120 0.00218 0.00317
O7 -0.00052 0.00729 -0.00070
O8 -0.00064 -0.00381 0.00239
O9 0.00001 0.00608 0.00278
O10 0.00570 0.03478 0.00537
O11 -0.00030 -0.00298 -0.00329
O12 -0.01497 0.01678 -0.00313
O13 -0.00202 0.00755 0.00244
O14 -0.04890 0.03885 0.00815
O15 0.00294 0.00143 -0.00014
O16 -0.00114 0.00292 -0.00004
O17 0.00448 -0.00354 0.00233
O18 0.00433 -0.00255 0.00967
O19 0.00169 0.00139 -0.00079
O20 -0.00360 -0.01120 0.00886
O21 0.03947 -0.24437 -0.00761
O22 -0.00091 0.00815 -0.00349
O23 0.00593 -0.00474 0.00430
O24 0.00977 -0.00133 -0.00172
O25 -0.00245 -0.00370 -0.00307
O26 -0.00089 -0.00506 -0.00237
O27 0.00032 0.00668 0.00115
O28 -0.00636 0.00952 -0.02059
Al1 -0.00993 0.00466 -0.00457
Al2 -0.00455 0.03774 0.00063
Al3 -0.00347 -0.01875 -0.00276
Al4 -0.00594 -0.00274 -0.00384
Al5 0.00664 -0.01962 -0.00108
Al6 -0.00039 -0.00363 -0.00394
Al7 -0.00740 0.03831 0.00486
Al8 0.00615 0.01414 -0.00465
Al9 -0.00591 -0.00663 -0.00011
Al10 -0.00012 -0.00360 -0.00013
Al11 -0.00044 0.00958 -0.00140
Al12 -0.00015 0.04364 -0.00586
Al13 -0.00216 0.00261 0.00066
Al14 0.00396 0.01515 0.01677
Al15 0.00201 -0.00315 0.00699
Al16 0.00713 -0.01844 0.00351
Sc1 0.00059 -0.00608 -0.00123
Y1 0.00209 0.00264 -0.00095
Hg1 -0.00023 -0.00055 -0.00074
Hg2 0.00427 0.00108 -0.00233

O21 moved by 0.00192 -0.01488 0.00000
O1 -0.01998 -0.00716 0.02939
O2 -0.00357 0.00064 -0.00149
O3 -0.00298 -0.03161 0.00283
O4 -0.00201 -0.00384 0.00202
O5 0.00316 -0.01478 -0.02854
O6 0.00207 -0.00209 -0.00636
O7 0.00207 -0.00774 -0.00071
O8 0.00135 0.00380 -0.00195
O9 0.00066 -0.00570 0.00348
O10 -0.00905 -0.03618 -0.00282
O11 -0.00059 -0.00009 -0.00050
O12 0.01717 -0.01412 -0.00175
O13 0.00095 -0.00611 -0.00393
O14 0.04696 -0.03751 -0.00711
O15 -0.00019 -0.00236 -0.00207
O16 -0.00172 0.00175 0.00038
O17 -0.00382 0.00573 -0.00008
O18 -0.00486 0.00245 -0.00947
O19 -0.00160 -0.00155 0.00271
O20 0.00432 0.01118 -0.00910
O21 -0.03604 0.24140 0.00405
O22 0.00054 -0.00730 0.00165
O23 0.00716 -0.00278 0.00687
O24 -0.00990 0.00186 0.00311
O25 -0.00030 0.00215 0.00042
O26 0.00115 0.00369 0.00324
O27 -0.00048 -0.00460 -0.00281
O28 0.00596 -0.00810 0.01887
Al1 0.00535 -0.00442 0.00928
Al2 0.00641 -0.03668 -0.00019
Al3 0.00199 0.01848 0.00342
Al4 0.00589 0.00256 0.00512
Al5 -0.00539 0.01810 0.00076
Al6 -0.00361 0.00336 0.00572
Al7 0.00675 -0.03691 -0.00156
Al8 -0.00443 -0.01262 0.00531
Al9 0.00747 0.00711 -0.00251
Al10 -0.00049 0.00401 -0.00246
Al11 -0.00508 -0.00855 -0.00871
Al12 -0.00217 -0.04458 0.00964
Al13 -0.00159 -0.00346 -0.00249
Al14 -0.00305 -0.01232 -0.01709
Al15 -0.00287 0.00367 -0.00386
Al16 -0.00714 0.01682 0.00361
Sc1 0.00142 0.00223 0.00239
Y1 0.00202 -0.00175 -0.00195
Hg1 -0.00235 -0.00054 -0.00105
Hg2 0.00435 0.00443 -0.00367

O21 moved by -0.00174 -0.00203 0.01476
O1 -0.03961 -0.03977 0.04420
O2 -0.00169 -0.00032 0.00733
O3 0.00039 -0.00568 -0.00721
O4 -0.00167 -0.00527 -0.00062
O5 -0.00706 0.02532 0.02099
O6 -0.00019 0.00168 -0.00520
O7 -0.00079 -0.00194 -0.00468
O8 -0.00351 0.00344 0.00012
O9 -0.00202 -0.00312 0.00213
O10 -0.00162 -0.00619 -0.01000
O11 -0.00014 -0.00038 0.00551
O12 0.00019 0.00148 -0.01100
O13 -0.00110 0.00227 -0.00153
O14 0.00192 0.00176 -0.01548
O15 0.00321 0.00070 -0.00061
O16 -0.00249 0.00256 0.00524
O17 -0.00648 0.00049 -0.00934
O18 0.01211 0.01221 0.01616
O19 -0.00393 -0.00283 0.00256
O20 -0.04627 0.00546 0.04625
O21 0.13334 0.03979 -0.26645
O22 0.00267 -0.00245 -0.00148
O23 0.00808 -0.00417 0.01172
O24 -0.00691 -0.00353 -0.00738
O25 -0.00358 -0.00265 -0.00159
O26 0.01049 -0.00119 0.01383
O27 0.00021 0.00023 -0.00333
O28 0.00835 -0.01678 0.01841
Al1 -0.00960 -0.00530 -0.00987
Al2 -0.01793 -0.00660 0.04944
Al3 0.00036 0.00246 0.00509
Al4 -0.00260 -0.00382 0.01108
Al5 0.00154 -0.00510 0.01145
Al6 -0.00016 0.00021 0.00813
Al7 -0.00695 -0.00870 0.04180
Al8 0.01182 -0.00516 0.01363
Al9 0.01194 0.01225 0.01059
Al10 -0.00110 0.00123 -0.00618
Al11 -0.00740 0.00151 -0.01789
Al12 -0.01633 -0.01717 0.05027
Al13 -0.00366 -0.00151 -0.00669
Al14 -0.01921 0.01832 0.01527
Al15 0.00139 0.00355 0.00570
Al16 -0.00462 0.00691 0.01142
Sc1 0.00216 -0.00242 -0.00638
Y1 0.00473 0.00589 -0.01940
Hg1 -0.00106 -0.00020 -0.00594
Hg2 0.00474 0.00253 -0.01001

O21 moved by 0.00174 0.00203 -0.01476
O1 0.03963 0.04047 -0.04217
O2 -0.00295 0.00058 -0.00701
O3 -0.00173 0.00624 0.00689
O4 0.00287 0.00335 -0.00060
O5 0.00482 -0.02670 -0.02224
O6 0.00109 -0.00155 0.00187
O7 0.00237 0.00147 0.00330
O8 0.00422 -0.00350 0.00039
O9 0.00270 0.00357 0.00426
O10 -0.00213 0.00368 0.01244
O11 -0.00072 -0.00270 -0.00931
O12 0.00149 0.00145 0.00615
O13 0.00006 -0.00082 -0.00016
O14 -0.00208 -0.00144 0.01635
O15 -0.00047 -0.00166 -0.00156
O16 -0.00039 0.00216 -0.00490
O17 0.00710 0.00175 0.01166
O18 -0.01239 -0.01193 -0.01574
O19 0.00408 0.00272 -0.00059
O20 0.04543 -0.00512 -0.04511
O21 -0.13357 -0.04043 0.26607
O22 -0.00305 0.00332 -0.00024
O23 0.00498 -0.00337 -0.00057
O24 0.00678 0.00396 0.00868
O25 0.00077 0.00104 -0.00114
O26 -0.01045 -0.00013 -0.01320
O27 -0.00039 0.00183 0.00153
O28 -0.00862 0.01779 -0.02004
Al1 0.00505 0.00569 0.01462
Al2 0.02247 0.00694 -0.05055
Al3 -0.00198 -0.00265 -0.00420
Al4 0.00264 0.00354 -0.00958
Al5 -0.00026 0.00361 -0.01216
Al6 -0.00379 -0.00042 -0.00652
Al7 0.00660 0.00912 -0.03969
Al8 -0.01006 0.00651 -0.01267
Al9 -0.01044 -0.01193 -0.01354
Al10 0.00047 -0.00085 0.00352
Al11 0.00182 -0.00046 0.00778
Al12 0.01371 0.01541 -0.04653
Al13 -0.00004 0.00067 0.00482
Al14 0.02024 -0.01555 -0.01617
Al15 -0.00217 -0.00294 -0.00242
Al16 0.00460 -0.00845 -0.00394
Sc1 -0.00014 -0.00143 0.00766
Y1 -0.00057 -0.00491 0.01644
Hg1 -0.00153 -0.00087 0.00415
Hg2 0.00389 0.00294 0.00402

O22 moved by 0.01500 0.00000 0.00001
O1 0.02262 -0.02473 0.00596
O2 -0.00447 -0.00062 0.00180
O3 -0.00785 -0.00111 -0.00269
O4 0.00064 -0.00120 0.00067
O5 -0.00684 0.00371 -0.00232
O6 0.00225 -0.00012 -0.00028
O7 0.00769 -0.00123 -0.00040
O8 0.00633 0.00073 -0.00188
O9 0.04100 0.01549 0.00530
O10 0.00742 -0.00474 0.02073
O11 -0.00125 -0.00239 -0.00295
O12 0.00235 0.00377 0.00008
O13 -0.00406 0.00037 0.00026
O14 -0.00293 0.00858 -0.01559
O15 0.01843 -0.01911 0.00133
O16 -0.00365 0.00105 0.01801
O17 0.00522 0.00108 0.00268
O18 0.00067 -0.00215 0.00201
O19 0.02930 0.01128 0.00401
O20 -0.00126 0.00149 -0.00069
O21 -0.00364 -0.00139 0.00235
O22 -0.32969 -0.01460 -0.16283
O23 0.00883 -0.00092 0.00800
O24 0.00107 0.00031 -0.00015
O25 -0.00026 -0.00030 -0.00046
O26 -0.00458 0.00892 0.00135
O27 0.00229 0.00274 0.00105
O28 -0.00097 0.00044 -0.00117
Al1 0.00903 0.00487 0.00258
Al2 -0.00203 0.00479 -0.00347
Al3 -0.00078 0.00281 0.00655
Al4 -0.00726 0.00068 -0.00241
Al5 0.06224 0.04259 0.02983
Al6 -0.01600 -0.00498 0.00298
Al7 0.00820 0.00216 -0.00182
Al8 -0.00288 -0.00111 0.00093
Al9 -0.02148 0.00439 0.00109
Al10 0.14934 -0.02021 0.08275
Al11 -0.00445 0.00126 -0.00624
Al12 0.00190 0.00105 -0.00010
Al13 -0.00686 -0.00988 -0.00361
Al14 0.03809 -0.01120 0.01123
Al15 -0.00337 -0.00040 0.00116
Al16 0.00338 -0.00447 -0.00020
Sc1 0.00337 0.00198 -0.00457
Y1 0.00459 -0.00159 -0.00383
Hg1 -0.00284 -0.00190 -0.00085
Hg2 0.00311 0.00382 0.00389

O22 moved by -0.01500 0.00000 -0.00001
O1 -0.02345 0.02389 -0.00270
O2 -0.00016 0.00093 -0.00148
O3 0.00653 0.00131 0.00218
O4 0.00062 -0.00068 -0.00185
O5 0.00437 -0.00466 0.00142
O6 -0.00132 0.00023 -0.00295
O7 -0.00611 0.00078 -0.00089
O8 -0.00562 -0.00076 0.00232
O9 -0.03948 -0.01466 0.00106
O10 -0.01109 0.00243 -0.01807
O11 0.00036 -0.00070 -0.00085
O12 -0.00053 -0.00100 -0.00491
O13 0.00300 0.00109 -0.00188
O14 0.00254 -0.00774 0.01646
O15 -0.01586 0.01855 -0.00366
O16 0.00093 0.00363 -0.01764
O17 -0.00441 0.00126 -0.00037
O18 -0.00116 0.00217 -0.00173
O19 -0.02978 -0.01170 -0.00227
O20 0.00169 -0.00134 0.00070
O21 0.00295 0.00092 -0.00237
O22 0.33871 0.00896 0.16871
O23 0.00425 -0.00662 0.00313
O24 -0.00127 0.00010 0.00157
O25 -0.00251 -0.00127 -0.00219
O26 0.00492 -0.01016 -0.00054
O27 -0.00248 -0.00067 -0.00276
O28 0.00049 0.00098 -0.00087
Al1 -0.01369 -0.00466 0.00216
Al2 0.00346 -0.00377 0.00411
Al3 -0.00093 -0.00307 -0.00582
Al4 0.00728 -0.00096 0.00374
Al5 -0.05946 -0.04047 -0.02808
Al6 0.01206 0.00469 -0.00132
Al7 -0.00774 -0.00392 0.00192
Al8 0.00450 0.00248 -0.00020
Al9 0.02312 -0.00398 -0.00394
Al10 -0.16125 0.02318 -0.09480
Al11 -0.00106 -0.00017 -0.00386
Al12 -0.00208 0.00076 0.00141
Al13 0.00306 0.00917 0.00183
Al14 -0.03674 0.01240 -0.01004
Al15 0.00254 0.00098 0.00196
Al16 -0.00328 0.00287 0.00751
Sc1 -0.00135 -0.00581 0.00580
Y1 -0.00048 0.00251 0.00090
Hg1 0.00028 0.00082 -0.00090
Hg2 0.00556 0.00169 -0.00986

O22 moved by -0.00192 0.01488 0.00000
O1 -0.02661 0.02207 -0.00509
O2 -0.00340 0.00409 -0.00134
O3 -0.00201 0.00918 0.02536
O4 -0.00122 -0.00091 0.00125
O5 0.00687 0.03337 0.00403
O6 0.00193 -0.00215 -0.00478
O7 0.00022 -0.00390 0.00194
O8 0.00042 0.00718 -0.00010
O9 0.00948 -0.00488 0.00486
O10 -0.00592 -0.00643 -0.00471
O11 -0.00118 -0.00168 -0.00065
O12 0.00427 0.00259 0.00035
O13 -0.00059 -0.00276 -0.00184
O14 0.00993 0.00716 -0.02516
O15 -0.02264 0.01873 -0.00524
O16 -0.00130 -0.00778 -0.00201
O17 -0.00085 0.00176 -0.00236
O18 -0.00034 0.00025 -0.00091
O19 0.00779 -0.00536 0.00290
O20 0.00006 0.00275 -0.00246
O21 -0.00186 0.00739 -0.00237
O22 0.02753 -0.31969 0.03246
O23 0.00804 -0.00243 0.00772
O24 -0.00015 0.00389 0.00185
O25 -0.00114 0.00026 -0.00112
O26 0.00801 0.03416 0.00951
O27 -0.00055 -0.00067 -0.00156
O28 0.00090 0.00331 0.00165
Al1 0.00651 -0.02460 0.00867
Al2 -0.00249 -0.01577 -0.00146
Al3 0.00087 0.01245 -0.00146
Al4 0.00091 0.00165 0.00204
Al5 0.03319 0.08423 0.02708
Al6 0.00264 -0.00410 -0.00599
Al7 0.00396 -0.00132 0.00580
Al8 -0.00284 -0.00518 0.00402
Al9 0.00513 0.01242 0.00160
Al10 -0.04067 0.04394 -0.02851
Al11 -0.00274 -0.00066 -0.00568
Al12 0.00195 -0.00777 -0.00195
Al13 -0.00965 -0.00476 -0.00464
Al14 -0.01214 0.10322 -0.02735
Al15 -0.00072 -0.00017 0.00025
Al16 -0.00488 0.00367 0.00014
Sc1 0.00091 -0.00044 0.00366
Y1 0.00159 -0.00051 -0.00564
Hg1 -0.00199 -0.00208 0.00050
Hg2 0.00472 0.00630 -0.00316

O22 moved by 0.00192 -0.01488 0.00000
O1 0.02614 -0.02267 0.00842
O2 -0.00124 -0.00383 0.00159
O3 0.00063 -0.00883 -0.02535
O4 0.00244 -0.00099 -0.00241
O5 -0.00907 -0.03358 -0.00485
O6 -0.00102 0.00228 0.00159
O7 0.00135 0.00343 -0.00336
O8 0.00030 -0.00723 0.00054
O9 -0.00901 0.00514 0.00142
O10 0.00216 0.00424 0.00710
O11 0.00031 -0.00139 -0.00315
O12 -0.00239 0.00013 -0.00518
O13 -0.00046 0.00421 0.00027
O14 -0.01062 -0.00625 0.02628
O15 0.02491 -0.01957 0.00297
O16 -0.00149 0.01243 0.00266
O17 0.00168 0.00062 0.00468
O18 -0.00014 -0.00020 0.00119
O19 -0.00757 0.00539 -0.00095
O20 0.00036 -0.00261 0.00250
O21 0.00118 -0.00786 0.00245
O22 -0.03446 0.33043 -0.04403
O23 0.00501 -0.00509 0.00341
O24 -0.00008 -0.00351 -0.00043
O25 -0.00164 -0.00183 -0.00153
O26 -0.00811 -0.03620 -0.00896
O27 0.00037 0.00272 -0.00016
O28 -0.00135 -0.00188 -0.00364
Al1 -0.01103 0.02491 -0.00381
Al2 0.00376 0.01677 0.00200
Al3 -0.00247 -0.01271 0.00229
Al4 -0.00088 -0.00197 -0.00070
Al5 -0.02790 -0.08215 -0.02440
Al6 -0.00657 0.00399 0.00772
Al7 -0.00355 -0.00049 -0.00578
Al8 0.00451 0.00657 -0.00331
Al9 -0.00365 -0.01219 -0.00432
Al10 0.04037 -0.04452 0.02600
Al11 -0.00278 0.00173 -0.00444
Al12 -0.00208 0.00957 0.00320
Al13 0.00606 0.00379 0.00286
Al14 0.01614 -0.11462 0.03449
Al15 -0.00010 0.00080 0.00288
Al16 0.00491 -0.00522 0.00714
Sc1 0.00112 -0.00331 -0.00247
Y1 0.00254 0.00137 0.00278
Hg1 -0.00059 0.00102 -0.00223
Hg2 0.00392 -0.00083 -0.00289

O22 moved by -0.00174 -0.00203 0.01476
O1 0.00340 -0.00335 -0.00529
O2 -0.00214 -0.00142 0.00160
O3 -0.00398 0.02148 0.02397
O4 -0.00110 -0.00179 0.00469
O5 -0.00470 -0.00796 -0.00849
O6 -0.00137 0.00124 0.00652
O7 -0.00144 0.00149 -0.00259
O8 0.00186 -0.00116 -0.00273
O9 -0.00255 0.00051 -0.00457
O10 0.01496 -0.00429 0.01970
O11 -0.00191 -0.00030 0.00045
O12 0.00291 0.00339 -0.00435
O13 -0.00292 0.00142 0.00829
O14 -0.01837 -0.02460 0.03599
O15 0.01011 -0.00568 -0.00792
O16 0.00971 0.00078 0.03693
O17 -0.00001 -0.00054 0.00028
O18 0.00084 -0.00218 0.00600
O19 0.00362 0.00191 -0.00617
O20 -0.00012 -0.00348 0.00742
O21 0.00207 -0.00345 -0.00076
O22 -0.12085 0.06445 -0.23068
O23 0.00682 -0.00360 0.00626
O24 -0.00140 -0.00118 0.00022
O25 -0.00132 -0.00019 0.00159
O26 0.00031 0.00276 -0.00501
O27 0.00132 0.00315 0.00351
O28 0.00194 0.00294 0.00498
Al1 -0.00219 0.00633 0.00386
Al2 0.00030 0.00350 0.00590
Al3 0.00922 -0.00401 -0.01312
Al4 -0.00567 0.00186 -0.00560
Al5 0.01830 0.01658 0.04555
Al6 -0.00387 -0.00034 0.00910
Al7 -0.00348 0.00401 -0.01145
Al8 0.00794 0.00671 -0.00657
Al9 -0.00385 -0.00069 0.00729
Al10 0.07211 -0.01933 0.07637
Al11 -0.00295 -0.00029 -0.01074
Al12 0.00310 -0.00346 -0.00430
Al13 -0.00366 -0.00150 0.00209
Al14 0.00822 -0.04768 0.05078
Al15 -0.00055 -0.00097 -0.00073
Al16 -0.00350 -0.00417 -0.00568
Sc1 0.00438 0.00647 -0.01545
Y1 0.00353 -0.00552 -0.00922
Hg1 -0.00129 0.00074 -0.00146
Hg2 0.00819 0.00142 -0.00642

O22 moved by 0.00174 0.00203 -0.01476
O1 -0.00459 0.00313 0.00841
O2 -0.00252 0.00175 -0.00118
O3 0.00252 -0.02062 -0.02387
O4 0.00231 -0.00009 -0.00588
O5 0.00225 0.00707 0.00762
O6 0.00225 -0.00110 -0.00977
O7 0.00300 -0.00193 0.00113
O8 -0.00115 0.00114 0.00316
O9 0.00305 -0.00019 0.01086
O10 -0.01833 0.00198 -0.01696
O11 0.00105 -0.00280 -0.00423
O12 -0.00105 -0.00063 -0.00056
O13 0.00188 0.00005 -0.00987
O14 0.01726 0.02467 -0.03423
O15 -0.00733 0.00461 0.00585
O16 -0.01296 0.00386 -0.03733
O17 0.00078 0.00287 0.00192
O18 -0.00133 0.00220 -0.00574
O19 -0.00338 -0.00197 0.00817
O20 0.00057 0.00356 -0.00737
O21 -0.00270 0.00298 0.00068
O22 0.12403 -0.06123 0.22894
O23 0.00627 -0.00392 0.00495
O24 0.00116 0.00155 0.00113
O25 -0.00146 -0.00140 -0.00426
O26 -0.00009 -0.00398 0.00586
O27 -0.00150 -0.00106 -0.00523
O28 -0.00238 -0.00150 -0.00697
Al1 -0.00233 -0.00607 0.00079
Al2 0.00107 -0.00251 -0.00515
Al3 -0.01075 0.00368 0.01389
Al4 0.00566 -0.00215 0.00698
Al5 -0.01647 -0.01749 -0.04638
Al6 -0.00011 0.00018 -0.00724
Al7 0.00385 -0.00574 0.01148
Al8 -0.00619 -0.00524 0.00732
Al9 0.00539 0.00104 -0.00987
Al10 -0.07674 0.02021 -0.08006
Al11 -0.00257 0.00140 0.00062
Al12 -0.00324 0.00523 0.00562
Al13 -0.00007 0.00061 -0.00400
Al14 -0.00573 0.04540 -0.04904
Al15 -0.00026 0.00157 0.00391
Al16 0.00351 0.00256 0.01296
Sc1 -0.00240 -0.01043 0.01669
Y1 0.00058 0.00652 0.00626
Hg1 -0.00128 -0.00184 -0.00035
Hg2 0.00039 0.00409 0.00037

O23 moved by 0.01500 0.00000 0.00001
O1 0.00212 0.00102 0.00016
O2 0.00892 -0.00815 -0.00098
O3 0.00059 0.00087 0.00132
O4 0.00200 -0.00152 -0.00272
O5 0.00168 -0.00182 0.00062
O6 -0.00049 0.00033 -0.00259
O7 -0.00070 -0.00011 -0.00146
O8 -0.00633 0.00128 -0.00380
O9 -0.00084 0.00008 -0.00188
O10 -0.00133 -0.00120 0.00133
O11 0.05115 -0.01355 0.00382
O12 0.00037 0.00032 -0.00321
O13 0.00218 0.00078 0.00047
O14 -0.00007 0.00182 0.00158
O15 -0.00040 -0.00286 0.00041
O16 0.00495 0.01191 -0.00026
O17 -0.00068 0.00152 0.00046
O18 -0.00126 -0.00168 0.00447
O19 -0.00782 0.00094 0.00259
O20 0.00412 0.00181 -0.00351
O21 0.00168 -0.00060 0.00175
O22 0.00211 0.00226 -0.00008
O23 -0.11181 -0.00244 -0.03969
O24 -0.00054 -0.00044 -0.00056
O25 -0.00508 0.00085 -0.01595
O26 0.01519 0.00081 0.02124
O27 -0.00215 0.00019 -0.00066
O28 0.00363 0.00262 0.00622
Al1 -0.00930 0.00790 -0.00148
Al2 -0.00091 0.00037 0.00127
Al3 -0.00191 -0.00055 0.00064
Al4 0.00277 0.00061 -0.00045
Al5 -0.00221 0.00006 0.00006
Al6 0.00234 0.00050 0.00134
Al7 -0.00327 -0.00181 -0.00269
Al8 0.00057 -0.00065 0.00201
Al9 0.00343 -0.00140 -0.00017
Al10 0.00063 -0.00184 -0.00421
Al11 0.03188 -0.00304 0.00378
Al12 -0.00489 0.00232 -0.00129
Al13 0.03433 0.00071 0.01683
Al14 -0.00513 -0.00538 -0.00483
Al15 0.00121 0.00318 0.00408
Al16 0.00105 -0.00330 0.00153
Sc1 -0.00422 0.00120 0.00533
Y1 -0.02315 -0.00862 0.00529
Hg1 0.01094 0.01432 0.00035
Hg2 0.00455 0.00038 0.00359

O23 moved by -0.01500 0.00000 -0.00001
O1 -0.00308 -0.00138 0.00307
O2 -0.01335 0.00821 0.00135
O3 -0.00197 -0.00047 -0.00157
O4 -0.00079 -0.00039 0.00151
O5 -0.00406 0.00097 -0.00150
O6 0.00136 -0.00022 -0.00067
O7 0.00225 -0.00036 0.00002
O8 0.00708 -0.00121 0.00401
O9 0.00151 0.00033 0.00816
O10 -0.00235 -0.00106 0.00110
O11 -0.05271 0.01095 -0.00766
O12 0.00152 0.00245 -0.00169
O13 -0.00319 0.00069 -0.00204
O14 -0.00056 -0.00104 -0.00061
O15 0.00312 0.00188 -0.00258
O16 -0.00783 -0.00708 0.00065
O17 0.00149 0.00081 0.00178
O18 0.00081 0.00172 -0.00418
O19 0.00786 -0.00125 -0.00086
O20 -0.00367 -0.00164 0.00334
O21 -0.00231 0.00013 -0.00178
O22 -0.00248 -0.00139 -0.00168
O23 0.12588 -0.00569 0.05485
O24 0.00025 0.00083 0.00192
O25 0.00206 -0.00245 0.01344
O26 -0.01482 -0.00212 -0.02004
O27 0.00196 0.00189 -0.00107
O28 -0.00409 -0.00120 -0.00829
Al1 0.00467 -0.00749 0.00613
Al2 0.00215 0.00066 -0.00059
Al3 0.00034 0.00028 0.00014
Al4 -0.00274 -0.00090 0.00181
Al5 0.00345 -0.00153 -0.00055
Al6 -0.00624 -0.00077 0.00045
Al7 0.00362 0.00000 0.00276
Al8 0.00121 0.00211 -0.00125
Al9 -0.00195 0.00174 -0.00249
Al10 -0.00116 0.00229 0.00151
Al11 -0.03863 0.00487 -0.01641
Al12 0.00474 -0.00052 0.00263
Al13 -0.03819 -0.00171 -0.01972
Al14 0.00688 0.00616 0.00615
Al15 -0.00200 -0.00261 -0.00090
Al16 -0.00106 0.00173 0.00577
Sc1 0.00617 -0.00501 -0.00406
Y1 0.02862 0.00979 -0.00848
Hg1 -0.01390 -0.01603 -0.00216
Hg2 0.00408 0.00503 -0.00961

O23 moved by -0.00192 0.01488 0.00000
O1 -0.00176 -0.00068 0.00201
O2 -0.00653 0.00102 0.00140
O3 -0.00024 0.00031 0.00008
O4 0.00110 -0.00170 -0.00043
O5 -0.00020 -0.00121 -0.00181
O6 0.00107 0.00194 -0.00191
O7 -0.00078 0.00152 -0.00011
O8 0.00293 -0.00255 -0.00946
O9 -0.00206 0.00193 -0.00256
O10 -0.00171 0.00059 0.00064
O11 -0.02370 0.00707 -0.00218
O12 0.00066 0.00103 -0.00498
O13 0.00058 0.00140 0.00229
O14 0.00045 0.00094 0.00086
O15 0.00062 0.00255 -0.00149
O16 0.00928 0.01595 -0.00087
O17 -0.00002 0.00024 0.00043
O18 -0.00421 0.00388 -0.00293
O19 -0.00065 0.01087 0.02072
O20 0.00133 0.00054 -0.00163
O21 0.00004 -0.00109 -0.00069
O22 0.00234 0.00188 -0.00025
O23 0.02428 -0.09727 0.01058
O24 0.00027 -0.00071 -0.00235
O25 0.00340 -0.01004 -0.01397
O26 -0.00011 -0.00673 -0.00082
O27 -0.00064 0.00195 0.00098
O28 -0.00032 -0.00146 0.00025
Al1 -0.00188 0.00116 0.00565
Al2 -0.00198 0.00328 0.00281
Al3 -0.00217 -0.00088 -0.00022
Al4 0.00012 -0.00355 0.00180
Al5 -0.00141 -0.00182 0.00165
Al6 0.00122 -0.00215 0.00398
Al7 0.00139 -0.00282 0.00084
Al8 -0.00046 -0.00140 0.00334
Al9 0.00767 -0.00310 -0.00494
Al10 -0.00572 -0.00862 -0.00413
Al11 0.00264 0.02628 -0.00205
Al12 -0.00153 0.00233 0.00097
Al13 -0.00520 0.03085 -0.00182
Al14 0.00011 0.00048 0.00071
Al15 0.00047 0.00514 0.00220
Al16 -0.00031 -0.00076 0.00260
Sc1 -0.00413 -0.00843 -0.00213
Y1 -0.00885 0.01174 -0.00197
Hg1 0.00342 0.03616 -0.00137
Hg2 0.01110 -0.01606 0.00036

O23 moved by 0.00192 -0.01488 0.00000
O1 0.00073 0.00029 0.00122
O2 0.00193 -0.00066 -0.00105
O3 -0.00115 0.00011 -0.00032
O4 0.00011 -0.00015 -0.00074
O5 -0.00223 0.00039 0.00092
O6 -0.00017 -0.00183 -0.00134
O7 0.00235 -0.00196 -0.00128
O8 -0.00223 0.00264 0.00994
O9 0.00274 -0.00150 0.00888
O10 -0.00199 -0.00285 0.00177
O11 0.02273 -0.01043 -0.00167
O12 0.00122 0.00175 0.00012
O13 -0.00163 0.00006 -0.00391
O14 -0.00107 -0.00021 0.00013
O15 0.00214 -0.00349 -0.00069
O16 -0.01206 -0.01119 0.00122
O17 0.00083 0.00208 0.00185
O18 0.00368 -0.00385 0.00312
O19 0.00078 -0.01098 -0.01853
O20 -0.00092 -0.00045 0.00169
O21 -0.00071 0.00061 0.00066
O22 -0.00272 -0.00104 -0.00150
O23 -0.00929 0.09212 0.00225
O24 -0.00052 0.00112 0.00375
O25 -0.00625 0.00833 0.01159
O26 0.00017 0.00542 0.00146
O27 0.00046 0.00013 -0.00275
O28 -0.00012 0.00291 -0.00226
Al1 -0.00268 -0.00093 -0.00095
Al2 0.00331 -0.00227 -0.00216
Al3 0.00059 0.00060 0.00098
Al4 -0.00013 0.00325 -0.00042
Al5 0.00269 0.00033 -0.00217
Al6 -0.00517 0.00189 -0.00224
Al7 -0.00096 0.00109 -0.00077
Al8 0.00217 0.00290 -0.00265
Al9 -0.00612 0.00346 0.00221
Al10 0.00508 0.00903 0.00146
Al11 -0.00872 -0.02503 -0.00889
Al12 0.00141 -0.00058 0.00032
Al13 0.00132 -0.03207 -0.00132
Al14 0.00171 0.00041 0.00068
Al15 -0.00129 -0.00464 0.00093
Al16 0.00034 -0.00085 0.00469
Sc1 0.00617 0.00453 0.00342
Y1 0.01312 -0.01076 -0.00099
Hg1 -0.00714 -0.03936 -0.00024
Hg2 -0.00260 0.02161 -0.00635

O23 moved by -0.00174 -0.00203 0.01476
O1 -0.00212 0.00154 0.00482
O2 -0.00175 0.00101 -0.00701
O3 -0.00100 0.00164 0.00379
O4 -0.00092 0.00213 0.00125
O5 -0.00163 -0.00255 0.00047
O6 -0.00088 -0.00268 0.00006
O7 0.00075 0.00094 0.00438
O8 -0.00614 -0.01273 0.02584
O9 -0.00135 0.00022 0.00447
O10 -0.00131 -0.00124 0.00580
O11 0.00406 -0.00712 -0.01102
O12 0.00056 -0.00016 0.00679
O13 -0.00069 0.00100 -0.00171
O14 -0.00053 0.00031 0.00485
O15 0.00355 -0.00209 -0.00148
O16 -0.00167 -0.00078 -0.00613
O17 0.00124 0.00028 0.00989
O18 0.00435 -0.00566 0.00470
O19 0.00072 0.01579 0.01322
O20 -0.00327 -0.00192 0.00308
O21 -0.00059 -0.00134 0.00584
O22 0.00157 0.00245 0.00018
O23 -0.02666 0.00492 -0.35587
O24 -0.00207 0.00244 0.01181
O25 -0.02583 -0.00908 0.05750
O26 0.01823 0.00118 0.01352
O27 0.00065 0.00494 0.00220
O28 0.00809 0.00420 0.00661
Al1 -0.00870 0.00714 0.00625
Al2 0.00825 -0.00023 -0.01107
Al3 -0.00018 -0.00158 -0.00410
Al4 0.00108 0.00150 -0.00552
Al5 0.00100 -0.00025 -0.00524
Al6 -0.00533 0.00777 -0.00891
Al7 -0.00184 0.00129 -0.00528
Al8 0.00666 0.01013 -0.01321
Al9 0.00564 -0.00223 -0.01078
Al10 -0.00681 -0.00504 0.00490
Al11 -0.00302 -0.00487 0.02700
Al12 -0.00131 0.00133 -0.00608
Al13 0.02151 0.01108 0.20492
Al14 -0.00204 -0.00377 -0.00864
Al15 0.00211 -0.01176 -0.01117
Al16 -0.00055 -0.00494 -0.00138
Sc1 0.00389 -0.00158 0.00590
Y1 0.01340 -0.00098 0.02046
Hg1 -0.00306 -0.00926 0.01618
Hg2 0.00386 0.00863 -0.00201

O23 moved by 0.00174 0.00203 -0.01476
O1 0.00105 -0.00187 -0.00158
O2 -0.00297 -0.00064 0.00732
O3 -0.00039 -0.00126 -0.00402
O4 0.00215 -0.00404 -0.00236
O5 -0.00083 0.00168 -0.00142
O6 0.00180 0.00284 -0.00324
O7 0.00081 -0.00139 -0.00578
O8 0.00673 0.01243 -0.02473
O9 0.00198 0.00015 0.00174
O10 -0.00239 -0.00101 -0.00335
O11 -0.00459 0.00395 0.00729
O12 0.00126 0.00285 -0.01161
O13 -0.00037 0.00044 0.00019
O14 -0.00009 0.00046 -0.00383
O15 -0.00075 0.00110 -0.00076
O16 -0.00117 0.00542 0.00645
O17 -0.00046 0.00213 -0.00759
O18 -0.00489 0.00573 -0.00440
O19 -0.00055 -0.01571 -0.01127
O20 0.00374 0.00204 -0.00294
O21 -0.00008 0.00087 -0.00583
O22 -0.00192 -0.00156 -0.00199
O23 0.03870 -0.01667 0.35323
O24 0.00192 -0.00208 -0.01042
O25 0.02372 0.00780 -0.06174
O26 -0.01782 -0.00246 -0.01269
O27 -0.00083 -0.00290 -0.00390
O28 -0.00865 -0.00278 -0.00864
Al1 0.00405 -0.00677 -0.00137
Al2 -0.00675 0.00123 0.01163
Al3 -0.00141 0.00130 0.00481
Al4 -0.00106 -0.00182 0.00683
Al5 0.00029 -0.00119 0.00477
Al6 0.00133 -0.00780 0.01062
Al7 0.00226 -0.00306 0.00527
Al8 -0.00503 -0.00877 0.01389
Al9 -0.00406 0.00249 0.00805
Al10 0.00613 0.00542 -0.00741
Al11 -0.00565 0.00739 -0.04089
Al12 0.00116 0.00043 0.00732
Al13 -0.02224 -0.00972 -0.18829
Al14 0.00383 0.00456 0.00997
Al15 -0.00295 0.01245 0.01428
Al16 0.00059 0.00340 0.00863
Sc1 -0.00192 -0.00229 -0.00484
Y1 -0.00908 0.00201 -0.02361
Hg1 0.00048 0.00844 -0.01777
Hg2 0.00482 -0.00320 -0.00393

O24 moved by 0.01500 0.00000 0.00001
O1 0.00432 0.00110 0.00016
O2 -0.00180 0.00027 0.00119
O3 0.02287 -0.01157 0.00096
O4 -0.00601 -0.01766 0.01840
O5 0.00471 -0.00153 0.00073
O6 -0.00348 -0.00209 -0.00352
O7 -0.00632 0.00559 -0.00032
O8 0.00769 -0.00608 0.02308
O9 0.00077 0.00380 0.00655
O10 0.00427 0.00101 0.00058
O11 0.00109 -0.00132 -0.00047
O12 0.05687 0.02460 0.00215
O13 0.00117 0.00139 0.00108
O14 -0.00306 0.00845 0.00064
O15 -0.00088 -0.00407 -0.00573
O16 -0.00215 0.00116 0.00077
O17 0.01095 -0.01332 0.00141
O18 0.00417 0.00017 0.00137
O19 -0.00177 -0.00134 0.00223
O20 0.00391 0.01701 0.02794
O21 0.02770 0.01346 -0.00185
O22 0.00097 0.00054 -0.00205
O23 0.00614 -0.00342 0.00356
O24 -0.23083 -0.01683 -0.02469
O25 0.00670 -0.00818 -0.02985
O26 -0.00170 0.00056 -0.00336
O27 -0.00045 0.00486 -0.00365
O28 0.00688 0.00009 0.00108
Al1 -0.00467 0.00057 0.00700
Al2 -0.01833 0.00960 -0.00145
Al3 0.00612 0.00476 0.00090
Al4 -0.00137 0.00068 0.00435
Al5 -0.01197 -0.00690 -0.00393
Al6 0.03221 0.00049 0.00111
Al7 -0.00567 -0.00975 -0.00224
Al8 0.04035 -0.00086 -0.00123
Al9 -0.00141 0.00078 -0.00505
Al10 0.00077 0.00196 -0.00142
Al11 -0.01171 0.00116 -0.00368
Al12 0.01726 0.00435 -0.00425
Al13 0.00475 0.00365 -0.00267
Al14 -0.00165 -0.00644 0.00689
Al15 0.04147 0.00292 -0.00651
Al16 -0.01183 -0.00643 0.00761
Sc1 0.00161 0.00071 -0.00245
Y1 0.00928 0.00198 -0.00452
Hg1 -0.00196 -0.00160 -0.00293
Hg2 0.00398 0.00173 -0.00385

O24 moved by -0.01500 0.00000 -0.00001
O1 -0.00530 -0.00145 0.00304
O2 -0.00285 0.00002 -0.00087
O3 -0.02406 0.01161 -0.00113
O4 0.00694 0.01599 -0.01979
O5 -0.00714 0.00069 -0.00171
O6 0.00439 0.00222 0.00028
O7 0.00796 -0.00580 -0.00104
O8 -0.00687 0.00608 -0.02283
O9 -0.00006 -0.00341 -0.00027
O10 -0.00793 -0.00332 0.00188
O11 -0.00197 -0.00175 -0.00331
O12 -0.05648 -0.02251 -0.00710
O13 -0.00225 0.00006 -0.00263
O14 0.00232 -0.00774 0.00036
O15 0.00357 0.00313 0.00354
O16 -0.00072 0.00355 -0.00045
O17 -0.01014 0.01589 0.00086
O18 -0.00463 -0.00015 -0.00106
O19 0.00188 0.00120 -0.00030
O20 -0.00362 -0.01676 -0.02766
O21 -0.02776 -0.01351 0.00184
O22 -0.00136 0.00031 0.00025
O23 0.00693 -0.00410 0.00758
O24 0.22790 0.01984 0.02187
O25 -0.00932 0.00666 0.02740
O26 0.00185 -0.00188 0.00408
O27 0.00031 -0.00281 0.00195
O28 -0.00732 0.00135 -0.00299
Al1 0.00014 -0.00022 -0.00215
Al2 0.01956 -0.00865 0.00222
Al3 -0.00758 -0.00499 -0.00020
Al4 0.00131 -0.00099 -0.00301
Al5 0.01324 0.00551 0.00357
Al6 -0.03650 -0.00157 -0.00036
Al7 0.00615 0.00794 0.00219
Al8 -0.03841 0.00253 0.00214
Al9 0.00288 -0.00047 0.00230
Al10 -0.00138 -0.00158 -0.00119
Al11 0.00612 -0.00008 -0.00645
Al12 -0.01247 -0.00306 0.00836
Al13 -0.00845 -0.00447 0.00079
Al14 0.00351 0.00717 -0.00548
Al15 -0.04359 -0.00402 0.01174
Al16 0.01184 0.00492 -0.00049
Sc1 0.00040 -0.00463 0.00371
Y1 -0.00514 -0.00104 0.00163
Hg1 -0.00063 0.00052 0.00115
Hg2 0.00464 0.00376 -0.00216

O24 moved by -0.00192 0.01488 0.00000
O1 -0.00100 0.00137 -0.00040
O2 -0.00251 -0.00293 -0.00163
O3 -0.01590 0.01006 -0.00225
O4 -0.01042 0.02089 -0.04397
O5 -0.00177 -0.00322 0.00058
O6 -0.00087 0.00921 -0.00025
O7 0.01269 0.05225 0.00375
O8 -0.00475 -0.00531 -0.00748
O9 0.00411 0.00143 0.00681
O10 -0.00105 0.00592 0.00081
O11 0.00083 -0.00182 -0.00025
O12 0.01239 -0.00406 -0.00140
O13 -0.00154 0.00648 0.00015
O14 0.00619 0.02555 0.00200
O15 -0.00174 0.00200 0.00938
O16 -0.00161 0.00593 0.00008
O17 -0.01349 0.02326 -0.00042
O18 0.00018 0.00238 0.00086
O19 -0.00011 0.00395 0.00193
O20 0.01601 0.01078 0.03011
O21 0.01010 -0.00184 -0.00187
O22 -0.00022 0.00415 -0.00161
O23 0.00595 -0.00480 0.00789
O24 0.01269 -0.24323 -0.01228
O25 -0.01305 -0.00551 0.01619
O26 0.00083 -0.00134 -0.00315
O27 0.00329 0.00228 -0.00362
O28 -0.00192 -0.00352 -0.00331
Al1 -0.00085 0.00641 0.00200
Al2 0.00306 0.00899 0.00303
Al3 0.01087 -0.02042 0.00295
Al4 -0.00285 -0.01203 0.00280
Al5 0.00152 -0.00350 -0.00479
Al6 -0.00929 0.03062 -0.00260
Al7 -0.00746 -0.00892 -0.00082
Al8 -0.00405 0.03425 0.00781
Al9 -0.00480 -0.01336 -0.00418
Al10 0.00172 -0.00488 -0.00296
Al11 0.00127 0.00201 -0.00680
Al12 -0.00706 0.03863 0.00297
Al13 -0.00130 -0.00212 0.00170
Al14 -0.00456 -0.00414 0.00684
Al15 0.00246 0.04288 -0.00548
Al16 0.00122 -0.00277 0.00854
Sc1 0.00202 -0.01071 0.00470
Y1 0.00163 0.00678 -0.00738
Hg1 -0.00112 0.00068 -0.00010
Hg2 0.00419 0.00129 -0.00480

O24 moved by 0.00192 -0.01488 0.00000
O1 -0.00005 -0.00177 0.00362
O2 -0.00214 0.00323 0.00198
O3 0.01477 -0.00965 0.00204
O4 0.01176 -0.02268 0.04336
O5 -0.00065 0.00239 -0.00146
O6 0.00178 -0.00904 -0.00288
O7 -0.01145 -0.05404 -0.00530
O8 0.00553 0.00513 0.00799
O9 -0.00348 -0.00099 -0.00052
O10 -0.00268 -0.00816 0.00164
O11 -0.00170 -0.00126 -0.00353
O12 -0.01028 0.00698 -0.00342
O13 0.00049 -0.00499 -0.00169
O14 -0.00655 -0.02427 -0.00096
O15 0.00449 -0.00288 -0.01160
O16 -0.00126 -0.00124 0.00026
O17 0.01393 -0.02073 0.00269
O18 -0.00066 -0.00238 -0.00055
O19 0.00022 -0.00410 -0.00006
O20 -0.01537 -0.01075 -0.02972
O21 -0.01080 0.00119 0.00186
O22 -0.00014 -0.00325 -0.00020
O23 0.00712 -0.00273 0.00324
O24 -0.00964 0.23965 0.00932
O25 0.01038 0.00375 -0.01894
O26 -0.00064 -0.00003 0.00388
O27 -0.00348 -0.00016 0.00191
O28 0.00147 0.00496 0.00129
Al1 -0.00372 -0.00606 0.00270
Al2 -0.00165 -0.00786 -0.00236
Al3 -0.01249 0.02001 -0.00235
Al4 0.00294 0.01172 -0.00160
Al5 -0.00025 0.00194 0.00425
Al6 0.00438 -0.03171 0.00292
Al7 0.00779 0.00723 0.00079
Al8 0.00397 -0.02681 -0.00355
Al9 0.00644 0.01368 0.00159
Al10 -0.00236 0.00524 0.00038
Al11 -0.00685 -0.00090 -0.00330
Al12 0.00717 -0.03662 -0.00153
Al13 -0.00238 0.00134 -0.00349
Al14 0.00625 0.00500 -0.00542
Al15 -0.00455 -0.04289 0.00994
Al16 -0.00122 0.00110 -0.00125
Sc1 -0.00002 0.00679 -0.00349
Y1 0.00252 -0.00583 0.00449
Hg1 -0.00145 -0.00177 -0.00168
Hg2 0.00444 0.00420 -0.00121

O24 moved by -0.00174 -0.00203 0.01476
O1 0.00034 -0.00215 0.00077
O2 -0.00287 -0.00024 0.00903
O3 -0.00213 0.00258 -0.00794
O4 0.01843 -0.04604 0.03929
O5 -0.00204 0.00090 -0.00068
O6 -0.00086 -0.00005 -0.00565
O7 0.00175 0.00390 -0.01173
O8 0.02381 -0.00801 0.02700
O9 0.00243 0.00268 0.00296
O10 -0.00186 -0.00174 -0.00310
O11 0.00161 -0.00048 0.00145
O12 0.00022 0.00260 -0.01517
O13 0.00271 0.00049 -0.00343
O14 -0.00127 -0.00601 -0.00752
O15 -0.00446 0.01151 0.01572
O16 -0.00379 0.00197 0.00712
O17 0.00178 -0.00139 -0.00621
O18 -0.00142 0.00256 -0.00219
O19 0.00030 -0.00073 0.00231
O20 0.02063 0.02482 0.02298
O21 -0.00752 -0.00451 -0.00809
O22 -0.00117 0.00093 -0.00103
O23 0.00543 -0.00686 0.01606
O24 0.00848 0.02421 -0.25687
O25 -0.03013 0.01002 0.03318
O26 -0.00245 -0.00486 0.00840
O27 -0.00378 -0.00258 -0.00255
O28 0.00070 -0.00064 -0.00229
Al1 0.00559 0.00192 -0.01031
Al2 -0.00412 0.00109 0.00734
Al3 -0.00366 0.00529 0.01452
Al4 0.00104 -0.00001 0.00839
Al5 0.00189 -0.00187 0.00334
Al6 -0.01264 -0.01108 0.02380
Al7 -0.00440 -0.00456 0.01222
Al8 -0.00476 0.00517 0.04593
Al9 0.00018 0.00107 0.00089
Al10 0.00315 -0.00592 -0.00665
Al11 0.00662 0.00040 -0.01250
Al12 -0.00074 -0.00111 0.04154
Al13 -0.00106 0.00726 -0.01290
Al14 0.00443 0.00586 0.00230
Al15 -0.01753 -0.01263 0.06295
Al16 0.00007 -0.00011 0.00998
Sc1 0.00041 0.00493 -0.01151
Y1 -0.00054 0.00085 -0.01858
Hg1 -0.00110 -0.00043 -0.00662
Hg2 0.00422 0.00102 -0.00589

O24 moved by 0.00174 0.00203 -0.01476
O1 -0.00137 0.00178 0.00253
O2 -0.00176 0.00055 -0.00871
O3 0.00068 -0.00210 0.00769
O4 -0.01674 0.04310 -0.03965
O5 -0.00036 -0.00175 -0.00016
O6 0.00175 0.00014 0.00234
O7 -0.00015 -0.00416 0.01041
O8 -0.02365 0.00809 -0.02698
O9 -0.00179 -0.00229 0.00340
O10 -0.00184 -0.00053 0.00551
O11 -0.00249 -0.00260 -0.00525
O12 0.00193 0.00028 0.01038
O13 -0.00372 0.00096 0.00178
O14 0.00060 0.00662 0.00854
O15 0.00728 -0.01271 -0.01822
O16 0.00093 0.00269 -0.00678
O17 -0.00090 0.00364 0.00851
O18 0.00092 -0.00251 0.00241
O19 -0.00021 0.00060 -0.00033
O20 -0.01982 -0.02424 -0.02276
O21 0.00670 0.00397 0.00817
O22 0.00082 -0.00008 -0.00069
O23 0.00764 -0.00068 -0.00491
O24 -0.00447 -0.01940 0.25418
O25 0.02670 -0.01131 -0.03515
O26 0.00269 0.00363 -0.00776
O27 0.00358 0.00464 0.00079
O28 -0.00118 0.00207 0.00023
Al1 -0.01029 -0.00160 0.01516
Al2 0.00551 -0.00009 -0.00689
Al3 0.00208 -0.00556 -0.01364
Al4 -0.00104 -0.00028 -0.00694
Al5 -0.00062 0.00037 -0.00399
Al6 0.00751 0.00929 -0.02383
Al7 0.00483 0.00285 -0.01205
Al8 0.00613 -0.00271 -0.04481
Al9 0.00134 -0.00072 -0.00375
Al10 -0.00381 0.00637 0.00400
Al11 -0.01208 0.00069 0.00241
Al12 0.00163 0.00274 -0.03977
Al13 -0.00262 -0.00817 0.01109
Al14 -0.00268 -0.00507 -0.00110
Al15 0.01311 0.00986 -0.05597
Al16 -0.00005 -0.00150 -0.00259
Sc1 0.00160 -0.00876 0.01275
Y1 0.00462 0.00007 0.01570
Hg1 -0.00147 -0.00063 0.00489
Hg2 0.00440 0.00448 -0.00013

O25 moved by 0.01500 0.00000 0.00001
O1 0.00054 0.00039 0.00182
O2 -0.00101 -0.00373 0.00287
O3 0.00474 0.00098 0.00059
O4 0.01613 -0.02100 -0.00479
O5 0.00071 -0.00083 0.00069
O6 -0.00489 0.00413 -0.00242
O7 -0.00246 -0.00299 -0.00231
O8 -0.00169 0.00075 -0.00212
O9 -0.00094 0.00127 0.00395
O10 0.00014 -0.00162 0.00401
O11 0.01202 -0.00030 -0.00438
O12 0.00206 0.00786 0.01004
O13 0.00610 0.00172 -0.00025
O14 0.00101 0.00363 -0.00235
O15 0.00100 -0.00167 -0.00231
O16 -0.00277 0.00407 0.00246
O17 -0.00255 -0.00436 0.00778
O18 0.02632 -0.02144 0.00345
O19 -0.00107 -0.00139 0.00050
O20 0.05408 0.01863 -0.00881
O21 0.00574 -0.00054 -0.00159
O22 0.00095 0.00083 -0.00063
O23 0.00305 0.00061 -0.01935
O24 0.00777 -0.01057 -0.02876
O25 -0.20382 0.00928 0.05240
O26 -0.00128 -0.00051 0.00023
O27 -0.00478 0.00867 0.00113
O28 0.03196 0.01217 0.00389
Al1 -0.00340 0.00001 0.00140
Al2 -0.00176 0.00217 -0.00392
Al3 -0.00320 0.00237 0.00440
Al4 0.00845 0.00633 -0.00454
Al5 -0.00315 -0.00199 -0.00240
Al6 0.00716 0.00378 0.00500
Al7 -0.01581 -0.00889 -0.00026
Al8 0.04032 -0.00029 -0.00463
Al9 0.00176 0.00134 -0.00168
Al10 0.00060 0.00141 -0.00257
Al11 -0.00446 0.00494 0.01452
Al12 -0.02085 0.00883 -0.00002
Al13 0.00079 0.00041 0.00335
Al14 -0.00195 -0.00059 0.00143
Al15 0.04237 -0.01535 -0.01426
Al16 -0.00411 -0.01024 -0.00075
Sc1 -0.00122 0.00025 -0.00288
Y1 0.01068 0.00295 -0.00723
Hg1 -0.00280 -0.00285 0.00138
Hg2 0.00347 0.00137 -0.00203

O25 moved by -0.01500 0.00000 -0.00001
O1 -0.00152 -0.00076 0.00145
O2 -0.00364 0.00396 -0.00252
O3 -0.00614 -0.00059 -0.00088
O4 -0.01487 0.01882 0.00354
O5 -0.00312 -0.00001 -0.00157
O6 0.00571 -0.00418 -0.00084
O7 0.00401 0.00255 0.00093
O8 0.00240 -0.00078 0.00260
O9 0.00161 -0.00085 0.00239
O10 -0.00380 -0.00061 -0.00159
O11 -0.01290 -0.00274 0.00065
O12 -0.00005 -0.00507 -0.01486
O13 -0.00717 -0.00025 -0.00135
O14 -0.00168 -0.00288 0.00332
O15 0.00175 0.00072 0.00013
O16 -0.00012 0.00066 -0.00212
O17 0.00348 0.00655 -0.00534
O18 -0.02710 0.02202 -0.00319
O19 0.00116 0.00125 0.00146
O20 -0.05227 -0.01794 0.00860
O21 -0.00639 0.00007 0.00149
O22 -0.00131 0.00004 -0.00114
O23 0.01017 -0.00817 0.03051
O24 -0.00825 0.01096 0.02999
O25 0.20305 -0.01309 -0.05686
O26 0.00145 -0.00084 0.00058
O27 0.00470 -0.00649 -0.00286
O28 -0.03305 -0.01110 -0.00595
Al1 -0.00117 0.00033 0.00332
Al2 0.00303 -0.00116 0.00450
Al3 0.00169 -0.00264 -0.00364
Al4 -0.00856 -0.00666 0.00596
Al5 0.00440 0.00048 0.00185
Al6 -0.01115 -0.00403 -0.00336
Al7 0.01624 0.00704 0.00042
Al8 -0.03766 0.00315 0.00392
Al9 -0.00024 -0.00096 -0.00113
Al10 -0.00122 -0.00102 -0.00008
Al11 -0.00511 -0.00348 -0.02247
Al12 0.02085 -0.00700 0.00150
Al13 -0.00448 -0.00126 -0.00519
Al14 0.00373 0.00140 -0.00009
Al15 -0.04372 0.01594 0.01757
Al16 0.00402 0.00873 0.00812
Sc1 0.00328 -0.00408 0.00415
Y1 -0.00550 -0.00189 0.00536
Hg1 0.00020 0.00178 -0.00318
Hg2 0.00515 0.00409 -0.00402

O25 moved by -0.00192 0.01488 0.00000
O1 -0.00251 -0.00016 0.00003
O2 -0.00346 0.00030 -0.00087
O3 -0.00191 0.00224 0.00191
O4 -0.01739 0.02065 0.00459
O5 -0.00010 -0.00139 0.00098
O6 0.00927 0.03547 -0.00532
O7 0.00010 0.00614 0.00035
O8 0.00068 -0.00205 0.00138
O9 0.00004 0.00231 0.00463
O10 -0.00141 0.00478 0.00185
O11 -0.00178 -0.00250 -0.00035
O12 0.00760 0.00399 0.01031
O13 -0.00093 0.00680 -0.00114
O14 0.00233 0.00111 -0.00191
O15 0.00107 0.00050 0.00018
O16 0.00030 0.00485 0.00293
O17 -0.00397 0.01054 -0.01663
O18 -0.02721 0.01929 -0.00382
O19 0.00025 0.00026 0.00003
O20 0.01149 -0.00700 -0.00289
O21 -0.00104 -0.00312 -0.00205
O22 0.00015 0.00149 -0.00010
O23 0.00867 -0.01321 -0.00097
O24 -0.00855 -0.00391 0.01359
O25 0.03424 -0.24444 -0.04219
O26 -0.00022 -0.00152 0.00045
O27 0.00485 0.03102 0.00372
O28 0.00816 -0.00340 -0.00061
Al1 -0.00237 0.00072 0.00172
Al2 0.00165 0.00897 0.00177
Al3 -0.00343 -0.01214 0.00136
Al4 0.00755 -0.02240 0.00328
Al5 -0.00126 -0.00461 -0.00338
Al6 -0.00143 -0.00224 -0.00404
Al7 0.00395 -0.00384 0.00596
Al8 -0.00384 0.03541 0.00147
Al9 0.00174 -0.00599 0.00137
Al10 0.00027 -0.00096 -0.00331
Al11 0.00131 0.03542 -0.00841
Al12 0.00405 0.00982 -0.00010
Al13 -0.00172 0.00025 -0.00063
Al14 0.00103 0.00055 0.00127
Al15 -0.02063 0.09578 0.03929
Al16 -0.00813 -0.00644 0.00144
Sc1 -0.00021 -0.01556 0.00006
Y1 0.00027 0.01763 -0.00348
Hg1 -0.00225 -0.00093 0.00135
Hg2 0.00469 0.00152 -0.00499

O25 moved by 0.00192 -0.01488 0.00000
O1 0.00148 -0.00023 0.00320
O2 -0.00119 0.00006 0.00126
O3 0.00054 -0.00181 -0.00217
O4 0.01904 -0.02275 -0.00587
O5 -0.00233 0.00057 -0.00189
O6 -0.00812 -0.03465 0.00199
O7 0.00147 -0.00657 -0.00182
O8 0.00005 0.00203 -0.00097
O9 0.00061 -0.00189 0.00166
O10 -0.00231 -0.00706 0.00052
O11 0.00085 -0.00061 -0.00344
O12 -0.00575 -0.00114 -0.01522
O13 -0.00009 -0.00536 -0.00043
O14 -0.00293 -0.00040 0.00289
O15 0.00168 -0.00143 -0.00237
O16 -0.00314 -0.00019 -0.00253
O17 0.00474 -0.00821 0.01872
O18 0.02620 -0.01912 0.00410
O19 -0.00014 -0.00042 0.00187
O20 -0.01131 0.00696 0.00296
O21 0.00036 0.00263 0.00206
O22 -0.00052 -0.00063 -0.00168
O23 0.00445 0.00585 0.01177
O24 0.00822 0.00450 -0.01213
O25 -0.04008 0.25067 0.04836
O26 0.00039 0.00018 0.00030
O27 -0.00522 -0.02958 -0.00555
O28 -0.00850 0.00499 -0.00135
Al1 -0.00219 -0.00041 0.00301
Al2 -0.00031 -0.00795 -0.00115
Al3 0.00179 0.01187 -0.00051
Al4 -0.00748 0.02216 -0.00183
Al5 0.00254 0.00311 0.00288
Al6 -0.00256 0.00196 0.00579
Al7 -0.00352 0.00220 -0.00593
Al8 0.00669 -0.03296 -0.00227
Al9 -0.00019 0.00635 -0.00407
Al10 -0.00089 0.00136 0.00068
Al11 -0.00709 -0.03432 -0.00153
Al12 -0.00422 -0.00816 0.00140
Al13 -0.00198 -0.00107 -0.00114
Al14 0.00077 0.00030 0.00010
Al15 0.02224 -0.10438 -0.04266
Al16 0.00828 0.00477 0.00588
Sc1 0.00213 0.01170 0.00097
Y1 0.00382 -0.01672 0.00040
Hg1 -0.00033 -0.00020 -0.00315
Hg2 0.00394 0.00399 -0.00102

O25 moved by -0.00174 -0.00203 0.01476
O1 0.00189 -0.00057 0.00629
O2 -0.00056 -0.00584 0.00146
O3 -0.00122 0.00164 -0.00276
O4 -0.00120 0.00203 -0.01043
O5 0.00044 -0.00073 0.00413
O6 -0.00121 -0.00846 -0.00862
O7 0.00082 0.00181 -0.00017
O8 0.00002 -0.00269 0.01178
O9 0.00040 0.00223 0.00901
O10 -0.00080 -0.00121 -0.00185
O11 0.00352 0.00138 -0.00302
O12 0.01280 0.01413 0.01254
O13 -0.00144 -0.00012 -0.00469
O14 -0.00317 -0.00268 0.00105
O15 0.00009 0.00104 0.00454
O16 -0.00133 0.00822 0.00172
O17 0.00804 -0.01726 0.01955
O18 -0.00394 0.00362 -0.01054
O19 -0.00121 0.00193 0.00747
O20 -0.01776 -0.00512 -0.01155
O21 -0.00142 -0.00158 0.00000
O22 0.00047 0.00055 0.00204
O23 -0.00805 -0.01777 0.06651
O24 -0.02784 0.01580 0.03518
O25 0.07354 -0.00698 -0.22275
O26 0.00238 -0.00105 0.00678
O27 0.00026 -0.00490 -0.00867
O28 -0.00874 -0.00156 -0.01101
Al1 -0.00246 0.00180 -0.00468
Al2 -0.00414 0.00026 -0.01070
Al3 0.00178 0.00055 0.00324
Al4 -0.00608 0.00486 0.01020
Al5 -0.00260 -0.00462 -0.00678
Al6 -0.00635 -0.00627 -0.01399
Al7 0.00364 0.00199 0.00435
Al8 -0.00210 0.00508 0.03450
Al9 -0.00079 0.00451 -0.01060
Al10 0.00003 -0.00157 -0.00669
Al11 0.00533 -0.00546 0.02007
Al12 0.01247 -0.00286 0.01137
Al13 -0.00390 -0.00193 -0.01656
Al14 0.00064 0.00130 -0.00502
Al15 -0.01738 0.02421 0.06086
Al16 -0.00142 -0.00132 0.01284
Sc1 0.00095 -0.00114 0.01117
Y1 -0.00953 -0.00264 0.02170
Hg1 0.00319 0.00587 -0.00294
Hg2 0.00386 0.00155 -0.00625

O25 moved by 0.00174 0.00203 -0.01476
O1 -0.00296 0.00020 -0.00305
O2 -0.00407 0.00610 -0.00117
O3 -0.00018 -0.00124 0.00260
O4 0.00222 -0.00371 0.00940
O5 -0.00287 -0.00011 -0.00503
O6 0.00207 0.00850 0.00548
O7 0.00076 -0.00225 -0.00115
O8 0.00066 0.00262 -0.01129
O9 0.00026 -0.00183 -0.00271
O10 -0.00290 -0.00104 0.00438
O11 -0.00432 -0.00444 -0.00082
O12 -0.01111 -0.01162 -0.01750
O13 0.00039 0.00160 0.00311
O14 0.00258 0.00346 0.00000
O15 0.00268 -0.00202 -0.00677
O16 -0.00152 -0.00348 -0.00140
O17 -0.00740 0.02003 -0.01760
O18 0.00363 -0.00374 0.01081
O19 0.00133 -0.00202 -0.00553
O20 0.01803 0.00518 0.01175
O21 0.00076 0.00111 0.00006
O22 -0.00083 0.00032 -0.00381
O23 0.02061 0.00988 -0.05371
O24 0.02843 -0.01583 -0.03464
O25 -0.07856 0.00424 0.22174
O26 -0.00216 -0.00027 -0.00601
O27 -0.00040 0.00723 0.00699
O28 0.00852 0.00308 0.00900
Al1 -0.00214 -0.00146 0.00946
Al2 0.00557 0.00079 0.01133
Al3 -0.00334 -0.00088 -0.00264
Al4 0.00613 -0.00522 -0.00905
Al5 0.00390 0.00317 0.00625
Al6 0.00244 0.00616 0.01576
Al7 -0.00327 -0.00372 -0.00443
Al8 0.00648 -0.00066 -0.03733
Al9 0.00237 -0.00423 0.00786
Al10 -0.00069 0.00195 0.00408
Al11 -0.01276 0.00684 -0.02908
Al12 -0.01270 0.00467 -0.01032
Al13 0.00014 0.00105 0.01475
Al14 0.00114 -0.00049 0.00632
Al15 0.01704 -0.02549 -0.05848
Al16 0.00138 -0.00032 -0.00571
Sc1 0.00107 -0.00277 -0.00977
Y1 0.01448 0.00365 -0.02354
Hg1 -0.00572 -0.00688 0.00125
Hg2 0.00475 0.00394 0.00025

O26 moved by 0.01500 0.00000 0.00001
O1 0.03211 0.01253 0.01253
O2 -0.00705 -0.01046 -0.01213
O3 -0.00157 -0.00048 0.00208
O4 -0.00006 -0.00060 -0.00159
O5 0.01470 -0.01769 0.00570
O6 -0.00005 0.00004 -0.00168
O7 0.00123 -0.00060 -0.00269
O8 0.03079 0.01142 -0.00998
O9 0.00607 0.00094 0.00142
O10 -0.00112 0.00085 0.00347
O11 0.00502 -0.00053 -0.00431
O12 0.00483 0.00242 -0.00317
O13 -0.00035 0.00057 -0.00010
O14 -0.00447 -0.00025 -0.00109
O15 -0.00560 0.00382 -0.00101
O16 -0.00429 -0.00021 0.00241
O17 0.00521 -0.00015 0.00242
O18 0.00107 0.00012 0.00173
O19 0.02390 -0.02194 -0.00360
O20 -0.00140 -0.00005 0.00101
O21 0.00149 -0.00103 0.01077
O22 -0.00498 0.00787 -0.00024
O23 0.02145 -0.00198 0.02578
O24 -0.00187 0.00071 -0.00206
O25 -0.00274 -0.00127 0.00075
O26 -0.31029 0.05944 -0.04843
O27 0.00023 0.00178 -0.00030
O28 0.00141 0.00017 0.00126
Al1 0.05885 -0.05185 -0.00267
Al2 -0.01792 0.00643 -0.00051
Al3 0.00069 0.00040 0.00066
Al4 -0.00127 -0.00067 0.00008
Al5 -0.00384 0.00282 -0.00438
Al6 -0.00151 -0.00823 0.00677
Al7 0.00208 -0.00376 -0.00342
Al8 0.00144 0.00222 0.00197
Al9 -0.01363 -0.00543 0.00354
Al10 0.01174 0.00911 -0.00199
Al11 -0.00812 0.00371 -0.01165
Al12 0.00339 0.00342 -0.00237
Al13 0.10788 -0.00584 0.01446
Al14 0.04678 0.00932 0.01660
Al15 -0.00072 -0.00051 0.00193
Al16 -0.00084 -0.00169 0.00213
Sc1 0.00010 0.00147 0.00158
Y1 0.01354 -0.00208 0.00241
Hg1 -0.00541 -0.00442 -0.00220
Hg2 0.00306 0.00014 -0.00185

O26 moved by -0.01500 0.00000 -0.00001
O1 -0.03266 -0.01267 -0.00906
O2 0.00225 0.01088 0.01261
O3 0.00017 0.00086 -0.00233
O4 0.00129 -0.00129 0.00044
O5 -0.01705 0.01656 -0.00655
O6 0.00098 0.00010 -0.00154
O7 0.00037 0.00016 0.00131
O8 -0.03061 -0.01176 0.01058
O9 -0.00543 -0.00053 0.00489
O10 -0.00260 -0.00311 -0.00102
O11 -0.00593 -0.00254 0.00049
O12 -0.00297 0.00031 -0.00164
O13 -0.00073 0.00087 -0.00150
O14 0.00387 0.00093 0.00196
O15 0.00844 -0.00462 -0.00117
O16 0.00144 0.00490 -0.00206
O17 -0.00439 0.00251 -0.00008
O18 -0.00156 -0.00008 -0.00147
O19 -0.02411 0.02229 0.00554
O20 0.00182 0.00017 -0.00097
O21 -0.00221 0.00056 -0.01075
O22 0.00451 -0.00719 -0.00159
O23 -0.00856 -0.00556 -0.01492
O24 0.00169 -0.00030 0.00343
O25 0.00000 -0.00031 -0.00342
O26 0.32494 -0.06150 0.05079
O27 -0.00040 0.00028 -0.00142
O28 -0.00188 0.00126 -0.00328
Al1 -0.06364 0.05003 0.00704
Al2 0.01935 -0.00540 0.00103
Al3 -0.00229 -0.00063 0.00009
Al4 0.00127 0.00036 0.00124
Al5 0.00521 -0.00424 0.00389
Al6 -0.00258 0.00809 -0.00506
Al7 -0.00163 0.00201 0.00349
Al8 0.00018 -0.00082 -0.00125
Al9 0.01521 0.00573 -0.00634
Al10 -0.01250 -0.00881 -0.00064
Al11 0.00263 -0.00264 0.00158
Al12 -0.00352 -0.00168 0.00367
Al13 -0.12600 0.00613 -0.01957
Al14 -0.04410 -0.00696 -0.01323
Al15 -0.00014 0.00111 0.00121
Al16 0.00089 0.00012 0.00514
Sc1 0.00192 -0.00537 -0.00041
Y1 -0.00944 0.00307 -0.00544
Hg1 0.00286 0.00339 0.00048
Hg2 0.00558 0.00534 -0.00415

O26 moved by -0.00192 0.01488 0.00000
O1 0.00354 -0.00543 0.00402
O2 -0.01128 0.01611 0.02652
O3 -0.00109 0.00362 0.00081
O4 0.00029 -0.00011 0.00091
O5 -0.01507 0.01322 -0.00688
O6 0.00029 0.00151 0.00053
O7 0.00086 0.00319 -0.00007
O8 0.00940 -0.00493 -0.00254
O9 0.00034 0.00610 0.00336
O10 -0.00044 -0.00048 0.00329
O11 -0.00001 -0.00244 -0.00266
O12 0.00010 0.00297 -0.00448
O13 -0.00112 0.00208 0.00161
O14 -0.00031 0.00251 0.01195
O15 0.00373 0.03139 -0.00099
O16 -0.00134 0.01323 -0.00833
O17 0.00012 -0.00056 0.00304
O18 -0.00041 -0.00039 0.00022
O19 -0.02980 0.02085 0.00488
O20 0.00052 -0.00137 0.00015
O21 -0.00106 -0.00455 -0.00261
O22 0.01002 0.03621 0.00868
O23 0.00615 -0.00987 0.00426
O24 0.00132 -0.00035 -0.00315
O25 -0.00105 -0.00155 -0.00207
O26 0.09610 -0.31550 -0.07445
O27 0.00024 0.00188 -0.00036
O28 -0.00038 0.00049 -0.00109
Al1 -0.05767 0.14983 0.02548
Al2 0.00292 0.00888 0.00455
Al3 0.00088 -0.00490 -0.00277
Al4 -0.00028 -0.00081 -0.00040
Al5 -0.00301 -0.01504 -0.00130
Al6 -0.00960 -0.00552 0.00705
Al7 -0.00253 0.00111 -0.00210
Al8 0.00234 0.00516 -0.00143
Al9 0.00587 -0.00257 -0.00919
Al10 0.00839 -0.03025 0.00231
Al11 -0.00282 0.00088 -0.00432
Al12 0.00097 0.00097 0.00268
Al13 -0.02370 0.03946 -0.00118
Al14 0.00668 0.04619 0.01668
Al15 -0.00111 -0.00078 0.00220
Al16 -0.00034 -0.00227 0.00325
Sc1 0.00174 -0.01262 -0.00443
Y1 -0.00088 0.01339 0.00203
Hg1 -0.00101 -0.00023 -0.00306
Hg2 0.00346 0.00126 -0.00052

O26 moved by 0.00192 -0.01488 0.00000
O1 -0.00469 0.00498 -0.00082
O2 0.00677 -0.01588 -0.02649
O3 -0.00029 -0.00321 -0.00100
O4 0.00092 -0.00176 -0.00208
O5 0.01290 -0.01411 0.00604
O6 0.00061 -0.00140 -0.00378
O7 0.00070 -0.00365 -0.00129
O8 -0.00853 0.00505 0.00294
O9 0.00032 -0.00569 0.00295
O10 -0.00325 -0.00182 -0.00085
O11 -0.00087 -0.00065 -0.00112
O12 0.00178 -0.00019 -0.00037
O13 0.00008 -0.00064 -0.00320
O14 -0.00030 -0.00184 -0.01095
O15 -0.00109 -0.03294 -0.00121
O16 -0.00150 -0.00849 0.00855
O17 0.00067 0.00289 -0.00078
O18 -0.00008 0.00040 0.00005
O19 0.02925 -0.02079 -0.00288
O20 -0.00009 0.00148 -0.00010
O21 0.00036 0.00412 0.00255
O22 -0.01009 -0.03467 -0.01020
O23 0.00708 0.00236 0.00707
O24 -0.00156 0.00078 0.00456
O25 -0.00173 -0.00002 -0.00056
O26 -0.10534 0.32908 0.07688
O27 -0.00043 0.00019 -0.00135
O28 -0.00006 0.00096 -0.00090
Al1 0.06072 -0.16481 -0.02396
Al2 -0.00163 -0.00793 -0.00392
Al3 -0.00247 0.00466 0.00350
Al4 0.00030 0.00053 0.00174
Al5 0.00424 0.01358 0.00073
Al6 0.00577 0.00522 -0.00538
Al7 0.00294 -0.00283 0.00216
Al8 -0.00066 -0.00373 0.00217
Al9 -0.00428 0.00299 0.00644
Al10 -0.00896 0.03057 -0.00486
Al11 -0.00272 0.00023 -0.00585
Al12 -0.00112 0.00074 -0.00141
Al13 0.02031 -0.04072 -0.00065
Al14 -0.00358 -0.04473 -0.01370
Al15 0.00029 0.00136 0.00094
Al16 0.00035 0.00068 0.00401
Sc1 0.00024 0.00877 0.00571
Y1 0.00506 -0.01244 -0.00509
Hg1 -0.00159 -0.00089 0.00129
Hg2 0.00516 0.00425 -0.00546

O26 moved by -0.00174 -0.00203 0.01476
O1 0.00443 0.00319 -0.00156
O2 -0.01330 0.02669 0.02034
O3 -0.00078 -0.00017 0.00231
O4 0.00092 -0.00206 0.00544
O5 0.00280 -0.00629 -0.00482
O6 0.00038 0.00173 0.00451
O7 0.00018 -0.00019 0.00022
O8 -0.00984 -0.00423 -0.00478
O9 0.00097 -0.00066 0.00112
O10 -0.00047 0.00066 0.00352
O11 -0.00351 -0.00427 -0.00057
O12 0.00114 -0.00007 -0.00062
O13 -0.00202 0.00226 0.00549
O14 -0.00172 0.01071 0.01773
O15 0.00209 -0.00611 -0.00890
O16 -0.00014 -0.00475 0.00114
O17 0.00031 0.00217 0.00329
O18 0.00057 -0.00077 0.00476
O19 0.00042 0.00245 -0.00831
O20 -0.00321 -0.00320 0.01090
O21 0.00715 -0.00136 0.01313
O22 -0.00001 0.00382 -0.00635
O23 0.02477 -0.00170 0.01872
O24 -0.00378 -0.00380 0.00871
O25 -0.00145 -0.00057 0.00487
O26 -0.02105 -0.04750 -0.13411
O27 0.00046 0.00156 0.00166
O28 0.00084 0.00081 0.00357
Al1 -0.00734 0.01116 0.04395
Al2 -0.00353 0.00096 0.00044
Al3 0.00193 -0.00547 -0.00579
Al4 -0.00063 -0.00078 -0.00353
Al5 -0.00056 0.00120 -0.00089
Al6 0.00041 0.00581 0.00197
Al7 -0.00144 -0.00293 -0.01059
Al8 0.00494 0.00202 -0.01049
Al9 0.00011 -0.00228 -0.00023
Al10 -0.00268 0.00407 0.00866
Al11 -0.00459 0.00267 -0.01372
Al12 0.00100 0.00521 -0.00949
Al13 0.00149 -0.00269 0.03779
Al14 0.01070 0.00830 0.04759
Al15 0.00036 0.00115 -0.00499
Al16 0.00006 -0.00122 -0.00062
Sc1 0.00277 -0.00664 -0.01163
Y1 0.00857 0.01010 -0.03118
Hg1 -0.00305 -0.00347 0.00184
Hg2 0.00528 0.00446 -0.00040

O26 moved by 0.00174 0.00203 -0.01476
O1 -0.00551 -0.00360 0.00470
O2 0.00884 -0.02681 -0.02019
O3 -0.00059 0.00057 -0.00259
O4 0.00030 0.00015 -0.00661
O5 -0.00525 0.00549 0.00384
O6 0.00049 -0.00160 -0.00774
O7 0.00138 -0.00026 -0.00167
O8 0.01064 0.00420 0.00509
O9 -0.00030 0.00106 0.00517
O10 -0.00321 -0.00291 -0.00113
O11 0.00270 0.00122 -0.00321
O12 0.00071 0.00283 -0.00430
O13 0.00100 -0.00078 -0.00706
O14 0.00108 -0.00974 -0.01651
O15 0.00066 0.00531 0.00669
O16 -0.00276 0.00955 -0.00076
O17 0.00047 0.00018 -0.00107
O18 -0.00105 0.00082 -0.00449
O19 -0.00019 -0.00268 0.01021
O20 0.00370 0.00337 -0.01096
O21 -0.00763 0.00087 -0.01302
O22 -0.00040 -0.00306 0.00450
O23 -0.01196 -0.00587 -0.00765
O24 0.00348 0.00410 -0.00728
O25 -0.00137 -0.00102 -0.00755
O26 0.01895 0.04330 0.13289
O27 -0.00065 0.00051 -0.00339
O28 -0.00128 0.00060 -0.00557
Al1 0.00235 -0.00979 -0.03880
Al2 0.00482 0.00008 0.00034
Al3 -0.00350 0.00516 0.00657
Al4 0.00065 0.00047 0.00490
Al5 0.00188 -0.00269 0.00049
Al6 -0.00437 -0.00603 -0.00008
Al7 0.00179 0.00113 0.01062
Al8 -0.00318 -0.00060 0.01122
Al9 0.00142 0.00264 -0.00238
Al10 0.00211 -0.00369 -0.01141
Al11 -0.00094 -0.00158 0.00358
Al12 -0.00116 -0.00339 0.01078
Al13 -0.00455 0.00185 -0.03949
Al14 -0.00697 -0.00541 -0.04426
Al15 -0.00115 -0.00052 0.00816
Al16 -0.00005 -0.00037 0.00792
Sc1 -0.00076 0.00276 0.01283
Y1 -0.00450 -0.00920 0.02806
Hg1 0.00048 0.00240 -0.00365
Hg2 0.00333 0.00101 -0.00565

O27 moved by 0.01500 0.00000 0.00001
O1 -0.00204 0.00159 0.00329
O2 0.00006 0.00148 0.00422
O3 0.00817 -0.00088 -0.00020
O4 0.04594 0.01583 -0.00757
O5 0.00031 -0.00035 0.00044
O6 0.02433 -0.02320 -0.00775
O7 0.00724 -0.00293 -0.02456
O8 -0.00158 -0.00127 -0.00011
O9 -0.00364 0.00052 0.00172
O10 0.00491 0.01799 0.03180
O11 0.00146 -0.00113 -0.00266
O12 -0.00495 -0.00640 0.00783
O13 0.02580 0.00668 -0.00122
O14 0.00584 0.00065 -0.00122
O15 0.00173 0.00031 -0.00224
O16 -0.00029 0.00085 0.00297
O17 -0.00366 -0.00065 -0.00175
O18 -0.00487 0.00638 -0.00169
O19 -0.00050 -0.00147 -0.00058
O20 0.00586 0.00035 0.00001
O21 0.00167 0.00044 0.00060
O22 0.00221 0.00028 0.00081
O23 0.00449 -0.00458 0.00597
O24 -0.00053 0.00355 -0.00264
O25 -0.00616 0.00362 -0.00094
O26 0.00040 -0.00029 0.00105
O27 -0.32285 -0.02307 -0.02078
O28 0.02109 -0.01567 0.00150
Al1 -0.00384 -0.00046 0.00009
Al2 0.00129 0.00268 0.00018
Al3 -0.01884 0.00417 0.00410
Al4 0.04054 -0.01133 -0.00262
Al5 -0.00190 0.00158 -0.00442
Al6 0.00475 -0.00524 0.00539
Al7 -0.00580 -0.00814 0.00043
Al8 -0.00067 0.00491 0.00566
Al9 0.01089 0.00336 0.00046
Al10 -0.00151 0.00071 -0.00184
Al11 0.00440 0.00471 -0.00169
Al12 -0.01384 -0.00526 0.00232
Al13 -0.00068 0.00080 -0.00071
Al14 -0.00411 -0.00217 -0.00233
Al15 0.06562 0.04803 -0.02666
Al16 0.12919 -0.02030 0.05136
Sc1 -0.01985 0.00449 -0.00841
Y1 -0.00164 -0.00349 -0.00559
Hg1 0.00082 0.00072 0.00060
Hg2 0.00464 0.00159 -0.00251

O27 moved by -0.01500 0.00000 -0.00001
O1 0.00102 -0.00195 -0.00004
O2 -0.00469 -0.00114 -0.00382
O3 -0.00952 0.00127 -0.00014
O4 -0.04369 -0.01723 0.00625
O5 -0.00270 -0.00048 -0.00131
O6 -0.02320 0.02282 0.00440
O7 -0.00575 0.00246 0.02300
O8 0.00227 0.00122 0.00059
O9 0.00430 -0.00011 0.00463
O10 -0.00830 -0.02028 -0.02950
O11 -0.00233 -0.00193 -0.00111
O12 0.00698 0.00897 -0.01246
O13 -0.02732 -0.00545 -0.00042
O14 -0.00644 0.00010 0.00216
O15 0.00102 -0.00126 0.00005
O16 -0.00259 0.00381 -0.00259
O17 0.00444 0.00300 0.00403
O18 0.00450 -0.00623 0.00195
O19 0.00060 0.00134 0.00252
O20 -0.00544 -0.00022 0.00001
O21 -0.00230 -0.00088 -0.00064
O22 -0.00256 0.00058 -0.00258
O23 0.00859 -0.00295 0.00518
O24 0.00024 -0.00317 0.00401
O25 0.00332 -0.00533 -0.00172
O26 -0.00022 -0.00105 -0.00027
O27 0.33449 0.01898 0.02822
O28 -0.02179 0.01751 -0.00353
Al1 -0.00074 0.00078 0.00464
Al2 0.00002 -0.00160 0.00042
Al3 0.01734 -0.00440 -0.00320
Al4 -0.04095 0.01110 0.00409
Al5 0.00311 -0.00306 0.00387
Al6 -0.00866 0.00505 -0.00370
Al7 0.00608 0.00642 -0.00030
Al8 0.00243 -0.00345 -0.00491
Al9 -0.00933 -0.00305 -0.00325
Al10 0.00088 -0.00031 -0.00080
Al11 -0.00998 -0.00373 -0.00843
Al12 0.01372 0.00694 -0.00092
Al13 -0.00303 -0.00165 -0.00112
Al14 0.00586 0.00297 0.00365
Al15 -0.06563 -0.04417 0.02788
Al16 -0.14230 0.02156 -0.05089
Sc1 0.02180 -0.00828 0.00943
Y1 0.00581 0.00440 0.00264
Hg1 -0.00340 -0.00181 -0.00241
Hg2 0.00397 0.00390 -0.00350

O27 moved by -0.00192 0.01488 0.00000
O1 -0.00119 0.00234 0.00385
O2 -0.00191 -0.00269 -0.00040
O3 -0.00191 -0.00495 -0.00243
O4 0.00839 -0.00850 -0.00167
O5 -0.00404 0.00015 -0.00345
O6 -0.02344 0.01846 0.00405
O7 -0.00301 -0.00816 0.00708
O8 0.00153 0.00253 -0.00250
O9 0.00059 -0.00428 0.00332
O10 0.01746 0.00623 0.03511
O11 0.00068 0.00104 -0.00194
O12 -0.00556 0.01422 -0.03489
O13 0.00601 -0.00380 -0.00157
O14 -0.00055 0.00290 0.00276
O15 0.00131 -0.00186 -0.00100
O16 -0.00222 0.00401 -0.00101
O17 -0.00095 0.00814 0.00417
O18 0.00682 0.03216 -0.00315
O19 0.00023 0.00077 0.00205
O20 0.00101 0.00655 -0.00076
O21 -0.00045 0.00534 -0.00012
O22 0.00120 -0.00103 0.00102
O23 0.00595 -0.00286 0.00952
O24 0.00375 0.00145 -0.00185
O25 0.00685 0.03020 -0.00231
O26 0.00080 0.00023 0.00105
O27 0.01775 -0.32209 0.01979
O28 -0.02489 0.01760 -0.00294
Al1 -0.00163 0.00014 0.00304
Al2 0.00335 -0.01068 0.00305
Al3 0.00307 0.00924 -0.00246
Al4 -0.01420 0.08901 0.02612
Al5 0.00372 0.01102 0.00119
Al6 -0.00834 0.00518 0.00487
Al7 -0.00884 -0.00850 -0.00143
Al8 -0.00157 -0.01434 0.00300
Al9 0.00379 0.00006 -0.00735
Al10 -0.00105 0.00065 -0.00119
Al11 0.00414 -0.01864 -0.00799
Al12 0.00342 -0.00211 0.00641
Al13 -0.00239 -0.00206 -0.00278
Al14 -0.00166 -0.00464 -0.00381
Al15 0.03417 0.09744 -0.03894
Al16 -0.03457 0.04553 -0.01079
Sc1 0.00755 0.00712 0.00715
Y1 -0.00265 -0.00320 -0.00601
Hg1 -0.00034 0.00154 -0.00280
Hg2 0.00375 0.00310 -0.00100

O27 moved by 0.00192 -0.01488 0.00000
O1 0.00015 -0.00269 -0.00060
O2 -0.00273 0.00298 0.00074
O3 0.00053 0.00533 0.00220
O4 -0.00739 0.00649 0.00051
O5 0.00161 -0.00100 0.00254
O6 0.02486 -0.01853 -0.00741
O7 0.00446 0.00780 -0.00835
O8 -0.00083 -0.00258 0.00293
O9 0.00008 0.00467 0.00298
O10 -0.02118 -0.00816 -0.03275
O11 -0.00157 -0.00411 -0.00181
O12 0.00739 -0.01153 0.02969
O13 -0.00693 0.00537 -0.00003
O14 -0.00003 -0.00211 -0.00180
O15 0.00144 0.00090 -0.00118
O16 -0.00062 0.00070 0.00138
O17 0.00174 -0.00578 -0.00198
O18 -0.00754 -0.03277 0.00341
O19 -0.00012 -0.00088 -0.00011
O20 -0.00056 -0.00644 0.00077
O21 -0.00021 -0.00580 0.00006
O22 -0.00156 0.00190 -0.00278
O23 0.00712 -0.00467 0.00170
O24 -0.00396 -0.00110 0.00321
O25 -0.00939 -0.03119 -0.00037
O26 -0.00061 -0.00157 -0.00028
O27 -0.02444 0.33068 -0.01141
O28 0.02395 -0.01607 0.00093
Al1 -0.00296 0.00019 0.00170
Al2 -0.00200 0.01174 -0.00239
Al3 -0.00467 -0.00961 0.00326
Al4 0.01674 -0.09992 -0.03032
Al5 -0.00244 -0.01247 -0.00173
Al6 0.00438 -0.00532 -0.00314
Al7 0.00931 0.00663 0.00160
Al8 0.00320 0.01577 -0.00216
Al9 -0.00223 0.00020 0.00459
Al10 0.00042 -0.00027 -0.00146
Al11 -0.00958 0.01977 -0.00225
Al12 -0.00355 0.00395 -0.00510
Al13 -0.00132 0.00121 0.00093
Al14 0.00341 0.00542 0.00512
Al15 -0.03055 -0.09224 0.03820
Al16 0.03440 -0.04774 0.01797
Sc1 -0.00565 -0.01108 -0.00596
Y1 0.00671 0.00418 0.00302
Hg1 -0.00222 -0.00259 0.00104
Hg2 0.00489 0.00235 -0.00506

O27 moved by -0.00174 -0.00203 0.01476
O1 -0.00092 0.00142 0.00532
O2 -0.00206 0.00128 0.00226
O3 0.00200 -0.00058 -0.00316
O4 -0.00363 -0.00091 -0.00966
O5 0.00118 -0.00079 0.00644
O6 0.00247 -0.00171 -0.01190
O7 -0.01625 0.00438 0.02165
O8 -0.00115 -0.00138 0.00824
O9 0.00180 0.00066 0.01333
O10 0.02229 0.02664 0.02472
O11 -0.00123 -0.00361 -0.00224
O12 0.01067 -0.02356 0.02811
O13 -0.00731 -0.00091 -0.00844
O14 0.00185 0.00158 -0.00262
O15 0.00026 -0.00157 0.00332
O16 -0.00195 0.00145 0.00201
O17 -0.00082 0.00295 -0.00059
O18 -0.00353 -0.01051 -0.00639
O19 -0.00072 0.00149 0.00547
O20 -0.00071 -0.00043 -0.00353
O21 0.00090 0.00107 -0.00202
O22 0.00118 0.00019 0.00317
O23 0.00709 -0.00188 0.00833
O24 -0.00333 -0.00351 -0.00091
O25 0.00009 -0.00076 -0.00817
O26 0.00051 -0.00027 0.00287
O27 0.01609 0.05880 -0.21158
O28 -0.00552 0.00341 -0.00922
Al1 -0.00164 0.00052 -0.00270
Al2 -0.00232 0.00769 -0.00628
Al3 0.00618 -0.00385 0.01132
Al4 -0.00865 0.02325 0.05088
Al5 -0.00501 -0.00158 -0.01109
Al6 0.00132 0.00490 -0.01107
Al7 -0.00080 -0.00371 0.01284
Al8 0.00153 0.00263 0.00631
Al9 0.00026 -0.00507 -0.01131
Al10 0.00022 0.00013 -0.00746
Al11 -0.00405 0.00057 -0.00318
Al12 0.00190 0.00245 0.00679
Al13 -0.00224 -0.00141 -0.00651
Al14 -0.00287 -0.00331 -0.00580
Al15 -0.04103 -0.06262 0.07236
Al16 0.03916 -0.01358 0.05804
Sc1 -0.00528 -0.00156 0.00435
Y1 0.00226 -0.00049 0.00057
Hg1 -0.00125 -0.00402 -0.00621
Hg2 0.00300 0.00612 -0.00659

O27 moved by 0.00174 0.00203 -0.01476
O1 -0.00011 -0.00178 -0.00205
O2 -0.00257 -0.00098 -0.00196
O3 -0.00338 0.00097 0.00299
O4 0.00470 -0.00103 0.00856
O5 -0.00364 -0.00004 -0.00734
O6 -0.00171 0.00196 0.00869
O7 0.01827 -0.00497 -0.02354
O8 0.00189 0.00136 -0.00781
O9 -0.00115 -0.00028 -0.00700
O10 -0.02636 -0.02935 -0.02236
O11 0.00036 0.00048 -0.00160
O12 -0.00907 0.02695 -0.03359
O13 0.00635 0.00239 0.00680
O14 -0.00249 -0.00083 0.00367
O15 0.00250 0.00063 -0.00553
O16 -0.00092 0.00323 -0.00170
O17 0.00162 -0.00058 0.00292
O18 0.00305 0.01058 0.00657
O19 0.00084 -0.00164 -0.00355
O20 0.00115 0.00055 0.00357
O21 -0.00158 -0.00154 0.00205
O22 -0.00154 0.00066 -0.00492
O23 0.00599 -0.00560 0.00283
O24 0.00312 0.00392 0.00235
O25 -0.00290 -0.00089 0.00553
O26 -0.00032 -0.00106 -0.00210
O27 -0.01821 -0.06080 0.21193
O28 0.00518 -0.00210 0.00719
Al1 -0.00292 -0.00021 0.00745
Al2 0.00369 -0.00675 0.00689
Al3 -0.00779 0.00359 -0.01073
Al4 0.00883 -0.02458 -0.04928
Al5 0.00634 0.00019 0.01053
Al6 -0.00532 -0.00514 0.01283
Al7 0.00117 0.00189 -0.01286
Al8 0.00018 -0.00125 -0.00569
Al9 0.00135 0.00545 0.00853
Al10 -0.00088 0.00027 0.00485
Al11 -0.00145 0.00051 -0.00680
Al12 -0.00207 -0.00064 -0.00561
Al13 -0.00149 0.00056 0.00467
Al14 0.00465 0.00412 0.00710
Al15 0.04348 0.06822 -0.07084
Al16 -0.04023 0.01211 -0.05032
Sc1 0.00722 -0.00228 -0.00294
Y1 0.00187 0.00142 -0.00340
Hg1 -0.00135 0.00290 0.00448
Hg2 0.00558 -0.00059 0.00063

O28 moved by 0.01500 0.00000 0.00001
O1 -0.00232 -0.00108 0.00245
O2 -0.00085 0.00006 -0.00333
O3 -0.00171 0.01520 0.02339
O4 0.03792 0.01386 0.00404
O5 -0.00355 -0.00060 0.00007
O6 0.00646 0.00138 -0.00183
O7 0.00544 0.00093 0.00064
O8 0.00125 0.00101 0.00010
O9 0.00060 -0.00228 0.00277
O10 -0.00593 -0.00249 -0.00119
O11 -0.00495 -0.00921 -0.00956
O12 0.00834 -0.00051 -0.02203
O13 -0.00472 0.00864 -0.00133
O14 0.00079 0.00006 0.00236
O15 0.00261 -0.00042 -0.00094
O16 -0.00048 0.00392 -0.00083
O17 0.00050 0.00281 -0.00016
O18 -0.00524 0.00428 -0.00141
O19 0.00056 0.00082 0.00181
O20 0.02336 -0.01714 0.00128
O21 -0.00306 -0.00686 0.00744
O22 -0.00091 0.00148 0.00138
O23 0.01040 -0.00336 0.01466
O24 0.00698 -0.00060 0.00234
O25 0.03143 0.01197 -0.00456
O26 0.00175 -0.00062 0.00168
O27 0.02147 -0.02107 -0.00682
O28 -0.22048 -0.00625 -0.05662
Al1 -0.00262 0.00054 0.00277
Al2 0.00632 -0.00347 0.00191
Al3 -0.00541 -0.00862 -0.00191
Al4 -0.00259 0.00384 0.00610
Al5 0.01045 0.00116 -0.00228
Al6 -0.00821 0.00045 0.00142
Al7 0.00845 0.00436 -0.00033
Al8 -0.01026 -0.00378 0.00319
Al9 0.00063 0.00069 -0.00161
Al10 -0.00179 -0.00036 -0.00211
Al11 0.05578 0.04355 0.03254
Al12 0.03193 0.00124 0.00883
Al13 -0.00309 -0.00130 -0.00481
Al14 0.00124 0.00156 -0.00201
Al15 -0.02443 0.00606 0.00661
Al16 0.04711 -0.03902 -0.00858
Sc1 -0.00280 -0.01083 0.00787
Y1 -0.01162 0.00379 0.00517
Hg1 0.00063 0.00066 -0.00497
Hg2 0.00456 0.00556 -0.00349

O28 moved by -0.01500 0.00000 -0.00001
O1 0.00128 0.00071 0.00078
O2 -0.00379 0.00022 0.00373
O3 0.00055 -0.01478 -0.02371
O4 -0.03755 -0.01625 -0.00535
O5 0.00112 -0.00024 -0.00097
O6 -0.00554 -0.00126 -0.00141
O7 -0.00388 -0.00139 -0.00210
O8 -0.00055 -0.00105 0.00033
O9 0.00005 0.00268 0.00350
O10 0.00221 0.00023 0.00362
O11 0.00423 0.00601 0.00566
O12 -0.00654 0.00323 0.01700
O13 0.00378 -0.00706 -0.00023
O14 -0.00138 0.00072 -0.00139
O15 0.00015 -0.00053 -0.00126
O16 -0.00238 0.00077 0.00120
O17 0.00027 -0.00046 0.00242
O18 0.00469 -0.00435 0.00170
O19 -0.00045 -0.00095 0.00012
O20 -0.02319 0.01772 -0.00133
O21 0.00250 0.00630 -0.00737
O22 0.00055 -0.00061 -0.00315
O23 0.00269 -0.00415 -0.00339
O24 -0.00722 0.00098 -0.00102
O25 -0.03359 -0.01320 0.00188
O26 -0.00155 -0.00072 -0.00089
O27 -0.02143 0.02266 0.00504
O28 0.22414 0.00457 0.05710
Al1 -0.00198 -0.00021 0.00195
Al2 -0.00493 0.00450 -0.00130
Al3 0.00371 0.00836 0.00274
Al4 0.00268 -0.00410 -0.00474
Al5 -0.00913 -0.00264 0.00174
Al6 0.00428 -0.00065 0.00036
Al7 -0.00812 -0.00618 0.00040
Al8 0.01197 0.00515 -0.00235
Al9 0.00095 -0.00035 -0.00109
Al10 0.00115 0.00075 -0.00053
Al11 -0.06060 -0.03968 -0.04046
Al12 -0.03619 0.00160 -0.01144
Al13 -0.00061 0.00046 0.00297
Al14 0.00052 -0.00072 0.00334
Al15 0.02359 -0.00543 -0.00330
Al16 -0.04784 0.03698 0.01565
Sc1 0.00472 0.00706 -0.00672
Y1 0.01572 -0.00294 -0.00829
Hg1 -0.00317 -0.00169 0.00318
Hg2 0.00407 -0.00005 -0.00251

O28 moved by -0.00192 0.01488 0.00000
O1 0.00102 0.00167 0.00145
O2 -0.00212 -0.00339 -0.00155
O3 0.00916 0.00803 0.02543
O4 0.00941 -0.00601 -0.00059
O5 -0.00082 -0.00324 0.00043
O6 0.00107 0.00656 -0.00110
O7 0.00085 0.00108 0.00119
O8 -0.00019 -0.00211 0.00110
O9 0.00047 0.00190 0.00348
O10 -0.00362 0.00646 0.00293
O11 -0.00777 0.01538 0.02150
O12 -0.00452 -0.00444 0.00533
O13 0.00644 0.03087 0.00156
O14 -0.00082 0.00616 0.00132
O15 0.00122 -0.00085 -0.00045
O16 -0.00188 0.00543 -0.00011
O17 0.00160 0.00284 -0.00022
O18 0.00638 0.03237 -0.00151
O19 0.00052 0.00099 0.00171
O20 -0.02243 0.01668 -0.00379
O21 -0.00444 0.00882 -0.01783
O22 -0.00036 0.00287 0.00138
O23 0.00793 -0.00575 0.00789
O24 -0.00165 -0.00404 -0.00155
O25 0.00593 -0.00516 -0.00226
O26 -0.00066 -0.00098 0.00022
O27 -0.01908 0.01847 0.00271
O28 0.01909 -0.34981 -0.15113
Al1 -0.00225 0.00236 0.00246
Al2 -0.00436 0.00562 0.00352
Al3 -0.00813 -0.00644 -0.00151
Al4 -0.00378 -0.01506 0.00354
Al5 0.00412 -0.00173 -0.00657
Al6 -0.00015 0.00148 -0.00038
Al7 0.00845 -0.02221 0.00351
Al8 0.00399 -0.00249 0.00630
Al9 0.00069 -0.00363 -0.00321
Al10 -0.00066 -0.00098 -0.00277
Al11 0.03531 0.08813 0.03691
Al12 -0.00663 0.03962 0.00182
Al13 -0.00181 0.00017 -0.00249
Al14 0.00309 -0.00560 0.00259
Al15 0.00430 0.01158 0.00013
Al16 -0.03804 0.13237 0.05947
Sc1 -0.00501 -0.00621 0.00895
Y1 0.00824 0.00453 -0.00723
Hg1 -0.00172 0.00312 0.00220
Hg2 0.00354 -0.00542 -0.00470

O28 moved by 0.00192 -0.01488 0.00000
O1 -0.00205 -0.00206 0.00179
O2 -0.00252 0.00372 0.00189
O3 -0.01059 -0.00743 -0.02583
O4 -0.00798 0.00433 -0.00054
O5 -0.00161 0.00240 -0.00132
O6 -0.00016 -0.00643 -0.00214
O7 0.00075 -0.00149 -0.00259
O8 0.00090 0.00206 -0.00065
O9 0.00020 -0.00147 0.00285
O10 -0.00008 -0.00871 -0.00057
O11 0.00684 -0.01849 -0.02502
O12 0.00624 0.00727 -0.01004
O13 -0.00773 -0.03006 -0.00325
O14 0.00020 -0.00542 -0.00038
O15 0.00154 -0.00009 -0.00175
O16 -0.00099 -0.00075 0.00046
O17 -0.00078 -0.00052 0.00248
O18 -0.00665 -0.03170 0.00183
O19 -0.00040 -0.00113 0.00022
O20 0.02242 -0.01644 0.00376
O21 0.00374 -0.00934 0.01768
O22 -0.00001 -0.00199 -0.00315
O23 0.00514 -0.00177 0.00324
O24 0.00142 0.00441 0.00295
O25 -0.00885 0.00347 -0.00038
O26 0.00084 -0.00036 0.00054
O27 0.01932 -0.01655 -0.00453
O28 -0.02744 0.36023 0.15341
Al1 -0.00233 -0.00203 0.00229
Al2 0.00572 -0.00454 -0.00292
Al3 0.00659 0.00604 0.00233
Al4 0.00372 0.01476 -0.00210
Al5 -0.00280 0.00020 0.00602
Al6 -0.00379 -0.00171 0.00209
Al7 -0.00799 0.02049 -0.00333
Al8 -0.00228 0.00399 -0.00558
Al9 0.00084 0.00397 0.00050
Al10 0.00002 0.00137 0.00014
Al11 -0.03715 -0.08384 -0.04329
Al12 0.00616 -0.03806 -0.00084
Al13 -0.00191 -0.00101 0.00068
Al14 -0.00131 0.00645 -0.00125
Al15 -0.00516 -0.01107 0.00303
Al16 0.04272 -0.14610 -0.05985
Sc1 0.00709 0.00224 -0.00781
Y1 -0.00413 -0.00352 0.00433
Hg1 -0.00086 -0.00423 -0.00402
Hg2 0.00509 0.01093 -0.00132

O28 moved by -0.00174 -0.00203 0.01476
O1 -0.00316 -0.00248 0.00713
O2 -0.00446 -0.00152 0.00227
O3 0.01667 0.02938 0.03031
O4 0.00103 -0.00022 -0.01035
O5 -0.00087 -0.00091 0.00674
O6 0.00046 -0.00063 -0.00447
O7 0.00240 0.00160 -0.00050
O8 -0.00128 -0.00127 0.00789
O9 -0.00050 0.00222 0.01222
O10 -0.00442 0.00088 -0.00030
O11 -0.01017 0.02298 0.01816
O12 -0.02046 0.00504 0.02073
O13 -0.00053 -0.00220 -0.01077
O14 0.00240 0.00014 -0.00144
O15 0.00243 -0.00042 0.00277
O16 -0.00286 0.00351 0.00077
O17 -0.00076 -0.00002 0.00129
O18 -0.00108 -0.00197 -0.00797
O19 0.00006 0.00049 0.00446
O20 0.00350 -0.00154 -0.00842
O21 0.00598 -0.01929 0.01855
O22 -0.00022 0.00256 0.00482
O23 0.01304 -0.00132 0.01286
O24 0.00116 -0.00114 -0.00049
O25 -0.00197 -0.00093 -0.01008
O26 0.00221 -0.00044 0.00510
O27 0.00208 0.00004 -0.00868
O28 -0.02886 -0.10847 -0.20800
Al1 -0.00373 0.00058 -0.00440
Al2 0.00604 0.00583 -0.01129
Al3 -0.00788 -0.00728 0.00934
Al4 0.00104 0.00017 0.00470
Al5 0.00696 -0.00574 -0.01482
Al6 0.00180 -0.00159 -0.00912
Al7 -0.00165 0.00502 0.00921
Al8 -0.00046 0.00175 0.00404
Al9 0.00166 0.00092 -0.00643
Al10 -0.00219 -0.00034 -0.00639
Al11 0.02352 0.03281 0.05002
Al12 -0.00165 0.00101 0.03911
Al13 -0.00311 -0.00084 -0.00908
Al14 -0.00139 0.00422 -0.00817
Al15 0.00462 -0.00148 0.01032
Al16 -0.01080 0.04124 0.06043
Sc1 0.00531 0.00154 0.00749
Y1 0.00938 -0.00155 0.00333
Hg1 -0.00308 -0.00123 -0.00719
Hg2 0.00375 0.00089 -0.00564

O28 moved by 0.00174 0.00203 -0.01476
O1 0.00215 0.00212 -0.00387
O2 -0.00023 0.00180 -0.00194
O3 -0.01849 -0.02958 -0.03108
O4 0.00038 -0.00158 0.00922
O5 -0.00156 0.00007 -0.00765
O6 0.00043 0.00075 0.00126
O7 -0.00082 -0.00206 -0.00082
O8 0.00199 0.00125 -0.00743
O9 0.00116 -0.00185 -0.00587
O10 0.00074 -0.00314 0.00283
O11 0.00912 -0.02564 -0.02166
O12 0.02279 -0.00239 -0.02599
O13 -0.00048 0.00379 0.00919
O14 -0.00305 0.00061 0.00251
O15 0.00033 -0.00053 -0.00496
O16 -0.00001 0.00120 -0.00047
O17 0.00158 0.00237 0.00104
O18 0.00057 0.00186 0.00824
O19 0.00006 -0.00062 -0.00252
O20 -0.00291 0.00152 0.00849
O21 -0.00679 0.01918 -0.01886
O22 -0.00015 -0.00171 -0.00659
O23 0.00018 -0.00610 -0.00162
O24 -0.00138 0.00155 0.00196
O25 -0.00098 -0.00073 0.00741
O26 -0.00202 -0.00090 -0.00433
O27 -0.00240 0.00219 0.00699
O28 0.02948 0.10949 0.20817
Al1 -0.00085 -0.00026 0.00915
Al2 -0.00471 -0.00485 0.01191
Al3 0.00632 0.00699 -0.00873
Al4 -0.00101 -0.00050 -0.00347
Al5 -0.00566 0.00430 0.01429
Al6 -0.00582 0.00139 0.01083
Al7 0.00207 -0.00676 -0.00931
Al8 0.00214 -0.00030 -0.00345
Al9 -0.00012 -0.00057 0.00364
Al10 0.00154 0.00074 0.00378
Al11 -0.02781 -0.03015 -0.05976
Al12 -0.00099 0.00116 -0.03961
Al13 -0.00061 -0.00002 0.00720
Al14 0.00320 -0.00342 0.00949
Al15 -0.00541 0.00209 -0.00736
Al16 0.01111 -0.04463 -0.05303
Sc1 -0.00328 -0.00539 -0.00609
Y1 -0.00522 0.00245 -0.00608
Hg1 0.00045 0.00014 0.00537
Hg2 0.00487 0.00463 -0.00031

Al1 moved by 0.01500 0.00000 0.00001
O1 -0.00380 -0.01183 -0.00141
O2 0.02934 -0.00099 -0.01261
O3 0.00523 0.00516 -0.00693
O4 0.00140 -0.00167 0.00072
O5 0.20221 -0.03719 0.11764
O6 0.00022 0.00006 -0.00129
O7 -0.00345 -0.00295 0.00484
O8 -0.02305 0.00098 0.00565
O9 -0.01205 0.00265 0.00352
O10 -0.00226 -0.00159 -0.00005
O11 -0.00102 -0.00278 0.00053
O12 -0.00934 0.00267 -0.00928
O13 0.00033 0.00154 -0.00144
O14 0.00193 0.00185 0.00349
O15 0.10247 0.06755 -0.02889
O16 0.00380 0.00217 -0.00556
O17 -0.00301 0.00079 0.00080
O18 -0.00145 0.00000 -0.00005
O19 -0.00642 -0.00501 0.00248
O20 0.00289 0.00074 -0.00050
O21 0.00571 -0.00717 -0.00772
O22 0.01121 0.01077 0.00195
O23 -0.00045 -0.00430 -0.00175
O24 -0.00253 0.00134 0.00860
O25 -0.00251 -0.00102 -0.00165
O26 0.06129 -0.05126 -0.00422
O27 -0.00166 0.00151 -0.00031
O28 -0.00053 0.00072 -0.00249
Al1 -0.43592 0.03649 -0.08121
Al2 0.03059 0.01795 0.02171
Al3 -0.00446 -0.00178 -0.00194
Al4 0.00279 0.00050 -0.00027
Al5 0.01179 -0.03252 0.01966
Al6 0.03373 0.00705 -0.02193
Al7 -0.00257 0.00068 0.00130
Al8 0.00212 -0.00146 -0.00202
Al9 0.01082 0.00330 -0.00187
Al10 -0.01885 0.02029 0.00417
Al11 0.00123 -0.00044 -0.00265
Al12 -0.00696 0.00113 0.00249
Al13 0.03164 -0.02215 0.00188
Al14 -0.01987 0.00094 -0.00790
Al15 0.00422 0.00181 0.00033
Al16 0.00015 -0.00193 0.00624
Sc1 -0.00134 -0.00649 -0.00011
Y1 -0.00769 0.00029 0.00581
Hg1 0.01062 0.00123 -0.00481
Hg2 0.00341 0.00240 -0.00290

Al1 moved by -0.01500 0.00000 -0.00001
O1 0.00279 0.01132 0.00454
O2 -0.03434 0.00127 0.01490
O3 -0.00659 -0.00474 0.00667
O4 -0.00019 -0.00020 -0.00195
O5 -0.19062 0.03265 -0.10723
O6 0.00065 0.00004 -0.00197
O7 0.00498 0.00249 -0.00622
O8 0.02388 -0.00106 -0.00536
O9 0.01267 -0.00224 0.00273
O10 -0.00140 -0.00069 0.00246
O11 0.00021 -0.00029 -0.00427
O12 0.01132 0.00008 0.00450
O13 -0.00132 -0.00008 -0.00014
O14 -0.00256 -0.00108 -0.00247
O15 -0.10442 -0.07515 0.02902
O16 -0.00666 0.00247 0.00588
O17 0.00380 0.00152 0.00143
O18 0.00097 0.00003 0.00035
O19 0.00642 0.00479 -0.00055
O20 -0.00243 -0.00062 0.00051
O21 -0.00631 0.00670 0.00769
O22 -0.01151 -0.00984 -0.00371
O23 0.01351 -0.00331 0.01298
O24 0.00228 -0.00094 -0.00726
O25 -0.00029 -0.00055 -0.00099
O26 -0.06120 0.05202 0.00533
O27 0.00144 0.00056 -0.00137
O28 0.00010 0.00072 0.00053
Al1 0.42250 -0.02790 0.06932
Al2 -0.02924 -0.01700 -0.02072
Al3 0.00288 0.00151 0.00268
Al4 -0.00274 -0.00078 0.00161
Al5 -0.01050 0.03104 -0.01999
Al6 -0.03780 -0.00757 0.02397
Al7 0.00294 -0.00244 -0.00128
Al8 -0.00039 0.00291 0.00276
Al9 -0.00918 -0.00290 -0.00083
Al10 0.01833 -0.01963 -0.00677
Al11 -0.00675 0.00154 -0.00757
Al12 0.00681 0.00063 -0.00126
Al13 -0.03552 0.02199 -0.00369
Al14 0.02147 -0.00033 0.00913
Al15 -0.00502 -0.00122 0.00281
Al16 -0.00015 0.00034 0.00101
Sc1 0.00326 0.00274 0.00148
Y1 0.01184 0.00049 -0.00855
Hg1 -0.01317 -0.00231 0.00295
Hg2 0.00521 0.00305 -0.00308

Al1 moved by -0.00192 0.01488 0.00000
O1 -0.01154 -0.00599 -0.00460
O2 -0.00888 0.03928 0.01201
O3 0.00035 -0.00103 0.00531
O4 0.00021 -0.00009 -0.00063
O5 -0.05709 0.04526 -0.03440
O6 0.00133 -0.00146 -0.00241
O7 -0.00124 -0.00474 0.00446
O8 0.00913 0.01247 -0.00307
O9 -0.00335 -0.00500 0.00428
O10 -0.00180 -0.00478 0.00118
O11 -0.00310 -0.00498 0.00119
O12 0.00355 0.00227 0.00044
O13 -0.00080 -0.00119 -0.00142
O14 0.00000 -0.00571 -0.00517
O15 0.05131 0.09723 -0.01791
O16 0.00136 -0.01134 -0.00499
O17 -0.00103 0.00053 -0.00147
O18 -0.00075 -0.00157 0.00016
O19 0.00481 -0.01607 0.00043
O20 0.00038 -0.00033 0.00096
O21 -0.00459 0.00478 -0.00441
O22 0.00307 -0.02494 0.00216
O23 0.01507 -0.00166 0.01473
O24 0.00057 0.00635 0.00239
O25 -0.00141 -0.00020 0.00043
O26 -0.06233 0.16462 0.02795
O27 -0.00052 0.00086 -0.00065
O28 0.00019 0.00297 -0.00003
Al1 0.09169 -0.42355 0.03031
Al2 0.00086 -0.01410 -0.00045
Al3 -0.00169 0.00533 -0.00225
Al4 0.00087 0.00303 0.00045
Al5 -0.01600 0.01240 -0.01690
Al6 0.01649 -0.01114 -0.01586
Al7 0.00105 0.00214 0.00253
Al8 -0.00056 -0.00031 0.00286
Al9 0.00328 0.01051 0.00139
Al10 0.00830 0.07008 0.00097
Al11 -0.00309 0.00053 -0.00844
Al12 -0.00049 -0.00548 -0.00044
Al13 -0.04927 0.00824 -0.00685
Al14 0.01539 0.04470 0.03613
Al15 -0.00059 -0.00214 -0.00025
Al16 -0.00095 -0.00003 0.00172
Sc1 -0.00136 0.00030 0.01286
Y1 0.00180 0.01149 -0.03472
Hg1 -0.00300 -0.00603 0.00158
Hg2 0.00432 0.00847 -0.00147

Al1 moved by 0.00192 -0.01488 0.00000
O1 0.01031 0.00558 0.00772
O2 0.00400 -0.03866 -0.00960
O3 -0.00175 0.00137 -0.00554
O4 0.00101 -0.00180 -0.00057
O5 0.05458 -0.04491 0.03361
O6 -0.00043 0.00155 -0.00083
O7 0.00280 0.00426 -0.00583
O8 -0.00832 -0.01243 0.00347
O9 0.00393 0.00532 0.00204
O10 -0.00191 0.00249 0.00121
O11 0.00217 0.00189 -0.00492
O12 -0.00163 0.00046 -0.00522
O13 -0.00023 0.00263 -0.00018
O14 -0.00059 0.00647 0.00610
O15 -0.05376 -0.10203 0.01751
O16 -0.00421 0.01609 0.00551
O17 0.00180 0.00183 0.00371
O18 0.00026 0.00159 0.00013
O19 -0.00476 0.01596 0.00148
O20 0.00006 0.00046 -0.00091
O21 0.00391 -0.00516 0.00438
O22 -0.00348 0.02600 -0.00408
O23 -0.00196 -0.00584 -0.00352
O24 -0.00082 -0.00593 -0.00097
O25 -0.00137 -0.00136 -0.00306
O26 0.05469 -0.15020 -0.02403
O27 0.00032 0.00119 -0.00108
O28 -0.00063 -0.00152 -0.00196
Al1 -0.08196 0.41061 -0.03290
Al2 0.00042 0.01485 0.00104
Al3 0.00008 -0.00556 0.00304
Al4 -0.00085 -0.00330 0.00090
Al5 0.01754 -0.01365 0.01664
Al6 -0.02038 0.01094 0.01754
Al7 -0.00065 -0.00390 -0.00247
Al8 0.00224 0.00170 -0.00214
Al9 -0.00165 -0.01007 -0.00409
Al10 -0.00961 -0.07072 -0.00355
Al11 -0.00242 0.00054 -0.00172
Al12 0.00033 0.00721 0.00167
Al13 0.04532 -0.00902 0.00505
Al14 -0.01362 -0.04360 -0.03430
Al15 -0.00022 0.00273 0.00338
Al16 0.00097 -0.00153 0.00555
Sc1 0.00334 -0.00388 -0.01168
Y1 0.00231 -0.01063 0.03139
Hg1 0.00039 0.00495 -0.00329
Hg2 0.00434 -0.00294 -0.00456

Al1 moved by -0.00174 -0.00203 0.01476
O1 -0.00317 -0.00546 0.00362
O2 -0.01573 -0.00629 0.21780
O3 -0.00039 0.00463 -0.01224
O4 0.00082 0.00201 -0.01598
O5 0.09140 -0.02377 0.08389
O6 -0.00329 -0.00395 -0.01167
O7 0.00151 0.00251 -0.00711
O8 -0.00028 -0.00438 0.00400
O9 -0.00066 0.00495 0.00520
O10 -0.00229 -0.00128 -0.00453
O11 0.00553 0.00480 -0.00286
O12 -0.00138 0.00365 -0.00890
O13 0.00635 0.00116 -0.01092
O14 0.00204 -0.00102 -0.00463
O15 -0.04883 -0.04560 0.05054
O16 -0.00527 -0.00418 0.01093
O17 -0.00119 -0.00083 -0.00353
O18 -0.00093 0.00046 -0.00543
O19 0.00108 0.00398 0.00392
O20 0.00316 0.00012 -0.01082
O21 -0.00137 -0.00703 -0.01171
O22 -0.00193 0.00876 0.00077
O23 0.00256 -0.00120 0.00902
O24 0.00471 -0.00056 -0.01284
O25 -0.00216 -0.00160 -0.00883
O26 -0.00461 0.00798 0.04126
O27 -0.00206 0.00137 -0.00625
O28 0.00016 0.00055 -0.00766
Al1 -0.03259 0.07687 -0.43276
Al2 0.01649 0.01106 0.01203
Al3 -0.00348 -0.00249 0.01360
Al4 0.00246 0.00012 0.00853
Al5 0.01759 -0.01964 0.01318
Al6 -0.02331 -0.00826 0.01301
Al7 -0.00252 0.00379 0.01100
Al8 -0.00064 0.00601 0.01111
Al9 0.00111 -0.00045 0.00082
Al10 0.00537 -0.01331 -0.02503
Al11 -0.00392 0.00064 0.00049
Al12 -0.00229 -0.00152 0.02273
Al13 -0.00321 0.00039 -0.01697
Al14 -0.00032 0.01763 0.00370
Al15 0.00112 -0.00286 0.01466
Al16 0.00054 -0.00335 0.01434
Sc1 -0.00685 0.03057 0.04049
Y1 0.00969 -0.03618 0.02546
Hg1 -0.00379 0.00015 -0.00613
Hg2 0.00468 0.00105 -0.00924

Al1 moved by 0.00174 0.00203 -0.01476
O1 0.00219 0.00513 -0.00028
O2 0.01226 0.00533 -0.24143
O3 -0.00107 -0.00415 0.01195
O4 0.00039 -0.00386 0.01468
O5 -0.08994 0.02235 -0.08436
O6 0.00419 0.00408 0.00843
O7 0.00008 -0.00292 0.00576
O8 0.00101 0.00435 -0.00350
O9 0.00131 -0.00460 0.00114
O10 -0.00142 -0.00099 0.00702
O11 -0.00647 -0.00797 -0.00094
O12 0.00328 -0.00089 0.00415
O13 -0.00740 0.00031 0.00930
O14 -0.00265 0.00174 0.00567
O15 0.05005 0.04303 -0.05322
O16 0.00243 0.00886 -0.01066
O17 0.00200 0.00316 0.00586
O18 0.00043 -0.00045 0.00569
O19 -0.00104 -0.00413 -0.00198
O20 -0.00272 -0.00002 0.01082
O21 0.00061 0.00643 0.01163
O22 0.00159 -0.00787 -0.00246
O23 0.01052 -0.00635 0.00204
O24 -0.00477 0.00096 0.01408
O25 -0.00058 0.00002 0.00613
O26 0.00543 -0.01059 -0.04113
O27 0.00188 0.00070 0.00453
O28 -0.00063 0.00089 0.00562
Al1 0.02363 -0.07202 0.46328
Al2 -0.01502 -0.01008 -0.01165
Al3 0.00185 0.00216 -0.01282
Al4 -0.00243 -0.00041 -0.00720
Al5 -0.01609 0.01812 -0.01393
Al6 0.01906 0.00791 -0.01149
Al7 0.00291 -0.00546 -0.01092
Al8 0.00229 -0.00448 -0.01036
Al9 0.00044 0.00079 -0.00366
Al10 -0.00597 0.01396 0.02240
Al11 -0.00159 0.00043 -0.01057
Al12 0.00217 0.00325 -0.02119
Al13 -0.00026 -0.00135 0.01521
Al14 0.00211 -0.01669 -0.00271
Al15 -0.00200 0.00337 -0.01147
Al16 -0.00046 0.00175 -0.00702
Sc1 0.00888 -0.03451 -0.03943
Y1 -0.00568 0.03750 -0.02871
Hg1 0.00119 -0.00124 0.00445
Hg2 0.00393 0.00447 0.00331

Al2 moved by 0.01500 0.00000 0.00001
O1 0.04852 -0.00804 0.01142
O2 -0.00510 -0.00069 -0.00616
O3 -0.00016 -0.00720 0.00545
O4 -0.00275 -0.00093 -0.00213
O5 0.03018 0.00218 0.00587
O6 -0.00647 -0.00392 -0.00814
O7 -0.00252 -0.00477 -0.00061
O8 0.04636 -0.00416 -0.00948
O9 0.00781 0.00926 0.00590
O10 0.00806 0.00757 0.00393
O11 0.00079 -0.00039 -0.00250
O12 0.03596 0.00971 -0.00380
O13 -0.00097 0.00101 0.00229
O14 -0.01674 0.00680 0.00292
O15 -0.01192 0.00156 0.00086
O16 -0.00268 0.00217 -0.00064
O17 0.03079 -0.00855 0.00056
O18 0.00795 0.00302 0.00299
O19 -0.00179 -0.00705 0.00517
O20 -0.01209 -0.00052 0.00993
O21 0.04602 0.00120 -0.01267
O22 -0.00296 -0.00309 -0.00207
O23 0.00501 -0.00661 0.01262
O24 -0.01909 0.00018 -0.00650
O25 -0.00376 -0.00010 -0.00648
O26 -0.01852 -0.00077 -0.00602
O27 0.00055 0.00380 -0.00344
O28 0.00537 -0.00363 0.00450
Al1 0.02760 0.00413 0.02236
Al2 -0.29799 0.02742 0.01748
Al3 0.00816 0.00109 -0.00151
Al4 -0.01090 0.00833 0.01249
Al5 -0.02071 0.01842 -0.01289
Al6 0.02567 -0.03887 0.00199
Al7 0.00528 -0.02372 -0.02031
Al8 0.03048 0.00561 0.01855
Al9 -0.02024 0.01834 -0.01736
Al10 0.00780 0.00282 0.00004
Al11 -0.00931 0.00128 -0.00818
Al12 0.02536 0.02171 -0.02029
Al13 0.02168 0.01970 -0.02377
Al14 0.03840 -0.04295 0.01831
Al15 0.00638 -0.00560 0.01088
Al16 -0.01047 -0.00326 0.00628
Sc1 0.00152 0.00046 0.00320
Y1 0.00684 0.00047 -0.00082
Hg1 -0.00569 -0.00381 -0.00918
Hg2 0.00420 0.00038 -0.00095

Al2 moved by -0.01500 0.00000 -0.00001
O1 -0.04948 0.00768 -0.00822
O2 0.00043 0.00101 0.00648
O3 -0.00127 0.00768 -0.00570
O4 0.00397 -0.00091 0.00091
O5 -0.03383 -0.00443 -0.00819
O6 0.00742 0.00408 0.00497
O7 0.00415 0.00436 -0.00079
O8 -0.04078 0.00285 0.00619
O9 -0.00711 -0.00881 0.00037
O10 -0.01179 -0.00991 -0.00147
O11 -0.00167 -0.00270 -0.00132
O12 -0.03383 -0.00716 -0.00094
O13 -0.00008 0.00045 -0.00389
O14 0.01614 -0.00608 -0.00197
O15 0.01464 -0.00251 -0.00302
O16 -0.00019 0.00251 0.00099
O17 -0.02880 0.01211 0.00263
O18 -0.00846 -0.00301 -0.00275
O19 0.00192 0.00685 -0.00323
O20 0.01250 0.00062 -0.00989
O21 -0.05257 -0.00038 0.01652
O22 0.00254 0.00392 0.00032
O23 0.00808 -0.00089 -0.00145
O24 0.01879 0.00031 0.00775
O25 0.00103 -0.00147 0.00380
O26 0.01874 -0.00057 0.00689
O27 -0.00072 -0.00176 0.00177
O28 -0.00587 0.00508 -0.00653
Al1 -0.03223 -0.00401 -0.01786
Al2 0.30049 -0.02645 -0.01631
Al3 -0.00979 -0.00139 0.00228
Al4 0.01094 -0.00864 -0.01117
Al5 0.02222 -0.01966 0.01237
Al6 -0.02945 0.03803 -0.00037
Al7 -0.00492 0.02206 0.02047
Al8 -0.02872 -0.00396 -0.01754
Al9 0.02154 -0.01815 0.01466
Al10 -0.00838 -0.00238 -0.00266
Al11 0.00378 -0.00019 -0.00195
Al12 -0.02558 -0.02004 0.02189
Al13 -0.02532 -0.02052 0.02162
Al14 -0.03703 0.04467 -0.01722
Al15 -0.00737 0.00607 -0.00768
Al16 0.01059 0.00171 0.00097
Sc1 0.00047 -0.00434 -0.00196
Y1 -0.00271 0.00046 -0.00210
Hg1 0.00310 0.00273 0.00745
Hg2 0.00441 0.00510 -0.00503

Al2 moved by -0.00192 0.01488 0.00000
O1 -0.01703 0.07476 -0.03266
O2 -0.00463 0.00143 -0.00589
O3 -0.01010 -0.00677 0.00525
O4 0.00050 -0.00223 0.00098
O5 -0.00273 0.04077 0.00141
O6 -0.00415 -0.00849 -0.01128
O7 0.00418 -0.01619 -0.00069
O8 -0.01270 0.03689 -0.00030
O9 0.00336 -0.02310 -0.00321
O10 0.00234 -0.02312 -0.00630
O11 -0.00063 -0.00108 0.00153
O12 0.00760 0.00969 0.00813
O13 -0.00014 -0.00339 -0.00230
O14 -0.00283 -0.00362 -0.00157
O15 -0.00278 -0.00557 -0.00271
O16 -0.00190 0.00063 0.00070
O17 -0.00994 0.02328 -0.00792
O18 0.00108 -0.00029 -0.00714
O19 -0.00876 -0.00536 0.00695
O20 0.00438 0.00222 -0.00449
O21 -0.00797 0.03673 -0.00009
O22 0.00442 -0.01485 0.00066
O23 0.00659 -0.00063 0.00429
O24 0.01131 0.00976 0.00460
O25 0.00056 0.00779 0.00043
O26 0.00837 0.00853 0.00360
O27 0.00194 -0.01026 0.00549
O28 -0.00488 0.00582 0.00383
Al1 0.01125 -0.01260 0.01085
Al2 0.06641 -0.33618 0.01476
Al3 0.00225 0.01067 -0.00065
Al4 -0.00259 0.02275 0.01813
Al5 0.01846 0.07162 0.00948
Al6 -0.04009 0.02031 0.01281
Al7 -0.00794 0.00640 0.01196
Al8 0.01481 -0.01472 0.01113
Al9 0.02386 0.07442 -0.00759
Al10 0.00099 0.00926 -0.00224
Al11 -0.00101 -0.00603 -0.00519
Al12 0.00168 -0.01397 -0.00066
Al13 0.00442 -0.01479 -0.00535
Al14 -0.04963 0.01802 -0.00135
Al15 -0.02296 0.00218 -0.01739
Al16 0.01124 0.02048 -0.01156
Sc1 0.00113 0.00386 0.00461
Y1 -0.00010 -0.00327 -0.00189
Hg1 -0.00246 -0.00066 0.00475
Hg2 0.00479 0.00889 -0.00582

Al2 moved by 0.00192 -0.01488 0.00000
O1 0.01345 -0.06784 0.03099
O2 -0.00002 -0.00113 0.00620
O3 0.00882 0.00718 -0.00552
O4 0.00072 0.00033 -0.00217
O5 -0.00106 -0.04334 -0.00379
O6 0.00507 0.00863 0.00808
O7 -0.00264 0.01576 -0.00075
O8 0.01360 -0.03696 0.00060
O9 -0.00275 0.02361 0.00962
O10 -0.00599 0.02080 0.00861
O11 -0.00024 -0.00202 -0.00533
O12 -0.00452 -0.01087 -0.01084
O13 -0.00087 0.00486 0.00068
O14 0.00219 0.00444 0.00256
O15 0.00551 0.00456 0.00052
O16 -0.00097 0.00405 -0.00035
O17 0.01170 -0.01916 0.01110
O18 -0.00156 0.00037 0.00740
O19 0.00879 0.00524 -0.00498
O20 -0.00399 -0.00210 0.00457
O21 0.00727 -0.03714 -0.00001
O22 -0.00478 0.01570 -0.00237
O23 0.00648 -0.00687 0.00683
O24 -0.01162 -0.00944 -0.00319
O25 -0.00335 -0.00939 -0.00313
O26 -0.00812 -0.00981 -0.00283
O27 -0.00213 0.01232 -0.00722
O28 0.00446 -0.00443 -0.00587
Al1 -0.01576 0.01291 -0.00603
Al2 -0.06348 0.33409 -0.01032
Al3 -0.00385 -0.01100 0.00143
Al4 0.00272 -0.02302 -0.01666
Al5 -0.01775 -0.07431 -0.01029
Al6 0.03678 -0.02057 -0.01125
Al7 0.00825 -0.00830 -0.01186
Al8 -0.01313 0.01610 -0.01045
Al9 -0.02178 -0.07294 0.00467
Al10 -0.00160 -0.00881 -0.00040
Al11 -0.00451 0.00712 -0.00493
Al12 -0.00178 0.01589 0.00190
Al13 -0.00822 0.01375 0.00361
Al14 0.05079 -0.01718 0.00260
Al15 0.02227 -0.00162 0.02066
Al16 -0.01126 -0.02213 0.01902
Sc1 0.00088 -0.00773 -0.00336
Y1 0.00422 0.00421 -0.00102
Hg1 -0.00011 -0.00040 -0.00646
Hg2 0.00382 -0.00340 -0.00020

Al2 moved by -0.00174 -0.00203 0.01476
O1 0.00392 -0.03506 0.06444
O2 -0.00347 -0.00130 -0.00919
O3 0.00458 0.00570 0.00535
O4 0.00051 0.00074 -0.00429
O5 0.00448 -0.00134 0.03765
O6 -0.00201 -0.00293 -0.00707
O7 -0.00281 -0.00073 0.00618
O8 -0.01524 -0.00847 0.03850
O9 0.00178 0.00378 0.01605
O10 -0.00063 0.00015 0.01071
O11 -0.00065 -0.00251 -0.00973
O12 -0.00569 0.00686 0.03055
O13 0.00038 0.00045 -0.00620
O14 0.00350 -0.00742 0.00336
O15 0.00105 -0.00635 -0.00077
O16 -0.00074 0.00297 -0.00561
O17 -0.00017 -0.00862 0.03564
O18 0.00014 -0.00281 -0.01050
O19 0.00471 0.00716 0.00311
O20 0.00453 -0.00018 -0.00905
O21 -0.02384 -0.00678 0.05064
O22 -0.00420 0.00078 0.00385
O23 0.00764 -0.00121 -0.00609
O24 -0.00098 0.00133 0.00836
O25 -0.00552 -0.00114 -0.01228
O26 0.00069 0.00221 0.00132
O27 -0.00057 0.00488 -0.00757
O28 0.00127 0.00404 -0.01337
Al1 0.01270 0.00326 0.01316
Al2 0.04895 0.05640 -0.23125
Al3 0.00021 0.00089 0.00234
Al4 0.00069 0.00981 0.00909
Al5 -0.01025 -0.00329 -0.04078
Al6 -0.00042 0.01753 -0.04011
Al7 -0.00928 0.01534 0.01557
Al8 0.01308 0.00346 0.00734
Al9 -0.01566 -0.01971 -0.03695
Al10 -0.00093 0.00177 0.00204
Al11 -0.00382 -0.00041 0.01577
Al12 -0.01861 -0.01256 0.01554
Al13 -0.02502 -0.01610 0.01896
Al14 0.01936 0.00690 -0.04067
Al15 0.01564 -0.00646 0.01561
Al16 -0.00707 -0.01438 0.01684
Sc1 0.00193 -0.00059 0.01463
Y1 0.00451 -0.00125 0.01311
Hg1 -0.00250 0.00224 0.01424
Hg2 0.00377 0.00296 0.00159

Al2 moved by 0.00174 0.00203 -0.01476
O1 -0.00620 0.03822 -0.06303
O2 -0.00117 0.00164 0.00950
O3 -0.00596 -0.00525 -0.00555
O4 0.00073 -0.00260 0.00315
O5 -0.00762 -0.00023 -0.03925
O6 0.00294 0.00309 0.00394
O7 0.00441 0.00031 -0.00758
O8 0.01897 0.00782 -0.04025
O9 -0.00109 -0.00333 -0.00975
O10 -0.00309 -0.00245 -0.00824
O11 -0.00020 -0.00061 0.00594
O12 0.00812 -0.00582 -0.03408
O13 -0.00141 0.00102 0.00464
O14 -0.00412 0.00821 -0.00235
O15 0.00168 0.00536 -0.00144
O16 -0.00212 0.00171 0.00594
O17 0.00129 0.01136 -0.03292
O18 -0.00063 0.00275 0.01077
O19 -0.00463 -0.00734 -0.00122
O20 -0.00413 0.00028 0.00919
O21 0.02022 0.00692 -0.04890
O22 0.00379 0.00007 -0.00562
O23 0.00540 -0.00629 0.01721
O24 0.00072 -0.00095 -0.00696
O25 0.00264 -0.00044 0.00960
O26 -0.00051 -0.00352 -0.00059
O27 0.00038 -0.00283 0.00594
O28 -0.00168 -0.00252 0.01131
Al1 -0.01735 -0.00304 -0.00831
Al2 -0.04671 -0.05687 0.23292
Al3 -0.00182 -0.00121 -0.00164
Al4 -0.00058 -0.01004 -0.00787
Al5 0.01160 0.00212 0.04022
Al6 -0.00368 -0.01764 0.04193
Al7 0.00952 -0.01704 -0.01560
Al8 -0.01134 -0.00192 -0.00677
Al9 0.01714 0.01988 0.03443
Al10 0.00033 -0.00133 -0.00461
Al11 -0.00169 0.00151 -0.02574
Al12 0.01819 0.01434 -0.01429
Al13 0.02171 0.01527 -0.02087
Al14 -0.01736 -0.00623 0.04209
Al15 -0.01640 0.00691 -0.01253
Al16 0.00716 0.01264 -0.00963
Sc1 0.00005 -0.00329 -0.01343
Y1 -0.00039 0.00218 -0.01602
Hg1 -0.00004 -0.00336 -0.01604
Hg2 0.00484 0.00254 -0.00755

Al3 moved by 0.01500 0.00000 0.00001
O1 -0.00594 -0.00043 0.00140
O2 -0.00199 0.00045 0.00331
O3 0.06360 0.03727 -0.02642
O4 0.03299 0.00754 0.00558
O5 -0.00386 -0.00385 0.00495
O6 0.03863 0.00434 -0.00003
O7 0.09448 -0.01306 0.04600
O8 -0.00058 -0.00018 -0.00229
O9 -0.01328 0.00080 -0.00550
O10 -0.02675 0.00128 0.00459
O11 0.00050 -0.00159 -0.00247
O12 -0.01525 0.00231 -0.00340
O13 0.01806 0.00580 -0.02875
O14 0.04020 -0.01634 -0.01401
O15 0.00699 0.00244 -0.00595
O16 0.00081 0.00258 0.00476
O17 -0.00605 -0.01026 -0.00415
O18 -0.01027 0.00094 -0.00111
O19 0.00295 -0.00406 -0.00538
O20 0.00729 0.00761 -0.00400
O21 -0.00328 -0.00337 0.00041
O22 -0.00007 0.00214 0.00951
O23 0.00541 -0.00530 0.00585
O24 0.00671 0.01282 0.00032
O25 -0.00386 -0.00374 0.00058
O26 0.00158 0.00120 0.00356
O27 -0.01817 0.00258 0.00429
O28 -0.00477 -0.00733 -0.00985
Al1 -0.00596 -0.00120 -0.00095
Al2 0.00962 0.00471 0.00297
Al3 -0.36840 -0.02444 0.00116
Al4 0.05704 0.02168 -0.01225
Al5 0.02786 0.00375 -0.01974
Al6 0.00719 -0.02335 0.01871
Al7 0.02640 -0.03771 0.00622
Al8 -0.01869 0.01628 0.01065
Al9 0.02635 0.01566 0.01672
Al10 -0.00901 0.00108 -0.00238
Al11 0.00289 0.00260 -0.00454
Al12 -0.02268 0.01878 0.01597
Al13 -0.00387 0.00158 -0.00025
Al14 0.00912 -0.00836 -0.01076
Al15 0.02305 -0.03329 -0.01195
Al16 0.06373 0.02200 0.02101
Sc1 -0.03370 -0.00333 -0.00557
Y1 -0.00134 -0.00196 -0.00584
Hg1 -0.00040 0.00055 -0.00057
Hg2 0.00469 0.00241 -0.00033

Al3 moved by -0.01500 0.00000 -0.00001
O1 0.00494 0.00009 0.00188
O2 -0.00265 -0.00014 -0.00292
O3 -0.06149 -0.03278 0.02416
O4 -0.03200 -0.00936 -0.00667
O5 0.00145 0.00302 -0.00587
O6 -0.03894 -0.00539 -0.00194
O7 -0.10179 0.01487 -0.05354
O8 0.00127 0.00015 0.00275
O9 0.01388 -0.00042 0.01175
O10 0.02293 -0.00347 -0.00210
O11 -0.00136 -0.00148 -0.00132
O12 0.01717 0.00041 -0.00140
O13 -0.01705 -0.00461 0.02849
O14 -0.04086 0.01654 0.01476
O15 -0.00427 -0.00341 0.00378
O16 -0.00367 0.00209 -0.00437
O17 0.00683 0.01275 0.00644
O18 0.00976 -0.00087 0.00132
O19 -0.00287 0.00394 0.00734
O20 -0.00682 -0.00746 0.00407
O21 0.00272 0.00291 -0.00041
O22 -0.00022 -0.00125 -0.01124
O23 0.00765 -0.00223 0.00530
O24 -0.00699 -0.01250 0.00102
O25 0.00103 0.00215 -0.00325
O26 -0.00139 -0.00255 -0.00281
O27 0.01802 -0.00057 -0.00610
O28 0.00434 0.00869 0.00784
Al1 0.00138 0.00153 0.00569
Al2 -0.00832 -0.00375 -0.00238
Al3 0.37167 0.01962 0.00524
Al4 -0.05771 -0.02256 0.01406
Al5 -0.02652 -0.00502 0.01904
Al6 -0.01120 0.02324 -0.01706
Al7 -0.02587 0.03526 -0.00603
Al8 0.02062 -0.01468 -0.00992
Al9 -0.02488 -0.01536 -0.01974
Al10 0.00838 -0.00068 -0.00021
Al11 -0.00838 -0.00151 -0.00555
Al12 0.02234 -0.01722 -0.01471
Al13 0.00019 -0.00243 -0.00158
Al14 -0.00750 0.00906 0.01207
Al15 -0.02396 0.03445 0.01528
Al16 -0.06281 -0.02291 -0.01336
Sc1 0.03571 -0.00049 0.00625
Y1 0.00545 0.00284 0.00288
Hg1 -0.00218 -0.00163 -0.00119
Hg2 0.00392 0.00308 -0.00568

Al3 moved by -0.00192 0.01488 0.00000
O1 0.00016 -0.00019 -0.00058
O2 -0.00363 0.00240 -0.00514
O3 0.02204 0.06565 -0.01948
O4 0.00341 0.01516 -0.01917
O5 -0.00225 -0.00502 0.00362
O6 0.00061 0.04089 -0.00020
O7 -0.02684 0.04270 -0.01989
O8 0.00063 -0.00363 0.00180
O9 0.00379 0.00158 0.00729
O10 0.00668 0.01257 -0.00095
O11 -0.00058 -0.00338 -0.00222
O12 -0.00402 -0.00325 -0.00071
O13 0.00241 0.03477 0.00874
O14 -0.01511 0.07583 0.02936
O15 0.00111 -0.00032 0.00367
O16 0.00035 0.00341 0.00202
O17 -0.00933 -0.00176 -0.00439
O18 -0.00261 -0.00306 0.00195
O19 -0.00226 0.00314 -0.00044
O20 0.00149 -0.02162 0.00930
O21 0.00738 -0.01752 0.00097
O22 0.00273 0.01313 -0.00394
O23 0.00627 -0.00436 0.00393
O24 0.00392 -0.02107 0.00409
O25 0.00142 -0.01210 -0.00220
O26 0.00042 -0.00562 -0.00596
O27 0.00649 0.01083 -0.00338
O28 -0.00809 -0.00558 -0.00907
Al1 -0.00344 0.00556 0.00097
Al2 0.00075 0.01093 0.00267
Al3 0.02228 -0.34113 0.02427
Al4 0.01715 -0.01464 0.00779
Al5 0.01218 -0.01064 -0.01574
Al6 -0.01195 0.00681 -0.01171
Al7 -0.04291 0.02069 -0.02043
Al8 0.02244 0.06905 -0.01009
Al9 0.00110 -0.01367 -0.00194
Al10 0.00202 -0.00622 -0.00162
Al11 -0.00221 0.00738 -0.00350
Al12 0.01768 0.07031 0.00472
Al13 0.00046 0.00244 0.00261
Al14 -0.02177 0.00717 0.02411
Al15 -0.03749 0.02005 0.00380
Al16 0.01813 -0.01849 0.02024
Sc1 0.00396 -0.04548 -0.00383
Y1 0.00160 0.01514 0.00328
Hg1 -0.00088 -0.00125 -0.00040
Hg2 0.00429 0.00241 -0.00416

Al3 moved by 0.00192 -0.01488 0.00000
O1 -0.00118 -0.00021 0.00384
O2 -0.00102 -0.00206 0.00549
O3 -0.02048 -0.06294 0.01784
O4 -0.00302 -0.01411 0.01995
O5 -0.00019 0.00421 -0.00454
O6 -0.00077 -0.04214 -0.00173
O7 0.02817 -0.04352 0.01841
O8 0.00011 0.00361 -0.00132
O9 -0.00319 -0.00117 -0.00105
O10 -0.01046 -0.01490 0.00336
O11 -0.00030 0.00029 -0.00159
O12 0.00597 0.00608 -0.00413
O13 -0.00338 -0.03360 -0.01024
O14 0.01794 -0.08386 -0.03293
O15 0.00165 -0.00059 -0.00586
O16 -0.00321 0.00126 -0.00164
O17 0.01027 0.00408 0.00668
O18 0.00211 0.00304 -0.00169
O19 0.00238 -0.00332 0.00236
O20 -0.00108 0.02181 -0.00941
O21 -0.00803 0.01703 -0.00094
O22 -0.00309 -0.01234 0.00220
O23 0.00681 -0.00316 0.00722
O24 -0.00400 0.02135 -0.00267
O25 -0.00417 0.01052 -0.00052
O26 -0.00024 0.00428 0.00674
O27 -0.00663 -0.00872 0.00169
O28 0.00757 0.00702 0.00705
Al1 -0.00112 -0.00526 0.00375
Al2 0.00058 -0.00998 -0.00208
Al3 -0.02861 0.34676 -0.02074
Al4 -0.01696 0.01453 -0.00647
Al5 -0.01092 0.00915 0.01527
Al6 0.00784 -0.00719 0.01332
Al7 0.04403 -0.02260 0.02075
Al8 -0.02124 -0.06862 0.01108
Al9 0.00051 0.01418 -0.00076
Al10 -0.00266 0.00662 -0.00095
Al11 -0.00331 -0.00626 -0.00658
Al12 -0.01722 -0.06747 -0.00328
Al13 -0.00418 -0.00327 -0.00447
Al14 0.02368 -0.00642 -0.02291
Al15 0.03609 -0.01937 -0.00052
Al16 -0.01830 0.01669 -0.01302
Sc1 -0.00191 0.04154 0.00448
Y1 0.00250 -0.01423 -0.00615
Hg1 -0.00169 0.00015 -0.00138
Hg2 0.00433 0.00310 -0.00184

Al3 moved by -0.00174 -0.00203 0.01476
O1 0.00153 -0.00162 0.00119
O2 -0.00093 -0.00691 -0.01454
O3 -0.02938 -0.02907 0.05391
O4 -0.00066 -0.01815 0.03024
O5 -0.00006 0.00363 -0.00644
O6 -0.01218 -0.01355 0.04723
O7 0.03170 -0.01478 0.06011
O8 0.00032 0.00057 -0.00289
O9 -0.00155 0.00107 -0.00371
O10 -0.00124 -0.00598 0.01679
O11 -0.00168 -0.00182 -0.00395
O12 0.00458 0.00658 0.00140
O13 -0.02145 -0.00110 0.02123
O14 -0.01376 0.01393 0.05029
O15 0.00173 0.00395 -0.01132
O16 0.00006 0.00841 -0.01639
O17 0.00213 -0.00098 0.01479
O18 0.00291 0.00407 0.00368
O19 -0.00134 -0.00410 -0.00761
O20 -0.00412 -0.00007 0.01248
O21 0.00316 -0.00001 0.00458
O22 0.00540 -0.00257 -0.01472
O23 0.00698 -0.00403 0.00128
O24 -0.00104 0.00409 0.01480
O25 0.00250 0.00259 0.00215
O26 0.00014 -0.00331 -0.00576
O27 0.00502 -0.00290 0.00993
O28 -0.00085 0.00044 0.00977
Al1 -0.00390 -0.00327 0.01555
Al2 -0.00240 -0.00277 0.00129
Al3 0.04452 0.07219 -0.27685
Al4 -0.02657 0.00446 -0.03132
Al5 -0.02091 -0.00674 0.01303
Al6 0.00870 -0.01511 0.01288
Al7 0.00694 -0.01497 -0.03401
Al8 0.01109 -0.01824 -0.03593
Al9 0.01392 0.01128 0.00774
Al10 0.00046 0.00108 0.02509
Al11 -0.00510 -0.00301 -0.00133
Al12 0.01493 -0.00667 -0.03657
Al13 -0.00121 0.00314 0.00675
Al14 -0.01009 0.01387 0.01043
Al15 -0.01452 0.00134 -0.03111
Al16 0.00219 0.01581 -0.03426
Sc1 -0.00110 0.00304 0.10380
Y1 0.00301 0.00278 0.00918
Hg1 -0.00187 0.00046 0.00274
Hg2 0.00392 0.00292 0.00446

Al3 moved by 0.00174 0.00203 -0.01476
O1 -0.00258 0.00128 0.00200
O2 -0.00371 0.00712 0.01489
O3 0.03016 0.03163 -0.05462
O4 0.00144 0.01731 -0.03000
O5 -0.00241 -0.00450 0.00547
O6 0.01042 0.01070 -0.04719
O7 -0.03226 0.01468 -0.06208
O8 0.00041 -0.00060 0.00329
O9 0.00214 -0.00068 0.00990
O10 -0.00246 0.00372 -0.01435
O11 0.00080 -0.00125 0.00018
O12 -0.00267 -0.00377 -0.00628
O13 0.02138 0.00223 -0.02108
O14 0.01334 -0.01392 -0.04925
O15 0.00107 -0.00499 0.00916
O16 -0.00291 -0.00366 0.01677
O17 -0.00134 0.00331 -0.01250
O18 -0.00341 -0.00405 -0.00338
O19 0.00153 0.00403 0.00954
O20 0.00454 0.00022 -0.01239
O21 -0.00375 -0.00049 -0.00461
O22 -0.00599 0.00351 0.01309
O23 0.00610 -0.00349 0.00991
O24 0.00082 -0.00373 -0.01341
O25 -0.00529 -0.00416 -0.00478
O26 0.00005 0.00198 0.00649
O27 -0.00517 0.00494 -0.01161
O28 0.00040 0.00098 -0.01171
Al1 -0.00062 0.00367 -0.01080
Al2 0.00374 0.00376 -0.00054
Al3 -0.04394 -0.07193 0.27040
Al4 0.02664 -0.00474 0.03250
Al5 0.02247 0.00549 -0.01336
Al6 -0.01287 0.01495 -0.01098
Al7 -0.00669 0.01333 0.03383
Al8 -0.00930 0.01985 0.03643
Al9 -0.01244 -0.01091 -0.01031
Al10 -0.00119 -0.00070 -0.02802
Al11 -0.00040 0.00411 -0.00885
Al12 -0.01509 0.00816 0.03778
Al13 -0.00252 -0.00404 -0.00858
Al14 0.01192 -0.01331 -0.00886
Al15 0.01384 -0.00085 0.03413
Al16 -0.00245 -0.01745 0.04133
Sc1 0.00309 -0.00683 -0.10024
Y1 0.00111 -0.00191 -0.01221
Hg1 -0.00072 -0.00154 -0.00452
Hg2 0.00471 0.00257 -0.01050

Al4 moved by 0.01500 0.00000 0.00001
O1 0.00684 -0.00588 -0.00092
O2 -0.00184 -0.00553 -0.00504
O3 -0.01337 0.00434 0.00094
O4 -0.00272 -0.01277 -0.00224
O5 -0.00215 -0.00057 -0.00217
O6 0.16957 -0.02194 0.04660
O7 0.00865 -0.02364 0.02459
O8 0.00142 0.00203 0.00316
O9 0.01086 0.00399 0.00082
O10 0.03910 0.00044 0.00668
O11 -0.00722 -0.00466 0.00189
O12 0.00731 0.00941 -0.00504
O13 -0.02906 0.00228 0.00704
O14 -0.02312 0.00118 0.00955
O15 -0.00010 -0.00181 0.00134
O16 -0.00344 0.00534 -0.00888
O17 0.03580 0.00483 0.01087
O18 0.07687 0.04722 -0.03400
O19 0.00043 0.00106 0.00440
O20 -0.01227 0.00262 0.00029
O21 -0.00488 -0.00675 -0.00409
O22 -0.00747 0.00039 -0.00753
O23 0.00929 -0.00328 0.00706
O24 -0.00143 -0.00290 0.00119
O25 0.00714 0.00793 -0.00532
O26 -0.00118 -0.00112 -0.00047
O27 0.04081 -0.00952 -0.00643
O28 -0.00289 -0.00342 -0.00084
Al1 0.00047 0.00138 0.00536
Al2 -0.01017 -0.00354 -0.00085
Al3 0.05697 0.02468 -0.01672
Al4 -0.49251 0.00375 -0.02883
Al5 0.00677 -0.01718 0.01464
Al6 -0.01117 0.00797 -0.00690
Al7 0.08721 0.03382 -0.00042
Al8 0.03418 -0.04888 -0.01688
Al9 -0.03430 0.00290 -0.00555
Al10 0.00236 -0.00018 0.00070
Al11 -0.01115 0.01678 -0.01316
Al12 0.01096 0.00376 -0.00340
Al13 -0.00267 -0.00188 -0.00378
Al14 0.01494 0.00830 0.01051
Al15 -0.01593 0.00824 0.00806
Al16 0.02954 -0.04584 -0.00640
Sc1 0.02249 0.01811 0.02809
Y1 0.00677 -0.00183 0.00312
Hg1 -0.00212 -0.00125 -0.00294
Hg2 0.00632 0.00164 -0.00801

Al4 moved by -0.01500 0.00000 -0.00001
O1 -0.00790 0.00553 0.00419
O2 -0.00280 0.00583 0.00537
O3 0.01195 -0.00394 -0.00113
O4 0.00396 0.01075 0.00106
O5 -0.00029 -0.00026 0.00128
O6 -0.15200 0.02033 -0.04370
O7 -0.00665 0.02306 -0.02584
O8 -0.00069 -0.00210 -0.00276
O9 -0.01019 -0.00362 0.00553
O10 -0.04743 -0.00146 -0.00791
O11 0.00630 0.00154 -0.00563
O12 -0.00548 -0.00668 0.00013
O13 0.02823 -0.00085 -0.00871
O14 0.02241 -0.00038 -0.00843
O15 0.00286 0.00087 -0.00355
O16 0.00058 -0.00064 0.00917
O17 -0.03477 -0.00250 -0.00860
O18 -0.07912 -0.05058 0.03693
O19 -0.00031 -0.00117 -0.00249
O20 0.01270 -0.00247 -0.00030
O21 0.00419 0.00635 0.00409
O22 0.00707 0.00047 0.00572
O23 0.00379 -0.00425 0.00411
O24 0.00124 0.00328 0.00023
O25 -0.00986 -0.00940 0.00268
O26 0.00137 -0.00021 0.00126
O27 -0.04069 0.01103 0.00445
O28 0.00237 0.00482 -0.00118
Al1 -0.00505 -0.00106 -0.00061
Al2 0.01164 0.00459 0.00153
Al3 -0.05778 -0.02449 0.01713
Al4 0.48227 0.00126 0.02521
Al5 -0.00551 0.01572 -0.01518
Al6 0.00719 -0.00813 0.00864
Al7 -0.08858 -0.03665 0.00042
Al8 -0.03222 0.04949 0.01736
Al9 0.03587 -0.00267 0.00327
Al10 -0.00301 0.00058 -0.00332
Al11 0.00561 -0.01565 0.00301
Al12 -0.01107 -0.00200 0.00467
Al13 -0.00106 0.00103 0.00196
Al14 -0.01314 -0.00745 -0.00925
Al15 0.01490 -0.00780 -0.00490
Al16 -0.02971 0.04513 0.01371
Sc1 -0.02045 -0.02198 -0.02669
Y1 -0.00265 0.00275 -0.00600
Hg1 -0.00045 0.00017 0.00115
Hg2 0.00231 0.00385 0.00197

Al4 moved by -0.00192 0.01488 0.00000
O1 -0.00921 0.00480 -0.00276
O2 -0.00393 -0.00084 -0.00048
O3 -0.00146 -0.00161 0.00039
O4 -0.00950 -0.00496 -0.00290
O5 -0.00025 -0.00360 -0.00007
O6 -0.03014 0.03951 -0.00767
O7 -0.01798 -0.00032 0.02304
O8 0.00112 -0.00746 -0.00337
O9 0.00276 0.00040 0.00909
O10 -0.01277 0.03912 -0.00351
O11 -0.00416 -0.00437 0.00223
O12 0.00391 -0.01541 0.00839
O13 0.00868 0.00913 -0.00377
O14 0.00852 0.00734 -0.00141
O15 -0.00008 -0.00276 0.00248
O16 -0.00044 0.00452 0.00199
O17 -0.00166 0.02306 -0.01358
O18 0.04023 0.08381 -0.04763
O19 0.00196 0.00576 -0.00100
O20 -0.00278 -0.00324 -0.00023
O21 -0.00647 -0.00293 -0.00446
O22 0.00154 0.00236 0.00232
O23 0.00694 -0.00712 0.00668
O24 0.00087 -0.01119 -0.00072
O25 0.00391 -0.02323 0.00201
O26 -0.00025 -0.00135 -0.00029
O27 -0.01776 0.10070 0.03811
O28 0.00405 -0.01316 -0.00223
Al1 -0.00201 0.00326 0.00278
Al2 0.01048 0.02499 0.01466
Al3 0.01378 -0.01517 0.00818
Al4 0.06663 -0.33032 0.01370
Al5 -0.00405 0.00275 -0.00703
Al6 -0.00293 0.01522 -0.00800
Al7 0.02798 -0.02050 0.01395
Al8 -0.05286 0.02739 0.00306
Al9 0.00685 -0.03937 -0.00190
Al10 -0.00036 -0.00286 -0.00500
Al11 0.00190 0.03151 -0.01981
Al12 0.00133 0.01218 -0.00129
Al13 -0.00329 0.00014 0.00257
Al14 -0.00029 -0.00849 -0.00245
Al15 0.01590 0.06100 -0.00458
Al16 -0.05487 0.02830 -0.00394
Sc1 0.00659 -0.01381 0.00098
Y1 0.00092 0.00628 -0.00350
Hg1 -0.00371 0.00244 0.00595
Hg2 0.00630 -0.00191 -0.00889

Al4 moved by 0.00192 -0.01488 0.00000
O1 0.00822 -0.00521 0.00603
O2 -0.00073 0.00118 0.00083
O3 0.00005 0.00208 -0.00061
O4 0.01058 0.00311 0.00172
O5 -0.00217 0.00277 -0.00080
O6 0.03022 -0.03877 0.00419
O7 0.01938 0.00031 -0.02433
O8 -0.00041 0.00738 0.00379
O9 -0.00207 0.00004 -0.00277
O10 0.00890 -0.04124 0.00577
O11 0.00323 0.00123 -0.00596
O12 -0.00199 0.01813 -0.01311
O13 -0.00965 -0.00760 0.00221
O14 -0.00915 -0.00664 0.00236
O15 0.00284 0.00181 -0.00467
O16 -0.00242 0.00014 -0.00161
O17 0.00333 -0.02307 0.01383
O18 -0.04430 -0.08646 0.05121
O19 -0.00186 -0.00589 0.00295
O20 0.00316 0.00329 0.00024
O21 0.00587 0.00243 0.00447
O22 -0.00194 -0.00148 -0.00413
O23 0.00615 -0.00038 0.00444
O24 -0.00114 0.01157 0.00216
O25 -0.00681 0.02189 -0.00478
O26 0.00044 0.00000 0.00106
O27 0.01506 -0.08800 -0.03460
O28 -0.00450 0.01460 0.00018
Al1 -0.00257 -0.00293 0.00196
Al2 -0.00911 -0.02399 -0.01423
Al3 -0.01544 0.01463 -0.00735
Al4 -0.06030 0.32226 -0.01885
Al5 0.00529 -0.00436 0.00651
Al6 -0.00099 -0.01541 0.00964
Al7 -0.02727 0.01910 -0.01381
Al8 0.05555 -0.02612 -0.00263
Al9 -0.00543 0.03971 -0.00040
Al10 -0.00025 0.00325 0.00236
Al11 -0.00767 -0.03048 0.00996
Al12 -0.00146 -0.01040 0.00257
Al13 -0.00043 -0.00099 -0.00439
Al14 0.00207 0.00939 0.00381
Al15 -0.01651 -0.05965 0.00770
Al16 0.05403 -0.02955 0.01125
Sc1 -0.00465 0.00974 0.00014
Y1 0.00330 -0.00530 0.00067
Hg1 0.00113 -0.00353 -0.00774
Hg2 0.00234 0.00739 0.00283

Al4 moved by -0.00174 -0.00203 0.01476
O1 -0.00695 -0.00347 -0.00776
O2 -0.00177 -0.00077 -0.00469
O3 -0.00193 0.00566 0.00699
O4 -0.00098 -0.00270 0.01090
O5 -0.00228 -0.00045 -0.00363
O6 0.02303 -0.00533 0.04314
O7 0.02269 0.03137 -0.01267
O8 0.00194 -0.00331 -0.00858
O9 -0.00453 0.00403 -0.00912
O10 0.01058 -0.01011 0.05380
O11 0.00416 0.00095 -0.00814
O12 -0.00115 0.00078 0.00663
O13 -0.00165 -0.00309 0.01070
O14 -0.00171 -0.00137 0.01075
O15 0.00494 0.00206 -0.00946
O16 -0.00262 0.00293 -0.00734
O17 0.00077 -0.01064 0.02903
O18 -0.05570 -0.07512 0.08938
O19 0.00381 -0.00098 -0.00995
O20 0.00446 0.00348 0.00761
O21 -0.00339 -0.00402 0.01025
O22 -0.00249 0.00115 -0.00699
O23 0.00501 -0.00240 -0.00094
O24 0.00353 0.00477 0.00926
O25 -0.00843 0.00303 0.00803
O26 -0.00026 -0.00165 -0.00384
O27 -0.00670 0.01735 0.04834
O28 0.00484 0.00665 0.00434
Al1 -0.00362 -0.00076 0.00963
Al2 0.01244 0.01646 0.01095
Al3 -0.02329 0.00398 -0.03094
Al4 0.03370 0.06049 -0.25931
Al5 0.00615 -0.00953 0.00895
Al6 0.00275 -0.01544 0.01367
Al7 -0.01741 0.00997 -0.04658
Al8 -0.01504 0.00485 -0.03758
Al9 0.00244 -0.00020 0.08244
Al10 -0.00363 0.00021 0.01139
Al11 -0.00337 -0.02854 0.01103
Al12 -0.00369 -0.00270 -0.01422
Al13 -0.00342 0.00186 0.01057
Al14 0.00798 0.00662 0.00799
Al15 0.00937 -0.00846 -0.03100
Al16 -0.00601 -0.00659 -0.03153
Sc1 0.01460 0.00698 0.00968
Y1 0.00272 -0.00276 0.00308
Hg1 -0.00184 0.00081 0.00535
Hg2 0.00186 0.00395 0.01051

Al4 moved by 0.00174 0.00203 -0.01476
O1 0.00596 0.00312 0.01098
O2 -0.00288 0.00109 0.00507
O3 0.00047 -0.00523 -0.00726
O4 0.00222 0.00085 -0.01213
O5 -0.00015 -0.00039 0.00271
O6 -0.02274 0.00562 -0.04702
O7 -0.02135 -0.03205 0.01088
O8 -0.00121 0.00323 0.00896
O9 0.00526 -0.00366 0.01546
O10 -0.01645 0.00841 -0.05314
O11 -0.00506 -0.00404 0.00443
O12 0.00305 0.00196 -0.01154
O13 0.00069 0.00455 -0.01228
O14 0.00103 0.00213 -0.00981
O15 -0.00221 -0.00303 0.00728
O16 -0.00030 0.00175 0.00770
O17 0.00060 0.01132 -0.02897
O18 0.05030 0.06917 -0.08561
O19 -0.00372 0.00089 0.01192
O20 -0.00403 -0.00341 -0.00759
O21 0.00274 0.00355 -0.01028
O22 0.00209 -0.00028 0.00515
O23 0.00806 -0.00511 0.01211
O24 -0.00378 -0.00447 -0.00792
O25 0.00565 -0.00455 -0.01066
O26 0.00044 0.00031 0.00461
O27 0.00642 -0.01465 -0.05016
O28 -0.00534 -0.00521 -0.00633
Al1 -0.00095 0.00110 -0.00489
Al2 -0.01105 -0.01545 -0.01030
Al3 0.02183 -0.00435 0.03205
Al4 -0.02661 -0.05396 0.26395
Al5 -0.00492 0.00800 -0.00937
Al6 -0.00676 0.01542 -0.01203
Al7 0.01828 -0.01157 0.04656
Al8 0.01646 -0.00316 0.03855
Al9 -0.00094 0.00035 -0.08731
Al10 0.00304 0.00019 -0.01401
Al11 -0.00228 0.02941 -0.02121
Al12 0.00358 0.00448 0.01557
Al13 -0.00029 -0.00275 -0.01239
Al14 -0.00618 -0.00575 -0.00657
Al15 -0.01030 0.00894 0.03441
Al16 0.00634 0.00476 0.03887
Sc1 -0.01251 -0.01085 -0.00869
Y1 0.00141 0.00367 -0.00607
Hg1 -0.00073 -0.00187 -0.00712
Hg2 0.00675 0.00150 -0.01651

Al5 moved by 0.01500 0.00000 0.00001
O1 0.00992 0.00911 0.00340
O2 -0.00195 0.00095 -0.00336
O3 0.04492 -0.00105 -0.01112
O4 -0.00848 -0.00065 0.00457
O5 0.03867 -0.02291 0.01919
O6 -0.00353 -0.00008 -0.00303
O7 -0.01974 0.00123 -0.01009
O8 -0.00235 -0.00961 0.00673
O9 0.13261 -0.02284 -0.04421
O10 0.01857 0.01274 -0.01218
O11 0.00144 -0.00003 -0.00090
O12 0.01455 -0.00883 -0.01628
O13 0.00445 -0.00601 0.00756
O14 -0.00352 -0.00677 0.00736
O15 -0.01854 0.00128 -0.00243
O16 -0.00302 0.00148 -0.00790
O17 -0.00170 -0.00067 0.00025
O18 0.00002 0.00292 -0.00242
O19 -0.01316 0.00127 0.00339
O20 -0.00023 -0.00072 0.00169
O21 0.00490 0.00649 0.00249
O22 0.05989 0.03752 0.02832
O23 0.00371 -0.00619 0.00527
O24 -0.01271 -0.00057 0.00035
O25 -0.00516 -0.00319 -0.00541
O26 -0.00447 -0.00495 -0.00198
O27 -0.00258 0.00383 -0.00656
O28 0.00955 0.00545 0.00717
Al1 0.00897 -0.01519 0.01860
Al2 -0.02092 0.01591 -0.01125
Al3 0.02638 0.01495 -0.01622
Al4 0.00610 -0.00410 0.00651
Al5 -0.36000 0.00566 0.03828
Al6 0.06055 0.02097 -0.00046
Al7 -0.00989 -0.00401 -0.00050
Al8 0.00837 0.00433 -0.00028
Al9 0.02785 -0.03722 0.00306
Al10 0.03151 0.00900 0.01964
Al11 -0.00446 0.00003 -0.00496
Al12 0.00900 -0.02040 -0.01512
Al13 0.00557 0.00168 -0.00143
Al14 -0.01217 0.01994 -0.00856
Al15 0.01878 0.00129 0.01451
Al16 -0.04040 -0.00048 0.00431
Sc1 0.00020 -0.00168 0.00085
Y1 0.00273 0.00036 0.00081
Hg1 -0.00037 0.00124 -0.00229
Hg2 0.00007 -0.00146 -0.01527

Al5 moved by -0.01500 0.00000 -0.00001
O1 -0.01087 -0.00937 -0.00017
O2 -0.00274 -0.00067 0.00368
O3 -0.04935 0.00201 0.01439
O4 0.00962 -0.00124 -0.00570
O5 -0.04056 0.02176 -0.01995
O6 0.00443 0.00022 -0.00024
O7 0.02125 -0.00161 0.00855
O8 0.00309 0.00944 -0.00625
O9 -0.12041 0.02014 0.04443
O10 -0.02191 -0.01504 0.01467
O11 -0.00232 -0.00306 -0.00291
O12 -0.01146 0.01215 0.01214
O13 -0.00550 0.00748 -0.00917
O14 0.00286 0.00757 -0.00637
O15 0.02140 -0.00228 0.00037
O16 0.00013 0.00324 0.00822
O17 0.00255 0.00302 0.00201
O18 -0.00049 -0.00292 0.00274
O19 0.01326 -0.00142 -0.00143
O20 0.00066 0.00085 -0.00168
O21 -0.00558 -0.00697 -0.00246
O22 -0.06180 -0.03979 -0.03213
O23 0.00937 -0.00133 0.00590
O24 0.01251 0.00091 0.00097
O25 0.00239 0.00162 0.00276
O26 0.00458 0.00354 0.00274
O27 0.00242 -0.00174 0.00482
O28 -0.01001 -0.00404 -0.00922
Al1 -0.01332 0.01578 -0.01401
Al2 0.02201 -0.01510 0.01183
Al3 -0.02800 -0.01529 0.01727
Al4 -0.00620 0.00374 -0.00512
Al5 0.35138 -0.00135 -0.03462
Al6 -0.06367 -0.02076 0.00222
Al7 0.01036 0.00226 0.00052
Al8 -0.00669 -0.00290 0.00104
Al9 -0.02606 0.03702 -0.00585
Al10 -0.03220 -0.00893 -0.02256
Al11 -0.00106 0.00107 -0.00515
Al12 -0.00915 0.02220 0.01651
Al13 -0.00923 -0.00249 -0.00045
Al14 0.01407 -0.01899 0.00987
Al15 -0.01959 -0.00060 -0.01126
Al16 0.04042 -0.00117 0.00250
Sc1 0.00180 -0.00217 0.00039
Y1 0.00140 0.00056 -0.00371
Hg1 -0.00225 -0.00232 0.00051
Hg2 0.00854 0.00694 0.00929

Al5 moved by -0.00192 0.01488 0.00000
O1 0.00337 -0.02390 -0.00068
O2 0.00173 0.00092 0.01003
O3 -0.00759 0.03314 0.00416
O4 0.00232 0.00116 -0.00275
O5 -0.03271 0.13501 -0.05964
O6 0.00070 0.00078 -0.00006
O7 0.00552 0.00767 0.00413
O8 -0.00899 -0.00491 0.00621
O9 -0.03763 0.04360 0.02004
O10 0.01113 -0.01764 0.03860
O11 -0.00083 -0.00303 -0.00261
O12 -0.02131 0.02407 -0.01922
O13 -0.00686 0.00635 0.00186
O14 -0.00580 -0.00668 0.00727
O15 0.01043 0.01244 0.00029
O16 -0.00293 0.00382 -0.00858
O17 0.00404 -0.00875 0.00111
O18 0.00153 -0.00811 0.00734
O19 -0.00381 -0.00454 -0.00099
O20 0.00052 -0.00347 -0.00054
O21 0.00268 -0.01950 -0.00688
O22 0.03130 0.08211 0.02793
O23 0.00770 -0.00442 0.00606
O24 -0.00465 -0.00320 -0.00161
O25 -0.00212 -0.00448 -0.00542
O26 0.00417 -0.01400 0.00117
O27 0.00250 0.01268 0.00087
O28 0.00043 -0.00059 -0.00697
Al1 -0.03528 0.01116 -0.02133
Al2 0.02256 0.07448 0.01178
Al3 0.00012 -0.01130 -0.00446
Al4 -0.01701 0.00179 -0.01058
Al5 0.05247 -0.36464 -0.01535
Al6 0.00912 -0.01816 -0.01031
Al7 0.00989 0.01735 -0.00873
Al8 0.00218 0.00932 -0.00101
Al9 -0.03501 0.02038 0.00287
Al10 0.01727 -0.01161 0.01124
Al11 -0.00367 0.00529 -0.00318
Al12 -0.00771 0.00652 0.01410
Al13 -0.00172 0.00834 -0.00225
Al14 0.01038 0.05877 0.00146
Al15 0.01001 -0.00646 0.01272
Al16 0.00445 -0.03494 0.00357
Sc1 0.00165 -0.00937 -0.00126
Y1 0.00238 0.00579 -0.00054
Hg1 0.00149 -0.00177 -0.00706
Hg2 0.00155 0.00253 0.00726

Al5 moved by 0.00192 -0.01488 0.00000
O1 -0.00449 0.02366 0.00398
O2 -0.00638 -0.00063 -0.00968
O3 0.00644 -0.03281 -0.00463
O4 -0.00117 -0.00304 0.00166
O5 0.02676 -0.12398 0.05149
O6 0.00019 -0.00068 -0.00319
O7 -0.00399 -0.00817 -0.00545
O8 0.00958 0.00490 -0.00574
O9 0.03883 -0.04278 -0.01413
O10 -0.01484 0.01482 -0.03628
O11 -0.00005 -0.00004 -0.00118
O12 0.02354 -0.02048 0.01478
O13 0.00587 -0.00496 -0.00348
O14 0.00527 0.00741 -0.00630
O15 -0.00759 -0.01332 -0.00249
O16 0.00006 0.00088 0.00888
O17 -0.00330 0.01111 0.00112
O18 -0.00202 0.00817 -0.00711
O19 0.00388 0.00433 0.00293
O20 -0.00006 0.00361 0.00053
O21 -0.00327 0.01900 0.00674
O22 -0.03547 -0.08501 -0.03280
O23 0.00539 -0.00310 0.00512
O24 0.00445 0.00364 0.00299
O25 -0.00065 0.00294 0.00279
O26 -0.00400 0.01263 -0.00036
O27 -0.00274 -0.01069 -0.00266
O28 -0.00086 0.00208 0.00500
Al1 0.03057 -0.01073 0.02586
Al2 -0.02065 -0.07235 -0.01092
Al3 -0.00164 0.01123 0.00514
Al4 0.01718 -0.00212 0.01202
Al5 -0.04538 0.35390 0.02591
Al6 -0.01326 0.01773 0.01206
Al7 -0.00957 -0.01917 0.00896
Al8 -0.00050 -0.00795 0.00177
Al9 0.03729 -0.02006 -0.00570
Al10 -0.01780 0.01200 -0.01378
Al11 -0.00184 -0.00424 -0.00692
Al12 0.00749 -0.00496 -0.01271
Al13 -0.00196 -0.00914 0.00038
Al14 -0.00909 -0.05861 -0.00033
Al15 -0.01081 0.00711 -0.00961
Al16 -0.00459 0.03356 0.00323
Sc1 0.00036 0.00552 0.00249
Y1 0.00174 -0.00487 -0.00238
Hg1 -0.00410 0.00067 0.00529
Hg2 0.00707 0.00301 -0.01320

Al5 moved by -0.00174 -0.00203 0.01476
O1 0.00131 0.00171 0.01303
O2 -0.00501 -0.00011 -0.01202
O3 -0.03033 0.00198 0.05165
O4 0.00706 -0.00085 -0.01168
O5 0.01676 -0.06153 0.06709
O6 0.00000 0.00070 -0.00441
O7 0.00687 0.00148 0.01471
O8 0.00375 0.00329 0.00842
O9 -0.05240 0.00838 0.05746
O10 -0.01922 0.03137 -0.01032
O11 0.00007 -0.00415 -0.00749
O12 -0.01266 -0.01195 0.02553
O13 0.00527 0.00643 -0.01835
O14 0.00340 0.00535 0.00791
O15 -0.00382 0.00060 0.00150
O16 -0.00138 0.00284 -0.00858
O17 -0.00308 0.00354 0.00777
O18 -0.00177 0.00601 -0.01124
O19 -0.00049 -0.00443 0.00184
O20 0.00096 -0.00014 -0.00406
O21 -0.00096 0.00066 0.01236
O22 0.01543 0.01291 0.04444
O23 0.00704 -0.00144 0.00084
O24 -0.00148 -0.00419 0.00360
O25 -0.00286 -0.00332 -0.00742
O26 -0.00396 0.00016 -0.00081
O27 -0.00422 -0.00004 -0.01151
O28 -0.00359 -0.00626 -0.01698
Al1 0.02016 -0.01331 0.01740
Al2 -0.01185 -0.00354 -0.04056
Al3 -0.02373 -0.01846 0.01178
Al4 0.01624 -0.00474 0.01170
Al5 0.07921 0.02959 -0.29445
Al6 -0.00966 -0.01135 -0.03533
Al7 -0.00967 -0.01529 0.01104
Al8 0.00151 0.00243 0.00295
Al9 0.00376 0.00949 -0.03654
Al10 0.01441 0.00601 0.00880
Al11 -0.00288 0.00102 0.00787
Al12 -0.01064 0.02459 0.01523
Al13 -0.00057 0.00018 0.00097
Al14 -0.00425 -0.00102 -0.03106
Al15 0.00776 0.00111 0.01036
Al16 0.00941 0.00134 0.09221
Sc1 -0.00008 -0.00296 0.02133
Y1 0.00335 0.00104 0.01071
Hg1 -0.00542 -0.00452 0.00873
Hg2 0.00231 0.00939 0.01350

Al5 moved by 0.00174 0.00203 -0.01476
O1 -0.00229 -0.00208 -0.00973
O2 0.00038 0.00038 0.01232
O3 0.02452 -0.00067 -0.04729
O4 -0.00589 -0.00104 0.01060
O5 -0.02063 0.06495 -0.06928
O6 0.00091 -0.00057 0.00119
O7 -0.00531 -0.00195 -0.01605
O8 -0.00304 -0.00334 -0.00800
O9 0.05619 -0.00884 -0.05168
O10 0.01538 -0.03358 0.01333
O11 -0.00092 0.00109 0.00368
O12 0.01502 0.01508 -0.02935
O13 -0.00625 -0.00495 0.01670
O14 -0.00399 -0.00455 -0.00685
O15 0.00658 -0.00151 -0.00377
O16 -0.00147 0.00188 0.00886
O17 0.00385 -0.00114 -0.00545
O18 0.00127 -0.00597 0.01154
O19 0.00058 0.00422 0.00004
O20 -0.00051 0.00027 0.00410
O21 0.00029 -0.00111 -0.01233
O22 -0.01608 -0.01232 -0.04589
O23 0.00600 -0.00613 0.01029
O24 0.00129 0.00460 -0.00220
O25 0.00009 0.00177 0.00482
O26 0.00408 -0.00154 0.00153
O27 0.00397 0.00206 0.00979
O28 0.00312 0.00765 0.01495
Al1 -0.02485 0.01380 -0.01251
Al2 0.01310 0.00423 0.04114
Al3 0.02194 0.01817 -0.01098
Al4 -0.01611 0.00440 -0.01029
Al5 -0.07449 -0.03563 0.28692
Al6 0.00552 0.01102 0.03708
Al7 0.01003 0.01340 -0.01093
Al8 0.00017 -0.00104 -0.00224
Al9 -0.00235 -0.00896 0.03364
Al10 -0.01508 -0.00569 -0.01123
Al11 -0.00260 0.00007 -0.01798
Al12 0.01037 -0.02277 -0.01391
Al13 -0.00309 -0.00097 -0.00274
Al14 0.00606 0.00201 0.03219
Al15 -0.00860 -0.00043 -0.00728
Al16 -0.00923 -0.00278 -0.08285
Sc1 0.00204 -0.00088 -0.02010
Y1 0.00075 -0.00012 -0.01360
Hg1 0.00287 0.00352 -0.01054
Hg2 0.00633 -0.00400 -0.01954

Al6 moved by 0.01500 0.00000 0.00001
O1 -0.00490 -0.00439 0.00257
O2 -0.00875 -0.00420 0.00735
O3 -0.01900 -0.00047 -0.00330
O4 -0.00131 0.00276 -0.00647
O5 -0.02445 0.00019 -0.00947
O6 0.00137 0.00180 -0.00310
O7 0.03677 0.00479 -0.00135
O8 0.04541 -0.03085 0.01126
O9 0.05742 0.02175 0.01722
O10 -0.00415 -0.00799 0.00727
O11 -0.00314 -0.00284 -0.00333
O12 -0.00743 0.00042 0.02800
O13 -0.00483 0.00049 -0.00168
O14 -0.00345 -0.00162 -0.00037
O15 0.05699 -0.00389 -0.02637
O16 -0.00560 0.00761 0.00512
O17 0.00569 0.00828 0.00520
O18 0.00021 -0.00098 0.00072
O19 0.01006 0.00982 -0.00017
O20 -0.00432 -0.00286 -0.00470
O21 -0.00938 0.00019 0.00082
O22 -0.01423 0.00329 -0.00403
O23 0.01085 0.00002 0.00319
O24 0.03454 -0.00193 -0.00538
O25 0.00775 0.00094 -0.00450
O26 0.00066 -0.00838 0.00185
O27 0.00659 -0.00449 0.00251
O28 -0.00648 0.00174 0.00225
Al1 0.03355 0.02337 -0.01197
Al2 0.02816 -0.03434 0.00036
Al3 0.00833 -0.00901 0.01127
Al4 -0.00913 -0.00231 0.00411
Al5 0.06232 0.01823 0.00195
Al6 -0.26397 0.00842 -0.01004
Al7 0.00629 0.00162 -0.00097
Al8 -0.00761 0.01209 0.00577
Al9 -0.02052 0.01427 -0.01367
Al10 0.01270 -0.03255 -0.01245
Al11 -0.00479 -0.00167 -0.00535
Al12 0.02134 0.00341 0.01308
Al13 -0.01604 -0.00350 0.00041
Al14 0.01070 0.00264 0.00231
Al15 -0.04035 -0.00422 -0.00656
Al16 0.01530 0.01110 -0.00801
Sc1 0.00530 -0.00345 -0.00228
Y1 0.00297 0.00167 -0.00136
Hg1 -0.00364 -0.00069 0.00554
Hg2 0.00616 0.00572 0.00681

Al6 moved by -0.01500 0.00000 -0.00001
O1 0.00380 0.00398 0.00069
O2 0.00412 0.00454 -0.00698
O3 0.01755 0.00092 0.00290
O4 0.00258 -0.00466 0.00533
O5 0.02209 -0.00111 0.00869
O6 -0.00045 -0.00171 -0.00006
O7 -0.03521 -0.00521 -0.00007
O8 -0.04470 0.03187 -0.01134
O9 -0.05977 -0.02476 -0.01284
O10 0.00042 0.00580 -0.00487
O11 0.00226 -0.00025 -0.00047
O12 0.00759 0.00246 -0.03224
O13 0.00381 0.00100 0.00005
O14 0.00289 0.00240 0.00135
O15 -0.04951 0.00192 0.01969
O16 0.00275 -0.00295 -0.00478
O17 -0.00493 -0.00598 -0.00290
O18 -0.00071 0.00102 -0.00046
O19 -0.00992 -0.00988 0.00208
O20 0.00481 0.00303 0.00479
O21 0.00875 -0.00071 -0.00088
O22 0.01382 -0.00237 0.00230
O23 0.00225 -0.00753 0.00793
O24 -0.03418 0.00301 0.00764
O25 -0.01057 -0.00254 0.00182
O26 -0.00042 0.00697 -0.00103
O27 -0.00683 0.00660 -0.00427
O28 0.00602 -0.00032 -0.00429
Al1 -0.03796 -0.02297 0.01627
Al2 -0.02697 0.03604 0.00033
Al3 -0.01007 0.00858 -0.01041
Al4 0.00925 0.00203 -0.00281
Al5 -0.06190 -0.02031 -0.00248
Al6 0.25991 -0.00612 0.01777
Al7 -0.00593 -0.00339 0.00106
Al8 0.00934 -0.01072 -0.00509
Al9 0.02229 -0.01373 0.01096
Al10 -0.01329 0.03285 0.00962
Al11 -0.00073 0.00276 -0.00473
Al12 -0.02156 -0.00150 -0.01160
Al13 0.01220 0.00252 -0.00216
Al14 -0.00891 -0.00180 -0.00094
Al15 0.03983 0.00475 0.00926
Al16 -0.01532 -0.01273 0.01546
Sc1 -0.00330 -0.00043 0.00349
Y1 0.00116 -0.00073 -0.00160
Hg1 0.00111 -0.00038 -0.00728
Hg2 0.00246 -0.00023 -0.01278

Al6 moved by -0.00192 0.01488 0.00000
O1 0.00311 -0.01303 0.00063
O2 -0.00138 0.00465 -0.00079
O3 0.00608 0.00734 0.00224
O4 0.00208 0.01176 0.00001
O5 0.00729 0.00958 0.00256
O6 0.00301 -0.00780 0.00620
O7 -0.00688 0.02457 0.00865
O8 -0.03476 0.09943 -0.03599
O9 0.01198 0.05364 0.01395
O10 -0.00861 -0.00577 0.00687
O11 -0.00020 -0.00176 -0.00249
O12 0.00961 0.03411 -0.01335
O13 -0.00080 0.00064 0.00065
O14 0.00231 -0.00979 0.00062
O15 -0.01005 0.03749 0.00808
O16 -0.00003 0.00044 -0.00154
O17 0.00237 -0.02000 -0.00429
O18 -0.00015 -0.00297 0.00097
O19 0.00227 -0.02112 -0.00514
O20 -0.00201 -0.00538 -0.00524
O21 -0.00261 -0.00420 -0.00076
O22 -0.00321 -0.00463 -0.00194
O23 0.00664 -0.00616 0.01356
O24 -0.00317 0.03232 -0.00377
O25 0.00131 -0.00260 -0.00694
O26 -0.00814 -0.00610 0.00436
O27 -0.00604 0.00632 0.00378
O28 0.00111 0.00225 -0.00261
Al1 0.00037 -0.01302 -0.00449
Al2 -0.04131 0.02058 0.01574
Al3 -0.02500 0.00499 -0.01825
Al4 0.00917 0.01646 -0.01208
Al5 0.01350 -0.01839 -0.01146
Al6 0.04187 -0.32791 0.02562
Al7 0.00158 0.00580 -0.00137
Al8 -0.00008 0.02406 0.01357
Al9 0.01967 0.07015 0.00306
Al10 -0.01421 0.01137 0.01392
Al11 -0.00606 0.00173 -0.00575
Al12 0.01282 -0.00644 0.00890
Al13 0.00771 0.03701 -0.02346
Al14 0.00289 0.01219 0.00314
Al15 0.00203 -0.03749 0.00518
Al16 -0.00141 -0.00936 0.00646
Sc1 -0.00083 -0.00358 -0.00120
Y1 0.00428 0.00055 -0.00114
Hg1 -0.00385 -0.00680 -0.01333
Hg2 0.00569 0.00489 0.00871

Al6 moved by 0.00192 -0.01488 0.00000
O1 -0.00413 0.01266 0.00264
O2 -0.00325 -0.00430 0.00109
O3 -0.00752 -0.00699 -0.00247
O4 -0.00089 -0.01368 -0.00125
O5 -0.00962 -0.01036 -0.00347
O6 -0.00210 0.00789 -0.00941
O7 0.00944 -0.02901 -0.00725
O8 0.03103 -0.09031 0.03121
O9 -0.01372 -0.05547 -0.00902
O10 0.00497 0.00349 -0.00446
O11 -0.00067 -0.00133 -0.00130
O12 -0.00786 -0.03116 0.00850
O13 -0.00024 0.00081 -0.00225
O14 -0.00297 0.01055 0.00033
O15 0.01271 -0.03833 -0.01027
O16 -0.00283 0.00421 0.00188
O17 -0.00153 0.02228 0.00645
O18 -0.00032 0.00301 -0.00071
O19 -0.00219 0.02110 0.00720
O20 0.00248 0.00555 0.00533
O21 0.00195 0.00378 0.00072
O22 0.00279 0.00542 0.00019
O23 0.00649 -0.00132 -0.00235
O24 0.00356 -0.03091 0.00627
O25 -0.00410 0.00105 0.00431
O26 0.00820 0.00477 -0.00353
O27 0.00589 -0.00428 -0.00553
O28 -0.00158 -0.00082 0.00064
Al1 -0.00502 0.01310 0.00927
Al2 0.04203 -0.01948 -0.01499
Al3 0.02353 -0.00531 0.01915
Al4 -0.00916 -0.01677 0.01353
Al5 -0.01205 0.01709 0.01097
Al6 -0.03961 0.32411 -0.02087
Al7 -0.00119 -0.00760 0.00145
Al8 0.00189 -0.02265 -0.01264
Al9 -0.01873 -0.07101 -0.00579
Al10 0.01381 -0.01077 -0.01676
Al11 0.00053 -0.00067 -0.00437
Al12 -0.01298 0.00822 -0.00765
Al13 -0.01152 -0.03765 0.02125
Al14 -0.00104 -0.01133 -0.00177
Al15 -0.00288 0.03816 -0.00253
Al16 0.00143 0.00786 0.00079
Sc1 0.00283 -0.00028 0.00246
Y1 -0.00014 0.00039 -0.00182
Hg1 0.00128 0.00570 0.01161
Hg2 0.00292 0.00059 -0.01467

Al6 moved by -0.00174 -0.00203 0.01476
O1 -0.00394 0.00086 0.00946
O2 0.00106 0.00246 -0.01379
O3 -0.00022 0.00404 0.00268
O4 -0.00465 0.00232 -0.01589
O5 0.00634 0.00093 0.01330
O6 -0.00217 0.00298 -0.01079
O7 0.00433 -0.00351 0.03311
O8 0.00726 -0.03983 0.05080
O9 0.00493 0.00447 0.04555
O10 0.00269 0.00393 0.00647
O11 -0.00113 -0.00373 -0.00620
O12 0.03073 -0.00435 0.01028
O13 -0.00073 0.00141 -0.00793
O14 -0.00566 -0.00025 0.00373
O15 -0.02441 -0.00071 0.04618
O16 0.00230 -0.00029 -0.01016
O17 0.00428 0.00638 0.01036
O18 0.00086 0.00079 -0.00454
O19 -0.00166 -0.00179 0.00749
O20 -0.00308 -0.00386 -0.01052
O21 -0.00271 -0.00505 0.00613
O22 0.00418 -0.00580 0.00720
O23 0.00641 -0.00079 -0.00449
O24 -0.00311 -0.00588 0.02663
O25 0.00114 -0.00514 -0.01514
O26 0.00695 0.00799 0.00230
O27 0.00432 0.00562 -0.01275
O28 0.00095 -0.00079 -0.01126
Al1 -0.02990 -0.02062 0.01211
Al2 0.00397 0.01453 -0.04109
Al3 0.01891 -0.00987 0.01409
Al4 -0.00765 -0.01189 0.01256
Al5 -0.01056 -0.01215 -0.03703
Al6 0.01156 0.06418 -0.28348
Al7 0.00177 0.00050 0.00445
Al8 -0.00158 0.01670 0.01024
Al9 -0.01136 -0.01236 -0.03868
Al10 -0.01463 0.02905 0.00495
Al11 -0.00523 0.00079 0.00889
Al12 0.01574 0.00312 0.01222
Al13 -0.00518 -0.02363 0.01300
Al14 0.00127 0.00203 -0.01854
Al15 -0.00518 0.00631 0.09388
Al16 -0.01035 -0.01078 0.01931
Sc1 0.00249 -0.00290 0.02303
Y1 0.00317 -0.00017 0.01446
Hg1 0.00282 -0.00259 0.01668
Hg2 0.00458 0.00735 0.00081

Al6 moved by 0.00174 0.00203 -0.01476
O1 0.00286 -0.00126 -0.00620
O2 -0.00571 -0.00214 0.01410
O3 -0.00116 -0.00364 -0.00289
O4 0.00583 -0.00421 0.01470
O5 -0.00880 -0.00175 -0.01418
O6 0.00309 -0.00287 0.00765
O7 -0.00203 0.00058 -0.03230
O8 -0.00765 0.04225 -0.05103
O9 -0.00408 -0.00389 -0.03890
O10 -0.00637 -0.00617 -0.00397
O11 0.00026 0.00066 0.00241
O12 -0.02967 0.00704 -0.01370
O13 -0.00031 0.00006 0.00637
O14 0.00504 0.00100 -0.00272
O15 0.03168 -0.00119 -0.05194
O16 -0.00516 0.00497 0.01046
O17 -0.00348 -0.00406 -0.00806
O18 -0.00134 -0.00076 0.00483
O19 0.00182 0.00170 -0.00560
O20 0.00354 0.00402 0.01062
O21 0.00205 0.00456 -0.00612
O22 -0.00461 0.00664 -0.00897
O23 0.00669 -0.00673 0.01561
O24 0.00373 0.00737 -0.02354
O25 -0.00394 0.00352 0.01246
O26 -0.00678 -0.00938 -0.00157
O27 -0.00448 -0.00351 0.01102
O28 -0.00141 0.00222 0.00932
Al1 0.02556 0.02094 -0.00735
Al2 -0.00245 -0.01356 0.04155
Al3 -0.02045 0.00949 -0.01334
Al4 0.00771 0.01153 -0.01124
Al5 0.01204 0.01068 0.03632
Al6 -0.02036 -0.06522 0.28180
Al7 -0.00138 -0.00227 -0.00442
Al8 0.00331 -0.01523 -0.00952
Al9 0.01291 0.01295 0.03576
Al10 0.01411 -0.02871 -0.00754
Al11 -0.00030 0.00031 -0.01901
Al12 -0.01587 -0.00130 -0.01095
Al13 0.00136 0.02300 -0.01476
Al14 0.00055 -0.00119 0.01988
Al15 0.00423 -0.00544 -0.08842
Al16 0.01030 0.00922 -0.01203
Sc1 -0.00050 -0.00101 -0.02182
Y1 0.00096 0.00112 -0.01739
Hg1 -0.00545 0.00156 -0.01855
Hg2 0.00404 -0.00191 -0.00675

Al7 moved by 0.01500 0.00000 0.00001
O1 -0.00079 0.00198 0.00694
O2 -0.00096 0.00004 0.00341
O3 0.00856 0.00476 -0.00382
O4 -0.00299 -0.00456 -0.00108
O5 0.00001 0.00143 0.00162
O6 -0.02211 0.00190 0.00314
O7 -0.00976 0.00011 -0.00202
O8 -0.00250 0.00028 0.00069
O9 -0.00376 -0.00261 0.00816
O10 0.02640 -0.01546 0.01318
O11 0.01198 0.00328 -0.00492
O12 -0.00223 -0.00290 -0.00101
O13 0.03610 -0.00679 -0.00613
O14 0.01912 0.00099 -0.01159
O15 0.00053 -0.00061 -0.00089
O16 -0.00306 0.00195 0.00388
O17 -0.01766 0.00247 0.00597
O18 0.09079 -0.00377 0.03907
O19 -0.00384 -0.00047 -0.00001
O20 0.06641 0.03649 -0.02171
O21 0.03675 -0.00252 -0.00276
O22 0.00778 0.00523 -0.00300
O23 0.00309 -0.00303 0.00318
O24 -0.00604 -0.00823 -0.00584
O25 -0.01744 0.00094 0.00051
O26 0.00194 -0.00318 -0.00139
O27 -0.00601 -0.00893 -0.00391
O28 0.00808 0.01010 -0.00061
Al1 -0.00503 0.00067 -0.00062
Al2 0.00568 -0.00705 -0.00970
Al3 0.02526 -0.04030 0.00468
Al4 0.08877 0.03958 -0.00171
Al5 -0.00947 0.00779 -0.01029
Al6 0.00411 0.00208 0.00348
Al7 -0.37088 -0.04505 -0.02520
Al8 0.06759 0.02347 0.00624
Al9 0.01634 0.00189 -0.01109
Al10 0.00097 -0.00099 -0.00034
Al11 0.00530 -0.03112 0.01405
Al12 -0.02262 0.01717 0.01521
Al13 0.00222 0.00101 0.00152
Al14 -0.03568 0.00420 0.01189
Al15 0.01100 0.00399 -0.00005
Al16 -0.02079 0.01112 0.01620
Sc1 0.01028 -0.00947 -0.01448
Y1 0.00804 0.00890 -0.02030
Hg1 -0.00049 -0.00075 -0.00045
Hg2 0.00093 0.00398 0.00193

Al7 moved by -0.01500 0.00000 -0.00001
O1 -0.00015 -0.00232 -0.00370
O2 -0.00368 0.00025 -0.00308
O3 -0.00994 -0.00441 0.00356
O4 0.00415 0.00264 -0.00011
O5 -0.00243 -0.00230 -0.00257
O6 0.02310 -0.00192 -0.00646
O7 0.01135 -0.00060 0.00067
O8 0.00321 -0.00029 -0.00022
O9 0.00445 0.00302 -0.00188
O10 -0.02901 0.01402 -0.01139
O11 -0.01283 -0.00636 0.00109
O12 0.00414 0.00567 -0.00382
O13 -0.03731 0.00877 0.00489
O14 -0.02258 0.00027 0.01064
O15 0.00222 -0.00035 -0.00130
O16 0.00019 0.00273 -0.00355
O17 0.01838 -0.00011 -0.00353
O18 -0.08344 0.00260 -0.03285
O19 0.00395 0.00033 0.00195
O20 -0.06907 -0.04050 0.02410
O21 -0.03744 0.00215 0.00282
O22 -0.00816 -0.00440 0.00126
O23 0.00998 -0.00451 0.00797
O24 0.00578 0.00868 0.00724
O25 0.01462 -0.00247 -0.00322
O26 -0.00177 0.00186 0.00217
O27 0.00586 0.01090 0.00220
O28 -0.00849 -0.00860 -0.00137
Al1 0.00048 -0.00034 0.00539
Al2 -0.00450 0.00794 0.01023
Al3 -0.02701 0.04066 -0.00411
Al4 -0.08702 -0.03880 0.00315
Al5 0.01077 -0.00921 0.00977
Al6 -0.00810 -0.00229 -0.00177
Al7 0.36749 0.04568 0.01894
Al8 -0.06687 -0.02268 -0.00570
Al9 -0.01484 -0.00144 0.00826
Al10 -0.00161 0.00139 -0.00229
Al11 -0.01077 0.03210 -0.02395
Al12 0.02271 -0.01508 -0.01393
Al13 -0.00592 -0.00186 -0.00338
Al14 0.03768 -0.00346 -0.01014
Al15 -0.01180 -0.00338 0.00317
Al16 0.02064 -0.01291 -0.00893
Sc1 -0.00816 0.00576 0.01579
Y1 -0.00390 -0.00800 0.01738
Hg1 -0.00210 -0.00034 -0.00132
Hg2 0.00770 0.00152 -0.00799

Al7 moved by -0.00192 0.01488 0.00000
O1 0.00498 0.01233 -0.00171
O2 -0.00183 -0.00924 -0.00455
O3 0.00233 -0.01883 0.00523
O4 0.00463 -0.01642 0.00036
O5 0.00002 -0.00828 -0.00604
O6 0.01024 0.01056 -0.00181
O7 -0.00256 -0.00455 0.00094
O8 0.00046 -0.00094 -0.00106
O9 -0.00156 -0.00357 0.00786
O10 -0.01349 0.02234 0.00955
O11 0.00112 -0.00075 0.00492
O12 0.00181 -0.00939 -0.00190
O13 -0.00827 0.05991 0.01197
O14 -0.00259 0.03723 0.00470
O15 0.00083 -0.00273 -0.00155
O16 -0.00141 0.00925 -0.00194
O17 0.00465 0.01183 0.00007
O18 -0.01728 0.03878 -0.01633
O19 0.00117 0.00181 0.00207
O20 0.02492 0.06633 -0.01859
O21 -0.00476 0.03600 -0.00491
O22 0.00182 -0.00019 0.00465
O23 0.00607 -0.00595 0.00769
O24 -0.00810 -0.00794 -0.00451
O25 -0.00727 -0.00508 -0.00018
O26 -0.00300 0.00125 -0.00155
O27 -0.00660 -0.00618 -0.00531
O28 0.00389 -0.02107 0.00260
Al1 -0.00040 0.00332 0.00804
Al2 -0.02266 0.00587 0.01579
Al3 -0.04067 0.02209 -0.01651
Al4 0.02358 -0.02066 0.01386
Al5 -0.00112 0.01603 -0.01138
Al6 -0.00028 0.00663 0.00318
Al7 0.00520 -0.33603 0.00697
Al8 0.01749 -0.01826 0.01504
Al9 0.00968 -0.00887 -0.01353
Al10 -0.00191 0.00077 -0.00237
Al11 -0.01556 0.01050 -0.02110
Al12 0.01833 0.08100 0.00581
Al13 -0.00116 -0.00175 -0.00234
Al14 0.01038 -0.03623 0.00209
Al15 0.00061 0.01278 -0.00041
Al16 0.01465 0.06354 0.00490
Sc1 -0.01807 0.00380 0.02528
Y1 0.00892 0.00887 -0.01934
Hg1 -0.00220 0.00285 0.00013
Hg2 0.00491 -0.00273 -0.00473

Al7 moved by 0.00192 -0.01488 0.00000
O1 -0.00604 -0.01274 0.00500
O2 -0.00281 0.00952 0.00487
O3 -0.00369 0.01919 -0.00536
O4 -0.00338 0.01452 -0.00156
O5 -0.00244 0.00740 0.00510
O6 -0.00923 -0.01036 -0.00140
O7 0.00413 0.00415 -0.00232
O8 0.00025 0.00089 0.00150
O9 0.00223 0.00399 -0.00159
O10 0.01065 -0.02296 -0.00814
O11 -0.00200 -0.00238 -0.00871
O12 0.00002 0.01217 -0.00290
O13 0.00440 -0.05158 -0.00971
O14 0.00189 -0.03629 -0.00372
O15 0.00192 0.00179 -0.00065
O16 -0.00145 -0.00455 0.00230
O17 -0.00389 -0.00950 0.00217
O18 0.01657 -0.03846 0.01654
O19 -0.00108 -0.00194 -0.00016
O20 -0.02775 -0.06895 0.02050
O21 0.00498 -0.03978 0.00199
O22 -0.00217 0.00110 -0.00642
O23 0.00699 -0.00161 0.00347
O24 0.00792 0.00831 0.00590
O25 0.00444 0.00343 -0.00249
O26 0.00319 -0.00260 0.00232
O27 0.00631 0.00827 0.00360
O28 -0.00445 0.02268 -0.00471
Al1 -0.00418 -0.00299 -0.00329
Al2 0.02407 -0.00489 -0.01526
Al3 0.03836 -0.02223 0.01698
Al4 -0.02383 0.01995 -0.01250
Al5 0.00250 -0.01752 0.01079
Al6 -0.00368 -0.00685 -0.00146
Al7 0.00078 0.33147 -0.00853
Al8 -0.01559 0.01989 -0.01431
Al9 -0.00809 0.00921 0.01079
Al10 0.00127 -0.00039 -0.00026
Al11 0.01027 -0.00920 0.01121
Al12 -0.01914 -0.08069 -0.00479
Al13 -0.00254 0.00092 0.00052
Al14 -0.00863 0.03715 -0.00031
Al15 -0.00141 -0.01214 0.00354
Al16 -0.01425 -0.06415 0.00234
Sc1 0.02002 -0.00764 -0.02396
Y1 -0.00483 -0.00788 0.01638
Hg1 -0.00038 -0.00392 -0.00188
Hg2 0.00371 0.00820 -0.00135

Al7 moved by -0.00174 -0.00203 0.01476
O1 0.00617 -0.00025 -0.01038
O2 -0.00184 0.00059 -0.00654
O3 -0.00651 0.00154 0.01214
O4 0.00478 0.00112 0.00658
O5 -0.00112 -0.00383 -0.00814
O6 0.00130 -0.00138 0.01343
O7 0.00350 0.00587 0.00266
O8 0.00233 -0.00160 -0.00471
O9 0.00346 0.00335 -0.00654
O10 0.00264 0.00627 0.02982
O11 -0.00113 0.00071 -0.01243
O12 0.00627 0.00397 0.00066
O13 -0.00966 0.00801 0.04182
O14 -0.01662 -0.00264 0.03377
O15 0.00114 -0.00005 -0.00509
O16 0.00088 0.00176 -0.00841
O17 0.00453 -0.00280 0.01000
O18 0.03339 -0.01683 0.06029
O19 0.00039 0.00057 -0.00548
O20 -0.03886 -0.04097 0.05855
O21 -0.00892 -0.00346 0.04034
O22 -0.00333 0.00537 -0.01228
O23 0.00437 -0.00313 0.00009
O24 -0.00042 0.00135 0.01399
O25 0.00119 0.00539 0.00343
O26 -0.00311 -0.00314 -0.01047
O27 0.00192 0.00188 0.01283
O28 -0.00227 0.00581 0.00815
Al1 -0.00092 0.00230 0.01348
Al2 -0.01688 0.00993 0.01403
Al3 0.00724 -0.01749 -0.03375
Al4 -0.01553 0.01100 -0.04544
Al5 0.00176 -0.01297 0.01232
Al6 -0.00403 -0.00284 0.00434
Al7 0.02784 0.05684 -0.26786
Al8 -0.00237 0.01580 -0.04044
Al9 -0.01212 -0.00227 0.01327
Al10 0.00200 -0.00123 0.01079
Al11 0.01124 -0.01942 0.00667
Al12 0.01534 -0.00247 -0.04256
Al13 0.00031 0.00130 0.00925
Al14 0.01176 0.00286 0.08205
Al15 -0.00536 -0.00567 -0.01240
Al16 0.01311 -0.01118 -0.03177
Sc1 -0.01172 0.00607 0.01302
Y1 -0.00971 -0.01200 0.02007
Hg1 -0.00054 -0.00008 0.00260
Hg2 0.00406 0.00802 0.01431

Al7 moved by 0.00174 0.00203 -0.01476
O1 -0.00724 -0.00009 0.01363
O2 -0.00279 -0.00026 0.00691
O3 0.00514 -0.00117 -0.01240
O4 -0.00359 -0.00303 -0.00776
O5 -0.00130 0.00296 0.00717
O6 -0.00037 0.00150 -0.01670
O7 -0.00194 -0.00631 -0.00408
O8 -0.00163 0.00158 0.00513
O9 -0.00279 -0.00296 0.01275
O10 -0.00489 -0.00662 -0.02938
O11 0.00023 -0.00374 0.00856
O12 -0.00440 -0.00120 -0.00554
O13 0.00823 -0.00566 -0.04304
O14 0.01475 0.00374 -0.03442
O15 0.00162 -0.00091 0.00288
O16 -0.00372 0.00290 0.00878
O17 -0.00378 0.00516 -0.00778
O18 -0.03131 0.01650 -0.05888
O19 -0.00030 -0.00070 0.00738
O20 0.03653 0.03820 -0.05760
O21 0.00890 0.00109 -0.04248
O22 0.00300 -0.00454 0.01052
O23 0.00867 -0.00443 0.01109
O24 0.00020 -0.00095 -0.01263
O25 -0.00400 -0.00702 -0.00607
O26 0.00331 0.00182 0.01125
O27 -0.00212 0.00018 -0.01459
O28 0.00182 -0.00435 -0.01011
Al1 -0.00365 -0.00199 -0.00872
Al2 0.01826 -0.00906 -0.01337
Al3 -0.00870 0.01707 0.03468
Al4 0.01513 -0.01152 0.04697
Al5 -0.00041 0.01157 -0.01280
Al6 0.00007 0.00263 -0.00254
Al7 -0.02732 -0.05632 0.27293
Al8 0.00432 -0.01433 0.04128
Al9 0.01376 0.00270 -0.01596
Al10 -0.00266 0.00163 -0.01342
Al11 -0.01650 0.02048 -0.01692
Al12 -0.01545 0.00461 0.04393
Al13 -0.00401 -0.00215 -0.01107
Al14 -0.01042 -0.00223 -0.08262
Al15 0.00457 0.00630 0.01558
Al16 -0.01317 0.00939 0.03915
Sc1 0.01370 -0.00982 -0.01196
Y1 0.01364 0.01279 -0.02307
Hg1 -0.00201 -0.00100 -0.00438
Hg2 0.00458 -0.00243 -0.02018

Al8 moved by 0.01500 0.00000 0.00001
O1 -0.01450 -0.00088 -0.00493
O2 -0.00337 0.00354 0.00079
O3 -0.00442 -0.00261 -0.00009
O4 0.00660 0.00810 -0.00365
O5 -0.00411 -0.00069 -0.00018
O6 0.03830 0.00646 0.00171
O7 0.00870 0.01245 -0.00176
O8 0.00505 -0.00559 -0.00456
O9 -0.00050 0.00025 0.00114
O10 -0.01839 0.00131 0.00114
O11 -0.00529 -0.00251 -0.00610
O12 -0.00086 -0.00599 -0.00563
O13 -0.00228 -0.00828 -0.00725
O14 0.02624 -0.00202 -0.00341
O15 0.00267 0.00045 -0.00029
O16 0.00090 0.00149 0.00074
O17 0.07195 -0.00871 0.03001
O18 -0.01890 -0.00014 0.00429
O19 0.00552 0.00298 -0.00353
O20 0.05791 0.00054 0.01031
O21 -0.02332 0.00216 0.00881
O22 -0.00387 -0.00374 0.00527
O23 0.00620 -0.00513 0.01131
O24 0.03928 0.00126 0.00000
O25 0.03711 -0.00157 -0.00047
O26 0.00073 0.00093 0.00480
O27 -0.00167 -0.00158 -0.00072
O28 -0.01134 0.00246 -0.00341
Al1 -0.00105 -0.00109 0.00086
Al2 0.03023 0.01837 0.01850
Al3 -0.02056 0.01926 0.01109
Al4 0.03306 -0.05002 -0.01829
Al5 0.00816 0.00157 0.00162
Al6 -0.01038 -0.00214 -0.00286
Al7 0.06791 0.02474 0.00810
Al8 -0.33994 0.03971 -0.05377
Al9 0.00764 -0.02144 0.01705
Al10 -0.00418 -0.00048 -0.00362
Al11 0.01754 0.00504 -0.01556
Al12 0.03043 -0.04224 -0.00478
Al13 -0.00839 -0.00060 0.00070
Al14 0.02363 0.00188 -0.01958
Al15 -0.01961 0.02116 0.01073
Al16 0.00939 0.00115 0.00151
Sc1 -0.00492 -0.00398 -0.00068
Y1 -0.01864 -0.01050 0.01712
Hg1 0.00000 0.00046 -0.00022
Hg2 0.00526 0.00423 -0.00218

Al8 moved by -0.01500 0.00000 -0.00001
O1 0.01341 0.00047 0.00814
O2 -0.00127 -0.00321 -0.00043
O3 0.00309 0.00303 -0.00014
O4 -0.00532 -0.00993 0.00252
O5 0.00169 -0.00013 -0.00068
O6 -0.03740 -0.00657 -0.00508
O7 -0.00718 -0.01299 0.00033
O8 -0.00440 0.00557 0.00502
O9 0.00113 0.00016 0.00518
O10 0.01471 -0.00361 0.00134
O11 0.00445 -0.00055 0.00231
O12 0.00269 0.00886 0.00079
O13 0.00129 0.00965 0.00564
O14 -0.02483 0.00439 0.00309
O15 0.00009 -0.00142 -0.00194
O16 -0.00376 0.00319 -0.00036
O17 -0.07786 0.01379 -0.03269
O18 0.01850 0.00013 -0.00413
O19 -0.00543 -0.00312 0.00548
O20 -0.05183 -0.00168 -0.00651
O21 0.02256 -0.00260 -0.00870
O22 0.00351 0.00461 -0.00706
O23 0.00685 -0.00241 -0.00009
O24 -0.03947 -0.00087 0.00140
O25 -0.04086 -0.00100 -0.00099
O26 -0.00053 -0.00226 -0.00401
O27 0.00142 0.00362 -0.00103
O28 0.01087 -0.00101 0.00137
Al1 -0.00356 0.00140 0.00387
Al2 -0.02896 -0.01744 -0.01823
Al3 0.01875 -0.01971 -0.01029
Al4 -0.03334 0.05072 0.01984
Al5 -0.00690 -0.00307 -0.00217
Al6 0.00654 0.00200 0.00466
Al7 -0.06655 -0.02596 -0.00785
Al8 0.34091 -0.04098 0.05584
Al9 -0.00614 0.02183 -0.01984
Al10 0.00355 0.00088 0.00098
Al11 -0.02301 -0.00412 0.00560
Al12 -0.03030 0.04324 0.00613
Al13 0.00468 -0.00025 -0.00251
Al14 -0.02182 -0.00090 0.02075
Al15 0.01909 -0.02026 -0.00758
Al16 -0.00936 -0.00274 0.00580
Sc1 0.00681 0.00004 0.00182
Y1 0.02263 0.01147 -0.02017
Hg1 -0.00256 -0.00153 -0.00154
Hg2 0.00335 0.00127 -0.00381

Al8 moved by -0.00192 0.01488 0.00000
O1 0.00337 0.00125 0.00630
O2 0.00001 -0.00804 -0.00321
O3 0.00203 -0.01096 0.00008
O4 0.00482 -0.02789 0.00913
O5 -0.00184 -0.00045 -0.00232
O6 -0.00942 0.02434 -0.00271
O7 0.00331 -0.02650 0.00625
O8 -0.00579 0.00602 -0.00476
O9 0.00062 -0.00397 0.00319
O10 -0.00463 -0.00706 0.00169
O11 0.00229 0.00000 0.00034
O12 -0.01154 -0.00599 -0.00659
O13 -0.00991 -0.00512 -0.00543
O14 -0.01139 0.03380 0.00018
O15 0.00346 -0.00628 -0.00707
O16 -0.00287 0.00662 -0.00495
O17 -0.02515 0.04272 -0.01153
O18 0.00630 0.00989 -0.00462
O19 0.00029 -0.00032 0.00578
O20 -0.00950 0.03710 -0.00421
O21 0.00596 0.01325 -0.00473
O22 -0.00150 -0.00512 0.00328
O23 0.00519 -0.00591 0.01391
O24 -0.00606 0.02737 0.00716
O25 -0.00844 0.03264 0.00653
O26 0.00152 0.00376 0.00195
O27 0.00427 -0.01316 -0.00045
O28 -0.00324 -0.00335 -0.00072
Al1 -0.00462 -0.00095 0.00742
Al2 0.00167 -0.01650 -0.00078
Al3 0.01736 0.06872 -0.00872
Al4 -0.05345 0.02685 0.00427
Al5 0.00325 0.00804 0.00290
Al6 0.01038 0.02491 0.02209
Al7 0.01438 -0.02036 0.01465
Al8 0.08449 -0.33136 0.02515
Al9 -0.00664 0.01065 -0.01312
Al10 -0.00244 0.00496 -0.00211
Al11 0.01172 -0.00652 -0.01186
Al12 -0.04753 0.02152 -0.01019
Al13 -0.00269 -0.00722 -0.00361
Al14 0.00978 -0.01004 -0.01083
Al15 0.02173 0.08195 -0.01633
Al16 0.00187 0.01145 0.00025
Sc1 0.01040 0.02279 0.02437
Y1 -0.00543 -0.00128 -0.02195
Hg1 -0.00068 0.00211 -0.00002
Hg2 0.00421 0.00161 -0.00400

Al8 moved by 0.00192 -0.01488 0.00000
O1 -0.00445 -0.00162 -0.00312
O2 -0.00465 0.00831 0.00352
O3 -0.00344 0.01138 -0.00030
O4 -0.00365 0.02608 -0.01041
O5 -0.00058 -0.00041 0.00143
O6 0.00920 -0.01888 0.00260
O7 -0.00170 0.02594 -0.00752
O8 0.00653 -0.00613 0.00524
O9 0.00007 0.00439 0.00316
O10 0.00095 0.00487 0.00078
O11 -0.00314 -0.00307 -0.00410
O12 0.01353 0.00878 0.00178
O13 0.00878 0.00659 0.00383
O14 0.01178 -0.03183 0.00007
O15 -0.00072 0.00533 0.00488
O16 -0.00001 -0.00191 0.00526
O17 0.02517 -0.04030 0.01336
O18 -0.00672 -0.00981 0.00492
O19 -0.00018 0.00022 -0.00386
O20 0.01004 -0.03702 0.00435
O21 -0.00666 -0.01377 0.00467
O22 0.00113 0.00602 -0.00509
O23 0.00787 -0.00162 -0.00272
O24 0.00743 -0.03299 -0.00898
O25 0.00496 -0.03536 -0.00820
O26 -0.00133 -0.00511 -0.00119
O27 -0.00442 0.01522 -0.00130
O28 0.00278 0.00472 -0.00130
Al1 0.00005 0.00130 -0.00267
Al2 -0.00026 0.01767 0.00145
Al3 -0.01837 -0.06792 0.00929
Al4 0.05260 -0.02697 -0.00283
Al5 -0.00199 -0.00956 -0.00345
Al6 -0.01436 -0.02523 -0.02054
Al7 -0.01419 0.01837 -0.01465
Al8 -0.08248 0.33391 -0.02456
Al9 0.00810 -0.01045 0.01033
Al10 0.00181 -0.00459 -0.00051
Al11 -0.01724 0.00759 0.00173
Al12 0.04811 -0.01984 0.01159
Al13 -0.00102 0.00639 0.00182
Al14 -0.00803 0.01086 0.01221
Al15 -0.02320 -0.08293 0.01989
Al16 -0.00186 -0.01304 0.00704
Sc1 -0.00838 -0.02660 -0.02300
Y1 0.00955 0.00236 0.01894
Hg1 -0.00189 -0.00318 -0.00175
Hg2 0.00440 0.00386 -0.00202

Al8 moved by -0.00174 -0.00203 0.01476
O1 -0.00373 0.00052 -0.00372
O2 -0.00262 0.00183 -0.00739
O3 0.00075 0.00418 0.00717
O4 -0.00281 -0.00106 0.01310
O5 -0.00185 -0.00159 -0.00325
O6 -0.00644 -0.00112 0.03777
O7 -0.00126 0.00152 0.00725
O8 -0.00173 -0.00465 -0.01070
O9 -0.00045 0.00103 0.00000
O10 0.00040 0.00608 0.01037
O11 -0.00436 -0.00357 -0.00644
O12 -0.00144 -0.00116 0.00683
O13 -0.00513 0.00052 0.01197
O14 0.00134 -0.00016 0.03978
O15 0.00328 -0.00148 -0.00646
O16 -0.00035 -0.00066 -0.01077
O17 0.02549 -0.01001 0.05381
O18 0.00530 -0.00720 0.00950
O19 0.00069 0.00289 -0.00907
O20 0.00991 -0.00744 0.04941
O21 0.00132 -0.00740 0.01186
O22 0.00104 0.00546 -0.00869
O23 0.00839 -0.00010 -0.00922
O24 -0.00604 0.00087 0.04537
O25 -0.01121 -0.00557 0.03507
O26 0.00138 -0.00306 -0.01128
O27 0.00470 0.00656 0.00612
O28 0.00441 0.00728 0.00422
Al1 -0.00448 0.00263 0.01265
Al2 0.01431 0.01346 0.00902
Al3 0.00952 -0.02134 -0.03601
Al4 -0.01385 0.00346 -0.03733
Al5 -0.00137 -0.00372 0.00141
Al6 0.00282 0.01040 0.01093
Al7 -0.00494 0.01365 -0.04111
Al8 -0.01824 0.05906 -0.23320
Al9 0.01074 -0.01410 0.01302
Al10 -0.00236 -0.00226 0.01131
Al11 -0.02510 0.00016 0.01052
Al12 -0.00294 -0.00505 -0.03534
Al13 -0.00055 0.00042 0.01987
Al14 -0.01805 -0.00009 0.02028
Al15 0.00702 -0.02937 -0.04049
Al16 -0.00227 -0.00654 -0.01088
Sc1 0.00802 0.00855 0.01239
Y1 0.02047 -0.01461 0.04332
Hg1 -0.00245 -0.00210 0.00429
Hg2 0.00467 0.00488 0.00284

Al8 moved by 0.00174 0.00203 -0.01476
O1 0.00267 -0.00091 0.00687
O2 -0.00205 -0.00147 0.00776
O3 -0.00212 -0.00378 -0.00741
O4 0.00401 -0.00077 -0.01423
O5 -0.00057 0.00077 0.00233
O6 0.00718 0.00223 -0.04026
O7 0.00283 -0.00204 -0.00867
O8 0.00251 0.00470 0.01117
O9 0.00112 -0.00062 0.00628
O10 -0.00411 -0.00831 -0.00791
O11 0.00348 0.00049 0.00269
O12 0.00328 0.00391 -0.01169
O13 0.00409 0.00093 -0.01356
O14 0.00004 0.00278 -0.04050
O15 -0.00052 0.00053 0.00422
O16 -0.00253 0.00527 0.01109
O17 -0.02676 0.01298 -0.05241
O18 -0.00571 0.00719 -0.00917
O19 -0.00055 -0.00307 0.01102
O20 -0.00793 0.00720 -0.04832
O21 -0.00203 0.00694 -0.01188
O22 -0.00143 -0.00459 0.00684
O23 0.00471 -0.00740 0.02043
O24 0.00604 -0.00137 -0.04445
O25 0.00590 0.00108 -0.03405
O26 -0.00126 0.00174 0.01211
O27 -0.00491 -0.00446 -0.00783
O28 -0.00482 -0.00585 -0.00620
Al1 -0.00006 -0.00236 -0.00790
Al2 -0.01302 -0.01241 -0.00825
Al3 -0.01116 0.02091 0.03689
Al4 0.01415 -0.00392 0.03848
Al5 0.00265 0.00223 -0.00185
Al6 -0.00672 -0.01069 -0.00903
Al7 0.00507 -0.01551 0.04114
Al8 0.02090 -0.05669 0.23121
Al9 -0.00935 0.01448 -0.01566
Al10 0.00176 0.00270 -0.01391
Al11 0.01942 0.00082 -0.02059
Al12 0.00252 0.00698 0.03658
Al13 -0.00321 -0.00127 -0.02187
Al14 0.02008 0.00106 -0.01894
Al15 -0.00775 0.03015 0.04333
Al16 0.00229 0.00495 0.01813
Sc1 -0.00604 -0.01238 -0.01132
Y1 -0.01599 0.01522 -0.04569
Hg1 -0.00013 0.00101 -0.00608
Hg2 0.00395 0.00061 -0.00884

Al9 moved by 0.01500 0.00000 0.00001
O1 0.07867 0.04247 0.03185
O2 -0.00423 -0.00054 -0.00041
O3 -0.01055 0.00224 0.00078
O4 -0.00344 -0.00343 -0.00609
O5 -0.00488 -0.00613 -0.00176
O6 -0.00170 0.00138 -0.00819
O7 0.03301 -0.00792 -0.00475
O8 0.00889 0.00837 0.00015
O9 0.05384 -0.03560 0.02031
O10 -0.01586 0.00576 0.03821
O11 -0.00036 -0.00163 -0.00466
O12 0.00842 0.00638 0.00197
O13 -0.01122 0.00130 0.00577
O14 -0.01734 0.00116 -0.00313
O15 -0.00154 -0.00940 0.00125
O16 -0.00858 -0.00008 0.00497
O17 0.03569 0.00099 0.00623
O18 0.00491 -0.00473 0.00407
O19 0.07494 -0.00766 -0.04424
O20 -0.00358 0.00005 0.00006
O21 -0.00670 -0.00776 0.00960
O22 -0.02244 0.00195 -0.00792
O23 0.00922 0.00353 0.01182
O24 -0.00224 -0.00574 -0.00097
O25 -0.00038 0.00030 -0.00265
O26 -0.01435 0.00260 -0.00151
O27 0.00999 0.00533 0.00033
O28 -0.00040 0.00061 -0.00015
Al1 0.00774 0.00396 0.00441
Al2 -0.02009 0.02093 -0.01608
Al3 0.02482 0.00357 0.01742
Al4 -0.03495 0.00147 -0.00166
Al5 0.02752 -0.03333 0.00143
Al6 -0.02350 0.01641 -0.01173
Al7 0.01578 0.01002 -0.00968
Al8 0.00764 -0.00590 0.01053
Al9 -0.28948 -0.00577 -0.01673
Al10 0.03583 0.01900 -0.01450
Al11 -0.00715 0.00173 -0.00681
Al12 0.00739 0.00380 -0.00157
Al13 0.00223 -0.03499 -0.01735
Al14 0.05478 0.01345 0.00055
Al15 -0.01003 0.00874 0.01133
Al16 0.00404 -0.01590 -0.00674
Sc1 0.00472 0.00013 0.00058
Y1 0.00655 -0.00003 -0.00092
Hg1 -0.00392 -0.00258 -0.00018
Hg2 0.00220 0.00146 0.00678

Al9 moved by -0.01500 0.00000 -0.00001
O1 -0.08377 -0.04777 -0.03123
O2 -0.00043 0.00083 0.00077
O3 0.00921 -0.00190 -0.00106
O4 0.00470 0.00156 0.00498
O5 0.00239 0.00523 0.00087
O6 0.00267 -0.00122 0.00499
O7 -0.03037 0.00855 0.00437
O8 -0.00815 -0.00836 0.00026
O9 -0.05298 0.03692 -0.01452
O10 0.01161 -0.00809 -0.03597
O11 -0.00053 -0.00146 0.00085
O12 -0.00659 -0.00368 -0.00677
O13 0.01021 0.00014 -0.00742
O14 0.01666 -0.00034 0.00396
O15 0.00433 0.00836 -0.00344
O16 0.00575 0.00480 -0.00462
O17 -0.03492 0.00140 -0.00396
O18 -0.00544 0.00481 -0.00383
O19 -0.06979 0.00656 0.04069
O20 0.00403 0.00011 -0.00008
O21 0.00600 0.00737 -0.00960
O22 0.02215 -0.00117 0.00628
O23 0.00385 -0.01106 -0.00066
O24 0.00206 0.00616 0.00236
O25 -0.00239 -0.00191 0.00004
O26 0.01449 -0.00391 0.00232
O27 -0.01023 -0.00332 -0.00211
O28 -0.00007 0.00082 -0.00187
Al1 -0.01226 -0.00359 0.00033
Al2 0.02169 -0.01969 0.01667
Al3 -0.02642 -0.00363 -0.01642
Al4 0.03522 -0.00186 0.00254
Al5 -0.02639 0.03261 -0.00198
Al6 0.01931 -0.01680 0.01349
Al7 -0.01540 -0.01188 0.00990
Al8 -0.00615 0.00720 -0.00973
Al9 0.28978 0.00977 0.02245
Al10 -0.03637 -0.01856 0.01146
Al11 0.00164 -0.00066 -0.00330
Al12 -0.00757 -0.00205 0.00289
Al13 -0.00603 0.03406 0.01535
Al14 -0.05343 -0.01319 0.00062
Al15 0.00925 -0.00812 -0.00822
Al16 -0.00405 0.01446 0.01410
Sc1 -0.00272 -0.00398 0.00064
Y1 -0.00244 0.00095 -0.00200
Hg1 0.00133 0.00150 -0.00157
Hg2 0.00648 0.00403 -0.01272

Al9 moved by -0.00192 0.01488 0.00000
O1 0.02805 0.07097 0.02451
O2 -0.00194 -0.00229 -0.00048
O3 -0.00283 -0.00224 -0.00155
O4 -0.00168 -0.00510 -0.00708
O5 0.00186 -0.01408 -0.00014
O6 0.00480 0.01339 0.00299
O7 -0.00426 0.02924 -0.00912
O8 0.00533 -0.02479 -0.00296
O9 -0.04384 0.13324 -0.04172
O10 0.00685 0.02466 -0.01075
O11 -0.00031 -0.00100 -0.00380
O12 0.00394 -0.01614 -0.00896
O13 0.00293 0.00233 -0.00198
O14 0.00544 0.00846 0.00330
O15 -0.00669 -0.00504 0.00460
O16 0.00129 0.00523 -0.00231
O17 -0.00397 0.03877 0.00225
O18 -0.00518 0.00370 0.00422
O19 -0.01310 0.03788 0.01243
O20 -0.00036 -0.00067 0.00180
O21 -0.00828 -0.00728 0.00882
O22 0.00687 0.01310 0.00140
O23 0.00463 -0.00820 0.00174
O24 0.00076 -0.01247 0.00000
O25 -0.00037 -0.00697 0.00257
O26 -0.00362 -0.00462 -0.00298
O27 0.00181 0.00084 -0.00590
O28 0.00032 -0.00300 -0.00082
Al1 -0.00048 0.01041 0.00331
Al2 0.02110 0.07335 -0.00484
Al3 0.01131 -0.01255 0.00954
Al4 0.00724 -0.03951 -0.00463
Al5 -0.03989 0.01903 0.00662
Al6 0.01486 0.07068 0.00137
Al7 -0.00013 -0.01107 -0.00226
Al8 -0.02147 0.00931 -0.01673
Al9 0.03385 -0.40772 0.02808
Al10 -0.00061 -0.01272 -0.00636
Al11 -0.00103 0.00391 -0.00605
Al12 0.00147 0.00944 -0.00144
Al13 -0.02106 0.01652 0.02347
Al14 0.01768 -0.01092 -0.00743
Al15 -0.00126 0.01709 0.01196
Al16 -0.00410 0.00186 0.00831
Sc1 -0.00048 -0.00586 0.00161
Y1 0.00098 0.00238 0.00053
Hg1 0.00064 0.00378 0.00086
Hg2 0.00286 -0.00531 -0.01592

Al9 moved by 0.00192 -0.01488 0.00000
O1 -0.03238 -0.07374 -0.02289
O2 -0.00271 0.00258 0.00084
O3 0.00146 0.00268 0.00129
O4 0.00291 0.00323 0.00593
O5 -0.00427 0.01324 -0.00073
O6 -0.00394 -0.01328 -0.00629
O7 0.00666 -0.02817 0.00875
O8 -0.00470 0.02496 0.00349
O9 0.03944 -0.12129 0.04220
O10 -0.01065 -0.02663 0.01322
O11 -0.00057 -0.00209 -0.00001
O12 -0.00203 0.01885 0.00396
O13 -0.00402 -0.00087 0.00043
O14 -0.00610 -0.00773 -0.00229
O15 0.00933 0.00411 -0.00674
O16 -0.00412 -0.00050 0.00261
O17 0.00577 -0.03987 0.00323
O18 0.00470 -0.00368 -0.00395
O19 0.01289 -0.03771 -0.01029
O20 0.00080 0.00078 -0.00179
O21 0.00767 0.00679 -0.00883
O22 -0.00712 -0.01217 -0.00317
O23 0.00843 0.00062 0.00942
O24 -0.00103 0.01288 0.00133
O25 -0.00240 0.00536 -0.00520
O26 0.00376 0.00320 0.00375
O27 -0.00198 0.00127 0.00417
O28 -0.00076 0.00444 -0.00120
Al1 -0.00406 -0.01000 0.00142
Al2 -0.02043 -0.07348 0.00571
Al3 -0.01290 0.01226 -0.00884
Al4 -0.00727 0.03929 0.00553
Al5 0.04065 -0.02035 -0.00713
Al6 -0.01837 -0.06981 0.00047
Al7 0.00054 0.00938 0.00229
Al8 0.02319 -0.00793 0.01758
Al9 -0.02492 0.40005 -0.02745
Al10 -0.00013 0.01289 0.00376
Al11 -0.00449 -0.00283 -0.00405
Al12 -0.00161 -0.00769 0.00276
Al13 0.01769 -0.01721 -0.02572
Al14 -0.01579 0.01181 0.00877
Al15 0.00052 -0.01649 -0.00872
Al16 0.00407 -0.00356 -0.00099
Sc1 0.00249 0.00199 -0.00039
Y1 0.00314 -0.00143 -0.00344
Hg1 -0.00323 -0.00487 -0.00268
Hg2 0.00579 0.01074 0.00997

Al9 moved by -0.00174 -0.00203 0.01476
O1 0.00949 0.00621 0.04437
O2 -0.00220 -0.00213 -0.00628
O3 0.00025 -0.00527 0.00224
O4 -0.00165 -0.00279 -0.00696
O5 -0.00263 0.00084 0.00460
O6 -0.00704 -0.00401 -0.01528
O7 0.00136 -0.00881 0.03449
O8 -0.00115 -0.00180 0.01220
O9 0.01630 -0.05103 0.05648
O10 0.03231 -0.01190 -0.01048
O11 -0.00171 -0.00310 -0.00830
O12 0.00311 0.00324 0.01136
O13 0.00598 -0.00093 -0.01418
O14 -0.00296 0.00205 0.00604
O15 0.00567 0.00811 0.00349
O16 0.00356 0.00702 -0.01158
O17 0.00547 -0.01144 0.04539
O18 0.00302 0.00616 -0.01421
O19 -0.04615 0.00461 0.06668
O20 -0.00080 0.00176 -0.00516
O21 0.00198 0.00298 0.00983
O22 0.00427 0.00177 0.00907
O23 0.00757 -0.00754 -0.00449
O24 -0.00356 -0.00059 0.00245
O25 -0.00192 0.00256 -0.01054
O26 0.00735 -0.00772 0.00176
O27 0.00012 -0.00523 -0.01083
O28 -0.00052 -0.00063 -0.00645
Al1 -0.00436 0.00094 0.00454
Al2 -0.01508 -0.02024 -0.03560
Al3 0.01204 0.00284 0.00819
Al4 -0.00070 0.00372 0.08687
Al5 0.00707 0.00574 -0.03542
Al6 -0.01353 -0.00921 -0.03573
Al7 -0.01143 -0.01428 0.01333
Al8 0.02113 -0.00894 0.01656
Al9 0.01263 0.08201 -0.28976
Al10 -0.02946 -0.01974 0.00911
Al11 -0.00499 -0.00357 0.01009
Al12 0.00253 0.00245 0.00449
Al13 -0.01495 0.03577 0.00830
Al14 -0.00355 -0.00446 -0.02876
Al15 -0.00184 0.00772 0.00889
Al16 -0.00622 0.01568 0.01672
Sc1 0.00324 -0.00203 0.02031
Y1 0.00368 0.00241 0.01110
Hg1 -0.00208 -0.00109 0.00250
Hg2 0.01030 0.00189 0.01866

Al9 moved by 0.00174 0.00203 -0.01476
O1 -0.01007 -0.00619 -0.04053
O2 -0.00244 0.00242 0.00660
O3 -0.00156 0.00563 -0.00245
O4 0.00290 0.00092 0.00587
O5 0.00015 -0.00171 -0.00551
O6 0.00791 0.00411 0.01205
O7 0.00079 0.00897 -0.03500
O8 0.00190 0.00178 -0.01177
O9 -0.01675 0.05398 -0.05045
O10 -0.03591 0.00949 0.01354
O11 0.00086 0.00004 0.00451
O12 -0.00127 -0.00052 -0.01617
O13 -0.00700 0.00237 0.01261
O14 0.00238 -0.00129 -0.00500
O15 -0.00293 -0.00911 -0.00573
O16 -0.00639 -0.00230 0.01186
O17 -0.00344 0.01038 -0.03968
O18 -0.00350 -0.00608 0.01444
O19 0.05209 -0.00586 -0.06941
O20 0.00124 -0.00163 0.00522
O21 -0.00263 -0.00343 -0.00975
O22 -0.00470 -0.00087 -0.01084
O23 0.00547 0.00001 0.01563
O24 0.00335 0.00102 -0.00104
O25 -0.00086 -0.00416 0.00795
O26 -0.00722 0.00635 -0.00101
O27 -0.00034 0.00724 0.00910
O28 0.00008 0.00207 0.00447
Al1 -0.00017 -0.00057 0.00026
Al2 0.01645 0.02144 0.03592
Al3 -0.01367 -0.00304 -0.00754
Al4 0.00076 -0.00400 -0.08344
Al5 -0.00557 -0.00731 0.03473
Al6 0.00945 0.00874 0.03754
Al7 0.01170 0.01243 -0.01323
Al8 -0.01941 0.01025 -0.01582
Al9 -0.01864 -0.08022 0.28478
Al10 0.02907 0.02011 -0.01173
Al11 -0.00050 0.00460 -0.02022
Al12 -0.00270 -0.00069 -0.00323
Al13 0.01139 -0.03674 -0.01003
Al14 0.00551 0.00529 0.02993
Al15 0.00109 -0.00713 -0.00583
Al16 0.00619 -0.01715 -0.00937
Sc1 -0.00126 -0.00179 -0.01909
Y1 0.00040 -0.00150 -0.01401
Hg1 -0.00050 0.00003 -0.00424
Hg2 -0.00176 0.00362 -0.02481

Al10 moved by 0.01500 0.00000 0.00001
O1 -0.01654 0.00222 0.00205
O2 0.00131 -0.00254 -0.00192
O3 0.00182 -0.00554 -0.00828
O4 0.00283 -0.00171 0.00156
O5 -0.00259 -0.00993 -0.00284
O6 0.00274 -0.00067 0.00258
O7 -0.00082 0.00204 0.01038
O8 -0.00326 -0.00577 0.00217
O9 -0.02135 0.00146 0.00636
O10 -0.00902 -0.00041 -0.00345
O11 -0.00412 -0.00227 -0.00220
O12 -0.00277 0.00110 -0.00127
O13 -0.00187 0.00114 -0.00226
O14 0.00730 0.00564 -0.00637
O15 0.05661 -0.04168 -0.01830
O16 0.04333 -0.00750 -0.04383
O17 -0.00249 -0.00052 0.00713
O18 -0.00112 0.00085 -0.00008
O19 0.11528 0.07640 -0.03361
O20 0.00012 0.00132 0.00000
O21 -0.00109 -0.00015 -0.00089
O22 0.16091 -0.02177 0.09511
O23 0.00740 -0.00912 -0.00163
O24 0.00095 0.00239 0.00467
O25 -0.00049 -0.00010 -0.00076
O26 0.01225 0.00968 0.00082
O27 -0.00129 0.00014 -0.00056
O28 -0.00169 0.00018 -0.00313
Al1 -0.02103 0.00670 0.00683
Al2 0.00879 0.00288 0.00097
Al3 -0.00949 0.00109 0.00035
Al4 0.00271 0.00013 -0.00235
Al5 0.03254 0.02107 0.02168
Al6 0.01111 -0.01243 -0.01384
Al7 0.00148 -0.00232 0.00234
Al8 -0.00302 -0.00193 -0.00254
Al9 0.03684 0.00442 -0.02611
Al10 -0.42034 -0.01676 0.00052
Al11 -0.00102 -0.00035 -0.00148
Al12 -0.00241 0.00249 0.00091
Al13 -0.01286 0.03072 0.00684
Al14 0.00890 -0.03437 0.01899
Al15 0.00017 -0.00118 -0.00179
Al16 0.00300 0.00085 0.00626
Sc1 0.00222 0.00690 -0.00911
Y1 0.00233 -0.00666 -0.00624
Hg1 0.00060 0.00027 0.00064
Hg2 0.01709 0.00361 -0.00426

Al10 moved by -0.01500 0.00000 -0.00001
O1 0.01547 -0.00259 0.00115
O2 -0.00588 0.00289 0.00224
O3 -0.00317 0.00593 0.00802
O4 -0.00161 -0.00017 -0.00274
O5 0.00020 0.00898 0.00188
O6 -0.00185 0.00080 -0.00584
O7 0.00232 -0.00251 -0.01183
O8 0.00390 0.00566 -0.00174
O9 0.02212 -0.00109 -0.00016
O10 0.00539 -0.00185 0.00593
O11 0.00328 -0.00079 -0.00156
O12 0.00462 0.00164 -0.00362
O13 0.00086 0.00032 0.00069
O14 -0.00789 -0.00486 0.00735
O15 -0.05359 0.04190 0.01657
O16 -0.04664 0.01202 0.04370
O17 0.00327 0.00286 -0.00483
O18 0.00063 -0.00082 0.00039
O19 -0.12162 -0.08423 0.03891
O20 0.00034 -0.00120 0.00003
O21 0.00045 -0.00033 0.00087
O22 -0.14967 0.02008 -0.08735
O23 0.00560 0.00155 0.01276
O24 -0.00120 -0.00199 -0.00324
O25 -0.00231 -0.00149 -0.00189
O26 -0.01199 -0.01093 -0.00003
O27 0.00109 0.00194 -0.00114
O28 0.00125 0.00125 0.00116
Al1 0.01614 -0.00660 -0.00208
Al2 -0.00738 -0.00182 -0.00031
Al3 0.00791 -0.00138 0.00034
Al4 -0.00268 -0.00044 0.00368
Al5 -0.03116 -0.02251 -0.02182
Al6 -0.01489 0.01245 0.01571
Al7 -0.00110 0.00056 -0.00232
Al8 0.00471 0.00336 0.00325
Al9 -0.03539 -0.00438 0.02363
Al10 0.41467 0.02673 -0.01669
Al11 -0.00446 0.00143 -0.00869
Al12 0.00222 -0.00073 0.00035
Al13 0.00928 -0.03143 -0.00857
Al14 -0.00715 0.03511 -0.01749
Al15 -0.00096 0.00180 0.00493
Al16 -0.00299 -0.00245 0.00099
Sc1 -0.00035 -0.01083 0.01040
Y1 0.00170 0.00761 0.00332
Hg1 -0.00313 -0.00128 -0.00240
Hg2 -0.00845 0.00182 -0.00184

Al10 moved by -0.00192 0.01488 0.00000
O1 -0.00359 -0.00433 0.00426
O2 -0.00729 -0.01177 0.01433
O3 -0.00365 0.00411 -0.00114
O4 -0.00003 0.00081 -0.00126
O5 -0.01297 -0.00710 -0.00641
O6 0.00003 0.00184 -0.00190
O7 0.00377 0.00972 -0.00456
O8 0.00477 -0.01359 0.00069
O9 0.00806 0.01101 0.00244
O10 -0.00007 0.00057 0.00310
O11 -0.00135 -0.00233 -0.00333
O12 0.00077 0.00178 -0.00405
O13 -0.00024 0.00217 -0.00001
O14 0.00075 -0.00027 0.00681
O15 -0.04813 0.15443 0.03464
O16 -0.01424 0.04881 0.02688
O17 -0.00043 -0.00092 0.00538
O18 -0.00062 0.00013 0.00020
O19 0.06035 0.09104 -0.02057
O20 -0.00019 -0.00165 -0.00016
O21 0.00005 -0.00402 0.00065
O22 -0.04160 0.04502 -0.02930
O23 0.00444 -0.01216 -0.00023
O24 0.00151 -0.00491 -0.00646
O25 -0.00030 -0.00189 -0.00316
O26 0.00736 -0.03099 0.00119
O27 0.00056 0.00169 -0.00083
O28 -0.00058 -0.00046 -0.00149
Al1 0.02001 0.07265 0.00049
Al2 0.00226 0.00962 0.00342
Al3 0.00119 -0.00661 0.00046
Al4 -0.00071 -0.00329 0.00059
Al5 0.00543 -0.01432 0.00242
Al6 -0.03616 0.00842 0.02906
Al7 -0.00113 -0.00025 -0.00180
Al8 0.00066 0.00575 -0.00120
Al9 0.01486 -0.01080 -0.01757
Al10 0.03754 -0.41124 -0.01660
Al11 -0.00149 0.00162 -0.00187
Al12 0.00183 0.00319 0.00370
Al13 0.01415 0.05553 0.00084
Al14 -0.01831 0.01387 -0.01894
Al15 -0.00152 0.00021 0.00395
Al16 0.00023 -0.00250 0.00412
Sc1 0.00561 -0.01362 -0.01052
Y1 -0.00341 0.01325 0.00848
Hg1 -0.00175 0.00314 -0.00432
Hg2 0.00356 -0.00133 -0.00037

Al10 moved by 0.00192 -0.01488 0.00000
O1 0.00244 0.00385 -0.00102
O2 0.00255 0.01199 -0.01368
O3 0.00225 -0.00364 0.00093
O4 0.00125 -0.00267 0.00012
O5 0.01036 0.00628 0.00538
O6 0.00087 -0.00170 -0.00136
O7 -0.00221 -0.01011 0.00317
O8 -0.00407 0.01358 -0.00026
O9 -0.00731 -0.01053 0.00382
O10 -0.00358 -0.00285 -0.00061
O11 0.00046 -0.00080 -0.00046
O12 0.00107 0.00101 -0.00083
O13 -0.00080 -0.00071 -0.00158
O14 -0.00138 0.00095 -0.00582
O15 0.04465 -0.14024 -0.03153
O16 0.01118 -0.04353 -0.02608
O17 0.00123 0.00324 -0.00308
O18 0.00012 -0.00012 0.00008
O19 -0.06488 -0.09355 0.02421
O20 0.00063 0.00175 0.00020
O21 -0.00073 0.00353 -0.00070
O22 0.04097 -0.04324 0.02747
O23 0.00874 0.00466 0.01146
O24 -0.00173 0.00532 0.00785
O25 -0.00248 0.00030 0.00052
O26 -0.00733 0.03018 -0.00056
O27 -0.00075 0.00040 -0.00088
O28 0.00014 0.00190 -0.00049
Al1 -0.02432 -0.07156 0.00437
Al2 -0.00083 -0.00851 -0.00272
Al3 -0.00278 0.00632 0.00021
Al4 0.00073 0.00299 0.00075
Al5 -0.00421 0.01256 -0.00297
Al6 0.03207 -0.00854 -0.02717
Al7 0.00155 -0.00147 0.00185
Al8 0.00102 -0.00429 0.00193
Al9 -0.01321 0.01113 0.01472
Al10 -0.02624 0.39680 0.00611
Al11 -0.00404 -0.00049 -0.00828
Al12 -0.00197 -0.00145 -0.00241
Al13 -0.01869 -0.05697 -0.00260
Al14 0.02048 -0.01282 0.02072
Al15 0.00070 0.00037 -0.00082
Al16 -0.00021 0.00089 0.00314
Sc1 -0.00360 0.00942 0.01171
Y1 0.00758 -0.01217 -0.01169
Hg1 -0.00082 -0.00426 0.00255
Hg2 0.00505 0.00683 -0.00557

Al10 moved by -0.00174 -0.00203 0.01476
O1 -0.00119 0.00507 0.00001
O2 -0.00302 0.01198 0.00753
O3 -0.00156 -0.00345 -0.01082
O4 -0.00034 0.00200 -0.01224
O5 -0.00215 -0.00486 0.00352
O6 -0.00126 -0.00065 -0.01695
O7 0.00672 -0.00317 -0.01549
O8 0.00125 0.00334 0.00201
O9 0.00049 -0.00482 0.00539
O10 -0.00239 -0.00021 -0.00700
O11 0.00544 -0.00226 -0.00169
O12 0.00076 -0.00004 -0.00624
O13 0.00544 0.00006 -0.01188
O14 -0.00073 0.00465 -0.01327
O15 -0.01618 0.01593 0.04172
O16 -0.03804 0.02342 0.16382
O17 0.00035 0.00326 -0.00572
O18 -0.00171 0.00100 -0.00544
O19 -0.06290 -0.05263 0.05492
O20 0.00226 0.00102 -0.00938
O21 -0.00020 0.00144 -0.00463
O22 0.07375 -0.01884 0.07756
O23 0.00390 -0.00502 0.01270
O24 -0.00059 -0.00108 -0.00440
O25 -0.00287 -0.00287 -0.00698
O26 -0.00318 0.00560 0.01065
O27 -0.00050 0.00113 -0.00712
O28 -0.00076 -0.00061 -0.00605
Al1 0.00251 -0.00778 -0.02053
Al2 0.00071 -0.00179 0.00313
Al3 -0.00096 0.00012 0.02688
Al4 0.00168 -0.00319 0.01356
Al5 0.01652 0.01327 0.01090
Al6 -0.00995 0.01432 0.00573
Al7 0.00119 -0.00171 0.01207
Al8 -0.00091 -0.00074 0.01317
Al9 -0.01888 -0.00567 0.01203
Al10 0.05596 0.05151 -0.37520
Al11 -0.00149 0.00362 -0.00047
Al12 -0.00269 0.00282 0.01030
Al13 -0.00001 -0.01481 -0.02123
Al14 0.01599 -0.02303 0.01224
Al15 0.00053 0.00436 0.01227
Al16 0.00002 -0.00166 0.01321
Sc1 -0.01403 -0.03078 0.04594
Y1 -0.00460 0.02015 0.00743
Hg1 -0.00075 -0.00198 -0.00406
Hg2 -0.00170 0.00356 -0.01184

Al10 moved by 0.00174 0.00203 -0.01476
O1 0.00015 -0.00550 0.00329
O2 -0.00163 -0.01185 -0.00723
O3 0.00010 0.00381 0.01057
O4 0.00155 -0.00391 0.01104
O5 -0.00021 0.00406 -0.00437
O6 0.00214 0.00081 0.01368
O7 -0.00494 0.00264 0.01393
O8 -0.00059 -0.00340 -0.00153
O9 0.00021 0.00524 0.00099
O10 -0.00128 -0.00205 0.00951
O11 -0.00632 -0.00085 -0.00213
O12 0.00112 0.00276 0.00145
O13 -0.00650 0.00141 0.01025
O14 0.00001 -0.00380 0.01419
O15 0.01919 -0.01743 -0.04452
O16 0.04126 -0.02235 -0.18075
O17 0.00050 -0.00087 0.00805
O18 0.00125 -0.00095 0.00571
O19 0.06075 0.05046 -0.05337
O20 -0.00183 -0.00089 0.00936
O21 -0.00049 -0.00190 0.00467
O22 -0.07048 0.01926 -0.07852
O23 0.00919 -0.00248 -0.00161
O24 0.00036 0.00145 0.00584
O25 0.00010 0.00130 0.00432
O26 0.00341 -0.00694 -0.00987
O27 0.00036 0.00093 0.00537
O28 0.00030 0.00202 0.00402
Al1 -0.00720 0.00782 0.02548
Al2 0.00064 0.00280 -0.00262
Al3 -0.00056 -0.00037 -0.02581
Al4 -0.00173 0.00282 -0.01219
Al5 -0.01516 -0.01476 -0.01163
Al6 0.00593 -0.01433 -0.00427
Al7 -0.00072 -0.00008 -0.01199
Al8 0.00256 0.00209 -0.01241
Al9 0.02015 0.00584 -0.01501
Al10 -0.06473 -0.04421 0.39074
Al11 -0.00405 -0.00256 -0.00961
Al12 0.00255 -0.00100 -0.00902
Al13 -0.00364 0.01418 0.01942
Al14 -0.01394 0.02375 -0.01113
Al15 -0.00139 -0.00366 -0.00909
Al16 0.00002 0.00008 -0.00592
Sc1 0.01630 0.02698 -0.04515
Y1 0.00877 -0.01920 -0.01036
Hg1 -0.00182 0.00090 0.00235
Hg2 0.01029 0.00192 0.00592

Al11 moved by 0.01500 0.00000 0.00001
O1 0.00179 -0.00075 0.00533
O2 -0.00801 -0.00087 -0.00035
O3 -0.00436 -0.00276 -0.00503
O4 -0.01011 0.00254 -0.00028
O5 -0.00100 -0.00072 0.00028
O6 -0.00236 -0.00692 -0.00063
O7 0.00107 -0.00039 0.00054
O8 0.00300 0.00272 -0.00290
O9 0.00150 0.00165 0.00578
O10 -0.00046 0.00044 0.00050
O11 0.03084 0.00598 -0.01200
O12 0.00901 0.00545 -0.00046
O13 -0.00401 -0.00255 -0.00192
O14 -0.00326 0.00007 0.00011
O15 0.00095 0.00024 -0.00011
O16 -0.00871 -0.00078 -0.00190
O17 0.00517 -0.00392 0.00595
O18 0.03374 -0.01418 0.01165
O19 0.00139 -0.00338 -0.00137
O20 -0.02105 -0.00105 -0.00355
O21 -0.00193 0.00190 -0.00460
O22 -0.00189 0.00023 -0.00132
O23 0.04242 0.00618 0.01339
O24 -0.00904 0.00315 0.00956
O25 0.00102 0.00331 0.00751
O26 -0.00527 -0.00141 -0.00220
O27 0.00713 0.00892 -0.00025
O28 0.05754 0.04350 0.03708
Al1 0.00170 0.00034 0.00171
Al2 -0.00587 0.00143 -0.00138
Al3 0.00487 0.00116 -0.00119
Al4 -0.00848 0.00353 -0.00031
Al5 -0.00106 -0.00188 -0.00073
Al6 -0.00402 -0.00369 -0.00236
Al7 0.00834 -0.01278 0.01335
Al8 0.02117 0.01795 -0.01761
Al9 -0.00363 0.00135 -0.00399
Al10 0.00140 0.00171 0.00043
Al11 -0.21330 -0.02076 -0.06656
Al12 0.02323 0.00494 0.01751
Al13 -0.00070 0.00199 0.01122
Al14 0.00417 0.00045 0.00123
Al15 0.00643 -0.02835 -0.01836
Al16 -0.01053 0.00838 0.01160
Sc1 0.00827 0.00193 0.00204
Y1 0.06522 0.00444 0.01170
Hg1 -0.01693 -0.00855 -0.00356
Hg2 0.00454 -0.02019 -0.01346

Al11 moved by -0.01500 0.00000 -0.00001
O1 -0.00280 0.00038 -0.00210
O2 0.00339 0.00119 0.00065
O3 0.00293 0.00312 0.00473
O4 0.01129 -0.00439 -0.00085
O5 -0.00144 -0.00012 -0.00120
O6 0.00328 0.00697 -0.00257
O7 0.00051 -0.00006 -0.00191
O8 -0.00230 -0.00275 0.00336
O9 -0.00083 -0.00124 0.00054
O10 -0.00325 -0.00265 0.00188
O11 -0.03637 -0.00841 0.01173
O12 -0.00710 -0.00267 -0.00435
O13 0.00289 0.00397 0.00035
O14 0.00261 0.00066 0.00092
O15 0.00182 -0.00119 -0.00211
O16 0.00578 0.00540 0.00218
O17 -0.00431 0.00623 -0.00364
O18 -0.03379 0.01354 -0.01098
O19 -0.00128 0.00325 0.00328
O20 0.02163 0.00116 0.00370
O21 0.00121 -0.00238 0.00458
O22 0.00150 0.00063 -0.00047
O23 -0.02809 -0.01435 -0.00044
O24 0.00881 -0.00274 -0.00814
O25 0.00035 -0.00522 -0.01213
O26 0.00548 0.00008 0.00300
O27 -0.00725 -0.00675 -0.00146
O28 -0.05883 -0.04463 -0.04106
Al1 -0.00629 0.00000 0.00308
Al2 0.00722 -0.00041 0.00203
Al3 -0.00640 -0.00141 0.00190
Al4 0.00829 -0.00393 0.00172
Al5 0.00235 0.00039 0.00024
Al6 0.00003 0.00348 0.00408
Al7 -0.00773 0.01122 -0.01345
Al8 -0.01940 -0.01645 0.01809
Al9 0.00516 -0.00100 0.00126
Al10 -0.00204 -0.00131 -0.00300
Al11 0.20685 0.02535 0.05489
Al12 -0.02332 -0.00335 -0.01645
Al13 -0.00298 -0.00289 -0.01303
Al14 -0.00237 0.00037 0.00011
Al15 -0.00720 0.02878 0.02132
Al16 0.01050 -0.00988 -0.00426
Sc1 -0.00622 -0.00577 -0.00083
Y1 -0.06088 -0.00360 -0.01429
Hg1 0.01440 0.00761 0.00167
Hg2 0.00411 0.02579 0.00751

Al11 moved by -0.00192 0.01488 0.00000
O1 -0.00035 0.00052 0.00182
O2 -0.00073 -0.00049 0.00091
O3 -0.00256 -0.00705 -0.00703
O4 -0.00418 -0.00572 -0.00102
O5 -0.00190 0.00057 -0.00089
O6 -0.00697 -0.00428 0.00087
O7 0.00059 -0.00343 -0.00051
O8 -0.00043 0.00060 0.00284
O9 -0.00063 -0.00300 0.00491
O10 0.00020 -0.01319 0.01111
O11 0.00212 0.02517 -0.00044
O12 0.00360 0.00032 -0.00821
O13 0.00408 -0.01181 -0.00130
O14 -0.00035 0.00025 0.00195
O15 0.00211 -0.00156 -0.00145
O16 -0.00340 0.00183 -0.00181
O17 -0.00455 0.00402 0.00811
O18 -0.01437 0.11289 -0.04816
O19 -0.00053 0.00227 0.00298
O20 0.00837 0.00982 0.00153
O21 0.00205 0.00885 0.00313
O22 0.00075 -0.00064 -0.00177
O23 -0.00159 0.01998 0.00194
O24 0.00165 0.00134 -0.00033
O25 0.00279 0.03402 -0.00346
O26 0.00394 0.00016 0.00336
O27 0.00316 -0.01859 -0.00292
O28 0.03173 0.08468 0.04127
Al1 -0.00380 0.00004 0.00243
Al2 0.00225 -0.00609 -0.00123
Al3 0.00055 0.00681 -0.00182
Al4 0.01717 0.03250 -0.02211
Al5 0.00032 0.00411 0.00090
Al6 -0.00390 0.00130 0.00142
Al7 -0.03221 0.00649 -0.02479
Al8 0.00279 -0.00803 0.00198
Al9 0.00253 0.00352 -0.00452
Al10 -0.00143 0.00094 0.00163
Al11 0.00413 -0.34606 0.00845
Al12 0.01542 -0.00978 0.01381
Al13 -0.00174 -0.00307 -0.00936
Al14 -0.00106 -0.00082 -0.00168
Al15 -0.01242 0.00658 0.01222
Al16 -0.00180 0.03300 0.02084
Sc1 0.00353 0.00836 0.00116
Y1 -0.01267 -0.01043 -0.00459
Hg1 0.00391 0.01914 -0.01927
Hg2 -0.00624 0.02398 0.01716

Al11 moved by 0.00192 -0.01488 0.00000
O1 -0.00067 -0.00088 0.00144
O2 -0.00389 0.00072 -0.00057
O3 0.00114 0.00738 0.00668
O4 0.00535 0.00374 -0.00013
O5 -0.00051 -0.00143 -0.00005
O6 0.00779 0.00442 -0.00405
O7 0.00094 0.00297 -0.00087
O8 0.00112 -0.00068 -0.00238
O9 0.00128 0.00343 0.00129
O10 -0.00388 0.01101 -0.00874
O11 -0.00308 -0.02824 -0.00339
O12 -0.00173 0.00238 0.00334
O13 -0.00511 0.01323 -0.00024
O14 -0.00028 0.00052 -0.00094
O15 0.00063 0.00059 -0.00077
O16 0.00052 0.00292 0.00214
O17 0.00532 -0.00163 -0.00580
O18 0.01159 -0.10233 0.04173
O19 0.00064 -0.00236 -0.00104
O20 -0.00785 -0.00962 -0.00152
O21 -0.00268 -0.00929 -0.00312
O22 -0.00110 0.00152 -0.00004
O23 0.01526 -0.02769 0.01004
O24 -0.00185 -0.00098 0.00166
O25 -0.00549 -0.03570 0.00075
O26 -0.00372 -0.00150 -0.00253
O27 -0.00339 0.02075 0.00133
O28 -0.03588 -0.08667 -0.04711
Al1 -0.00081 0.00034 0.00232
Al2 -0.00089 0.00711 0.00189
Al3 -0.00209 -0.00703 0.00253
Al4 -0.01718 -0.03268 0.02315
Al5 0.00092 -0.00557 -0.00134
Al6 -0.00003 -0.00145 0.00038
Al7 0.03250 -0.00820 0.02464
Al8 -0.00112 0.00930 -0.00120
Al9 -0.00097 -0.00323 0.00180
Al10 0.00078 -0.00057 -0.00422
Al11 -0.00385 0.34011 -0.00844
Al12 -0.01549 0.01151 -0.01245
Al13 -0.00197 0.00218 0.00744
Al14 0.00285 0.00161 0.00301
Al15 0.01176 -0.00577 -0.00919
Al16 0.00159 -0.03468 -0.01384
Sc1 -0.00152 -0.01215 0.00003
Y1 0.01669 0.01135 0.00162
Hg1 -0.00649 -0.02019 0.01779
Hg2 0.01477 -0.01857 -0.02295

Al11 moved by -0.00174 -0.00203 0.01476
O1 0.00039 0.00074 -0.00822
O2 -0.00341 0.00577 0.00532
O3 -0.00170 -0.00204 -0.00541
O4 0.00077 -0.00661 0.00116
O5 -0.00187 -0.00019 -0.00759
O6 0.00700 0.00686 -0.00007
O7 0.00058 -0.00018 -0.00715
O8 0.00258 0.00323 -0.01382
O9 0.00091 -0.00128 -0.00653
O10 -0.00316 0.00273 -0.00803
O11 -0.01566 -0.00689 0.04021
O12 0.00158 -0.00152 -0.01507
O13 -0.00598 0.00011 0.00495
O14 -0.00044 0.00169 -0.00391
O15 0.00075 -0.00051 -0.00543
O16 0.00005 -0.00365 0.00463
O17 0.00164 0.00450 -0.01182
O18 0.00639 -0.05165 0.05573
O19 0.00004 -0.00417 -0.00940
O20 0.00018 0.00182 0.00754
O21 -0.00344 0.00146 -0.01255
O22 -0.00125 -0.00016 -0.00663
O23 0.01424 -0.00437 0.04285
O24 0.00220 -0.00192 -0.00790
O25 0.01686 -0.00721 0.02370
O26 -0.00620 -0.00075 -0.00906
O27 0.00183 0.00025 0.00119
O28 0.02280 0.02696 0.05292
Al1 -0.00021 -0.00285 0.00784
Al2 -0.00175 0.00075 0.02100
Al3 -0.00122 0.00035 0.00494
Al4 -0.00920 -0.02075 0.01695
Al5 0.00097 0.00061 0.01285
Al6 -0.00174 -0.00054 0.01504
Al7 0.02216 -0.01381 0.01379
Al8 -0.01245 -0.00849 0.01577
Al9 -0.00063 -0.00163 0.01421
Al10 0.00316 0.00354 0.00353
Al11 -0.03424 0.05005 -0.25867
Al12 0.01275 0.00519 0.01185
Al13 0.00566 0.00000 0.02994
Al14 0.00268 -0.00094 0.01522
Al15 -0.01149 0.01820 0.01487
Al16 0.00155 0.01282 0.01104
Sc1 -0.00113 -0.00085 -0.02375
Y1 -0.00866 -0.00029 -0.03421
Hg1 -0.00746 -0.02394 0.00271
Hg2 0.00349 0.01956 0.00358

Al11 moved by 0.00174 0.00203 -0.01476
O1 -0.00139 -0.00113 0.01147
O2 -0.00123 -0.00548 -0.00495
O3 0.00032 0.00243 0.00508
O4 0.00041 0.00470 -0.00235
O5 -0.00054 -0.00063 0.00672
O6 -0.00612 -0.00677 -0.00320
O7 0.00096 -0.00029 0.00572
O8 -0.00190 -0.00325 0.01430
O9 -0.00025 0.00169 0.01284
O10 -0.00053 -0.00499 0.01037
O11 0.01140 0.00441 -0.04154
O12 0.00028 0.00435 0.01023
O13 0.00491 0.00131 -0.00655
O14 -0.00017 -0.00096 0.00487
O15 0.00200 -0.00045 0.00324
O16 -0.00292 0.00835 -0.00425
O17 -0.00087 -0.00223 0.01414
O18 -0.00789 0.05567 -0.05685
O19 0.00003 0.00402 0.01131
O20 0.00029 -0.00166 -0.00756
O21 0.00287 -0.00195 0.01259
O22 0.00088 0.00102 0.00486
O23 0.00151 -0.00444 -0.02794
O24 -0.00243 0.00230 0.00921
O25 -0.01833 0.00556 -0.02741
O26 0.00641 -0.00057 0.00991
O27 -0.00199 0.00182 -0.00296
O28 -0.02414 -0.02666 -0.05505
Al1 -0.00439 0.00319 -0.00313
Al2 0.00311 0.00024 -0.02052
Al3 -0.00034 -0.00060 -0.00414
Al4 0.00919 0.02072 -0.01553
Al5 0.00027 -0.00211 -0.01336
Al6 -0.00217 0.00033 -0.01330
Al7 -0.02191 0.01224 -0.01364
Al8 0.01434 0.00989 -0.01500
Al9 0.00216 0.00202 -0.01693
Al10 -0.00376 -0.00312 -0.00619
Al11 0.02995 -0.05100 0.24483
Al12 -0.01301 -0.00355 -0.01044
Al13 -0.00914 -0.00097 -0.03161
Al14 -0.00094 0.00181 -0.01392
Al15 0.01081 -0.01768 -0.01164
Al16 -0.00159 -0.01446 -0.00361
Sc1 0.00314 -0.00299 0.02495
Y1 0.01270 0.00122 0.03120
Hg1 0.00488 0.02265 -0.00453
Hg2 0.00506 -0.01400 -0.00964

Al12 moved by 0.01500 0.00000 0.00001
O1 -0.00706 -0.00360 0.00585
O2 0.00044 0.00075 0.00654
O3 0.03693 -0.00752 -0.00975
O4 0.02963 -0.01299 0.00422
O5 -0.00104 0.00082 0.00693
O6 -0.00253 -0.00425 -0.00249
O7 -0.00405 -0.01117 -0.00626
O8 -0.00751 0.00153 -0.00689
O9 -0.00381 0.00025 0.00191
O10 -0.00576 -0.00346 0.00061
O11 0.00679 -0.00581 -0.00513
O12 -0.02457 -0.00007 0.00171
O13 0.00944 0.00937 -0.00502
O14 0.01137 0.00600 -0.00488
O15 0.00400 -0.00344 -0.00553
O16 -0.00204 0.00004 0.00471
O17 -0.00969 0.00310 -0.00075
O18 -0.00370 -0.00675 -0.00289
O19 -0.00102 -0.00081 0.00000
O20 0.03964 -0.01030 -0.00812
O21 0.04187 0.00686 -0.00993
O22 0.00180 0.00271 0.00285
O23 0.00174 -0.00585 0.00346
O24 0.01233 -0.00486 -0.00063
O25 -0.02223 0.00067 0.00914
O26 0.00353 0.00083 0.00209
O27 -0.01388 0.00280 -0.00025
O28 0.03588 -0.00183 0.00422
Al1 -0.00916 -0.00113 -0.00085
Al2 0.02614 0.00563 -0.01482
Al3 -0.02318 0.01465 0.01496
Al4 0.01102 0.00268 -0.00136
Al5 0.00963 -0.00728 -0.01077
Al6 0.01942 0.01564 0.02153
Al7 -0.02258 0.01497 0.01512
Al8 0.03107 -0.04321 -0.00494
Al9 0.00823 0.00267 0.00250
Al10 -0.00261 0.00181 -0.00401
Al11 0.02055 0.01915 0.01351
Al12 -0.28289 0.03941 0.02524
Al13 -0.00128 -0.00220 0.00309
Al14 -0.01041 0.00803 -0.00827
Al15 0.06459 0.02262 -0.00947
Al16 0.03414 -0.05276 0.00627
Sc1 -0.00564 0.00795 -0.01198
Y1 0.00107 -0.00297 -0.02341
Hg1 0.00146 -0.00120 0.00538
Hg2 0.00386 0.00257 -0.00339

Al12 moved by -0.01500 0.00000 -0.00001
O1 0.00610 0.00326 -0.00268
O2 -0.00508 -0.00046 -0.00618
O3 -0.03823 0.00750 0.00933
O4 -0.02974 0.00987 -0.00440
O5 -0.00132 -0.00166 -0.00783
O6 0.00337 0.00436 -0.00078
O7 0.00560 0.01085 0.00488
O8 0.00823 -0.00159 0.00737
O9 0.00449 0.00019 0.00445
O10 0.00216 0.00122 0.00186
O11 -0.00764 0.00270 0.00131
O12 0.02627 0.00291 -0.00642
O13 -0.01046 -0.00787 0.00347
O14 -0.01205 -0.00530 0.00584
O15 -0.00128 0.00251 0.00337
O16 -0.00085 0.00465 -0.00435
O17 0.01053 -0.00079 0.00305
O18 0.00325 0.00670 0.00316
O19 0.00112 0.00068 0.00194
O20 -0.03939 0.01092 0.00857
O21 -0.04184 -0.00593 0.00884
O22 -0.00217 -0.00186 -0.00467
O23 0.01136 -0.00165 0.00770
O24 -0.01739 0.00568 -0.00042
O25 0.01950 -0.00231 -0.01195
O26 -0.00337 -0.00218 -0.00132
O27 0.01368 -0.00069 -0.00152
O28 -0.03225 0.00232 -0.00270
Al1 0.00460 0.00147 0.00562
Al2 -0.02479 -0.00440 0.01518
Al3 0.02185 -0.01476 -0.01421
Al4 -0.01100 -0.00296 0.00270
Al5 -0.00851 0.00568 0.01020
Al6 -0.02346 -0.01592 -0.02002
Al7 0.02274 -0.01701 -0.01515
Al8 -0.02966 0.04541 0.00572
Al9 -0.00673 -0.00236 -0.00528
Al10 0.00201 -0.00143 0.00139
Al11 -0.02600 -0.01804 -0.02330
Al12 0.28514 -0.03671 -0.02533
Al13 -0.00242 0.00137 -0.00494
Al14 0.01225 -0.00724 0.00966
Al15 -0.06635 -0.02256 0.01287
Al16 -0.03387 0.05022 0.00119
Sc1 0.00765 -0.01178 0.01316
Y1 0.00320 0.00396 0.02049
Hg1 -0.00405 0.00012 -0.00719
Hg2 0.00476 0.00293 -0.00262

Al12 moved by -0.00192 0.01488 0.00000
O1 -0.00573 -0.00770 0.00876
O2 -0.00313 0.00609 0.00664
O3 -0.00814 0.05353 0.01983
O4 -0.00942 0.02436 0.00567
O5 -0.00025 0.01090 -0.00189
O6 0.00252 -0.01427 -0.00389
O7 -0.00688 -0.00476 -0.00557
O8 0.00156 0.00181 0.00143
O9 0.00041 -0.00094 0.00123
O10 0.00294 -0.01830 0.00128
O11 -0.00557 0.00073 -0.00462
O12 0.01355 0.01163 -0.00574
O13 0.00178 -0.02101 0.00621
O14 0.00482 -0.02232 0.00486
O15 -0.00019 0.00148 -0.00220
O16 -0.00171 -0.00347 0.00030
O17 -0.00235 -0.00376 0.00110
O18 -0.00795 -0.00555 -0.00422
O19 -0.00082 -0.00261 0.00108
O20 -0.00861 0.06099 0.01390
O21 0.00493 0.04568 -0.00886
O22 -0.00030 -0.00852 -0.00692
O23 0.00857 -0.00186 0.00671
O24 0.00172 0.03900 0.00453
O25 0.00917 0.00905 -0.00416
O26 0.00218 -0.00041 0.00487
O27 -0.00438 -0.00303 -0.00063
O28 -0.00476 0.03975 0.00379
Al1 -0.00117 -0.00598 -0.00044
Al2 0.01814 -0.01242 -0.01056
Al3 0.01970 0.06865 0.00290
Al4 0.00147 0.01115 -0.00075
Al5 -0.02160 0.00309 0.02282
Al6 -0.00227 -0.00907 -0.00021
Al7 0.01932 0.08070 0.00792
Al8 -0.04578 0.02164 -0.00793
Al9 0.00271 0.00878 0.00127
Al10 0.00156 0.00252 0.00148
Al11 -0.00165 -0.01202 -0.00393
Al12 0.07328 -0.38406 -0.03369
Al13 -0.00319 -0.00018 -0.00256
Al14 -0.00197 0.02347 -0.01607
Al15 0.01281 -0.01812 0.01124
Al16 -0.05398 0.03030 -0.01534
Sc1 0.00149 0.01921 -0.01461
Y1 -0.00557 -0.01904 0.01955
Hg1 -0.00156 -0.00129 -0.00350
Hg2 0.00424 0.00620 -0.00101

Al12 moved by 0.00192 -0.01488 0.00000
O1 0.00473 0.00736 -0.00557
O2 -0.00151 -0.00580 -0.00631
O3 0.00947 -0.05972 -0.02407
O4 0.00953 -0.02805 -0.00576
O5 -0.00219 -0.01176 0.00103
O6 -0.00161 0.01438 0.00060
O7 0.00853 0.00430 0.00420
O8 -0.00088 -0.00184 -0.00103
O9 0.00025 0.00133 0.00509
O10 -0.00665 0.01603 0.00120
O11 0.00468 -0.00378 0.00082
O12 -0.01179 -0.00895 0.00087
O13 -0.00282 0.02253 -0.00793
O14 -0.00541 0.02300 -0.00380
O15 0.00296 -0.00246 -0.00001
O16 -0.00117 0.00816 0.00005
O17 0.00316 0.00615 0.00119
O18 0.00738 0.00558 0.00446
O19 0.00094 0.00248 0.00086
O20 0.00647 -0.05497 -0.00984
O21 -0.00383 -0.04342 0.00679
O22 -0.00009 0.00937 0.00515
O23 0.00452 -0.00566 0.00448
O24 -0.00185 -0.03854 -0.00299
O25 -0.01187 -0.01057 0.00152
O26 -0.00199 -0.00091 -0.00408
O27 0.00419 0.00504 -0.00111
O28 0.00429 -0.03842 -0.00583
Al1 -0.00343 0.00631 0.00523
Al2 -0.01679 0.01339 0.01122
Al3 -0.02173 -0.06997 -0.00223
Al4 -0.00143 -0.01143 0.00209
Al5 0.02301 -0.00461 -0.02344
Al6 -0.00165 0.00899 0.00200
Al7 -0.01842 -0.08102 -0.00768
Al8 0.04674 -0.02012 0.00863
Al9 -0.00117 -0.00846 -0.00405
Al10 -0.00221 -0.00211 -0.00413
Al11 -0.00391 0.01295 -0.00622
Al12 -0.07497 0.38543 0.03588
Al13 -0.00054 -0.00069 0.00072
Al14 0.00388 -0.02261 0.01728
Al15 -0.01345 0.01893 -0.00816
Al16 0.05504 -0.03219 0.02286
Sc1 0.00044 -0.02307 0.01592
Y1 0.00974 0.01990 -0.02254
Hg1 -0.00102 0.00023 0.00170
Hg2 0.00438 -0.00070 -0.00499

Al12 moved by -0.00174 -0.00203 0.01476
O1 0.00537 0.00611 -0.00661
O2 -0.00193 0.00149 -0.01372
O3 -0.01256 0.01012 0.04883
O4 -0.00229 0.00122 0.03489
O5 0.00231 -0.00364 -0.01372
O6 0.00463 0.00594 0.00675
O7 0.00054 -0.00260 0.00919
O8 0.00084 0.00049 -0.00625
O9 0.00215 -0.00086 -0.00102
O10 0.00394 0.00264 0.00973
O11 -0.00267 -0.00756 -0.01010
O12 0.00292 -0.00396 0.00580
O13 -0.00636 0.00287 0.01197
O14 -0.00937 0.00447 0.01414
O15 0.00046 -0.00357 -0.00939
O16 0.00127 0.00311 -0.00806
O17 0.00527 0.00611 0.00664
O18 -0.00061 -0.00479 0.00975
O19 0.00066 0.00039 -0.00274
O20 -0.01298 0.01279 0.05157
O21 -0.01757 -0.01462 0.04669
O22 -0.00118 -0.00130 -0.00601
O23 0.00499 -0.00366 -0.00119
O24 -0.00901 -0.00295 0.04002
O25 -0.00079 -0.00318 0.00831
O26 -0.00360 0.00072 -0.01069
O27 0.00392 0.00726 0.00622
O28 0.00683 -0.00194 0.03969
Al1 0.00027 0.00037 0.02516
Al2 -0.02574 -0.00226 0.01574
Al3 0.01458 -0.00553 -0.03654
Al4 -0.00562 -0.00449 -0.01456
Al5 -0.01307 0.01079 0.01234
Al6 0.00728 0.00881 0.01267
Al7 0.01498 -0.00714 -0.04363
Al8 -0.00211 -0.00783 -0.03596
Al9 -0.00269 -0.00371 0.00105
Al10 0.00001 0.00271 0.00878
Al11 0.01073 0.01494 0.00751
Al12 0.05198 0.01617 -0.23141
Al13 0.00025 -0.00160 0.00890
Al14 0.00643 -0.01920 0.01896
Al15 -0.01824 0.00935 -0.03512
Al16 0.00614 -0.01660 -0.03701
Sc1 0.00105 -0.01972 0.01821
Y1 -0.01510 0.01020 0.03522
Hg1 -0.00083 -0.00166 0.00676
Hg2 0.00443 0.00530 0.00230

Al12 moved by 0.00174 0.00203 -0.01476
O1 -0.00637 -0.00649 0.00973
O2 -0.00270 -0.00115 0.01407
O3 0.01162 -0.01094 -0.04952
O4 0.00183 -0.00509 -0.03420
O5 -0.00486 0.00285 0.01290
O6 -0.00375 -0.00579 -0.00999
O7 0.00102 0.00215 -0.01058
O8 -0.00015 -0.00053 0.00664
O9 -0.00149 0.00128 0.00730
O10 -0.00759 -0.00493 -0.00729
O11 0.00176 0.00441 0.00628
O12 -0.00113 0.00674 -0.01070
O13 0.00530 -0.00137 -0.01352
O14 0.00876 -0.00379 -0.01316
O15 0.00235 0.00267 0.00721
O16 -0.00414 0.00157 0.00844
O17 -0.00448 -0.00375 -0.00438
O18 0.00014 0.00481 -0.00945
O19 -0.00053 -0.00052 0.00466
O20 0.01273 -0.01118 -0.05063
O21 0.01930 0.01778 -0.04932
O22 0.00079 0.00217 0.00417
O23 0.00811 -0.00386 0.01239
O24 0.00801 0.00337 -0.03924
O25 -0.00197 0.00158 -0.01094
O26 0.00381 -0.00211 0.01150
O27 -0.00410 -0.00521 -0.00795
O28 -0.00514 0.00299 -0.03985
Al1 -0.00490 -0.00003 -0.02060
Al2 0.02735 0.00345 -0.01508
Al3 -0.01603 0.00551 0.03721
Al4 0.00563 0.00420 0.01590
Al5 0.01442 -0.01248 -0.01271
Al6 -0.01133 -0.00899 -0.01081
Al7 -0.01466 0.00501 0.04369
Al8 0.00402 0.00905 0.03671
Al9 0.00423 0.00404 -0.00373
Al10 -0.00063 -0.00236 -0.01140
Al11 -0.01613 -0.01387 -0.01767
Al12 -0.05398 -0.01634 0.23185
Al13 -0.00401 0.00076 -0.01074
Al14 -0.00455 0.02022 -0.01761
Al15 0.01753 -0.00868 0.03813
Al16 -0.00636 0.01526 0.04408
Sc1 0.00091 0.01574 -0.01707
Y1 0.01886 -0.00893 -0.03775
Hg1 -0.00174 0.00059 -0.00857
Hg2 0.00418 0.00021 -0.00830

Al13 moved by 0.01500 0.00000 0.00001
O1 -0.02792 0.00147 0.00833
O2 -0.00890 0.00978 0.01278
O3 -0.00193 -0.00048 -0.00157
O4 0.00123 -0.00131 0.00140
O5 -0.01421 0.00212 -0.00363
O6 0.00324 0.00104 0.00023
O7 0.00291 0.00110 0.00082
O8 0.07672 0.07138 -0.06524
O9 -0.00098 -0.00217 0.00416
O10 -0.00474 -0.00047 0.00271
O11 -0.00854 -0.00282 -0.00557
O12 -0.00216 -0.00122 0.00123
O13 -0.00335 0.00009 -0.00231
O14 0.00081 -0.00359 -0.00704
O15 0.00844 0.01128 -0.00399
O16 -0.00171 -0.00386 0.00494
O17 0.00124 0.00438 0.00783
O18 -0.00096 0.00000 -0.00094
O19 0.03941 -0.03186 -0.01523
O20 -0.00128 0.00004 0.00060
O21 -0.00672 -0.00131 -0.00280
O22 -0.00510 -0.00819 -0.00448
O23 0.04310 -0.00237 0.03301
O24 0.00651 0.00160 0.00246
O25 0.00128 -0.00031 -0.00305
O26 0.12452 -0.00843 0.01799
O27 0.00108 0.00063 -0.00116
O28 -0.00149 0.00061 -0.00245
Al1 0.03147 -0.04339 -0.00111
Al2 0.02424 0.00975 -0.01919
Al3 -0.00284 0.00195 0.00108
Al4 -0.00079 -0.00169 -0.00122
Al5 0.00808 0.00036 0.00207
Al6 -0.01615 0.00784 -0.00307
Al7 0.00427 0.00035 0.00289
Al8 -0.00571 -0.00099 0.00070
Al9 0.00509 -0.01867 -0.01679
Al10 -0.01157 0.01529 0.00131
Al11 -0.00152 0.00078 0.00267
Al12 0.00048 -0.00040 0.00271
Al13 -0.32167 -0.04754 0.04371
Al14 0.03832 0.02233 0.02933
Al15 -0.00335 0.00022 0.00063
Al16 0.00254 0.00003 0.00394
Sc1 0.00431 -0.00405 -0.00533
Y1 0.01471 0.00637 -0.03423
Hg1 0.00185 0.01301 0.01359
Hg2 0.00766 0.00131 -0.00270

Al13 moved by -0.01500 0.00000 -0.00001
O1 0.02734 -0.00197 -0.00543
O2 0.00422 -0.00937 -0.01234
O3 0.00054 0.00087 0.00132
O4 0.00000 -0.00058 -0.00254
O5 0.01177 -0.00291 0.00270
O6 -0.00232 -0.00091 -0.00344
O7 -0.00135 -0.00152 -0.00215
O8 -0.07584 -0.07463 0.06815
O9 0.00155 0.00247 0.00215
O10 0.00103 -0.00185 -0.00034
O11 0.00770 -0.00034 0.00192
O12 0.00395 0.00392 -0.00600
O13 0.00230 0.00135 0.00072
O14 -0.00138 0.00432 0.00800
O15 -0.00558 -0.01209 0.00176
O16 -0.00107 0.00850 -0.00459
O17 -0.00054 -0.00201 -0.00554
O18 0.00044 0.00003 0.00122
O19 -0.03826 0.03046 0.01678
O20 0.00174 0.00008 -0.00054
O21 0.00608 0.00090 0.00270
O22 0.00481 0.00894 0.00269
O23 -0.02941 -0.00515 -0.02067
O24 -0.00668 -0.00120 -0.00103
O25 -0.00400 -0.00125 0.00034
O26 -0.10938 0.00592 -0.01388
O27 -0.00128 0.00141 -0.00056
O28 0.00100 0.00083 0.00044
Al1 -0.03571 0.04335 0.00594
Al2 -0.02275 -0.00902 0.02015
Al3 0.00122 -0.00222 -0.00036
Al4 0.00083 0.00139 0.00255
Al5 -0.00671 -0.00179 -0.00253
Al6 0.01209 -0.00787 0.00472
Al7 -0.00387 -0.00209 -0.00282
Al8 0.00736 0.00238 -0.00003
Al9 -0.00316 0.01928 0.01420
Al10 0.01056 -0.01498 -0.00389
Al11 -0.00382 0.00026 -0.01277
Al12 -0.00066 0.00213 -0.00142
Al13 0.29981 0.05256 -0.05226
Al14 -0.03647 -0.02145 -0.02772
Al15 0.00251 0.00040 0.00249
Al16 -0.00249 -0.00157 0.00333
Sc1 -0.00230 0.00016 0.00649
Y1 -0.01061 -0.00540 0.03090
Hg1 -0.00421 -0.01404 -0.01537
Hg2 0.00096 0.00430 -0.00332

Al13 moved by -0.00192 0.01488 0.00000
O1 0.01139 0.00976 -0.00214
O2 0.00116 -0.00345 -0.00546
O3 -0.00133 -0.00215 -0.00040
O4 0.00078 -0.00362 -0.00025
O5 -0.00624 -0.00367 0.00002
O6 0.00043 -0.00027 -0.00200
O7 0.00227 -0.00843 -0.00789
O8 0.05931 0.13271 -0.08799
O9 0.00568 -0.01371 0.00238
O10 -0.00187 -0.00226 -0.00080
O11 0.00022 -0.00075 0.00049
O12 -0.00139 -0.00505 0.00286
O13 -0.00134 -0.00042 -0.00206
O14 -0.00332 0.00284 -0.00303
O15 0.00642 -0.02519 -0.00217
O16 -0.01183 -0.00657 0.01244
O17 0.00173 0.01068 -0.00237
O18 -0.00002 0.00063 -0.00067
O19 -0.03434 0.23423 0.06409
O20 0.00084 0.00205 0.00023
O21 0.00060 0.00295 -0.00031
O22 -0.00904 -0.00394 -0.00339
O23 0.00314 0.02794 0.01781
O24 0.00308 -0.00121 0.00855
O25 -0.00088 -0.00008 -0.00244
O26 -0.02095 0.03977 0.00079
O27 0.00097 -0.00041 -0.00186
O28 -0.00095 0.00119 -0.00126
Al1 -0.02822 0.01164 0.00196
Al2 0.01772 -0.01241 -0.01229
Al3 0.00146 0.00270 0.00456
Al4 -0.00134 0.00042 0.00311
Al5 0.00179 0.00817 0.00154
Al6 -0.00327 0.03578 -0.01721
Al7 0.00111 -0.00221 0.00139
Al8 0.00151 -0.00591 0.00018
Al9 -0.03412 0.01510 0.03496
Al10 0.03207 0.05876 -0.00427
Al11 -0.00046 -0.00183 -0.00556
Al12 -0.00191 0.00109 -0.00103
Al13 -0.00716 -0.50937 -0.00269
Al14 0.00250 -0.01028 -0.00178
Al15 -0.00132 0.00452 0.00051
Al16 0.00100 0.00173 0.00396
Sc1 0.00269 0.00749 -0.00030
Y1 0.00143 -0.01090 -0.00031
Hg1 0.01025 0.01321 0.02038
Hg2 -0.00029 0.00872 -0.01018

Al13 moved by 0.00192 -0.01488 0.00000
O1 -0.01231 -0.01002 0.00538
O2 -0.00584 0.00364 0.00581
O3 -0.00008 0.00253 0.00015
O4 0.00045 0.00170 -0.00089
O5 0.00375 0.00274 -0.00096
O6 0.00048 0.00041 -0.00119
O7 -0.00069 0.00799 0.00649
O8 -0.06399 -0.13778 0.09478
O9 -0.00502 0.01410 0.00389
O10 -0.00183 0.00001 0.00324
O11 -0.00115 -0.00227 -0.00428
O12 0.00321 0.00771 -0.00760
O13 0.00029 0.00189 0.00054
O14 0.00269 -0.00202 0.00405
O15 -0.00379 0.02449 -0.00012
O16 0.00882 0.01121 -0.01194
O17 -0.00091 -0.00828 0.00464
O18 -0.00047 -0.00058 0.00094
O19 0.03105 -0.21316 -0.05479
O20 -0.00040 -0.00191 -0.00020
O21 -0.00125 -0.00342 0.00032
O22 0.00857 0.00485 0.00156
O23 0.01003 -0.03493 -0.00516
O24 -0.00328 0.00157 -0.00717
O25 -0.00186 -0.00149 -0.00027
O26 0.02070 -0.04072 -0.00001
O27 -0.00116 0.00245 0.00017
O28 0.00047 0.00021 -0.00073
Al1 0.02413 -0.01106 0.00287
Al2 -0.01620 0.01339 0.01282
Al3 -0.00303 -0.00299 -0.00382
Al4 0.00134 -0.00074 -0.00178
Al5 -0.00045 -0.00957 -0.00199
Al6 -0.00094 -0.03609 0.01933
Al7 -0.00070 0.00041 -0.00137
Al8 0.00018 0.00731 0.00049
Al9 0.03549 -0.01467 -0.03743
Al10 -0.03239 -0.05781 0.00178
Al11 -0.00500 0.00286 -0.00449
Al12 0.00178 0.00071 0.00230
Al13 0.01271 0.49061 -0.01504
Al14 -0.00081 0.01090 0.00304
Al15 0.00046 -0.00389 0.00262
Al16 -0.00095 -0.00327 0.00328
Sc1 -0.00070 -0.01131 0.00139
Y1 0.00252 0.01177 -0.00244
Hg1 -0.01293 -0.01418 -0.02228
Hg2 0.00891 -0.00330 0.00417

Al13 moved by -0.00174 -0.00203 0.01476
O1 0.01068 -0.00533 0.00149
O2 0.00161 -0.00345 0.00501
O3 -0.00043 -0.00005 -0.00437
O4 0.00012 -0.00011 -0.00702
O5 0.00587 0.00353 0.00249
O6 -0.00069 -0.00150 -0.00889
O7 0.00070 -0.00085 -0.00354
O8 -0.08229 -0.12555 0.12830
O9 0.00347 0.00547 0.00723
O10 -0.00085 -0.00270 -0.00413
O11 -0.01026 0.00206 -0.00154
O12 0.00365 0.00642 -0.01059
O13 -0.00005 0.00001 -0.00662
O14 -0.00369 -0.00248 -0.00675
O15 -0.00523 0.00348 0.00596
O16 -0.00020 0.01217 0.00214
O17 0.00403 -0.00454 -0.01338
O18 -0.00078 0.00325 -0.00834
O19 -0.01485 0.02885 0.04426
O20 0.00069 0.00132 -0.00944
O21 0.00101 0.00112 -0.00502
O22 -0.00097 -0.00187 0.00212
O23 0.01842 -0.00721 0.19006
O24 -0.00313 0.00260 -0.01252
O25 0.00245 -0.00012 -0.01605
O26 0.00355 -0.00330 0.03894
O27 -0.00018 -0.00054 -0.00650
O28 -0.00380 -0.00140 -0.00967
Al1 -0.00054 -0.00107 -0.01359
Al2 -0.02731 -0.00642 0.02090
Al3 -0.00018 0.00282 0.00794
Al4 -0.00256 0.00313 0.01220
Al5 -0.00098 -0.00345 0.00076
Al6 0.00127 -0.02821 0.01480
Al7 0.00195 -0.00197 0.00975
Al8 0.00322 -0.00065 0.02116
Al9 -0.01119 0.02315 0.00595
Al10 0.00428 -0.00721 -0.02021
Al11 0.00865 -0.00605 0.02515
Al12 0.00409 -0.00010 0.01073
Al13 0.09358 0.09337 -0.42340
Al14 0.00759 0.00312 0.00356
Al15 -0.00231 0.00062 0.01453
Al16 -0.00120 0.00078 0.01221
Sc1 0.00112 -0.00269 0.01014
Y1 -0.02627 -0.00227 0.01832
Hg1 0.01464 0.02160 -0.01411
Hg2 0.00320 0.00219 -0.01038

Al13 moved by 0.00174 0.00203 -0.01476
O1 -0.01161 0.00493 0.00187
O2 -0.00628 0.00374 -0.00478
O3 -0.00097 0.00044 0.00415
O4 0.00109 -0.00176 0.00583
O5 -0.00829 -0.00440 -0.00336
O6 0.00157 0.00158 0.00562
O7 0.00087 0.00038 0.00221
O8 0.07723 0.11617 -0.12304
O9 -0.00286 -0.00508 -0.00088
O10 -0.00282 0.00039 0.00660
O11 0.00943 -0.00520 -0.00229
O12 -0.00176 -0.00365 0.00582
O13 -0.00102 0.00142 0.00500
O14 0.00298 0.00318 0.00773
O15 0.00800 -0.00443 -0.00813
O16 -0.00272 -0.00761 -0.00187
O17 -0.00308 0.00676 0.01549
O18 0.00033 -0.00321 0.00858
O19 0.01514 -0.03012 -0.04338
O20 -0.00027 -0.00120 0.00946
O21 -0.00168 -0.00158 0.00507
O22 0.00066 0.00278 -0.00385
O23 -0.00856 -0.00252 -0.19767
O24 0.00288 -0.00211 0.01383
O25 -0.00515 -0.00139 0.01331
O26 -0.00428 0.00200 -0.03846
O27 0.00001 0.00260 0.00477
O28 0.00332 0.00284 0.00763
Al1 -0.00424 0.00157 0.01840
Al2 0.02829 0.00721 -0.02033
Al3 -0.00139 -0.00304 -0.00720
Al4 0.00253 -0.00331 -0.01078
Al5 0.00227 0.00199 -0.00137
Al6 -0.00533 0.02774 -0.01321
Al7 -0.00152 0.00021 -0.00969
Al8 -0.00146 0.00207 -0.02021
Al9 0.01262 -0.02252 -0.00898
Al10 -0.00507 0.00738 0.01779
Al11 -0.01423 0.00697 -0.03543
Al12 -0.00415 0.00184 -0.00943
Al13 -0.08736 -0.08103 0.43733
Al14 -0.00577 -0.00231 -0.00247
Al15 0.00143 -0.00007 -0.01135
Al16 0.00122 -0.00233 -0.00492
Sc1 0.00091 -0.00113 -0.00889
Y1 0.03088 0.00320 -0.02149
Hg1 -0.01727 -0.02268 0.01257
Hg2 0.00544 0.00329 0.00446

Al14 moved by 0.01500 0.00000 0.00001
O1 0.14442 -0.01260 -0.04465
O2 0.00171 -0.00430 -0.00461
O3 0.00541 0.00662 0.00095
O4 0.00039 -0.00087 -0.00043
O5 0.00519 0.01191 0.00363
O6 -0.00782 0.00067 0.00266
O7 -0.00874 0.00069 -0.00106
O8 -0.01442 0.00292 0.00237
O9 -0.00408 -0.00951 0.00598
O10 -0.00029 -0.01848 -0.02278
O11 0.00150 -0.00080 0.00239
O12 -0.00238 0.00051 -0.00392
O13 0.00790 0.00584 0.00449
O14 0.05134 -0.00467 -0.01668
O15 0.00009 -0.00389 -0.00032
O16 -0.00079 0.00402 -0.00295
O17 -0.02099 0.00197 -0.01139
O18 -0.00185 0.00160 -0.00478
O19 -0.02240 0.00036 0.00029
O20 0.00722 -0.00733 0.00354
O21 0.03265 0.00751 -0.01508
O22 0.03743 -0.00937 0.00951
O23 0.00050 -0.00533 0.00165
O24 -0.00270 -0.00556 0.00319
O25 -0.00423 -0.00102 -0.00197
O26 0.04500 0.00969 0.01534
O27 -0.00509 -0.00218 -0.00573
O28 0.00014 0.00297 -0.00297
Al1 -0.02298 0.01227 0.00042
Al2 0.03859 -0.04563 0.01717
Al3 0.00754 -0.02196 -0.01277
Al4 0.01408 0.00049 0.00969
Al5 -0.01261 0.00735 -0.00598
Al6 0.00784 0.00315 0.00282
Al7 -0.03654 0.00393 0.00751
Al8 0.02359 0.01261 -0.01457
Al9 0.05515 0.02412 0.00367
Al10 0.00784 -0.01821 0.01222
Al11 0.00051 -0.00102 -0.00303
Al12 -0.01137 -0.00352 0.00427
Al13 0.03551 0.00592 0.01101
Al14 -0.35248 0.03969 0.04460
Al15 0.00575 0.00243 0.00057
Al16 -0.00802 0.00503 0.01021
Sc1 0.00019 -0.00314 0.00069
Y1 -0.00238 -0.00129 0.00526
Hg1 0.00057 -0.00002 -0.00170
Hg2 0.00405 0.00644 -0.00863

Al14 moved by -0.01500 0.00000 -0.00001
O1 -0.13041 0.01059 0.04256
O2 -0.00633 0.00457 0.00491
O3 -0.00680 -0.00622 -0.00114
O4 0.00081 -0.00101 -0.00076
O5 -0.00751 -0.01265 -0.00452
O6 0.00862 -0.00053 -0.00584
O7 0.01028 -0.00117 -0.00039
O8 0.01513 -0.00295 -0.00187
O9 0.00477 0.00978 0.00034
O10 -0.00312 0.01599 0.02497
O11 -0.00236 -0.00227 -0.00616
O12 0.00428 0.00223 -0.00095
O13 -0.00890 -0.00440 -0.00609
O14 -0.05486 0.00641 0.02147
O15 0.00258 0.00290 -0.00186
O16 -0.00212 0.00067 0.00325
O17 0.02171 0.00041 0.01353
O18 0.00138 -0.00154 0.00504
O19 0.02270 -0.00054 0.00179
O20 -0.00679 0.00745 -0.00353
O21 -0.03293 -0.00805 0.01514
O22 -0.03740 0.00946 -0.01098
O23 0.01251 -0.00218 0.00949
O24 0.00245 0.00600 -0.00184
O25 0.00145 -0.00055 -0.00072
O26 -0.04588 -0.01240 -0.01646
O27 0.00488 0.00423 0.00398
O28 -0.00058 -0.00156 0.00101
Al1 0.01837 -0.01174 0.00445
Al2 -0.03684 0.04590 -0.01636
Al3 -0.00909 0.02168 0.01361
Al4 -0.01401 -0.00075 -0.00821
Al5 0.01364 -0.00892 0.00541
Al6 -0.01176 -0.00335 -0.00108
Al7 0.03682 -0.00579 -0.00788
Al8 -0.02186 -0.01116 0.01552
Al9 -0.05305 -0.02353 -0.00638
Al10 -0.00821 0.01887 -0.01500
Al11 -0.00603 0.00209 -0.00709
Al12 0.01131 0.00533 -0.00303
Al13 -0.03931 -0.00704 -0.01318
Al14 0.34131 -0.03539 -0.03976
Al15 -0.00658 -0.00182 0.00262
Al16 0.00798 -0.00653 -0.00290
Sc1 0.00180 -0.00073 0.00055
Y1 0.00648 0.00222 -0.00810
Hg1 -0.00314 -0.00106 -0.00008
Hg2 0.00453 -0.00094 0.00261

Al14 moved by -0.00192 0.01488 0.00000
O1 -0.02656 0.03915 0.00929
O2 -0.00129 -0.00697 -0.00608
O3 0.00104 -0.01627 -0.00869
O4 0.00125 -0.00476 -0.00093
O5 0.00356 -0.02612 -0.00444
O6 0.00245 0.00046 -0.00356
O7 0.00135 -0.00345 -0.00279
O8 -0.00233 -0.00311 0.00020
O9 -0.00871 -0.00461 0.00502
O10 -0.02087 0.00232 -0.01942
O11 -0.00011 0.00029 -0.00213
O12 0.00250 -0.00775 -0.00130
O13 0.00142 -0.00027 -0.00599
O14 -0.01451 0.03753 0.00755
O15 0.00632 -0.01548 -0.00093
O16 0.00085 0.00445 0.01217
O17 0.00715 0.00833 0.00468
O18 0.00207 0.00717 0.00233
O19 0.00951 0.01066 0.00366
O20 -0.00746 0.00651 0.00355
O21 0.00358 0.01242 0.02278
O22 -0.01779 0.11524 -0.03864
O23 0.00156 -0.00426 0.00109
O24 -0.00651 -0.00451 0.00430
O25 -0.00201 -0.00077 -0.00048
O26 0.00181 0.04402 0.01185
O27 -0.00200 -0.00391 -0.00503
O28 0.00086 -0.00548 0.00244
Al1 0.00081 0.04270 0.02577
Al2 -0.04723 0.01839 0.00143
Al3 -0.01056 0.00825 0.01559
Al4 0.00605 -0.00818 0.00560
Al5 0.02177 0.05972 0.00968
Al6 -0.00105 0.01154 0.00417
Al7 0.00862 -0.03769 -0.00317
Al8 -0.00065 -0.01100 0.00042
Al9 0.00704 -0.01266 -0.00670
Al10 -0.03587 0.01153 -0.02960
Al11 -0.00314 -0.00047 -0.00686
Al12 0.00899 0.02548 -0.01539
Al13 0.01513 -0.00905 0.00178
Al14 0.08387 -0.29937 -0.00032
Al15 0.00063 0.00683 -0.00063
Al16 -0.00050 0.01113 0.01041
Sc1 0.00116 0.00397 0.00160
Y1 0.00111 -0.00460 0.00446
Hg1 -0.00143 0.00218 0.00054
Hg2 0.00803 0.00049 -0.00920

Al14 moved by 0.00192 -0.01488 0.00000
O1 0.02490 -0.03904 -0.00587
O2 -0.00331 0.00722 0.00642
O3 -0.00240 0.01662 0.00829
O4 -0.00002 0.00289 -0.00027
O5 -0.00615 0.02557 0.00360
O6 -0.00160 -0.00030 0.00041
O7 0.00021 0.00306 0.00137
O8 0.00300 0.00298 0.00027
O9 0.00925 0.00505 0.00130
O10 0.01697 -0.00428 0.02169
O11 -0.00076 -0.00336 -0.00168
O12 -0.00067 0.01048 -0.00361
O13 -0.00244 0.00178 0.00442
O14 0.01396 -0.03688 -0.00657
O15 -0.00357 0.01453 -0.00122
O16 -0.00371 0.00024 -0.01177
O17 -0.00636 -0.00600 -0.00233
O18 -0.00257 -0.00712 -0.00208
O19 -0.00930 -0.01067 -0.00174
O20 0.00791 -0.00642 -0.00354
O21 -0.00344 -0.01505 -0.02108
O22 0.01521 -0.10199 0.03118
O23 0.01147 -0.00327 0.01002
O24 0.00634 0.00489 -0.00298
O25 -0.00076 -0.00083 -0.00220
O26 -0.00268 -0.04616 -0.01258
O27 0.00182 0.00598 0.00330
O28 -0.00131 0.00685 -0.00442
Al1 -0.00568 -0.04269 -0.02165
Al2 0.04932 -0.01730 -0.00060
Al3 0.00887 -0.00868 -0.01469
Al4 -0.00597 0.00784 -0.00424
Al5 -0.02017 -0.06055 -0.01011
Al6 -0.00293 -0.01172 -0.00242
Al7 -0.00836 0.03595 0.00274
Al8 0.00239 0.01258 0.00024
Al9 -0.00558 0.01275 0.00395
Al10 0.03505 -0.01102 0.02670
Al11 -0.00239 0.00155 -0.00325
Al12 -0.00908 -0.02369 0.01687
Al13 -0.01873 0.00820 -0.00357
Al14 -0.07921 0.28956 0.00784
Al15 -0.00146 -0.00624 0.00382
Al16 0.00057 -0.01270 -0.00303
Sc1 0.00084 -0.00785 -0.00040
Y1 0.00301 0.00552 -0.00730
Hg1 -0.00113 -0.00324 -0.00233
Hg2 0.00058 0.00495 0.00319

Al14 moved by -0.00174 -0.00203 0.01476
O1 -0.04730 -0.00208 0.05361
O2 -0.00037 -0.00594 -0.01145
O3 -0.00112 0.00134 0.00735
O4 0.00101 0.00013 -0.00539
O5 0.00281 -0.00019 0.01215
O6 0.00575 -0.00303 -0.01278
O7 0.00405 -0.00448 0.00683
O8 -0.00285 -0.00589 0.00794
O9 0.00515 0.00535 0.01081
O10 -0.02123 -0.02008 -0.00013
O11 0.00219 -0.00137 -0.01024
O12 -0.00162 0.00211 0.00491
O13 0.00093 -0.00585 -0.01623
O14 -0.03683 0.00360 0.05976
O15 -0.00376 -0.00150 0.00155
O16 -0.00195 0.00780 -0.01361
O17 0.00791 0.00180 0.01495
O18 -0.00400 0.00135 -0.01148
O19 -0.00638 0.00284 0.00551
O20 0.00622 0.00787 -0.01962
O21 -0.01589 0.01144 0.01668
O22 0.00719 -0.04103 0.04936
O23 0.00260 -0.00416 -0.00336
O24 0.00722 0.00850 0.00324
O25 -0.00016 -0.00008 -0.00685
O26 0.00748 0.00777 0.04553
O27 -0.00210 -0.00267 -0.00710
O28 -0.00304 0.00282 -0.01010
Al1 -0.00839 0.02657 0.00637
Al2 0.01966 0.00457 -0.04147
Al3 -0.01187 0.02352 0.01141
Al4 0.00706 -0.00099 0.00699
Al5 -0.00954 -0.01040 -0.03363
Al6 -0.00180 0.00052 -0.01854
Al7 0.01485 0.00614 0.08429
Al8 -0.02193 -0.01324 0.01775
Al9 -0.00736 -0.00938 -0.03181
Al10 0.02133 -0.01615 0.01221
Al11 -0.00259 -0.00138 0.00924
Al12 -0.00860 -0.01963 0.01721
Al13 0.01891 0.00110 0.00364
Al14 0.08041 0.03657 -0.28864
Al15 -0.00118 0.00043 0.00504
Al16 -0.00074 0.00691 0.01062
Sc1 -0.00122 -0.00078 0.02158
Y1 0.00196 -0.00078 0.02666
Hg1 -0.00112 0.00036 0.00284
Hg2 0.00023 -0.00036 0.00643

Al14 moved by 0.00174 0.00203 -0.01476
O1 0.04807 0.00145 -0.05018
O2 -0.00424 0.00624 0.01174
O3 -0.00027 -0.00096 -0.00755
O4 0.00021 -0.00200 0.00423
O5 -0.00519 -0.00064 -0.01302
O6 -0.00490 0.00318 0.00965
O7 -0.00248 0.00403 -0.00819
O8 0.00359 0.00579 -0.00749
O9 -0.00447 -0.00493 -0.00450
O10 0.01735 0.01761 0.00278
O11 -0.00313 -0.00172 0.00648
O12 0.00349 0.00063 -0.00973
O13 -0.00197 0.00726 0.01460
O14 0.03152 -0.00147 -0.05372
O15 0.00647 0.00056 -0.00376
O16 -0.00088 -0.00317 0.01395
O17 -0.00708 0.00055 -0.01260
O18 0.00347 -0.00132 0.01174
O19 0.00651 -0.00294 -0.00365
O20 -0.00576 -0.00771 0.01958
O21 0.01573 -0.01352 -0.01446
O22 -0.00818 0.04458 -0.05166
O23 0.01043 -0.00336 0.01445
O24 -0.00740 -0.00805 -0.00182
O25 -0.00260 -0.00149 0.00420
O26 -0.00904 -0.01091 -0.04687
O27 0.00191 0.00474 0.00538
O28 0.00259 -0.00139 0.00815
Al1 0.00376 -0.02629 -0.00145
Al2 -0.01850 -0.00335 0.04183
Al3 0.01019 -0.02375 -0.01063
Al4 -0.00698 0.00069 -0.00563
Al5 0.01075 0.00876 0.03302
Al6 -0.00217 -0.00072 0.02020
Al7 -0.01414 -0.00780 -0.08240
Al8 0.02343 0.01468 -0.01694
Al9 0.00879 0.00960 0.02899
Al10 -0.02209 0.01671 -0.01467
Al11 -0.00289 0.00243 -0.01936
Al12 0.00851 0.02126 -0.01585
Al13 -0.02261 -0.00197 -0.00538
Al14 -0.07323 -0.03607 0.28288
Al15 0.00035 0.00016 -0.00189
Al16 0.00077 -0.00845 -0.00333
Sc1 0.00320 -0.00306 -0.02037
Y1 0.00208 0.00164 -0.02966
Hg1 -0.00144 -0.00143 -0.00459
Hg2 0.00843 0.00591 -0.01245

Al15 moved by 0.01500 0.00000 0.00001
O1 -0.00066 -0.00047 0.00097
O2 -0.00361 -0.00152 -0.00975
O3 -0.02490 -0.00013 0.00729
O4 0.09287 -0.01294 0.02575
O5 -0.01031 0.00087 -0.00875
O6 0.00999 0.00942 -0.00249
O7 0.02305 0.01598 0.01344
O8 0.00960 0.00369 -0.00275
O9 0.00706 -0.00782 -0.00279
O10 -0.00738 -0.00980 -0.00350
O11 -0.00329 -0.00196 -0.00200
O12 0.02265 0.00290 -0.01413
O13 -0.01424 0.00352 0.00002
O14 -0.00454 -0.00228 0.00209
O15 0.00094 0.00088 0.00197
O16 0.00023 0.00690 -0.00420
O17 0.00650 0.00698 0.00037
O18 -0.00272 -0.00369 0.00105
O19 0.00165 0.00163 0.00254
O20 -0.00380 -0.00954 -0.00464
O21 -0.01039 0.00091 0.00081
O22 -0.00314 -0.00026 -0.00147
O23 0.00812 -0.00268 0.00850
O24 0.04315 0.00986 -0.00937
O25 0.04188 -0.01693 -0.01596
O26 -0.00020 -0.00141 0.00101
O27 0.06506 0.04070 -0.02954
O28 -0.02412 0.00236 0.00145
Al1 0.00232 0.00057 0.00458
Al2 0.00753 -0.02140 0.01435
Al3 0.02279 -0.03447 -0.01609
Al4 -0.01538 0.01429 0.01080
Al5 0.01982 0.01225 0.01206
Al6 -0.04206 -0.00282 -0.00866
Al7 0.01163 0.00163 -0.00336
Al8 -0.01866 0.02070 0.00834
Al9 -0.00882 -0.00195 -0.00426
Al10 0.00023 -0.00085 -0.00040
Al11 0.00414 -0.01064 -0.01703
Al12 0.06583 0.02280 -0.00705
Al13 -0.00478 -0.00169 -0.00332
Al14 0.00705 0.00225 0.00087
Al15 -0.35391 -0.06519 0.02806
Al16 0.07776 0.03730 -0.00274
Sc1 0.00303 -0.02475 0.02215
Y1 -0.00260 0.01338 0.01289
Hg1 -0.00006 -0.00078 -0.00498
Hg2 0.00459 0.00415 -0.00204

Al15 moved by -0.01500 0.00000 -0.00001
O1 -0.00038 0.00010 0.00228
O2 -0.00102 0.00182 0.01004
O3 0.02345 0.00060 -0.00741
O4 -0.08191 0.00799 -0.02263
O5 0.00784 -0.00170 0.00780
O6 -0.00903 -0.00919 -0.00072
O7 -0.02117 -0.01649 -0.01487
O8 -0.00891 -0.00377 0.00325
O9 -0.00642 0.00825 0.00912
O10 0.00364 0.00757 0.00591
O11 0.00243 -0.00116 -0.00183
O12 -0.02384 0.00004 0.00671
O13 0.01322 -0.00207 -0.00164
O14 0.00396 0.00304 -0.00107
O15 0.00182 -0.00183 -0.00420
O16 -0.00308 -0.00221 0.00455
O17 -0.00573 -0.00465 0.00188
O18 0.00216 0.00365 -0.00079
O19 -0.00154 -0.00178 -0.00064
O20 0.00428 0.00951 0.00467
O21 0.00975 -0.00143 -0.00076
O22 0.00278 0.00113 -0.00029
O23 0.00491 -0.00488 0.00271
O24 -0.04192 -0.00816 0.00908
O25 -0.04421 0.01504 0.01314
O26 0.00039 0.00008 -0.00025
O27 -0.06620 -0.04134 0.02943
O28 0.02390 -0.00099 -0.00357
Al1 -0.00691 -0.00024 0.00018
Al2 -0.00622 0.02247 -0.01382
Al3 -0.02424 0.03366 0.01665
Al4 0.01547 -0.01441 -0.00944
Al5 -0.01854 -0.01370 -0.01269
Al6 0.03811 0.00256 0.01090
Al7 -0.01118 -0.00334 0.00339
Al8 0.02004 -0.01959 -0.00757
Al9 0.01044 0.00231 0.00156
Al10 -0.00089 0.00124 -0.00222
Al11 -0.00947 0.01197 0.00710
Al12 -0.06510 -0.02055 0.00798
Al13 0.00107 0.00086 0.00149
Al14 -0.00528 -0.00143 0.00045
Al15 0.34566 0.07162 -0.02655
Al16 -0.07918 -0.04007 0.01013
Sc1 -0.00105 0.02083 -0.02088
Y1 0.00650 -0.01240 -0.01574
Hg1 -0.00249 -0.00031 0.00321
Hg2 0.00402 0.00135 -0.00398

Al15 moved by -0.00192 0.01488 0.00000
O1 -0.00001 -0.00334 0.00161
O2 -0.00255 0.00605 0.00497
O3 0.00593 0.00646 -0.00372
O4 -0.02712 0.04294 -0.01277
O5 -0.00027 0.00075 0.00189
O6 0.00503 -0.02111 0.00042
O7 0.00909 -0.01753 -0.03579
O8 0.00300 -0.00041 0.00449
O9 -0.00648 0.00501 0.00013
O10 -0.00943 -0.00875 -0.00644
O11 -0.00286 -0.00335 -0.00334
O12 0.00337 0.03728 -0.00300
O13 -0.00316 -0.00351 -0.00032
O14 0.00129 -0.00915 0.00067
O15 0.00227 0.00515 -0.00123
O16 -0.00164 -0.00327 0.00088
O17 0.00334 -0.01787 0.00681
O18 0.00400 -0.01417 0.00285
O19 0.00054 -0.00551 -0.00443
O20 -0.01090 -0.00552 -0.00171
O21 -0.00337 -0.00432 0.00212
O22 -0.00049 -0.00006 -0.00224
O23 0.00922 0.00135 -0.00596
O24 -0.00171 0.04280 -0.00351
O25 -0.02361 0.10402 0.04046
O26 -0.00067 -0.00173 0.00089
O27 0.03522 0.09414 -0.04191
O28 0.00856 0.01260 -0.00077
Al1 -0.00136 -0.00213 -0.00118
Al2 -0.00602 0.00437 -0.00878
Al3 -0.03707 0.01955 0.00172
Al4 0.00970 0.05897 0.00010
Al5 -0.00085 -0.00898 -0.00184
Al6 -0.00140 -0.03803 0.00247
Al7 0.00241 0.01174 -0.00336
Al8 0.02423 0.08401 -0.01671
Al9 0.01030 0.01827 0.00984
Al10 -0.00186 0.00006 0.00238
Al11 -0.03204 0.00453 0.01166
Al12 0.01387 -0.01762 0.01118
Al13 -0.00157 0.00391 0.00030
Al14 0.00221 0.00696 0.00195
Al15 -0.02173 -0.37231 0.03966
Al16 0.02774 -0.01697 0.01465
Sc1 -0.00855 0.00852 -0.01478
Y1 0.02219 -0.00413 0.01681
Hg1 -0.00111 -0.00532 -0.00584
Hg2 0.00423 0.00563 -0.00120

Al15 moved by 0.00192 -0.01488 0.00000
O1 -0.00098 0.00299 0.00166
O2 -0.00209 -0.00576 -0.00460
O3 -0.00737 -0.00612 0.00345
O4 0.02939 -0.04490 0.01216
O5 -0.00221 -0.00157 -0.00286
O6 -0.00423 0.02126 -0.00375
O7 -0.00751 0.01653 0.03462
O8 -0.00229 0.00042 -0.00409
O9 0.00722 -0.00468 0.00621
O10 0.00583 0.00647 0.00887
O11 0.00198 0.00028 -0.00045
O12 -0.00142 -0.03447 -0.00181
O13 0.00210 0.00489 -0.00130
O14 -0.00196 0.00993 0.00035
O15 0.00046 -0.00614 -0.00093
O16 -0.00124 0.00795 -0.00052
O17 -0.00248 0.02019 -0.00442
O18 -0.00448 0.01417 -0.00262
O19 -0.00044 0.00539 0.00639
O20 0.01122 0.00565 0.00175
O21 0.00273 0.00392 -0.00211
O22 0.00012 0.00091 0.00048
O23 0.00386 -0.00888 0.01705
O24 0.00228 -0.04155 0.00400
O25 0.01859 -0.09622 -0.03682
O26 0.00086 0.00042 -0.00013
O27 -0.03958 -0.09684 0.04396
O28 -0.00896 -0.01109 -0.00119
Al1 -0.00319 0.00246 0.00593
Al2 0.00730 -0.00355 0.00933
Al3 0.03613 -0.01992 -0.00100
Al4 -0.01013 -0.06006 0.00145
Al5 0.00217 0.00766 0.00139
Al6 -0.00275 0.03808 -0.00024
Al7 -0.00199 -0.01349 0.00342
Al8 -0.02181 -0.08102 0.01706
Al9 -0.00885 -0.01801 -0.01276
Al10 0.00125 0.00034 -0.00504
Al11 0.02639 -0.00341 -0.02161
Al12 -0.01421 0.01920 -0.00990
Al13 -0.00213 -0.00480 -0.00214
Al14 -0.00043 -0.00618 -0.00064
Al15 0.02473 0.36705 -0.04675
Al16 -0.02744 0.01572 -0.00737
Sc1 0.01066 -0.01222 0.01607
Y1 -0.01807 0.00494 -0.01970
Hg1 -0.00145 0.00423 0.00404
Hg2 0.00438 -0.00013 -0.00482

Al15 moved by -0.00174 -0.00203 0.01476
O1 -0.00197 0.00116 0.00021
O2 -0.00484 0.00093 -0.00988
O3 -0.00628 -0.00446 0.01285
O4 0.01232 -0.01193 0.04748
O5 -0.00571 0.00056 -0.00948
O6 -0.00380 0.00240 0.01071
O7 0.00640 -0.03424 0.00009
O8 -0.00117 0.00536 -0.01450
O9 -0.00369 -0.00532 -0.00903
O10 -0.00015 -0.00066 0.01929
O11 -0.00107 -0.00284 -0.00386
O12 -0.00684 -0.00905 0.02526
O13 -0.00009 0.00513 0.00474
O14 0.00301 0.00438 0.00704
O15 0.00550 -0.00213 -0.01161
O16 -0.00031 0.00242 -0.00594
O17 -0.00238 0.00272 0.00985
O18 0.00569 0.00166 0.00446
O19 0.00175 -0.00255 -0.00634
O20 -0.00219 0.00068 0.01577
O21 0.00197 0.00563 0.00447
O22 -0.00014 -0.00076 -0.00318
O23 0.00844 -0.00369 -0.00556
O24 -0.01290 -0.01399 0.05758
O25 -0.02017 0.02714 0.05879
O26 0.00059 0.00025 -0.00622
O27 -0.04245 -0.06163 0.07258
O28 0.00667 -0.00193 0.00796
Al1 -0.00425 -0.00152 0.01524
Al2 0.00973 -0.01481 0.01238
Al3 -0.01234 0.00217 -0.03166
Al4 0.00712 -0.01540 -0.03322
Al5 0.01095 0.01140 0.01038
Al6 -0.00454 0.00819 0.09146
Al7 -0.00318 -0.00510 -0.01352
Al8 0.00931 -0.03013 -0.04141
Al9 0.01035 0.00945 0.00754
Al10 -0.00349 0.00229 0.00861
Al11 -0.01924 0.00970 0.00629
Al12 -0.02174 0.00869 -0.03649
Al13 -0.00242 -0.00200 0.01193
Al14 -0.00112 -0.00307 0.00351
Al15 0.07726 0.10593 -0.29067
Al16 -0.02020 0.00490 -0.03732
Sc1 0.01272 -0.01382 0.01224
Y1 0.01917 0.01605 0.01882
Hg1 -0.00507 -0.00098 0.00930
Hg2 0.00472 0.00284 0.00312

Al15 moved by 0.00174 0.00203 -0.01476
O1 0.00096 -0.00153 0.00302
O2 0.00013 -0.00061 0.01022
O3 0.00489 0.00488 -0.01311
O4 -0.01081 0.00996 -0.04877
O5 0.00324 -0.00139 0.00849
O6 0.00470 -0.00226 -0.01397
O7 -0.00483 0.03395 -0.00203
O8 0.00190 -0.00543 0.01497
O9 0.00438 0.00575 0.01534
O10 -0.00351 -0.00157 -0.01688
O11 0.00020 -0.00024 0.00009
O12 0.00710 0.01210 -0.03205
O13 -0.00095 -0.00371 -0.00632
O14 -0.00365 -0.00361 -0.00607
O15 -0.00277 0.00119 0.00944
O16 -0.00257 0.00226 0.00632
O17 0.00321 -0.00038 -0.00762
O18 -0.00622 -0.00166 -0.00419
O19 -0.00164 0.00240 0.00825
O20 0.00263 -0.00056 -0.01580
O21 -0.00261 -0.00609 -0.00450
O22 -0.00023 0.00163 0.00140
O23 0.00467 -0.00389 0.01669
O24 0.01603 0.01760 -0.06030
O25 0.01703 -0.02693 -0.06082
O26 -0.00042 -0.00159 0.00697
O27 0.03907 0.05883 -0.07240
O28 -0.00707 0.00337 -0.00992
Al1 -0.00031 0.00187 -0.01045
Al2 -0.00850 0.01582 -0.01175
Al3 0.01067 -0.00235 0.03263
Al4 -0.00711 0.01523 0.03465
Al5 -0.00968 -0.01283 -0.01089
Al6 0.00070 -0.00858 -0.09202
Al7 0.00360 0.00334 0.01361
Al8 -0.00767 0.03139 0.04243
Al9 -0.00882 -0.00915 -0.01030
Al10 0.00287 -0.00192 -0.01125
Al11 0.01368 -0.00845 -0.01652
Al12 0.02148 -0.00697 0.03796
Al13 -0.00127 0.00118 -0.01373
Al14 0.00291 0.00388 -0.00213
Al15 -0.07692 -0.10611 0.29990
Al16 0.02056 -0.00638 0.04454
Sc1 -0.01060 0.00991 -0.01117
Y1 -0.01487 -0.01485 -0.02169
Hg1 0.00246 -0.00012 -0.01105
Hg2 0.00391 0.00263 -0.00914

Al16 moved by 0.01500 0.00000 0.00001
O1 0.00085 0.00213 0.00435
O2 -0.00362 0.00259 0.00372
O3 0.04341 -0.00364 0.01052
O4 -0.02564 0.00104 0.00431
O5 0.00667 0.00312 -0.00134
O6 -0.01613 0.00098 -0.00246
O7 -0.01521 0.00018 0.00540
O8 -0.00345 -0.00320 0.00712
O9 -0.00035 0.00347 0.01059
O10 0.03301 0.00613 0.00911
O11 -0.00050 0.00136 0.00043
O12 0.01263 -0.01868 0.02663
O13 0.04720 0.02358 -0.01166
O14 -0.00174 -0.00677 -0.00487
O15 -0.00146 -0.00054 -0.00101
O16 -0.00314 -0.00010 0.00235
O17 -0.00166 -0.00027 0.00165
O18 0.00752 0.01097 -0.00284
O19 -0.00203 -0.00043 0.00249
O20 -0.00300 -0.00357 -0.00032
O21 0.00491 0.00761 -0.00299
O22 0.00314 -0.00407 -0.00468
O23 0.00760 -0.00395 0.00509
O24 -0.01195 -0.00011 -0.00064
O25 -0.00544 -0.00964 -0.00444
O26 -0.00078 -0.00113 0.00027
O27 0.14217 -0.01764 0.05648
O28 0.04756 -0.03371 -0.01123
Al1 -0.00214 -0.00079 0.00278
Al2 -0.00985 0.01051 -0.00677
Al3 0.06202 0.02610 0.01358
Al4 0.02975 -0.05161 -0.00920
Al5 -0.03973 -0.00143 0.00469
Al6 0.01332 0.00047 -0.00777
Al7 -0.02043 0.01113 0.01253
Al8 0.01023 0.00381 -0.00045
Al9 0.00476 -0.00345 -0.00768
Al10 0.00268 0.00081 -0.00087
Al11 -0.01333 -0.00254 -0.00513
Al12 0.03381 -0.04925 0.00387
Al13 0.00065 0.00088 -0.00167
Al14 -0.00707 -0.00115 -0.00124
Al15 0.07875 0.03866 -0.00478
Al16 -0.43843 0.05904 -0.07043
Sc1 0.02763 0.00066 -0.01825
Y1 0.00797 0.00077 -0.00238
Hg1 -0.00521 0.00032 0.00248
Hg2 0.00396 0.00135 -0.00527

Al16 moved by -0.01500 0.00000 -0.00001
O1 -0.00186 -0.00253 -0.00114
O2 -0.00101 -0.00226 -0.00339
O3 -0.04845 0.00482 -0.01414
O4 0.02706 -0.00295 -0.00555
O5 -0.00908 -0.00397 0.00048
O6 0.01702 -0.00085 -0.00082
O7 0.01674 -0.00059 -0.00667
O8 0.00417 0.00318 -0.00669
O9 0.00104 -0.00306 -0.00428
O10 -0.03644 -0.00840 -0.00663
O11 -0.00040 -0.00443 -0.00419
O12 -0.01002 0.02149 -0.03156
O13 -0.05072 -0.02526 0.01189
O14 0.00109 0.00757 0.00588
O15 0.00421 -0.00041 -0.00119
O16 0.00027 0.00479 -0.00201
O17 0.00252 0.00261 0.00065
O18 -0.00796 -0.01086 0.00313
O19 0.00214 0.00031 -0.00054
O20 0.00339 0.00364 0.00033
O21 -0.00560 -0.00811 0.00296
O22 -0.00352 0.00495 0.00292
O23 0.00550 -0.00356 0.00606
O24 0.01172 0.00047 0.00210
O25 0.00269 0.00795 0.00176
O26 0.00096 -0.00021 0.00050
O27 -0.12931 0.01708 -0.05169
O28 -0.04739 0.03520 0.00920
Al1 -0.00245 0.00111 0.00197
Al2 0.01119 -0.00944 0.00740
Al3 -0.06453 -0.02696 -0.01330
Al4 -0.02950 0.05057 0.01051
Al5 0.04110 -0.00013 -0.00473
Al6 -0.01731 -0.00061 0.00944
Al7 0.02100 -0.01270 -0.01249
Al8 -0.00852 -0.00236 0.00115
Al9 -0.00332 0.00374 0.00494
Al10 -0.00332 -0.00041 -0.00176
Al11 0.00768 0.00354 -0.00502
Al12 -0.03420 0.05193 -0.00284
Al13 -0.00438 -0.00173 -0.00017
Al14 0.00892 0.00198 0.00259
Al15 -0.07819 -0.03720 0.00779
Al16 0.42928 -0.05613 0.07316
Sc1 -0.02573 -0.00473 0.01965
Y1 -0.00381 0.00022 -0.00047
Hg1 0.00262 -0.00142 -0.00434
Hg2 0.00464 0.00415 -0.00076

Al16 moved by -0.00192 0.01488 0.00000
O1 0.00027 -0.00797 -0.00470
O2 -0.00098 0.00605 0.00273
O3 -0.00839 0.03878 -0.00205
O4 0.01041 0.01158 -0.00378
O5 0.00140 -0.00207 0.00538
O6 -0.00438 -0.00348 -0.00231
O7 0.00687 0.00857 -0.00379
O8 -0.00119 -0.00442 0.00539
O9 0.00237 0.01050 0.00148
O10 0.00135 0.01125 -0.01580
O11 0.00158 -0.00938 -0.00753
O12 -0.02141 0.01061 0.02028
O13 0.01020 0.06066 -0.01094
O14 -0.00635 -0.00607 -0.00421
O15 0.00158 0.00116 -0.00009
O16 -0.00120 -0.00131 0.00250
O17 0.00548 -0.01032 0.00003
O18 0.00332 -0.02215 0.00965
O19 0.00005 -0.00080 -0.00038
O20 0.00348 -0.01229 0.00062
O21 0.00164 -0.01856 0.00610
O22 -0.00423 0.00497 -0.00366
O23 0.00391 -0.00400 0.00109
O24 -0.00424 -0.00240 0.00055
O25 -0.01034 -0.00648 -0.00349
O26 -0.00069 -0.00219 -0.00034
O27 -0.03816 0.04745 -0.01710
O28 -0.04639 0.14558 0.06142
Al1 -0.00343 0.00088 -0.00031
Al2 -0.00039 0.02021 -0.00987
Al3 0.01346 -0.01812 0.01605
Al4 -0.04837 0.02934 -0.00594
Al5 0.00613 -0.03482 -0.00323
Al6 0.00790 -0.00725 -0.00769
Al7 0.01452 0.06247 -0.00156
Al8 0.00159 0.01282 -0.00339
Al9 -0.01478 0.00139 0.01428
Al10 0.00093 -0.00135 -0.00226
Al11 0.00759 0.03602 0.01475
Al12 -0.05599 0.03215 -0.01858
Al13 -0.00139 0.00200 0.00120
Al14 0.00763 0.01327 0.01102
Al15 0.02787 -0.01614 0.01101
Al16 0.11597 -0.36528 -0.03730
Sc1 0.00938 -0.01322 -0.01534
Y1 -0.00036 0.00332 0.00289
Hg1 0.00122 -0.00555 0.00234
Hg2 0.00446 0.00462 -0.00505

Al16 moved by 0.00192 -0.01488 0.00000
O1 -0.00130 0.00758 0.00794
O2 -0.00367 -0.00572 -0.00236
O3 0.00709 -0.03836 0.00193
O4 -0.00911 -0.01340 0.00263
O5 -0.00382 0.00126 -0.00629
O6 0.00524 0.00354 -0.00096
O7 -0.00535 -0.00907 0.00236
O8 0.00192 0.00441 -0.00498
O9 -0.00174 -0.01013 0.00489
O10 -0.00411 -0.01657 0.01634
O11 -0.00244 0.00631 0.00373
O12 0.02329 -0.00716 -0.02533
O13 -0.01400 -0.06184 0.01108
O14 0.00580 0.00680 0.00521
O15 0.00117 -0.00211 -0.00211
O16 -0.00167 0.00597 -0.00214
O17 -0.00469 0.01267 0.00229
O18 -0.00386 0.02231 -0.00950
O19 0.00006 0.00066 0.00232
O20 -0.00302 0.01240 -0.00063
O21 -0.00226 0.01804 -0.00600
O22 0.00389 -0.00414 0.00191
O23 0.00916 -0.00349 0.01003
O24 0.00401 0.00284 0.00086
O25 0.00743 0.00490 0.00082
O26 0.00088 0.00087 0.00113
O27 0.03788 -0.04492 0.01537
O28 0.04141 -0.13199 -0.05600
Al1 -0.00114 -0.00057 0.00504
Al2 0.00184 -0.01922 0.01036
Al3 -0.01488 0.01811 -0.01525
Al4 0.04942 -0.02995 0.00725
Al5 -0.00490 0.03343 0.00317
Al6 -0.01185 0.00707 0.00944
Al7 -0.01459 -0.06525 0.00157
Al8 0.00012 -0.01138 0.00409
Al9 0.01640 -0.00107 -0.01708
Al10 -0.00157 0.00177 -0.00037
Al11 -0.01316 -0.03477 -0.02452
Al12 0.05481 -0.03010 0.01963
Al13 -0.00234 -0.00287 -0.00303
Al14 -0.00586 -0.01245 -0.00978
Al15 -0.02880 0.01636 -0.00788
Al16 -0.10929 0.35693 0.03732
Sc1 -0.00732 0.00937 0.01648
Y1 0.00451 -0.00240 -0.00577
Hg1 -0.00380 0.00445 -0.00421
Hg2 0.00414 0.00090 -0.00094

Al16 moved by -0.00174 -0.00203 0.01476
O1 0.00031 -0.00158 -0.00335
O2 -0.00133 -0.00271 -0.00739
O3 0.00668 -0.00721 0.05419
O4 0.00040 -0.00575 0.01387
O5 -0.00534 0.00349 -0.01369
O6 0.00608 0.00591 0.00676
O7 0.00196 -0.00426 0.00660
O8 0.00472 0.00393 -0.01440
O9 0.00449 -0.00370 -0.01294
O10 -0.00162 -0.01388 0.03375
O11 0.00092 -0.00206 -0.00474
O12 0.02721 0.02425 -0.01310
O13 -0.02391 -0.03009 0.04860
O14 -0.00425 -0.00052 0.01172
O15 0.00096 -0.00048 -0.00703
O16 0.00002 0.00484 -0.00649
O17 0.00630 0.00195 0.00527
O18 -0.00206 -0.00132 0.00931
O19 0.00118 -0.00063 -0.00338
O20 0.00349 0.00244 0.00763
O21 -0.00405 0.00079 0.00684
O22 -0.00385 -0.00354 -0.01032
O23 0.00467 -0.00502 0.00085
O24 0.00595 0.00595 0.00837
O25 -0.00399 -0.00158 0.00776
O26 -0.00117 -0.00097 -0.00402
O27 0.03761 -0.01079 0.05293
O28 -0.01272 0.04469 0.05552
Al1 0.00039 -0.00137 0.01344
Al2 0.00482 -0.01825 0.01412
Al3 0.00591 0.01753 -0.03671
Al4 -0.00725 -0.00602 -0.03464
Al5 0.00592 0.00424 0.08618
Al6 -0.01686 0.00214 0.01768
Al7 0.01338 -0.00820 -0.03503
Al8 -0.00259 -0.00497 -0.01424
Al9 -0.00791 0.00373 0.00967
Al10 0.00170 0.00114 0.00873
Al11 0.00501 0.01432 0.00292
Al12 0.00563 -0.01539 -0.03988
Al13 -0.00195 -0.00054 0.00755
Al14 0.00750 0.00637 0.00831
Al15 -0.02116 0.00746 -0.03896
Al16 -0.02576 -0.00462 -0.24050
Sc1 -0.01747 -0.00339 0.01853
Y1 -0.00120 0.00103 0.00164
Hg1 -0.00099 0.00292 0.01657
Hg2 0.00414 -0.00025 0.00558

Al16 moved by 0.00174 0.00203 -0.01476
O1 -0.00131 0.00117 0.00651
O2 -0.00329 0.00304 0.00780
O3 -0.01065 0.00810 -0.05692
O4 0.00087 0.00388 -0.01508
O5 0.00298 -0.00436 0.01282
O6 -0.00519 -0.00584 -0.01002
O7 -0.00045 0.00385 -0.00809
O8 -0.00402 -0.00400 0.01476
O9 -0.00387 0.00417 0.01921
O10 -0.00171 0.01055 -0.03265
O11 -0.00180 -0.00095 0.00102
O12 -0.02502 -0.02104 0.00694
O13 0.02046 0.02897 -0.04909
O14 0.00363 0.00128 -0.01076
O15 0.00177 -0.00046 0.00480
O16 -0.00288 -0.00016 0.00689
O17 -0.00548 0.00033 -0.00303
O18 0.00156 0.00138 -0.00901
O19 -0.00108 0.00051 0.00530
O20 -0.00309 -0.00233 -0.00762
O21 0.00342 -0.00130 -0.00690
O22 0.00351 0.00443 0.00853
O23 0.00839 -0.00252 0.01036
O24 -0.00628 -0.00558 -0.00703
O25 0.00124 0.00004 -0.01043
O26 0.00134 -0.00037 0.00479
O27 -0.03690 0.01281 -0.05514
O28 0.01197 -0.04176 -0.05769
Al1 -0.00501 0.00171 -0.00872
Al2 -0.00349 0.01946 -0.01354
Al3 -0.00722 -0.01769 0.03761
Al4 0.00702 0.00607 0.03608
Al5 -0.00497 -0.00583 -0.08878
Al6 0.01305 -0.00232 -0.01594
Al7 -0.01297 0.00669 0.03510
Al8 0.00430 0.00644 0.01504
Al9 0.00944 -0.00349 -0.01231
Al10 -0.00233 -0.00075 -0.01136
Al11 -0.01055 -0.01324 -0.01323
Al12 -0.00551 0.01688 0.04142
Al13 -0.00174 -0.00027 -0.00938
Al14 -0.00568 -0.00554 -0.00689
Al15 0.02009 -0.00708 0.04251
Al16 0.02979 0.00412 0.25420
Sc1 0.01932 -0.00059 -0.01750
Y1 0.00531 -0.00010 -0.00466
Hg1 -0.00157 -0.00391 -0.01825
Hg2 0.00447 0.00562 -0.01157

Sc1 moved by 0.01500 0.00000 0.00001
O1 -0.00057 0.00058 0.00083
O2 0.01540 -0.00796 -0.00834
O3 0.00250 -0.00524 0.00589
O4 0.02272 -0.00918 0.00372
O5 0.00072 -0.00111 0.00174
O6 0.03497 0.01655 0.01549
O7 -0.00087 0.00182 -0.00660
O8 -0.00046 -0.00145 -0.00317
O9 -0.00087 -0.00011 -0.00215
O10 -0.00860 -0.00214 0.00356
O11 0.00426 0.00169 -0.00154
O12 -0.00125 0.00206 -0.00508
O13 0.06292 -0.00634 -0.03990
O14 0.00759 0.00381 0.00336
O15 -0.00170 0.00068 0.00285
O16 0.01940 0.01049 -0.01056
O17 -0.00232 -0.00050 -0.00273
O18 -0.01061 0.00018 -0.00029
O19 -0.00262 -0.00116 0.00117
O20 0.00590 0.00528 0.00041
O21 -0.00032 -0.00065 0.00111
O22 0.00220 0.00064 0.00290
O23 0.00129 -0.00967 0.00711
O24 0.00046 0.00132 0.00028
O25 -0.00370 -0.00229 -0.00185
O26 -0.00085 -0.00001 0.00221
O27 -0.02082 0.00494 -0.00897
O28 -0.00396 -0.00593 0.00206
Al1 -0.00455 -0.00249 -0.00640
Al2 0.00119 0.00071 0.00136
Al3 -0.03565 -0.00161 -0.00576
Al4 0.02154 0.00817 0.01799
Al5 -0.00020 -0.00018 -0.00136
Al6 0.00236 -0.00139 0.00275
Al7 0.00943 -0.01900 -0.01438
Al8 -0.00504 0.00949 0.00806
Al9 0.00453 -0.00087 0.00124
Al10 0.00107 0.00501 -0.01597
Al11 0.00453 0.00404 -0.00590
Al12 -0.00683 0.00050 -0.00008
Al13 0.00150 0.00173 -0.00010
Al14 0.00006 0.00046 -0.00169
Al15 0.00177 -0.00905 0.01233
Al16 0.02671 0.01114 -0.01045
Sc1 -0.14349 -0.00008 0.05050
Y1 -0.00707 -0.00564 0.00094
Hg1 0.00284 0.00751 0.00050
Hg2 0.00443 -0.00477 0.00300

Sc1 moved by -0.01500 0.00000 -0.00001
O1 -0.00044 -0.00092 0.00241
O2 -0.01958 0.00831 0.00856
O3 -0.00378 0.00558 -0.00609
O4 -0.02101 0.00730 -0.00501
O5 -0.00306 0.00025 -0.00256
O6 -0.03402 -0.01732 -0.01988
O7 0.00235 -0.00227 0.00517
O8 0.00113 0.00137 0.00356
O9 0.00151 0.00051 0.00838
O10 0.00494 -0.00008 -0.00102
O11 -0.00501 -0.00466 -0.00224
O12 0.00312 0.00063 0.00031
O13 -0.06047 0.00703 0.03469
O14 -0.00813 -0.00300 -0.00232
O15 0.00434 -0.00165 -0.00497
O16 -0.02176 -0.00583 0.01076
O17 0.00305 0.00282 0.00495
O18 0.01011 -0.00007 0.00059
O19 0.00266 0.00102 0.00076
O20 -0.00536 -0.00507 -0.00044
O21 -0.00031 0.00019 -0.00109
O22 -0.00250 0.00024 -0.00457
O23 0.01167 0.00206 0.00403
O24 -0.00074 -0.00090 0.00107
O25 0.00081 0.00066 -0.00082
O26 0.00097 -0.00128 -0.00131
O27 0.02083 -0.00302 0.00755
O28 0.00355 0.00721 -0.00399
Al1 0.00003 0.00282 0.01076
Al2 0.00014 0.00032 -0.00076
Al3 0.03376 0.00143 0.00690
Al4 -0.02142 -0.00869 -0.01696
Al5 0.00140 -0.00127 0.00079
Al6 -0.00623 0.00120 -0.00099
Al7 -0.00903 0.01699 0.01421
Al8 0.00671 -0.00799 -0.00728
Al9 -0.00292 0.00116 -0.00397
Al10 -0.00151 -0.00458 0.01314
Al11 -0.00997 -0.00294 -0.00417
Al12 0.00648 0.00118 0.00141
Al13 -0.00509 -0.00254 -0.00170
Al14 0.00167 0.00034 0.00293
Al15 -0.00233 0.00981 -0.00927
Al16 -0.02665 -0.01253 0.01736
Sc1 0.13985 -0.00186 -0.04406
Y1 0.01119 0.00646 -0.00371
Hg1 -0.00530 -0.00845 -0.00216
Hg2 0.00428 0.01005 -0.00888

Sc1 moved by -0.00192 0.01488 0.00000
O1 -0.00203 -0.00235 0.00075
O2 -0.01471 0.08030 0.05642
O3 -0.00911 0.00747 0.00487
O4 -0.00350 0.02468 0.00264
O5 -0.00525 0.00082 -0.00790
O6 0.00295 0.02818 0.00251
O7 0.00323 0.01220 0.00117
O8 0.00125 -0.00187 0.00067
O9 0.00054 0.00274 0.00350
O10 0.00085 0.00173 -0.00017
O11 -0.00097 -0.00916 -0.00324
O12 -0.00005 0.00119 -0.00134
O13 -0.00983 0.02958 0.00711
O14 0.00457 -0.00289 -0.00670
O15 0.00450 0.00992 -0.00487
O16 0.00968 0.05541 -0.02593
O17 -0.00319 -0.00392 -0.00531
O18 -0.00370 -0.00350 -0.00029
O19 -0.00378 -0.00285 0.00704
O20 0.00266 -0.01802 -0.00286
O21 0.00023 -0.00429 -0.00113
O22 0.00336 0.00236 0.00784
O23 0.01032 -0.00908 0.00525
O24 0.00246 -0.00834 0.00681
O25 0.00109 -0.01399 -0.00199
O26 0.00361 -0.01103 -0.00562
O27 0.00895 0.01053 0.00267
O28 -0.00868 -0.00378 0.00036
Al1 -0.00661 0.00203 0.03620
Al2 0.00301 0.00661 0.00268
Al3 0.00238 -0.04382 0.00037
Al4 0.01719 -0.01044 0.00854
Al5 0.00100 -0.00826 -0.00211
Al6 -0.00405 -0.00178 -0.00072
Al7 -0.00853 0.00643 0.00964
Al8 -0.00048 0.02416 0.01300
Al9 0.00231 -0.00338 -0.00203
Al10 0.00833 -0.01083 -0.02889
Al11 0.00014 0.01089 -0.00197
Al12 0.01063 0.02334 -0.01303
Al13 -0.00438 0.00844 -0.00076
Al14 -0.00020 0.00619 0.00283
Al15 -0.02337 0.00896 -0.01350
Al16 -0.00083 -0.01349 0.00289
Sc1 0.02134 -0.25858 -0.04620
Y1 -0.01053 0.08052 -0.00370
Hg1 0.00167 -0.00192 0.00048
Hg2 -0.00451 0.00289 -0.00593

Sc1 moved by 0.00192 -0.01488 0.00000
O1 0.00098 0.00195 0.00244
O2 0.00932 -0.07521 -0.05109
O3 0.00765 -0.00691 -0.00517
O4 0.00427 -0.02445 -0.00545
O5 0.00277 -0.00165 0.00689
O6 -0.00285 -0.02889 -0.00705
O7 -0.00163 -0.01253 -0.00258
O8 -0.00052 0.00183 -0.00024
O9 0.00014 -0.00232 0.00277
O10 -0.00438 -0.00399 0.00240
O11 -0.00003 0.00596 -0.00057
O12 0.00191 0.00160 -0.00353
O13 0.00952 -0.02817 -0.00941
O14 -0.00518 0.00350 0.00754
O15 -0.00166 -0.01082 0.00255
O16 -0.01363 -0.05463 0.02981
O17 0.00394 0.00616 0.00746
O18 0.00325 0.00337 0.00064
O19 0.00389 0.00273 -0.00514
O20 -0.00232 0.01815 0.00312
O21 -0.00091 0.00377 0.00114
O22 -0.00375 -0.00146 -0.00968
O23 0.00283 0.00159 0.00588
O24 -0.00268 0.00875 -0.00540
O25 -0.00380 0.01235 -0.00060
O26 -0.00342 0.00964 0.00632
O27 -0.00902 -0.00829 -0.00438
O28 0.00810 0.00528 -0.00227
Al1 0.00202 -0.00165 -0.03092
Al2 -0.00161 -0.00554 -0.00200
Al3 -0.00369 0.04317 0.00118
Al4 -0.01706 0.01014 -0.00711
Al5 0.00031 0.00672 0.00170
Al6 0.00003 0.00156 0.00252
Al7 0.00894 -0.00766 -0.00954
Al8 0.00204 -0.02248 -0.01239
Al9 -0.00081 0.00369 -0.00059
Al10 -0.00899 0.01118 0.02639
Al11 -0.00563 -0.00971 -0.00822
Al12 -0.01066 -0.02154 0.01406
Al13 0.00064 -0.00927 -0.00101
Al14 0.00199 -0.00531 -0.00136
Al15 0.02233 -0.00837 0.01646
Al16 0.00062 0.01143 0.00454
Sc1 -0.01673 0.25223 0.04142
Y1 0.01452 -0.07930 0.00091
Hg1 -0.00425 0.00075 -0.00227
Hg2 0.01314 0.00270 -0.00008

Sc1 moved by -0.00174 -0.00203 0.01476
O1 -0.00195 -0.00069 -0.00631
O2 -0.01138 0.02956 0.05361
O3 0.00789 0.00558 -0.01892
O4 -0.00447 0.00260 0.02164
O5 -0.00710 -0.00036 -0.01470
O6 0.00257 0.00588 0.03022
O7 -0.00537 0.00171 -0.02114
O8 0.00250 0.00009 -0.00836
O9 -0.00030 0.00094 -0.00678
O10 0.00350 -0.00234 -0.01193
O11 -0.00614 -0.00128 0.00573
O12 0.00003 0.00378 -0.01088
O13 -0.02488 0.00219 0.03732
O14 0.00459 -0.00683 -0.01855
O15 0.00959 -0.00230 -0.02011
O16 -0.02081 -0.02934 0.05279
O17 -0.00485 -0.00422 -0.01189
O18 0.00081 -0.00762 0.00951
O19 0.00702 0.00326 -0.01202
O20 0.00100 -0.00419 0.00909
O21 0.00214 -0.00110 -0.00691
O22 -0.00608 0.00255 -0.01891
O23 0.01132 -0.00440 0.01103
O24 -0.00356 0.00488 -0.01209
O25 -0.00488 0.00030 0.00875
O26 0.00071 -0.00423 -0.01176
O27 -0.00733 0.00461 0.00306
O28 0.00856 0.01142 0.00729
Al1 -0.00222 0.01251 0.04046
Al2 0.00282 0.00394 0.01476
Al3 -0.00246 0.00107 0.10069
Al4 0.02167 0.00401 0.01019
Al5 0.00095 -0.00161 0.02062
Al6 -0.00518 -0.00185 0.02263
Al7 -0.01468 0.02299 0.01442
Al8 0.00053 0.01966 0.01251
Al9 -0.00001 0.00176 0.01819
Al10 -0.01140 -0.01139 0.04735
Al11 -0.00269 -0.00058 -0.02939
Al12 -0.01298 -0.01876 0.01642
Al13 -0.00776 -0.00351 0.00754
Al14 0.00121 0.00059 0.02178
Al15 0.02348 -0.01214 0.01462
Al16 -0.02196 -0.01881 0.01889
Sc1 0.06395 -0.00369 -0.33390
Y1 0.00589 -0.00614 -0.04602
Hg1 -0.00211 0.00297 -0.00564
Hg2 0.00974 -0.00143 -0.00481

Sc1 moved by 0.00174 0.00203 -0.01476
O1 0.00092 0.00032 0.00957
O2 0.00640 -0.02646 -0.05151
O3 -0.00935 -0.00522 0.01876
O4 0.00539 -0.00255 -0.02494
O5 0.00466 -0.00052 0.01385
O6 -0.00250 -0.00721 -0.03519
O7 0.00702 -0.00214 0.01985
O8 -0.00179 -0.00014 0.00884
O9 0.00098 -0.00053 0.01315
O10 -0.00719 0.00009 0.01432
O11 0.00531 -0.00180 -0.00954
O12 0.00183 -0.00103 0.00603
O13 0.02699 -0.00149 -0.04151
O14 -0.00523 0.00766 0.01961
O15 -0.00680 0.00127 0.01787
O16 0.01683 0.02974 -0.04922
O17 0.00564 0.00657 0.01414
O18 -0.00130 0.00768 -0.00927
O19 -0.00692 -0.00335 0.01398
O20 -0.00055 0.00430 -0.00915
O21 -0.00281 0.00062 0.00691
O22 0.00569 -0.00164 0.01715
O23 0.00172 -0.00311 0.00011
O24 0.00333 -0.00451 0.01343
O25 0.00212 -0.00190 -0.01146
O26 -0.00055 0.00292 0.01265
O27 0.00714 -0.00251 -0.00488
O28 -0.00908 -0.01006 -0.00937
Al1 -0.00235 -0.01185 -0.03572
Al2 -0.00146 -0.00291 -0.01416
Al3 0.00094 -0.00149 -0.10243
Al4 -0.02179 -0.00433 -0.00880
Al5 0.00041 0.00015 -0.02117
Al6 0.00113 0.00170 -0.02090
Al7 0.01522 -0.02490 -0.01443
Al8 0.00112 -0.01832 -0.01182
Al9 0.00151 -0.00146 -0.02097
Al10 0.01059 0.01141 -0.04954
Al11 -0.00284 0.00167 0.01939
Al12 0.01290 0.02075 -0.01524
Al13 0.00408 0.00265 -0.00944
Al14 0.00060 0.00018 -0.02051
Al15 -0.02454 0.01285 -0.01153
Al16 0.02227 0.01732 -0.01167
Sc1 -0.06238 0.00177 0.33906
Y1 -0.00173 0.00696 0.04321
Hg1 -0.00051 -0.00406 0.00381
Hg2 -0.00115 0.00693 -0.00130

Y1 moved by 0.01500 0.00000 0.00001
O1 -0.00210 0.00016 -0.00317
O2 0.01519 -0.00894 0.00553
O3 0.00005 0.00063 0.00106
O4 0.01118 0.00133 0.00086
O5 -0.00109 0.00037 -0.00253
O6 0.00379 0.00544 -0.00463
O7 0.00101 0.00085 -0.00119
O8 -0.00208 -0.00262 0.00297
O9 -0.00046 -0.00139 0.00074
O10 -0.00321 -0.00248 0.00065
O11 0.03204 -0.00514 -0.00144
O12 -0.00317 -0.00145 -0.00589
O13 0.00077 -0.00124 0.00043
O14 0.00147 -0.00164 0.00395
O15 0.00179 -0.00007 -0.00204
O16 0.01274 0.01052 -0.00145
O17 -0.00260 0.00455 -0.00311
O18 -0.01241 -0.00218 0.00655
O19 -0.00356 0.00291 0.00442
O20 0.02946 0.00990 -0.02223
O21 -0.00098 -0.00029 0.00256
O22 0.00237 0.00028 0.00089
O23 -0.02010 -0.01827 0.01206
O24 0.00705 0.00066 -0.00105
O25 0.00595 -0.00160 -0.01313
O26 0.01148 -0.00218 0.00820
O27 -0.00386 -0.00415 -0.00179
O28 -0.01392 0.00527 0.00558
Al1 -0.01209 -0.00133 0.00869
Al2 0.00543 -0.00107 0.00319
Al3 -0.00421 -0.00100 0.00086
Al4 0.00477 -0.00072 0.00179
Al5 0.00128 -0.00032 0.00122
Al6 -0.00103 0.00224 0.00247
Al7 0.00603 0.00677 -0.01010
Al8 -0.01964 -0.00951 0.01515
Al9 0.00528 -0.00032 0.00081
Al10 0.00007 -0.00526 -0.00886
Al11 0.06032 -0.00613 -0.00969
Al12 -0.00129 -0.00691 -0.01779
Al13 0.01085 0.00063 -0.02798
Al14 -0.00359 -0.00113 -0.00010
Al15 -0.00485 0.02002 0.02105
Al16 0.00589 -0.00254 0.00075
Sc1 -0.00820 -0.01567 0.00154
Y1 -0.13350 -0.00712 0.01852
Hg1 0.01373 0.00838 -0.00147
Hg2 0.00786 0.03182 0.00722

Y1 moved by -0.01500 0.00000 -0.00001
O1 0.00112 -0.00051 0.00632
O2 -0.01985 0.00895 -0.00518
O3 -0.00136 -0.00021 -0.00129
O4 -0.00991 -0.00337 -0.00224
O5 -0.00127 -0.00120 0.00166
O6 -0.00301 -0.00537 0.00135
O7 0.00050 -0.00132 -0.00026
O8 0.00277 0.00261 -0.00263
O9 0.00111 0.00178 0.00550
O10 -0.00044 0.00021 0.00180
O11 -0.02772 0.00287 -0.00159
O12 0.00501 0.00419 0.00104
O13 -0.00168 0.00274 -0.00201
O14 -0.00209 0.00247 -0.00303
O15 0.00088 -0.00090 -0.00009
O16 -0.01569 -0.00567 0.00186
O17 0.00336 -0.00221 0.00537
O18 0.01192 0.00211 -0.00610
O19 0.00360 -0.00311 -0.00257
O20 -0.02898 -0.00952 0.02146
O21 0.00042 -0.00018 -0.00262
O22 -0.00269 0.00060 -0.00264
O23 0.03166 0.01053 -0.00076
O24 -0.00737 -0.00028 0.00240
O25 -0.01024 -0.00009 0.00953
O26 -0.01149 0.00084 -0.00731
O27 0.00360 0.00625 0.00012
O28 0.01342 -0.00368 -0.00729
Al1 0.00744 0.00175 -0.00425
Al2 -0.00412 0.00206 -0.00251
Al3 0.00259 0.00076 -0.00004
Al4 -0.00465 0.00047 -0.00050
Al5 -0.00005 -0.00114 -0.00171
Al6 -0.00284 -0.00245 -0.00067
Al7 -0.00590 -0.00859 0.01007
Al8 0.02162 0.01094 -0.01431
Al9 -0.00371 0.00068 -0.00346
Al10 -0.00057 0.00572 0.00614
Al11 -0.06583 0.00725 -0.00094
Al12 0.00084 0.00876 0.01906
Al13 -0.01446 -0.00151 0.02678
Al14 0.00525 0.00192 0.00143
Al15 0.00426 -0.01945 -0.01794
Al16 -0.00590 0.00084 0.00644
Sc1 0.01006 0.01191 -0.00016
Y1 0.13585 0.00707 -0.02090
Hg1 -0.01638 -0.00956 -0.00024
Hg2 0.00088 -0.02593 -0.01300

Y1 moved by -0.00192 0.01488 0.00000
O1 0.00022 0.00147 0.00204
O2 -0.00859 0.03508 -0.02140
O3 0.00320 -0.00190 -0.00351
O4 0.00386 -0.01643 -0.02317
O5 0.00226 -0.00176 0.00616
O6 0.00163 -0.01273 0.00400
O7 -0.00101 -0.00478 -0.00334
O8 -0.00039 0.00059 0.00044
O9 -0.00004 -0.00146 0.00267
O10 -0.00269 -0.00322 0.00064
O11 -0.00509 0.00989 -0.00382
O12 0.00251 0.00212 -0.00209
O13 0.00113 -0.00676 -0.00034
O14 -0.00092 -0.00110 0.00386
O15 -0.00116 -0.00880 0.00214
O16 -0.00565 -0.00829 0.00279
O17 0.00109 0.00165 0.00234
O18 -0.00061 -0.00071 0.00131
O19 0.00316 0.00261 -0.00404
O20 0.00310 0.01909 -0.00921
O21 -0.00314 0.00159 0.00494
O22 -0.00256 -0.00074 -0.00764
O23 0.00075 0.00811 0.00360
O24 0.00046 0.00656 0.00233
O25 -0.00009 0.01673 -0.00041
O26 -0.00392 0.01203 0.01054
O27 -0.00349 -0.00252 -0.00272
O28 0.00482 0.00453 -0.00283
Al1 -0.00110 0.01140 -0.03375
Al2 0.00007 -0.00301 -0.00226
Al3 -0.00271 0.01433 0.00432
Al4 -0.00292 0.00537 -0.00224
Al5 0.00048 0.00454 0.00089
Al6 -0.00093 -0.00013 0.00024
Al7 0.00778 0.00744 -0.00887
Al8 -0.00732 -0.00137 -0.01819
Al9 -0.00031 0.00205 0.00054
Al10 -0.00751 0.01275 0.02043
Al11 -0.00677 -0.00900 -0.00623
Al12 -0.00340 -0.01782 0.00956
Al13 0.00240 -0.01116 -0.00103
Al14 -0.00027 -0.00472 -0.00137
Al15 0.01287 -0.00493 0.01577
Al16 -0.00045 0.00236 0.00499
Sc1 -0.00376 0.07890 0.00392
Y1 0.01189 -0.14986 0.04906
Hg1 -0.00231 0.00130 -0.00157
Hg2 0.01537 0.01073 0.00058

Y1 moved by 0.00192 -0.01488 0.00000
O1 -0.00124 -0.00182 0.00120
O2 0.00512 -0.04023 0.02382
O3 -0.00463 0.00227 0.00329
O4 -0.00260 0.01423 0.02229
O5 -0.00475 0.00091 -0.00718
O6 -0.00065 0.01286 -0.00696
O7 0.00261 0.00432 0.00198
O8 0.00110 -0.00065 0.00000
O9 0.00072 0.00186 0.00361
O10 -0.00101 0.00100 0.00181
O11 0.00398 -0.01300 0.00014
O12 -0.00069 0.00058 -0.00282
O13 -0.00227 0.00825 -0.00114
O14 0.00027 0.00198 -0.00292
O15 0.00396 0.00787 -0.00445
O16 0.00202 0.01554 -0.00164
O17 -0.00027 0.00077 -0.00008
O18 0.00018 0.00087 -0.00106
O19 -0.00297 -0.00267 0.00591
O20 -0.00242 -0.01912 0.00873
O21 0.00257 -0.00206 -0.00509
O22 0.00214 0.00163 0.00576
O23 0.01241 -0.01573 0.00764
O24 -0.00069 -0.00632 -0.00104
O25 -0.00282 -0.01843 -0.00234
O26 0.00415 -0.01353 -0.00979
O27 0.00338 0.00454 0.00104
O28 -0.00535 -0.00324 0.00084
Al1 -0.00346 -0.01108 0.03915
Al2 0.00128 0.00407 0.00296
Al3 0.00119 -0.01465 -0.00368
Al4 0.00282 -0.00577 0.00355
Al5 0.00086 -0.00599 -0.00134
Al6 -0.00308 0.00000 0.00159
Al7 -0.00747 -0.00950 0.00897
Al8 0.00917 0.00246 0.01909
Al9 0.00182 -0.00176 -0.00325
Al10 0.00677 -0.01226 -0.02272
Al11 0.00135 0.01005 -0.00391
Al12 0.00320 0.02001 -0.00813
Al13 -0.00605 0.01028 -0.00098
Al14 0.00208 0.00545 0.00275
Al15 -0.01383 0.00589 -0.01261
Al16 0.00051 -0.00386 0.00227
Sc1 0.00595 -0.08290 -0.00304
Y1 -0.00843 0.15460 -0.05531
Hg1 -0.00026 -0.00227 -0.00020
Hg2 -0.00669 -0.00544 -0.00663

Y1 moved by -0.00174 -0.00203 0.01476
O1 -0.00469 -0.00099 -0.00679
O2 -0.00423 -0.00624 0.03558
O3 0.00277 -0.00151 -0.00755
O4 0.00340 -0.02488 -0.00305
O5 -0.00650 0.00263 -0.00971
O6 -0.00285 0.00995 -0.00032
O7 -0.00161 -0.00178 -0.00959
O8 0.00457 0.00366 -0.00772
O9 -0.00016 -0.00051 -0.00186
O10 -0.00153 -0.00052 -0.00422
O11 -0.00317 -0.00516 0.01884
O12 -0.00176 0.00032 -0.01131
O13 0.00002 0.00648 0.00430
O14 0.00101 0.00607 -0.01583
O15 0.00484 0.00405 -0.00792
O16 -0.00626 -0.00073 0.02416
O17 -0.00292 0.00296 -0.00799
O18 0.00198 0.00404 0.00479
O19 0.00593 -0.00386 -0.00507
O20 -0.02159 -0.02108 0.06642
O21 0.00668 0.00086 -0.01796
O22 -0.00252 -0.00392 -0.00880
O23 0.01737 -0.00317 0.02805
O24 -0.00410 -0.00695 -0.01759
O25 -0.00926 -0.00580 0.02096
O26 0.00300 0.00179 -0.03059
O27 -0.00317 -0.00279 0.00031
O28 0.00744 -0.00526 0.00315
Al1 0.00599 -0.03343 0.03010
Al2 0.00077 0.00083 0.01486
Al3 -0.00437 0.00216 0.01052
Al4 0.00422 -0.00231 0.00583
Al5 0.00282 -0.00031 0.01195
Al6 -0.00218 -0.00008 0.01668
Al7 -0.02000 -0.02298 0.01909
Al8 0.02275 -0.01545 0.04478
Al9 0.00084 0.00204 0.01096
Al10 -0.00411 0.00871 0.00624
Al11 0.00219 0.00133 -0.03550
Al12 -0.02092 0.02237 0.03803
Al13 -0.03653 -0.00219 0.01848
Al14 0.00825 0.00807 0.03098
Al15 0.01232 0.01823 0.02166
Al16 -0.00164 0.00317 0.00747
Sc1 0.00518 -0.01312 -0.04433
Y1 0.03774 0.07595 -0.22968
Hg1 -0.00346 -0.00434 -0.00384
Hg2 0.00737 0.00373 -0.00687

Y1 moved by 0.00174 0.00203 -0.01476
O1 0.00357 0.00057 0.01006
O2 -0.00012 0.00536 -0.03486
O3 -0.00418 0.00193 0.00732
O4 -0.00217 0.02321 0.00161
O5 0.00404 -0.00340 0.00887
O6 0.00385 -0.01000 -0.00298
O7 0.00320 0.00134 0.00823
O8 -0.00380 -0.00368 0.00826
O9 0.00082 0.00091 0.00824
O10 -0.00219 -0.00177 0.00665
O11 0.00242 0.00221 -0.02272
O12 0.00363 0.00245 0.00647
O13 -0.00107 -0.00514 -0.00600
O14 -0.00165 -0.00542 0.01688
O15 -0.00212 -0.00491 0.00585
O16 0.00326 0.00591 -0.02364
O17 0.00375 -0.00061 0.01028
O18 -0.00255 -0.00401 -0.00467
O19 -0.00577 0.00367 0.00708
O20 0.02467 0.02357 -0.07291
O21 -0.00743 -0.00134 0.01803
O22 0.00215 0.00467 0.00710
O23 -0.00465 -0.00454 -0.01658
O24 0.00399 0.00749 0.01914
O25 0.00571 0.00423 -0.02484
O26 -0.00281 -0.00317 0.03149
O27 0.00300 0.00486 -0.00210
O28 -0.00806 0.00676 -0.00527
Al1 -0.01039 0.03300 -0.02519
Al2 0.00065 0.00014 -0.01428
Al3 0.00280 -0.00237 -0.00979
Al4 -0.00427 0.00203 -0.00445
Al5 -0.00148 -0.00116 -0.01252
Al6 -0.00185 -0.00019 -0.01506
Al7 0.02078 0.02160 -0.01928
Al8 -0.02163 0.01715 -0.04478
Al9 0.00071 -0.00165 -0.01376
Al10 0.00346 -0.00815 -0.00915
Al11 -0.00774 -0.00019 0.02581
Al12 0.02119 -0.02109 -0.03733
Al13 0.03212 0.00130 -0.02025
Al14 -0.00634 -0.00709 -0.02950
Al15 -0.01337 -0.01783 -0.01857
Al16 0.00169 -0.00477 -0.00016
Sc1 -0.00324 0.00928 0.04609
Y1 -0.03471 -0.07605 0.23450
Hg1 0.00086 0.00332 0.00204
Hg2 0.00120 0.00158 0.00071

Hg1 moved by 0.01500 0.00000 0.00001
O1 0.00009 0.00017 0.00269
O2 -0.00783 -0.00201 -0.00140
O3 -0.00156 -0.00074 0.00040
O4 -0.00126 -0.00124 -0.00040
O5 -0.00249 -0.00110 0.00211
O6 -0.00028 0.00023 -0.00101
O7 0.00147 -0.00037 0.00021
O8 0.00550 0.00284 0.00070
O9 0.00131 -0.00010 0.00817
O10 -0.00134 -0.00063 0.00289
O11 -0.00480 0.00020 -0.00282
O12 0.00284 0.00193 -0.00098
O13 -0.00022 0.00125 0.00209
O14 -0.00085 0.00044 0.00061
O15 -0.00070 0.00036 -0.00159
O16 -0.00249 0.00117 0.00041
O17 0.00130 0.00075 0.00123
O18 0.00187 0.00001 -0.00169
O19 0.00133 -0.00254 -0.00144
O20 -0.00158 -0.00008 -0.00029
O21 -0.00105 0.00073 0.00027
O22 -0.00175 -0.00047 -0.00121
O23 0.01926 0.00362 0.00619
O24 -0.00077 0.00027 0.00082
O25 -0.00288 -0.00196 0.00285
O26 -0.00401 -0.00093 -0.00193
O27 0.00203 0.00225 -0.00044
O28 0.00165 0.00053 -0.00259
Al1 0.00954 0.00001 0.00131
Al2 -0.00366 -0.00122 -0.00168
Al3 0.00010 0.00038 -0.00004
Al4 -0.00083 -0.00269 -0.00033
Al5 0.00162 0.00217 -0.00392
Al6 -0.00441 -0.00297 0.00440
Al7 0.00101 -0.00170 0.00075
Al8 0.00212 0.00148 -0.00056
Al9 -0.00185 0.00178 -0.00226
Al10 0.00153 -0.00008 -0.00058
Al11 -0.01838 0.00368 -0.01267
Al12 0.00269 0.00097 0.00144
Al13 0.00108 0.01169 0.01729
Al14 0.00275 0.00051 0.00108
Al15 0.00079 0.00063 -0.00206
Al16 -0.00388 0.00124 0.00378
Sc1 0.00503 0.00147 0.00067
Y1 0.01705 0.00145 -0.00179
Hg1 -0.03093 -0.05484 -0.01177
Hg2 0.01577 0.03144 -0.00684

Hg1 moved by -0.01500 0.00000 -0.00001
O1 -0.00115 -0.00055 0.00055
O2 0.00314 0.00237 0.00180
O3 0.00017 0.00114 -0.00066
O4 0.00248 -0.00065 -0.00072
O5 0.00000 0.00028 -0.00308
O6 0.00120 -0.00009 -0.00221
O7 0.00012 -0.00007 -0.00160
O8 -0.00481 -0.00286 -0.00010
O9 -0.00070 0.00048 -0.00188
O10 -0.00236 -0.00163 -0.00044
O11 0.00382 -0.00350 -0.00103
O12 -0.00101 0.00081 -0.00386
O13 -0.00084 0.00020 -0.00368
O14 0.00024 0.00032 0.00039
O15 0.00354 -0.00129 -0.00063
O16 -0.00034 0.00358 -0.00008
O17 -0.00050 0.00162 0.00107
O18 -0.00237 0.00001 0.00196
O19 -0.00120 0.00244 0.00339
O20 0.00202 0.00020 0.00034
O21 0.00039 -0.00122 -0.00029
O22 0.00137 0.00135 -0.00057
O23 -0.00559 -0.01022 0.00493
O24 0.00057 0.00011 0.00059
O25 0.00013 0.00037 -0.00553
O26 0.00426 -0.00045 0.00269
O27 -0.00219 -0.00019 -0.00137
O28 -0.00215 0.00089 0.00060
Al1 -0.01425 0.00037 0.00363
Al2 0.00513 0.00226 0.00230
Al3 -0.00169 -0.00067 0.00077
Al4 0.00084 0.00239 0.00168
Al5 -0.00027 -0.00370 0.00346
Al6 0.00034 0.00284 -0.00267
Al7 -0.00060 -0.00006 -0.00071
Al8 -0.00044 -0.00007 0.00127
Al9 0.00340 -0.00144 -0.00048
Al10 -0.00220 0.00039 -0.00204
Al11 0.01295 -0.00274 0.00268
Al12 -0.00283 0.00081 -0.00017
Al13 -0.00498 -0.01252 -0.01917
Al14 -0.00095 0.00032 0.00028
Al15 -0.00164 -0.00002 0.00519
Al16 0.00394 -0.00282 0.00352
Sc1 -0.00311 -0.00555 0.00037
Y1 -0.01306 -0.00036 -0.00118
Hg1 0.02756 0.05251 0.00982
Hg2 -0.00645 -0.02539 0.00097

Hg1 moved by -0.00192 0.01488 0.00000
O1 0.00041 -0.00273 0.00062
O2 -0.00667 0.00699 0.00072
O3 -0.00037 0.00163 0.00029
O4 0.00087 0.00128 -0.00073
O5 -0.00130 0.00307 0.00116
O6 0.00020 -0.00169 -0.00261
O7 0.00166 -0.00039 -0.00061
O8 0.00170 0.00719 0.00109
O9 0.00039 -0.00066 0.00178
O10 -0.00182 -0.00240 0.00068
O11 0.00731 -0.01636 -0.00645
O12 0.00131 0.00357 -0.00280
O13 -0.00186 0.00028 -0.00459
O14 -0.00062 -0.00112 -0.00029
O15 0.00281 0.00109 0.00057
O16 -0.00411 -0.00251 0.00020
O17 0.00051 -0.00015 0.00066
O18 0.00026 -0.00333 0.00129
O19 0.00027 -0.00508 -0.00133
O20 -0.00017 -0.00146 0.00165
O21 -0.00049 -0.00039 0.00026
O22 -0.00133 -0.00118 0.00006
O23 0.02089 0.03637 0.00370
O24 -0.00108 0.00128 0.00081
O25 -0.00351 -0.00131 0.00422
O26 -0.00325 -0.00080 -0.00277
O27 0.00089 0.00309 -0.00392
O28 0.00067 0.00459 -0.00089
Al1 -0.00203 -0.00508 0.00270
Al2 -0.00199 0.00016 0.00293
Al3 0.00017 -0.00076 0.00148
Al4 -0.00059 0.00307 0.00245
Al5 0.00228 -0.00208 -0.00376
Al6 -0.00185 -0.00597 -0.00255
Al7 -0.00011 0.00258 0.00082
Al8 0.00168 0.00339 -0.00060
Al9 -0.00091 0.00402 -0.00148
Al10 0.00023 0.00402 -0.00224
Al11 -0.00876 0.01889 -0.02612
Al12 -0.00107 0.00002 -0.00078
Al13 0.01126 0.01350 0.02291
Al14 0.00117 0.00317 0.00198
Al15 -0.00079 -0.00454 0.00091
Al16 0.00136 -0.00592 0.00650
Sc1 0.00842 -0.00266 0.00504
Y1 0.00903 0.00327 -0.00384
Hg1 -0.05093 -0.20949 -0.00128
Hg2 0.01974 0.15155 0.00223

Hg1 moved by 0.00192 -0.01488 0.00000
O1 -0.00143 0.00237 0.00259
O2 0.00194 -0.00667 -0.00039
O3 -0.00102 -0.00124 -0.00053
O4 0.00034 -0.00316 -0.00044
O5 -0.00115 -0.00391 -0.00204
O6 0.00070 0.00181 -0.00062
O7 -0.00010 -0.00006 -0.00080
O8 -0.00095 -0.00720 -0.00047
O9 0.00030 0.00107 0.00459
O10 -0.00187 0.00014 0.00175
O11 -0.00816 0.01304 0.00264
O12 0.00056 -0.00084 -0.00204
O13 0.00083 0.00117 0.00300
O14 -0.00001 0.00188 0.00128
O15 -0.00008 -0.00207 -0.00279
O16 0.00123 0.00719 0.00016
O17 0.00028 0.00251 0.00163
O18 -0.00074 0.00336 -0.00101
O19 -0.00018 0.00494 0.00325
O20 0.00060 0.00159 -0.00161
O21 -0.00017 -0.00006 -0.00028
O22 0.00096 0.00203 -0.00183
O23 -0.00607 -0.04126 0.00724
O24 0.00085 -0.00089 0.00059
O25 0.00072 -0.00028 -0.00684
O26 0.00343 -0.00053 0.00352
O27 -0.00109 -0.00105 0.00226
O28 -0.00116 -0.00311 -0.00125
Al1 -0.00250 0.00539 0.00203
Al2 0.00337 0.00081 -0.00230
Al3 -0.00175 0.00049 -0.00073
Al4 0.00062 -0.00337 -0.00113
Al5 -0.00101 0.00065 0.00326
Al6 -0.00215 0.00583 0.00430
Al7 0.00051 -0.00435 -0.00080
Al8 0.00002 -0.00196 0.00131
Al9 0.00247 -0.00370 -0.00121
Al10 -0.00083 -0.00363 -0.00038
Al11 0.00323 -0.01756 0.01564
Al12 0.00094 0.00173 0.00207
Al13 -0.01474 -0.01425 -0.02447
Al14 0.00061 -0.00236 -0.00062
Al15 -0.00002 0.00515 0.00223
Al16 -0.00136 0.00438 0.00080
Sc1 -0.00637 -0.00114 -0.00379
Y1 -0.00492 -0.00236 0.00090
Hg1 0.04809 0.21409 -0.00065
Hg2 -0.01284 -0.15463 -0.00792

Hg1 moved by -0.00174 -0.00203 0.01476
O1 0.00176 -0.00323 -0.00029
O2 0.00012 -0.00036 0.00619
O3 -0.00064 -0.00009 -0.00550
O4 0.00077 -0.00071 -0.00254
O5 0.00339 0.00093 -0.00395
O6 0.00112 -0.00107 -0.00335
O7 0.00121 0.00008 -0.00506
O8 -0.00184 -0.00248 -0.00306
O9 0.00188 0.00422 0.01009
O10 -0.00243 -0.00252 -0.00420
O11 -0.00199 0.00548 0.00134
O12 0.00163 0.00522 -0.01160
O13 -0.00123 -0.00079 0.00108
O14 -0.00044 -0.00022 -0.00177
O15 -0.00139 0.00229 0.00002
O16 -0.00184 0.00350 0.00261
O17 0.00054 -0.00156 -0.00397
O18 -0.00080 0.00031 -0.00064
O19 -0.00123 -0.00056 0.00400
O20 -0.00046 0.00079 -0.00179
O21 0.00025 -0.00015 -0.00505
O22 0.00022 0.00215 -0.00131
O23 0.00448 -0.01009 0.02281
O24 -0.00192 0.00056 -0.00529
O25 0.00134 0.00192 -0.00419
O26 -0.00021 -0.00296 0.00345
O27 0.00100 -0.00110 -0.00598
O28 -0.00459 0.00277 -0.00728
Al1 -0.00778 0.00285 -0.00310
Al2 -0.00663 0.00537 0.01511
Al3 -0.00073 0.00039 0.00404
Al4 -0.00181 0.00621 0.00746
Al5 -0.00114 -0.00732 0.00938
Al6 0.00473 -0.01054 0.01776
Al7 0.00055 -0.00019 0.00354
Al8 0.00122 0.00120 0.00604
Al9 0.00206 0.00124 0.00246
Al10 0.00085 -0.00353 -0.00482
Al11 -0.00239 -0.02094 -0.00026
Al12 0.00583 -0.00078 0.00888
Al13 0.01027 0.01914 -0.01537
Al14 -0.00022 0.00135 0.00423
Al15 -0.00450 -0.00444 0.01110
Al16 0.00361 0.00327 0.02141
Sc1 0.00082 -0.00076 -0.00425
Y1 -0.00153 -0.00080 -0.00414
Hg1 -0.00151 0.03323 -0.04387
Hg2 -0.00048 -0.02723 -0.01029

Hg1 moved by 0.00174 0.00203 -0.01476
O1 -0.00275 0.00281 0.00357
O2 -0.00480 0.00063 -0.00581
O3 -0.00072 0.00053 0.00525
O4 0.00043 -0.00116 0.00132
O5 -0.00573 -0.00175 0.00313
O6 -0.00026 0.00120 0.00006
O7 0.00031 -0.00051 0.00367
O8 0.00252 0.00247 0.00376
O9 -0.00120 -0.00378 -0.00354
O10 -0.00122 0.00030 0.00663
O11 0.00104 -0.00869 -0.00527
O12 0.00023 -0.00246 0.00670
O13 0.00017 0.00226 -0.00287
O14 -0.00018 0.00097 0.00274
O15 0.00412 -0.00320 -0.00211
O16 -0.00103 0.00125 -0.00224
O17 0.00026 0.00387 0.00620
O18 0.00032 -0.00024 0.00080
O19 0.00131 0.00043 -0.00196
O20 0.00091 -0.00068 0.00172
O21 -0.00088 -0.00036 0.00502
O22 -0.00056 -0.00124 -0.00041
O23 0.00903 0.00314 -0.01163
O24 0.00165 -0.00018 0.00660
O25 -0.00413 -0.00357 0.00141
O26 0.00041 0.00159 -0.00256
O27 -0.00115 0.00321 0.00412
O28 0.00418 -0.00137 0.00514
Al1 0.00309 -0.00247 0.00764
Al2 0.00786 -0.00421 -0.01430
Al3 -0.00083 -0.00070 -0.00324
Al4 0.00184 -0.00665 -0.00610
Al5 0.00233 0.00571 -0.00979
Al6 -0.00846 0.01019 -0.01577
Al7 -0.00016 -0.00157 -0.00341
Al8 0.00050 0.00024 -0.00524
Al9 -0.00046 -0.00096 -0.00522
Al10 -0.00150 0.00388 0.00207
Al11 -0.00305 0.02233 -0.00948
Al12 -0.00606 0.00258 -0.00759
Al13 -0.01389 -0.01983 0.01295
Al14 0.00196 -0.00052 -0.00293
Al15 0.00379 0.00515 -0.00796
Al16 -0.00374 -0.00497 -0.01440
Sc1 0.00130 -0.00310 0.00571
Y1 0.00560 0.00173 0.00136
Hg1 -0.00167 -0.03551 0.04244
Hg2 0.00920 0.03319 0.00390

Hg2 moved by 0.01500 0.00000 0.00001
O1 0.00234 -0.00054 0.00241
O2 0.00084 -0.00020 0.00043
O3 -0.00062 0.00075 0.00061
O4 0.00037 -0.00088 -0.00083
O5 0.00003 -0.00023 -0.00135
O6 -0.00051 0.00027 -0.00231
O7 0.00032 -0.00060 -0.00162
O8 -0.00015 0.00057 0.00072
O9 0.00331 0.00028 0.00564
O10 -0.00099 -0.00169 0.00198
O11 0.01853 0.01025 -0.00114
O12 0.00102 0.00085 -0.00339
O13 0.00117 0.00042 0.00259
O14 -0.00085 -0.00003 0.00139
O15 0.00000 -0.00051 0.00001
O16 -0.00248 0.00594 -0.00149
O17 0.00034 0.00138 0.00144
O18 0.00154 -0.00020 -0.00051
O19 -0.00416 0.00100 -0.00005
O20 0.00090 -0.00034 -0.00089
O21 0.00031 -0.00019 0.00050
O22 -0.00144 0.00067 0.00292
O23 0.00687 0.00326 0.00610
O24 -0.00045 0.00002 0.00053
O25 -0.00222 -0.00052 -0.00185
O26 -0.00118 -0.00167 0.00109
O27 0.00025 0.00051 -0.00221
O28 0.00003 -0.00007 -0.00169
Al1 -0.00317 0.00006 0.00262
Al2 0.00056 0.00099 -0.00017
Al3 -0.00040 -0.00011 0.00004
Al4 0.00199 0.00209 -0.00126
Al5 -0.00354 -0.00404 -0.00322
Al6 -0.00016 0.00153 0.00162
Al7 -0.00316 -0.00072 -0.00057
Al8 0.00180 0.00072 0.00086
Al9 -0.00143 -0.00158 0.00429
Al10 0.01240 0.00113 -0.00568
Al11 -0.00267 -0.01000 -0.00723
Al12 -0.00051 0.00077 0.00073
Al13 0.00148 -0.00470 -0.00227
Al14 0.00069 0.00409 -0.00298
Al15 -0.00013 0.00027 0.00202
Al16 -0.00033 -0.00066 0.00346
Sc1 0.00105 -0.01066 0.00480
Y1 0.00565 0.01193 0.00363
Hg1 0.00962 0.01714 -0.00208
Hg2 -0.04294 -0.02673 -0.00757

Hg2 moved by -0.01500 0.00000 -0.00001
O1 -0.00337 0.00016 0.00087
O2 -0.00554 0.00044 -0.00008
O3 -0.00077 -0.00037 -0.00088
O4 0.00084 -0.00102 -0.00033
O5 -0.00248 -0.00062 0.00043
O6 0.00142 -0.00015 -0.00088
O7 0.00127 0.00013 0.00022
O8 0.00088 -0.00060 -0.00030
O9 -0.00266 0.00014 0.00063
O10 -0.00272 -0.00057 0.00045
O11 -0.01925 -0.01288 -0.00259
O12 0.00085 0.00191 -0.00146
O13 -0.00223 0.00105 -0.00418
O14 0.00023 0.00080 -0.00043
O15 0.00280 -0.00049 -0.00223
O16 -0.00062 -0.00133 0.00192
O17 0.00048 0.00098 0.00083
O18 -0.00199 0.00027 0.00067
O19 0.00435 -0.00109 0.00193
O20 -0.00051 0.00047 0.00088
O21 -0.00098 -0.00028 -0.00052
O22 0.00101 0.00019 -0.00478
O23 0.00639 -0.01062 0.00510
O24 0.00022 0.00036 0.00084
O25 -0.00055 -0.00105 -0.00082
O26 0.00134 0.00037 -0.00032
O27 -0.00042 0.00156 0.00048
O28 -0.00046 0.00144 -0.00039
Al1 -0.00137 0.00031 0.00211
Al2 0.00077 0.00005 0.00081
Al3 -0.00118 -0.00015 0.00073
Al4 -0.00201 -0.00240 0.00260
Al5 0.00495 0.00261 0.00275
Al6 -0.00387 -0.00176 0.00016
Al7 0.00359 -0.00106 0.00068
Al8 -0.00010 0.00067 -0.00012
Al9 0.00284 0.00195 -0.00701
Al10 -0.01314 -0.00065 0.00327
Al11 -0.00308 0.01108 -0.00280
Al12 0.00039 0.00101 0.00060
Al13 -0.00523 0.00373 0.00039
Al14 0.00117 -0.00335 0.00437
Al15 -0.00070 0.00034 0.00113
Al16 0.00035 -0.00089 0.00383
Sc1 0.00089 0.00712 -0.00383
Y1 -0.00134 -0.01123 -0.00664
Hg1 -0.01259 -0.01857 0.00025
Hg2 0.05206 0.03200 0.00174

Hg2 moved by -0.00192 0.01488 0.00000
O1 -0.00038 0.00005 0.00706
O2 -0.00135 -0.00739 0.00128
O3 -0.00068 -0.00031 -0.00107
O4 0.00021 -0.00282 -0.00107
O5 0.00034 -0.00380 -0.00256
O6 0.00077 0.00192 -0.00119
O7 -0.00090 0.00061 -0.00223
O8 0.00010 -0.00420 -0.00334
O9 0.00116 0.00392 0.00265
O10 -0.00171 0.00214 0.00030
O11 0.00113 0.14350 0.03723
O12 0.00122 0.00009 -0.00435
O13 -0.00016 0.00311 -0.00016
O14 -0.00024 0.00212 -0.00003
O15 -0.00080 -0.00083 -0.00219
O16 -0.00123 0.00690 0.00150
O17 0.00189 0.00104 0.00102
O18 0.00199 0.00740 -0.00422
O19 0.00153 0.00257 0.00105
O20 -0.00262 0.00038 -0.00618
O21 -0.00045 -0.00192 -0.00052
O22 0.00104 0.00411 -0.00209
O23 0.00424 -0.02364 0.00857
O24 -0.00107 -0.00137 -0.00136
O25 -0.00262 -0.00223 -0.00282
O26 -0.00231 -0.00237 0.00148
O27 -0.00128 0.00132 0.00257
O28 0.00252 -0.00698 -0.00357
Al1 -0.00251 0.00583 0.00136
Al2 -0.00164 0.00628 0.00112
Al3 -0.00117 -0.00053 0.00051
Al4 -0.00134 -0.00522 0.00137
Al5 -0.00301 -0.00109 0.00630
Al6 0.00074 0.00224 0.00615
Al7 0.00185 -0.00619 0.00477
Al8 0.00219 -0.00023 0.00249
Al9 -0.00021 -0.00780 -0.00423
Al10 -0.00106 -0.00389 -0.00036
Al11 -0.02543 0.02006 0.01180
Al12 -0.00019 0.00431 0.00365
Al13 -0.00374 0.00591 -0.00068
Al14 0.00457 -0.00182 -0.00182
Al15 0.00094 0.00336 0.00221
Al16 -0.00133 0.00089 0.00079
Sc1 -0.00639 -0.00163 -0.00516
Y1 0.03010 0.01071 0.00393
Hg1 0.02632 0.15833 -0.00656
Hg2 -0.01909 -0.31286 -0.05330

Hg2 moved by 0.00192 -0.01488 0.00000
O1 -0.00064 -0.00051 -0.00380
O2 -0.00335 0.00774 -0.00092
O3 -0.00071 0.00070 0.00082
O4 0.00101 0.00094 -0.00010
O5 -0.00279 0.00296 0.00167
O6 0.00013 -0.00181 -0.00205
O7 0.00245 -0.00106 0.00081
O8 0.00062 0.00420 0.00384
O9 -0.00051 -0.00357 0.00351
O10 -0.00197 -0.00442 0.00211
O11 -0.00300 -0.15796 -0.04535
O12 0.00065 0.00265 -0.00052
O13 -0.00089 -0.00169 -0.00147
O14 -0.00038 -0.00137 0.00102
O15 0.00355 -0.00012 0.00000
O16 -0.00160 -0.00217 -0.00116
O17 -0.00110 0.00132 0.00125
O18 -0.00253 -0.00743 0.00453
O19 -0.00140 -0.00271 0.00092
O20 0.00310 -0.00026 0.00627
O21 -0.00021 0.00146 0.00050
O22 -0.00139 -0.00323 0.00032
O23 0.00891 0.01640 0.00258
O24 0.00085 0.00176 0.00276
O25 -0.00014 0.00066 0.00016
O26 0.00253 0.00103 -0.00071
O27 0.00111 0.00073 -0.00434
O28 -0.00299 0.00847 0.00153
Al1 -0.00209 -0.00553 0.00338
Al2 0.00302 -0.00529 -0.00048
Al3 -0.00040 0.00026 0.00025
Al4 0.00136 0.00494 -0.00001
Al5 0.00425 -0.00038 -0.00676
Al6 -0.00468 -0.00240 -0.00438
Al7 -0.00145 0.00446 -0.00475
Al8 -0.00051 0.00166 -0.00177
Al9 0.00179 0.00813 0.00151
Al10 0.00043 0.00427 -0.00228
Al11 0.02027 -0.01932 -0.02226
Al12 0.00006 -0.00257 -0.00237
Al13 0.00008 -0.00681 -0.00117
Al14 -0.00281 0.00265 0.00319
Al15 -0.00176 -0.00277 0.00094
Al16 0.00135 -0.00245 0.00652
Sc1 0.00832 -0.00219 0.00634
Y1 -0.02627 -0.00988 -0.00692
Hg1 -0.02724 -0.15055 0.00430
Hg2 0.02692 0.32104 0.05258

Hg2 moved by -0.00174 -0.00203 0.01476
O1 -0.00047 0.00831 -0.00473
O2 -0.00477 -0.00128 0.00320
O3 0.00008 -0.00035 -0.00503
O4 0.00001 -0.00110 -0.00323
O5 0.00001 -0.00297 0.00180
O6 0.00080 0.00051 -0.00494
O7 -0.00360 0.00040 -0.00894
O8 -0.00024 -0.00044 0.00555
O9 -0.00189 -0.00777 0.00469
O10 -0.00081 0.00185 -0.00946
O11 -0.00649 0.00772 0.01066
O12 0.00149 -0.00249 -0.01013
O13 -0.00172 0.00266 -0.00243
O14 0.00020 0.00153 -0.00484
O15 -0.00038 -0.00384 0.00157
O16 -0.00098 0.00212 0.00750
O17 -0.00081 0.00225 -0.00520
O18 -0.00019 0.00169 -0.00464
O19 -0.00451 0.00356 0.00350
O20 -0.00151 -0.00160 -0.00434
O21 0.00114 0.00088 -0.00675
O22 0.00665 0.00064 -0.00370
O23 0.01346 0.00237 0.00745
O24 -0.00077 -0.00147 -0.00226
O25 -0.00013 -0.00245 -0.00450
O26 0.00175 0.00231 0.00331
O27 0.00052 0.00310 -0.00449
O28 -0.00112 0.00013 -0.00365
Al1 -0.00206 0.00096 -0.00365
Al2 0.00303 -0.00292 0.00474
Al3 0.00183 -0.00089 0.00810
Al4 -0.00492 -0.00614 0.01286
Al5 -0.01053 0.00847 0.01566
Al6 0.00713 0.01233 0.00678
Al7 0.00520 -0.00126 0.01704
Al8 0.00134 -0.00006 0.00585
Al9 0.01092 -0.01024 0.01970
Al10 -0.00314 0.00307 -0.00965
Al11 -0.01001 0.01762 0.00106
Al12 -0.00037 0.00235 0.00581
Al13 -0.00174 -0.00783 -0.00928
Al14 -0.00519 -0.00671 0.00938
Al15 0.00032 0.00182 0.00799
Al16 -0.00200 -0.00328 0.01211
Sc1 0.00783 -0.00289 -0.00040
Y1 0.00779 0.00240 -0.00475
Hg1 -0.01039 -0.01961 -0.00698
Hg2 0.00915 -0.00342 -0.04829

Hg2 moved by 0.00174 0.00203 -0.01476
O1 -0.00057 -0.00855 0.00799
O2 0.00007 0.00154 -0.00283
O3 -0.00145 0.00070 0.00473
O4 0.00121 -0.00081 0.00199
O5 -0.00240 0.00209 -0.00262
O6 0.00007 -0.00040 0.00164
O7 0.00507 -0.00085 0.00742
O8 0.00091 0.00036 -0.00501
O9 0.00255 0.00824 0.00205
O10 -0.00286 -0.00412 0.01182
O11 0.00557 -0.01022 -0.01457
O12 0.00039 0.00517 0.00515
O13 0.00071 -0.00128 0.00063
O14 -0.00080 -0.00075 0.00580
O15 0.00310 0.00284 -0.00368
O16 -0.00192 0.00264 -0.00711
O17 0.00155 0.00012 0.00746
O18 -0.00022 -0.00164 0.00462
O19 0.00458 -0.00363 -0.00141
O20 0.00198 0.00179 0.00425
O21 -0.00175 -0.00129 0.00669
O22 -0.00688 0.00023 0.00199
O23 -0.00010 -0.00958 0.00381
O24 0.00053 0.00184 0.00362
O25 -0.00266 0.00091 0.00173
O26 -0.00151 -0.00361 -0.00243
O27 -0.00069 -0.00111 0.00263
O28 0.00065 0.00129 0.00140
Al1 -0.00253 -0.00061 0.00825
Al2 -0.00164 0.00384 -0.00410
Al3 -0.00343 0.00063 -0.00731
Al4 0.00508 0.00597 -0.01155
Al5 0.01156 -0.00971 -0.01590
Al6 -0.01090 -0.01229 -0.00497
Al7 -0.00498 -0.00058 -0.01718
Al8 0.00038 0.00144 -0.00506
Al9 -0.00907 0.01034 -0.02211
Al10 0.00243 -0.00266 0.00679
Al11 0.00447 -0.01696 -0.01078
Al12 0.00025 -0.00060 -0.00440
Al13 -0.00199 0.00694 0.00715
Al14 0.00683 0.00739 -0.00798
Al15 -0.00113 -0.00119 -0.00474
Al16 0.00201 0.00185 -0.00470
Sc1 -0.00584 -0.00089 0.00190
Y1 -0.00348 -0.00141 0.00200
Hg1 0.00756 0.01820 0.00507
Hg2 -0.00075 0.00841 0.04195
```

### The modes' shifts

Each relaxed mode's eigenvector was applied to the two cells' dynamical matrices, which gives its frequency in each to first order and keeps the modes paired. The bulk modulus from the two cells is 3.8153/0.02400 = 159.0 GPa. For the highest mode the slope is (933.36 − 911.26)/3.8153 = 5.79 cm⁻¹ per GPa, and its Grüneisen parameter, the modulus times the slope over the frequency, is 159.0 × 5.79/922.3 = 1.00. An error bar is half the difference between the slopes from squeezing and from stretching, so it holds both the noise and the curvature.

| cm⁻¹ | Symmetry | Squeezed | Stretched | Slope (cm⁻¹ per GPa) | Grüneisen parameter | Kinetic energy and motion |
| --- | --- | --- | --- | --- | --- | --- |
| 27.80 | A | 28.80 | 28.09 | 0.19 ± 0.34 | 1.07 | Hg 84% |
| 49.02 | A | 50.22 | 48.26 | 0.51 ± 0.11 | 1.66 | Hg 94% |
| 59.88 | A | 60.30 | 59.61 | 0.18 ± 0.04 | 0.48 | Hg 80% |
| 62.86 | A | 64.12 | 61.77 | 0.62 ± 0.03 | 1.56 | Hg 75% |
| 82.97 | A | 84.94 | 81.24 | 0.97 ± 0.04 | 1.86 | Hg 64%, O 18%, Al 15% |
| 97.04 | A | 98.83 | 95.43 | 0.89 ± 0.03 | 1.46 | Y 58%, O 20% |
| 120.44 | A | 122.70 | 118.29 | 1.16 ± 0.01 | 1.53 | Y 63% |
| 126.94 | A | 130.01 | 124.38 | 1.47 ± 0.10 | 1.85 | Al 50%, O 28%, Sc 17% |
| 139.04 | A | 142.20 | 136.14 | 1.59 ± 0.03 | 1.82 | Al 49%, O 33% |
| 151.48 | A | 153.76 | 149.49 | 1.12 ± 0.05 | 1.18 | O 44%, Al 35% |
| 161.58 | A | 162.06 | 161.01 | 0.28 ± 0.03 | 0.27 | Hg 53%, O 23% |
| 170.82 | A | 171.82 | 170.08 | 0.46 ± 0.06 | 0.42 | O 43%, Sc 22%, Al 17% |
| 174.97 | A | 177.09 | 173.12 | 1.04 ± 0.05 | 0.95 | O 45%, Y 24%, Al 21% |
| 181.10 | A | 183.31 | 179.14 | 1.09 ± 0.04 | 0.96 | Al 37%, O 34% |
| 197.57 | A | 198.32 | 196.95 | 0.36 ± 0.03 | 0.29 | O 52%, Al 33% |
| 200.17 | A | 202.09 | 198.44 | 0.96 ± 0.03 | 0.76 | O 40%, Al 40% |
| 212.63 | A | 214.87 | 210.62 | 1.12 ± 0.04 | 0.83 | O 44%, Al 39% |
| 219.29 | A | 220.63 | 218.12 | 0.66 ± 0.03 | 0.48 | O 39%, Al 36%, Sc 18% |
| 226.73 | A | 229.40 | 224.32 | 1.33 ± 0.04 | 0.93 | Al 49%, O 36% |
| 232.34 | A | 233.61 | 231.16 | 0.64 ± 0.01 | 0.44 | O 48%, Al 41% |
| 237.33 | A | 240.85 | 234.04 | 1.78 ± 0.02 | 1.20 | O 52%, Al 37% |
| 240.62 | A | 241.96 | 239.43 | 0.66 ± 0.03 | 0.44 | O 60%, Al 35% |
| 245.42 | A | 247.62 | 243.36 | 1.11 ± 0.02 | 0.72 | Al 59%, O 40% |
| 251.46 | A | 254.02 | 249.17 | 1.27 ± 0.04 | 0.80 | O 52%, Al 43% |
| 255.67 | A | 256.72 | 254.80 | 0.50 ± 0.04 | 0.31 | O 53%, Al 43% |
| 263.40 | A | 266.25 | 260.70 | 1.46 ± 0.01 | 0.88 | O 51%, Al 47% |
| 268.78 | A | 272.56 | 265.13 | 1.95 ± 0.02 | 1.15 | Al 49%, O 48% |
| 273.36 | A | 275.48 | 271.34 | 1.08 ± 0.01 | 0.63 | O 55%, Al 38% |
| 274.48 | A | 277.13 | 271.92 | 1.37 ± 0.02 | 0.79 | Al 50%, O 47% |
| 278.28 | A | 280.27 | 276.38 | 1.02 ± 0.01 | 0.58 | O 48%, Al 45% |
| 282.78 | A | 285.81 | 279.84 | 1.57 ± 0.02 | 0.88 | Al 49%, O 48% |
| 283.44 | A | 287.35 | 279.78 | 1.99 ± 0.02 | 1.11 | O 52%, Al 43% |
| 287.00 | A | 288.67 | 285.42 | 0.85 ± 0.01 | 0.47 | O 56%, Al 42% |
| 289.66 | A | 291.58 | 287.86 | 0.97 ± 0.01 | 0.53 | Al 53%, O 45% |
| 298.19 | A | 300.29 | 296.20 | 1.07 ± 0.01 | 0.57 | O 57%, Al 40% |
| 301.78 | A | 305.23 | 298.50 | 1.76 ± 0.01 | 0.93 | O 56%, Al 40% |
| 307.62 | A | 310.19 | 305.16 | 1.32 ± 0.01 | 0.68 | O 54%, Al 43% |
| 316.69 | A | 320.67 | 312.84 | 2.05 ± 0.02 | 1.03 | O 52%, Al 44% |
| 318.19 | A | 320.75 | 315.75 | 1.31 ± 0.01 | 0.65 | O 50%, Al 47% |
| 320.89 | A | 323.82 | 318.05 | 1.51 ± 0.02 | 0.75 | Al 49%, O 43% |
| 326.52 | A | 329.88 | 323.28 | 1.73 ± 0.02 | 0.84 | O 60%, Al 38% |
| 328.22 | A | 331.06 | 325.54 | 1.45 ± 0.01 | 0.70 | O 56%, Al 43% |
| 330.01 | A | 334.12 | 326.16 | 2.09 ± 0.02 | 1.00 | O 52%, Al 44% |
| 339.28 | A | 342.61 | 336.06 | 1.72 ± 0.02 | 0.80 | O 62%, Al 34% |
| 341.41 | A | 344.66 | 338.25 | 1.68 ± 0.02 | 0.78 | O 62%, Al 38% |
| 343.49 | A | 346.60 | 340.44 | 1.62 ± 0.03 | 0.75 | O 57%, Al 41% |
| 351.75 | A | 354.89 | 348.68 | 1.63 ± 0.03 | 0.74 | Al 50%, O 48% |
| 353.50 | A | 356.27 | 350.82 | 1.43 ± 0.02 | 0.64 | O 67%, Al 28% |
| 357.90 | A | 363.30 | 352.72 | 2.77 ± 0.02 | 1.23 | O 54%, Al 45% |
| 365.82 | A | 370.68 | 361.12 | 2.51 ± 0.03 | 1.09 | Al 51%, O 49% |
| 369.61 | A | 372.70 | 366.65 | 1.59 ± 0.01 | 0.68 | O 55%, Al 40% |
| 373.28 | A | 376.98 | 369.72 | 1.90 ± 0.02 | 0.81 | O 58%, Al 41% |
| 383.76 | A | 388.72 | 378.96 | 2.56 ± 0.03 | 1.06 | O 62%, Al 38% |
| 384.32 | A | 388.80 | 379.93 | 2.32 ± 0.04 | 0.96 | O 51%, Al 46% |
| 385.72 | A | 390.74 | 380.87 | 2.59 ± 0.03 | 1.07 | O 63%, Al 36% |
| 392.76 | A | 397.52 | 388.12 | 2.46 ± 0.04 | 1.00 | O 52%, Al 46% |
| 397.05 | A | 401.12 | 393.11 | 2.10 ± 0.03 | 0.84 | O 61%, Al 38% |
| 402.44 | A | 406.41 | 398.55 | 2.06 ± 0.04 | 0.81 | O 48%, Al 47% |
| 407.55 | A | 412.72 | 402.48 | 2.69 ± 0.04 | 1.05 | O 57%, Al 42% |
| 410.31 | A | 415.39 | 405.31 | 2.64 ± 0.05 | 1.02 | O 68%, Al 30% |
| 414.69 | A | 419.48 | 410.02 | 2.48 ± 0.04 | 0.95 | O 57%, Al 41% |
| 417.79 | A | 423.63 | 412.08 | 3.03 ± 0.05 | 1.15 | O 56%, Al 40% |
| 422.40 | A | 427.45 | 417.44 | 2.62 ± 0.05 | 0.99 | O 65%, Al 33% |
| 429.52 | A | 435.16 | 423.94 | 2.94 ± 0.06 | 1.09 | O 57%, Al 40% |
| 432.69 | A | 437.12 | 428.36 | 2.29 ± 0.04 | 0.84 | O 67%, Al 33% |
| 433.45 | A | 439.37 | 427.64 | 3.07 ± 0.05 | 1.13 | O 65%, Al 32% |
| 444.21 | A | 449.38 | 439.10 | 2.69 ± 0.06 | 0.96 | O 66%, Al 25% |
| 447.39 | A | 452.24 | 442.61 | 2.52 ± 0.05 | 0.90 | O 65%, Al 31% |
| 450.67 | A | 456.30 | 445.09 | 2.94 ± 0.07 | 1.04 | O 60%, Al 37% |
| 452.53 | A | 458.99 | 446.21 | 3.35 ± 0.06 | 1.18 | O 66%, Al 33% |
| 452.93 | A | 460.31 | 445.69 | 3.83 ± 0.07 | 1.34 | O 60%, Al 38% |
| 458.81 | A | 464.19 | 453.50 | 2.80 ± 0.06 | 0.97 | O 64%, Al 34% |
| 465.54 | A | 472.37 | 458.79 | 3.56 ± 0.07 | 1.22 | O 71%, Al 25% |
| 467.12 | A | 472.46 | 461.86 | 2.78 ± 0.05 | 0.95 | O 66%, Al 32% |
| 471.73 | A | 477.76 | 465.76 | 3.15 ± 0.07 | 1.06 | O 52%, Al 47% |
| 475.47 | A | 481.96 | 469.10 | 3.37 ± 0.06 | 1.13 | O 55%, Al 44% |
| 484.44 | A | 491.14 | 477.83 | 3.49 ± 0.07 | 1.14 | O 57%, Al 39% |
| 487.40 | A | 493.79 | 481.14 | 3.32 ± 0.06 | 1.08 | O 59%, Al 40% |
| 492.79 | A | 500.15 | 485.55 | 3.83 ± 0.07 | 1.23 | O 55%, Al 44% |
| 496.29 | A | 502.85 | 489.84 | 3.41 ± 0.06 | 1.09 | O 68%, Al 31%; stretches Al–O |
| 499.13 | A | 505.96 | 492.40 | 3.55 ± 0.07 | 1.13 | O 54%, Al 40% |
| 502.84 | A | 508.90 | 496.86 | 3.16 ± 0.06 | 1.00 | O 57%, Al 42% |
| 509.62 | A | 516.24 | 503.11 | 3.44 ± 0.06 | 1.07 | O 59%, Al 40% |
| 519.27 | A | 527.41 | 511.31 | 4.22 ± 0.07 | 1.29 | O 61%, Al 37%; stretches Al–O |
| 521.87 | A | 527.28 | 516.44 | 2.84 ± 0.08 | 0.87 | O 78%, Al 20% |
| 525.75 | A | 531.97 | 519.63 | 3.24 ± 0.06 | 0.98 | O 54%, Al 45%; stretches Al–O |
| 529.77 | A | 536.28 | 523.32 | 3.40 ± 0.07 | 1.02 | O 70%, Al 29% |
| 534.96 | A | 541.34 | 528.65 | 3.33 ± 0.07 | 0.99 | O 71%, Al 27% |
| 537.09 | A | 545.45 | 528.92 | 4.33 ± 0.07 | 1.28 | O 63%, Al 37%; stretches Al–O |
| 539.18 | A | 546.03 | 532.42 | 3.57 ± 0.07 | 1.05 | O 60%, Al 40%; stretches Al–O |
| 548.95 | A | 557.27 | 540.76 | 4.33 ± 0.08 | 1.25 | O 62%, Al 37%; stretches Al–O |
| 549.94 | A | 556.35 | 543.58 | 3.35 ± 0.08 | 0.97 | O 71%, Al 28%; stretches Al–O |
| 554.03 | A | 561.24 | 546.91 | 3.76 ± 0.08 | 1.08 | O 69%, Al 30%; stretches Al–O |
| 568.81 | A | 575.92 | 561.81 | 3.70 ± 0.07 | 1.03 | O 71%, Al 28%; stretches Al–O |
| 569.56 | A | 575.89 | 563.29 | 3.30 ± 0.07 | 0.92 | O 60%, Al 39%; stretches Al–O |
| 573.47 | A | 581.47 | 565.59 | 4.16 ± 0.08 | 1.15 | O 58%, Al 41%; stretches Al–O |
| 576.72 | A | 584.06 | 569.49 | 3.82 ± 0.08 | 1.05 | O 71%, Al 28%; stretches Al–O |
| 581.01 | A | 588.68 | 573.45 | 3.99 ± 0.08 | 1.09 | O 74%, Al 25%; stretches Al–O |
| 590.78 | A | 599.19 | 582.47 | 4.38 ± 0.09 | 1.18 | O 65%, Al 34%; stretches Al–O |
| 593.78 | A | 600.40 | 587.24 | 3.45 ± 0.07 | 0.92 | O 72%, Al 27%; stretches Al–O |
| 598.62 | A | 605.01 | 592.31 | 3.33 ± 0.07 | 0.88 | O 67%, Al 31% |
| 605.90 | A | 613.28 | 598.61 | 3.84 ± 0.08 | 1.01 | O 72%, Al 27%; stretches Al–O |
| 610.32 | A | 617.56 | 603.16 | 3.78 ± 0.08 | 0.98 | O 57%, Al 43%; stretches Al–O |
| 610.89 | A | 617.83 | 604.00 | 3.62 ± 0.08 | 0.94 | O 72%, Al 28%; stretches Al–O |
| 619.85 | A | 627.87 | 611.91 | 4.18 ± 0.09 | 1.07 | O 76%, Al 24%; stretches Al–O |
| 633.54 | A | 640.76 | 626.40 | 3.76 ± 0.08 | 0.94 | O 71%, Al 29%; stretches Al–O |
| 635.00 | A | 645.41 | 624.68 | 5.43 ± 0.12 | 1.36 | O 74%, Al 25%; stretches Al–O |
| 645.65 | A | 653.63 | 637.73 | 4.17 ± 0.10 | 1.03 | O 66%, Al 34%; stretches Al–O |
| 652.87 | A | 660.76 | 645.04 | 4.12 ± 0.09 | 1.00 | O 71%, Al 29%; stretches Al–O |
| 659.01 | A | 666.69 | 651.36 | 4.02 ± 0.10 | 0.97 | O 71%, Al 29%; stretches Al–O |
| 663.29 | A | 671.07 | 655.55 | 4.07 ± 0.10 | 0.97 | O 83%, Al 17%; stretches Al–O |
| 665.66 | A | 672.75 | 658.64 | 3.70 ± 0.08 | 0.88 | O 73%, Al 27%; stretches Al–O |
| 670.52 | A | 678.79 | 662.28 | 4.33 ± 0.11 | 1.03 | O 77%, Al 22%; stretches Al–O |
| 678.06 | A | 685.91 | 670.28 | 4.10 ± 0.09 | 0.96 | O 67%, Al 33%; stretches Al–O |
| 688.06 | A | 696.54 | 679.63 | 4.43 ± 0.10 | 1.02 | O 75%, Al 25%; stretches Al–O |
| 695.07 | A | 702.33 | 687.84 | 3.80 ± 0.09 | 0.87 | O 76%, Al 24%; stretches Al–O |
| 700.28 | A | 707.10 | 693.47 | 3.57 ± 0.09 | 0.81 | O 83%, Al 17%; stretches Al–O |
| 703.34 | A | 712.46 | 694.21 | 4.78 ± 0.13 | 1.08 | O 75%, Al 25%; stretches Al–O |
| 713.34 | A | 722.87 | 703.88 | 4.98 ± 0.12 | 1.11 | O 71%, Al 28%; stretches Al–O |
| 716.23 | A | 723.36 | 709.12 | 3.73 ± 0.09 | 0.83 | O 60%, Al 40%; stretches Al–O |
| 724.99 | A | 734.49 | 715.57 | 4.96 ± 0.11 | 1.09 | O 73%, Al 27%; stretches Al–O |
| 729.50 | A | 740.02 | 719.04 | 5.50 ± 0.13 | 1.20 | O 78%, Al 22%; stretches Al–O |
| 734.73 | A | 744.87 | 724.67 | 5.30 ± 0.12 | 1.15 | O 76%, Al 24%; stretches Al–O |
| 735.32 | A | 743.59 | 727.10 | 4.32 ± 0.10 | 0.93 | O 81%, Al 19%; stretches Al–O |
| 745.84 | A | 755.75 | 736.04 | 5.16 ± 0.11 | 1.10 | O 80%, Al 19%; stretches Al–O |
| 750.23 | A | 759.01 | 741.49 | 4.59 ± 0.11 | 0.97 | O 75%, Al 25%; stretches Al–O |
| 753.32 | A | 763.66 | 743.05 | 5.40 ± 0.13 | 1.14 | O 72%, Al 28%; stretches Al–O |
| 763.82 | A | 774.31 | 753.44 | 5.47 ± 0.11 | 1.14 | O 82%, Al 18%; stretches Al–O |
| 769.65 | A | 778.23 | 761.11 | 4.49 ± 0.11 | 0.93 | O 70%, Al 30%; stretches Al–O |
| 773.16 | A | 781.85 | 764.54 | 4.54 ± 0.10 | 0.93 | O 81%, Al 19%; stretches Al–O |
| 783.36 | A | 793.53 | 773.31 | 5.30 ± 0.11 | 1.08 | O 76%, Al 23%; stretches Al–O |
| 791.82 | A | 801.02 | 782.70 | 4.80 ± 0.11 | 0.96 | O 74%, Al 25%; stretches Al–O |
| 797.24 | A | 808.20 | 786.38 | 5.72 ± 0.12 | 1.14 | O 71%, Al 29%; stretches Al–O |
| 803.28 | A | 812.10 | 794.51 | 4.61 ± 0.11 | 0.91 | O 80%, Al 20%; stretches Al–O |
| 822.78 | A | 832.45 | 813.14 | 5.06 ± 0.12 | 0.98 | O 77%, Al 23%; stretches Al–O |
| 829.90 | A | 839.53 | 820.30 | 5.04 ± 0.12 | 0.97 | O 76%, Al 24%; stretches Al–O |
| 839.76 | A | 849.45 | 830.12 | 5.06 ± 0.12 | 0.96 | O 77%, Al 22%; stretches Al–O |
| 847.41 | A | 857.65 | 837.20 | 5.36 ± 0.14 | 1.01 | O 74%, Al 25%; stretches Al–O |
| 857.75 | A | 867.41 | 848.12 | 5.06 ± 0.13 | 0.94 | O 72%, Al 28%; stretches Al–O |
| 870.90 | A | 881.50 | 860.32 | 5.55 ± 0.14 | 1.01 | O 67%, Al 33%; stretches Al–O |
| 922.31 | A | 933.36 | 911.26 | 5.79 ± 0.15 | 1.00 | O 70%, Al 29%; stretches Al–O |

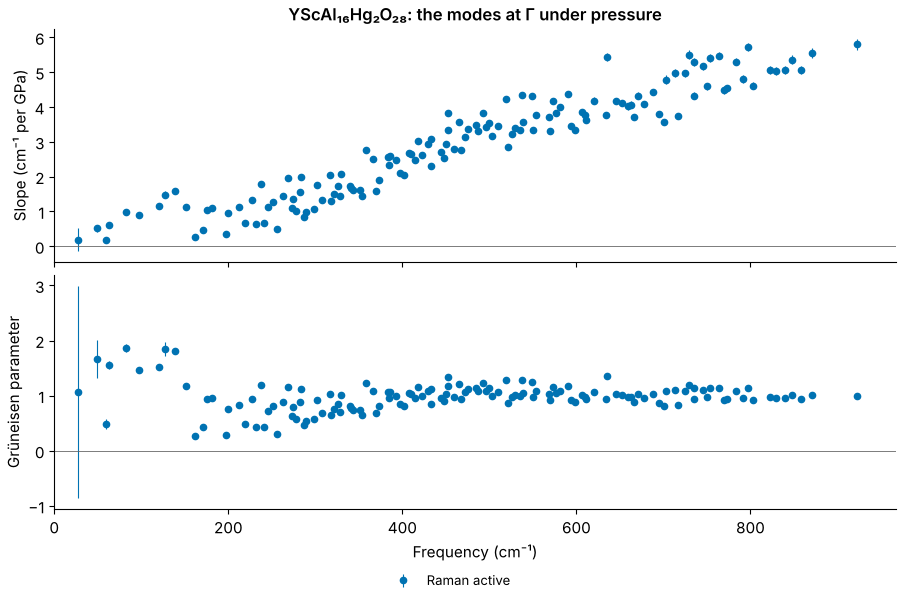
The slope with pressure (top) and the Grüneisen parameter (bottom) of each mode at Γ of polymorph F2 of YScAl16Hg2O28. An error bar is half the difference between the slopes from squeezing and from stretching.

The error bars are numerical, and rounded up. They leave out the functional's own error, which is usually the larger, and all effects of temperature.

```
Our DFT code, r²SCAN+rVV10, the forces in the squeezed cell: 48 atoms (P1 at rest), 4×3×3 k-points, 500 eV, 4 s (median of 289 runs) on one NVIDIA H100 GPU
Our DFT code, r²SCAN+rVV10, the forces in the stretched cell: 48 atoms (P1 at rest), 4×3×3 k-points, 500 eV, 4 s (median of 289 runs) on one NVIDIA H100 GPU
```

